# Simulated properties of KRbTlP3O9, polymorph F1 (part 4 of 7)

The nominal charges in KRbTlP3O9 are K +1, Rb +1, Tl +1, P +5 and O -2. A structure search gave the polymorphs and their orderings their names. Our DFT code, like VASP, is a plane-wave DFT code. These logs supplement a report on the compound, whose other calculations supply the inputs that aren't derived here.

F1-1250, an ordering of polymorph F1, as relaxed in r²SCAN+rVV10 with no U, in fractional coordinates:
P1; a 7.574, b 10.395, c 11.915, α 85.5, β 84.4, γ 87.1
K 0.941 0.285 0.094
Rb 0.736 0.044 0.910
K 0.140 0.141 0.408
Rb 0.609 0.619 0.085
K 0.198 0.525 0.590
Rb 0.798 0.471 0.409
Rb 0.263 0.951 0.091
K 0.864 0.857 0.587
Tl 0.536 0.188 0.591
Tl 0.403 0.372 0.910
Tl 0.071 0.702 0.904
Tl 0.459 0.809 0.411
P 0.276 0.898 0.677
P 0.459 0.223 0.184
P 0.379 0.438 0.324
P 0.214 0.111 0.822
P 0.959 0.225 0.672
P 0.122 0.557 0.178
P 0.045 0.769 0.327
P 0.880 0.435 0.817
P 0.614 0.562 0.678
P 0.782 0.884 0.183
P 0.724 0.101 0.323
P 0.547 0.781 0.815
O 0.477 0.871 0.710
O 0.488 0.365 0.222
O 0.183 0.462 0.283
O 0.180 0.968 0.785
O 0.875 0.099 0.669
O 0.267 0.202 0.182
O 0.819 0.222 0.320
O 0.408 0.127 0.823
O 0.286 0.990 0.575
O 0.585 0.206 0.081
O 0.359 0.350 0.429
O 0.092 0.131 0.926
O 0.154 0.203 0.716
O 0.148 0.698 0.221
O 0.846 0.791 0.288
O 0.848 0.295 0.775
O 0.518 0.441 0.678
O 0.932 0.534 0.173
O 0.467 0.563 0.324
O 0.074 0.457 0.814
O 0.980 0.315 0.569
O 0.250 0.545 0.077
O 0.032 0.680 0.430
O 0.763 0.447 0.924
O 0.811 0.532 0.716
O 0.818 0.026 0.217
O 0.523 0.130 0.289
O 0.514 0.637 0.782
O 0.185 0.774 0.676
O 0.588 0.867 0.185
O 0.128 0.896 0.327
O 0.741 0.800 0.809
O 0.636 0.652 0.575
O 0.900 0.863 0.078
O 0.710 0.011 0.427
O 0.431 0.801 0.920
Rb has 7 O at 2.82–3.15 Å; K has 7 O at 2.71–3.16 Å; Tl has 7 O at 2.80–3.15 Å; P has 4 O at 1.48–1.62 Å.
By those neighbours, the Rb polyhedra share edges with one another and form isolated groups; the K polyhedra share edges with one another and form isolated groups; the Tl polyhedra share edges with one another and form isolated groups; the P polyhedra share corners with one another and form chains. All the bonds between cations and anions together form a three-dimensional network.

F1-287, an ordering of polymorph F1, as relaxed in r²SCAN+rVV10 with no U, in fractional coordinates:
P1; a 7.542, b 10.428, c 11.920, α 85.7, β 84.2, γ 87.0
K 0.536 0.193 0.590
Rb 0.739 0.044 0.908
K 0.135 0.139 0.411
Rb 0.392 0.372 0.915
K 0.265 0.954 0.091
K 0.859 0.856 0.593
Rb 0.062 0.709 0.906
Rb 0.465 0.806 0.409
Tl 0.930 0.291 0.096
Tl 0.598 0.625 0.089
Tl 0.199 0.521 0.589
Tl 0.800 0.477 0.413
P 0.283 0.899 0.673
P 0.454 0.213 0.185
P 0.387 0.432 0.322
P 0.222 0.108 0.819
P 0.957 0.224 0.674
P 0.123 0.558 0.184
P 0.042 0.776 0.323
P 0.877 0.436 0.819
P 0.612 0.560 0.679
P 0.789 0.891 0.176
P 0.724 0.101 0.325
P 0.542 0.777 0.818
O 0.480 0.866 0.711
O 0.484 0.358 0.217
O 0.187 0.462 0.287
O 0.183 0.968 0.780
O 0.869 0.101 0.670
O 0.261 0.191 0.187
O 0.814 0.226 0.323
O 0.417 0.126 0.812
O 0.306 0.992 0.572
O 0.575 0.195 0.080
O 0.371 0.344 0.426
O 0.108 0.125 0.926
O 0.153 0.202 0.716
O 0.153 0.699 0.223
O 0.846 0.796 0.281
O 0.847 0.296 0.777
O 0.523 0.436 0.677
O 0.929 0.538 0.183
O 0.479 0.556 0.320
O 0.070 0.457 0.818
O 0.979 0.313 0.571
O 0.246 0.543 0.080
O 0.021 0.691 0.429
O 0.755 0.450 0.923
O 0.811 0.533 0.717
O 0.820 0.031 0.218
O 0.522 0.126 0.291
O 0.508 0.633 0.784
O 0.187 0.779 0.667
O 0.595 0.874 0.170
O 0.130 0.900 0.321
O 0.736 0.794 0.817
O 0.631 0.651 0.577
O 0.919 0.875 0.075
O 0.713 0.014 0.429
O 0.419 0.799 0.921
Rb has 7 O at 2.83–3.15 Å; K has 7 O at 2.74–3.13 Å; Tl has 7 O at 2.80–3.19 Å; P has 4 O at 1.48–1.62 Å.
By those neighbours, the Rb polyhedra share edges with one another and form isolated groups and chains; the K polyhedra share edges with one another and form isolated groups; the Tl polyhedra share edges with one another and form isolated groups; the P polyhedra share corners with one another and form chains. All the bonds between cations and anions together form a three-dimensional network.

F1-2576, an ordering of polymorph F1, as relaxed in r²SCAN+rVV10 with no U, in fractional coordinates:
P1; a 7.499, b 10.498, c 11.928, α 86.2, β 84.0, γ 86.7
Rb 0.929 0.289 0.090
K 0.727 0.040 0.912
Rb 0.135 0.138 0.412
K 0.603 0.624 0.090
K 0.194 0.520 0.594
K 0.404 0.376 0.907
Rb 0.806 0.471 0.407
Rb 0.468 0.800 0.413
Tl 0.532 0.187 0.593
Tl 0.265 0.959 0.091
Tl 0.874 0.856 0.589
Tl 0.075 0.707 0.910
P 0.287 0.892 0.681
P 0.451 0.222 0.175
P 0.383 0.439 0.317
P 0.206 0.106 0.825
P 0.943 0.227 0.684
P 0.129 0.558 0.170
P 0.058 0.769 0.317
P 0.877 0.442 0.825
P 0.619 0.562 0.681
P 0.787 0.886 0.179
P 0.709 0.101 0.321
P 0.558 0.779 0.821
O 0.487 0.871 0.719
O 0.489 0.361 0.215
O 0.184 0.465 0.276
O 0.180 0.964 0.785
O 0.850 0.105 0.684
O 0.255 0.208 0.176
O 0.799 0.223 0.323
O 0.399 0.128 0.828
O 0.301 0.980 0.578
O 0.573 0.203 0.071
O 0.360 0.357 0.423
O 0.075 0.122 0.926
O 0.144 0.198 0.720
O 0.160 0.698 0.210
O 0.856 0.793 0.282
O 0.841 0.300 0.789
O 0.520 0.443 0.682
O 0.934 0.542 0.165
O 0.476 0.561 0.313
O 0.073 0.456 0.826
O 0.963 0.314 0.581
O 0.261 0.537 0.070
O 0.048 0.680 0.420
O 0.750 0.465 0.926
O 0.820 0.532 0.717
O 0.815 0.027 0.218
O 0.511 0.128 0.280
O 0.522 0.638 0.785
O 0.203 0.767 0.679
O 0.593 0.863 0.181
O 0.143 0.893 0.317
O 0.754 0.800 0.814
O 0.642 0.648 0.576
O 0.909 0.873 0.073
O 0.686 0.014 0.425
O 0.443 0.797 0.928
K has 7 O at 2.75–3.16 Å; Rb has 7 O at 2.81–3.17 Å; Tl has 7 O at 2.78–3.15 Å; P has 4 O at 1.48–1.62 Å.
By those neighbours, the K polyhedra share edges with one another and form isolated groups; the Rb polyhedra share edges with one another and form chains; the Tl polyhedra share edges with one another and form isolated groups; the P polyhedra share corners with one another and form chains. All the bonds between cations and anions together form a three-dimensional network.

A calculation below may use another cell or other axes, or relax the structure again.

## The vibrations under pressure: polymorph F1 of KRbTlP3O9

### Ordering F1-1250 (P1)

It stands for 39% of the polymorph at 300 K. Its modes are its own, so what follows isn't averaged with other orderings.

The modes are from r²SCAN+rVV10, in our DFT code.

Pressure shortens bonds and usually raises their frequencies, and a mode that falls instead may point to a coming distortion. The elastic constants and the atoms' shifts under strain, from strained cells, gave the cell and the atoms for a small pressure of each sign. Each of those cells then had its force constants calculated as the relaxed one had, by displacements of 0.015 Å in r²SCAN+rVV10, in our DFT code.

### The squeezed cell

Its vectors, as rows in Å, are:

```
 7.5347  -0.0149   0.0121
 0.5113  10.3450   0.0103
 1.1664   0.8756  11.7882
```

It returned this stress in GPa, positive in tension:

```
-0.4027   0.0015  -0.0026
 0.0015  -0.4060  -0.0007
-0.0026  -0.0007  -0.4071
```

So its pressure is +0.4054 GPa from the relaxed cell's -0.0002, at a volume -1.20% from it. The largest force left on an atom is 3.5 meV/Å. Its displaced cells returned these forces in eV/Å, with the shifts in Å:

```
at rest
K1 0.00040 0.00048 0.00024
K2 0.00001 0.00003 -0.00001
K3 0.00061 -0.00027 -0.00057
K4 0.00031 0.00051 0.00004
Tl1 0.00043 0.00010 0.00008
Tl2 -0.00030 -0.00069 0.00008
Tl3 -0.00003 -0.00081 0.00026
Tl4 -0.00030 0.00019 -0.00041
Rb1 0.00031 -0.00044 0.00049
Rb2 0.00019 0.00015 0.00019
Rb3 -0.00012 -0.00007 0.00001
Rb4 0.00005 0.00030 -0.00042
P1 0.00105 0.00023 -0.00049
P2 -0.00088 -0.00105 0.00020
P3 0.00013 0.00069 -0.00103
P4 0.00181 0.00085 0.00156
P5 -0.00133 0.00049 0.00024
P6 -0.00094 -0.00080 -0.00072
P7 0.00110 0.00068 -0.00131
P8 0.00190 -0.00008 0.00109
P9 -0.00101 -0.00007 0.00135
P10 -0.00161 0.00066 -0.00057
P11 -0.00003 0.00166 0.00008
P12 0.00142 0.00091 0.00000
O1 -0.00166 -0.00068 -0.00016
O2 -0.00024 -0.00013 0.00125
O3 0.00277 -0.00094 0.00157
O4 0.00103 0.00135 -0.00008
O5 0.00049 0.00102 0.00060
O6 0.00202 0.00030 0.00058
O7 -0.00038 -0.00010 0.00021
O8 -0.00263 -0.00018 -0.00096
O9 -0.00080 -0.00026 0.00171
O10 0.00038 0.00041 0.00082
O11 -0.00068 0.00084 -0.00177
O12 0.00008 -0.00098 -0.00223
O13 -0.00166 -0.00073 0.00030
O14 -0.00098 0.00090 0.00147
O15 0.00218 0.00042 0.00041
O16 0.00019 -0.00017 -0.00049
O17 0.00046 0.00009 -0.00002
O18 0.00026 0.00056 0.00053
O19 -0.00111 -0.00204 -0.00042
O20 -0.00080 0.00019 -0.00061
O21 0.00059 -0.00002 0.00038
O22 0.00016 0.00008 0.00018
O23 -0.00067 -0.00051 -0.00118
O24 -0.00047 -0.00015 -0.00094
O25 -0.00121 0.00071 -0.00115
O26 -0.00107 -0.00320 -0.00087
O27 -0.00023 0.00028 -0.00058
O28 0.00093 0.00106 -0.00029
O29 0.00053 0.00144 -0.00009
O30 0.00200 0.00002 0.00011
O31 -0.00057 -0.00275 0.00009
O32 -0.00180 -0.00057 -0.00021
O33 0.00058 -0.00055 0.00026
O34 -0.00045 0.00115 0.00207
O35 -0.00037 0.00010 -0.00002
O36 -0.00001 -0.00060 -0.00089

K1 moved by 0.01500 -0.00003 0.00002
K1 -0.02600 -0.00074 0.00178
K2 -0.00002 -0.00037 0.00148
K3 0.00057 -0.00026 -0.00055
K4 0.00020 0.00056 0.00002
Tl1 0.00073 -0.00001 -0.00030
Tl2 0.00480 -0.00066 -0.00136
Tl3 -0.00068 -0.00051 -0.00019
Tl4 0.00000 0.00025 -0.00050
Rb1 0.00060 0.00160 0.00230
Rb2 0.00147 -0.00192 0.00018
Rb3 -0.00061 -0.00045 -0.00043
Rb4 0.00117 -0.00190 -0.00043
P1 0.00145 -0.00020 -0.00116
P2 0.02407 0.00073 -0.00573
P3 0.00537 -0.00102 -0.00197
P4 0.00399 -0.00059 -0.00311
P5 -0.00323 0.00136 0.00080
P6 -0.00250 0.00765 0.00346
P7 -0.00020 0.00104 -0.00084
P8 -0.00282 -0.00058 0.00651
P9 0.00045 0.00018 0.00167
P10 -0.00178 0.00389 -0.00037
P11 0.00157 0.00536 -0.00587
P12 0.00216 0.00076 0.00014
O1 -0.00199 -0.00051 -0.00017
O2 -0.00560 0.00031 0.00386
O3 0.00047 -0.00170 0.00018
O4 0.00074 0.00243 0.00104
O5 0.00082 0.00088 0.00037
O6 -0.00084 -0.00104 0.00275
O7 0.00201 -0.00019 -0.00023
O8 -0.00366 0.00010 -0.00026
O9 -0.00096 -0.00022 0.00193
O10 -0.00213 0.00097 0.00272
O11 -0.00155 0.00097 -0.00143
O12 0.00163 -0.00186 -0.00218
O13 -0.00100 -0.00126 0.00171
O14 -0.00028 -0.00005 0.00058
O15 0.00295 -0.00046 0.00087
O16 0.00113 -0.00111 -0.00220
O17 -0.00004 -0.00030 0.00059
O18 0.00330 0.00043 0.00030
O19 -0.00213 -0.00185 -0.00012
O20 0.00125 -0.00005 -0.00049
O21 0.00099 -0.00015 0.00012
O22 -0.00066 -0.00296 -0.00034
O23 -0.00041 -0.00051 -0.00142
O24 0.00121 -0.00037 -0.00205
O25 -0.00141 0.00114 -0.00274
O26 -0.00065 -0.00508 -0.00072
O27 -0.00359 0.00045 0.00001
O28 0.00056 0.00102 -0.00020
O29 0.00051 0.00162 0.00010
O30 0.00157 -0.00046 0.00020
O31 -0.00028 -0.00255 -0.00024
O32 -0.00200 -0.00075 -0.00033
O33 0.00034 -0.00060 0.00025
O34 0.00020 0.00054 0.00181
O35 -0.00084 -0.00057 0.00095
O36 -0.00041 -0.00045 -0.00078

K1 moved by -0.01500 0.00003 -0.00002
K1 0.02695 0.00212 -0.00146
K2 0.00002 0.00044 -0.00149
K3 0.00066 -0.00029 -0.00058
K4 0.00043 0.00046 0.00007
Tl1 0.00013 0.00019 0.00046
Tl2 -0.00539 -0.00070 0.00145
Tl3 0.00060 -0.00111 0.00072
Tl4 -0.00060 0.00013 -0.00031
Rb1 0.00005 -0.00250 -0.00134
Rb2 -0.00107 0.00222 0.00021
Rb3 0.00038 0.00031 0.00044
Rb4 -0.00109 0.00248 -0.00041
P1 0.00063 0.00066 0.00019
P2 -0.02587 -0.00293 0.00626
P3 -0.00513 0.00248 -0.00002
P4 -0.00042 0.00230 0.00627
P5 0.00057 -0.00038 -0.00031
P6 0.00045 -0.00919 -0.00489
P7 0.00238 0.00031 -0.00179
P8 0.00665 0.00041 -0.00426
P9 -0.00246 -0.00032 0.00103
P10 -0.00141 -0.00255 -0.00077
P11 -0.00150 -0.00202 0.00607
P12 0.00068 0.00107 -0.00014
O1 -0.00133 -0.00085 -0.00014
O2 0.00515 -0.00063 -0.00144
O3 0.00511 -0.00022 0.00296
O4 0.00133 0.00026 -0.00122
O5 0.00015 0.00117 0.00083
O6 0.00541 0.00149 -0.00137
O7 -0.00280 -0.00004 0.00070
O8 -0.00157 -0.00045 -0.00166
O9 -0.00064 -0.00031 0.00149
O10 0.00228 -0.00031 -0.00107
O11 0.00019 0.00069 -0.00214
O12 -0.00145 -0.00014 -0.00233
O13 -0.00231 -0.00020 -0.00113
O14 -0.00166 0.00186 0.00236
O15 0.00141 0.00129 -0.00004
O16 -0.00076 0.00076 0.00121
O17 0.00095 0.00047 -0.00061
O18 -0.00273 0.00070 0.00075
O19 -0.00009 -0.00225 -0.00073
O20 -0.00284 0.00043 -0.00074
O21 0.00019 0.00011 0.00064
O22 0.00102 0.00308 0.00069
O23 -0.00094 -0.00051 -0.00093
O24 -0.00223 0.00013 0.00005
O25 -0.00101 0.00028 0.00043
O26 -0.00152 -0.00135 -0.00101
O27 0.00309 0.00014 -0.00123
O28 0.00128 0.00109 -0.00037
O29 0.00056 0.00125 -0.00029
O30 0.00241 0.00049 0.00001
O31 -0.00086 -0.00294 0.00041
O32 -0.00160 -0.00039 -0.00010
O33 0.00081 -0.00050 0.00026
O34 -0.00111 0.00176 0.00233
O35 0.00008 0.00075 -0.00099
O36 0.00040 -0.00075 -0.00099

K1 moved by 0.00074 0.01498 0.00001
K1 -0.00243 -0.03199 -0.00235
K2 -0.00046 -0.00057 -0.00109
K3 0.00072 -0.00027 -0.00062
K4 0.00025 0.00104 -0.00017
Tl1 0.00057 -0.00067 0.00019
Tl2 0.00026 -0.00364 -0.00076
Tl3 0.00000 0.00205 -0.00127
Tl4 -0.00011 0.00140 -0.00072
Rb1 0.00241 0.00164 0.00329
Rb2 -0.00199 0.00337 0.00005
Rb3 -0.00051 -0.00013 0.00210
Rb4 -0.00204 0.00390 -0.00053
P1 0.00069 0.00245 0.00046
P2 -0.00120 -0.00816 -0.00269
P3 0.00436 -0.00207 0.00097
P4 -0.00212 0.00316 0.00985
P5 0.00048 -0.00188 0.00067
P6 0.01213 0.01305 0.00761
P7 -0.00084 0.00606 0.00055
P8 0.00148 -0.00353 -0.00756
P9 -0.00235 0.00049 0.00068
P10 0.00034 0.01120 -0.00114
P11 0.00413 0.00011 -0.01044
P12 0.00148 0.00275 -0.00061
O1 -0.00113 -0.00145 0.00019
O2 0.00058 0.00460 0.00249
O3 -0.00206 -0.00007 -0.00187
O4 0.00153 -0.00123 -0.00211
O5 0.00037 0.00172 0.00024
O6 0.00156 0.00357 0.00102
O7 0.00000 0.00355 0.00075
O8 -0.00065 0.00047 -0.00262
O9 -0.00068 -0.00079 0.00159
O10 0.00144 0.00408 0.00071
O11 -0.00137 0.00231 -0.00292
O12 0.00020 0.00259 -0.00189
O13 -0.00262 0.00040 -0.00256
O14 -0.00198 -0.00454 -0.00154
O15 0.00389 -0.00278 0.00191
O16 -0.00022 0.00317 0.00100
O17 0.00072 0.00035 0.00027
O18 -0.00135 0.00554 0.00154
O19 -0.00169 -0.00220 -0.00128
O20 -0.00134 0.00056 0.00190
O21 0.00032 0.00102 0.00007
O22 -0.00405 -0.00262 0.00069
O23 -0.00052 -0.00191 -0.00143
O24 -0.00069 0.00259 0.00060
O25 -0.00034 0.00025 0.00077
O26 -0.00308 -0.00600 0.00116
O27 -0.00107 0.00143 0.00014
O28 0.00108 0.00026 -0.00033
O29 0.00014 0.00028 0.00034
O30 0.00065 -0.00245 0.00029
O31 -0.00043 -0.00504 0.00050
O32 -0.00166 -0.00161 -0.00010
O33 0.00090 -0.00114 0.00055
O34 -0.00069 -0.00256 0.00181
O35 -0.00080 -0.00027 0.00237
O36 -0.00019 -0.00187 -0.00074

K1 moved by -0.00074 -0.01498 -0.00001
K1 0.00315 0.03224 0.00272
K2 0.00047 0.00065 0.00106
K3 0.00051 -0.00028 -0.00051
K4 0.00037 -0.00002 0.00026
Tl1 0.00029 0.00086 -0.00003
Tl2 -0.00086 0.00223 0.00094
Tl3 -0.00007 -0.00366 0.00177
Tl4 -0.00049 -0.00102 -0.00008
Rb1 -0.00181 -0.00251 -0.00234
Rb2 0.00233 -0.00306 0.00033
Rb3 0.00027 -0.00002 -0.00206
Rb4 0.00216 -0.00331 -0.00031
P1 0.00140 -0.00198 -0.00144
P2 -0.00057 0.00604 0.00304
P3 -0.00405 0.00339 -0.00305
P4 0.00575 -0.00145 -0.00673
P5 -0.00315 0.00287 -0.00018
P6 -0.01387 -0.01442 -0.00888
P7 0.00303 -0.00470 -0.00315
P8 0.00231 0.00333 0.00977
P9 0.00033 -0.00066 0.00202
P10 -0.00359 -0.00989 0.00005
P11 -0.00421 0.00336 0.01069
P12 0.00136 -0.00094 0.00059
O1 -0.00220 0.00009 -0.00050
O2 -0.00106 -0.00481 0.00004
O3 0.00754 -0.00178 0.00496
O4 0.00054 0.00391 0.00194
O5 0.00060 0.00032 0.00097
O6 0.00252 -0.00297 0.00017
O7 -0.00077 -0.00378 -0.00032
O8 -0.00460 -0.00083 0.00069
O9 -0.00092 0.00026 0.00183
O10 -0.00075 -0.00327 0.00092
O11 0.00000 -0.00062 -0.00062
O12 0.00008 -0.00474 -0.00282
O13 -0.00069 -0.00187 0.00315
O14 0.00002 0.00634 0.00446
O15 0.00047 0.00361 -0.00110
O16 0.00060 -0.00352 -0.00199
O17 0.00021 -0.00017 -0.00032
O18 0.00199 -0.00368 -0.00021
O19 -0.00054 -0.00186 0.00044
O20 -0.00026 -0.00016 -0.00312
O21 0.00086 -0.00106 0.00068
O22 0.00431 0.00276 -0.00033
O23 -0.00083 0.00088 -0.00093
O24 -0.00030 -0.00282 -0.00259
O25 -0.00208 0.00118 -0.00308
O26 0.00090 -0.00059 -0.00285
O27 0.00064 -0.00089 -0.00128
O28 0.00077 0.00187 -0.00023
O29 0.00092 0.00258 -0.00052
O30 0.00336 0.00248 -0.00009
O31 -0.00073 -0.00046 -0.00033
O32 -0.00193 0.00047 -0.00032
O33 0.00026 0.00004 -0.00004
O34 -0.00021 0.00489 0.00231
O35 0.00006 0.00044 -0.00241
O36 0.00017 0.00068 -0.00102

K1 moved by 0.00147 0.00111 0.01489
K1 -0.00057 -0.00447 -0.03493
K2 0.00161 -0.00114 0.00340
K3 0.00046 -0.00041 0.00115
K4 0.00045 0.00034 0.00131
Tl1 0.00024 0.00037 0.00299
Tl2 -0.00141 -0.00144 -0.00055
Tl3 -0.00053 -0.00205 -0.00109
Tl4 -0.00040 -0.00003 0.00059
Rb1 0.00232 0.00257 0.00105
Rb2 0.00017 -0.00017 -0.00203
Rb3 -0.00054 0.00205 0.00335
Rb4 -0.00019 0.00034 -0.00271
P1 0.00036 0.00102 0.00337
P2 0.00264 -0.00232 -0.00724
P3 0.00248 0.00178 0.00215
P4 -0.00325 0.00526 0.01075
P5 -0.00119 0.00265 0.00809
P6 0.00500 0.00721 -0.00533
P7 0.00103 0.00064 -0.00039
P8 0.00507 -0.00548 0.01540
P9 0.00129 -0.00177 0.00502
P10 -0.00239 -0.00392 -0.00520
P11 -0.00887 -0.01138 0.00578
P12 0.00210 0.00018 0.00008
O1 -0.00174 -0.00059 -0.00093
O2 0.00001 -0.00025 0.00174
O3 0.00022 -0.00292 0.00136
O4 0.00170 -0.00161 -0.00331
O5 -0.00024 -0.00001 -0.00136
O6 0.00207 0.00030 0.00490
O7 0.00015 0.00165 0.00540
O8 -0.00018 -0.00043 -0.00331
O9 -0.00059 0.00003 -0.00042
O10 -0.00144 0.00075 0.00701
O11 -0.00109 0.00099 -0.00375
O12 0.00050 0.00053 0.00049
O13 -0.00197 -0.00071 -0.00313
O14 -0.00164 -0.00029 0.00154
O15 0.00219 0.00101 0.00078
O16 0.00049 -0.00199 -0.00550
O17 0.00000 0.00014 -0.00148
O18 -0.00018 0.00172 0.00460
O19 -0.00175 -0.00307 -0.00085
O20 0.00013 0.00275 -0.00436
O21 0.00058 0.00040 -0.00336
O22 -0.00176 -0.00017 0.00424
O23 -0.00071 -0.00059 -0.00215
O24 -0.00024 0.00087 -0.00018
O25 -0.00369 0.00257 -0.00484
O26 -0.00010 0.00221 0.00235
O27 0.00195 0.00112 0.00139
O28 0.00060 0.00174 -0.00098
O29 0.00045 0.00114 -0.00106
O30 0.00295 0.00109 0.00112
O31 -0.00091 -0.00214 -0.00008
O32 -0.00199 -0.00062 -0.00047
O33 0.00031 0.00028 -0.00196
O34 -0.00110 0.00158 0.00497
O35 0.00118 0.00336 -0.00310
O36 0.00000 -0.00068 -0.00036

K1 moved by -0.00147 -0.00111 -0.01489
K1 0.00151 0.00567 0.03520
K2 -0.00157 0.00118 -0.00340
K3 0.00077 -0.00013 -0.00229
K4 0.00018 0.00068 -0.00122
Tl1 0.00061 -0.00018 -0.00283
Tl2 0.00081 0.00006 0.00076
Tl3 0.00047 0.00043 0.00164
Tl4 -0.00020 0.00041 -0.00141
Rb1 -0.00171 -0.00348 -0.00006
Rb2 0.00022 0.00044 0.00241
Rb3 0.00029 -0.00215 -0.00331
Rb4 0.00027 0.00028 0.00187
P1 0.00173 -0.00057 -0.00435
P2 -0.00439 0.00021 0.00755
P3 -0.00218 -0.00040 -0.00425
P4 0.00692 -0.00361 -0.00763
P5 -0.00145 -0.00171 -0.00765
P6 -0.00694 -0.00879 0.00379
P7 0.00116 0.00072 -0.00226
P8 -0.00139 0.00551 -0.01334
P9 -0.00333 0.00163 -0.00232
P10 -0.00082 0.00527 0.00405
P11 0.00872 0.01460 -0.00558
P12 0.00074 0.00164 -0.00007
O1 -0.00159 -0.00076 0.00062
O2 -0.00048 0.00002 0.00080
O3 0.00530 0.00102 0.00180
O4 0.00037 0.00431 0.00314
O5 0.00122 0.00207 0.00258
O6 0.00209 0.00026 -0.00368
O7 -0.00113 -0.00201 -0.00428
O8 -0.00509 0.00008 0.00138
O9 -0.00102 -0.00055 0.00383
O10 0.00218 0.00007 -0.00537
O11 -0.00028 0.00068 0.00023
O12 -0.00017 -0.00279 -0.00528
O13 -0.00136 -0.00075 0.00372
O14 -0.00031 0.00211 0.00142
O15 0.00218 -0.00018 0.00005
O16 -0.00010 0.00164 0.00457
O17 0.00093 0.00003 0.00144
O18 0.00074 -0.00046 -0.00350
O19 -0.00047 -0.00101 0.00002
O20 -0.00174 -0.00242 0.00317
O21 0.00060 -0.00044 0.00412
O22 0.00210 0.00034 -0.00388
O23 -0.00064 -0.00044 -0.00019
O24 -0.00079 -0.00104 -0.00195
O25 0.00129 -0.00116 0.00253
O26 -0.00204 -0.00860 -0.00403
O27 -0.00235 -0.00056 -0.00251
O28 0.00125 0.00038 0.00040
O29 0.00062 0.00174 0.00087
O30 0.00106 -0.00106 -0.00090
O31 -0.00024 -0.00335 0.00026
O32 -0.00160 -0.00052 0.00003
O33 0.00084 -0.00138 0.00247
O34 0.00019 0.00073 -0.00084
O35 -0.00192 -0.00316 0.00307
O36 -0.00002 -0.00051 -0.00142

K2 moved by 0.01500 -0.00003 0.00002
K1 0.00038 0.00001 0.00187
K2 -0.03391 -0.00004 -0.00230
K3 0.00003 -0.00010 -0.00030
K4 0.00064 0.00227 -0.00142
Tl1 0.00602 0.00007 0.00247
Tl2 -0.00034 -0.00055 -0.00012
Tl3 -0.00020 -0.00085 0.00052
Tl4 0.00109 -0.00153 -0.00082
Rb1 0.00054 -0.00045 0.00040
Rb2 0.00040 0.00026 0.00010
Rb3 0.00128 -0.00249 -0.00007
Rb4 -0.00052 0.00004 -0.00052
P1 0.00115 -0.00252 0.00392
P2 0.00341 0.00082 -0.00934
P3 0.00034 0.00761 -0.00624
P4 0.00117 0.00205 0.00182
P5 -0.00390 -0.00092 -0.00691
P6 -0.00241 0.00020 -0.00120
P7 0.00098 0.00325 -0.00055
P8 0.00170 -0.00111 0.00061
P9 -0.00005 0.00007 0.00116
P10 0.00038 0.00388 0.00090
P11 0.02661 0.00567 0.00839
P12 0.00222 0.00051 0.00062
O1 -0.00273 0.00008 -0.00126
O2 -0.00090 -0.00069 0.00268
O3 0.00513 -0.00207 0.00314
O4 0.00145 0.00076 -0.00171
O5 -0.00046 0.00154 0.00343
O6 0.00468 0.00062 0.00022
O7 0.00177 -0.00297 0.00157
O8 -0.00232 -0.00034 -0.00120
O9 0.00202 -0.00269 0.00496
O10 -0.00065 0.00050 0.00239
O11 0.00213 0.00229 -0.00136
O12 0.00046 -0.00123 -0.00245
O13 0.00007 -0.00151 0.00101
O14 -0.00068 -0.00012 0.00093
O15 0.00213 -0.00027 0.00033
O16 0.00002 0.00082 0.00091
O17 0.00012 -0.00038 -0.00013
O18 0.00089 0.00076 0.00034
O19 -0.00175 -0.00351 0.00064
O20 -0.00051 0.00042 -0.00052
O21 0.00283 -0.00037 0.00111
O22 0.00051 -0.00021 0.00022
O23 -0.00039 -0.00101 -0.00106
O24 -0.00065 0.00008 -0.00079
O25 -0.00161 0.00100 -0.00119
O26 -0.00388 -0.00602 -0.00286
O27 -0.00749 0.00084 -0.00146
O28 0.00070 0.00115 -0.00030
O29 0.00122 0.00276 -0.00101
O30 0.00060 -0.00048 0.00024
O31 0.00094 -0.00279 0.00002
O32 -0.00223 -0.00063 -0.00012
O33 0.00004 -0.00047 0.00025
O34 -0.00049 0.00052 0.00142
O35 -0.00779 -0.00200 -0.00028
O36 -0.00011 -0.00054 -0.00110

K2 moved by -0.01500 0.00003 -0.00002
K1 0.00043 0.00094 -0.00141
K2 0.03440 -0.00035 0.00266
K3 0.00120 -0.00045 -0.00084
K4 0.00000 -0.00126 0.00152
Tl1 -0.00515 0.00014 -0.00223
Tl2 -0.00026 -0.00084 0.00030
Tl3 0.00013 -0.00076 0.00000
Tl4 -0.00173 0.00188 0.00001
Rb1 0.00008 -0.00043 0.00057
Rb2 -0.00002 0.00003 0.00028
Rb3 -0.00152 0.00238 0.00010
Rb4 0.00060 0.00057 -0.00031
P1 0.00093 0.00299 -0.00492
P2 -0.00527 -0.00287 0.00958
P3 -0.00011 -0.00619 0.00420
P4 0.00243 -0.00035 0.00129
P5 0.00130 0.00191 0.00733
P6 0.00056 -0.00180 -0.00021
P7 0.00128 -0.00183 -0.00206
P8 0.00212 0.00095 0.00157
P9 -0.00196 -0.00021 0.00154
P10 -0.00359 -0.00262 -0.00206
P11 -0.02695 -0.00233 -0.00846
P12 0.00061 0.00132 -0.00062
O1 -0.00058 -0.00145 0.00096
O2 0.00045 0.00041 -0.00017
O3 0.00042 0.00020 -0.00001
O4 0.00062 0.00195 0.00156
O5 0.00139 0.00050 -0.00222
O6 -0.00058 -0.00001 0.00092
O7 -0.00320 0.00290 -0.00141
O8 -0.00292 -0.00001 -0.00074
O9 -0.00357 0.00204 -0.00136
O10 0.00144 0.00032 -0.00074
O11 -0.00331 -0.00036 -0.00218
O12 -0.00031 -0.00072 -0.00200
O13 -0.00338 0.00003 -0.00040
O14 -0.00129 0.00190 0.00199
O15 0.00220 0.00111 0.00047
O16 0.00036 -0.00116 -0.00187
O17 0.00081 0.00054 0.00008
O18 -0.00038 0.00036 0.00072
O19 -0.00046 -0.00055 -0.00148
O20 -0.00109 -0.00004 -0.00070
O21 -0.00167 0.00036 -0.00030
O22 -0.00019 0.00037 0.00012
O23 -0.00097 -0.00004 -0.00128
O24 -0.00028 -0.00039 -0.00109
O25 -0.00081 0.00041 -0.00111
O26 0.00175 -0.00032 0.00118
O27 0.00722 -0.00030 0.00027
O28 0.00115 0.00096 -0.00027
O29 -0.00015 0.00010 0.00084
O30 0.00341 0.00053 -0.00002
O31 -0.00210 -0.00273 0.00016
O32 -0.00136 -0.00052 -0.00031
O33 0.00111 -0.00063 0.00026
O34 -0.00042 0.00180 0.00272
O35 0.00709 0.00226 0.00023
O36 0.00010 -0.00066 -0.00068

K2 moved by 0.00074 0.01498 0.00001
K1 0.00000 -0.00014 -0.00076
K2 -0.00176 -0.03159 0.00205
K3 0.00086 0.00228 0.00034
K4 0.00206 0.00198 -0.00238
Tl1 0.00127 -0.00308 0.00134
Tl2 -0.00031 -0.00065 -0.00008
Tl3 -0.00006 0.00004 -0.00017
Tl4 -0.00354 0.00458 -0.00031
Rb1 0.00033 -0.00100 0.00074
Rb2 0.00025 0.00101 -0.00003
Rb3 -0.00199 0.00334 -0.00002
Rb4 -0.00030 0.00028 0.00168
P1 0.00003 0.00313 -0.00803
P2 0.00217 -0.00668 -0.00234
P3 0.00735 0.01125 -0.00899
P4 0.00201 -0.00307 0.00260
P5 -0.00332 -0.00599 0.01069
P6 -0.00237 0.00753 -0.00498
P7 0.00584 0.01549 0.00178
P8 0.00200 0.00186 0.00175
P9 -0.00142 0.00278 0.00090
P10 -0.00073 0.00023 0.00224
P11 0.00291 -0.00847 0.00278
P12 0.00111 0.00237 -0.00110
O1 -0.00019 -0.00169 0.00170
O2 -0.00120 0.00148 0.00409
O3 0.00350 -0.00620 0.00633
O4 0.00061 0.00330 0.00244
O5 0.00067 0.00499 -0.00007
O6 0.00231 0.00367 -0.00009
O7 -0.00072 0.00514 -0.00060
O8 -0.00252 0.00067 -0.00144
O9 -0.00207 0.00357 -0.00049
O10 -0.00032 0.00138 0.00122
O11 -0.00041 0.00339 -0.00069
O12 0.00004 -0.00005 -0.00273
O13 -0.00330 0.00154 -0.00243
O14 -0.00074 -0.00612 -0.00158
O15 -0.00018 -0.00087 -0.00122
O16 0.00070 -0.00050 -0.00290
O17 0.00015 -0.00090 -0.00015
O18 0.00057 -0.00128 0.00148
O19 -0.00270 -0.00673 0.00063
O20 -0.00097 -0.00046 -0.00095
O21 0.00098 0.00436 -0.00122
O22 0.00020 -0.00140 0.00156
O23 -0.00171 -0.00549 -0.00009
O24 -0.00035 -0.00062 -0.00104
O25 -0.00055 -0.00032 -0.00081
O26 -0.00233 -0.00109 -0.00086
O27 -0.00112 0.00382 -0.00197
O28 0.00109 -0.00021 -0.00045
O29 0.00046 0.00000 0.00162
O30 0.00203 -0.00002 -0.00080
O31 -0.00066 -0.00091 0.00118
O32 -0.00165 -0.00086 0.00029
O33 0.00081 -0.00244 0.00117
O34 -0.00035 0.00102 0.00098
O35 -0.00245 0.00338 -0.00122
O36 -0.00003 -0.00099 -0.00062

K2 moved by -0.00074 -0.01498 -0.00001
K1 0.00080 0.00108 0.00124
K2 0.00146 0.03199 -0.00226
K3 0.00037 -0.00282 -0.00145
K4 -0.00146 -0.00096 0.00250
Tl1 -0.00042 0.00325 -0.00119
Tl2 -0.00029 -0.00075 0.00026
Tl3 -0.00001 -0.00166 0.00069
Tl4 0.00299 -0.00422 -0.00049
Rb1 0.00029 0.00012 0.00023
Rb2 0.00013 -0.00072 0.00040
Rb3 0.00171 -0.00347 0.00005
Rb4 0.00039 0.00034 -0.00254
P1 0.00208 -0.00265 0.00708
P2 -0.00402 0.00448 0.00280
P3 -0.00691 -0.00981 0.00690
P4 0.00161 0.00479 0.00052
P5 0.00066 0.00691 -0.01026
P6 0.00048 -0.00911 0.00348
P7 -0.00370 -0.01427 -0.00447
P8 0.00180 -0.00203 0.00043
P9 -0.00061 -0.00294 0.00181
P10 -0.00250 0.00116 -0.00342
P11 -0.00293 0.01194 -0.00260
P12 0.00173 -0.00054 0.00110
O1 -0.00313 0.00032 -0.00200
O2 0.00072 -0.00168 -0.00155
O3 0.00203 0.00430 -0.00315
O4 0.00146 -0.00060 -0.00261
O5 0.00029 -0.00293 0.00129
O6 0.00176 -0.00307 0.00122
O7 -0.00009 -0.00536 0.00102
O8 -0.00274 -0.00103 -0.00048
O9 0.00058 -0.00421 0.00411
O10 0.00110 -0.00055 0.00039
O11 -0.00066 -0.00132 -0.00285
O12 0.00011 -0.00191 -0.00173
O13 -0.00002 -0.00300 0.00302
O14 -0.00122 0.00792 0.00453
O15 0.00458 0.00170 0.00207
O16 -0.00032 0.00017 0.00194
O17 0.00077 0.00108 0.00010
O18 -0.00004 0.00241 -0.00041
O19 0.00047 0.00267 -0.00146
O20 -0.00063 0.00085 -0.00026
O21 0.00011 -0.00420 0.00219
O22 0.00011 0.00155 -0.00118
O23 0.00037 0.00449 -0.00225
O24 -0.00058 0.00032 -0.00084
O25 -0.00187 0.00175 -0.00150
O26 0.00020 -0.00537 -0.00089
O27 0.00068 -0.00326 0.00080
O28 0.00077 0.00233 -0.00013
O29 0.00060 0.00285 -0.00181
O30 0.00197 0.00004 0.00102
O31 -0.00060 -0.00529 -0.00126
O32 -0.00194 -0.00029 -0.00072
O33 0.00034 0.00136 -0.00067
O34 -0.00056 0.00127 0.00316
O35 0.00170 -0.00324 0.00119
O36 0.00002 -0.00020 -0.00116

K2 moved by 0.00147 0.00111 0.01489
K1 0.00182 -0.00075 0.00365
K2 -0.00587 0.00000 -0.04084
K3 0.00095 0.00099 -0.00103
K4 -0.00096 -0.00156 -0.00078
Tl1 0.00314 0.00103 0.00010
Tl2 -0.00014 -0.00071 0.00253
Tl3 0.00002 -0.00099 0.00212
Tl4 -0.00049 0.00003 -0.00344
Rb1 0.00008 -0.00037 0.00256
Rb2 0.00017 0.00006 0.00092
Rb3 -0.00031 0.00004 -0.00216
Rb4 -0.00031 0.00247 0.00289
P1 0.00317 -0.00668 0.00760
P2 -0.01533 -0.00623 0.00598
P3 -0.00183 -0.00162 -0.00947
P4 0.00397 -0.00003 0.00969
P5 -0.00578 0.00834 0.01674
P6 -0.00087 -0.00172 0.00139
P7 0.00289 0.00587 -0.00284
P8 0.00193 0.00336 0.00461
P9 -0.00129 0.00101 0.00072
P10 -0.00064 0.00500 0.00166
P11 0.00513 0.00653 -0.00620
P12 0.00169 -0.00034 0.00305
O1 -0.00388 0.00117 -0.00286
O2 0.00110 0.00394 0.00439
O3 0.00396 0.00041 0.00243
O4 0.00087 0.00144 -0.00311
O5 0.00279 0.00058 -0.00385
O6 0.00363 0.00050 0.00561
O7 0.00178 -0.00078 0.00504
O8 -0.00369 -0.00057 -0.00295
O9 0.00182 -0.00279 0.00797
O10 0.00339 0.00083 -0.00225
O11 -0.00022 0.00092 0.00327
O12 0.00051 -0.00119 -0.00610
O13 -0.00374 0.00003 -0.00507
O14 -0.00107 -0.00015 0.00097
O15 0.00156 -0.00085 0.00060
O16 0.00085 -0.00368 -0.00444
O17 0.00063 -0.00072 -0.00062
O18 0.00010 0.00106 0.00013
O19 -0.00069 -0.00183 0.00123
O20 -0.00134 -0.00075 -0.00173
O21 0.00091 -0.00010 0.00240
O22 0.00037 0.00040 -0.00133
O23 -0.00121 -0.00248 0.00110
O24 0.00008 -0.00057 -0.00289
O25 -0.00085 -0.00006 -0.00154
O26 -0.00263 -0.00648 -0.00140
O27 0.00288 -0.00080 0.00185
O28 0.00097 0.00118 -0.00077
O29 0.00120 0.00425 -0.00185
O30 0.00140 -0.00138 0.00020
O31 -0.00010 -0.00198 0.00334
O32 -0.00203 -0.00024 -0.00117
O33 0.00073 -0.00088 0.00125
O34 -0.00038 0.00022 0.00033
O35 -0.00113 -0.00175 0.00511
O36 0.00032 -0.00063 -0.00272

K2 moved by -0.00147 -0.00111 -0.01489
K1 -0.00105 0.00172 -0.00320
K2 0.00559 0.00006 0.04086
K3 0.00028 -0.00153 -0.00012
K4 0.00158 0.00258 0.00085
Tl1 -0.00225 -0.00083 0.00004
Tl2 -0.00047 -0.00067 -0.00236
Tl3 -0.00008 -0.00063 -0.00159
Tl4 -0.00013 0.00036 0.00263
Rb1 0.00054 -0.00051 -0.00158
Rb2 0.00021 0.00023 -0.00053
Rb3 0.00008 -0.00019 0.00218
Rb4 0.00041 -0.00190 -0.00376
P1 -0.00103 0.00707 -0.00856
P2 0.01372 0.00417 -0.00559
P3 0.00208 0.00297 0.00750
P4 -0.00031 0.00170 -0.00652
P5 0.00294 -0.00714 -0.01608
P6 -0.00099 0.00013 -0.00279
P7 -0.00067 -0.00449 0.00024
P8 0.00188 -0.00350 -0.00244
P9 -0.00073 -0.00115 0.00195
P10 -0.00257 -0.00370 -0.00278
P11 -0.00521 -0.00314 0.00647
P12 0.00114 0.00216 -0.00305
O1 0.00055 -0.00253 0.00256
O2 -0.00160 -0.00424 -0.00192
O3 0.00157 -0.00228 0.00067
O4 0.00119 0.00129 0.00295
O5 -0.00177 0.00147 0.00505
O6 0.00067 0.00023 -0.00516
O7 -0.00270 0.00061 -0.00466
O8 -0.00158 0.00021 0.00102
O9 -0.00315 0.00190 -0.00413
O10 -0.00262 -0.00001 0.00387
O11 -0.00113 0.00077 -0.00682
O12 -0.00036 -0.00076 0.00164
O13 0.00042 -0.00150 0.00561
O14 -0.00089 0.00194 0.00195
O15 0.00279 0.00169 0.00021
O16 -0.00047 0.00331 0.00348
O17 0.00029 0.00089 0.00059
O18 0.00042 0.00005 0.00092
O19 -0.00153 -0.00224 -0.00208
O20 -0.00026 0.00112 0.00052
O21 0.00017 0.00023 -0.00138
O22 -0.00005 -0.00025 0.00166
O23 -0.00014 0.00145 -0.00345
O24 -0.00101 0.00026 0.00102
O25 -0.00156 0.00148 -0.00075
O26 0.00053 0.00007 -0.00035
O27 -0.00337 0.00137 -0.00308
O28 0.00088 0.00094 0.00020
O29 -0.00014 -0.00136 0.00167
O30 0.00260 0.00142 0.00001
O31 -0.00106 -0.00366 -0.00320
O32 -0.00156 -0.00090 0.00074
O33 0.00042 -0.00022 -0.00072
O34 -0.00052 0.00209 0.00379
O35 0.00035 0.00195 -0.00517
O36 -0.00034 -0.00056 0.00095

K3 moved by 0.01500 -0.00003 0.00002
K1 0.00036 0.00058 0.00008
K2 -0.00058 0.00031 0.00036
K3 -0.03252 -0.00020 -0.00284
K4 0.00158 -0.00129 -0.00008
Tl1 0.00186 -0.00277 0.00019
Tl2 -0.00041 -0.00121 0.00205
Tl3 -0.00071 -0.00136 -0.00010
Tl4 -0.00037 0.00245 -0.00224
Rb1 0.00053 -0.00034 0.00035
Rb2 0.00043 0.00014 0.00005
Rb3 0.00460 0.00039 0.00196
Rb4 -0.00014 0.00022 -0.00034
P1 0.00008 0.00154 0.00022
P2 -0.00114 -0.00191 -0.00016
P3 -0.00318 -0.00079 -0.00767
P4 0.00027 0.00171 0.00072
P5 -0.00077 0.00790 -0.00531
P6 -0.00156 0.00056 0.00004
P7 0.00149 -0.00310 0.00473
P8 0.00543 0.00204 -0.00812
P9 0.02499 0.00282 0.01002
P10 -0.00032 -0.00007 0.00011
P11 0.00097 0.00198 -0.00054
P12 0.00309 0.00409 0.00136
O1 -0.00120 -0.00120 -0.00023
O2 -0.00028 0.00068 0.00248
O3 0.00489 -0.00171 0.00199
O4 0.00137 0.00080 -0.00040
O5 -0.00070 -0.00093 0.00155
O6 0.00233 0.00053 0.00057
O7 -0.00084 -0.00052 0.00018
O8 -0.00187 -0.00005 -0.00106
O9 -0.00020 -0.00033 0.00152
O10 0.00013 0.00069 0.00088
O11 0.00165 0.00064 -0.00139
O12 0.00045 -0.00120 -0.00198
O13 0.00054 -0.00200 0.00209
O14 -0.00045 0.00020 -0.00060
O15 0.00069 0.00144 -0.00106
O16 -0.00044 -0.00080 0.00101
O17 0.00343 -0.00195 0.00081
O18 0.00040 0.00035 0.00026
O19 -0.00115 -0.00176 0.00227
O20 0.00185 0.00083 -0.00102
O21 0.00348 0.00058 0.00137
O22 0.00064 -0.00037 -0.00017
O23 0.00265 -0.00194 0.00036
O24 -0.00140 -0.00010 0.00072
O25 -0.00880 0.00113 -0.00138
O26 -0.00137 -0.00292 -0.00072
O27 -0.00059 0.00046 -0.00053
O28 -0.00177 -0.00140 -0.00227
O29 0.00240 0.00144 -0.00011
O30 0.00120 0.00001 0.00054
O31 0.00047 -0.00100 -0.00105
O32 -0.00304 -0.00103 -0.00013
O33 -0.00665 -0.00246 -0.00022
O34 -0.00076 0.00132 0.00195
O35 -0.00114 0.00002 0.00039
O36 0.00012 -0.00115 -0.00145

K3 moved by -0.01500 0.00003 -0.00002
K1 0.00044 0.00037 0.00039
K2 0.00059 -0.00024 -0.00038
K3 0.03329 0.00010 0.00141
K4 -0.00093 0.00232 0.00017
Tl1 -0.00101 0.00293 -0.00004
Tl2 -0.00021 -0.00018 -0.00186
Tl3 0.00065 -0.00027 0.00061
Tl4 -0.00026 -0.00205 0.00141
Rb1 0.00010 -0.00054 0.00063
Rb2 -0.00005 0.00015 0.00034
Rb3 -0.00485 -0.00055 -0.00199
Rb4 0.00022 0.00038 -0.00051
P1 0.00194 -0.00114 -0.00120
P2 -0.00062 -0.00018 0.00057
P3 0.00339 0.00217 0.00566
P4 0.00333 -0.00001 0.00239
P5 -0.00186 -0.00696 0.00577
P6 -0.00030 -0.00216 -0.00145
P7 0.00070 0.00445 -0.00733
P8 -0.00151 -0.00225 0.01046
P9 -0.02676 -0.00300 -0.00708
P10 -0.00289 0.00139 -0.00125
P11 -0.00104 0.00135 0.00070
P12 -0.00026 -0.00219 -0.00134
O1 -0.00209 -0.00017 -0.00007
O2 -0.00018 -0.00094 0.00001
O3 0.00065 -0.00016 0.00113
O4 0.00071 0.00192 0.00025
O5 0.00167 0.00297 -0.00033
O6 0.00171 0.00006 0.00059
O7 0.00009 0.00033 0.00025
O8 -0.00338 -0.00030 -0.00086
O9 -0.00139 -0.00017 0.00189
O10 0.00062 0.00013 0.00075
O11 -0.00299 0.00100 -0.00219
O12 -0.00029 -0.00075 -0.00246
O13 -0.00387 0.00052 -0.00149
O14 -0.00151 0.00160 0.00353
O15 0.00366 -0.00060 0.00187
O16 0.00081 0.00047 -0.00200
O17 -0.00188 0.00201 -0.00060
O18 0.00011 0.00076 0.00080
O19 -0.00104 -0.00231 -0.00311
O20 -0.00349 -0.00046 -0.00017
O21 -0.00249 -0.00088 -0.00061
O22 -0.00032 0.00052 0.00052
O23 -0.00409 0.00107 -0.00291
O24 0.00044 -0.00020 -0.00261
O25 0.00625 0.00031 -0.00091
O26 -0.00076 -0.00347 -0.00101
O27 0.00014 0.00010 -0.00063
O28 0.00362 0.00346 0.00164
O29 -0.00132 0.00145 -0.00007
O30 0.00279 0.00002 -0.00033
O31 -0.00160 -0.00449 0.00122
O32 -0.00056 -0.00013 -0.00031
O33 0.00777 0.00131 0.00072
O34 -0.00015 0.00099 0.00218
O35 0.00040 0.00019 -0.00043
O36 -0.00013 -0.00005 -0.00034

K3 moved by 0.00074 0.01498 0.00001
K1 0.00041 0.00049 0.00008
K2 0.00015 0.00258 0.00106
K3 -0.00102 -0.02981 0.00198
K4 -0.00182 0.00382 0.00016
Tl1 -0.00118 0.00415 -0.00004
Tl2 -0.00076 -0.00137 -0.00116
Tl3 -0.00044 -0.00155 0.00317
Tl4 0.00180 0.00212 -0.00332
Rb1 0.00036 0.00048 0.00007
Rb2 0.00012 -0.00052 0.00031
Rb3 0.00064 -0.00234 0.00111
Rb4 0.00004 0.00093 -0.00075
P1 0.00583 0.01492 0.00181
P2 -0.00095 0.00083 0.00061
P3 -0.00164 -0.00570 0.00927
P4 0.00038 0.00853 -0.00284
P5 0.00488 0.01036 -0.00804
P6 -0.00038 -0.00522 0.00040
P7 0.00026 0.00390 -0.00933
P8 0.00489 -0.00561 -0.00182
P9 0.00161 -0.01037 0.00419
P10 -0.00116 0.00278 -0.00170
P11 -0.00047 0.00474 0.00023
P12 0.00234 0.00082 0.00235
O1 -0.00414 -0.00217 -0.00133
O2 0.00025 -0.00038 -0.00103
O3 0.00118 0.00151 -0.00132
O4 0.00108 -0.00534 -0.00282
O5 -0.00046 -0.00275 0.00201
O6 0.00194 -0.00023 0.00037
O7 -0.00073 -0.00140 -0.00011
O8 -0.00235 -0.00161 0.00011
O9 -0.00210 -0.00522 0.00289
O10 0.00056 -0.00011 0.00086
O11 -0.00007 0.00473 -0.00334
O12 0.00007 -0.00230 -0.00092
O13 -0.00031 -0.00561 0.00505
O14 -0.00156 0.00307 0.00422
O15 0.00340 -0.00074 0.00249
O16 -0.00072 0.00174 0.00269
O17 -0.00001 0.00477 -0.00074
O18 0.00017 0.00156 0.00015
O19 -0.00053 0.00191 -0.00134
O20 -0.00005 0.00369 -0.00139
O21 0.00106 0.00215 0.00193
O22 -0.00021 0.00134 -0.00035
O23 -0.00264 0.00282 -0.00194
O24 -0.00110 0.00091 -0.00036
O25 -0.00214 0.00436 -0.00255
O26 -0.00093 -0.00495 -0.00146
O27 0.00028 -0.00079 -0.00035
O28 -0.00039 0.00311 -0.00052
O29 -0.00079 0.00251 -0.00008
O30 0.00159 -0.00051 0.00138
O31 -0.00060 -0.00437 0.00153
O32 -0.00183 -0.00083 -0.00090
O33 -0.00067 0.00254 -0.00121
O34 -0.00060 0.00057 0.00245
O35 -0.00062 -0.00220 -0.00019
O36 0.00008 -0.00074 -0.00165

K3 moved by -0.00074 -0.01498 -0.00001
K1 0.00038 0.00047 0.00038
K2 -0.00014 -0.00253 -0.00110
K3 0.00266 0.02906 -0.00292
K4 0.00241 -0.00279 -0.00007
Tl1 0.00207 -0.00396 0.00021
Tl2 0.00015 0.00001 0.00131
Tl3 0.00037 -0.00010 -0.00263
Tl4 -0.00238 -0.00174 0.00247
Rb1 0.00026 -0.00136 0.00091
Rb2 0.00026 0.00081 0.00008
Rb3 -0.00088 0.00222 -0.00107
Rb4 0.00005 -0.00033 -0.00009
P1 -0.00369 -0.01434 -0.00273
P2 -0.00080 -0.00290 -0.00021
P3 0.00191 0.00714 -0.01129
P4 0.00327 -0.00684 0.00603
P5 -0.00771 -0.00944 0.00854
P6 -0.00149 0.00361 -0.00182
P7 0.00191 -0.00257 0.00669
P8 -0.00100 0.00556 0.00396
P9 -0.00368 0.01010 -0.00152
P10 -0.00205 -0.00146 0.00056
P11 0.00041 -0.00140 -0.00008
P12 0.00051 0.00094 -0.00232
O1 0.00077 0.00082 0.00099
O2 -0.00071 0.00010 0.00352
O3 0.00435 -0.00340 0.00445
O4 0.00098 0.00805 0.00264
O5 0.00144 0.00479 -0.00080
O6 0.00210 0.00082 0.00080
O7 -0.00003 0.00119 0.00055
O8 -0.00292 0.00125 -0.00205
O9 0.00048 0.00468 0.00053
O10 0.00020 0.00092 0.00078
O11 -0.00121 -0.00324 -0.00041
O12 0.00009 0.00034 -0.00355
O13 -0.00301 0.00417 -0.00450
O14 -0.00040 -0.00125 -0.00129
O15 0.00095 0.00158 -0.00168
O16 0.00111 -0.00214 -0.00371
O17 0.00099 -0.00459 0.00072
O18 0.00035 -0.00043 0.00090
O19 -0.00169 -0.00599 0.00049
O20 -0.00158 -0.00331 0.00021
O21 -0.00020 -0.00260 -0.00118
O22 0.00052 -0.00118 0.00070
O23 0.00116 -0.00373 -0.00060
O24 0.00014 -0.00122 -0.00150
O25 -0.00029 -0.00293 0.00026
O26 -0.00121 -0.00145 -0.00027
O27 -0.00073 0.00135 -0.00080
O28 0.00223 -0.00093 -0.00003
O29 0.00190 0.00095 0.00010
O30 0.00240 0.00054 -0.00115
O31 -0.00054 -0.00111 -0.00135
O32 -0.00177 -0.00030 0.00047
O33 0.00183 -0.00358 0.00171
O34 -0.00031 0.00174 0.00169
O35 -0.00013 0.00240 0.00016
O36 -0.00010 -0.00045 -0.00013

K3 moved by 0.00147 0.00111 0.01489
K1 0.00041 0.00043 0.00193
K2 0.00023 0.00112 -0.00044
K3 -0.00453 0.00016 -0.03892
K4 0.00026 0.00046 -0.00209
Tl1 0.00007 0.00009 -0.00284
Tl2 0.00146 -0.00220 0.00391
Tl3 -0.00025 0.00200 0.00476
Tl4 -0.00197 -0.00259 -0.00141
Rb1 0.00026 -0.00049 0.00108
Rb2 -0.00002 0.00026 0.00225
Rb3 0.00224 0.00080 0.00021
Rb4 0.00008 0.00025 0.00092
P1 0.00288 0.00556 -0.00298
P2 -0.00119 0.00205 0.00440
P3 -0.00448 0.00800 0.01417
P4 0.00248 0.00016 0.00267
P5 -0.00319 -0.00163 -0.00797
P6 0.00065 -0.00169 0.00836
P7 0.00304 -0.00570 0.00756
P8 -0.01073 -0.00532 0.00620
P9 0.00393 0.00380 -0.00493
P10 -0.00161 -0.00053 0.00337
P11 0.00001 0.00243 0.00027
P12 0.00189 0.00499 0.00141
O1 -0.00204 -0.00203 0.00041
O2 0.00052 -0.00341 -0.00258
O3 0.00131 -0.00031 -0.00399
O4 0.00078 0.00037 -0.00012
O5 0.00106 0.00096 0.00232
O6 0.00180 -0.00038 -0.00080
O7 -0.00045 -0.00074 -0.00007
O8 -0.00310 0.00006 -0.00055
O9 -0.00151 -0.00196 0.00445
O10 0.00076 0.00029 -0.00181
O11 0.00012 0.00023 0.00021
O12 0.00004 -0.00051 -0.00301
O13 -0.00057 0.00037 0.00143
O14 -0.00098 0.00062 -0.00190
O15 0.00006 0.00217 -0.00270
O16 0.00131 0.00360 0.00271
O17 0.00311 0.00000 0.00398
O18 -0.00065 0.00049 -0.00179
O19 0.00107 -0.00195 -0.00449
O20 -0.00126 -0.00110 0.00599
O21 0.00102 0.00010 0.00531
O22 0.00080 -0.00003 -0.00423
O23 0.00192 -0.00167 0.00265
O24 0.00222 0.00015 -0.00336
O25 0.00208 -0.00024 0.00116
O26 -0.00105 -0.00331 -0.00168
O27 -0.00010 -0.00020 -0.00144
O28 -0.00058 -0.00161 -0.00068
O29 0.00052 0.00188 0.00260
O30 0.00196 0.00025 -0.00118
O31 0.00021 -0.00035 -0.00151
O32 -0.00209 -0.00173 -0.00034
O33 -0.00018 -0.00251 0.00516
O34 0.00029 0.00078 -0.00048
O35 -0.00020 0.00070 0.00059
O36 -0.00011 -0.00137 -0.00216

K3 moved by -0.00147 -0.00111 -0.01489
K1 0.00039 0.00052 -0.00146
K2 -0.00022 -0.00106 0.00043
K3 0.00604 -0.00062 0.03758
K4 0.00037 0.00054 0.00218
Tl1 0.00077 0.00012 0.00300
Tl2 -0.00203 0.00079 -0.00372
Tl3 0.00017 -0.00357 -0.00421
Tl4 0.00137 0.00298 0.00063
Rb1 0.00037 -0.00039 -0.00011
Rb2 0.00040 0.00003 -0.00187
Rb3 -0.00252 -0.00094 -0.00016
Rb4 0.00001 0.00036 -0.00176
P1 -0.00081 -0.00513 0.00198
P2 -0.00056 -0.00417 -0.00398
P3 0.00491 -0.00682 -0.01639
P4 0.00113 0.00154 0.00043
P5 0.00054 0.00265 0.00836
P6 -0.00256 0.00014 -0.00984
P7 -0.00089 0.00713 -0.01018
P8 0.01441 0.00513 -0.00399
P9 -0.00593 -0.00401 0.00752
P10 -0.00161 0.00186 -0.00450
P11 -0.00007 0.00089 -0.00008
P12 0.00095 -0.00314 -0.00143
O1 -0.00127 0.00068 -0.00071
O2 -0.00099 0.00317 0.00507
O3 0.00422 -0.00156 0.00718
O4 0.00129 0.00235 -0.00002
O5 -0.00009 0.00108 -0.00110
O6 0.00224 0.00099 0.00196
O7 -0.00030 0.00055 0.00049
O8 -0.00215 -0.00040 -0.00136
O9 -0.00009 0.00144 -0.00103
O10 0.00000 0.00054 0.00343
O11 -0.00139 0.00128 -0.00400
O12 0.00011 -0.00145 -0.00143
O13 -0.00274 -0.00184 -0.00080
O14 -0.00097 0.00116 0.00483
O15 0.00429 -0.00134 0.00351
O16 -0.00091 -0.00392 -0.00366
O17 -0.00203 0.00014 -0.00396
O18 0.00119 0.00062 0.00285
O19 -0.00334 -0.00213 0.00367
O20 -0.00062 0.00130 -0.00647
O21 0.00014 -0.00016 -0.00454
O22 -0.00048 0.00018 0.00460
O23 -0.00352 0.00095 -0.00534
O24 -0.00315 -0.00044 0.00150
O25 -0.00446 0.00164 -0.00339
O26 -0.00109 -0.00309 -0.00006
O27 -0.00036 0.00077 0.00027
O28 0.00240 0.00373 0.00013
O29 0.00056 0.00112 -0.00274
O30 0.00205 -0.00021 0.00139
O31 -0.00136 -0.00516 0.00168
O32 -0.00151 0.00058 -0.00008
O33 0.00135 0.00142 -0.00463
O34 -0.00119 0.00151 0.00460
O35 -0.00054 -0.00049 -0.00065
O36 0.00009 0.00017 0.00040

K4 moved by 0.01500 -0.00003 0.00002
K1 0.00028 0.00042 0.00039
K2 0.00032 0.00178 -0.00145
K3 0.00187 -0.00247 -0.00059
K4 -0.03370 0.00112 -0.00159
Tl1 0.00203 -0.00160 -0.00037
Tl2 -0.00005 -0.00054 -0.00018
Tl3 -0.00014 -0.00142 0.00247
Tl4 0.00537 0.00022 0.00184
Rb1 -0.00019 -0.00071 0.00034
Rb2 0.00012 0.00023 0.00006
Rb3 -0.00070 0.00015 0.00031
Rb4 0.00029 0.00033 -0.00053
P1 0.02698 0.00371 0.00844
P2 -0.00008 -0.00156 0.00084
P3 0.00112 0.00072 -0.00114
P4 0.00363 0.00389 0.00300
P5 -0.00149 0.00294 0.00103
P6 -0.00110 -0.00186 -0.00089
P7 -0.00175 -0.00073 -0.00854
P8 0.00042 0.00096 0.00040
P9 -0.00049 0.00672 -0.00410
P10 -0.00220 0.00198 -0.00004
P11 0.00011 -0.00110 0.00487
P12 0.00548 0.00243 -0.00926
O1 -0.00940 -0.00013 -0.00074
O2 -0.00046 0.00005 0.00123
O3 0.00233 -0.00060 0.00141
O4 -0.00151 -0.00122 -0.00217
O5 0.00197 0.00121 0.00059
O6 0.00156 0.00027 0.00064
O7 0.00034 0.00119 -0.00074
O8 -0.00393 -0.00069 -0.00089
O9 -0.00803 -0.00239 0.00120
O10 0.00028 0.00049 0.00061
O11 -0.00120 0.00093 -0.00185
O12 0.00005 -0.00155 -0.00279
O13 -0.00169 -0.00139 0.00024
O14 -0.00109 0.00184 0.00286
O15 0.00400 -0.00041 0.00093
O16 0.00050 -0.00111 -0.00096
O17 -0.00030 -0.00151 0.00118
O18 0.00052 0.00083 0.00046
O19 -0.00146 -0.00249 -0.00058
O20 -0.00020 0.00036 -0.00072
O21 0.00082 -0.00047 0.00045
O22 -0.00012 0.00045 0.00014
O23 0.00160 -0.00106 -0.00057
O24 -0.00014 -0.00039 -0.00079
O25 0.00112 -0.00058 0.00046
O26 -0.00063 -0.00393 -0.00262
O27 -0.00136 0.00109 -0.00178
O28 0.00026 0.00058 0.00119
O29 0.00313 -0.00098 0.00057
O30 0.00228 -0.00019 -0.00013
O31 -0.00153 -0.00226 0.00284
O32 0.00088 -0.00009 -0.00141
O33 0.00344 0.00102 0.00055
O34 0.00001 0.00075 0.00169
O35 0.00283 -0.00278 0.00349
O36 -0.00096 -0.00044 0.00067

K4 moved by -0.01500 0.00003 -0.00002
K1 0.00051 0.00053 0.00008
K2 -0.00032 -0.00170 0.00143
K3 -0.00064 0.00190 -0.00054
K4 0.03390 0.00035 0.00137
Tl1 -0.00114 0.00181 0.00053
Tl2 -0.00056 -0.00085 0.00034
Tl3 0.00006 -0.00021 -0.00192
Tl4 -0.00599 0.00014 -0.00273
Rb1 0.00083 -0.00018 0.00062
Rb2 0.00027 0.00006 0.00032
Rb3 0.00046 -0.00028 -0.00028
Rb4 -0.00020 0.00027 -0.00031
P1 -0.02461 -0.00326 -0.00918
P2 -0.00167 -0.00054 -0.00043
P3 -0.00086 0.00066 -0.00093
P4 -0.00001 -0.00211 0.00014
P5 -0.00124 -0.00203 -0.00056
P6 -0.00077 0.00026 -0.00053
P7 0.00388 0.00207 0.00597
P8 0.00337 -0.00112 0.00176
P9 -0.00151 -0.00690 0.00677
P10 -0.00099 -0.00065 -0.00109
P11 -0.00016 0.00442 -0.00468
P12 -0.00253 -0.00065 0.00942
O1 0.00593 -0.00120 0.00044
O2 -0.00001 -0.00030 0.00127
O3 0.00321 -0.00128 0.00173
O4 0.00358 0.00386 0.00195
O5 -0.00099 0.00086 0.00061
O6 0.00248 0.00033 0.00053
O7 -0.00110 -0.00138 0.00116
O8 -0.00133 0.00032 -0.00104
O9 0.00638 0.00181 0.00222
O10 0.00048 0.00034 0.00102
O11 -0.00017 0.00074 -0.00169
O12 0.00011 -0.00042 -0.00167
O13 -0.00159 -0.00009 0.00037
O14 -0.00087 -0.00003 0.00006
O15 0.00035 0.00124 -0.00013
O16 -0.00011 0.00079 0.00000
O17 0.00122 0.00167 -0.00121
O18 0.00001 0.00029 0.00059
O19 -0.00076 -0.00158 -0.00025
O20 -0.00139 0.00002 -0.00049
O21 0.00037 0.00046 0.00029
O22 0.00044 -0.00029 0.00021
O23 -0.00292 0.00000 -0.00184
O24 -0.00079 0.00009 -0.00109
O25 -0.00354 0.00199 -0.00275
O26 -0.00150 -0.00248 0.00088
O27 0.00089 -0.00052 0.00060
O28 0.00157 0.00155 -0.00177
O29 -0.00144 0.00374 -0.00051
O30 0.00171 0.00022 0.00036
O31 0.00043 -0.00323 -0.00267
O32 -0.00452 -0.00106 0.00101
O33 -0.00250 -0.00240 -0.00002
O34 -0.00091 0.00155 0.00244
O35 -0.00365 0.00314 -0.00374
O36 0.00091 -0.00074 -0.00247

K4 moved by 0.00074 0.01498 0.00001
K1 0.00044 0.00101 0.00003
K2 0.00180 0.00150 -0.00246
K3 -0.00111 0.00301 -0.00068
K4 -0.00088 -0.03389 0.00214
Tl1 -0.00290 0.00428 0.00029
Tl2 -0.00025 0.00055 -0.00023
Tl3 -0.00052 -0.00130 -0.00094
Tl4 0.00044 -0.00289 0.00090
Rb1 -0.00004 -0.00058 0.00242
Rb2 0.00023 0.00024 0.00008
Rb3 0.00017 0.00274 0.00095
Rb4 0.00006 -0.00029 -0.00020
P1 0.00399 -0.01016 0.00250
P2 -0.00118 0.00052 -0.00110
P3 -0.00035 0.00362 -0.00161
P4 0.00307 0.00017 0.00463
P5 0.00374 0.01551 0.00382
P6 -0.00100 0.00120 -0.00022
P7 -0.00094 -0.00551 0.00959
P8 0.00032 0.00807 -0.00252
P9 0.00580 0.00983 -0.00681
P10 -0.00126 -0.00365 0.00043
P11 -0.00125 0.00446 -0.00793
P12 0.00434 -0.00437 -0.00219
O1 -0.00251 0.00278 -0.00159
O2 -0.00005 -0.00140 0.00110
O3 0.00346 -0.00199 0.00199
O4 -0.00017 0.00351 -0.00021
O5 0.00055 0.00509 0.00242
O6 0.00213 -0.00003 0.00113
O7 -0.00034 -0.00156 0.00185
O8 -0.00284 -0.00038 -0.00201
O9 -0.00306 0.00310 0.00036
O10 0.00044 -0.00004 0.00130
O11 -0.00049 -0.00107 -0.00079
O12 0.00009 -0.00108 -0.00328
O13 -0.00424 -0.00187 -0.00165
O14 -0.00049 0.00051 -0.00096
O15 0.00048 0.00278 -0.00243
O16 0.00044 -0.00704 -0.00359
O17 -0.00124 -0.00437 0.00128
O18 0.00019 0.00004 0.00034
O19 -0.00133 -0.00304 -0.00050
O20 -0.00045 -0.00149 0.00020
O21 -0.00051 -0.00500 0.00135
O22 0.00039 -0.00047 0.00010
O23 -0.00040 0.00376 -0.00303
O24 -0.00044 -0.00159 0.00006
O25 -0.00036 -0.00436 0.00334
O26 -0.00147 -0.00099 0.00174
O27 0.00127 -0.00079 0.00144
O28 0.00008 0.00252 0.00248
O29 0.00035 0.00671 -0.00057
O30 0.00207 0.00090 -0.00037
O31 -0.00038 0.00131 -0.00070
O32 -0.00131 0.00265 -0.00135
O33 0.00085 0.00179 0.00133
O34 -0.00058 0.00220 0.00166
O35 -0.00221 0.00453 -0.00272
O36 -0.00061 0.00034 -0.00056

K4 moved by -0.00074 -0.01498 -0.00001
K1 0.00035 -0.00005 0.00044
K2 -0.00176 -0.00144 0.00241
K3 0.00236 -0.00356 -0.00045
K4 0.00184 0.03445 -0.00188
Tl1 0.00371 -0.00407 -0.00013
Tl2 -0.00036 -0.00194 0.00041
Tl3 0.00045 -0.00029 0.00145
Tl4 -0.00104 0.00329 -0.00169
Rb1 0.00066 -0.00032 -0.00144
Rb2 0.00015 0.00006 0.00030
Rb3 -0.00042 -0.00288 -0.00094
Rb4 0.00003 0.00089 -0.00064
P1 -0.00194 0.01048 -0.00349
P2 -0.00058 -0.00262 0.00151
P3 0.00062 -0.00221 -0.00048
P4 0.00056 0.00148 -0.00147
P5 -0.00634 -0.01438 -0.00327
P6 -0.00087 -0.00278 -0.00122
P7 0.00313 0.00693 -0.01217
P8 0.00352 -0.00823 0.00477
P9 -0.00798 -0.01001 0.00953
P10 -0.00195 0.00496 -0.00157
P11 0.00117 -0.00116 0.00807
P12 -0.00141 0.00629 0.00215
O1 -0.00084 -0.00412 0.00128
O2 -0.00043 0.00114 0.00141
O3 0.00208 0.00011 0.00115
O4 0.00223 -0.00075 0.00007
O5 0.00053 -0.00226 -0.00092
O6 0.00191 0.00063 0.00003
O7 -0.00040 0.00138 -0.00142
O8 -0.00242 0.00004 0.00008
O9 0.00147 -0.00356 0.00305
O10 0.00032 0.00087 0.00033
O11 -0.00088 0.00273 -0.00273
O12 0.00006 -0.00087 -0.00117
O13 0.00089 0.00041 0.00221
O14 -0.00147 0.00128 0.00388
O15 0.00388 -0.00196 0.00325
O16 -0.00006 0.00669 0.00260
O17 0.00218 0.00452 -0.00131
O18 0.00033 0.00107 0.00072
O19 -0.00089 -0.00105 -0.00032
O20 -0.00116 0.00186 -0.00143
O21 0.00168 0.00495 -0.00060
O22 -0.00007 0.00061 0.00026
O23 -0.00085 -0.00499 0.00045
O24 -0.00049 0.00128 -0.00196
O25 -0.00204 0.00581 -0.00568
O26 -0.00066 -0.00540 -0.00347
O27 -0.00173 0.00137 -0.00261
O28 0.00178 -0.00046 -0.00309
O29 0.00076 -0.00382 0.00040
O30 0.00193 -0.00086 0.00058
O31 -0.00076 -0.00682 0.00086
O32 -0.00230 -0.00379 0.00093
O33 -0.00002 -0.00328 -0.00080
O34 -0.00032 0.00011 0.00247
O35 0.00132 -0.00420 0.00245
O36 0.00057 -0.00154 -0.00119

K4 moved by 0.00147 0.00111 0.01489
K1 0.00036 0.00030 0.00152
K2 -0.00129 -0.00204 -0.00081
K3 0.00048 -0.00011 -0.00270
K4 -0.00419 0.00013 -0.04436
Tl1 0.00029 -0.00006 -0.00296
Tl2 -0.00020 -0.00082 0.00100
Tl3 0.00181 -0.00249 0.00444
Tl4 0.00204 0.00115 -0.00057
Rb1 0.00000 0.00153 0.00364
Rb2 0.00022 0.00012 0.00199
Rb3 0.00018 0.00124 -0.00045
Rb4 -0.00018 0.00042 0.00178
P1 0.00611 0.00456 -0.00656
P2 -0.00066 -0.00233 0.00368
P3 0.00026 0.00218 -0.00140
P4 0.00295 0.00491 0.00359
P5 0.00059 0.00569 -0.00137
P6 -0.00138 0.00269 0.00389
P7 -0.00377 0.00926 0.01528
P8 0.00208 -0.00088 0.00242
P9 -0.00314 -0.00251 -0.00674
P10 0.00044 -0.00030 0.00817
P11 0.00239 -0.00471 0.00814
P12 -0.01293 -0.00383 0.00592
O1 0.00189 -0.00183 0.00231
O2 -0.00027 -0.00015 0.00065
O3 0.00296 -0.00160 0.00078
O4 -0.00034 -0.00155 -0.00063
O5 0.00102 0.00277 0.00421
O6 0.00184 0.00062 -0.00053
O7 0.00010 0.00233 -0.00128
O8 -0.00333 -0.00158 -0.00092
O9 -0.00152 -0.00200 0.00671
O10 0.00072 0.00051 -0.00131
O11 -0.00060 0.00035 -0.00078
O12 0.00000 -0.00167 -0.00370
O13 -0.00233 -0.00192 0.00049
O14 -0.00024 -0.00291 -0.00277
O15 0.00020 0.00101 -0.00528
O16 0.00007 -0.00106 -0.00077
O17 0.00089 0.00040 0.00152
O18 0.00002 -0.00015 -0.00089
O19 -0.00114 -0.00320 -0.00074
O20 -0.00098 0.00058 -0.00068
O21 -0.00001 -0.00204 0.00270
O22 0.00062 -0.00012 -0.00273
O23 -0.00040 -0.00075 0.00068
O24 -0.00027 0.00019 -0.00185
O25 -0.00002 0.00183 -0.00015
O26 -0.00125 -0.00327 -0.00389
O27 -0.00245 0.00214 -0.00342
O28 0.00248 0.00516 0.00276
O29 0.00298 0.00108 0.00398
O30 0.00106 -0.00012 -0.00191
O31 0.00180 -0.00337 -0.00446
O32 -0.00247 -0.00107 0.00886
O33 0.00112 -0.00039 0.00527
O34 0.00019 0.00072 -0.00221
O35 0.00229 -0.00254 0.00611
O36 0.00292 -0.00052 -0.00365

K4 moved by -0.00147 -0.00111 -0.01489
K1 0.00043 0.00066 -0.00105
K2 0.00131 0.00211 0.00081
K3 0.00074 -0.00042 0.00157
K4 0.00516 0.00088 0.04416
Tl1 0.00058 0.00023 0.00313
Tl2 -0.00040 -0.00056 -0.00084
Tl3 -0.00185 0.00084 -0.00389
Tl4 -0.00267 -0.00078 -0.00022
Rb1 0.00062 -0.00238 -0.00265
Rb2 0.00015 0.00017 -0.00160
Rb3 -0.00042 -0.00138 0.00049
Rb4 0.00027 0.00019 -0.00263
P1 -0.00400 -0.00417 0.00547
P2 -0.00110 0.00023 -0.00326
P3 0.00002 -0.00080 -0.00065
P4 0.00068 -0.00318 -0.00049
P5 -0.00328 -0.00473 0.00183
P6 -0.00049 -0.00430 -0.00531
P7 0.00614 -0.00813 -0.01808
P8 0.00171 0.00072 -0.00027
P9 0.00114 0.00240 0.00934
P10 -0.00370 0.00167 -0.00937
P11 -0.00250 0.00810 -0.00798
P12 0.01562 0.00561 -0.00587
O1 -0.00517 0.00046 -0.00255
O2 -0.00020 -0.00011 0.00185
O3 0.00258 -0.00027 0.00234
O4 0.00238 0.00425 0.00049
O5 -0.00003 -0.00057 -0.00297
O6 0.00220 -0.00003 0.00169
O7 -0.00086 -0.00253 0.00170
O8 -0.00193 0.00122 -0.00099
O9 -0.00005 0.00148 -0.00328
O10 0.00005 0.00031 0.00293
O11 -0.00077 0.00132 -0.00277
O12 0.00015 -0.00029 -0.00074
O13 -0.00097 0.00045 0.00012
O14 -0.00173 0.00473 0.00569
O15 0.00416 -0.00017 0.00616
O16 0.00031 0.00073 -0.00019
O17 0.00003 -0.00024 -0.00153
O18 0.00050 0.00128 0.00194
O19 -0.00109 -0.00087 -0.00010
O20 -0.00061 -0.00020 -0.00052
O21 0.00120 0.00201 -0.00195
O22 -0.00031 0.00028 0.00308
O23 -0.00085 -0.00043 -0.00328
O24 -0.00066 -0.00049 -0.00001
O25 -0.00238 -0.00042 -0.00211
O26 -0.00087 -0.00316 0.00215
O27 0.00199 -0.00157 0.00224
O28 -0.00061 -0.00301 -0.00330
O29 -0.00176 0.00177 -0.00411
O30 0.00296 0.00015 0.00213
O31 -0.00300 -0.00212 0.00464
O32 -0.00146 -0.00023 -0.00839
O33 0.00002 -0.00072 -0.00474
O34 -0.00109 0.00157 0.00635
O35 -0.00332 0.00311 -0.00655
O36 -0.00295 -0.00066 0.00189

Tl1 moved by 0.01500 -0.00003 0.00002
K1 0.00070 0.00060 0.00002
K2 0.00559 0.00060 0.00207
K3 0.00207 -0.00197 -0.00094
K4 0.00188 -0.00291 -0.00002
Tl1 -0.03593 -0.00044 0.00251
Tl2 -0.00107 -0.00140 -0.00015
Tl3 0.00037 -0.00055 -0.00007
Tl4 -0.00170 0.00034 0.00046
Rb1 0.00013 -0.00099 0.00278
Rb2 -0.00001 0.00006 0.00044
Rb3 -0.00010 0.00234 -0.00190
Rb4 0.00007 0.00038 -0.00068
P1 0.00150 0.01107 -0.01165
P2 -0.00176 0.00152 0.00089
P3 -0.00003 -0.00422 0.00823
P4 0.00790 0.00275 -0.00951
P5 0.03495 0.01387 0.01111
P6 0.00026 -0.00195 0.00043
P7 0.00227 0.00013 -0.00187
P8 0.00431 0.00524 0.00352
P9 -0.00204 0.00216 0.00186
P10 -0.00234 -0.00137 -0.00135
P11 -0.00435 0.00213 -0.01063
P12 -0.00109 0.00200 -0.00099
O1 0.00206 -0.00244 0.00232
O2 0.00059 -0.00150 -0.00158
O3 0.00075 0.00050 -0.00076
O4 -0.00043 0.00081 0.00253
O5 -0.00302 -0.00698 0.00032
O6 0.00217 -0.00015 0.00028
O7 -0.00012 -0.00009 0.00325
O8 -0.00017 0.00012 -0.00075
O9 0.00218 -0.00212 0.00515
O10 0.00096 -0.00016 0.00050
O11 0.00255 0.00088 -0.00293
O12 -0.00134 -0.00073 -0.00022
O13 -0.01123 -0.00166 -0.00275
O14 -0.00134 0.00152 0.00168
O15 0.00181 0.00098 0.00039
O16 -0.00318 -0.00497 -0.00365
O17 0.00205 -0.00085 -0.00022
O18 -0.00043 0.00057 0.00052
O19 -0.00010 0.00013 -0.00205
O20 -0.00258 -0.00074 -0.00072
O21 -0.00762 -0.00322 0.00009
O22 0.00000 0.00026 -0.00017
O23 -0.00126 -0.00033 -0.00100
O24 -0.00021 -0.00116 -0.00201
O25 -0.00056 -0.00044 -0.00110
O26 -0.00102 -0.00179 0.00163
O27 0.00308 -0.00121 0.00069
O28 0.00145 0.00015 -0.00065
O29 -0.00067 -0.00165 0.00207
O30 0.00265 0.00053 -0.00006
O31 -0.00112 -0.00281 0.00012
O32 -0.00073 -0.00007 -0.00057
O33 0.00114 -0.00083 0.00042
O34 -0.00063 0.00168 0.00229
O35 0.00225 -0.00068 0.00304
O36 0.00050 -0.00093 -0.00067

Tl1 moved by -0.01500 0.00003 -0.00002
K1 0.00009 0.00035 0.00046
K2 -0.00558 -0.00055 -0.00218
K3 -0.00081 0.00144 -0.00019
K4 -0.00127 0.00388 0.00009
Tl1 0.03667 0.00094 -0.00272
Tl2 0.00048 0.00000 0.00028
Tl3 -0.00043 -0.00107 0.00061
Tl4 0.00111 0.00003 -0.00127
Rb1 0.00047 0.00011 -0.00177
Rb2 0.00039 0.00023 -0.00005
Rb3 -0.00018 -0.00246 0.00192
Rb4 0.00002 0.00023 -0.00017
P1 0.00065 -0.01074 0.01072
P2 0.00002 -0.00362 -0.00045
P3 0.00030 0.00556 -0.01022
P4 -0.00400 -0.00115 0.01297
P5 -0.03726 -0.01259 -0.01034
P6 -0.00212 0.00033 -0.00185
P7 -0.00008 0.00122 -0.00076
P8 -0.00051 -0.00523 -0.00130
P9 -0.00015 -0.00245 0.00081
P10 -0.00089 0.00271 0.00021
P11 0.00420 0.00120 0.01085
P12 0.00389 -0.00022 0.00098
O1 -0.00543 0.00110 -0.00265
O2 -0.00105 0.00123 0.00406
O3 0.00475 -0.00235 0.00385
O4 0.00245 0.00192 -0.00272
O5 0.00441 0.00880 0.00103
O6 0.00185 0.00074 0.00089
O7 -0.00058 -0.00010 -0.00283
O8 -0.00523 -0.00049 -0.00110
O9 -0.00408 0.00135 -0.00175
O10 -0.00020 0.00098 0.00112
O11 -0.00405 0.00097 -0.00084
O12 0.00144 -0.00121 -0.00428
O13 0.00764 0.00023 0.00333
O14 -0.00062 0.00030 0.00125
O15 0.00255 -0.00015 0.00043
O16 0.00359 0.00447 0.00257
O17 -0.00106 0.00114 0.00023
O18 0.00094 0.00055 0.00053
O19 -0.00211 -0.00418 0.00120
O20 0.00097 0.00108 -0.00051
O21 0.00881 0.00309 0.00066
O22 0.00032 -0.00010 0.00052
O23 -0.00009 -0.00069 -0.00134
O24 -0.00071 0.00083 0.00011
O25 -0.00177 0.00183 -0.00117
O26 -0.00111 -0.00462 -0.00339
O27 -0.00353 0.00177 -0.00188
O28 0.00042 0.00204 0.00012
O29 0.00173 0.00453 -0.00225
O30 0.00135 -0.00051 0.00027
O31 -0.00002 -0.00267 0.00007
O32 -0.00284 -0.00105 0.00013
O33 0.00004 -0.00022 0.00007
O34 -0.00027 0.00063 0.00183
O35 -0.00295 0.00084 -0.00312
O36 -0.00052 -0.00025 -0.00109

Tl1 moved by 0.00074 0.01498 0.00001
K1 0.00031 -0.00029 0.00057
K2 0.00025 -0.00310 0.00128
K3 -0.00218 0.00385 -0.00063
K4 -0.00128 0.00460 -0.00026
Tl1 -0.00197 -0.02929 0.00189
Tl2 -0.00098 -0.00151 0.00413
Tl3 -0.00003 0.00105 -0.00052
Tl4 -0.00005 0.00539 0.00160
Rb1 -0.00006 -0.00132 -0.00066
Rb2 0.00029 0.00102 0.00002
Rb3 0.00230 0.00214 -0.00325
Rb4 0.00004 0.00026 -0.00046
P1 0.00870 0.01384 -0.01465
P2 0.00002 -0.00702 0.00197
P3 0.00010 0.00731 -0.01409
P4 0.00504 -0.00702 -0.00078
P5 -0.00063 -0.01516 0.00216
P6 -0.00155 0.00233 -0.00238
P7 0.00041 0.00486 -0.00101
P8 0.00404 -0.00080 0.00494
P9 0.00894 0.02257 0.00428
P10 -0.00163 0.00326 0.00067
P11 -0.00125 -0.00862 0.01528
P12 -0.00061 0.01225 -0.00592
O1 0.00018 -0.00651 0.00591
O2 -0.00111 0.00240 0.00488
O3 0.00502 -0.00313 0.00505
O4 -0.00014 0.00412 0.00457
O5 0.00165 0.00895 0.00064
O6 0.00188 0.00168 0.00009
O7 0.00053 0.00485 -0.00138
O8 -0.00252 0.00432 -0.00194
O9 -0.00092 -0.00127 0.00549
O10 -0.00007 0.00200 -0.00018
O11 -0.00266 0.00152 0.00152
O12 -0.00069 0.00053 -0.00174
O13 -0.00140 0.00389 -0.00154
O14 -0.00061 -0.00148 0.00065
O15 0.00298 -0.00090 0.00043
O16 -0.00145 0.00291 -0.00021
O17 -0.00405 -0.00276 0.00014
O18 0.00052 -0.00011 0.00126
O19 -0.00167 -0.00593 0.00168
O20 -0.00119 -0.00034 -0.00178
O21 0.00011 0.00472 -0.00156
O22 0.00042 -0.00102 0.00069
O23 -0.00082 -0.00278 -0.00080
O24 -0.00051 -0.00024 -0.00225
O25 -0.00524 -0.00109 -0.00324
O26 -0.00062 -0.00358 -0.00442
O27 -0.00301 0.00388 -0.00446
O28 0.00076 -0.00928 -0.00434
O29 -0.00135 -0.00399 0.00253
O30 0.00193 -0.00050 -0.00052
O31 -0.00080 -0.00436 -0.00049
O32 -0.00139 -0.00313 0.00113
O33 -0.00110 -0.00755 0.00246
O34 -0.00013 0.00047 0.00166
O35 -0.00075 0.00560 -0.00478
O36 -0.00001 -0.00252 0.00068

Tl1 moved by -0.00074 -0.01498 -0.00001
K1 0.00048 0.00123 -0.00010
K2 -0.00023 0.00318 -0.00127
K3 0.00335 -0.00438 -0.00050
K4 0.00195 -0.00357 0.00035
Tl1 0.00310 0.02950 -0.00171
Tl2 0.00036 0.00006 -0.00392
Tl3 -0.00004 -0.00266 0.00106
Tl4 -0.00057 -0.00502 -0.00245
Rb1 0.00067 0.00047 0.00161
Rb2 0.00009 -0.00073 0.00037
Rb3 -0.00250 -0.00228 0.00323
Rb4 0.00005 0.00036 -0.00040
P1 -0.00684 -0.01343 0.01379
P2 -0.00176 0.00488 -0.00155
P3 0.00015 -0.00593 0.01196
P4 -0.00123 0.00887 0.00385
P5 -0.00214 0.01586 -0.00172
P6 -0.00033 -0.00393 0.00094
P7 0.00178 -0.00348 -0.00164
P8 -0.00019 0.00049 -0.00271
P9 -0.01076 -0.02239 -0.00151
P10 -0.00158 -0.00190 -0.00183
P11 0.00119 0.01203 -0.01508
P12 0.00349 -0.01039 0.00603
O1 -0.00350 0.00512 -0.00626
O2 0.00063 -0.00264 -0.00236
O3 0.00052 0.00126 -0.00190
O4 0.00222 -0.00152 -0.00480
O5 -0.00050 -0.00688 0.00061
O6 0.00216 -0.00107 0.00108
O7 -0.00129 -0.00506 0.00178
O8 -0.00283 -0.00470 0.00014
O9 -0.00093 0.00041 -0.00208
O10 0.00083 -0.00117 0.00180
O11 0.00120 0.00023 -0.00514
O12 0.00079 -0.00249 -0.00266
O13 -0.00192 -0.00533 0.00214
O14 -0.00135 0.00328 0.00229
O15 0.00139 0.00172 0.00041
O16 0.00181 -0.00313 -0.00071
O17 0.00490 0.00331 0.00000
O18 0.00000 0.00123 -0.00020
O19 -0.00054 0.00187 -0.00250
O20 -0.00040 0.00075 0.00056
O21 0.00110 -0.00465 0.00229
O22 -0.00010 0.00117 -0.00034
O23 -0.00053 0.00174 -0.00153
O24 -0.00043 -0.00004 0.00036
O25 0.00272 0.00252 0.00088
O26 -0.00151 -0.00284 0.00267
O27 0.00255 -0.00332 0.00328
O28 0.00107 0.01132 0.00371
O29 0.00243 0.00683 -0.00272
O30 0.00206 0.00052 0.00075
O31 -0.00034 -0.00115 0.00067
O32 -0.00223 0.00197 -0.00158
O33 0.00222 0.00638 -0.00194
O34 -0.00078 0.00182 0.00247
O35 0.00010 -0.00563 0.00453
O36 0.00000 0.00131 -0.00248

Tl1 moved by 0.00147 0.00111 0.01489
K1 0.00004 0.00056 0.00317
K2 0.00287 0.00099 0.00002
K3 0.00067 -0.00027 -0.00353
K4 -0.00010 0.00074 -0.00300
Tl1 -0.00043 -0.00039 -0.03510
Tl2 -0.00033 0.00333 0.00568
Tl3 -0.00003 -0.00071 0.00150
Tl4 0.00043 0.00242 -0.00106
Rb1 0.00220 -0.00197 0.00463
Rb2 0.00025 0.00016 0.00210
Rb3 -0.00185 -0.00270 -0.00095
Rb4 0.00003 0.00007 0.00224
P1 -0.00187 -0.00194 -0.01414
P2 0.00158 -0.00182 0.01237
P3 0.00179 -0.00817 0.01291
P4 -0.02125 -0.00648 0.00648
P5 0.00344 0.00739 -0.00928
P6 -0.00080 -0.00253 0.00543
P7 0.00076 0.00226 -0.00094
P8 0.00286 0.00557 0.00351
P9 0.00244 0.00799 -0.00217
P10 -0.00155 0.00513 0.00494
P11 -0.00486 0.00603 0.02057
P12 0.00159 0.00005 0.00098
O1 0.00007 0.00006 0.00203
O2 -0.00021 -0.00063 -0.00349
O3 -0.00051 0.00185 -0.00336
O4 0.00312 0.00745 0.00483
O5 0.00186 -0.00087 0.00576
O6 0.00063 0.00009 -0.00264
O7 0.00164 0.00011 -0.00386
O8 0.00337 -0.00040 0.00226
O9 -0.00135 -0.00205 0.00934
O10 0.00095 0.00031 -0.00512
O11 0.00153 0.00263 -0.00254
O12 0.00505 -0.00075 -0.00588
O13 0.00186 -0.00202 0.00466
O14 -0.00090 0.00056 0.00011
O15 0.00241 -0.00045 -0.00072
O16 -0.00132 -0.00376 -0.00052
O17 -0.00067 -0.00032 0.00301
O18 -0.00002 0.00091 -0.00125
O19 -0.00016 0.00114 -0.00293
O20 -0.00141 -0.00164 -0.00091
O21 -0.00017 -0.00275 0.00690
O22 0.00119 -0.00037 -0.00368
O23 -0.00081 -0.00060 -0.00045
O24 -0.00063 -0.00120 -0.00278
O25 -0.00171 -0.00123 -0.00046
O26 -0.00022 -0.00746 -0.00670
O27 -0.00249 0.00160 -0.00756
O28 0.00064 -0.00072 -0.00040
O29 0.00105 0.00124 0.00265
O30 0.00151 -0.00096 -0.00149
O31 -0.00034 -0.00377 -0.00046
O32 -0.00212 0.00002 -0.00027
O33 -0.00007 -0.00340 0.00408
O34 0.00034 0.00050 -0.00114
O35 -0.00007 0.00111 -0.00144
O36 0.00011 0.00005 -0.00196

Tl1 moved by -0.00147 -0.00111 -0.01489
K1 0.00076 0.00039 -0.00270
K2 -0.00290 -0.00094 -0.00001
K3 0.00057 -0.00030 0.00240
K4 0.00072 0.00031 0.00309
Tl1 0.00150 0.00069 0.03513
Tl2 -0.00029 -0.00465 -0.00549
Tl3 -0.00003 -0.00090 -0.00098
Tl4 -0.00105 -0.00205 0.00028
Rb1 -0.00153 0.00107 -0.00364
Rb2 0.00013 0.00014 -0.00172
Rb3 0.00161 0.00256 0.00102
Rb4 0.00006 0.00053 -0.00308
P1 0.00400 0.00247 0.01298
P2 -0.00337 -0.00024 -0.01202
P3 -0.00156 0.00965 -0.01503
P4 0.02447 0.00813 -0.00341
P5 -0.00614 -0.00653 0.00959
P6 -0.00108 0.00095 -0.00686
P7 0.00144 -0.00091 -0.00165
P8 0.00095 -0.00571 -0.00138
P9 -0.00450 -0.00818 0.00485
P10 -0.00167 -0.00384 -0.00608
P11 0.00498 -0.00287 -0.02059
P12 0.00123 0.00177 -0.00104
O1 -0.00338 -0.00144 -0.00228
O2 -0.00025 0.00034 0.00599
O3 0.00605 -0.00373 0.00649
O4 -0.00101 -0.00468 -0.00492
O5 -0.00072 0.00292 -0.00448
O6 0.00343 0.00051 0.00381
O7 -0.00242 -0.00031 0.00426
O8 -0.00870 -0.00005 -0.00360
O9 -0.00029 0.00145 -0.00590
O10 -0.00019 0.00051 0.00676
O11 -0.00309 -0.00077 -0.00121
O12 -0.00485 -0.00120 0.00145
O13 -0.00511 0.00052 -0.00393
O14 -0.00106 0.00123 0.00281
O15 0.00195 0.00129 0.00153
O16 0.00169 0.00345 -0.00039
O17 0.00161 0.00064 -0.00300
O18 0.00055 0.00020 0.00230
O19 -0.00206 -0.00525 0.00209
O20 -0.00018 0.00201 -0.00028
O21 0.00139 0.00274 -0.00612
O22 -0.00086 0.00052 0.00402
O23 -0.00054 -0.00041 -0.00192
O24 -0.00031 0.00089 0.00092
O25 -0.00068 0.00265 -0.00181
O26 -0.00192 0.00109 0.00497
O27 0.00203 -0.00104 0.00641
O28 0.00121 0.00286 -0.00014
O29 0.00000 0.00160 -0.00280
O30 0.00249 0.00100 0.00170
O31 -0.00081 -0.00172 0.00062
O32 -0.00146 -0.00116 -0.00014
O33 0.00123 0.00231 -0.00357
O34 -0.00124 0.00182 0.00527
O35 -0.00060 -0.00107 0.00118
O36 -0.00014 -0.00123 0.00021

Tl2 moved by 0.01500 -0.00003 0.00002
K1 0.00549 0.00077 -0.00136
K2 -0.00003 0.00002 0.00016
K3 0.00053 -0.00073 0.00123
K4 0.00057 0.00055 0.00011
Tl1 -0.00036 -0.00052 0.00020
Tl2 -0.02820 -0.00522 0.00207
Tl3 0.00189 -0.00442 0.00027
Tl4 -0.00057 0.00024 -0.00033
Rb1 0.00189 -0.00330 -0.00006
Rb2 0.00020 0.00313 0.00246
Rb3 0.00017 -0.00003 -0.00015
Rb4 -0.00069 0.00039 -0.00102
P1 -0.00054 0.00077 0.00097
P2 -0.01038 -0.00029 0.01056
P3 -0.00270 0.00238 0.00004
P4 0.00098 0.01177 0.00887
P5 0.00554 -0.00192 -0.00102
P6 0.00275 -0.00218 -0.00764
P7 0.00178 -0.00017 -0.00217
P8 0.03929 0.00204 -0.01560
P9 0.00007 0.00490 -0.00491
P10 -0.00043 -0.00043 -0.00085
P11 0.00186 0.00102 0.00117
P12 0.00096 0.00454 0.00015
O1 -0.00077 -0.00165 0.00014
O2 0.00146 -0.00206 -0.00136
O3 0.00380 -0.00180 0.00338
O4 0.00179 -0.00035 -0.00185
O5 -0.00070 0.00140 0.00098
O6 0.00624 -0.00014 0.00044
O7 -0.00089 -0.00017 0.00003
O8 0.00066 -0.00061 -0.00156
O9 -0.00037 -0.00012 0.00100
O10 0.00538 -0.00020 -0.00263
O11 -0.00014 0.00059 -0.00229
O12 -0.00065 -0.00450 -0.00391
O13 -0.00466 -0.00097 -0.00185
O14 -0.00158 0.00235 0.00320
O15 0.00164 0.00082 0.00035
O16 -0.00621 0.00116 0.00363
O17 0.00324 -0.00035 -0.00099
O18 -0.00162 0.00065 0.00148
O19 -0.00063 -0.00245 -0.00073
O20 -0.01102 -0.00098 0.00408
O21 -0.00059 0.00019 0.00073
O22 0.00009 -0.00038 0.00135
O23 -0.00089 -0.00040 -0.00095
O24 -0.00623 0.00014 0.00673
O25 -0.00618 0.00049 0.00078
O26 -0.00156 -0.00247 -0.00078
O27 -0.00024 0.00093 -0.00331
O28 0.00175 -0.00016 -0.00094
O29 0.00092 0.00157 -0.00068
O30 0.00165 0.00014 -0.00001
O31 -0.00056 -0.00238 0.00029
O32 -0.00232 -0.00100 -0.00021
O33 0.00017 -0.00136 0.00112
O34 -0.00128 0.00163 0.00269
O35 -0.00063 0.00038 -0.00037
O36 0.00086 -0.00128 -0.00114

Tl2 moved by -0.01500 0.00003 -0.00002
K1 -0.00470 0.00014 0.00192
K2 0.00005 0.00004 -0.00019
K3 0.00073 0.00018 -0.00239
K4 0.00006 0.00047 -0.00003
Tl1 0.00119 0.00072 0.00000
Tl2 0.02716 0.00364 -0.00171
Tl3 -0.00193 0.00289 0.00028
Tl4 -0.00003 0.00014 -0.00048
Rb1 -0.00129 0.00240 0.00104
Rb2 0.00014 -0.00280 -0.00204
Rb3 -0.00042 -0.00011 0.00017
Rb4 0.00079 0.00023 0.00017
P1 0.00265 -0.00028 -0.00192
P2 0.00858 -0.00180 -0.01027
P3 0.00298 -0.00101 -0.00212
P4 0.00305 -0.01012 -0.00575
P5 -0.00813 0.00276 0.00136
P6 -0.00454 0.00058 0.00618
P7 0.00042 0.00154 -0.00045
P8 -0.03546 -0.00219 0.01737
P9 -0.00239 -0.00511 0.00752
P10 -0.00279 0.00177 -0.00028
P11 -0.00195 0.00231 -0.00100
P12 0.00184 -0.00272 -0.00017
O1 -0.00257 0.00029 -0.00045
O2 -0.00193 0.00182 0.00388
O3 0.00172 -0.00007 -0.00024
O4 0.00021 0.00302 0.00168
O5 0.00168 0.00069 0.00025
O6 -0.00220 0.00072 0.00077
O7 0.00014 -0.00002 0.00039
O8 -0.00604 0.00013 -0.00042
O9 -0.00124 -0.00041 0.00242
O10 -0.00449 0.00094 0.00442
O11 -0.00124 0.00108 -0.00124
O12 0.00068 0.00256 -0.00051
O13 0.00124 -0.00044 0.00241
O14 -0.00040 -0.00053 -0.00024
O15 0.00273 0.00001 0.00047
O16 0.00659 -0.00136 -0.00446
O17 -0.00223 0.00060 0.00087
O18 0.00210 0.00045 -0.00044
O19 -0.00159 -0.00163 -0.00011
O20 0.00911 0.00145 -0.00544
O21 0.00176 -0.00021 0.00007
O22 0.00021 0.00058 -0.00096
O23 -0.00046 -0.00063 -0.00139
O24 0.00587 -0.00031 -0.00852
O25 0.00391 0.00086 -0.00291
O26 -0.00057 -0.00394 -0.00096
O27 -0.00020 -0.00037 0.00218
O28 0.00014 0.00231 0.00037
O29 0.00014 0.00128 0.00050
O30 0.00236 -0.00011 0.00023
O31 -0.00059 -0.00312 -0.00011
O32 -0.00125 -0.00015 -0.00021
O33 0.00102 0.00029 -0.00061
O34 0.00038 0.00066 0.00143
O35 -0.00011 -0.00018 0.00032
O36 -0.00089 0.00008 -0.00063

Tl2 moved by 0.00074 0.01498 0.00001
K1 0.00066 -0.00243 -0.00039
K2 0.00015 0.00007 -0.00004
K3 0.00010 -0.00097 -0.00187
K4 0.00048 0.00174 -0.00019
Tl1 -0.00031 -0.00066 0.00421
Tl2 -0.00614 -0.03949 -0.00065
Tl3 -0.00274 0.00445 -0.00105
Tl4 -0.00040 0.00141 -0.00066
Rb1 -0.00266 0.00388 0.00045
Rb2 0.00307 0.00316 0.00381
Rb3 -0.00015 -0.00098 0.00013
Rb4 0.00038 0.00352 -0.00187
P1 -0.00142 0.00829 0.00299
P2 0.00043 -0.00694 -0.01327
P3 0.00311 -0.00327 0.00005
P4 0.02639 0.01698 0.01291
P5 0.00429 -0.00353 0.00237
P6 -0.00644 0.00127 0.01218
P7 0.00004 0.00383 0.00036
P8 0.00202 -0.01036 -0.00459
P9 0.00449 -0.00125 -0.01203
P10 -0.00172 0.00417 -0.00097
P11 -0.00219 0.00269 -0.00067
P12 0.00270 0.01541 -0.00061
O1 0.00092 -0.00526 0.00177
O2 -0.00083 0.00501 0.00343
O3 0.00096 0.00111 -0.00256
O4 -0.00163 -0.00716 -0.00450
O5 -0.00029 0.00128 -0.00031
O6 0.00121 0.00170 0.00377
O7 0.00009 0.00020 0.00036
O8 -0.00926 0.00482 -0.00115
O9 -0.00052 -0.00228 0.00109
O10 -0.00165 0.00434 0.00435
O11 -0.00138 0.00273 -0.00264
O12 -0.00520 -0.00281 -0.00233
O13 -0.00841 0.00134 -0.00484
O14 -0.00008 -0.00274 -0.00199
O15 0.00312 -0.00085 0.00087
O16 0.00069 0.00653 0.00174
O17 0.00040 0.00443 0.00142
O18 0.00251 0.00086 -0.00208
O19 -0.00128 -0.00102 -0.00115
O20 -0.00133 0.00309 -0.00028
O21 -0.00022 0.00202 -0.00084
O22 0.00207 0.00308 -0.00111
O23 -0.00057 -0.00117 -0.00144
O24 0.00073 0.00478 0.00052
O25 -0.00229 0.00211 0.00015
O26 -0.00085 -0.00504 -0.00113
O27 0.00085 -0.00035 0.00231
O28 -0.00068 -0.00133 0.00077
O29 0.00025 -0.00189 0.00049
O30 0.00204 -0.00157 0.00026
O31 -0.00072 -0.00432 0.00010
O32 -0.00281 -0.00409 0.00000
O33 0.00026 -0.00119 0.00343
O34 -0.00020 -0.00095 0.00189
O35 0.00000 -0.00103 0.00000
O36 -0.00003 -0.00537 -0.00101

Tl2 moved by -0.00074 -0.01498 -0.00001
K1 0.00014 0.00342 0.00084
K2 -0.00014 0.00000 0.00001
K3 0.00113 0.00041 0.00076
K4 0.00014 -0.00073 0.00027
Tl1 0.00118 0.00090 -0.00409
Tl2 0.00558 0.03874 0.00113
Tl3 0.00263 -0.00610 0.00157
Tl4 -0.00020 -0.00104 -0.00015
Rb1 0.00334 -0.00479 0.00053
Rb2 -0.00264 -0.00288 -0.00339
Rb3 -0.00010 0.00085 -0.00010
Rb4 -0.00030 -0.00294 0.00106
P1 0.00350 -0.00789 -0.00404
P2 -0.00219 0.00492 0.01367
P3 -0.00283 0.00464 -0.00214
P4 -0.02327 -0.01553 -0.01002
P5 -0.00704 0.00462 -0.00186
P6 0.00456 -0.00287 -0.01359
P7 0.00216 -0.00249 -0.00297
P8 0.00180 0.01028 0.00693
P9 -0.00650 0.00079 0.01456
P10 -0.00150 -0.00285 -0.00014
P11 0.00213 0.00066 0.00083
P12 0.00018 -0.01355 0.00058
O1 -0.00424 0.00392 -0.00207
O2 0.00036 -0.00528 -0.00092
O3 0.00457 -0.00299 0.00569
O4 0.00374 0.00993 0.00439
O5 0.00126 0.00075 0.00152
O6 0.00283 -0.00114 -0.00259
O7 -0.00085 -0.00040 0.00007
O8 0.00404 -0.00585 -0.00103
O9 -0.00109 0.00176 0.00235
O10 0.00247 -0.00362 -0.00263
O11 0.00001 -0.00106 -0.00089
O12 0.00544 0.00081 -0.00214
O13 0.00521 -0.00288 0.00551
O14 -0.00189 0.00457 0.00494
O15 0.00124 0.00169 -0.00006
O16 -0.00029 -0.00698 -0.00278
O17 0.00058 -0.00415 -0.00156
O18 -0.00198 0.00026 0.00313
O19 -0.00095 -0.00305 0.00032
O20 -0.00033 -0.00273 -0.00099
O21 0.00141 -0.00208 0.00159
O22 -0.00187 -0.00270 0.00172
O23 -0.00078 0.00015 -0.00091
O24 -0.00150 -0.00506 -0.00243
O25 -0.00016 -0.00064 -0.00248
O26 -0.00128 -0.00138 -0.00061
O27 -0.00129 0.00090 -0.00346
O28 0.00256 0.00368 -0.00138
O29 0.00082 0.00479 -0.00066
O30 0.00196 0.00160 -0.00006
O31 -0.00043 -0.00117 0.00007
O32 -0.00080 0.00295 -0.00042
O33 0.00089 0.00017 -0.00291
O34 -0.00070 0.00326 0.00223
O35 -0.00075 0.00123 -0.00004
O36 0.00001 0.00417 -0.00076

Tl2 moved by 0.00147 0.00111 0.01489
K1 -0.00049 -0.00049 -0.00045
K2 -0.00020 -0.00013 0.00249
K3 0.00248 -0.00168 0.00322
K4 0.00009 0.00030 0.00101
Tl1 0.00009 0.00395 0.00570
Tl2 -0.00151 -0.00498 -0.03405
Tl3 -0.00088 -0.00064 -0.00445
Tl4 0.00018 -0.00003 0.00224
Rb1 0.00026 -0.00102 -0.00267
Rb2 0.00302 0.00434 0.00080
Rb3 -0.00044 0.00016 0.00302
Rb4 -0.00049 -0.00079 -0.00184
P1 0.00143 0.00135 0.00142
P2 0.00087 -0.00615 0.02291
P3 0.00027 0.00375 0.01062
P4 0.01380 0.01041 -0.00344
P5 0.00145 0.00195 0.00384
P6 -0.00786 0.00436 0.01193
P7 0.00001 0.00215 0.00369
P8 0.00738 -0.00101 -0.01202
P9 -0.01511 -0.02190 0.00570
P10 -0.00087 -0.00073 -0.00101
P11 0.00398 -0.00119 0.00613
P12 0.00025 -0.00500 -0.00553
O1 -0.00181 -0.00016 0.00020
O2 0.00032 -0.00349 -0.00587
O3 0.00217 -0.00091 -0.00294
O4 -0.00056 -0.00103 -0.00049
O5 -0.00030 -0.00005 0.00010
O6 0.00297 0.00259 -0.00405
O7 -0.00107 0.00020 -0.00200
O8 -0.00529 0.00176 0.00321
O9 -0.00120 -0.00112 0.00030
O10 0.00215 0.00108 -0.00172
O11 -0.00100 0.00173 -0.00746
O12 -0.00257 -0.00095 0.00287
O13 -0.00465 -0.00230 -0.00009
O14 0.00013 -0.00342 -0.00313
O15 0.00220 0.00040 -0.00049
O16 0.00018 -0.00004 0.00075
O17 0.00445 0.00553 0.00265
O18 0.00298 -0.00020 -0.00179
O19 -0.00193 -0.00379 -0.00326
O20 -0.00234 0.00032 0.00514
O21 0.00039 -0.00017 -0.00178
O22 0.00289 0.00055 0.00023
O23 -0.00034 -0.00003 -0.00392
O24 -0.00509 -0.00012 0.00812
O25 0.00229 0.00180 0.00208
O26 -0.00166 -0.00188 -0.00185
O27 -0.00385 0.00308 -0.00695
O28 0.00151 0.00716 0.00480
O29 -0.00014 0.00136 0.00026
O30 0.00191 0.00038 -0.00057
O31 -0.00096 -0.00308 -0.00126
O32 -0.00030 0.00071 0.00124
O33 0.00264 0.00526 -0.00367
O34 -0.00073 0.00125 0.00320
O35 -0.00043 0.00082 -0.00371
O36 -0.00064 -0.00021 0.00260

Tl2 moved by -0.00147 -0.00111 -0.01489
K1 0.00130 0.00144 0.00087
K2 0.00021 0.00019 -0.00250
K3 -0.00129 0.00116 -0.00437
K4 0.00054 0.00072 -0.00090
Tl1 0.00077 -0.00382 -0.00555
Tl2 0.00073 0.00352 0.03441
Tl3 0.00082 -0.00101 0.00497
Tl4 -0.00078 0.00042 -0.00304
Rb1 0.00035 0.00017 0.00364
Rb2 -0.00260 -0.00401 -0.00044
Rb3 0.00021 -0.00030 -0.00299
Rb4 0.00057 0.00139 0.00097
P1 0.00066 -0.00088 -0.00233
P2 -0.00254 0.00386 -0.02228
P3 -0.00002 -0.00231 -0.01262
P4 -0.01009 -0.00870 0.00675
P5 -0.00413 -0.00095 -0.00328
P6 0.00592 -0.00589 -0.01331
P7 0.00218 -0.00078 -0.00631
P8 -0.00360 0.00084 0.01442
P9 0.01331 0.02209 -0.00297
P10 -0.00234 0.00205 -0.00017
P11 -0.00401 0.00450 -0.00598
P12 0.00259 0.00681 0.00554
O1 -0.00152 -0.00120 -0.00053
O2 -0.00079 0.00323 0.00833
O3 0.00339 -0.00098 0.00607
O4 0.00261 0.00369 0.00028
O5 0.00126 0.00210 0.00108
O6 0.00108 -0.00197 0.00523
O7 0.00031 -0.00039 0.00243
O8 -0.00003 -0.00235 -0.00525
O9 -0.00040 0.00060 0.00309
O10 -0.00127 -0.00037 0.00356
O11 -0.00036 -0.00006 0.00391
O12 0.00270 -0.00106 -0.00736
O13 0.00132 0.00085 0.00062
O14 -0.00209 0.00522 0.00607
O15 0.00217 0.00042 0.00133
O16 0.00021 -0.00034 -0.00180
O17 -0.00345 -0.00531 -0.00329
O18 -0.00244 0.00132 0.00285
O19 -0.00029 -0.00031 0.00242
O20 0.00063 0.00010 -0.00644
O21 0.00079 0.00015 0.00251
O22 -0.00264 -0.00019 0.00031
O23 -0.00101 -0.00101 0.00158
O24 0.00423 -0.00017 -0.01002
O25 -0.00482 -0.00037 -0.00447
O26 -0.00048 -0.00450 0.00013
O27 0.00338 -0.00249 0.00578
O28 0.00037 -0.00506 -0.00547
O29 0.00120 0.00150 -0.00046
O30 0.00209 -0.00034 0.00080
O31 -0.00019 -0.00242 0.00144
O32 -0.00329 -0.00185 -0.00168
O33 -0.00152 -0.00641 0.00417
O34 -0.00018 0.00106 0.00096
O35 -0.00032 -0.00061 0.00367
O36 0.00063 -0.00099 -0.00438

Tl3 moved by 0.01500 -0.00003 0.00002
K1 -0.00024 0.00054 -0.00022
K2 -0.00016 0.00001 0.00006
K3 -0.00007 -0.00064 -0.00067
K4 0.00023 0.00002 0.00193
Tl1 0.00083 0.00008 0.00004
Tl2 0.00159 -0.00349 -0.00076
Tl3 -0.02462 -0.00446 0.00317
Tl4 0.00006 0.00025 -0.00076
Rb1 0.00192 -0.00287 0.00037
Rb2 0.00586 0.00058 -0.00170
Rb3 -0.00012 -0.00003 0.00017
Rb4 -0.00022 0.00254 0.00155
P1 0.00247 0.00536 -0.00676
P2 0.00013 -0.00188 0.00042
P3 0.00188 0.00036 0.00001
P4 0.00054 0.00403 0.00163
P5 -0.00285 0.00109 0.00112
P6 -0.01011 -0.00001 0.00913
P7 -0.00155 0.00214 -0.00036
P8 0.00213 0.00967 0.00669
P9 0.00612 -0.00248 -0.00025
P10 0.00235 -0.00111 -0.00785
P11 0.00073 0.00073 -0.00084
P12 0.03672 0.00323 -0.01389
O1 -0.00652 -0.00073 0.00120
O2 -0.00069 0.00028 0.00122
O3 0.00285 -0.00039 -0.00095
O4 0.00199 0.00067 -0.00084
O5 0.00076 0.00123 0.00016
O6 0.00165 0.00041 0.00040
O7 -0.00038 0.00029 0.00039
O8 -0.00248 -0.00025 -0.00059
O9 -0.00130 -0.00108 0.00260
O10 -0.00034 0.00077 0.00082
O11 -0.00092 0.00105 -0.00210
O12 0.00105 -0.00149 -0.00249
O13 -0.00071 -0.00172 0.00079
O14 0.00056 -0.00098 -0.00098
O15 0.00318 -0.00038 0.00243
O16 0.00071 -0.00177 -0.00188
O17 -0.00090 0.00035 0.00057
O18 0.00423 0.00017 0.00037
O19 -0.00161 -0.00223 -0.00051
O20 0.00161 -0.00026 -0.00100
O21 0.00090 -0.00001 -0.00010
O22 0.00519 -0.00100 -0.00151
O23 -0.00014 -0.00076 -0.00164
O24 -0.00163 -0.00324 -0.00204
O25 -0.00441 0.00039 -0.00281
O26 -0.00162 -0.00147 0.00095
O27 -0.00083 0.00073 -0.00078
O28 -0.00535 0.00174 0.00314
O29 0.00340 0.00090 -0.00183
O30 0.00004 0.00021 0.00123
O31 -0.00013 -0.00303 -0.00023
O32 -0.01239 -0.00199 0.00324
O33 -0.00067 -0.00046 0.00071
O34 -0.00048 0.00078 0.00407
O35 -0.00064 0.00025 0.00023
O36 -0.00758 -0.00068 0.00555

Tl3 moved by -0.01500 0.00003 -0.00002
K1 0.00104 0.00043 0.00068
K2 0.00017 0.00006 -0.00008
K3 0.00129 0.00010 -0.00043
K4 0.00042 0.00100 -0.00187
Tl1 0.00003 0.00012 0.00011
Tl2 -0.00224 0.00210 0.00093
Tl3 0.02431 0.00268 -0.00250
Tl4 -0.00068 0.00013 -0.00005
Rb1 -0.00127 0.00204 0.00062
Rb2 -0.00550 -0.00034 0.00217
Rb3 -0.00012 -0.00011 -0.00015
Rb4 0.00028 -0.00191 -0.00237
P1 -0.00066 -0.00498 0.00571
P2 -0.00189 -0.00021 0.00000
P3 -0.00164 0.00103 -0.00208
P4 0.00303 -0.00233 0.00147
P5 0.00021 -0.00007 -0.00061
P6 0.00821 -0.00158 -0.01068
P7 0.00375 -0.00080 -0.00227
P8 0.00206 -0.00988 -0.00451
P9 -0.00808 0.00218 0.00280
P10 -0.00552 0.00244 0.00670
P11 -0.00078 0.00261 0.00100
P12 -0.03393 -0.00138 0.01356
O1 0.00334 -0.00068 -0.00136
O2 0.00023 -0.00055 0.00127
O3 0.00270 -0.00150 0.00412
O4 0.00011 0.00207 0.00069
O5 0.00020 0.00080 0.00105
O6 0.00239 0.00018 0.00077
O7 -0.00038 -0.00049 0.00004
O8 -0.00275 -0.00011 -0.00132
O9 -0.00027 0.00058 0.00081
O10 0.00110 0.00005 0.00081
O11 -0.00044 0.00062 -0.00143
O12 -0.00089 -0.00047 -0.00196
O13 -0.00260 0.00024 -0.00019
O14 -0.00252 0.00281 0.00394
O15 0.00117 0.00121 -0.00161
O16 -0.00039 0.00138 0.00088
O17 0.00183 -0.00013 -0.00059
O18 -0.00371 0.00094 0.00072
O19 -0.00060 -0.00184 -0.00033
O20 -0.00334 0.00051 -0.00025
O21 0.00027 -0.00003 0.00085
O22 -0.00474 0.00105 0.00207
O23 -0.00121 -0.00026 -0.00071
O24 0.00060 0.00295 0.00019
O25 0.00189 0.00109 0.00049
O26 -0.00052 -0.00493 -0.00268
O27 0.00038 -0.00017 -0.00038
O28 0.00722 0.00052 -0.00359
O29 -0.00226 0.00206 0.00154
O30 0.00394 -0.00019 -0.00102
O31 -0.00101 -0.00246 0.00040
O32 0.00857 0.00096 -0.00377
O33 0.00182 -0.00062 -0.00015
O34 -0.00045 0.00157 0.00011
O35 -0.00010 -0.00005 -0.00027
O36 0.00794 -0.00041 -0.00726

Tl3 moved by 0.00074 0.01498 0.00001
K1 0.00067 0.00331 -0.00126
K2 -0.00004 0.00088 -0.00024
K3 0.00003 -0.00097 0.00233
K4 -0.00029 0.00000 -0.00143
Tl1 0.00070 0.00193 0.00001
Tl2 -0.00381 0.00461 0.00019
Tl3 -0.00487 -0.03711 0.00227
Tl4 -0.00016 -0.00089 -0.00029
Rb1 -0.00184 0.00416 0.00022
Rb2 0.00064 -0.00296 -0.00047
Rb3 0.00007 -0.00016 -0.00001
Rb4 0.00241 0.00311 0.00301
P1 0.00687 0.00131 -0.01497
P2 -0.00068 0.00163 -0.00157
P3 -0.00204 0.00089 -0.00243
P4 0.00504 0.01683 0.00182
P5 -0.00403 0.00855 0.00365
P6 0.00012 -0.00657 -0.01447
P7 0.00388 -0.00277 -0.00124
P8 0.02623 0.01468 0.01148
P9 0.00462 -0.00577 0.00321
P10 -0.00641 0.00337 0.01120
P11 -0.00119 0.00480 0.00153
P12 0.00056 -0.00958 -0.00602
O1 -0.00249 0.00024 0.00152
O2 -0.00003 -0.00116 0.00150
O3 0.00396 -0.00147 0.00463
O4 -0.00102 -0.00199 0.00031
O5 0.00059 -0.00231 0.00085
O6 0.00192 -0.00122 0.00100
O7 -0.00062 -0.00158 0.00027
O8 -0.00502 -0.00477 -0.00137
O9 -0.00141 -0.00164 0.00519
O10 0.00057 -0.00152 0.00204
O11 -0.00019 0.00019 -0.00134
O12 -0.00028 -0.00614 -0.00254
O13 0.00055 -0.00552 0.00219
O14 -0.00155 0.00598 0.00399
O15 0.00053 0.00207 -0.00324
O16 -0.00207 -0.00804 -0.00494
O17 0.00004 0.00070 -0.00130
O18 -0.00052 0.00200 0.00393
O19 -0.00059 -0.00120 0.00000
O20 -0.00728 0.00424 0.00076
O21 0.00074 -0.00195 -0.00038
O22 -0.00191 0.00366 0.00248
O23 -0.00106 0.00093 -0.00140
O24 -0.00600 -0.00202 -0.00085
O25 -0.00828 0.00336 -0.00596
O26 -0.00029 -0.00670 -0.00397
O27 0.00076 -0.00104 0.00035
O28 0.00160 0.00845 0.00205
O29 0.00024 0.00524 0.00124
O30 0.00419 0.00006 -0.00241
O31 -0.00077 -0.00175 -0.00033
O32 -0.00120 0.00299 0.00073
O33 -0.00036 0.00193 -0.00118
O34 0.00081 0.00360 -0.00055
O35 -0.00012 -0.00069 -0.00029
O36 0.00007 0.00379 0.00052

Tl3 moved by -0.00074 -0.01498 -0.00001
K1 0.00012 -0.00237 0.00176
K2 0.00006 -0.00082 0.00022
K3 0.00120 0.00046 -0.00349
K4 0.00092 0.00100 0.00154
Tl1 0.00015 -0.00175 0.00014
Tl2 0.00328 -0.00603 0.00000
Tl3 0.00482 0.03601 -0.00138
Tl4 -0.00045 0.00126 -0.00052
Rb1 0.00243 -0.00505 0.00075
Rb2 -0.00025 0.00329 0.00084
Rb3 -0.00032 0.00004 0.00003
Rb4 -0.00229 -0.00252 -0.00382
P1 -0.00475 -0.00117 0.01380
P2 -0.00108 -0.00372 0.00202
P3 0.00230 0.00053 0.00036
P4 -0.00136 -0.01507 0.00129
P5 0.00136 -0.00762 -0.00324
P6 -0.00199 0.00505 0.01301
P7 -0.00168 0.00411 -0.00140
P8 -0.02288 -0.01507 -0.00953
P9 -0.00672 0.00575 -0.00049
P10 0.00319 -0.00206 -0.01235
P11 0.00114 -0.00149 -0.00137
P12 0.00233 0.01146 0.00616
O1 -0.00089 -0.00154 -0.00187
O2 -0.00044 0.00089 0.00099
O3 0.00159 -0.00042 -0.00147
O4 0.00312 0.00494 -0.00051
O5 0.00039 0.00438 0.00038
O6 0.00212 0.00181 0.00015
O7 -0.00013 0.00140 0.00015
O8 -0.00026 0.00443 -0.00054
O9 -0.00019 0.00119 -0.00176
O10 0.00019 0.00235 -0.00044
O11 -0.00118 0.00147 -0.00219
O12 0.00041 0.00417 -0.00190
O13 -0.00387 0.00406 -0.00158
O14 -0.00042 -0.00418 -0.00104
O15 0.00383 -0.00124 0.00406
O16 0.00248 0.00774 0.00401
O17 0.00088 -0.00056 0.00128
O18 0.00104 -0.00092 -0.00286
O19 -0.00163 -0.00289 -0.00083
O20 0.00571 -0.00450 -0.00225
O21 0.00044 0.00192 0.00116
O22 0.00231 -0.00360 -0.00202
O23 -0.00029 -0.00197 -0.00094
O24 0.00515 0.00169 -0.00104
O25 0.00598 -0.00202 0.00373
O26 -0.00185 0.00034 0.00226
O27 -0.00122 0.00161 -0.00152
O28 0.00027 -0.00643 -0.00268
O29 0.00088 -0.00224 -0.00151
O30 -0.00020 -0.00003 0.00264
O31 -0.00038 -0.00374 0.00051
O32 -0.00248 -0.00414 -0.00122
O33 0.00152 -0.00306 0.00170
O34 -0.00182 -0.00113 0.00490
O35 -0.00063 0.00091 0.00025
O36 0.00005 -0.00493 -0.00232

Tl3 moved by 0.00147 0.00111 0.01489
K1 -0.00010 -0.00079 -0.00114
K2 0.00024 -0.00035 0.00184
K3 0.00016 0.00251 0.00393
K4 0.00241 -0.00086 0.00415
Tl1 0.00015 -0.00053 0.00141
Tl2 -0.00039 -0.00184 -0.00461
Tl3 0.00004 -0.00215 -0.03635
Tl4 -0.00066 0.00075 0.00405
Rb1 0.00002 -0.00017 -0.00246
Rb2 -0.00113 -0.00086 -0.00048
Rb3 -0.00038 -0.00023 0.00253
Rb4 0.00250 0.00424 0.00022
P1 -0.01383 -0.02408 0.00452
P2 0.00039 -0.00271 -0.00047
P3 0.00450 -0.00163 0.00466
P4 -0.00017 -0.00537 -0.00452
P5 -0.00139 0.00061 0.00216
P6 0.00066 -0.00545 0.02333
P7 0.00142 0.00415 0.00991
P8 0.01395 0.00898 -0.00459
P9 0.00190 0.00176 0.00539
P10 -0.00886 0.00606 0.01276
P11 -0.00118 0.00263 0.00546
P12 0.00732 -0.00048 -0.01311
O1 0.00230 0.00076 0.00306
O2 -0.00089 0.00113 0.00043
O3 -0.00092 0.00175 -0.00501
O4 0.00192 0.00820 0.00547
O5 0.00001 0.00174 0.00028
O6 0.00151 0.00058 0.00052
O7 -0.00038 -0.00033 -0.00128
O8 -0.00089 0.00179 0.00052
O9 0.00181 0.00572 -0.00268
O10 0.00025 0.00022 0.00209
O11 -0.00128 0.00216 -0.00498
O12 -0.00054 -0.00060 0.00138
O13 -0.00152 -0.00005 0.00074
O14 -0.00053 -0.00282 -0.00579
O15 0.00178 0.00032 -0.00426
O16 -0.00135 -0.00224 -0.00077
O17 -0.00045 -0.00157 0.00003
O18 0.00145 0.00287 -0.00448
O19 -0.00209 -0.00227 -0.00249
O20 -0.00368 0.00127 0.00480
O21 0.00052 0.00001 -0.00123
O22 0.00211 0.00086 -0.00124
O23 -0.00083 -0.00011 -0.00654
O24 -0.00323 -0.00005 0.00424
O25 -0.00456 -0.00094 -0.00143
O26 -0.00008 -0.00747 -0.00540
O27 -0.00031 0.00045 -0.00152
O28 0.00077 0.00082 0.00093
O29 0.00476 0.00872 0.00361
O30 0.00544 -0.00058 -0.00347
O31 -0.00170 -0.00436 -0.00268
O32 -0.00450 -0.00063 0.00519
O33 0.00010 -0.00063 -0.00233
O34 0.00209 0.00102 0.00039
O35 0.00000 0.00058 -0.00305
O36 -0.00465 -0.00050 0.00832

Tl3 moved by -0.00147 -0.00111 -0.01489
K1 0.00089 0.00175 0.00158
K2 -0.00023 0.00042 -0.00186
K3 0.00108 -0.00311 -0.00508
K4 -0.00182 0.00190 -0.00408
Tl1 0.00071 0.00073 -0.00123
Tl2 -0.00023 0.00049 0.00476
Tl3 -0.00037 0.00049 0.03715
Tl4 0.00006 -0.00037 -0.00486
Rb1 0.00062 -0.00074 0.00342
Rb2 0.00152 0.00114 0.00081
Rb3 0.00013 0.00009 -0.00249
Rb4 -0.00238 -0.00360 -0.00108
P1 0.01616 0.02491 -0.00546
P2 -0.00214 0.00061 0.00084
P3 -0.00420 0.00300 -0.00672
P4 0.00380 0.00705 0.00766
P5 -0.00128 0.00040 -0.00162
P6 -0.00245 0.00366 -0.02450
P7 0.00075 -0.00274 -0.01247
P8 -0.01004 -0.00913 0.00693
P9 -0.00393 -0.00189 -0.00261
P10 0.00557 -0.00467 -0.01384
P11 0.00110 0.00071 -0.00530
P12 -0.00447 0.00229 0.01330
O1 -0.00575 -0.00211 -0.00346
O2 0.00041 -0.00138 0.00208
O3 0.00643 -0.00361 0.00813
O4 0.00017 -0.00552 -0.00574
O5 0.00096 0.00030 0.00091
O6 0.00253 0.00002 0.00065
O7 -0.00038 0.00013 0.00170
O8 -0.00437 -0.00215 -0.00245
O9 -0.00345 -0.00629 0.00609
O10 0.00051 0.00060 -0.00043
O11 -0.00009 -0.00048 0.00143
O12 0.00070 -0.00136 -0.00582
O13 -0.00181 -0.00142 -0.00016
O14 -0.00143 0.00462 0.00868
O15 0.00260 0.00049 0.00508
O16 0.00170 0.00185 -0.00025
O17 0.00137 0.00174 -0.00009
O18 -0.00091 -0.00172 0.00554
O19 -0.00014 -0.00180 0.00166
O20 0.00202 -0.00113 -0.00613
O21 0.00066 -0.00004 0.00196
O22 -0.00164 -0.00084 0.00183
O23 -0.00051 -0.00092 0.00418
O24 0.00226 -0.00030 -0.00614
O25 0.00214 0.00237 -0.00093
O26 -0.00205 0.00105 0.00367
O27 -0.00014 0.00011 0.00037
O28 0.00109 0.00126 -0.00157
O29 -0.00359 -0.00580 -0.00448
O30 -0.00142 0.00061 0.00369
O31 0.00055 -0.00116 0.00285
O32 0.00079 -0.00047 -0.00572
O33 0.00105 -0.00045 0.00281
O34 -0.00307 0.00147 0.00393
O35 -0.00074 -0.00039 0.00300
O36 0.00470 -0.00067 -0.01010

Tl4 moved by 0.01500 -0.00003 0.00002
K1 0.00070 0.00065 0.00009
K2 0.00142 -0.00329 -0.00009
K3 0.00058 0.00181 -0.00239
K4 0.00600 0.00099 0.00186
Tl1 -0.00099 0.00042 0.00094
Tl2 -0.00057 -0.00079 0.00060
Tl3 0.00034 -0.00068 -0.00014
Tl4 -0.03915 0.00086 0.00206
Rb1 0.00034 -0.00035 0.00022
Rb2 -0.00033 -0.00031 0.00003
Rb3 0.00141 -0.00189 -0.00040
Rb4 -0.00024 -0.00027 0.00196
P1 -0.00320 0.00023 -0.01015
P2 -0.00326 0.00052 -0.00076
P3 -0.00037 0.00391 -0.00045
P4 0.00116 -0.00089 0.00095
P5 -0.00027 0.00007 -0.00028
P6 0.00110 0.00428 0.00174
P7 0.03777 0.01355 0.01052
P8 0.00313 -0.00117 0.00229
P9 -0.00124 -0.00537 0.01039
P10 0.00609 0.00256 -0.01205
P11 0.00070 0.01169 -0.01046
P12 0.00073 0.00328 0.00083
O1 0.00143 -0.00195 0.00089
O2 0.00027 -0.00156 0.00067
O3 0.00325 -0.00209 0.00157
O4 0.00111 0.00258 0.00209
O5 -0.00005 0.00092 0.00061
O6 0.00310 0.00062 0.00031
O7 -0.00158 -0.00278 0.00216
O8 -0.00205 0.00026 -0.00111
O9 0.00180 -0.00121 0.00399
O10 0.00089 0.00001 0.00098
O11 -0.00021 0.00025 -0.00144
O12 -0.00009 -0.00055 -0.00209
O13 -0.00195 -0.00024 0.00026
O14 -0.00422 -0.00382 -0.00195
O15 -0.00796 -0.00022 -0.00270
O16 -0.00014 0.00034 -0.00033
O17 0.00156 0.00228 -0.00174
O18 -0.00143 -0.00030 0.00040
O19 0.00021 -0.00316 -0.00053
O20 -0.00143 0.00017 -0.00066
O21 0.00004 0.00012 0.00056
O22 0.00042 -0.00093 -0.00094
O23 -0.00862 -0.00353 -0.00178
O24 -0.00062 0.00000 -0.00135
O25 -0.00323 0.00222 -0.00337
O26 -0.00273 -0.00373 0.00151
O27 0.00324 -0.00162 0.00189
O28 0.00165 -0.00012 -0.00308
O29 0.00096 0.00150 0.00284
O30 0.00436 0.00008 -0.00050
O31 -0.00317 -0.01045 0.00024
O32 -0.00178 -0.00098 -0.00059
O33 0.00423 -0.00091 -0.00005
O34 -0.00209 0.00147 0.00414
O35 0.00251 -0.00140 0.00304
O36 0.00051 -0.00111 -0.00128

Tl4 moved by -0.01500 0.00003 -0.00002
K1 0.00009 0.00031 0.00038
K2 -0.00139 0.00341 0.00008
K3 0.00069 -0.00237 0.00127
K4 -0.00536 0.00005 -0.00168
Tl1 0.00183 -0.00022 -0.00077
Tl2 -0.00003 -0.00060 -0.00044
Tl3 -0.00040 -0.00094 0.00066
Tl4 0.03879 -0.00076 -0.00244
Rb1 0.00028 -0.00054 0.00075
Rb2 0.00070 0.00060 0.00038
Rb3 -0.00170 0.00174 0.00043
Rb4 0.00036 0.00087 -0.00284
P1 0.00538 0.00022 0.00912
P2 0.00153 -0.00258 0.00119
P3 0.00080 -0.00236 -0.00159
P4 0.00247 0.00259 0.00216
P5 -0.00239 0.00092 0.00077
P6 -0.00295 -0.00603 -0.00320
P7 -0.03597 -0.01249 -0.01346
P8 0.00067 0.00103 -0.00013
P9 -0.00079 0.00526 -0.00777
P10 -0.00960 -0.00113 0.01055
P11 -0.00081 -0.00824 0.01058
P12 0.00209 -0.00146 -0.00086
O1 -0.00476 0.00060 -0.00118
O2 -0.00076 0.00122 0.00179
O3 0.00221 0.00024 0.00154
O4 0.00095 0.00013 -0.00223
O5 0.00103 0.00111 0.00059
O6 0.00092 -0.00004 0.00086
O7 0.00083 0.00257 -0.00173
O8 -0.00321 -0.00061 -0.00081
O9 -0.00344 0.00072 -0.00054
O10 -0.00013 0.00081 0.00064
O11 -0.00119 0.00137 -0.00208
O12 0.00024 -0.00141 -0.00235
O13 -0.00137 -0.00123 0.00033
O14 0.00222 0.00577 0.00500
O15 0.01259 0.00101 0.00355
O16 0.00053 -0.00070 -0.00065
O17 -0.00064 -0.00213 0.00172
O18 0.00196 0.00146 0.00067
O19 -0.00251 -0.00105 -0.00033
O20 -0.00016 0.00020 -0.00055
O21 0.00114 -0.00016 0.00019
O22 -0.00011 0.00111 0.00132
O23 0.00725 0.00260 -0.00057
O24 -0.00031 -0.00031 -0.00052
O25 0.00086 -0.00083 0.00112
O26 0.00064 -0.00270 -0.00321
O27 -0.00365 0.00217 -0.00304
O28 0.00020 0.00225 0.00253
O29 0.00006 0.00136 -0.00302
O30 -0.00020 -0.00002 0.00062
O31 0.00156 0.00517 -0.00024
O32 -0.00180 -0.00016 0.00016
O33 -0.00294 -0.00037 0.00081
O34 0.00125 0.00082 0.00005
O35 -0.00299 0.00182 -0.00307
O36 -0.00053 -0.00008 -0.00049

Tl4 moved by 0.00074 0.01498 0.00001
K1 0.00047 0.00169 -0.00009
K2 -0.00164 0.00434 -0.00035
K3 0.00285 0.00165 -0.00379
K4 0.00063 -0.00257 0.00132
Tl1 0.00052 0.00531 0.00199
Tl2 -0.00027 0.00052 -0.00021
Tl3 0.00004 -0.00187 0.00088
Tl4 -0.00160 -0.03127 0.00072
Rb1 0.00028 -0.00043 0.00040
Rb2 -0.00042 -0.00015 0.00288
Rb3 -0.00317 0.00429 -0.00014
Rb4 -0.00035 -0.00056 -0.00164
P1 -0.00052 -0.00988 0.01424
P2 -0.00253 0.01086 -0.00508
P3 0.01064 0.02594 0.00226
P4 0.00209 0.00320 0.00280
P5 -0.00190 0.00458 0.00033
P6 0.00110 -0.00186 0.00388
P7 0.00273 -0.01566 0.00157
P8 0.00112 0.00280 -0.00037
P9 -0.00107 0.00605 -0.01105
P10 0.00244 -0.00723 -0.00281
P11 0.00700 0.01461 -0.01382
P12 0.00239 -0.00461 0.00138
O1 -0.00422 0.00265 -0.00365
O2 -0.00017 -0.01109 -0.00331
O3 -0.00174 -0.00295 -0.00104
O4 0.00149 0.00111 -0.00351
O5 0.00027 -0.00057 0.00002
O6 0.00217 -0.00243 0.00179
O7 -0.00210 -0.00536 0.00256
O8 -0.00286 -0.00088 -0.00162
O9 -0.00142 0.00522 -0.00259
O10 0.00058 -0.00174 0.00233
O11 -0.00242 -0.00699 0.00079
O12 0.00026 -0.00165 -0.00250
O13 -0.00094 -0.00194 0.00029
O14 -0.00264 0.00418 0.00162
O15 0.00190 0.00530 -0.00160
O16 0.00051 -0.00232 -0.00116
O17 -0.00007 -0.00338 0.00231
O18 -0.00001 0.00048 -0.00068
O19 -0.00575 -0.00431 0.00191
O20 -0.00046 -0.00027 0.00004
O21 0.00050 -0.00227 0.00097
O22 0.00007 0.00010 -0.00175
O23 -0.00179 0.00451 -0.00337
O24 -0.00043 -0.00087 -0.00059
O25 0.00097 -0.00136 0.00192
O26 -0.00214 -0.00055 0.00335
O27 0.00165 -0.00574 0.00547
O28 0.00012 0.00347 0.00321
O29 0.00153 0.00643 -0.00172
O30 0.00181 0.00461 -0.00135
O31 0.00058 0.00535 -0.00019
O32 -0.00201 0.00066 -0.00052
O33 -0.00185 0.00057 0.00256
O34 -0.00149 0.00257 0.00262
O35 -0.00053 -0.00101 0.00356
O36 -0.00023 0.00072 -0.00148

Tl4 moved by -0.00074 -0.01498 -0.00001
K1 0.00032 -0.00074 0.00056
K2 0.00161 -0.00429 0.00032
K3 -0.00166 -0.00219 0.00271
K4 0.00000 0.00356 -0.00125
Tl1 0.00034 -0.00511 -0.00179
Tl2 -0.00034 -0.00191 0.00038
Tl3 -0.00011 0.00027 -0.00036
Tl4 0.00076 0.03186 -0.00146
Rb1 0.00034 -0.00047 0.00059
Rb2 0.00080 0.00048 -0.00252
Rb3 0.00299 -0.00445 0.00018
Rb4 0.00044 0.00114 0.00083
P1 0.00261 0.01024 -0.01525
P2 0.00074 -0.01301 0.00539
P3 -0.01058 -0.02493 -0.00441
P4 0.00152 -0.00153 0.00035
P5 -0.00076 -0.00362 0.00018
P6 -0.00302 0.00041 -0.00537
P7 -0.00043 0.01732 -0.00415
P8 0.00270 -0.00295 0.00255
P9 -0.00093 -0.00618 0.01380
P10 -0.00587 0.00841 0.00173
P11 -0.00685 -0.01126 0.01386
P12 0.00044 0.00647 -0.00139
O1 0.00089 -0.00400 0.00335
O2 -0.00029 0.01092 0.00587
O3 0.00739 0.00107 0.00424
O4 0.00058 0.00162 0.00337
O5 0.00069 0.00263 0.00117
O6 0.00189 0.00305 -0.00060
O7 0.00132 0.00520 -0.00213
O8 -0.00239 0.00054 -0.00032
O9 -0.00027 -0.00552 0.00620
O10 0.00017 0.00259 -0.00066
O11 0.00109 0.00874 -0.00435
O12 -0.00011 -0.00030 -0.00196
O13 -0.00238 0.00048 0.00028
O14 0.00070 -0.00251 0.00126
O15 0.00247 -0.00450 0.00242
O16 -0.00013 0.00197 0.00017
O17 0.00098 0.00353 -0.00237
O18 0.00053 0.00060 0.00175
O19 0.00357 -0.00029 -0.00301
O20 -0.00114 0.00063 -0.00126
O21 0.00068 0.00225 -0.00024
O22 0.00025 0.00003 0.00212
O23 0.00041 -0.00564 0.00104
O24 -0.00050 0.00056 -0.00129
O25 -0.00339 0.00277 -0.00422
O26 0.00000 -0.00575 -0.00501
O27 -0.00212 0.00633 -0.00659
O28 0.00174 -0.00138 -0.00380
O29 -0.00047 -0.00353 0.00156
O30 0.00230 -0.00454 0.00146
O31 -0.00190 -0.01087 0.00032
O32 -0.00158 -0.00181 0.00009
O33 0.00310 -0.00174 -0.00195
O34 0.00064 -0.00026 0.00148
O35 0.00000 0.00151 -0.00359
O36 0.00021 -0.00193 -0.00030

Tl4 moved by 0.00147 0.00111 0.01489
K1 0.00034 0.00027 0.00124
K2 -0.00038 0.00013 -0.00305
K3 -0.00104 -0.00272 -0.00163
K4 0.00316 0.00151 -0.00020
Tl1 0.00117 0.00248 -0.00061
Tl2 -0.00025 -0.00088 0.00277
Tl3 -0.00035 -0.00075 0.00476
Tl4 -0.00190 -0.00110 -0.04008
Rb1 0.00029 -0.00071 0.00312
Rb2 -0.00025 0.00290 0.00426
Rb3 -0.00014 -0.00007 -0.00301
Rb4 0.00210 -0.00128 0.00414
P1 -0.00434 0.00495 0.01976
P2 -0.00087 -0.00185 0.00196
P3 0.00420 0.01032 -0.00381
P4 0.00213 0.00508 0.00673
P5 -0.00154 0.00215 0.00008
P6 -0.00025 0.00509 0.00344
P7 0.00671 0.00886 -0.01017
P8 0.00297 -0.00201 0.00590
P9 0.00027 -0.01026 0.01560
P10 -0.02834 -0.00657 0.00527
P11 -0.00242 -0.00106 -0.01388
P12 0.00409 0.00054 0.01146
O1 -0.00383 0.00043 -0.00659
O2 -0.00044 -0.00216 0.00062
O3 0.00179 -0.00289 0.00163
O4 0.00192 -0.00271 -0.00578
O5 0.00072 -0.00001 0.00022
O6 0.00184 0.00095 0.00020
O7 0.00001 -0.00014 0.00311
O8 -0.00326 -0.00128 -0.00246
O9 -0.00069 0.00078 0.00040
O10 0.00045 0.00124 -0.00079
O11 -0.00138 -0.00253 0.00208
O12 0.00073 -0.00137 -0.00513
O13 -0.00149 -0.00160 -0.00076
O14 -0.00246 -0.00337 0.00071
O15 0.00619 -0.00132 0.00488
O16 0.00008 -0.00013 -0.00135
O17 0.00181 0.00387 -0.00301
O18 -0.00014 -0.00110 -0.00034
O19 -0.00256 -0.00221 0.00396
O20 -0.00156 0.00022 -0.00198
O21 0.00043 -0.00031 0.00135
O22 0.00026 -0.00101 -0.00292
O23 -0.00116 -0.00337 0.00559
O24 0.00001 -0.00011 -0.00360
O25 -0.00472 0.00373 -0.00577
O26 0.00162 0.00336 0.00397
O27 0.00131 0.00121 0.00137
O28 0.00106 0.00071 -0.00506
O29 0.00298 0.00184 -0.00498
O30 0.00916 0.00127 0.00561
O31 0.00113 -0.00516 0.00554
O32 -0.00331 -0.00092 -0.00307
O33 0.00338 0.00120 -0.00030
O34 0.00551 0.00087 -0.00267
O35 -0.00129 -0.00185 0.00761
O36 0.00056 -0.00114 -0.00635

Tl4 moved by -0.00147 -0.00111 -0.01489
K1 0.00046 0.00068 -0.00076
K2 0.00041 -0.00010 0.00302
K3 0.00227 0.00217 0.00046
K4 -0.00250 -0.00048 0.00025
Tl1 -0.00031 -0.00228 0.00075
Tl2 -0.00035 -0.00052 -0.00259
Tl3 0.00029 -0.00087 -0.00422
Tl4 0.00103 0.00139 0.03960
Rb1 0.00034 -0.00016 -0.00215
Rb2 0.00064 -0.00265 -0.00389
Rb3 -0.00012 -0.00004 0.00303
Rb4 -0.00205 0.00191 -0.00501
P1 0.00626 -0.00432 -0.02055
P2 -0.00087 -0.00024 -0.00148
P3 -0.00390 -0.00887 0.00175
P4 0.00149 -0.00334 -0.00361
P5 -0.00113 -0.00116 0.00036
P6 -0.00162 -0.00670 -0.00482
P7 -0.00447 -0.00738 0.00774
P8 0.00084 0.00184 -0.00372
P9 -0.00226 0.01001 -0.01284
P10 0.02556 0.00795 -0.00637
P11 0.00232 0.00433 0.01422
P12 -0.00121 0.00125 -0.01139
O1 0.00051 -0.00178 0.00627
O2 -0.00004 0.00186 0.00184
O3 0.00373 0.00101 0.00148
O4 0.00015 0.00538 0.00562
O5 0.00026 0.00205 0.00100
O6 0.00218 -0.00036 0.00095
O7 -0.00076 -0.00003 -0.00271
O8 -0.00199 0.00091 0.00055
O9 -0.00098 -0.00116 0.00321
O10 0.00031 -0.00043 0.00239
O11 0.00001 0.00418 -0.00561
O12 -0.00058 -0.00059 0.00068
O13 -0.00181 0.00012 0.00136
O14 0.00051 0.00514 0.00215
O15 -0.00190 0.00218 -0.00420
O16 0.00029 -0.00021 0.00039
O17 -0.00088 -0.00367 0.00297
O18 0.00065 0.00223 0.00138
O19 0.00032 -0.00207 -0.00485
O20 -0.00003 0.00016 0.00077
O21 0.00075 0.00028 -0.00057
O22 0.00007 0.00117 0.00324
O23 -0.00024 0.00233 -0.00796
O24 -0.00095 -0.00018 0.00173
O25 0.00230 -0.00230 0.00347
O26 -0.00380 -0.00983 -0.00578
O27 -0.00177 -0.00062 -0.00259
O28 0.00078 0.00143 0.00448
O29 -0.00190 0.00103 0.00483
O30 -0.00503 -0.00114 -0.00616
O31 -0.00248 -0.00032 -0.00546
O32 -0.00029 -0.00022 0.00263
O33 -0.00204 -0.00247 0.00102
O34 -0.00646 0.00142 0.00678
O35 0.00058 0.00211 -0.00767
O36 -0.00058 -0.00005 0.00457

Rb1 moved by 0.01500 -0.00003 0.00002
K1 0.00066 0.00258 0.00209
K2 0.00024 0.00005 -0.00026
K3 0.00083 -0.00024 -0.00065
K4 -0.00020 0.00019 -0.00019
Tl1 0.00027 -0.00026 0.00200
Tl2 0.00129 -0.00376 0.00011
Tl3 0.00155 -0.00304 -0.00003
Tl4 -0.00027 0.00015 -0.00043
Rb1 -0.04190 -0.00272 -0.00194
Rb2 -0.00040 0.00040 -0.00015
Rb3 -0.00029 -0.00007 0.00001
Rb4 0.00468 0.00050 -0.00166
P1 0.00655 -0.00205 -0.00232
P2 0.00104 -0.00265 -0.00443
P3 0.00059 0.00011 -0.00144
P4 0.02866 0.00283 -0.00414
P5 -0.00049 0.00395 -0.00574
P6 -0.00005 -0.00115 -0.00066
P7 0.00210 0.00055 -0.00098
P8 0.00124 0.00336 0.00108
P9 -0.00250 0.00039 0.00197
P10 -0.00716 -0.00003 0.00514
P11 -0.00205 0.00291 0.00114
P12 0.00062 0.01049 0.00621
O1 -0.00437 -0.00088 -0.00181
O2 -0.00053 0.00079 0.00220
O3 0.00237 -0.00069 0.00144
O4 -0.00428 0.00241 0.00296
O5 0.00261 0.00120 0.00008
O6 0.00091 0.00055 0.00126
O7 0.00001 -0.00034 -0.00011
O8 0.00127 -0.00265 0.00307
O9 -0.00176 -0.00009 0.00235
O10 0.00198 -0.00119 -0.00066
O11 -0.00096 0.00105 -0.00173
O12 0.00379 0.00154 0.00015
O13 -0.00468 -0.00080 0.00134
O14 -0.00132 0.00112 0.00158
O15 0.00221 0.00073 -0.00089
O16 0.00111 -0.00091 -0.00099
O17 0.00080 0.00019 -0.00035
O18 -0.00005 0.00052 0.00039
O19 -0.00111 -0.00180 -0.00030
O20 -0.00114 -0.00006 -0.00053
O21 0.00037 -0.00070 0.00127
O22 -0.00052 0.00047 0.00035
O23 -0.00081 -0.00044 -0.00123
O24 0.00040 -0.00090 -0.00120
O25 -0.00032 -0.00021 -0.00070
O26 0.00014 -0.00412 -0.00291
O27 0.00054 -0.00029 0.00062
O28 0.00161 -0.00013 -0.00154
O29 -0.00048 0.00174 0.00040
O30 0.00471 -0.00053 0.00050
O31 -0.00091 -0.00284 0.00019
O32 0.00067 -0.00017 -0.00056
O33 0.00087 -0.00055 -0.00006
O34 0.00303 -0.00034 0.00321
O35 0.00011 -0.00015 -0.00054
O36 -0.00123 -0.00403 -0.00201

Rb1 moved by -0.01500 0.00003 -0.00002
K1 0.00011 -0.00161 -0.00160
K2 -0.00023 0.00002 0.00024
K3 0.00040 -0.00031 -0.00049
K4 0.00082 0.00083 0.00029
Tl1 0.00061 0.00045 -0.00186
Tl2 -0.00189 0.00242 0.00006
Tl3 -0.00164 0.00141 0.00056
Tl4 -0.00033 0.00022 -0.00039
Rb1 0.04239 0.00122 0.00320
Rb2 0.00078 -0.00010 0.00053
Rb3 0.00005 -0.00007 0.00002
Rb4 -0.00459 0.00007 0.00088
P1 -0.00444 0.00243 0.00125
P2 -0.00273 0.00055 0.00482
P3 -0.00031 0.00128 -0.00063
P4 -0.02494 -0.00100 0.00712
P5 -0.00231 -0.00298 0.00618
P6 -0.00183 -0.00044 -0.00076
P7 0.00007 0.00081 -0.00164
P8 0.00253 -0.00353 0.00109
P9 0.00049 -0.00052 0.00073
P10 0.00392 0.00138 -0.00639
P11 0.00199 0.00040 -0.00100
P12 0.00239 -0.00874 -0.00621
O1 0.00100 -0.00044 0.00150
O2 0.00005 -0.00104 0.00032
O3 0.00317 -0.00119 0.00169
O4 0.00634 0.00037 -0.00304
O5 -0.00161 0.00088 0.00108
O6 0.00311 0.00004 -0.00010
O7 -0.00077 0.00015 0.00054
O8 -0.00733 0.00253 -0.00534
O9 0.00015 -0.00044 0.00110
O10 -0.00122 0.00206 0.00234
O11 -0.00040 0.00062 -0.00180
O12 -0.00280 -0.00324 -0.00460
O13 0.00139 -0.00070 -0.00068
O14 -0.00063 0.00068 0.00135
O15 0.00216 0.00009 0.00174
O16 -0.00071 0.00058 0.00001
O17 0.00012 -0.00002 0.00032
O18 0.00058 0.00059 0.00066
O19 -0.00111 -0.00228 -0.00053
O20 -0.00045 0.00043 -0.00068
O21 0.00083 0.00068 -0.00052
O22 0.00084 -0.00032 -0.00001
O23 -0.00053 -0.00058 -0.00113
O24 -0.00133 0.00060 -0.00068
O25 -0.00209 0.00163 -0.00160
O26 -0.00226 -0.00227 0.00120
O27 -0.00100 0.00085 -0.00177
O28 0.00022 0.00223 0.00097
O29 0.00155 0.00116 -0.00057
O30 -0.00072 0.00055 -0.00025
O31 -0.00023 -0.00265 -0.00002
O32 -0.00430 -0.00097 0.00014
O33 0.00028 -0.00055 0.00057
O34 -0.00388 0.00255 0.00107
O35 -0.00086 0.00035 0.00050
O36 0.00114 0.00284 0.00023

Rb1 moved by 0.00074 0.01498 0.00001
K1 0.00247 0.00255 0.00303
K2 0.00001 -0.00053 0.00009
K3 0.00073 0.00064 -0.00070
K4 0.00002 0.00039 0.00203
Tl1 -0.00012 -0.00080 -0.00122
Tl2 -0.00309 0.00363 -0.00057
Tl3 -0.00237 0.00379 0.00043
Tl4 -0.00021 0.00020 -0.00070
Rb1 -0.00380 -0.04462 -0.00134
Rb2 0.00044 0.00288 -0.00082
Rb3 -0.00016 0.00057 -0.00014
Rb4 0.00065 -0.00187 -0.00125
P1 0.00470 -0.00309 0.00136
P2 -0.00419 0.00112 0.00861
P3 -0.00058 0.00313 -0.00025
P4 0.00253 -0.00672 -0.00192
P5 0.00265 -0.00214 -0.00997
P6 -0.00088 0.00137 -0.00158
P7 -0.00026 0.00108 -0.00204
P8 0.00479 0.01044 -0.00106
P9 -0.00285 0.00572 0.00291
P10 -0.00266 -0.00286 -0.01126
P11 0.00184 -0.00122 0.00029
P12 0.01446 0.01584 0.01003
O1 -0.00609 0.00042 -0.00351
O2 0.00031 -0.00254 -0.00076
O3 0.00341 -0.00190 0.00218
O4 0.00170 0.00622 0.00140
O5 0.00106 0.00475 0.00133
O6 0.00359 0.00046 -0.00118
O7 -0.00044 0.00076 -0.00022
O8 -0.00548 0.00238 -0.00127
O9 -0.00124 0.00156 0.00061
O10 -0.00063 0.00543 0.00450
O11 -0.00057 0.00018 -0.00176
O12 0.00340 0.00308 -0.00172
O13 -0.00258 0.00058 0.00120
O14 -0.00081 -0.00017 0.00138
O15 0.00315 0.00007 0.00243
O16 -0.00024 0.00108 -0.00079
O17 0.00031 -0.00211 0.00054
O18 0.00026 -0.00063 0.00074
O19 -0.00131 -0.00326 -0.00035
O20 -0.00231 -0.00309 -0.00054
O21 0.00030 -0.00002 0.00244
O22 0.00050 -0.00164 0.00059
O23 -0.00044 -0.00103 -0.00100
O24 -0.00098 -0.00437 -0.00051
O25 0.00060 -0.00259 0.00065
O26 -0.00129 0.00079 0.00081
O27 -0.00133 0.00163 -0.00327
O28 0.00007 -0.00464 -0.00304
O29 0.00023 0.00186 -0.00093
O30 0.00137 0.00074 0.00338
O31 -0.00035 -0.00245 0.00030
O32 -0.00174 0.00752 0.00299
O33 0.00075 -0.00210 0.00005
O34 -0.00219 0.00529 0.00091
O35 -0.00070 0.00135 -0.00019
O36 -0.00441 -0.00307 -0.00135

Rb1 moved by -0.00074 -0.01498 -0.00001
K1 -0.00165 -0.00161 -0.00253
K2 0.00000 0.00059 -0.00011
K3 0.00050 -0.00119 -0.00043
K4 0.00061 0.00064 -0.00196
Tl1 0.00099 0.00097 0.00140
Tl2 0.00244 -0.00501 0.00074
Tl3 0.00235 -0.00543 0.00010
Tl4 -0.00040 0.00018 -0.00012
Rb1 0.00447 0.04448 0.00253
Rb2 -0.00007 -0.00260 0.00123
Rb3 -0.00008 -0.00071 0.00017
Rb4 -0.00055 0.00250 0.00039
P1 -0.00265 0.00362 -0.00232
P2 0.00243 -0.00322 -0.00817
P3 0.00086 -0.00175 -0.00180
P4 0.00110 0.00842 0.00512
P5 -0.00529 0.00300 0.01038
P6 -0.00099 -0.00295 0.00019
P7 0.00245 0.00030 -0.00058
P8 -0.00095 -0.01059 0.00315
P9 0.00082 -0.00588 -0.00025
P10 -0.00053 0.00425 0.01012
P11 -0.00190 0.00454 -0.00014
P12 -0.01182 -0.01426 -0.01024
O1 0.00282 -0.00180 0.00324
O2 -0.00078 0.00230 0.00327
O3 0.00212 0.00003 0.00094
O4 0.00038 -0.00357 -0.00159
O5 -0.00008 -0.00267 -0.00013
O6 0.00045 0.00015 0.00235
O7 -0.00032 -0.00095 0.00064
O8 0.00020 -0.00275 -0.00068
O9 -0.00036 -0.00210 0.00281
O10 0.00123 -0.00439 -0.00254
O11 -0.00080 0.00151 -0.00178
O12 -0.00314 -0.00503 -0.00274
O13 -0.00077 -0.00202 -0.00063
O14 -0.00115 0.00196 0.00155
O15 0.00122 0.00075 -0.00160
O16 0.00073 -0.00110 -0.00035
O17 0.00062 0.00229 -0.00057
O18 0.00025 0.00175 0.00030
O19 -0.00091 -0.00082 -0.00049
O20 0.00070 0.00348 -0.00066
O21 0.00088 0.00002 -0.00169
O22 -0.00018 0.00179 -0.00026
O23 -0.00091 0.00000 -0.00135
O24 0.00004 0.00404 -0.00135
O25 -0.00301 0.00401 -0.00293
O26 -0.00085 -0.00720 -0.00253
O27 0.00088 -0.00106 0.00211
O28 0.00177 0.00676 0.00249
O29 0.00084 0.00100 0.00076
O30 0.00263 -0.00073 -0.00317
O31 -0.00080 -0.00305 -0.00012
O32 -0.00199 -0.00944 -0.00381
O33 0.00041 0.00100 0.00048
O34 0.00140 -0.00311 0.00343
O35 -0.00005 -0.00115 0.00015
O36 0.00444 0.00184 -0.00044

Rb1 moved by 0.00147 0.00111 0.01489
K1 0.00240 0.00355 0.00078
K2 -0.00006 0.00025 0.00203
K3 0.00050 -0.00062 0.00006
K4 0.00011 0.00237 0.00318
Tl1 0.00260 -0.00123 0.00416
Tl2 -0.00089 -0.00069 -0.00307
Tl3 -0.00019 -0.00092 -0.00266
Tl4 -0.00056 0.00010 0.00224
Rb1 -0.00649 -0.00570 -0.04244
Rb2 -0.00018 -0.00068 -0.00074
Rb3 -0.00001 -0.00034 0.00121
Rb4 -0.00070 -0.00070 -0.00090
P1 0.00306 0.00169 0.00254
P2 -0.00510 0.00397 0.00881
P3 -0.00078 0.00123 0.00282
P4 0.00472 -0.00104 -0.00615
P5 -0.00914 -0.01059 0.00590
P6 0.00006 -0.00173 -0.00151
P7 0.00345 -0.00074 0.00166
P8 0.00102 -0.00501 -0.00360
P9 -0.00087 0.00016 0.00293
P10 0.00211 -0.00759 0.01425
P11 -0.00020 0.00423 0.00915
P12 0.00856 0.01023 -0.00273
O1 -0.00418 -0.00217 -0.00068
O2 0.00043 -0.00306 -0.00168
O3 0.00259 -0.00086 0.00091
O4 0.00135 0.00139 0.00053
O5 -0.00002 0.00277 0.00417
O6 0.00381 -0.00047 -0.00109
O7 -0.00085 -0.00129 -0.00202
O8 0.00144 -0.00059 0.00321
O9 -0.00082 -0.00091 -0.00002
O10 -0.00078 0.00443 0.00681
O11 -0.00074 0.00173 -0.00431
O12 -0.00089 -0.00023 0.00318
O13 0.00027 -0.00013 0.00247
O14 -0.00140 0.00179 0.00119
O15 -0.00023 0.00221 -0.00288
O16 0.00039 0.00328 0.00339
O17 0.00010 0.00039 0.00024
O18 -0.00014 0.00061 0.00055
O19 -0.00109 -0.00216 -0.00134
O20 0.00039 0.00145 0.00054
O21 0.00169 0.00295 -0.00199
O22 -0.00003 0.00008 0.00133
O23 -0.00087 0.00019 -0.00292
O24 -0.00099 0.00001 0.00172
O25 -0.00137 0.00142 -0.00097
O26 -0.00085 -0.00467 -0.00677
O27 -0.00043 0.00017 -0.00376
O28 0.00010 -0.00054 -0.00056
O29 -0.00010 0.00012 -0.00027
O30 0.00325 0.00265 -0.00435
O31 -0.00124 -0.00251 -0.00118
O32 -0.00173 0.00317 0.00446
O33 0.00032 -0.00046 -0.00106
O34 0.00137 -0.00020 0.00663
O35 -0.00019 0.00027 -0.00424
O36 -0.00193 -0.00107 0.00281

Rb1 moved by -0.00147 -0.00111 -0.01489
K1 -0.00158 -0.00257 -0.00032
K2 0.00007 -0.00018 -0.00205
K3 0.00073 0.00007 -0.00119
K4 0.00052 -0.00139 -0.00311
Tl1 -0.00178 0.00145 -0.00402
Tl2 0.00029 -0.00072 0.00323
Tl3 0.00011 -0.00067 0.00319
Tl4 -0.00005 0.00027 -0.00304
Rb1 0.00704 0.00477 0.04337
Rb2 0.00056 0.00097 0.00111
Rb3 -0.00023 0.00020 -0.00118
Rb4 0.00079 0.00129 0.00002
P1 -0.00099 -0.00122 -0.00347
P2 0.00331 -0.00600 -0.00838
P3 0.00105 0.00017 -0.00490
P4 -0.00112 0.00275 0.00939
P5 0.00658 0.01169 -0.00547
P6 -0.00193 0.00013 0.00005
P7 -0.00125 0.00208 -0.00429
P8 0.00279 0.00483 0.00580
P9 -0.00115 -0.00030 -0.00020
P10 -0.00521 0.00866 -0.01523
P11 0.00012 -0.00086 -0.00893
P12 -0.00568 -0.00845 0.00284
O1 0.00086 0.00084 0.00035
O2 -0.00091 0.00280 0.00419
O3 0.00296 -0.00102 0.00223
O4 0.00073 0.00128 -0.00074
O5 0.00119 -0.00062 -0.00352
O6 0.00024 0.00106 0.00227
O7 0.00009 0.00108 0.00244
O8 -0.00685 0.00029 -0.00517
O9 -0.00078 0.00039 0.00342
O10 0.00134 -0.00323 -0.00480
O11 -0.00062 -0.00007 0.00078
O12 0.00104 -0.00173 -0.00765
O13 -0.00364 -0.00134 -0.00192
O14 -0.00056 0.00002 0.00176
O15 0.00458 -0.00136 0.00371
O16 0.00002 -0.00361 -0.00444
O17 0.00082 -0.00023 -0.00028
O18 0.00066 0.00051 0.00051
O19 -0.00113 -0.00192 0.00051
O20 -0.00199 -0.00108 -0.00176
O21 -0.00052 -0.00299 0.00273
O22 0.00035 0.00007 -0.00096
O23 -0.00048 -0.00121 0.00057
O24 0.00006 -0.00030 -0.00360
O25 -0.00105 0.00000 -0.00134
O26 -0.00128 -0.00173 0.00498
O27 -0.00001 0.00038 0.00260
O28 0.00174 0.00264 -0.00004
O29 0.00117 0.00276 0.00007
O30 0.00077 -0.00257 0.00456
O31 0.00009 -0.00298 0.00136
O32 -0.00190 -0.00455 -0.00496
O33 0.00083 -0.00063 0.00156
O34 -0.00214 0.00229 -0.00221
O35 -0.00054 -0.00007 0.00418
O36 0.00190 -0.00014 -0.00461

Rb2 moved by 0.01500 -0.00003 0.00002
K1 0.00166 -0.00177 0.00025
K2 0.00021 0.00008 -0.00005
K3 0.00086 -0.00036 -0.00079
K4 0.00024 0.00055 0.00009
Tl1 0.00023 0.00020 0.00016
Tl2 -0.00026 0.00215 0.00268
Tl3 0.00566 -0.00062 -0.00169
Tl4 -0.00081 -0.00040 -0.00077
Rb1 -0.00028 -0.00017 0.00015
Rb2 -0.04579 0.00028 -0.00215
Rb3 -0.00019 -0.00048 0.00160
Rb4 0.00146 -0.00175 -0.00062
P1 0.00256 0.00076 -0.00010
P2 -0.00141 0.00203 0.00036
P3 0.00183 0.00434 -0.00669
P4 0.00323 0.00083 0.00180
P5 -0.00081 -0.00008 -0.00022
P6 0.02636 0.00115 -0.00536
P7 0.00611 -0.00075 -0.00201
P8 0.00374 -0.00164 -0.00381
P9 -0.00323 0.00088 0.00208
P10 -0.00399 0.01075 0.00539
P11 -0.00147 0.00193 0.00076
P12 -0.00320 0.00001 0.00589
O1 -0.00194 -0.00037 -0.00159
O2 0.00059 -0.00121 0.00091
O3 -0.00065 -0.00081 0.00210
O4 0.00052 0.00109 -0.00009
O5 0.00051 0.00123 0.00072
O6 0.00179 -0.00014 0.00066
O7 -0.00006 0.00016 -0.00017
O8 -0.00322 -0.00076 -0.00132
O9 -0.00108 -0.00037 0.00173
O10 0.00122 -0.00005 0.00064
O11 -0.00107 0.00016 -0.00094
O12 -0.00052 -0.00089 -0.00211
O13 -0.00212 -0.00052 0.00014
O14 -0.00627 0.00119 0.00391
O15 0.00006 -0.00035 -0.00129
O16 -0.00005 0.00088 0.00059
O17 0.00094 0.00006 -0.00049
O18 0.00501 -0.00372 0.00564
O19 0.00093 -0.00189 -0.00098
O20 -0.00182 0.00054 0.00006
O21 0.00039 0.00012 0.00049
O22 0.00589 0.00255 0.00108
O23 -0.00150 -0.00035 -0.00090
O24 0.00146 -0.00245 -0.00215
O25 -0.00035 0.00011 0.00023
O26 -0.00028 -0.00442 -0.00199
O27 0.00063 -0.00056 -0.00017
O28 0.00188 0.00007 -0.00217
O29 -0.00003 0.00087 0.00062
O30 0.00506 -0.00011 -0.00038
O31 -0.00154 -0.00271 0.00038
O32 0.00040 -0.00084 -0.00017
O33 0.00105 -0.00066 -0.00014
O34 -0.00086 -0.00190 0.00126
O35 0.00002 0.00017 -0.00040
O36 0.00232 -0.00208 -0.00068

Rb2 moved by -0.01500 0.00003 -0.00002
K1 -0.00087 0.00269 0.00022
K2 -0.00020 -0.00001 0.00003
K3 0.00037 -0.00019 -0.00034
K4 0.00039 0.00047 0.00000
Tl1 0.00063 -0.00001 0.00000
Tl2 -0.00032 -0.00356 -0.00254
Tl3 -0.00569 -0.00096 0.00212
Tl4 0.00022 0.00076 -0.00006
Rb1 0.00090 -0.00072 0.00083
Rb2 0.04641 0.00068 0.00221
Rb3 -0.00007 0.00035 -0.00157
Rb4 -0.00135 0.00237 -0.00023
P1 -0.00044 -0.00030 -0.00088
P2 -0.00032 -0.00411 0.00006
P3 -0.00143 -0.00294 0.00467
P4 0.00040 0.00088 0.00132
P5 -0.00186 0.00106 0.00071
P6 -0.02828 -0.00286 0.00407
P7 -0.00395 0.00219 -0.00052
P8 0.00001 0.00149 0.00601
P9 0.00120 -0.00101 0.00063
P10 0.00060 -0.00938 -0.00655
P11 0.00139 0.00139 -0.00061
P12 0.00608 0.00179 -0.00580
O1 -0.00140 -0.00098 0.00126
O2 -0.00109 0.00092 0.00160
O3 0.00616 -0.00104 0.00098
O4 0.00154 0.00161 -0.00007
O5 0.00047 0.00082 0.00048
O6 0.00224 0.00073 0.00050
O7 -0.00069 -0.00035 0.00060
O8 -0.00204 0.00041 -0.00060
O9 -0.00054 -0.00016 0.00169
O10 -0.00047 0.00087 0.00099
O11 -0.00032 0.00150 -0.00259
O12 0.00067 -0.00106 -0.00234
O13 -0.00119 -0.00095 0.00046
O14 0.00433 0.00054 -0.00106
O15 0.00435 0.00114 0.00212
O16 0.00044 -0.00124 -0.00158
O17 -0.00002 0.00010 0.00046
O18 -0.00366 0.00456 -0.00420
O19 -0.00319 -0.00222 0.00020
O20 0.00024 -0.00015 -0.00128
O21 0.00079 -0.00015 0.00027
O22 -0.00660 -0.00268 -0.00069
O23 0.00016 -0.00068 -0.00148
O24 -0.00239 0.00209 0.00022
O25 -0.00206 0.00130 -0.00254
O26 -0.00183 -0.00198 0.00027
O27 -0.00108 0.00113 -0.00099
O28 -0.00004 0.00204 0.00159
O29 0.00108 0.00200 -0.00079
O30 -0.00102 0.00013 0.00059
O31 0.00039 -0.00282 -0.00022
O32 -0.00399 -0.00029 -0.00028
O33 0.00010 -0.00044 0.00065
O34 0.00004 0.00422 0.00288
O35 -0.00076 0.00004 0.00036
O36 -0.00242 0.00099 -0.00124

Rb2 moved by 0.00074 0.01498 0.00001
K1 -0.00158 0.00369 -0.00011
K2 0.00013 0.00090 -0.00017
K3 0.00062 -0.00094 -0.00041
K4 0.00039 0.00060 0.00001
Tl1 0.00034 0.00098 0.00004
Tl2 0.00264 0.00232 0.00388
Tl3 0.00070 -0.00397 -0.00064
Tl4 -0.00079 -0.00014 0.00245
Rb1 0.00055 0.00231 -0.00060
Rb2 -0.00241 -0.04411 -0.00301
Rb3 -0.00056 -0.00077 -0.00107
Rb4 -0.00209 0.00359 -0.00040
P1 -0.00042 0.00126 -0.00075
P2 0.00117 0.00886 -0.00152
P3 0.00405 -0.00218 -0.01075
P4 0.00258 0.00344 0.00125
P5 -0.00186 0.00258 0.00126
P6 -0.00184 -0.00790 -0.00331
P7 0.00511 -0.00195 0.00040
P8 -0.00179 0.00176 0.00976
P9 0.00078 -0.00355 0.00179
P10 0.01090 0.01671 0.00993
P11 -0.00195 0.00713 0.00187
P12 -0.00004 -0.00223 -0.01047
O1 -0.00063 -0.00119 0.00180
O2 -0.00112 0.00003 0.00188
O3 0.00206 0.00037 0.00222
O4 0.00110 0.00000 -0.00044
O5 0.00034 -0.00007 0.00061
O6 0.00066 -0.00209 0.00077
O7 -0.00038 -0.00238 0.00062
O8 -0.00297 -0.00210 -0.00109
O9 -0.00058 -0.00114 0.00172
O10 -0.00018 -0.00333 0.00105
O11 -0.00092 0.00086 0.00033
O12 -0.00010 -0.00247 -0.00203
O13 -0.00123 -0.00156 0.00058
O14 -0.00027 0.00562 0.00284
O15 -0.00224 0.00131 -0.00314
O16 0.00079 -0.00237 -0.00256
O17 0.00065 0.00122 -0.00084
O18 -0.00221 0.00398 -0.00017
O19 -0.00059 0.00181 0.00017
O20 0.00064 0.00119 -0.00227
O21 0.00065 -0.00048 0.00022
O22 0.00484 0.00368 -0.00059
O23 -0.00123 0.00090 -0.00211
O24 -0.00277 0.00594 0.00244
O25 -0.00248 0.00230 -0.00408
O26 -0.00184 -0.00853 -0.00380
O27 0.00151 -0.00281 0.00109
O28 0.00061 0.00502 0.00133
O29 0.00080 0.00142 0.00000
O30 0.00176 0.00737 0.00163
O31 -0.00117 -0.00268 -0.00062
O32 -0.00232 0.00006 0.00277
O33 0.00016 0.00094 -0.00034
O34 -0.00452 -0.00100 0.00195
O35 -0.00014 -0.00139 -0.00034
O36 -0.00126 0.00323 -0.00107

Rb2 moved by -0.00074 -0.01498 -0.00001
K1 0.00241 -0.00274 0.00059
K2 -0.00012 -0.00083 0.00015
K3 0.00061 0.00039 -0.00073
K4 0.00023 0.00042 0.00008
Tl1 0.00052 -0.00079 0.00012
Tl2 -0.00329 -0.00371 -0.00376
Tl3 -0.00077 0.00232 0.00119
Tl4 0.00018 0.00050 -0.00324
Rb1 0.00009 -0.00317 0.00155
Rb2 0.00271 0.04372 0.00330
Rb3 0.00031 0.00065 0.00109
Rb4 0.00215 -0.00297 -0.00045
P1 0.00251 -0.00082 -0.00023
P2 -0.00297 -0.01096 0.00201
P3 -0.00381 0.00370 0.00874
P4 0.00104 -0.00175 0.00185
P5 -0.00080 -0.00159 -0.00078
P6 -0.00005 0.00629 0.00180
P7 -0.00288 0.00325 -0.00304
P8 0.00561 -0.00192 -0.00761
P9 -0.00281 0.00342 0.00092
P10 -0.01390 -0.01511 -0.01086
P11 0.00189 -0.00380 -0.00168
P12 0.00285 0.00401 0.01047
O1 -0.00270 -0.00016 -0.00212
O2 0.00056 -0.00056 0.00074
O3 0.00351 -0.00227 0.00094
O4 0.00097 0.00271 0.00029
O5 0.00063 0.00211 0.00059
O6 0.00339 0.00268 0.00038
O7 -0.00039 0.00218 -0.00020
O8 -0.00228 0.00174 -0.00083
O9 -0.00103 0.00062 0.00169
O10 0.00096 0.00417 0.00056
O11 -0.00045 0.00078 -0.00386
O12 0.00025 0.00052 -0.00241
O13 -0.00208 0.00008 0.00002
O14 -0.00170 -0.00376 0.00013
O15 0.00655 -0.00045 0.00392
O16 -0.00041 0.00201 0.00157
O17 0.00028 -0.00105 0.00081
O18 0.00275 -0.00283 0.00125
O19 -0.00164 -0.00591 -0.00099
O20 -0.00223 -0.00081 0.00106
O21 0.00053 0.00044 0.00054
O22 -0.00460 -0.00350 0.00094
O23 -0.00013 -0.00191 -0.00024
O24 0.00202 -0.00652 -0.00469
O25 0.00007 -0.00089 0.00179
O26 -0.00028 0.00212 0.00205
O27 -0.00196 0.00338 -0.00227
O28 0.00124 -0.00290 -0.00191
O29 0.00027 0.00147 -0.00019
O30 0.00234 -0.00664 -0.00109
O31 0.00002 -0.00280 0.00079
O32 -0.00128 -0.00118 -0.00319
O33 0.00099 -0.00204 0.00085
O34 0.00357 0.00335 0.00220
O35 -0.00060 0.00160 0.00028
O36 0.00115 -0.00432 -0.00087

Rb2 moved by 0.00147 0.00111 0.01489
K1 0.00035 0.00038 -0.00200
K2 -0.00006 -0.00011 0.00072
K3 0.00049 -0.00021 0.00149
K4 0.00018 0.00042 0.00186
Tl1 0.00065 -0.00002 0.00198
Tl2 0.00214 0.00324 0.00076
Tl3 -0.00136 -0.00158 -0.00038
Tl4 -0.00057 0.00282 0.00367
Rb1 -0.00006 -0.00121 -0.00044
Rb2 -0.00644 -0.00603 -0.04159
Rb3 0.00137 -0.00131 0.00352
Rb4 0.00002 0.00019 -0.00270
P1 0.00316 -0.00148 0.00354
P2 -0.00138 -0.00604 -0.00474
P3 -0.00777 -0.01068 0.00503
P4 0.00281 0.00029 0.00169
P5 -0.00190 0.00129 0.00387
P6 0.00356 -0.00213 -0.00815
P7 0.00362 0.00191 0.00154
P8 -0.00189 0.00443 0.00909
P9 -0.00102 0.00241 0.01014
P10 0.00473 0.01062 -0.00416
P11 -0.00021 0.00171 0.00122
P12 0.00611 -0.00670 0.01449
O1 -0.00423 0.00113 -0.00356
O2 0.00013 0.00383 0.00467
O3 0.00450 -0.00023 0.00352
O4 0.00067 0.00190 -0.00096
O5 0.00024 0.00085 -0.00040
O6 0.00287 0.00135 0.00196
O7 -0.00053 0.00040 -0.00004
O8 -0.00292 -0.00059 -0.00173
O9 -0.00079 0.00021 -0.00078
O10 -0.00013 0.00068 0.00393
O11 0.00028 0.00400 -0.00464
O12 -0.00009 -0.00128 -0.00166
O13 -0.00189 -0.00068 -0.00055
O14 -0.00097 0.00090 0.00204
O15 -0.00027 -0.00149 -0.00002
O16 0.00073 -0.00280 -0.00330
O17 -0.00006 -0.00111 -0.00201
O18 0.00449 -0.00098 0.00556
O19 -0.00145 -0.00141 0.00442
O20 0.00062 -0.00003 -0.00225
O21 0.00074 0.00047 -0.00172
O22 -0.00067 0.00046 0.00547
O23 -0.00087 -0.00066 -0.00282
O24 -0.00276 0.00442 0.00437
O25 -0.00165 0.00065 -0.00424
O26 -0.00171 -0.00446 -0.00086
O27 -0.00030 0.00089 -0.00018
O28 0.00080 -0.00073 -0.00594
O29 0.00018 0.00172 -0.00170
O30 0.00205 0.00334 0.00386
O31 -0.00135 -0.00370 -0.00026
O32 -0.00111 0.00170 -0.00390
O33 0.00050 0.00011 -0.00397
O34 -0.00234 0.00070 0.00625
O35 -0.00049 -0.00032 -0.00113
O36 0.00126 -0.00146 0.00211

Rb2 moved by -0.00147 -0.00111 -0.01489
K1 0.00043 0.00059 0.00247
K2 0.00007 0.00018 -0.00075
K3 0.00074 -0.00034 -0.00262
K4 0.00045 0.00060 -0.00177
Tl1 0.00021 0.00021 -0.00182
Tl2 -0.00278 -0.00467 -0.00058
Tl3 0.00130 -0.00003 0.00095
Tl4 -0.00005 -0.00240 -0.00447
Rb1 0.00069 0.00033 0.00142
Rb2 0.00685 0.00647 0.04190
Rb3 -0.00159 0.00115 -0.00347
Rb4 0.00008 0.00040 0.00186
P1 -0.00109 0.00193 -0.00451
P2 -0.00037 0.00396 0.00514
P3 0.00794 0.01195 -0.00704
P4 0.00081 0.00142 0.00146
P5 -0.00076 -0.00032 -0.00338
P6 -0.00542 0.00052 0.00661
P7 -0.00140 -0.00057 -0.00419
P8 0.00574 -0.00466 -0.00690
P9 -0.00099 -0.00261 -0.00750
P10 -0.00798 -0.00925 0.00289
P11 0.00014 0.00161 -0.00109
P12 -0.00339 0.00876 -0.01464
O1 0.00091 -0.00250 0.00324
O2 -0.00062 -0.00410 -0.00211
O3 0.00109 -0.00165 -0.00034
O4 0.00140 0.00081 0.00079
O5 0.00073 0.00120 0.00161
O6 0.00117 -0.00075 -0.00079
O7 -0.00023 -0.00059 0.00047
O8 -0.00234 0.00023 -0.00020
O9 -0.00081 -0.00073 0.00420
O10 0.00088 0.00014 -0.00230
O11 -0.00164 -0.00233 0.00111
O12 0.00024 -0.00068 -0.00280
O13 -0.00143 -0.00079 0.00114
O14 -0.00099 0.00093 0.00094
O15 0.00462 0.00229 0.00086
O16 -0.00035 0.00245 0.00231
O17 0.00099 0.00130 0.00197
O18 -0.00380 0.00203 -0.00448
O19 -0.00099 -0.00279 -0.00466
O20 -0.00222 0.00041 0.00103
O21 0.00044 -0.00050 0.00247
O22 0.00103 -0.00030 -0.00511
O23 -0.00048 -0.00036 0.00048
O24 0.00203 -0.00510 -0.00657
O25 -0.00078 0.00078 0.00194
O26 -0.00041 -0.00192 -0.00085
O27 -0.00015 -0.00033 -0.00097
O28 0.00106 0.00285 0.00542
O29 0.00090 0.00115 0.00151
O30 0.00198 -0.00311 -0.00357
O31 0.00020 -0.00179 0.00045
O32 -0.00250 -0.00288 0.00347
O33 0.00065 -0.00121 0.00449
O34 0.00145 0.00162 -0.00209
O35 -0.00026 0.00051 0.00110
O36 -0.00139 0.00043 -0.00412

Rb3 moved by 0.01500 -0.00003 0.00002
K1 -0.00010 0.00012 -0.00010
K2 0.00140 -0.00191 -0.00020
K3 0.00535 0.00027 0.00135
K4 -0.00027 0.00083 0.00037
Tl1 0.00048 0.00248 -0.00183
Tl2 -0.00001 -0.00073 -0.00027
Tl3 -0.00004 -0.00061 0.00000
Tl4 0.00125 -0.00296 -0.00033
Rb1 0.00014 -0.00047 0.00062
Rb2 0.00014 -0.00028 0.00172
Rb3 -0.04546 0.00106 -0.00327
Rb4 0.00027 0.00044 -0.00053
P1 0.00199 0.00057 -0.00121
P2 0.00097 0.00279 0.00185
P3 0.02918 0.00364 0.00783
P4 0.00303 0.00018 0.00235
P5 -0.00096 -0.00384 0.00689
P6 0.00314 0.00121 -0.01064
P7 0.00200 0.00897 -0.00645
P8 0.00142 0.00127 0.00202
P9 -0.00436 -0.00165 -0.00560
P10 -0.00333 0.00152 -0.00132
P11 -0.00144 0.00289 0.00072
P12 0.00107 0.00009 -0.00050
O1 -0.00197 -0.00057 -0.00002
O2 -0.00333 -0.00297 -0.00094
O3 -0.00205 -0.00061 -0.00023
O4 0.00074 0.00159 0.00008
O5 0.00156 0.00280 -0.00056
O6 0.00052 -0.00024 0.00063
O7 0.00108 0.00016 0.00028
O8 -0.00337 -0.00018 -0.00061
O9 -0.00158 -0.00034 0.00217
O10 0.00043 -0.00026 0.00017
O11 -0.00806 -0.00123 -0.00189
O12 -0.00018 -0.00085 -0.00243
O13 -0.00314 0.00028 -0.00121
O14 -0.00172 0.00009 0.00308
O15 0.00460 -0.00096 0.00220
O16 0.00076 -0.00080 -0.00256
O17 0.00047 0.00021 0.00272
O18 0.00278 0.00080 -0.00025
O19 0.00452 -0.00509 0.00216
O20 -0.00080 -0.00004 -0.00101
O21 0.00530 -0.00326 0.00429
O22 -0.00092 0.00017 0.00196
O23 0.00427 0.00302 -0.00006
O24 -0.00008 -0.00046 -0.00131
O25 0.00102 -0.00012 -0.00084
O26 -0.00069 -0.00375 -0.00111
O27 0.00034 -0.00038 -0.00060
O28 0.00100 0.00186 0.00088
O29 0.00003 0.00105 -0.00003
O30 0.00282 0.00019 -0.00011
O31 -0.00173 -0.00460 0.00085
O32 -0.00143 -0.00038 -0.00017
O33 0.00286 -0.00159 -0.00035
O34 -0.00005 0.00089 0.00224
O35 0.00031 0.00010 -0.00020
O36 -0.00017 -0.00040 -0.00073

Rb3 moved by -0.01500 0.00003 -0.00002
K1 0.00089 0.00084 0.00058
K2 -0.00140 0.00195 0.00018
K3 -0.00411 -0.00080 -0.00242
K4 0.00089 0.00018 -0.00029
Tl1 0.00040 -0.00231 0.00201
Tl2 -0.00060 -0.00065 0.00043
Tl3 -0.00003 -0.00100 0.00053
Tl4 -0.00185 0.00338 -0.00047
Rb1 0.00049 -0.00041 0.00035
Rb2 0.00025 0.00058 -0.00135
Rb3 0.04567 -0.00173 0.00368
Rb4 -0.00018 0.00016 -0.00032
P1 0.00011 -0.00011 0.00024
P2 -0.00271 -0.00496 -0.00145
P3 -0.02930 -0.00226 -0.01020
P4 0.00059 0.00153 0.00077
P5 -0.00171 0.00482 -0.00642
P6 -0.00511 -0.00276 0.00903
P7 0.00016 -0.00755 0.00385
P8 0.00237 -0.00142 0.00014
P9 0.00241 0.00151 0.00825
P10 0.00013 -0.00019 0.00019
P11 0.00147 0.00052 -0.00055
P12 0.00177 0.00172 0.00050
O1 -0.00137 -0.00079 -0.00029
O2 0.00285 0.00278 0.00350
O3 0.00785 -0.00130 0.00328
O4 0.00133 0.00111 -0.00025
O5 -0.00059 -0.00076 0.00177
O6 0.00352 0.00086 0.00055
O7 -0.00186 -0.00034 0.00016
O8 -0.00189 -0.00017 -0.00131
O9 -0.00002 -0.00019 0.00124
O10 0.00032 0.00110 0.00147
O11 0.00668 0.00296 -0.00166
O12 0.00033 -0.00110 -0.00202
O13 -0.00016 -0.00176 0.00182
O14 -0.00023 0.00170 -0.00013
O15 -0.00022 0.00179 -0.00138
O16 -0.00038 0.00045 0.00159
O17 0.00042 -0.00004 -0.00275
O18 -0.00221 0.00032 0.00127
O19 -0.00747 0.00119 -0.00328
O20 -0.00079 0.00042 -0.00021
O21 -0.00400 0.00302 -0.00327
O22 0.00126 -0.00002 -0.00158
O23 -0.00538 -0.00371 -0.00229
O24 -0.00086 0.00016 -0.00057
O25 -0.00343 0.00153 -0.00144
O26 -0.00145 -0.00268 -0.00063
O27 -0.00084 0.00096 -0.00057
O28 0.00085 0.00026 -0.00144
O29 0.00103 0.00182 -0.00016
O30 0.00117 -0.00016 0.00033
O31 0.00059 -0.00089 -0.00069
O32 -0.00216 -0.00077 -0.00026
O33 -0.00172 0.00053 0.00091
O34 -0.00085 0.00141 0.00189
O35 -0.00107 0.00008 0.00016
O36 0.00015 -0.00080 -0.00105

Rb3 moved by 0.00074 0.01498 0.00001
K1 -0.00001 0.00044 0.00237
K2 -0.00233 0.00346 0.00007
K3 0.00131 -0.00256 0.00052
K4 0.00050 0.00333 0.00116
Tl1 0.00281 0.00231 -0.00303
Tl2 -0.00025 -0.00161 0.00037
Tl3 0.00000 -0.00090 0.00010
Tl4 -0.00205 0.00450 -0.00058
Rb1 0.00030 0.00019 0.00017
Rb2 -0.00022 -0.00057 -0.00087
Rb3 -0.00132 -0.04311 -0.00015
Rb4 0.00007 0.00126 -0.00084
P1 0.00067 0.00344 -0.00043
P2 0.00034 -0.00087 0.00305
P3 0.00279 -0.01066 0.00124
P4 0.00212 0.00292 0.00026
P5 -0.00234 0.00368 -0.00804
P6 0.00173 -0.00710 -0.00360
P7 0.00868 0.01104 -0.00919
P8 0.00249 -0.00462 0.00197
P9 -0.00318 -0.00577 0.01205
P10 -0.00301 0.00916 -0.00536
P11 0.00536 0.01821 0.00292
P12 0.00127 0.00271 0.00046
O1 -0.00120 -0.00176 0.00006
O2 -0.00194 0.00195 0.00099
O3 0.00185 0.00272 0.00026
O4 0.00119 -0.00031 -0.00059
O5 0.00051 -0.00056 0.00211
O6 0.00196 0.00003 -0.00025
O7 -0.00210 0.00632 0.00351
O8 -0.00297 -0.00056 0.00033
O9 -0.00110 -0.00271 0.00163
O10 0.00032 0.00026 -0.00032
O11 -0.00163 0.00428 -0.00305
O12 -0.00010 -0.00142 -0.00176
O13 -0.00056 -0.00182 0.00236
O14 -0.00203 0.00308 0.00487
O15 0.00351 -0.00463 0.00517
O16 -0.00037 0.00200 0.00222
O17 0.00133 0.00393 -0.00130
O18 0.00085 0.00380 -0.00058
O19 -0.00266 0.00287 -0.00171
O20 -0.00089 0.00123 -0.00080
O21 -0.00305 0.00428 -0.00220
O22 -0.00044 0.00118 0.00068
O23 0.00258 0.00457 0.00052
O24 -0.00057 0.00090 -0.00135
O25 -0.00284 0.00327 -0.00404
O26 -0.00110 -0.01024 -0.00355
O27 -0.00283 -0.00132 -0.00193
O28 0.00140 0.00080 -0.00245
O29 0.00018 0.00002 -0.00046
O30 0.00224 -0.00178 0.00125
O31 -0.00155 -0.00642 0.00136
O32 -0.00184 -0.00111 -0.00049
O33 0.00031 0.00482 0.00099
O34 -0.00053 -0.00024 0.00356
O35 -0.00185 -0.00523 0.00124
O36 0.00016 -0.00105 -0.00091

Rb3 moved by -0.00074 -0.01498 -0.00001
K1 0.00081 0.00054 -0.00191
K2 0.00238 -0.00340 -0.00009
K3 -0.00009 0.00199 -0.00167
K4 0.00013 -0.00230 -0.00105
Tl1 -0.00200 -0.00212 0.00324
Tl2 -0.00035 0.00023 -0.00020
Tl3 -0.00007 -0.00072 0.00044
Tl4 0.00141 -0.00412 -0.00024
Rb1 0.00032 -0.00108 0.00080
Rb2 0.00061 0.00085 0.00127
Rb3 0.00058 0.04341 0.00006
Rb4 0.00002 -0.00066 -0.00001
P1 0.00142 -0.00300 -0.00052
P2 -0.00212 -0.00115 -0.00267
P3 -0.00246 0.01217 -0.00326
P4 0.00150 -0.00121 0.00287
P5 -0.00030 -0.00266 0.00853
P6 -0.00370 0.00539 0.00221
P7 -0.00630 -0.00961 0.00653
P8 0.00132 0.00448 0.00020
P9 0.00116 0.00558 -0.00939
P10 -0.00023 -0.00783 0.00414
P11 -0.00548 -0.01505 -0.00284
P12 0.00156 -0.00091 -0.00045
O1 -0.00214 0.00041 -0.00038
O2 0.00148 -0.00228 0.00148
O3 0.00369 -0.00460 0.00287
O4 0.00088 0.00301 0.00043
O5 0.00046 0.00259 -0.00091
O6 0.00208 0.00055 0.00143
O7 0.00132 -0.00741 -0.00346
O8 -0.00228 0.00020 -0.00226
O9 -0.00051 0.00220 0.00178
O10 0.00044 0.00055 0.00196
O11 0.00025 -0.00266 -0.00048
O12 0.00025 -0.00054 -0.00269
O13 -0.00274 0.00034 -0.00176
O14 0.00006 -0.00121 -0.00189
O15 0.00086 0.00547 -0.00432
O16 0.00075 -0.00236 -0.00320
O17 -0.00041 -0.00375 0.00129
O18 -0.00030 -0.00268 0.00160
O19 0.00038 -0.00697 0.00087
O20 -0.00071 -0.00085 -0.00041
O21 0.00438 -0.00442 0.00316
O22 0.00078 -0.00101 -0.00035
O23 -0.00354 -0.00514 -0.00286
O24 -0.00036 -0.00121 -0.00053
O25 0.00043 -0.00184 0.00175
O26 -0.00104 0.00383 0.00183
O27 0.00243 0.00188 0.00081
O28 0.00045 0.00133 0.00189
O29 0.00088 0.00286 0.00027
O30 0.00178 0.00181 -0.00102
O31 0.00039 0.00094 -0.00119
O32 -0.00175 -0.00003 0.00005
O33 0.00073 -0.00570 -0.00020
O34 -0.00038 0.00255 0.00060
O35 0.00112 0.00546 -0.00129
O36 -0.00018 -0.00013 -0.00087

Rb3 moved by 0.00147 0.00111 0.01489
K1 -0.00010 0.00250 0.00357
K2 -0.00012 0.00009 -0.00218
K3 0.00308 0.00060 -0.00040
K4 0.00056 0.00168 -0.00042
Tl1 -0.00130 -0.00264 -0.00091
Tl2 -0.00044 -0.00065 0.00309
Tl3 0.00012 -0.00082 0.00273
Tl4 -0.00068 0.00006 -0.00338
Rb1 0.00029 -0.00055 0.00168
Rb2 0.00170 -0.00109 0.00367
Rb3 -0.00802 -0.00302 -0.04518
Rb4 0.00002 0.00025 0.00029
P1 0.00081 0.00054 -0.00051
P2 -0.00019 0.00387 0.00286
P3 0.00628 0.00361 -0.00776
P4 0.00224 -0.00037 0.00470
P5 0.00084 -0.00616 0.00848
P6 -0.01471 -0.00618 0.00570
P7 -0.00105 -0.00146 -0.00969
P8 0.00422 -0.00120 0.00953
P9 -0.00693 0.00744 0.01633
P10 -0.00102 -0.00022 0.00103
P11 0.00216 0.00827 -0.00215
P12 0.00126 0.00371 0.00320
O1 -0.00147 -0.00114 -0.00070
O2 -0.00234 -0.00319 0.00071
O3 0.00521 -0.00152 0.00431
O4 0.00102 0.00150 -0.00064
O5 0.00123 0.00332 -0.00074
O6 0.00165 -0.00104 -0.00004
O7 -0.00074 0.00293 0.00416
O8 -0.00291 -0.00019 -0.00200
O9 -0.00058 0.00045 0.00232
O10 0.00035 -0.00033 -0.00118
O11 -0.00155 -0.00111 0.00341
O12 0.00041 -0.00092 -0.00401
O13 -0.00354 0.00081 -0.00236
O14 0.00034 0.00468 0.00443
O15 0.00330 0.00159 0.00152
O16 0.00008 -0.00017 -0.00343
O17 0.00302 0.00068 -0.00424
O18 0.00091 0.00069 0.00661
O19 0.00316 -0.00251 0.00416
O20 -0.00207 -0.00019 -0.00266
O21 0.00583 -0.00390 0.00700
O22 0.00300 0.00034 -0.00313
O23 0.00013 0.00002 0.00333
O24 -0.00001 -0.00029 -0.00479
O25 -0.00244 0.00124 -0.00673
O26 -0.00125 -0.00434 -0.00121
O27 -0.00077 -0.00122 -0.00026
O28 0.00166 -0.00189 -0.00355
O29 0.00069 0.00113 -0.00068
O30 0.00147 0.00032 0.00034
O31 0.00009 -0.00277 0.00173
O32 -0.00214 -0.00122 -0.00130
O33 0.00031 0.00120 0.00439
O34 -0.00033 0.00146 0.00093
O35 -0.00116 -0.00177 0.00279
O36 0.00041 -0.00091 -0.00278

Rb3 moved by -0.00147 -0.00111 -0.01489
K1 0.00091 -0.00158 -0.00312
K2 0.00012 -0.00001 0.00216
K3 -0.00183 -0.00114 -0.00075
K4 0.00006 -0.00065 0.00049
Tl1 0.00214 0.00282 0.00104
Tl2 -0.00017 -0.00074 -0.00291
Tl3 -0.00019 -0.00078 -0.00219
Tl4 0.00009 0.00029 0.00257
Rb1 0.00033 -0.00033 -0.00070
Rb2 -0.00135 0.00140 -0.00331
Rb3 0.00747 0.00289 0.04527
Rb4 0.00006 0.00035 -0.00113
P1 0.00128 -0.00008 -0.00048
P2 -0.00157 -0.00599 -0.00242
P3 -0.00603 -0.00215 0.00582
P4 0.00139 0.00207 -0.00158
P5 -0.00345 0.00707 -0.00800
P6 0.01300 0.00462 -0.00717
P7 0.00321 0.00278 0.00716
P8 -0.00037 0.00100 -0.00730
P9 0.00473 -0.00738 -0.01347
P10 -0.00219 0.00155 -0.00214
P11 -0.00220 -0.00492 0.00233
P12 0.00158 -0.00187 -0.00321
O1 -0.00186 -0.00022 0.00040
O2 0.00190 0.00292 0.00175
O3 0.00031 -0.00034 -0.00125
O4 0.00105 0.00120 0.00049
O5 -0.00025 -0.00127 0.00196
O6 0.00239 0.00164 0.00120
O7 -0.00003 -0.00330 -0.00376
O8 -0.00235 -0.00016 0.00009
O9 -0.00103 -0.00098 0.00111
O10 0.00042 0.00116 0.00280
O11 0.00016 0.00277 -0.00696
O12 -0.00026 -0.00103 -0.00043
O13 0.00023 -0.00228 0.00297
O14 -0.00233 -0.00291 -0.00153
O15 0.00106 -0.00075 -0.00074
O16 0.00029 -0.00015 0.00246
O17 -0.00206 -0.00050 0.00420
O18 -0.00013 0.00056 -0.00625
O19 -0.00554 -0.00154 -0.00503
O20 0.00046 0.00057 0.00144
O21 -0.00434 0.00351 -0.00590
O22 -0.00267 -0.00020 0.00347
O23 -0.00148 -0.00103 -0.00570
O24 -0.00092 -0.00001 0.00290
O25 0.00004 0.00017 0.00438
O26 -0.00089 -0.00207 -0.00054
O27 0.00030 0.00179 -0.00092
O28 0.00019 0.00399 0.00300
O29 0.00037 0.00174 0.00050
O30 0.00252 -0.00029 -0.00013
O31 -0.00123 -0.00272 -0.00157
O32 -0.00145 0.00007 0.00087
O33 0.00073 -0.00209 -0.00361
O34 -0.00057 0.00084 0.00319
O35 0.00041 0.00198 -0.00283
O36 -0.00043 -0.00029 0.00100

Rb4 moved by 0.01500 -0.00003 0.00002
K1 0.00154 -0.00168 0.00005
K2 -0.00055 -0.00028 -0.00031
K3 0.00044 -0.00028 -0.00051
K4 0.00056 0.00052 -0.00021
Tl1 0.00045 0.00009 0.00007
Tl2 -0.00104 -0.00033 -0.00040
Tl3 -0.00027 0.00154 0.00256
Tl4 -0.00061 -0.00019 0.00176
Rb1 0.00495 -0.00005 -0.00078
Rb2 0.00159 -0.00207 0.00018
Rb3 0.00011 -0.00005 -0.00003
Rb4 -0.03886 0.00173 0.00014
P1 -0.00123 0.00125 0.00044
P2 -0.00186 0.00737 0.00511
P3 -0.00127 0.00093 -0.00055
P4 -0.00400 0.00025 0.00772
P5 -0.00034 0.00047 0.00071
P6 -0.00157 0.00244 -0.00045
P7 0.00225 0.00444 -0.00743
P8 0.00316 -0.00047 0.00123
P9 -0.00044 -0.00079 0.00092
P10 0.02453 0.00259 -0.00577
P11 0.00527 -0.00046 -0.00156
P12 0.00380 -0.00099 -0.00553
O1 -0.00077 -0.00127 0.00136
O2 0.00045 -0.00113 0.00028
O3 0.00359 -0.00178 0.00199
O4 0.00222 0.00021 -0.00207
O5 0.00015 0.00088 0.00068
O6 0.00470 0.00087 0.00057
O7 -0.00145 0.00024 0.00067
O8 0.00017 -0.00078 -0.00067
O9 -0.00028 -0.00047 0.00121
O10 -0.00062 -0.00283 -0.00005
O11 -0.00039 0.00088 -0.00205
O12 0.00376 -0.00264 -0.00174
O13 -0.00154 -0.00047 -0.00108
O14 -0.00006 0.00011 0.00077
O15 -0.00091 0.00045 0.00112
O16 -0.00020 -0.00010 -0.00050
O17 0.00044 0.00036 0.00012
O18 0.00000 0.00007 0.00053
O19 -0.00078 -0.00180 -0.00071
O20 -0.00122 -0.00029 -0.00084
O21 0.00045 0.00004 0.00028
O22 0.00101 -0.00041 -0.00008
O23 -0.00091 -0.00120 -0.00028
O24 -0.00096 0.00003 -0.00074
O25 -0.00175 0.00103 -0.00133
O26 -0.00653 -0.00286 0.00198
O27 -0.00272 -0.00009 -0.00201
O28 0.00063 0.00227 0.00085
O29 0.00107 0.00141 -0.00062
O30 0.00572 -0.00312 0.00406
O31 0.00171 -0.00248 -0.00129
O32 -0.00314 -0.00024 0.00061
O33 0.00028 -0.00030 0.00029
O34 0.00030 0.00221 0.00376
O35 -0.00130 0.00025 0.00056
O36 0.00232 -0.00305 -0.00299

Rb4 moved by -0.01500 0.00003 -0.00002
K1 -0.00072 0.00265 0.00042
K2 0.00057 0.00034 0.00027
K3 0.00079 -0.00027 -0.00062
K4 0.00007 0.00050 0.00030
Tl1 0.00040 0.00010 0.00010
Tl2 0.00043 -0.00107 0.00057
Tl3 0.00023 -0.00318 -0.00205
Tl4 -0.00002 0.00057 -0.00255
Rb1 -0.00432 -0.00081 0.00169
Rb2 -0.00122 0.00233 0.00020
Rb3 -0.00035 -0.00008 0.00006
Rb4 0.03897 -0.00055 -0.00124
P1 0.00332 -0.00079 -0.00139
P2 -0.00007 -0.00940 -0.00469
P3 0.00153 0.00045 -0.00153
P4 0.00765 0.00144 -0.00449
P5 -0.00230 0.00051 -0.00023
P6 -0.00028 -0.00401 -0.00098
P7 0.00008 -0.00307 0.00485
P8 0.00065 0.00031 0.00095
P9 -0.00159 0.00064 0.00178
P10 -0.02782 -0.00139 0.00478
P11 -0.00536 0.00386 0.00182
P12 -0.00101 0.00281 0.00555
O1 -0.00255 -0.00009 -0.00168
O2 -0.00089 0.00088 0.00222
O3 0.00195 -0.00009 0.00114
O4 -0.00016 0.00248 0.00189
O5 0.00081 0.00116 0.00053
O6 -0.00061 -0.00027 0.00059
O7 0.00069 -0.00046 -0.00026
O8 -0.00542 0.00043 -0.00128
O9 -0.00132 -0.00006 0.00220
O10 0.00143 0.00363 0.00168
O11 -0.00097 0.00080 -0.00148
O12 -0.00368 0.00079 -0.00287
O13 -0.00179 -0.00100 0.00165
O14 -0.00192 0.00167 0.00217
O15 0.00524 0.00041 -0.00036
O16 0.00058 -0.00025 -0.00047
O17 0.00049 -0.00019 -0.00015
O18 0.00051 0.00105 0.00052
O19 -0.00144 -0.00227 -0.00013
O20 -0.00038 0.00067 -0.00037
O21 0.00072 -0.00008 0.00047
O22 -0.00070 0.00055 0.00044
O23 -0.00046 0.00016 -0.00206
O24 0.00003 -0.00033 -0.00113
O25 -0.00066 0.00038 -0.00097
O26 0.00440 -0.00361 -0.00379
O27 0.00231 0.00062 0.00085
O28 0.00123 -0.00016 -0.00143
O29 0.00000 0.00145 0.00044
O30 -0.00096 0.00292 -0.00350
O31 -0.00287 -0.00305 0.00151
O32 -0.00043 -0.00089 -0.00104
O33 0.00087 -0.00079 0.00022
O34 -0.00190 -0.00010 0.00039
O35 0.00056 -0.00005 -0.00064
O36 -0.00233 0.00178 0.00113

Rb4 moved by 0.00074 0.01498 0.00001
K1 -0.00174 0.00410 0.00020
K2 -0.00029 -0.00001 0.00221
K3 0.00053 0.00036 -0.00066
K4 0.00036 -0.00008 0.00019
Tl1 0.00050 0.00004 -0.00015
Tl2 -0.00025 0.00256 -0.00130
Tl3 0.00216 0.00202 0.00388
Tl4 -0.00089 -0.00065 -0.00180
Rb1 0.00075 -0.00263 -0.00042
Rb2 -0.00177 0.00342 0.00004
Rb3 0.00003 0.00089 -0.00012
Rb4 -0.00083 -0.04285 -0.00034
P1 0.00276 -0.00297 -0.00059
P2 0.01190 0.01256 0.00878
P3 -0.00193 0.00637 0.00048
P4 0.00107 -0.00250 -0.00975
P5 -0.00273 0.00095 -0.00044
P6 0.00107 0.00980 -0.00232
P7 0.00523 -0.00187 -0.01201
P8 0.00267 0.00234 0.00038
P9 -0.00118 0.00251 0.00218
P10 -0.00174 -0.00697 -0.00354
P11 0.00346 -0.00163 0.00223
P12 -0.00137 0.00331 0.00812
O1 -0.00288 0.00059 -0.00279
O2 -0.00099 -0.00554 -0.00161
O3 0.00454 -0.00420 0.00335
O4 0.00069 0.00534 0.00182
O5 0.00072 0.00132 0.00079
O6 0.00114 0.00829 0.00324
O7 -0.00059 0.00013 -0.00074
O8 -0.00351 0.00017 0.00217
O9 -0.00109 0.00110 0.00149
O10 -0.00356 -0.00236 0.00084
O11 -0.00047 -0.00068 -0.00196
O12 -0.00211 0.00321 -0.00266
O13 -0.00070 -0.00112 0.00245
O14 -0.00130 0.00192 0.00120
O15 0.00125 0.00181 0.00116
O16 0.00021 -0.00133 -0.00061
O17 0.00001 -0.00122 0.00038
O18 -0.00099 -0.00194 0.00071
O19 -0.00104 -0.00426 0.00005
O20 -0.00103 -0.00168 -0.00063
O21 0.00085 -0.00054 0.00051
O22 -0.00020 -0.00397 0.00005
O23 -0.00091 -0.00051 0.00089
O24 -0.00092 -0.00158 -0.00064
O25 -0.00077 -0.00026 -0.00073
O26 -0.00002 0.00185 0.00022
O27 -0.00471 0.00132 -0.00382
O28 0.00125 -0.00153 -0.00208
O29 0.00073 0.00262 -0.00075
O30 -0.00019 0.00312 0.00002
O31 0.00015 0.00108 0.00026
O32 -0.00077 -0.00033 -0.00196
O33 0.00062 -0.00126 0.00025
O34 0.00227 0.00471 0.00206
O35 -0.00079 0.00189 -0.00122
O36 -0.00263 0.00476 0.00302

Rb4 moved by -0.00074 -0.01498 -0.00001
K1 0.00250 -0.00312 0.00027
K2 0.00030 0.00006 -0.00222
K3 0.00070 -0.00091 -0.00048
K4 0.00027 0.00110 -0.00010
Tl1 0.00035 0.00015 0.00032
Tl2 -0.00035 -0.00393 0.00144
Tl3 -0.00227 -0.00363 -0.00340
Tl4 0.00027 0.00104 0.00096
Rb1 -0.00013 0.00172 0.00141
Rb2 0.00218 -0.00313 0.00035
Rb3 -0.00028 -0.00102 0.00015
Rb4 0.00091 0.04278 -0.00063
P1 -0.00067 0.00344 -0.00038
P2 -0.01348 -0.01444 -0.00820
P3 0.00221 -0.00497 -0.00252
P4 0.00253 0.00415 0.01287
P5 0.00007 0.00001 0.00092
P6 -0.00298 -0.01140 0.00097
P7 -0.00306 0.00336 0.00947
P8 0.00114 -0.00250 0.00177
P9 -0.00085 -0.00264 0.00050
P10 -0.00150 0.00829 0.00232
P11 -0.00348 0.00489 -0.00208
P12 0.00422 -0.00148 -0.00814
O1 -0.00045 -0.00195 0.00247
O2 0.00053 0.00527 0.00409
O3 0.00100 0.00232 -0.00023
O4 0.00138 -0.00263 -0.00199
O5 0.00026 0.00074 0.00041
O6 0.00304 -0.00692 -0.00173
O7 -0.00016 -0.00031 0.00116
O8 -0.00175 -0.00049 -0.00409
O9 -0.00052 -0.00163 0.00193
O10 0.00426 0.00319 0.00080
O11 -0.00090 0.00235 -0.00159
O12 0.00216 -0.00505 -0.00197
O13 -0.00261 -0.00034 -0.00187
O14 -0.00078 -0.00046 0.00190
O15 0.00314 -0.00101 -0.00032
O16 0.00017 0.00100 -0.00036
O17 0.00091 0.00138 -0.00041
O18 0.00152 0.00305 0.00033
O19 -0.00119 0.00017 -0.00090
O20 -0.00057 0.00205 -0.00057
O21 0.00033 0.00051 0.00024
O22 0.00054 0.00415 0.00030
O23 -0.00044 -0.00055 -0.00324
O24 -0.00002 0.00127 -0.00122
O25 -0.00163 0.00167 -0.00156
O26 -0.00212 -0.00820 -0.00192
O27 0.00420 -0.00072 0.00261
O28 0.00060 0.00362 0.00150
O29 0.00033 0.00025 0.00057
O30 0.00422 -0.00306 0.00023
O31 -0.00130 -0.00661 -0.00010
O32 -0.00281 -0.00082 0.00152
O33 0.00054 0.00016 0.00027
O34 -0.00327 -0.00242 0.00208
O35 0.00004 -0.00167 0.00118
O36 0.00278 -0.00615 -0.00514

Rb4 moved by 0.00147 0.00111 0.01489
K1 0.00035 0.00042 -0.00206
K2 -0.00018 0.00211 0.00331
K3 0.00067 -0.00056 0.00079
K4 0.00023 0.00068 0.00223
Tl1 0.00018 0.00008 0.00274
Tl2 -0.00096 -0.00184 -0.00129
Tl3 0.00205 0.00290 0.00097
Tl4 0.00201 -0.00127 0.00415
Rb1 -0.00048 -0.00132 0.00004
Rb2 -0.00002 0.00023 -0.00208
Rb3 -0.00020 -0.00040 0.00074
Rb4 -0.00289 -0.00249 -0.04815
P1 0.00116 0.00251 0.00848
P2 0.00533 0.00704 -0.00341
P3 -0.00009 0.00030 0.00028
P4 0.00526 -0.00718 0.01704
P5 0.00083 -0.00057 0.00381
P6 -0.00121 -0.00596 -0.00642
P7 -0.00698 -0.01141 0.00507
P8 0.00332 -0.00067 0.00136
P9 -0.00156 0.00047 0.00577
P10 0.00187 -0.00123 -0.00851
P11 0.00151 0.00285 0.00318
P12 -0.00257 0.00573 0.00934
O1 -0.00217 -0.00062 -0.00369
O2 -0.00084 -0.00140 0.00116
O3 0.00267 -0.00025 0.00201
O4 0.00116 -0.00047 -0.00585
O5 -0.00018 0.00111 -0.00078
O6 0.00179 0.00339 0.00494
O7 -0.00070 -0.00117 -0.00035
O8 -0.00114 0.00294 -0.00524
O9 -0.00068 0.00002 -0.00252
O10 -0.00146 -0.00012 0.00460
O11 -0.00086 0.00111 -0.00311
O12 0.00205 -0.00229 0.00139
O13 -0.00393 0.00089 -0.00316
O14 -0.00093 0.00498 0.00579
O15 0.00414 0.00120 0.00246
O16 -0.00025 0.00021 -0.00124
O17 0.00036 -0.00018 -0.00102
O18 0.00108 0.00160 0.00205
O19 -0.00123 -0.00130 -0.00053
O20 -0.00129 -0.00035 -0.00111
O21 0.00042 0.00066 -0.00160
O22 -0.00060 0.00043 0.00365
O23 0.00038 0.00255 -0.00374
O24 -0.00064 -0.00029 -0.00045
O25 -0.00168 0.00091 -0.00221
O26 -0.00076 -0.00321 -0.00029
O27 -0.00247 -0.00138 -0.00082
O28 0.00149 -0.00193 -0.00343
O29 0.00010 0.00039 -0.00230
O30 0.00583 -0.00082 0.00439
O31 -0.00248 -0.00170 0.00731
O32 -0.00021 -0.00111 -0.00222
O33 0.00043 0.00041 -0.00258
O34 -0.00176 0.00177 0.00774
O35 -0.00033 -0.00046 -0.00193
O36 -0.00297 0.00404 0.00529

Rb4 moved by -0.00147 -0.00111 -0.01489
K1 0.00046 0.00051 0.00254
K2 0.00018 -0.00202 -0.00331
K3 0.00056 0.00001 -0.00192
K4 0.00040 0.00033 -0.00214
Tl1 0.00068 0.00012 -0.00259
Tl2 0.00035 0.00045 0.00148
Tl3 -0.00214 -0.00455 -0.00043
Tl4 -0.00258 0.00162 -0.00494
Rb1 0.00110 0.00044 0.00097
Rb2 0.00039 0.00008 0.00247
Rb3 -0.00005 0.00027 -0.00072
Rb4 0.00306 0.00330 0.04723
P1 0.00095 -0.00210 -0.00951
P2 -0.00714 -0.00911 0.00372
P3 0.00035 0.00107 -0.00238
P4 -0.00175 0.00914 -0.01408
P5 -0.00351 0.00156 -0.00332
P6 -0.00066 0.00439 0.00498
P7 0.00906 0.01264 -0.00763
P8 0.00048 0.00051 0.00083
P9 -0.00047 -0.00063 -0.00307
P10 -0.00506 0.00255 0.00726
P11 -0.00155 0.00046 -0.00307
P12 0.00545 -0.00397 -0.00935
O1 -0.00117 -0.00072 0.00337
O2 0.00038 0.00116 0.00136
O3 0.00287 -0.00163 0.00113
O4 0.00091 0.00317 0.00575
O5 0.00115 0.00094 0.00198
O6 0.00230 -0.00261 -0.00373
O7 -0.00005 0.00097 0.00079
O8 -0.00414 -0.00334 0.00331
O9 -0.00093 -0.00055 0.00595
O10 0.00223 0.00097 -0.00296
O11 -0.00051 0.00056 -0.00041
O12 -0.00203 0.00054 -0.00612
O13 0.00063 -0.00237 0.00374
O14 -0.00106 -0.00319 -0.00278
O15 0.00027 -0.00037 -0.00159
O16 0.00063 -0.00056 0.00025
O17 0.00057 0.00035 0.00098
O18 -0.00056 -0.00049 -0.00100
O19 -0.00099 -0.00277 -0.00030
O20 -0.00031 0.00073 -0.00010
O21 0.00075 -0.00070 0.00236
O22 0.00092 -0.00028 -0.00330
O23 -0.00171 -0.00357 0.00140
O24 -0.00029 -0.00001 -0.00144
O25 -0.00074 0.00051 -0.00010
O26 -0.00138 -0.00316 -0.00139
O27 0.00201 0.00193 -0.00032
O28 0.00036 0.00404 0.00285
O29 0.00097 0.00250 0.00211
O30 -0.00166 0.00079 -0.00413
O31 0.00107 -0.00395 -0.00641
O32 -0.00339 -0.00003 0.00178
O33 0.00072 -0.00150 0.00309
O34 0.00085 0.00053 -0.00359
O35 -0.00042 0.00065 0.00190
O36 0.00321 -0.00563 -0.00748

P1 moved by 0.01500 -0.00003 0.00002
K1 0.00081 0.00010 -0.00046
K2 0.00013 -0.00102 0.00219
K3 -0.00030 0.00451 0.00102
K4 0.02598 0.00219 0.00236
Tl1 0.00080 0.00782 -0.00351
Tl2 -0.00191 -0.00310 0.00081
Tl3 0.00159 0.00493 -0.01541
Tl4 -0.00465 -0.00110 -0.00515
Rb1 0.00582 0.00298 0.00175
Rb2 0.00169 -0.00141 0.00232
Rb3 0.00081 -0.00050 -0.00029
Rb4 -0.00223 0.00215 -0.00023
P1 -0.73924 -0.20126 -0.02464
P2 -0.00151 -0.00106 0.00046
P3 -0.00113 0.00023 -0.00052
P4 -0.02416 -0.04726 -0.00702
P5 0.00553 -0.00903 0.00191
P6 -0.00171 -0.00022 -0.00128
P7 0.00167 -0.00098 0.00291
P8 0.00917 -0.00661 0.00292
P9 0.00802 -0.02179 -0.01054
P10 0.00131 0.00043 -0.00042
P11 0.00023 0.00250 -0.00082
P12 0.07580 -0.08641 0.11265
O1 0.26362 -0.01263 0.02769
O2 0.00007 0.00004 0.00104
O3 0.00331 -0.00117 0.00178
O4 0.09259 -0.01049 -0.04841
O5 -0.00553 0.00558 0.00007
O6 0.00247 0.00025 0.00055
O7 -0.00078 -0.00047 0.00046
O8 0.01688 0.00473 -0.00244
O9 0.08371 0.00755 -0.00135
O10 0.00036 0.00030 0.00048
O11 0.00037 0.00042 -0.00176
O12 -0.00171 0.00958 0.00579
O13 -0.00400 0.00989 -0.00379
O14 -0.00053 0.00069 0.00037
O15 0.00096 0.00118 -0.00052
O16 -0.00188 0.00410 0.00157
O17 0.00252 0.00648 0.00143
O18 0.00012 0.00031 0.00108
O19 -0.00052 -0.00132 -0.00068
O20 -0.00350 -0.00014 -0.00020
O21 -0.00068 0.00194 -0.00150
O22 0.00219 -0.00029 0.00097
O23 -0.00210 -0.00065 -0.00459
O24 -0.00278 0.00179 -0.00106
O25 -0.00871 0.00586 -0.00307
O26 -0.00162 -0.00306 -0.00014
O27 -0.00001 0.00010 -0.00049
O28 -0.00244 0.03899 0.00064
O29 0.23936 0.26288 0.00776
O30 0.00025 -0.00043 -0.00053
O31 0.00056 -0.00251 -0.00114
O32 -0.03501 0.00757 -0.01327
O33 -0.00168 0.00732 0.00577
O34 -0.00234 0.00208 0.00308
O35 -0.00094 -0.00026 0.00105
O36 0.00490 0.00769 -0.03769

P1 moved by -0.01500 0.00003 -0.00002
K1 -0.00001 0.00085 0.00093
K2 -0.00011 0.00109 -0.00223
K3 0.00155 -0.00506 -0.00214
K4 -0.02562 -0.00126 -0.00244
Tl1 -0.00002 -0.00759 0.00366
Tl2 0.00129 0.00170 -0.00064
Tl3 -0.00157 -0.00653 0.01586
Tl4 0.00395 0.00151 0.00444
Rb1 -0.00518 -0.00385 -0.00074
Rb2 -0.00129 0.00169 -0.00192
Rb3 -0.00106 0.00036 0.00031
Rb4 0.00231 -0.00153 -0.00063
P1 0.71187 0.22594 0.00692
P2 -0.00026 -0.00104 -0.00005
P3 0.00140 0.00118 -0.00155
P4 0.02747 0.04846 0.01006
P5 -0.00794 0.01019 -0.00137
P6 -0.00018 -0.00137 -0.00017
P7 0.00052 0.00235 -0.00558
P8 -0.00528 0.00645 -0.00069
P9 -0.01003 0.02149 0.01317
P10 -0.00453 0.00088 -0.00075
P11 -0.00030 0.00085 0.00093
P12 -0.07158 0.08770 -0.11187
O1 -0.23653 0.00547 -0.01878
O2 -0.00054 -0.00031 0.00146
O3 0.00223 -0.00071 0.00136
O4 -0.09004 0.01417 0.05011
O5 0.00648 -0.00374 0.00113
O6 0.00158 0.00035 0.00062
O7 0.00002 0.00027 -0.00002
O8 -0.02194 -0.00510 0.00047
O9 -0.08541 -0.01178 0.00977
O10 0.00040 0.00052 0.00115
O11 -0.00173 0.00123 -0.00177
O12 0.00181 -0.01129 -0.01006
O13 0.00058 -0.01121 0.00430
O14 -0.00144 0.00111 0.00258
O15 0.00342 -0.00035 0.00135
O16 0.00222 -0.00449 -0.00258
O17 -0.00158 -0.00627 -0.00147
O18 0.00041 0.00080 -0.00001
O19 -0.00171 -0.00278 -0.00016
O20 0.00186 0.00050 -0.00102
O21 0.00181 -0.00201 0.00226
O22 -0.00186 0.00044 -0.00062
O23 0.00074 -0.00036 0.00227
O24 0.00183 -0.00209 -0.00084
O25 0.00626 -0.00441 0.00074
O26 -0.00052 -0.00333 -0.00156
O27 -0.00043 0.00046 -0.00066
O28 0.00422 -0.03667 -0.00120
O29 -0.24095 -0.27510 -0.00790
O30 0.00376 0.00047 0.00072
O31 -0.00171 -0.00299 0.00132
O32 0.03181 -0.00880 0.01301
O33 0.00286 -0.00833 -0.00523
O34 0.00142 0.00024 0.00107
O35 0.00023 0.00045 -0.00104
O36 -0.00494 -0.00881 0.03570

P1 moved by 0.00074 0.01498 0.00001
K1 -0.00001 0.00270 0.00088
K2 -0.00273 0.00300 -0.00681
K3 0.00191 0.01450 0.00366
K4 0.00505 -0.00990 0.00501
Tl1 0.01144 0.01361 -0.00442
Tl2 0.00016 0.00726 0.00061
Tl3 0.00523 0.00053 -0.02578
Tl4 -0.00059 -0.00987 0.00486
Rb1 -0.00165 -0.00354 0.00249
Rb2 0.00080 0.00109 -0.00155
Rb3 0.00027 0.00312 0.00003
Rb4 0.00094 -0.00287 0.00205
P1 -0.23179 -1.14093 0.24399
P2 -0.00024 0.00150 -0.00035
P3 -0.00175 0.00622 -0.00375
P4 0.00408 0.08913 0.05669
P5 -0.02015 0.02080 -0.00159
P6 -0.00150 0.00182 -0.00645
P7 0.00015 -0.00752 0.00610
P8 0.00402 0.01793 -0.00013
P9 -0.00715 0.02000 0.00280
P10 -0.00169 -0.00440 -0.00226
P11 0.00091 -0.00109 -0.00411
P12 -0.02506 0.00867 -0.02485
O1 -0.00988 0.07381 -0.01184
O2 -0.00006 -0.00222 0.00132
O3 0.00506 -0.00334 0.00466
O4 -0.02472 0.11782 0.07057
O5 0.00746 -0.00240 0.00116
O6 0.00142 -0.00051 0.00106
O7 0.00022 0.00041 0.00161
O8 -0.01629 -0.01457 -0.00885
O9 0.00924 0.31998 -0.30973
O10 0.00023 -0.00048 0.00085
O11 0.00033 -0.00371 0.00064
O12 0.00443 -0.01150 -0.01357
O13 0.00836 -0.01560 0.00342
O14 -0.00036 0.00168 0.00065
O15 0.00070 0.00263 -0.00115
O16 0.00266 -0.01211 -0.00607
O17 -0.00022 -0.01037 -0.00020
O18 0.00043 -0.00094 0.00261
O19 -0.00094 -0.00280 0.00045
O20 -0.00256 -0.00682 0.00072
O21 0.00202 -0.00719 0.00319
O22 0.00202 -0.00338 0.00347
O23 -0.00201 0.00045 -0.00867
O24 -0.00171 -0.00451 -0.00055
O25 0.00131 -0.00641 0.00199
O26 -0.00130 0.00083 0.00184
O27 -0.00071 0.00040 0.00058
O28 0.00796 -0.00266 -0.00044
O29 0.26595 0.55131 0.00020
O30 0.00219 0.00128 -0.00044
O31 0.00045 0.00207 -0.00016
O32 -0.00122 -0.00068 0.00226
O33 0.00339 -0.00619 -0.00206
O34 -0.00150 0.00579 0.00434
O35 -0.00159 0.00378 0.00214
O36 -0.00138 0.00440 0.00685

P1 moved by -0.00074 -0.01498 -0.00001
K1 0.00080 -0.00174 -0.00041
K2 0.00272 -0.00294 0.00671
K3 -0.00073 -0.01509 -0.00482
K4 -0.00442 0.01093 -0.00488
Tl1 -0.01042 -0.01332 0.00450
Tl2 -0.00077 -0.00863 -0.00041
Tl3 -0.00533 -0.00203 0.02623
Tl4 -0.00010 0.01036 -0.00552
Rb1 0.00230 0.00261 -0.00150
Rb2 -0.00042 -0.00078 0.00193
Rb3 -0.00051 -0.00324 -0.00002
Rb4 -0.00085 0.00346 -0.00291
P1 0.27295 1.17818 -0.23010
P2 -0.00152 -0.00361 0.00076
P3 0.00202 -0.00477 0.00161
P4 -0.00084 -0.08723 -0.05224
P5 0.01726 -0.01970 0.00207
P6 -0.00039 -0.00337 0.00498
P7 0.00205 0.00892 -0.00873
P8 -0.00021 -0.01800 0.00236
P9 0.00524 -0.02016 -0.00011
P10 -0.00153 0.00569 0.00111
P11 -0.00097 0.00437 0.00424
P12 0.02802 -0.00622 0.02493
O1 0.00437 -0.07491 0.01084
O2 -0.00041 0.00195 0.00119
O3 0.00050 0.00144 -0.00149
O4 0.02408 -0.11238 -0.06503
O5 -0.00644 0.00447 0.00002
O6 0.00262 0.00111 0.00011
O7 -0.00098 -0.00059 -0.00117
O8 0.01114 0.01425 0.00676
O9 -0.01110 -0.31219 0.29197
O10 0.00053 0.00131 0.00077
O11 -0.00170 0.00534 -0.00412
O12 -0.00427 0.00982 0.00921
O13 -0.01160 0.01418 -0.00294
O14 -0.00160 0.00010 0.00229
O15 0.00367 -0.00180 0.00197
O16 -0.00225 0.01169 0.00504
O17 0.00111 0.01050 0.00015
O18 0.00009 0.00204 -0.00153
O19 -0.00129 -0.00132 -0.00127
O20 0.00097 0.00716 -0.00197
O21 -0.00081 0.00714 -0.00242
O22 -0.00168 0.00350 -0.00311
O23 0.00066 -0.00150 0.00634
O24 0.00078 0.00419 -0.00135
O25 -0.00375 0.00781 -0.00430
O26 -0.00083 -0.00720 -0.00356
O27 0.00026 0.00018 -0.00174
O28 -0.00619 0.00463 -0.00019
O29 -0.29872 -0.59762 -0.00038
O30 0.00181 -0.00124 0.00065
O31 -0.00161 -0.00758 0.00032
O32 -0.00221 -0.00057 -0.00259
O33 -0.00229 0.00507 0.00259
O34 0.00060 -0.00347 -0.00020
O35 0.00084 -0.00354 -0.00217
O36 0.00135 -0.00567 -0.00846

P1 moved by 0.00147 0.00111 0.01489
K1 -0.00027 0.00157 0.00407
K2 0.00417 -0.00754 0.00792
K3 0.00134 0.00347 -0.00281
K4 0.01180 0.00246 -0.00638
Tl1 -0.00991 -0.01183 -0.01203
Tl2 0.00102 0.00309 0.00166
Tl3 -0.00576 -0.01421 0.00350
Tl4 -0.01023 0.01438 0.01945
Rb1 -0.00108 0.00157 0.00378
Rb2 0.00076 -0.00022 0.00427
Rb3 -0.00073 0.00019 0.00005
Rb4 0.00078 0.00010 0.00870
P1 -0.09841 0.10855 -0.90601
P2 0.00006 -0.00168 0.01119
P3 0.00276 0.00339 0.00422
P4 0.01703 0.12415 0.02843
P5 -0.01662 -0.00135 -0.01931
P6 -0.00108 0.00226 0.00881
P7 0.00486 0.00864 0.00658
P8 -0.00067 0.00159 -0.00286
P9 -0.00028 -0.00593 -0.01553
P10 -0.00585 0.00082 0.01167
P11 -0.00009 -0.00130 0.01003
P12 0.04993 -0.03520 0.02757
O1 0.07169 -0.01153 0.08603
O2 -0.00028 -0.00264 -0.00274
O3 0.00071 -0.00064 -0.00215
O4 -0.05965 0.06905 0.19797
O5 0.00506 0.00200 0.01137
O6 0.00130 0.00007 -0.00400
O7 -0.00068 0.00157 -0.00280
O8 -0.02290 -0.02575 -0.00119
O9 0.01224 -0.26186 0.45729
O10 0.00146 -0.00023 -0.00513
O11 -0.00093 0.00141 -0.00288
O12 0.00350 -0.01937 -0.01838
O13 0.01008 -0.02368 0.02569
O14 -0.00059 -0.00399 -0.00417
O15 0.00112 0.00076 -0.00499
O16 0.00229 0.00004 0.00325
O17 0.00104 0.00456 0.00539
O18 -0.00023 -0.00028 -0.00233
O19 -0.00228 -0.00746 -0.00335
O20 0.00038 0.00049 0.00200
O21 0.00277 -0.00125 0.00800
O22 0.00182 -0.00066 -0.00581
O23 -0.00237 -0.00273 -0.00313
O24 -0.00110 0.00009 -0.00030
O25 -0.00008 0.00023 0.00309
O26 -0.00031 -0.00456 -0.00559
O27 -0.00176 0.00271 -0.00622
O28 -0.00030 0.01687 0.00750
O29 0.04533 0.06259 0.09449
O30 0.00464 0.00114 -0.00849
O31 -0.00398 -0.00642 -0.00592
O32 -0.00898 0.00155 -0.00007
O33 0.00148 -0.00176 0.00897
O34 0.00247 0.00143 -0.00489
O35 0.00185 0.00389 -0.00406
O36 -0.00834 0.00737 -0.00942

P1 moved by -0.00147 -0.00111 -0.01489
K1 0.00107 -0.00062 -0.00361
K2 -0.00416 0.00768 -0.00794
K3 -0.00010 -0.00407 0.00170
K4 -0.01129 -0.00141 0.00657
Tl1 0.01061 0.01185 0.01222
Tl2 -0.00162 -0.00447 -0.00151
Tl3 0.00561 0.01250 -0.00299
Tl4 0.00974 -0.01408 -0.02035
Rb1 0.00172 -0.00245 -0.00283
Rb2 -0.00038 0.00050 -0.00389
Rb3 0.00048 -0.00036 0.00000
Rb4 -0.00070 0.00053 -0.00953
P1 0.10267 -0.15397 0.91989
P2 -0.00182 -0.00040 -0.01078
P3 -0.00251 -0.00210 -0.00622
P4 -0.01387 -0.12152 -0.02483
P5 0.01388 0.00227 0.01970
P6 -0.00080 -0.00391 -0.01025
P7 -0.00270 -0.00737 -0.00923
P8 0.00444 -0.00176 0.00499
P9 -0.00182 0.00581 0.01830
P10 0.00272 0.00056 -0.01283
P11 0.00003 0.00470 -0.00981
P12 -0.04659 0.03676 -0.02834
O1 -0.07307 0.01006 -0.08683
O2 -0.00019 0.00239 0.00524
O3 0.00483 -0.00120 0.00527
O4 0.05421 -0.05494 -0.18320
O5 -0.00405 0.00002 -0.01013
O6 0.00274 0.00052 0.00517
O7 -0.00009 -0.00179 0.00321
O8 0.01763 0.02527 -0.00071
O9 -0.01275 0.29102 -0.48470
O10 -0.00070 0.00104 0.00677
O11 -0.00045 0.00030 -0.00072
O12 -0.00334 0.01762 0.01418
O13 -0.01332 0.02211 -0.02504
O14 -0.00137 0.00584 0.00713
O15 0.00324 0.00007 0.00583
O16 -0.00190 -0.00036 -0.00420
O17 -0.00012 -0.00436 -0.00542
O18 0.00075 0.00141 0.00339
O19 0.00007 0.00347 0.00252
O20 -0.00196 -0.00009 -0.00320
O21 -0.00157 0.00123 -0.00724
O22 -0.00150 0.00083 0.00616
O23 0.00105 0.00174 0.00078
O24 0.00017 -0.00039 -0.00156
O25 -0.00231 0.00118 -0.00538
O26 -0.00182 -0.00189 0.00383
O27 0.00130 -0.00216 0.00506
O28 0.00219 -0.01489 -0.00798
O29 -0.04183 -0.05517 -0.09369
O30 -0.00071 -0.00114 0.00878
O31 0.00289 0.00096 0.00613
O32 0.00558 -0.00275 -0.00013
O33 -0.00032 0.00068 -0.00854
O34 -0.00340 0.00087 0.00904
O35 -0.00260 -0.00375 0.00397
O36 0.00810 -0.00845 0.00780

P2 moved by 0.01500 -0.00003 0.00002
K1 0.02544 -0.00105 0.00137
K2 0.00436 0.00292 -0.01522
K3 0.00036 -0.00034 -0.00085
K4 0.00111 0.00016 0.00023
Tl1 -0.00048 0.00104 0.00262
Tl2 -0.00976 0.00103 0.00275
Tl3 0.00098 -0.00067 0.00142
Tl4 -0.00270 -0.00135 -0.00005
Rb1 0.00219 -0.00385 -0.00371
Rb2 -0.00037 0.00222 -0.00042
Rb3 0.00171 0.00109 0.00045
Rb4 -0.00083 0.01302 0.00497
P1 0.00042 0.00089 0.00049
P2 -1.23116 -0.01090 0.22718
P3 -0.02539 -0.00532 0.00693
P4 -0.00287 0.00139 0.00882
P5 0.00104 0.00072 -0.00131
P6 0.00464 -0.01010 -0.00157
P7 0.00798 0.00251 -0.00275
P8 0.00352 -0.00043 -0.00028
P9 -0.00182 -0.00029 0.00176
P10 0.00257 -0.01501 -0.00293
P11 0.06364 -0.03180 0.04467
P12 -0.00025 0.00132 0.00148
O1 -0.00104 -0.00083 -0.00054
O2 0.09140 0.04916 0.00285
O3 0.01496 0.00311 0.00292
O4 0.00164 0.00020 -0.00167
O5 -0.00070 0.00065 0.00130
O6 0.68388 0.08160 -0.00271
O7 -0.01757 -0.00064 -0.00634
O8 0.00021 0.00005 -0.00207
O9 0.00047 -0.00075 0.00186
O10 0.30931 -0.06549 -0.29685
O11 0.00674 0.00199 -0.00532
O12 -0.00134 -0.00215 -0.00880
O13 -0.00168 -0.00017 -0.00149
O14 -0.00262 0.00211 0.00283
O15 -0.00170 0.00339 -0.00149
O16 -0.00056 0.00021 0.00057
O17 0.00060 0.00014 -0.00084
O18 -0.00294 0.00163 0.00098
O19 -0.00075 -0.00530 -0.00378
O20 -0.00043 -0.00007 -0.00038
O21 -0.00047 0.00039 0.00151
O22 0.00039 0.00438 -0.00129
O23 -0.00191 -0.00168 0.00016
O24 -0.00093 -0.00108 0.00100
O25 -0.00089 0.00047 -0.00036
O26 -0.00860 0.00777 0.00148
O27 0.09565 -0.03218 0.04447
O28 0.00123 0.00034 -0.00093
O29 0.00062 0.00116 -0.00053
O30 0.00341 0.00474 0.00087
O31 -0.00309 -0.00690 0.00244
O32 -0.00115 0.00001 -0.00041
O33 0.00058 -0.00038 -0.00013
O34 -0.00376 0.00346 0.00388
O35 -0.00477 0.00498 -0.00653
O36 0.00153 -0.00153 -0.00273

P2 moved by -0.01500 0.00003 -0.00002
K1 -0.02447 0.00203 -0.00099
K2 -0.00435 -0.00289 0.01531
K3 0.00088 -0.00021 -0.00028
K4 -0.00049 0.00086 -0.00013
Tl1 0.00132 -0.00085 -0.00246
Tl2 0.00917 -0.00251 -0.00240
Tl3 -0.00104 -0.00095 -0.00090
Tl4 0.00210 0.00174 -0.00077
Rb1 -0.00157 0.00293 0.00462
Rb2 0.00072 -0.00193 0.00080
Rb3 -0.00196 -0.00120 -0.00039
Rb4 0.00095 -0.01244 -0.00583
P1 0.00167 -0.00044 -0.00146
P2 1.29959 0.02846 -0.20928
P3 0.02606 0.00652 -0.00906
P4 0.00656 0.00032 -0.00570
P5 -0.00370 0.00025 0.00181
P6 -0.00646 0.00857 0.00007
P7 -0.00578 -0.00115 0.00015
P8 0.00031 0.00028 0.00241
P9 -0.00024 0.00013 0.00094
P10 -0.00587 0.01617 0.00175
P11 -0.06402 0.03438 -0.04367
P12 0.00308 0.00049 -0.00148
O1 -0.00230 -0.00052 0.00023
O2 -0.09312 -0.05043 -0.00084
O3 -0.00951 -0.00504 0.00020
O4 0.00042 0.00250 0.00152
O5 0.00168 0.00140 -0.00010
O6 -0.75507 -0.09334 0.00293
O7 0.01690 0.00067 0.00653
O8 -0.00549 -0.00043 0.00013
O9 -0.00208 0.00023 0.00155
O10 -0.30259 0.06216 0.27979
O11 -0.00819 -0.00031 0.00190
O12 0.00145 0.00020 0.00438
O13 -0.00165 -0.00129 0.00208
O14 0.00065 -0.00033 0.00010
O15 0.00607 -0.00254 0.00230
O16 0.00094 -0.00055 -0.00154
O17 0.00034 0.00004 0.00078
O18 0.00343 -0.00055 0.00009
O19 -0.00146 0.00142 0.00304
O20 -0.00120 0.00044 -0.00083
O21 0.00164 -0.00042 -0.00078
O22 -0.00011 -0.00422 0.00167
O23 0.00056 0.00066 -0.00252
O24 0.00001 0.00076 -0.00283
O25 -0.00152 0.00095 -0.00192
O26 0.00659 -0.01409 -0.00329
O27 -0.09622 0.03132 -0.04382
O28 0.00063 0.00180 0.00035
O29 0.00045 0.00171 0.00034
O30 0.00065 -0.00470 -0.00065
O31 0.00193 0.00141 -0.00227
O32 -0.00244 -0.00115 -0.00002
O33 0.00058 -0.00072 0.00063
O34 0.00286 -0.00112 0.00027
O35 0.00429 -0.00482 0.00659
O36 -0.00155 0.00034 0.00096

P2 moved by 0.00074 0.01498 0.00001
K1 0.00344 -0.00680 -0.00063
K2 0.00207 -0.00547 -0.00577
K3 -0.00026 0.00163 0.00251
K4 -0.00015 0.00209 -0.00130
Tl1 0.00294 -0.00594 -0.00040
Tl2 0.00000 -0.00664 -0.00438
Tl3 -0.00081 0.00191 -0.00148
Tl4 0.00116 0.01196 -0.00222
Rb1 -0.00120 0.00166 0.00529
Rb2 0.00327 0.01002 -0.00592
Rb3 0.00383 -0.00007 0.00463
Rb4 0.00831 0.01393 0.00610
P1 0.00101 0.00283 -0.00127
P2 -0.08921 -0.65712 -0.09448
P3 -0.06017 0.09792 0.11170
P4 0.00122 0.00083 0.00687
P5 -0.00113 -0.00330 0.00280
P6 -0.01444 0.02177 -0.01314
P7 -0.00494 0.01752 0.00111
P8 0.00223 -0.00237 0.00074
P9 -0.00061 0.00170 0.00317
P10 -0.00904 0.02365 0.00164
P11 -0.08522 0.01403 -0.02845
P12 0.00141 0.00351 -0.00066
O1 -0.00104 -0.00163 0.00062
O2 0.06612 0.25235 0.04196
O3 0.03363 -0.01794 0.00420
O4 0.00114 0.00008 -0.00077
O5 0.00045 0.00280 0.00020
O6 0.12773 0.10872 0.00641
O7 0.01738 0.01822 0.00173
O8 -0.00243 0.00126 -0.00270
O9 -0.00036 -0.00133 0.00286
O10 -0.04841 0.10362 0.07707
O11 0.00950 0.00584 -0.03964
O12 0.00039 -0.00045 -0.00558
O13 -0.00284 0.00059 -0.00201
O14 0.00138 -0.01261 -0.00265
O15 0.00780 -0.00710 0.00429
O16 0.00012 0.00168 -0.00061
O17 -0.00021 0.00000 -0.00113
O18 0.00345 -0.00199 0.00330
O19 -0.00221 -0.03421 -0.01597
O20 -0.00114 0.00060 -0.00092
O21 0.00158 0.00289 -0.00152
O22 0.00602 -0.00618 0.00807
O23 0.00043 -0.00675 -0.00075
O24 -0.00059 0.00228 -0.00002
O25 -0.00144 0.00073 -0.00139
O26 0.01027 -0.01732 -0.00602
O27 -0.00603 0.11080 -0.06820
O28 0.00114 -0.00028 -0.00118
O29 0.00006 -0.00024 0.00066
O30 0.00483 -0.01141 0.00023
O31 -0.00124 -0.00999 0.00148
O32 -0.00158 -0.00180 0.00003
O33 0.00078 -0.00247 -0.00023
O34 0.00133 -0.00430 -0.00132
O35 0.00995 -0.01054 0.01393
O36 0.00033 -0.00319 -0.00093

P2 moved by -0.00074 -0.01498 -0.00001
K1 -0.00265 0.00773 0.00111
K2 -0.00203 0.00558 0.00572
K3 0.00149 -0.00218 -0.00362
K4 0.00077 -0.00106 0.00139
Tl1 -0.00208 0.00611 0.00053
Tl2 -0.00058 0.00514 0.00466
Tl3 0.00074 -0.00354 0.00198
Tl4 -0.00175 -0.01159 0.00144
Rb1 0.00183 -0.00251 -0.00433
Rb2 -0.00287 -0.00970 0.00628
Rb3 -0.00408 -0.00007 -0.00459
Rb4 -0.00840 -0.01351 -0.00708
P1 0.00108 -0.00235 0.00028
P2 0.07654 0.62164 0.07338
P3 0.06069 -0.09507 -0.11286
P4 0.00242 0.00091 -0.00374
P5 -0.00153 0.00427 -0.00231
P6 0.01244 -0.02328 0.01166
P7 0.00712 -0.01614 -0.00367
P8 0.00158 0.00220 0.00146
P9 -0.00143 -0.00188 -0.00047
P10 0.00606 -0.02225 -0.00274
P11 0.08492 -0.01056 0.02895
P12 0.00143 -0.00170 0.00061
O1 -0.00228 0.00026 -0.00092
O2 -0.06009 -0.22347 -0.02892
O3 -0.02800 0.01597 -0.00107
O4 0.00093 0.00260 0.00061
O5 0.00053 -0.00075 0.00101
O6 -0.12082 -0.10523 -0.00505
O7 -0.01810 -0.01830 -0.00132
O8 -0.00284 -0.00163 0.00078
O9 -0.00124 0.00079 0.00057
O10 0.04719 -0.10023 -0.07225
O11 -0.01084 -0.00426 0.03595
O12 -0.00024 -0.00154 0.00112
O13 -0.00048 -0.00206 0.00260
O14 -0.00333 0.01438 0.00555
O15 -0.00347 0.00791 -0.00350
O16 0.00026 -0.00203 -0.00037
O17 0.00114 0.00019 0.00107
O18 -0.00290 0.00312 -0.00224
O19 -0.00005 0.03052 0.01534
O20 -0.00047 -0.00021 -0.00030
O21 -0.00040 -0.00291 0.00227
O22 -0.00562 0.00629 -0.00767
O23 -0.00177 0.00572 -0.00162
O24 -0.00033 -0.00255 -0.00186
O25 -0.00098 0.00070 -0.00092
O26 -0.01237 0.01077 0.00419
O27 0.00877 -0.11299 0.07336
O28 0.00071 0.00243 0.00062
O29 0.00100 0.00310 -0.00084
O30 -0.00097 0.01153 -0.00005
O31 0.00011 0.00449 -0.00134
O32 -0.00201 0.00065 -0.00044
O33 0.00037 0.00139 0.00073
O34 -0.00226 0.00659 0.00547
O35 -0.01047 0.01053 -0.01379
O36 -0.00036 0.00200 -0.00080

P2 moved by 0.00147 0.00111 0.01489
K1 -0.00299 -0.00274 -0.00632
K2 -0.00891 -0.00223 0.00504
K3 0.00015 0.00029 0.00383
K4 0.00097 -0.00074 0.00346
Tl1 0.00118 0.00143 0.01229
Tl2 0.00909 -0.01482 0.02256
Tl3 0.00021 -0.00238 -0.00028
Tl4 -0.00140 -0.00424 0.00168
Rb1 -0.00419 0.00794 0.00886
Rb2 0.00052 -0.00070 -0.00512
Rb3 0.00198 0.00281 0.00265
Rb4 0.00546 0.01068 -0.00405
P1 0.00122 -0.00011 0.01055
P2 0.07052 -0.13535 -0.91971
P3 -0.01963 0.05993 0.03086
P4 0.00643 0.00567 0.01354
P5 -0.00010 0.00290 0.01338
P6 -0.00367 0.00230 -0.01827
P7 0.00184 -0.00114 -0.00430
P8 0.00140 0.00054 0.01264
P9 -0.00092 -0.00474 0.01064
P10 -0.00462 -0.00900 -0.01612
P11 0.11110 -0.03624 0.02217
P12 0.00271 -0.00128 0.00389
O1 -0.00340 0.00076 -0.00401
O2 0.02103 0.08437 0.09387
O3 0.01666 -0.00777 0.00907
O4 0.00070 -0.00321 -0.00599
O5 -0.00142 0.00000 -0.00439
O6 0.07866 0.02072 0.09974
O7 -0.02768 -0.00561 0.00083
O8 -0.00482 -0.00269 -0.00950
O9 -0.00007 0.00170 -0.00436
O10 -0.25249 0.09231 0.46348
O11 0.00271 -0.00933 -0.01231
O12 0.00076 -0.00336 -0.00707
O13 -0.00473 0.00005 -0.00603
O14 -0.00107 0.00141 0.00557
O15 0.00266 0.00159 0.00335
O16 0.00122 -0.00338 -0.00714
O17 0.00204 0.00095 -0.00819
O18 0.00119 0.00127 0.00549
O19 -0.00279 -0.01031 -0.00212
O20 -0.00360 0.00158 -0.00456
O21 0.00092 0.00083 -0.00620
O22 -0.00091 0.00229 0.00925
O23 -0.00045 -0.00107 -0.00111
O24 0.00343 0.00372 -0.00642
O25 -0.00419 0.00299 -0.00689
O26 -0.01718 0.01472 0.02226
O27 0.03640 -0.08051 0.19311
O28 0.00166 0.00273 -0.00390
O29 0.00040 0.00168 -0.00326
O30 0.00345 0.00157 0.00763
O31 -0.00066 -0.00141 0.00235
O32 -0.00208 -0.00123 -0.00195
O33 0.00028 0.00246 -0.00556
O34 -0.00235 0.00218 0.00955
O35 -0.01289 0.01090 -0.01642
O36 0.00029 -0.00168 -0.00207

P2 moved by -0.00147 -0.00111 -0.01489
K1 0.00373 0.00371 0.00682
K2 0.00877 0.00223 -0.00496
K3 0.00107 -0.00082 -0.00496
K4 -0.00035 0.00176 -0.00338
Tl1 -0.00031 -0.00127 -0.01212
Tl2 -0.00971 0.01355 -0.02247
Tl3 -0.00028 0.00077 0.00084
Tl4 0.00080 0.00462 -0.00252
Rb1 0.00485 -0.00884 -0.00788
Rb2 -0.00014 0.00096 0.00555
Rb3 -0.00223 -0.00293 -0.00265
Rb4 -0.00538 -0.01015 0.00326
P1 0.00087 0.00053 -0.01153
P2 -0.11434 0.14895 0.93677
P3 0.01986 -0.05792 -0.03367
P4 -0.00290 -0.00400 -0.01042
P5 -0.00258 -0.00192 -0.01290
P6 0.00181 -0.00399 0.01691
P7 0.00036 0.00249 0.00166
P8 0.00239 -0.00070 -0.01043
P9 -0.00105 0.00468 -0.00796
P10 0.00135 0.01032 0.01495
P11 -0.11061 0.03886 -0.02167
P12 0.00014 0.00313 -0.00385
O1 0.00007 -0.00211 0.00369
O2 -0.02062 -0.08149 -0.09154
O3 -0.01124 0.00598 -0.00586
O4 0.00138 0.00594 0.00583
O5 0.00239 0.00206 0.00559
O6 -0.06956 -0.01950 -0.09744
O7 0.02684 0.00546 -0.00037
O8 -0.00038 0.00237 0.00759
O9 -0.00154 -0.00220 0.00778
O10 0.28200 -0.09997 -0.49325
O11 -0.00408 0.01075 0.00892
O12 -0.00056 0.00141 0.00261
O13 0.00144 -0.00152 0.00662
O14 -0.00089 0.00042 -0.00263
O15 0.00170 -0.00076 -0.00253
O16 -0.00084 0.00303 0.00616
O17 -0.00116 -0.00083 0.00820
O18 -0.00067 -0.00013 -0.00444
O19 0.00058 0.00643 0.00152
O20 0.00204 -0.00121 0.00334
O21 0.00027 -0.00087 0.00695
O22 0.00123 -0.00212 -0.00897
O23 -0.00090 0.00005 -0.00123
O24 -0.00438 -0.00402 0.00450
O25 0.00178 -0.00158 0.00459
O26 0.01501 -0.02105 -0.02397
O27 -0.02978 0.07018 -0.18099
O28 0.00018 -0.00065 0.00333
O29 0.00067 0.00120 0.00307
O30 0.00055 -0.00155 -0.00741
O31 -0.00049 -0.00408 -0.00216
O32 -0.00152 0.00008 0.00152
O33 0.00086 -0.00358 0.00610
O34 0.00146 0.00013 -0.00543
O35 0.01234 -0.01076 0.01662
O36 -0.00031 0.00049 0.00028

P3 moved by 0.01500 -0.00003 0.00002
K1 0.00565 0.00442 0.00176
K2 0.00025 0.00708 -0.00252
K3 -0.00264 -0.00185 -0.00484
K4 0.00130 -0.00003 0.00011
Tl1 0.00026 0.00005 0.00182
Tl2 -0.00313 0.00242 0.00030
Tl3 0.00171 -0.00307 0.00465
Tl4 -0.00090 0.01073 0.00290
Rb1 0.00076 -0.00118 -0.00041
Rb2 0.00180 0.00400 -0.00815
Rb3 0.02928 0.00118 0.00330
Rb4 -0.00135 -0.00171 -0.00035
P1 -0.00022 -0.00161 0.00242
P2 -0.02653 -0.06006 -0.01277
P3 -0.72216 -0.23366 0.01174
P4 0.00162 0.00060 0.00158
P5 -0.00145 0.00159 -0.00076
P6 0.05943 -0.09172 0.11199
P7 0.01083 -0.02078 -0.01382
P8 0.00409 0.00002 0.00176
P9 0.00008 -0.00108 0.00638
P10 0.00613 -0.00626 -0.00033
P11 0.01035 -0.00531 0.00139
P12 0.00161 0.00167 0.00160
O1 -0.00186 -0.00045 -0.00116
O2 0.10200 -0.01926 -0.05628
O3 0.24077 0.00108 0.03246
O4 0.00141 0.00176 -0.00103
O5 0.00040 0.00048 0.00085
O6 0.02365 0.00647 -0.00064
O7 -0.00716 0.00197 0.00003
O8 -0.00250 -0.00054 -0.00101
O9 0.00047 -0.00047 -0.00060
O10 -0.00216 0.01238 0.01130
O11 0.08744 0.02551 -0.03229
O12 0.00007 -0.00105 -0.00224
O13 -0.00123 -0.00093 0.00037
O14 -0.00334 0.03849 0.00441
O15 -0.00514 0.00507 -0.00109
O16 -0.00025 -0.00033 -0.00005
O17 0.00057 0.00040 -0.00166
O18 -0.03101 0.00898 -0.01447
O19 0.23602 0.27428 -0.00294
O20 -0.00163 -0.00054 -0.00101
O21 0.00012 -0.00070 0.00142
O22 0.00805 0.01009 -0.03669
O23 -0.00313 0.00714 0.00368
O24 -0.00156 -0.00020 -0.00065
O25 -0.00274 0.00132 -0.00223
O26 -0.00335 0.00105 0.00114
O27 -0.00506 0.01269 -0.00522
O28 0.00118 0.00025 -0.00182
O29 0.00174 0.00252 -0.00173
O30 -0.00112 0.00015 0.00142
O31 0.00175 0.00407 0.00236
O32 -0.00281 -0.00045 -0.00068
O33 -0.00092 -0.00044 -0.00309
O34 -0.00323 0.00364 0.00262
O35 -0.00335 0.00045 -0.00171
O36 0.00117 -0.00031 -0.00147

P3 moved by -0.01500 0.00003 -0.00002
K1 -0.00487 -0.00349 -0.00132
K2 -0.00020 -0.00711 0.00253
K3 0.00394 0.00131 0.00371
K4 -0.00068 0.00106 -0.00001
Tl1 0.00055 0.00016 -0.00168
Tl2 0.00254 -0.00382 -0.00012
Tl3 -0.00179 0.00146 -0.00414
Tl4 0.00025 -0.01047 -0.00375
Rb1 -0.00014 0.00030 0.00139
Rb2 -0.00147 -0.00370 0.00851
Rb3 -0.02920 -0.00124 -0.00311
Rb4 0.00145 0.00232 -0.00049
P1 0.00232 0.00207 -0.00343
P2 0.02507 0.05840 0.01325
P3 0.74970 0.21406 0.00650
P4 0.00201 0.00109 0.00156
P5 -0.00121 -0.00067 0.00131
P6 -0.06252 0.09059 -0.11423
P7 -0.00866 0.02230 0.01124
P8 -0.00028 -0.00017 0.00043
P9 -0.00213 0.00092 -0.00366
P10 -0.00942 0.00762 -0.00085
P11 -0.01062 0.00850 -0.00124
P12 0.00122 0.00016 -0.00161
O1 -0.00146 -0.00091 0.00086
O2 -0.10224 0.01701 0.05569
O3 -0.26452 0.00170 -0.04046
O4 0.00065 0.00095 0.00089
O5 0.00059 0.00159 0.00035
O6 -0.01980 -0.00583 0.00185
O7 0.00645 -0.00201 0.00040
O8 -0.00277 0.00019 -0.00091
O9 -0.00209 -0.00004 0.00405
O10 0.00298 -0.01180 -0.00986
O11 -0.08793 -0.02045 0.02370
O12 0.00008 -0.00091 -0.00221
O13 -0.00211 -0.00052 0.00020
O14 0.00143 -0.03686 -0.00148
O15 0.00954 -0.00429 0.00194
O16 0.00064 -0.00002 -0.00095
O17 0.00037 -0.00022 0.00163
O18 0.03115 -0.00776 0.01533
O19 -0.23621 -0.26381 0.00190
O20 0.00003 0.00092 -0.00020
O21 0.00104 0.00071 -0.00073
O22 -0.00772 -0.01002 0.03724
O23 0.00175 -0.00827 -0.00605
O24 0.00063 -0.00011 -0.00123
O25 0.00034 0.00010 -0.00007
O26 0.00125 -0.00744 -0.00286
O27 0.00470 -0.01223 0.00411
O28 0.00068 0.00187 0.00125
O29 -0.00068 0.00035 0.00156
O30 0.00517 -0.00011 -0.00122
O31 -0.00293 -0.00961 -0.00219
O32 -0.00078 -0.00070 0.00026
O33 0.00210 -0.00068 0.00359
O34 0.00235 -0.00135 0.00152
O35 0.00267 -0.00020 0.00165
O36 -0.00119 -0.00089 -0.00029

P3 moved by 0.00074 0.01498 0.00001
K1 -0.00111 -0.00195 0.00178
K2 0.00686 0.01051 -0.00386
K3 -0.00107 -0.00670 0.00734
K4 0.00040 0.00339 0.00134
Tl1 -0.00442 0.00697 -0.00880
Tl2 0.00124 -0.00457 0.00330
Tl3 -0.00027 -0.00074 -0.00182
Tl4 0.00286 0.02594 0.00723
Rb1 -0.00024 0.00199 0.00085
Rb2 0.00393 -0.00280 -0.01174
Rb3 0.00422 -0.01157 0.00361
Rb4 0.00023 0.00585 -0.00126
P1 0.00052 0.00563 0.00208
P2 -0.00767 0.09277 0.05167
P3 -0.28274 -1.18924 0.23061
P4 0.00330 0.00560 0.00195
P5 -0.00084 -0.00022 -0.00346
P6 -0.02970 0.00046 -0.02714
P7 -0.00628 0.01818 -0.00144
P8 0.00199 -0.00491 0.00220
P9 -0.00244 -0.01010 0.01071
P10 0.00203 0.01798 -0.00487
P11 -0.01986 0.02274 -0.00593
P12 0.00155 0.00205 -0.00178
O1 -0.00115 -0.00233 0.00033
O2 -0.03028 0.11584 0.06510
O3 0.00387 0.07447 -0.00790
O4 0.00116 -0.00243 -0.00208
O5 0.00227 0.00021 0.00156
O6 -0.00910 -0.01416 -0.00845
O7 0.00496 -0.00436 0.00249
O8 -0.00410 -0.00129 0.00045
O9 -0.00004 -0.00575 -0.00027
O10 0.00602 -0.01077 -0.01141
O11 0.03084 0.29918 -0.28970
O12 -0.00040 -0.00226 -0.00277
O13 -0.00181 -0.00148 0.00128
O14 0.00708 0.00135 0.00333
O15 0.00501 -0.00621 0.00462
O16 0.00003 0.00255 0.00144
O17 0.00291 0.00564 -0.00126
O18 0.00150 0.00157 0.00286
O19 0.30125 0.61543 -0.01763
O20 -0.00116 0.00202 -0.00091
O21 -0.00278 0.00184 0.00220
O22 -0.00019 0.00546 0.00896
O23 0.00406 -0.00651 -0.00244
O24 -0.00020 0.00273 -0.00115
O25 -0.00291 0.00380 -0.00413
O26 0.00100 -0.01511 -0.00478
O27 0.01306 -0.01729 0.00471
O28 0.00149 0.00259 -0.00176
O29 0.00009 -0.00089 -0.00082
O30 -0.00065 -0.00697 0.00327
O31 -0.00019 -0.01036 0.00094
O32 -0.00173 -0.00146 0.00016
O33 -0.00046 0.00197 -0.00756
O34 -0.00149 -0.00239 0.00405
O35 -0.00068 -0.00995 0.00411
O36 0.00024 -0.00194 0.00057

P3 moved by -0.00074 -0.01498 -0.00001
K1 0.00188 0.00294 -0.00131
K2 -0.00699 -0.01057 0.00391
K3 0.00228 0.00614 -0.00842
K4 0.00023 -0.00238 -0.00123
Tl1 0.00528 -0.00672 0.00901
Tl2 -0.00184 0.00321 -0.00312
Tl3 0.00021 -0.00090 0.00236
Tl4 -0.00343 -0.02565 -0.00803
Rb1 0.00087 -0.00287 0.00012
Rb2 -0.00352 0.00305 0.01210
Rb3 -0.00452 0.01143 -0.00363
Rb4 -0.00014 -0.00527 0.00040
P1 0.00158 -0.00521 -0.00302
P2 0.00649 -0.09506 -0.05249
P3 0.24356 1.14942 -0.24490
P4 0.00032 -0.00389 0.00116
P5 -0.00183 0.00124 0.00396
P6 0.02771 -0.00271 0.02567
P7 0.00836 -0.01677 -0.00117
P8 0.00182 0.00478 -0.00002
P9 0.00040 0.00992 -0.00804
P10 -0.00524 -0.01672 0.00370
P11 0.02001 -0.01948 0.00611
P12 0.00130 -0.00025 0.00178
O1 -0.00220 0.00099 -0.00066
O2 0.03323 -0.11924 -0.06847
O3 0.00402 -0.07651 0.01189
O4 0.00091 0.00514 0.00191
O5 -0.00130 0.00182 -0.00036
O6 0.01299 0.01474 0.00982
O7 -0.00576 0.00413 -0.00206
O8 -0.00116 0.00093 -0.00238
O9 -0.00157 0.00525 0.00365
O10 -0.00528 0.01130 0.01292
O11 -0.03295 -0.30357 0.30532
O12 0.00055 0.00030 -0.00167
O13 -0.00150 0.00000 -0.00068
O14 -0.00896 0.00059 -0.00036
O15 -0.00062 0.00706 -0.00379
O16 0.00036 -0.00292 -0.00242
O17 -0.00197 -0.00547 0.00125
O18 -0.00114 -0.00035 -0.00193
O19 -0.26915 -0.56791 0.01604
O20 -0.00044 -0.00165 -0.00030
O21 0.00396 -0.00191 -0.00145
O22 0.00057 -0.00520 -0.00876
O23 -0.00535 0.00548 0.00008
O24 -0.00073 -0.00304 -0.00073
O25 0.00051 -0.00239 0.00184
O26 -0.00316 0.00875 0.00307
O27 -0.01363 0.01783 -0.00577
O28 0.00035 -0.00046 0.00120
O29 0.00098 0.00378 0.00062
O30 0.00463 0.00702 -0.00305
O31 -0.00095 0.00489 -0.00077
O32 -0.00187 0.00032 -0.00059
O33 0.00162 -0.00303 0.00808
O34 0.00058 0.00471 0.00010
O35 -0.00009 0.01016 -0.00417
O36 -0.00026 0.00077 -0.00234

P3 moved by 0.00147 0.00111 0.01489
K1 -0.00019 0.00271 0.00365
K2 -0.00464 -0.00613 -0.00795
K3 -0.00651 0.00968 0.01487
K4 0.00031 0.00013 -0.00018
Tl1 0.00913 -0.01280 0.01358
Tl2 0.00061 0.00032 0.01177
Tl3 0.00113 -0.00245 0.00622
Tl4 0.00045 0.00639 -0.00262
Rb1 -0.00009 0.00046 0.00427
Rb2 -0.00499 -0.00906 0.00576
Rb3 0.01197 0.00097 -0.00727
Rb4 0.00041 0.00199 0.00070
P1 0.00139 -0.00221 0.00533
P2 0.00452 0.11101 0.02590
P3 -0.08286 0.15263 -0.96226
P4 0.00166 -0.00091 0.01222
P5 -0.00129 -0.00100 0.01354
P6 0.04656 -0.04215 0.03662
P7 0.00382 -0.00382 -0.01924
P8 0.00143 0.00317 0.01366
P9 0.00333 0.00663 0.00958
P10 -0.00067 0.00360 -0.00321
P11 -0.01226 0.00601 -0.01544
P12 0.00240 0.00204 0.00790
O1 -0.00323 0.00082 -0.00378
O2 -0.06024 0.05890 0.17886
O3 0.08797 -0.00840 0.09659
O4 0.00110 0.00103 -0.00350
O5 -0.00234 0.00289 -0.00292
O6 -0.01262 -0.02196 -0.00134
O7 0.00272 -0.00109 0.00850
O8 -0.00188 -0.00121 -0.00767
O9 0.00025 0.00334 -0.00045
O10 0.00485 -0.01522 -0.01569
O11 -0.02376 -0.28071 0.51728
O12 0.00164 -0.00182 -0.00801
O13 -0.00390 0.00146 -0.00629
O14 -0.00202 0.01838 0.00905
O15 0.00195 -0.00007 0.00427
O16 0.00077 -0.00407 -0.00743
O17 -0.00249 -0.00283 -0.00842
O18 -0.00739 0.00331 -0.00127
O19 0.03679 0.04924 0.09416
O20 -0.00150 -0.00066 -0.00595
O21 0.00539 0.00319 -0.00622
O22 -0.00720 0.00792 -0.01280
O23 0.00050 -0.00355 0.00701
O24 0.00177 -0.00054 -0.00769
O25 -0.00376 0.00079 -0.00604
O26 -0.00011 -0.00518 0.00143
O27 0.01103 -0.02238 0.02124
O28 0.00126 -0.00241 -0.00511
O29 0.00124 0.00142 -0.00343
O30 0.00129 -0.00165 0.00287
O31 0.00018 -0.00119 0.00458
O32 -0.00297 -0.00077 -0.00268
O33 -0.00090 -0.00253 -0.00204
O34 -0.00121 0.00137 0.00227
O35 0.00035 -0.00251 0.00842
O36 0.00090 -0.00051 -0.00521

P3 moved by -0.00147 -0.00111 -0.01489
K1 0.00098 -0.00176 -0.00316
K2 0.00467 0.00623 0.00791
K3 0.00759 -0.01012 -0.01578
K4 0.00032 0.00091 0.00026
Tl1 -0.00833 0.01299 -0.01355
Tl2 -0.00120 -0.00175 -0.01162
Tl3 -0.00121 0.00086 -0.00569
Tl4 -0.00106 -0.00600 0.00177
Rb1 0.00072 -0.00133 -0.00330
Rb2 0.00549 0.00946 -0.00548
Rb3 -0.01212 -0.00115 0.00721
Rb4 -0.00032 -0.00139 -0.00154
P1 0.00072 0.00272 -0.00634
P2 -0.00578 -0.11391 -0.02576
P3 0.08506 -0.10633 0.93883
P4 0.00197 0.00262 -0.00911
P5 -0.00138 0.00192 -0.01309
P6 -0.04911 0.04088 -0.03739
P7 -0.00159 0.00513 0.01655
P8 0.00236 -0.00338 -0.01149
P9 -0.00531 -0.00672 -0.00686
P10 -0.00253 -0.00226 0.00210
P11 0.01223 -0.00261 0.01565
P12 0.00044 -0.00017 -0.00791
O1 -0.00009 -0.00220 0.00349
O2 0.06765 -0.06950 -0.18857
O3 -0.08607 0.00685 -0.09330
O4 0.00097 0.00166 0.00335
O5 0.00335 -0.00084 0.00414
O6 0.01665 0.02266 0.00247
O7 -0.00348 0.00088 -0.00810
O8 -0.00339 0.00087 0.00578
O9 -0.00186 -0.00390 0.00389
O10 -0.00411 0.01586 0.01707
O11 0.01900 0.25254 -0.48615
O12 -0.00149 -0.00013 0.00357
O13 0.00059 -0.00292 0.00689
O14 0.00003 -0.01644 -0.00620
O15 0.00240 0.00090 -0.00345
O16 -0.00039 0.00377 0.00648
O17 0.00336 0.00300 0.00836
O18 0.00775 -0.00214 0.00208
O19 -0.04165 -0.05813 -0.09574
O20 -0.00008 0.00104 0.00472
O21 -0.00419 -0.00318 0.00699
O22 0.00777 -0.00787 0.01305
O23 -0.00185 0.00252 -0.00930
O24 -0.00270 0.00025 0.00582
O25 0.00134 0.00064 0.00374
O26 -0.00203 -0.00124 -0.00318
O27 -0.01155 0.02299 -0.02244
O28 0.00059 0.00450 0.00453
O29 -0.00018 0.00141 0.00325
O30 0.00270 0.00168 -0.00266
O31 -0.00132 -0.00431 -0.00440
O32 -0.00062 -0.00039 0.00226
O33 0.00203 0.00141 0.00255
O34 0.00031 0.00092 0.00184
O35 -0.00111 0.00270 -0.00846
O36 -0.00092 -0.00070 0.00345

P4 moved by 0.01500 -0.00003 0.00002
K1 0.00261 -0.00354 -0.00477
K2 -0.00063 0.00027 0.00221
K3 -0.00092 -0.00168 0.00038
K4 0.00213 0.00167 0.00090
Tl1 0.00637 0.00300 -0.02372
Tl2 -0.00137 0.02414 0.01032
Tl3 -0.00126 0.00242 -0.00185
Tl4 -0.00096 0.00051 -0.00004
Rb1 0.02701 -0.00106 0.00086
Rb2 0.00160 0.00083 0.00101
Rb3 0.00110 0.00017 0.00031
Rb4 -0.00579 -0.00016 0.00378
P1 -0.02488 0.00394 0.01717
P2 -0.00562 -0.00140 0.00543
P3 -0.00006 0.00219 -0.00126
P4 -1.24504 -0.00102 0.20521
P5 0.06360 -0.03021 0.04846
P6 -0.00409 0.00020 0.00215
P7 0.00052 0.00148 -0.00019
P8 0.00850 -0.01773 -0.00295
P9 0.00693 0.00155 -0.00010
P10 0.00096 0.00011 -0.00334
P11 0.00259 0.00055 -0.00376
P12 0.00663 -0.00493 -0.00474
O1 0.01294 0.00008 0.00122
O2 0.00047 -0.00057 0.00012
O3 0.00371 -0.00129 0.00134
O4 0.08920 0.04759 -0.00175
O5 -0.01598 -0.00081 -0.00761
O6 0.00533 0.00126 0.00058
O7 -0.00189 0.00004 0.00172
O8 0.72160 0.05985 -0.00419
O9 0.00666 -0.00080 -0.00565
O10 -0.00117 -0.00005 -0.00356
O11 0.00193 -0.00121 -0.00046
O12 0.27963 -0.06788 -0.27716
O13 0.09191 -0.03434 0.04610
O14 -0.00027 -0.00102 -0.00024
O15 0.00230 0.00025 0.00112
O16 -0.00804 0.01127 0.00198
O17 -0.00204 -0.00337 0.00141
O18 0.00172 0.00100 0.00028
O19 -0.00142 -0.00289 -0.00060
O20 0.00024 0.00633 0.00135
O21 -0.00563 0.00567 -0.00731
O22 0.00384 -0.00320 -0.00395
O23 -0.00069 -0.00066 -0.00196
O24 -0.00594 0.00278 0.00209
O25 -0.00558 0.00415 -0.00285
O26 -0.00219 -0.00227 0.00124
O27 -0.00016 0.00086 -0.00113
O28 -0.00123 0.00062 0.00215
O29 -0.00002 -0.00423 -0.00418
O30 0.00108 0.00018 0.00012
O31 -0.00055 -0.00319 -0.00023
O32 -0.00464 -0.00042 0.00090
O33 -0.00088 -0.00167 0.00134
O34 -0.00242 0.00009 0.00415
O35 -0.00215 0.00228 0.00233
O36 0.00041 0.00427 -0.00022

P4 moved by -0.01500 0.00003 -0.00002
K1 -0.00180 0.00453 0.00530
K2 0.00065 -0.00020 -0.00222
K3 0.00215 0.00111 -0.00150
K4 -0.00150 -0.00068 -0.00084
Tl1 -0.00556 -0.00277 0.02390
Tl2 0.00066 -0.02562 -0.01020
Tl3 0.00122 -0.00405 0.00237
Tl4 0.00035 -0.00013 -0.00077
Rb1 -0.02656 0.00014 0.00021
Rb2 -0.00123 -0.00056 -0.00062
Rb3 -0.00134 -0.00031 -0.00028
Rb4 0.00585 0.00075 -0.00459
P1 0.02662 -0.00332 -0.01812
P2 0.00381 -0.00067 -0.00498
P3 0.00033 -0.00080 -0.00080
P4 1.17786 -0.01363 -0.21727
P5 -0.06592 0.03183 -0.04878
P6 0.00222 -0.00181 -0.00359
P7 0.00169 -0.00013 -0.00243
P8 -0.00461 0.01774 0.00516
P9 -0.00898 -0.00174 0.00277
P10 -0.00419 0.00121 0.00227
P11 -0.00266 0.00282 0.00394
P12 -0.00381 0.00662 0.00472
O1 -0.01617 -0.00138 -0.00149
O2 -0.00093 0.00030 0.00237
O3 0.00183 -0.00058 0.00179
O4 -0.08587 -0.04417 0.00204
O5 0.01687 0.00265 0.00903
O6 -0.00126 -0.00066 0.00060
O7 0.00114 -0.00025 -0.00131
O8 -0.65312 -0.05050 0.00239
O9 -0.00821 0.00024 0.00894
O10 0.00197 0.00084 0.00515
O11 -0.00329 0.00288 -0.00307
O12 -0.28360 0.07014 0.28952
O13 -0.09479 0.03414 -0.04706
O14 -0.00170 0.00284 0.00318
O15 0.00206 0.00059 -0.00032
O16 0.00830 -0.01170 -0.00288
O17 0.00298 0.00358 -0.00146
O18 -0.00121 0.00012 0.00078
O19 -0.00080 -0.00119 -0.00024
O20 -0.00190 -0.00596 -0.00256
O21 0.00657 -0.00566 0.00794
O22 -0.00353 0.00337 0.00431
O23 -0.00066 -0.00036 -0.00040
O24 0.00502 -0.00312 -0.00397
O25 0.00318 -0.00275 0.00056
O26 0.00006 -0.00415 -0.00299
O27 -0.00028 -0.00030 -0.00004
O28 0.00310 0.00157 -0.00271
O29 0.00106 0.00692 0.00389
O30 0.00293 -0.00014 0.00007
O31 -0.00060 -0.00230 0.00040
O32 0.00106 -0.00067 -0.00132
O33 0.00204 0.00059 -0.00082
O34 0.00151 0.00224 -0.00005
O35 0.00141 -0.00210 -0.00237
O36 -0.00040 -0.00540 -0.00155

P4 moved by 0.00074 0.01498 0.00001
K1 -0.00094 0.00263 0.00444
K2 0.00117 -0.00393 -0.00058
K3 0.00141 0.00729 -0.00188
K4 0.00340 -0.00023 0.00392
Tl1 0.00262 -0.00782 -0.00798
Tl2 0.01067 0.01630 0.00800
Tl3 0.00313 0.01517 -0.00760
Tl4 -0.00207 0.00265 0.00384
Rb1 0.00354 -0.00812 -0.00103
Rb2 0.00024 0.00278 -0.00052
Rb3 -0.00072 0.00204 -0.00128
Rb4 -0.00082 -0.00299 -0.00810
P1 -0.04824 0.09014 0.12161
P2 -0.00059 -0.00115 0.00531
P3 -0.00010 0.00551 -0.00312
P4 -0.04593 -0.62264 -0.06987
P5 -0.08411 0.00403 -0.03091
P6 -0.00079 0.00286 -0.00275
P7 0.00161 0.00223 0.00023
P8 -0.00389 0.02261 0.00240
P9 -0.00661 0.01732 0.00331
P10 -0.00247 -0.00350 -0.00208
P11 0.00037 -0.00261 0.00034
P12 -0.01356 0.02326 -0.00952
O1 0.02880 -0.01725 -0.00103
O2 -0.00019 -0.00193 0.00053
O3 0.00373 -0.00279 0.00339
O4 0.06085 0.22281 0.02694
O5 0.01700 0.02173 0.00209
O6 0.00155 0.00089 -0.00147
O7 0.00000 0.00174 0.00029
O8 0.09754 0.09272 0.00397
O9 0.00866 0.00846 -0.03752
O10 0.00028 0.00146 -0.00236
O11 -0.00087 -0.00120 0.00063
O12 -0.05644 0.10488 0.08816
O13 -0.01625 0.12143 -0.08426
O14 -0.00088 -0.00123 0.00045
O15 0.00217 0.00071 0.00023
O16 0.01254 -0.01333 -0.00551
O17 -0.00108 -0.00649 0.00177
O18 0.00021 -0.00114 0.00136
O19 -0.00158 -0.00538 -0.00013
O20 0.00017 -0.01345 -0.00289
O21 0.01240 -0.00828 0.01273
O22 0.00197 -0.00391 0.00134
O23 -0.00110 -0.00212 -0.00222
O24 -0.00089 -0.00569 -0.00329
O25 0.00429 -0.00713 0.00275
O26 -0.00099 0.00006 0.00013
O27 -0.00112 0.00188 -0.00256
O28 0.00294 -0.01310 -0.00400
O29 -0.00159 -0.02695 -0.01465
O30 0.00283 0.00124 -0.00044
O31 -0.00147 -0.00307 -0.00077
O32 0.00203 -0.00269 0.00146
O33 0.00170 -0.00657 0.00084
O34 -0.00089 0.00357 0.00354
O35 -0.00024 0.00372 -0.00001
O36 0.00664 -0.00746 0.00431

P4 moved by -0.00074 -0.01498 -0.00001
K1 0.00174 -0.00172 -0.00394
K2 -0.00116 0.00402 0.00057
K3 -0.00019 -0.00785 0.00072
K4 -0.00276 0.00126 -0.00384
Tl1 -0.00183 0.00796 0.00826
Tl2 -0.01115 -0.01760 -0.00773
Tl3 -0.00320 -0.01676 0.00811
Tl4 0.00147 -0.00228 -0.00466
Rb1 -0.00289 0.00727 0.00200
Rb2 0.00014 -0.00248 0.00092
Rb3 0.00048 -0.00219 0.00132
Rb4 0.00092 0.00366 0.00728
P1 0.04997 -0.09118 -0.12347
P2 -0.00119 -0.00098 -0.00487
P3 0.00038 -0.00416 0.00110
P4 0.06272 0.65778 0.09410
P5 0.08176 -0.00315 0.03108
P6 -0.00110 -0.00444 0.00141
P7 0.00057 -0.00085 -0.00285
P8 0.00746 -0.02288 -0.00033
P9 0.00459 -0.01748 -0.00068
P10 -0.00074 0.00486 0.00092
P11 -0.00042 0.00595 -0.00017
P12 0.01654 -0.02152 0.00954
O1 -0.03221 0.01599 0.00075
O2 -0.00028 0.00168 0.00196
O3 0.00180 0.00093 -0.00029
O4 -0.06601 -0.24925 -0.03728
O5 -0.01605 -0.01982 -0.00086
O6 0.00251 -0.00027 0.00264
O7 -0.00076 -0.00194 0.00012
O8 -0.10634 -0.09569 -0.00619
O9 -0.01029 -0.00891 0.04112
O10 0.00047 -0.00060 0.00396
O11 -0.00050 0.00290 -0.00420
O12 0.05798 -0.10972 -0.09522
O13 0.00961 -0.12013 0.07796
O14 -0.00108 0.00301 0.00247
O15 0.00220 0.00011 0.00060
O16 -0.01221 0.01315 0.00464
O17 0.00199 0.00667 -0.00176
O18 0.00032 0.00226 -0.00033
O19 -0.00064 0.00132 -0.00071
O20 -0.00164 0.01378 0.00170
O21 -0.01145 0.00845 -0.01216
O22 -0.00163 0.00405 -0.00105
O23 -0.00025 0.00109 -0.00013
O24 -0.00005 0.00540 0.00143
O25 -0.00667 0.00856 -0.00501
O26 -0.00115 -0.00648 -0.00187
O27 0.00066 -0.00131 0.00138
O28 -0.00110 0.01524 0.00347
O29 0.00270 0.02946 0.01422
O30 0.00117 -0.00122 0.00066
O31 0.00033 -0.00244 0.00096
O32 -0.00567 0.00152 -0.00189
O33 -0.00055 0.00547 -0.00029
O34 -0.00001 -0.00131 0.00060
O35 -0.00050 -0.00354 -0.00004
O36 -0.00675 0.00631 -0.00611

P4 moved by 0.00147 0.00111 0.01489
K1 -0.00416 0.00872 0.00909
K2 0.00028 0.00078 0.00815
K3 -0.00031 -0.00421 0.00096
K4 0.00213 0.00352 0.00210
Tl1 -0.00995 -0.00194 0.00341
Tl2 0.00765 0.01393 -0.00504
Tl3 0.00018 0.00097 -0.00666
Tl4 -0.00110 0.00163 0.00508
Rb1 -0.00245 -0.00429 -0.00659
Rb2 0.00057 0.00009 0.00032
Rb3 0.00072 -0.00123 0.00311
Rb4 0.00546 -0.01163 0.01532
P1 -0.01339 0.06140 0.03399
P2 0.00594 0.00383 0.01197
P3 0.00009 0.00159 0.00942
P4 0.11594 -0.14596 -0.97598
P5 0.10810 -0.03349 0.03108
P6 0.00013 -0.00143 0.00252
P7 0.00212 -0.00105 0.00622
P8 -0.00039 -0.01119 -0.01831
P9 0.00090 -0.00103 -0.00138
P10 -0.00360 -0.00107 0.00877
P11 0.00127 0.00193 0.01241
P12 -0.00188 0.00490 -0.01618
O1 0.01196 -0.00805 0.00631
O2 -0.00059 -0.00538 -0.00464
O3 0.00134 -0.00029 -0.00173
O4 0.02011 0.07824 0.09249
O5 -0.02625 -0.00600 -0.00193
O6 -0.00233 -0.00260 -0.00648
O7 -0.00112 -0.00071 -0.00469
O8 0.05611 0.01322 0.09577
O9 0.00363 -0.01160 -0.00890
O10 0.00067 -0.00175 -0.00350
O11 0.00044 0.00241 -0.00752
O12 -0.27588 0.11026 0.51786
O13 0.03747 -0.08445 0.19521
O14 -0.00065 0.00112 -0.00158
O15 0.00013 0.00210 -0.00430
O16 -0.01815 0.01911 0.02314
O17 0.00005 0.00120 0.00413
O18 -0.00004 -0.00048 -0.00086
O19 -0.00157 -0.00276 -0.00314
O20 0.00041 0.00273 0.00810
O21 -0.01242 0.01065 -0.01504
O22 0.00141 -0.00163 -0.00079
O23 -0.00088 0.00110 -0.00515
O24 -0.00456 -0.00009 0.00705
O25 -0.00120 0.00243 0.00167
O26 0.00023 -0.00434 -0.00652
O27 -0.00356 0.00167 -0.00639
O28 0.00043 0.00023 0.00380
O29 -0.00174 -0.00763 -0.00072
O30 0.00200 0.00142 -0.00417
O31 -0.00083 -0.00235 -0.00463
O32 -0.00108 -0.00019 0.00425
O33 0.00017 -0.00109 0.00043
O34 0.00285 0.00529 -0.00190
O35 -0.00050 0.00116 -0.00660
O36 -0.00027 0.00225 0.00715

P4 moved by -0.00147 -0.00111 -0.01489
K1 0.00492 -0.00774 -0.00862
K2 -0.00028 -0.00070 -0.00819
K3 0.00154 0.00367 -0.00208
K4 -0.00151 -0.00252 -0.00199
Tl1 0.01092 0.00219 -0.00325
Tl2 -0.00834 -0.01535 0.00512
Tl3 -0.00024 -0.00253 0.00714
Tl4 0.00050 -0.00128 -0.00589
Rb1 0.00316 0.00340 0.00753
Rb2 -0.00018 0.00019 0.00005
Rb3 -0.00097 0.00109 -0.00308
Rb4 -0.00533 0.01205 -0.01597
P1 0.01555 -0.06170 -0.03428
P2 -0.00761 -0.00589 -0.01156
P3 0.00017 -0.00018 -0.01149
P4 -0.06964 0.12899 0.96062
P5 -0.11140 0.03529 -0.03100
P6 -0.00201 -0.00019 -0.00400
P7 0.00005 0.00236 -0.00883
P8 0.00427 0.01103 0.02054
P9 -0.00291 0.00091 0.00411
P10 0.00040 0.00239 -0.00994
P11 -0.00131 0.00142 -0.01225
P12 0.00469 -0.00299 0.01614
O1 -0.01517 0.00662 -0.00673
O2 0.00011 0.00510 0.00713
O3 0.00420 -0.00159 0.00488
O4 -0.01893 -0.07838 -0.09238
O5 0.02732 0.00800 0.00312
O6 0.00632 0.00316 0.00762
O7 0.00036 0.00050 0.00512
O8 -0.06648 -0.01412 -0.09855
O9 -0.00525 0.01133 0.01220
O10 0.00005 0.00255 0.00514
O11 -0.00181 -0.00076 0.00399
O12 0.24719 -0.10206 -0.48821
O13 -0.04821 0.09498 -0.20920
O14 -0.00131 0.00071 0.00453
O15 0.00423 -0.00126 0.00513
O16 0.01857 -0.01956 -0.02416
O17 0.00087 -0.00105 -0.00417
O18 0.00057 0.00161 0.00192
O19 -0.00065 -0.00132 0.00231
O20 -0.00201 -0.00234 -0.00934
O21 0.01343 -0.01064 0.01554
O22 -0.00109 0.00178 0.00117
O23 -0.00046 -0.00211 0.00278
O24 0.00361 -0.00021 -0.00893
O25 -0.00122 -0.00102 -0.00398
O26 -0.00237 -0.00206 0.00480
O27 0.00309 -0.00110 0.00522
O28 0.00142 0.00186 -0.00438
O29 0.00279 0.01034 0.00030
O30 0.00197 -0.00138 0.00439
O31 -0.00031 -0.00312 0.00479
O32 -0.00251 -0.00097 -0.00468
O33 0.00098 0.00000 0.00006
O34 -0.00374 -0.00298 0.00606
O35 -0.00024 -0.00096 0.00657
O36 0.00025 -0.00345 -0.00887

P5 moved by 0.01500 -0.00003 0.00002
K1 -0.00151 0.00240 0.00042
K2 -0.00264 -0.00180 -0.00399
K3 0.00114 0.00601 -0.00298
K4 0.00020 0.00554 0.00162
Tl1 0.03643 -0.00091 0.00137
Tl2 0.00655 0.00465 0.00183
Tl3 -0.00158 -0.00345 0.00056
Tl4 0.00075 -0.00045 -0.00068
Rb1 0.00125 0.00349 -0.00779
Rb2 0.00072 -0.00042 -0.00039
Rb3 0.00028 -0.00112 0.00225
Rb4 0.00102 -0.00115 0.00179
P1 0.00779 -0.01894 -0.01513
P2 0.00148 -0.00096 0.00121
P3 0.00001 0.00121 -0.00103
P4 0.06700 -0.08573 0.11269
P5 -0.72245 -0.21656 -0.00619
P6 -0.00157 -0.00100 -0.00015
P7 0.00063 0.00044 0.00011
P8 -0.02675 -0.06075 -0.01370
P9 0.00994 -0.00676 0.00359
P10 -0.00175 0.00113 0.00046
P11 0.00062 0.00081 0.00441
P12 0.00846 -0.00475 0.00050
O1 -0.00814 0.00344 -0.00110
O2 -0.00068 -0.00034 0.00129
O3 0.00276 -0.00086 0.00117
O4 -0.00061 0.03859 0.00228
O5 0.21798 0.26241 0.00545
O6 0.00064 -0.00023 -0.00023
O7 -0.00031 0.00022 -0.00094
O8 -0.03474 0.00618 -0.01338
O9 -0.00376 0.00548 0.00801
O10 -0.00083 0.00051 0.00091
O11 -0.00138 0.00162 -0.00248
O12 0.00589 0.00688 -0.03723
O13 0.25025 -0.00126 0.04695
O14 -0.00071 0.00098 0.00090
O15 0.00200 0.00045 -0.00007
O16 0.10460 -0.01483 -0.05644
O17 -0.00541 0.00159 -0.00003
O18 0.00071 0.00064 0.00051
O19 -0.00116 -0.00205 -0.00036
O20 0.01994 0.00673 -0.00208
O21 0.08642 0.02745 -0.03256
O22 0.00047 -0.00017 -0.00051
O23 -0.00010 -0.00057 -0.00188
O24 -0.00435 0.01291 0.01048
O25 -0.00614 0.01410 -0.00602
O26 -0.00070 -0.00371 -0.00230
O27 -0.00153 0.00089 -0.00178
O28 -0.00151 0.00438 0.00159
O29 0.00260 0.00691 0.00205
O30 0.00165 -0.00001 0.00000
O31 -0.00018 -0.00252 -0.00069
O32 -0.00455 -0.00097 0.00091
O33 -0.00148 0.00077 -0.00163
O34 0.00059 0.00142 0.00182
O35 -0.00194 0.00036 -0.00278
O36 -0.00230 0.00170 -0.00061

P5 moved by -0.01500 0.00003 -0.00002
K1 0.00229 -0.00143 0.00004
K2 0.00258 0.00186 0.00399
K3 0.00006 -0.00648 0.00183
K4 0.00044 -0.00451 -0.00152
Tl1 -0.03575 0.00109 -0.00123
Tl2 -0.00713 -0.00604 -0.00165
Tl3 0.00149 0.00182 -0.00003
Tl4 -0.00136 0.00081 -0.00014
Rb1 -0.00058 -0.00437 0.00876
Rb2 -0.00033 0.00070 0.00076
Rb3 -0.00050 0.00099 -0.00222
Rb4 -0.00092 0.00175 -0.00262
P1 -0.00570 0.01924 0.01416
P2 -0.00324 -0.00115 -0.00084
P3 0.00026 0.00022 -0.00112
P4 -0.06211 0.08707 -0.10878
P5 0.69273 0.23691 -0.01422
P6 -0.00032 -0.00059 -0.00129
P7 0.00157 0.00092 -0.00271
P8 0.03025 0.06007 0.01578
P9 -0.01176 0.00669 -0.00085
P10 -0.00146 0.00019 -0.00161
P11 -0.00065 0.00255 -0.00431
P12 -0.00555 0.00653 -0.00045
O1 0.00477 -0.00475 0.00075
O2 0.00020 0.00008 0.00124
O3 0.00281 -0.00103 0.00199
O4 0.00263 -0.03570 -0.00245
O5 -0.21809 -0.27381 -0.00436
O6 0.00340 0.00083 0.00139
O7 -0.00048 -0.00043 0.00137
O8 0.02986 -0.00668 0.01166
O9 0.00223 -0.00586 -0.00461
O10 0.00158 0.00032 0.00074
O11 0.00005 0.00000 -0.00098
O12 -0.00577 -0.00878 0.03258
O13 -0.22539 -0.00441 -0.03469
O14 -0.00124 0.00082 0.00203
O15 0.00235 0.00038 0.00089
O16 -0.10454 0.01665 0.05890
O17 0.00629 -0.00152 -0.00003
O18 -0.00018 0.00048 0.00054
O19 -0.00107 -0.00204 -0.00045
O20 -0.02135 -0.00638 0.00083
O21 -0.08622 -0.03100 0.03835
O22 -0.00015 0.00032 0.00086
O23 -0.00124 -0.00045 -0.00048
O24 0.00336 -0.01295 -0.01212
O25 0.00363 -0.01254 0.00366
O26 -0.00143 -0.00269 0.00059
O27 0.00108 -0.00033 0.00064
O28 0.00333 -0.00226 -0.00218
O29 -0.00150 -0.00398 -0.00224
O30 0.00235 0.00004 0.00022
O31 -0.00096 -0.00298 0.00086
O32 0.00092 -0.00018 -0.00133
O33 0.00259 -0.00188 0.00214
O34 -0.00149 0.00089 0.00232
O35 0.00115 -0.00014 0.00279
O36 0.00226 -0.00288 -0.00117

P5 moved by 0.00074 0.01498 0.00001
K1 0.00116 -0.00186 0.00254
K2 -0.00155 -0.00642 0.00818
K3 0.00816 0.00962 -0.00433
K4 0.00278 0.01556 0.00399
Tl1 0.01553 -0.01611 0.00709
Tl2 -0.00229 -0.00442 0.00216
Tl3 0.00049 0.00712 -0.00025
Tl4 -0.00066 0.00429 0.00097
Rb1 0.00380 -0.00296 -0.01125
Rb2 -0.00035 0.00223 0.00088
Rb3 -0.00443 0.00325 -0.00639
Rb4 0.00008 0.00071 -0.00142
P1 -0.00809 0.01997 -0.00364
P2 -0.00054 -0.00485 0.00297
P3 0.00126 -0.00009 -0.00253
P4 -0.02581 0.00207 -0.02486
P5 -0.24696 -1.16529 0.24877
P6 0.00005 0.00233 -0.00026
P7 0.00081 0.00655 -0.00121
P8 -0.00199 0.08938 0.05713
P9 -0.02198 0.01751 -0.00217
P10 -0.00170 0.00268 -0.00156
P11 -0.00104 -0.00629 0.00971
P12 0.00397 0.01625 -0.00407
O1 0.00198 -0.00704 0.00421
O2 -0.00036 0.00177 0.00197
O3 0.00139 -0.00102 0.00162
O4 0.00888 0.00152 0.00267
O5 0.25307 0.58100 0.00030
O6 0.00185 0.00158 -0.00015
O7 0.00169 0.00456 -0.00065
O8 -0.00109 0.00139 0.00124
O9 0.00632 -0.00837 0.00096
O10 0.00034 0.00312 -0.00039
O11 -0.00561 0.00495 -0.00292
O12 -0.00097 0.00479 0.00481
O13 -0.00347 0.07097 -0.00987
O14 -0.00092 -0.00197 0.00032
O15 0.00313 -0.00119 0.00117
O16 -0.03249 0.11469 0.06473
O17 0.00684 -0.00064 0.00171
O18 -0.00067 -0.00050 0.00072
O19 -0.00041 -0.00317 -0.00028
O20 -0.01312 -0.01539 -0.01082
O21 0.03800 0.32979 -0.32354
O22 0.00013 -0.00115 -0.00008
O23 -0.00067 -0.00462 -0.00035
O24 0.00546 -0.01081 -0.01258
O25 0.01184 -0.01510 0.00236
O26 -0.00064 -0.00287 -0.00268
O27 -0.00188 0.00290 -0.00406
O28 0.00341 -0.00920 -0.00404
O29 0.00015 -0.00733 0.00165
O30 0.00210 -0.00071 0.00012
O31 -0.00081 -0.00526 -0.00067
O32 -0.00352 -0.00731 0.00245
O33 0.00302 -0.00729 0.00368
O34 0.00023 -0.00059 0.00263
O35 -0.00263 0.00113 -0.00756
O36 -0.00125 -0.00387 0.00085

P5 moved by -0.00074 -0.01498 -0.00001
K1 -0.00037 0.00280 -0.00207
K2 0.00160 0.00652 -0.00826
K3 -0.00678 -0.01006 0.00312
K4 -0.00222 -0.01458 -0.00394
Tl1 -0.01439 0.01632 -0.00683
Tl2 0.00172 0.00297 -0.00199
Tl3 -0.00055 -0.00873 0.00081
Tl4 0.00006 -0.00389 -0.00180
Rb1 -0.00322 0.00213 0.01226
Rb2 0.00073 -0.00194 -0.00049
Rb3 0.00414 -0.00341 0.00635
Rb4 0.00001 -0.00009 0.00057
P1 0.01034 -0.01959 0.00267
P2 -0.00122 0.00274 -0.00253
P3 -0.00098 0.00143 0.00049
P4 0.02957 0.00035 0.02802
P5 0.28238 1.20765 -0.23111
P6 -0.00192 -0.00395 -0.00115
P7 0.00138 -0.00516 -0.00146
P8 0.00523 -0.08941 -0.05373
P9 0.01972 -0.01763 0.00484
P10 -0.00152 -0.00131 0.00042
P11 0.00099 0.00968 -0.00950
P12 -0.00116 -0.01437 0.00409
O1 -0.00536 0.00567 -0.00453
O2 -0.00011 -0.00202 0.00053
O3 0.00413 -0.00083 0.00149
O4 -0.00692 0.00103 -0.00289
O5 -0.28578 -0.63175 -0.00051
O6 0.00219 -0.00098 0.00131
O7 -0.00246 -0.00477 0.00103
O8 -0.00401 -0.00186 -0.00302
O9 -0.00807 0.00783 0.00248
O10 0.00042 -0.00229 0.00201
O11 0.00422 -0.00321 -0.00065
O12 0.00107 -0.00684 -0.00910
O13 -0.00226 -0.07232 0.00955
O14 -0.00104 0.00379 0.00263
O15 0.00125 0.00200 -0.00033
O16 0.02972 -0.11241 -0.06047
O17 -0.00587 0.00087 -0.00175
O18 0.00119 0.00163 0.00034
O19 -0.00180 -0.00088 -0.00056
O20 0.01166 0.01578 0.00938
O21 -0.03568 -0.32207 0.30308
O22 0.00019 0.00131 0.00042
O23 -0.00067 0.00356 -0.00195
O24 -0.00636 0.01078 0.01083
O25 -0.01413 0.01655 -0.00476
O26 -0.00149 -0.00357 0.00092
O27 0.00142 -0.00234 0.00288
O28 -0.00152 0.01130 0.00345
O29 0.00088 0.01018 -0.00183
O30 0.00190 0.00073 0.00010
O31 -0.00034 -0.00026 0.00086
O32 -0.00005 0.00616 -0.00290
O33 -0.00183 0.00618 -0.00315
O34 -0.00113 0.00287 0.00149
O35 0.00189 -0.00098 0.00750
O36 0.00123 0.00266 -0.00264

P5 moved by 0.00147 0.00111 0.01489
K1 0.00081 0.00089 0.00822
K2 -0.00735 0.01006 0.01641
K3 -0.00429 -0.00693 -0.00809
K4 0.00128 0.00556 -0.00144
Tl1 0.01561 0.00026 -0.00980
Tl2 -0.00098 0.00169 0.00390
Tl3 0.00072 0.00291 0.00180
Tl4 -0.00075 0.00053 -0.00042
Rb1 -0.00535 -0.01014 0.00589
Rb2 -0.00026 0.00128 0.00378
Rb3 0.00617 -0.00846 0.00798
Rb4 0.00060 -0.00051 0.00328
P1 0.00263 -0.00197 -0.02160
P2 -0.00218 0.00130 0.01360
P3 -0.00085 -0.00295 0.01257
P4 0.05436 -0.04062 0.03852
P5 -0.08263 0.10849 -0.94527
P6 -0.00070 -0.00260 0.01152
P7 0.00225 0.00074 0.00473
P8 0.01043 0.11225 0.02939
P9 -0.01331 0.00311 -0.01428
P10 -0.00130 0.00268 0.00799
P11 0.00549 0.01011 0.00822
P12 0.00149 0.00394 -0.00398
O1 -0.00112 -0.00192 0.00463
O2 0.00052 -0.00324 -0.00543
O3 0.00103 0.00188 -0.00527
O4 0.00014 0.01872 0.00850
O5 0.04487 0.07364 0.09885
O6 0.00238 -0.00006 -0.00528
O7 -0.00488 -0.00436 -0.00628
O8 -0.01333 0.00162 0.00017
O9 0.00025 -0.00523 0.01135
O10 0.00271 0.00032 -0.00676
O11 0.00459 0.00442 -0.00882
O12 -0.00917 0.00688 -0.01225
O13 0.08831 -0.00940 0.09910
O14 -0.00086 -0.00044 -0.00244
O15 0.00043 0.00119 -0.00323
O16 -0.07122 0.06628 0.18990
O17 0.00395 -0.00001 0.00787
O18 -0.00009 0.00060 -0.00444
O19 -0.00153 0.00051 -0.00385
O20 -0.01669 -0.02311 -0.00189
O21 -0.02468 -0.26652 0.48296
O22 0.00188 -0.00083 -0.00640
O23 -0.00046 0.00203 -0.00330
O24 0.00382 -0.01548 -0.01585
O25 0.01016 -0.02265 0.01999
O26 -0.00091 -0.00766 -0.00610
O27 -0.00290 0.00045 -0.00598
O28 0.00203 -0.00066 0.00218
O29 0.00080 0.00196 0.00519
O30 0.00159 -0.00049 -0.00261
O31 -0.00048 -0.00433 -0.00243
O32 -0.00182 -0.00204 0.00217
O33 0.00171 -0.00263 0.00786
O34 0.00098 0.00075 -0.00309
O35 -0.00275 -0.00154 -0.00189
O36 -0.00115 -0.00030 -0.00006

P5 moved by -0.00147 -0.00111 -0.01489
K1 -0.00002 0.00009 -0.00773
K2 0.00752 -0.01011 -0.01666
K3 0.00550 0.00634 0.00698
K4 -0.00066 -0.00459 0.00155
Tl1 -0.01475 0.00003 0.01012
Tl2 0.00039 -0.00308 -0.00377
Tl3 -0.00079 -0.00453 -0.00128
Tl4 0.00015 -0.00017 -0.00038
Rb1 0.00585 0.00915 -0.00481
Rb2 0.00064 -0.00099 -0.00340
Rb3 -0.00642 0.00838 -0.00795
Rb4 -0.00050 0.00110 -0.00413
P1 -0.00059 0.00247 0.02069
P2 0.00045 -0.00336 -0.01320
P3 0.00112 0.00437 -0.01460
P4 -0.05002 0.04199 -0.03597
P5 0.07734 -0.15159 0.96320
P6 -0.00117 0.00101 -0.01295
P7 -0.00006 0.00057 -0.00731
P8 -0.00712 -0.11156 -0.02693
P9 0.01127 -0.00333 0.01693
P10 -0.00193 -0.00139 -0.00913
P11 -0.00561 -0.00685 -0.00808
P12 0.00133 -0.00212 0.00396
O1 -0.00220 0.00056 -0.00495
O2 -0.00099 0.00295 0.00790
O3 0.00450 -0.00376 0.00841
O4 0.00195 -0.01615 -0.00857
O5 -0.04162 -0.06735 -0.09637
O6 0.00164 0.00065 0.00646
O7 0.00418 0.00419 0.00675
O8 0.00827 -0.00203 -0.00185
O9 -0.00186 0.00470 -0.00801
O10 -0.00194 0.00049 0.00839
O11 -0.00598 -0.00278 0.00526
O12 0.00910 -0.00874 0.00791
O13 -0.08729 0.00752 -0.09824
O14 -0.00110 0.00226 0.00537
O15 0.00392 -0.00034 0.00404
O16 0.06343 -0.05662 -0.17834
O17 -0.00303 0.00019 -0.00788
O18 0.00061 0.00051 0.00550
O19 -0.00070 -0.00459 0.00300
O20 0.01510 0.02338 0.00072
O21 0.02974 0.29641 -0.51422
O22 -0.00156 0.00098 0.00676
O23 -0.00089 -0.00303 0.00091
O24 -0.00471 0.01532 0.01421
O25 -0.01252 0.02403 -0.02225
O26 -0.00121 0.00129 0.00438
O27 0.00246 0.00012 0.00482
O28 -0.00018 0.00280 -0.00273
O29 0.00026 0.00091 -0.00538
O30 0.00242 0.00054 0.00282
O31 -0.00066 -0.00112 0.00260
O32 -0.00177 0.00090 -0.00258
O33 -0.00055 0.00155 -0.00735
O34 -0.00188 0.00157 0.00722
O35 0.00204 0.00176 0.00184
O36 0.00113 -0.00089 -0.00170

P6 moved by 0.01500 -0.00003 0.00002
K1 -0.00105 0.01352 0.00539
K2 -0.00149 -0.00134 0.00030
K3 -0.00003 0.00032 0.00109
K4 0.00016 0.00045 -0.00038
Tl1 0.00162 -0.00058 0.00017
Tl2 0.00331 -0.00635 -0.00679
Tl3 -0.00917 0.00064 0.00276
Tl4 0.00171 0.00219 -0.00004
Rb1 0.00120 -0.00044 0.00140
Rb2 0.02758 -0.00209 0.00212
Rb3 0.00402 0.00245 -0.01448
Rb4 -0.00061 0.00234 -0.00078
P1 0.00026 -0.00031 -0.00049
P2 0.00463 -0.01492 -0.00214
P3 0.06116 -0.03152 0.04402
P4 -0.00134 0.00115 0.00294
P5 -0.00195 0.00150 0.00049
P6 -1.23864 -0.03552 0.20941
P7 -0.02024 -0.00481 0.00450
P8 -0.00187 0.00055 0.00800
P9 0.00194 0.00072 -0.00019
P10 0.00536 -0.00909 -0.00352
P11 0.00746 0.00424 -0.00177
P12 0.00231 0.00040 -0.00078
O1 -0.00123 -0.00075 0.00047
O2 -0.00809 0.00964 0.00339
O3 0.09834 -0.03604 0.04966
O4 0.00157 0.00106 -0.00046
O5 0.00026 0.00067 0.00045
O6 0.00263 0.00483 0.00165
O7 -0.00305 -0.00454 0.00280
O8 -0.00101 0.00152 -0.00068
O9 -0.00065 -0.00019 0.00143
O10 -0.00334 0.00218 0.00206
O11 -0.00554 0.00570 -0.00770
O12 0.00185 -0.00182 -0.00403
O13 -0.00084 -0.00103 0.00028
O14 0.08556 0.04745 0.00542
O15 0.01392 0.00403 0.00200
O16 0.00063 -0.00150 -0.00203
O17 -0.00102 -0.00097 0.00173
O18 0.68576 0.10027 0.01328
O19 -0.01669 -0.00364 -0.00753
O20 0.00145 0.00044 -0.00145
O21 0.00205 -0.00076 0.00077
O22 0.31379 -0.05274 -0.29926
O23 0.00570 -0.00033 -0.00463
O24 -0.00303 -0.00164 -0.00751
O25 -0.00165 0.00135 -0.00274
O26 -0.00270 -0.00173 0.00062
O27 -0.00433 0.00312 -0.00226
O28 0.00034 0.00131 0.00063
O29 0.00061 0.00188 -0.00063
O30 -0.00155 0.00085 0.00121
O31 -0.00062 -0.00554 -0.00285
O32 -0.00106 -0.00077 -0.00001
O33 -0.00062 -0.00021 0.00148
O34 -0.00096 0.00680 0.00120
O35 -0.00221 -0.00137 0.00172
O36 -0.00058 -0.00103 0.00026

P6 moved by -0.01500 0.00003 -0.00002
K1 0.00188 -0.01261 -0.00494
K2 0.00150 0.00142 -0.00033
K3 0.00124 -0.00087 -0.00222
K4 0.00048 0.00057 0.00048
Tl1 -0.00077 0.00078 0.00000
Tl2 -0.00396 0.00497 0.00695
Tl3 0.00912 -0.00235 -0.00206
Tl4 -0.00233 -0.00176 -0.00073
Rb1 -0.00057 -0.00044 -0.00043
Rb2 -0.02703 0.00239 -0.00184
Rb3 -0.00425 -0.00262 0.01460
Rb4 0.00068 -0.00173 -0.00007
P1 0.00180 0.00075 -0.00046
P2 -0.00645 0.01266 0.00250
P3 -0.06123 0.03219 -0.04529
P4 0.00496 0.00055 0.00019
P5 -0.00071 -0.00052 0.00000
P6 1.30580 0.05546 -0.18946
P7 0.02283 0.00599 -0.00717
P8 0.00573 -0.00070 -0.00583
P9 -0.00396 -0.00089 0.00290
P10 -0.00855 0.01051 0.00233
P11 -0.00752 -0.00091 0.00195
P12 0.00055 0.00143 0.00073
O1 -0.00210 -0.00061 -0.00078
O2 0.00773 -0.00981 -0.00096
O3 -0.09318 0.03284 -0.04503
O4 0.00051 0.00166 0.00029
O5 0.00071 0.00138 0.00076
O6 0.00147 -0.00423 -0.00048
O7 0.00228 0.00436 -0.00237
O8 -0.00425 -0.00188 -0.00125
O9 -0.00095 -0.00034 0.00197
O10 0.00411 -0.00133 -0.00041
O11 0.00441 -0.00406 0.00430
O12 -0.00170 -0.00014 -0.00042
O13 -0.00248 -0.00043 0.00030
O14 -0.08873 -0.04678 -0.00308
O15 -0.00965 -0.00325 -0.00121
O16 -0.00026 0.00115 0.00105
O17 0.00194 0.00115 -0.00178
O18 -0.76004 -0.11396 -0.01564
O19 0.01456 -0.00023 0.00646
O20 -0.00307 -0.00008 0.00022
O21 -0.00087 0.00073 -0.00002
O22 -0.30652 0.04929 0.27989
O23 -0.00712 -0.00068 0.00239
O24 0.00207 0.00135 0.00566
O25 -0.00078 0.00008 0.00044
O26 0.00055 -0.00470 -0.00235
O27 0.00388 -0.00253 0.00110
O28 0.00151 0.00081 -0.00120
O29 0.00047 0.00100 0.00041
O30 0.00553 -0.00086 -0.00099
O31 -0.00052 0.00023 0.00313
O32 -0.00256 -0.00037 -0.00042
O33 0.00176 -0.00088 -0.00100
O34 0.00002 -0.00451 0.00296
O35 0.00146 0.00156 -0.00177
O36 0.00058 -0.00017 -0.00199

P6 moved by 0.00074 0.01498 0.00001
K1 0.00867 0.01434 0.00665
K2 0.00096 0.00823 -0.00162
K3 0.00194 -0.00474 -0.00120
K4 -0.00076 0.00255 0.00351
Tl1 -0.00065 0.00326 -0.00179
Tl2 -0.00152 0.00120 0.00489
Tl3 0.00032 -0.00665 -0.00376
Tl4 0.00492 -0.00112 0.00515
Rb1 0.00001 0.00173 -0.00054
Rb2 0.00352 -0.00717 -0.00072
Rb3 0.00207 -0.00626 -0.00587
Rb4 0.00328 0.01087 -0.00676
P1 0.00158 0.00275 0.00238
P2 -0.00977 0.02129 0.00248
P3 -0.08785 0.00524 -0.03188
P4 0.00268 0.00446 0.00062
P5 -0.00156 0.00370 -0.00178
P6 -0.11440 -0.65166 -0.07637
P7 -0.05569 0.09246 0.11290
P8 0.00122 -0.00099 0.00639
P9 -0.00132 -0.00538 0.00418
P10 -0.01663 0.02304 -0.01231
P11 -0.00630 0.02038 0.00192
P12 0.00161 -0.00165 -0.00033
O1 -0.00224 -0.00077 -0.00066
O2 0.01270 -0.01334 -0.00390
O3 -0.00340 0.11960 -0.07250
O4 0.00116 -0.00081 -0.00160
O5 0.00077 -0.00109 0.00097
O6 0.00589 -0.01126 -0.00064
O7 -0.00229 -0.00832 0.00190
O8 -0.00327 -0.00184 -0.00033
O9 -0.00136 -0.00257 0.00014
O10 0.00259 -0.00450 -0.00239
O11 0.01274 -0.00871 0.01270
O12 0.00031 -0.00379 -0.00189
O13 -0.00088 -0.00203 0.00148
O14 0.06015 0.24603 0.04700
O15 0.03408 -0.01650 0.00224
O16 0.00037 -0.00092 -0.00072
O17 0.00130 0.00244 -0.00092
O18 0.14329 0.11528 0.01082
O19 0.01671 0.01993 0.00151
O20 -0.00063 0.00186 -0.00206
O21 0.00020 -0.00131 0.00268
O22 -0.03695 0.09531 0.05662
O23 0.00845 0.00523 -0.03817
O24 -0.00039 0.00045 -0.00419
O25 -0.00236 0.00269 -0.00376
O26 0.00112 -0.01698 -0.00496
O27 0.00578 -0.00774 0.00354
O28 0.00095 0.00338 -0.00049
O29 -0.00023 0.00041 -0.00193
O30 0.00606 -0.00236 0.00179
O31 -0.00289 -0.03108 -0.01532
O32 -0.00210 0.00009 -0.00046
O33 0.00105 0.00344 -0.00243
O34 0.00640 -0.00440 0.00894
O35 0.00093 -0.00729 0.00051
O36 -0.00029 0.00158 0.00032

P6 moved by -0.00074 -0.01498 -0.00001
K1 -0.00805 -0.01359 -0.00632
K2 -0.00093 -0.00817 0.00164
K3 -0.00070 0.00417 0.00006
K4 0.00138 -0.00152 -0.00340
Tl1 0.00149 -0.00304 0.00194
Tl2 0.00091 -0.00253 -0.00473
Tl3 -0.00036 0.00493 0.00441
Tl4 -0.00556 0.00147 -0.00595
Rb1 0.00062 -0.00262 0.00149
Rb2 -0.00314 0.00744 0.00110
Rb3 -0.00228 0.00617 0.00587
Rb4 -0.00316 -0.01023 0.00589
P1 0.00050 -0.00232 -0.00335
P2 0.00825 -0.02329 -0.00202
P3 0.08787 -0.00378 0.03013
P4 0.00096 -0.00277 0.00245
P5 -0.00111 -0.00271 0.00224
P6 0.10352 0.61869 0.05117
P7 0.05819 -0.08969 -0.11466
P8 0.00260 0.00086 -0.00421
P9 -0.00070 0.00523 -0.00147
P10 0.01328 -0.02163 0.01113
P11 0.00622 -0.01706 -0.00170
P12 0.00123 0.00346 0.00035
O1 -0.00110 -0.00058 0.00034
O2 -0.01313 0.01294 0.00630
O3 0.01237 -0.12478 0.08272
O4 0.00091 0.00354 0.00145
O5 0.00021 0.00313 0.00024
O6 -0.00200 0.01193 0.00179
O7 0.00156 0.00813 -0.00151
O8 -0.00199 0.00148 -0.00157
O9 -0.00024 0.00205 0.00326
O10 -0.00186 0.00530 0.00403
O11 -0.01388 0.01018 -0.01603
O12 -0.00017 0.00183 -0.00252
O13 -0.00243 0.00056 -0.00087
O14 -0.05618 -0.21617 -0.03275
O15 -0.02962 0.01722 -0.00144
O16 0.00001 0.00057 -0.00026
O17 -0.00038 -0.00227 0.00089
O18 -0.14088 -0.11104 -0.00951
O19 -0.01890 -0.02388 -0.00236
O20 -0.00097 -0.00149 0.00085
O21 0.00098 0.00126 -0.00192
O22 0.03471 -0.09309 -0.05238
O23 -0.00978 -0.00634 0.03567
O24 -0.00055 -0.00078 0.00231
O25 -0.00006 -0.00127 0.00146
O26 -0.00324 0.01056 0.00320
O27 -0.00626 0.00830 -0.00473
O28 0.00091 -0.00126 -0.00008
O29 0.00131 0.00248 0.00172
O30 -0.00202 0.00241 -0.00158
O31 0.00168 0.02594 0.01570
O32 -0.00151 -0.00122 0.00002
O33 0.00010 -0.00453 0.00293
O34 -0.00721 0.00667 -0.00476
O35 -0.00167 0.00750 -0.00058
O36 0.00028 -0.00274 -0.00209

P6 moved by 0.00147 0.00111 0.01489
K1 0.00504 0.01070 -0.00433
K2 -0.00057 -0.00368 0.00234
K3 0.00139 0.00050 0.00850
K4 0.00003 0.00116 0.00484
Tl1 0.00157 -0.00144 0.00611
Tl2 -0.00689 0.01205 0.01216
Tl3 0.00888 -0.01518 0.02411
Tl4 0.00273 0.00476 0.00357
Rb1 0.00042 -0.00116 -0.00022
Rb2 -0.00169 -0.00290 -0.00642
Rb3 -0.00942 -0.00273 0.00583
Rb4 0.00049 -0.00038 -0.00651
P1 0.00046 -0.00525 0.00973
P2 -0.00186 -0.01297 -0.01646
P3 0.11183 -0.03417 0.02932
P4 0.00443 -0.00104 0.00479
P5 -0.00086 0.00121 0.01227
P6 0.04965 -0.11741 -0.92542
P7 -0.01973 0.06305 0.03695
P8 0.00794 0.00522 0.01293
P9 -0.00086 -0.00097 0.01495
P10 -0.00491 0.00349 -0.02023
P11 0.00051 0.00021 -0.00214
P12 0.00198 0.00067 0.01010
O1 -0.00438 0.00158 -0.00566
O2 -0.01859 0.01828 0.02258
O3 0.04111 -0.09057 0.19631
O4 0.00147 0.00288 -0.00394
O5 -0.00065 0.00102 -0.00265
O6 0.00309 0.00284 0.00862
O7 0.00013 0.00120 0.00215
O8 -0.00354 -0.00310 -0.00421
O9 -0.00033 0.00238 -0.00457
O10 -0.00183 0.00145 0.00953
O11 -0.01436 0.01211 -0.01883
O12 0.00025 -0.00219 -0.00276
O13 -0.00388 0.00037 -0.00389
O14 0.02086 0.08597 0.09561
O15 0.01784 -0.00734 0.00818
O16 0.00014 -0.00535 -0.00690
O17 0.00050 0.00057 -0.00696
O18 0.09647 0.02673 0.10096
O19 -0.02829 -0.00970 -0.00184
O20 -0.00430 -0.00294 -0.00650
O21 0.00160 0.00217 -0.00653
O22 -0.25291 0.07145 0.45120
O23 0.00329 -0.01168 -0.01252
O24 -0.00022 -0.00208 -0.00508
O25 -0.00446 0.00192 -0.00710
O26 -0.00100 -0.00257 0.00320
O27 -0.00015 0.00184 0.00223
O28 0.00191 -0.00112 -0.00631
O29 0.00256 0.00382 -0.00881
O30 0.00273 0.00080 0.00543
O31 -0.00295 -0.01273 -0.00278
O32 -0.00498 0.00083 -0.00404
O33 0.00097 0.00161 -0.00754
O34 -0.00130 0.00432 0.01215
O35 -0.00054 -0.00141 -0.00044
O36 0.00318 0.00288 -0.00506

P6 moved by -0.00147 -0.00111 -0.01489
K1 -0.00425 -0.00981 0.00486
K2 0.00058 0.00373 -0.00238
K3 -0.00014 -0.00106 -0.00961
K4 0.00059 -0.00013 -0.00475
Tl1 -0.00072 0.00164 -0.00595
Tl2 0.00629 -0.01340 -0.01188
Tl3 -0.00896 0.01370 -0.02372
Tl4 -0.00334 -0.00436 -0.00442
Rb1 0.00020 0.00028 0.00120
Rb2 0.00200 0.00321 0.00684
Rb3 0.00903 0.00253 -0.00571
Rb4 -0.00040 0.00095 0.00570
P1 0.00168 0.00579 -0.01071
P2 0.00005 0.01086 0.01684
P3 -0.11097 0.03478 -0.03106
P4 -0.00078 0.00279 -0.00162
P5 -0.00180 -0.00025 -0.01178
P6 -0.09291 0.12920 0.93917
P7 0.02187 -0.06097 -0.04023
P8 -0.00420 -0.00542 -0.01076
P9 -0.00119 0.00080 -0.01225
P10 0.00172 -0.00224 0.01913
P11 -0.00057 0.00311 0.00227
P12 0.00084 0.00115 -0.01007
O1 0.00105 -0.00294 0.00534
O2 0.01810 -0.01847 -0.02006
O3 -0.02875 0.07734 -0.18008
O4 0.00058 -0.00022 0.00377
O5 0.00163 0.00103 0.00385
O6 0.00096 -0.00225 -0.00745
O7 -0.00089 -0.00139 -0.00170
O8 -0.00174 0.00272 0.00228
O9 -0.00129 -0.00293 0.00801
O10 0.00260 -0.00062 -0.00791
O11 0.01316 -0.01048 0.01556
O12 -0.00010 0.00022 -0.00171
O13 0.00056 -0.00184 0.00447
O14 -0.02183 -0.08028 -0.09249
O15 -0.01360 0.00824 -0.00727
O16 0.00025 0.00502 0.00593
O17 0.00043 -0.00038 0.00690
O18 -0.09141 -0.02491 -0.09829
O19 0.02598 0.00567 0.00103
O20 0.00272 0.00336 0.00530
O21 -0.00042 -0.00219 0.00727
O22 0.28199 -0.07794 -0.48152
O23 -0.00463 0.01040 0.01030
O24 -0.00067 0.00179 0.00320
O25 0.00206 -0.00049 0.00481
O26 -0.00114 -0.00381 -0.00492
O27 -0.00029 -0.00127 -0.00338
O28 -0.00006 0.00325 0.00573
O29 -0.00154 -0.00101 0.00867
O30 0.00126 -0.00076 -0.00521
O31 0.00182 0.00742 0.00319
O32 0.00142 -0.00198 0.00361
O33 0.00019 -0.00271 0.00804
O34 0.00040 -0.00201 -0.00808
O35 -0.00021 0.00160 0.00041
O36 -0.00322 -0.00408 0.00326

P7 moved by 0.01500 -0.00003 0.00002
K1 -0.00089 -0.00140 0.00044
K2 -0.00015 0.00479 0.00143
K3 0.00101 -0.00115 0.00146
K4 -0.00247 -0.00136 -0.00453
Tl1 0.00160 -0.00065 -0.00032
Tl2 0.00037 -0.00178 -0.00098
Tl3 -0.00267 0.00210 0.00067
Tl4 0.03665 -0.00001 0.00158
Rb1 0.00132 -0.00185 0.00286
Rb2 0.00521 0.00390 0.00193
Rb3 0.00081 0.00731 -0.00277
Rb4 0.00110 0.00439 -0.00888
P1 0.00161 -0.00075 0.00336
P2 0.00595 -0.00744 0.00073
P3 0.00977 -0.00721 0.00127
P4 0.00123 0.00140 0.00265
P5 -0.00180 0.00022 0.00147
P6 -0.02241 -0.05646 -0.01539
P7 -0.68300 -0.21394 0.00064
P8 0.00200 -0.00042 0.00133
P9 -0.00117 0.00068 0.00140
P10 0.06533 -0.08748 0.11019
P11 0.00710 -0.01758 -0.01503
P12 0.00340 0.00107 0.00121
O1 -0.00283 -0.00013 -0.00126
O2 -0.00252 0.00392 0.00317
O3 -0.00176 0.01122 -0.00280
O4 0.00137 0.00083 -0.00135
O5 0.00089 0.00127 -0.00007
O6 -0.00076 0.00033 0.00147
O7 0.00166 0.00526 0.00270
O8 -0.00276 0.00010 -0.00096
O9 -0.00215 -0.00002 -0.00083
O10 -0.00221 0.00287 0.00090
O11 -0.00245 0.00250 -0.00380
O12 0.00136 -0.00072 -0.00270
O13 -0.00177 -0.00072 -0.00015
O14 0.09582 -0.01523 -0.05466
O15 0.22708 0.00456 0.02703
O16 0.00028 0.00000 -0.00093
O17 0.00028 -0.00008 0.00021
O18 0.01958 0.00724 0.00013
O19 -0.00719 0.00035 -0.00103
O20 -0.00086 -0.00022 -0.00078
O21 0.00126 -0.00008 -0.00016
O22 -0.00326 0.01089 0.01061
O23 0.08345 0.01206 -0.01468
O24 -0.00048 -0.00027 -0.00115
O25 -0.00132 0.00083 -0.00154
O26 -0.00248 0.03328 0.00141
O27 -0.00667 0.00474 -0.00164
O28 0.00067 0.00076 -0.00031
O29 0.00057 0.00190 -0.00129
O30 -0.03093 0.00845 -0.01106
O31 0.21107 0.26443 -0.00164
O32 -0.00266 -0.00112 -0.00092
O33 -0.00033 0.00019 -0.00042
O34 0.00490 0.00925 -0.03374
O35 -0.00368 0.00547 0.00638
O36 -0.00107 -0.00055 -0.00088

P7 moved by -0.01500 0.00003 -0.00002
K1 0.00170 0.00236 0.00003
K2 0.00014 -0.00473 -0.00146
K3 0.00020 0.00059 -0.00259
K4 0.00317 0.00238 0.00460
Tl1 -0.00075 0.00085 0.00050
Tl2 -0.00099 0.00041 0.00117
Tl3 0.00262 -0.00374 -0.00011
Tl4 -0.03706 0.00040 -0.00237
Rb1 -0.00070 0.00097 -0.00189
Rb2 -0.00485 -0.00362 -0.00157
Rb3 -0.00102 -0.00753 0.00282
Rb4 -0.00107 -0.00379 0.00803
P1 0.00045 0.00117 -0.00428
P2 -0.00777 0.00538 -0.00036
P3 -0.00973 0.00848 -0.00338
P4 0.00240 0.00031 0.00049
P5 -0.00086 0.00077 -0.00101
P6 0.02080 0.05539 0.01407
P7 0.71506 0.19606 0.01625
P8 0.00182 0.00026 0.00086
P9 -0.00085 -0.00087 0.00137
P10 -0.06987 0.08923 -0.11209
P11 -0.00716 0.02106 0.01520
P12 -0.00055 0.00076 -0.00117
O1 -0.00050 -0.00122 0.00093
O2 0.00209 -0.00418 -0.00066
O3 0.00741 -0.01324 0.00600
O4 0.00070 0.00187 0.00117
O5 0.00008 0.00078 0.00128
O6 0.00484 0.00027 -0.00031
O7 -0.00245 -0.00551 -0.00227
O8 -0.00250 -0.00046 -0.00097
O9 0.00059 -0.00053 0.00420
O10 0.00299 -0.00206 0.00074
O11 0.00113 -0.00080 0.00027
O12 -0.00121 -0.00124 -0.00175
O13 -0.00154 -0.00075 0.00075
O14 -0.09795 0.01533 0.05483
O15 -0.25193 0.00056 -0.03672
O16 0.00009 -0.00034 -0.00004
O17 0.00066 0.00027 -0.00027
O18 -0.01926 -0.00612 0.00095
O19 0.00502 -0.00430 0.00020
O20 -0.00075 0.00059 -0.00044
O21 -0.00009 0.00004 0.00092
O22 0.00366 -0.01099 -0.01049
O23 -0.08465 -0.00954 0.00711
O24 -0.00045 -0.00004 -0.00073
O25 -0.00112 0.00060 -0.00077
O26 0.00040 -0.03986 -0.00314
O27 0.00625 -0.00422 0.00051
O28 0.00119 0.00135 -0.00028
O29 0.00053 0.00099 0.00110
O30 0.03454 -0.00828 0.01108
O31 -0.21153 -0.25722 0.00163
O32 -0.00094 -0.00002 0.00049
O33 0.00144 -0.00124 0.00086
O34 -0.00577 -0.00702 0.03807
O35 0.00287 -0.00539 -0.00642
O36 0.00105 -0.00065 -0.00091

P7 moved by 0.00074 0.01498 0.00001
K1 0.00071 0.00575 -0.00024
K2 0.00259 0.01504 0.00394
K3 -0.00309 0.00311 -0.00676
K4 -0.00128 -0.00575 0.00921
Tl1 -0.00006 0.00425 0.00141
Tl2 -0.00113 0.00246 0.00135
Tl3 0.00130 -0.00417 0.00388
Tl4 0.01434 -0.01696 0.00779
Rb1 0.00024 -0.00012 -0.00083
Rb2 -0.00105 -0.00218 0.00186
Rb3 0.00811 0.01015 -0.00378
Rb4 0.00388 -0.00232 -0.01312
P1 -0.00062 -0.00799 0.00852
P2 0.00134 0.01535 -0.00304
P3 -0.02075 0.01883 -0.00468
P4 0.00260 0.00236 -0.00028
P5 -0.00158 0.00632 0.00000
P6 -0.00707 0.08779 0.05414
P7 -0.26063 -1.19667 0.23004
P8 0.00241 0.00307 0.00181
P9 0.00024 -0.00180 0.00029
P10 -0.02868 -0.00012 -0.02482
P11 -0.00950 0.02085 -0.00127
P12 0.00214 -0.00246 0.00189
O1 -0.00305 0.00170 -0.00312
O2 0.00237 -0.01087 -0.00287
O3 0.01569 -0.01664 0.00533
O4 0.00147 0.00227 -0.00171
O5 0.00022 -0.00147 -0.00016
O6 0.00006 -0.00672 0.00273
O7 -0.00029 -0.00891 0.00094
O8 -0.00305 -0.00153 -0.00085
O9 -0.00281 0.00092 -0.00546
O10 0.00005 -0.00318 0.00257
O11 0.00171 -0.00610 0.00187
O12 0.00014 -0.00245 -0.00062
O13 -0.00081 -0.00219 0.00126
O14 -0.02829 0.11614 0.06578
O15 0.00251 0.07463 -0.00908
O16 0.00030 -0.00293 -0.00151
O17 0.00107 -0.00041 0.00006
O18 -0.01020 -0.01288 -0.00858
O19 0.00631 -0.00287 0.00208
O20 -0.00133 -0.00064 -0.00028
O21 0.00071 -0.00418 0.00136
O22 0.00638 -0.01064 -0.01347
O23 0.01754 0.30845 -0.29709
O24 -0.00076 -0.00118 -0.00181
O25 -0.00269 0.00084 -0.00131
O26 0.00741 -0.00271 0.00073
O27 0.00346 -0.00638 0.00369
O28 0.00075 0.00293 0.00037
O29 0.00310 0.00639 -0.00134
O30 0.00240 0.00104 0.00134
O31 0.27704 0.62853 -0.01252
O32 -0.00257 0.00064 -0.00082
O33 -0.00400 0.00402 -0.00162
O34 -0.00160 0.00709 0.00927
O35 0.00624 -0.00740 -0.00135
O36 0.00007 0.00193 -0.00112

P7 moved by -0.00074 -0.01498 -0.00001
K1 0.00009 -0.00480 0.00069
K2 -0.00251 -0.01494 -0.00393
K3 0.00436 -0.00364 0.00570
K4 0.00186 0.00673 -0.00906
Tl1 0.00091 -0.00407 -0.00122
Tl2 0.00051 -0.00383 -0.00119
Tl3 -0.00136 0.00257 -0.00334
Tl4 -0.01523 0.01733 -0.00871
Rb1 0.00039 -0.00078 0.00180
Rb2 0.00140 0.00251 -0.00148
Rb3 -0.00852 -0.01041 0.00389
Rb4 -0.00374 0.00287 0.01223
P1 0.00270 0.00839 -0.00953
P2 -0.00307 -0.01750 0.00342
P3 0.02126 -0.01748 0.00263
P4 0.00103 -0.00070 0.00341
P5 -0.00108 -0.00538 0.00054
P6 0.00566 -0.08948 -0.05678
P7 0.22439 1.15520 -0.24644
P8 0.00141 -0.00320 0.00036
P9 -0.00228 0.00171 0.00239
P10 0.02530 0.00075 0.02362
P11 0.00929 -0.01746 0.00145
P12 0.00069 0.00430 -0.00190
O1 -0.00027 -0.00304 0.00283
O2 -0.00287 0.01064 0.00539
O3 -0.01026 0.01473 -0.00208
O4 0.00059 0.00047 0.00157
O5 0.00075 0.00354 0.00135
O6 0.00396 0.00733 -0.00154
O7 -0.00043 0.00875 -0.00052
O8 -0.00221 0.00118 -0.00108
O9 0.00120 -0.00139 0.00889
O10 0.00071 0.00401 -0.00092
O11 -0.00312 0.00779 -0.00542
O12 0.00001 0.00050 -0.00383
O13 -0.00252 0.00073 -0.00069
O14 0.02936 -0.11714 -0.06853
O15 0.00427 -0.07392 0.01073
O16 0.00008 0.00257 0.00052
O17 -0.00015 0.00055 -0.00010
O18 0.01059 0.01394 0.00980
O19 -0.00859 -0.00127 -0.00291
O20 -0.00027 0.00100 -0.00093
O21 0.00047 0.00417 -0.00065
O22 -0.00605 0.01051 0.01370
O23 -0.01886 -0.31609 0.31460
O24 -0.00017 0.00087 -0.00006
O25 0.00030 0.00055 -0.00097
O26 -0.00942 -0.00354 -0.00241
O27 -0.00387 0.00696 -0.00484
O28 0.00110 -0.00083 -0.00093
O29 -0.00203 -0.00350 0.00120
O30 0.00147 -0.00088 -0.00126
O31 -0.24517 -0.58073 0.01261
O32 -0.00103 -0.00178 0.00040
O33 0.00517 -0.00518 0.00216
O34 0.00074 -0.00468 -0.00530
O35 -0.00686 0.00763 0.00128
O36 -0.00009 -0.00313 -0.00064

P7 moved by 0.00147 0.00111 0.01489
K1 0.00077 0.00250 0.00098
K2 0.00094 0.00468 -0.00143
K3 0.00633 -0.00839 0.00805
K4 -0.00735 0.01108 0.01697
Tl1 -0.00005 0.00068 0.00051
Tl2 -0.00116 0.00113 0.00504
Tl3 0.00075 -0.00078 0.01166
Tl4 0.01618 0.00112 -0.00999
Rb1 0.00072 -0.00129 0.00361
Rb2 -0.00018 0.00207 0.00330
Rb3 -0.00452 -0.00613 -0.00790
Rb4 -0.00563 -0.00982 0.00551
P1 0.00522 0.00672 0.00751
P2 -0.00149 0.00202 -0.00299
P3 -0.01289 0.00183 -0.01775
P4 0.00292 0.00251 0.00883
P5 0.00000 0.00097 0.00619
P6 0.00276 0.11275 0.03144
P7 -0.08852 0.15545 -0.97254
P8 0.00374 -0.00140 0.01156
P9 -0.00269 -0.00446 0.01405
P10 0.04882 -0.03730 0.03107
P11 0.00116 -0.00099 -0.01895
P12 0.00031 0.00283 0.01169
O1 -0.00422 -0.00050 -0.00503
O2 0.00118 -0.00151 0.00367
O3 0.01491 -0.02400 0.02360
O4 0.00123 -0.00233 -0.00503
O5 0.00044 -0.00074 -0.00182
O6 0.00239 -0.00103 0.00242
O7 -0.00008 0.00090 0.00510
O8 -0.00350 -0.00133 -0.00352
O9 -0.00280 -0.00140 -0.00060
O10 -0.00036 0.00074 0.00132
O11 0.00063 -0.00075 0.00555
O12 0.00093 -0.00099 -0.00619
O13 -0.00354 -0.00014 -0.00316
O14 -0.06061 0.06094 0.18616
O15 0.08032 -0.00723 0.09439
O16 0.00013 -0.00158 -0.00403
O17 0.00082 0.00301 -0.00424
O18 -0.01417 -0.02206 -0.00320
O19 0.00238 -0.00144 0.00856
O20 -0.00199 -0.00078 -0.00494
O21 0.00071 0.00224 -0.00173
O22 0.00580 -0.01586 -0.01827
O23 -0.00524 -0.29337 0.52301
O24 0.00042 -0.00081 -0.00612
O25 -0.00288 0.00340 -0.00734
O26 -0.00155 0.01266 0.00662
O27 0.00040 -0.00081 0.00378
O28 0.00176 -0.00139 -0.00623
O29 -0.00277 -0.00150 -0.00864
O30 -0.00753 0.00213 0.00258
O31 0.03422 0.05248 0.09513
O32 -0.00192 -0.00067 -0.00570
O33 0.00548 0.00334 -0.00656
O34 -0.00951 0.00803 -0.00734
O35 0.00029 -0.00455 0.00853
O36 0.00208 -0.00086 -0.00720

P7 moved by -0.00147 -0.00111 -0.01489
K1 0.00002 -0.00155 -0.00050
K2 -0.00093 -0.00457 0.00140
K3 -0.00510 0.00779 -0.00919
K4 0.00782 -0.00994 -0.01664
Tl1 0.00091 -0.00047 -0.00037
Tl2 0.00055 -0.00251 -0.00486
Tl3 -0.00080 -0.00087 -0.01114
Tl4 -0.01681 -0.00084 0.00902
Rb1 -0.00010 0.00042 -0.00264
Rb2 0.00054 -0.00178 -0.00289
Rb3 0.00431 0.00605 0.00791
Rb4 0.00585 0.01054 -0.00647
P1 -0.00308 -0.00619 -0.00847
P2 -0.00025 -0.00410 0.00343
P3 0.01319 -0.00036 0.01575
P4 0.00072 -0.00076 -0.00571
P5 -0.00265 0.00006 -0.00576
P6 -0.00413 -0.11519 -0.03323
P7 0.09008 -0.10808 0.95080
P8 0.00006 0.00123 -0.00939
P9 0.00066 0.00428 -0.01140
P10 -0.05266 0.03894 -0.03154
P11 -0.00117 0.00427 0.01905
P12 0.00250 -0.00105 -0.01169
O1 0.00088 -0.00086 0.00471
O2 -0.00165 0.00123 -0.00119
O3 -0.00944 0.02219 -0.02052
O4 0.00083 0.00501 0.00486
O5 0.00053 0.00275 0.00304
O6 0.00164 0.00162 -0.00127
O7 -0.00068 -0.00109 -0.00468
O8 -0.00177 0.00096 0.00160
O9 0.00116 0.00086 0.00402
O10 0.00112 0.00008 0.00029
O11 -0.00201 0.00239 -0.00909
O12 -0.00079 -0.00098 0.00175
O13 0.00023 -0.00134 0.00377
O14 0.06669 -0.07006 -0.19708
O15 -0.07916 0.00827 -0.09341
O16 0.00025 0.00123 0.00306
O17 0.00011 -0.00282 0.00421
O18 0.01468 0.02329 0.00423
O19 -0.00460 -0.00266 -0.00943
O20 0.00039 0.00116 0.00373
O21 0.00047 -0.00230 0.00252
O22 -0.00547 0.01584 0.01835
O23 0.00226 0.26201 -0.49117
O24 -0.00135 0.00051 0.00425
O25 0.00048 -0.00198 0.00505
O26 -0.00061 -0.01892 -0.00844
O27 -0.00087 0.00138 -0.00494
O28 0.00009 0.00354 0.00568
O29 0.00378 0.00433 0.00842
O30 0.01133 -0.00203 -0.00260
O31 -0.03778 -0.06263 -0.09584
O32 -0.00166 -0.00047 0.00525
O33 -0.00431 -0.00441 0.00709
O34 0.00883 -0.00583 0.01135
O35 -0.00104 0.00476 -0.00851
O36 -0.00210 -0.00033 0.00543

P8 moved by 0.01500 -0.00003 0.00002
K1 -0.00435 0.00028 0.00403
K2 -0.00020 0.00014 0.00003
K3 0.00410 0.00255 -0.01382
K4 -0.00117 -0.00105 0.00050
Tl1 0.00284 0.00208 0.00064
Tl2 0.03686 -0.00242 0.00204
Tl3 -0.00002 0.02369 0.01047
Tl4 0.00093 -0.00068 0.00062
Rb1 -0.00032 0.00243 -0.00056
Rb2 0.00206 -0.00362 -0.00353
Rb3 -0.00060 0.00055 0.00235
Rb4 0.00130 0.00099 0.00083
P1 0.00829 0.00193 -0.00392
P2 0.00073 -0.00080 -0.00043
P3 0.00232 0.00069 -0.00171
P4 0.00839 -0.00527 -0.00098
P5 -0.02997 -0.00174 0.01191
P6 -0.00476 -0.00129 0.00582
P7 0.00118 0.00117 0.00051
P8 -1.23834 -0.04195 0.21716
P9 0.07120 -0.03338 0.04329
P10 -0.00424 0.00145 0.00349
P11 -0.00042 0.00257 0.00162
P12 0.00585 -0.01513 -0.00470
O1 -0.00542 0.00215 -0.00109
O2 -0.00109 -0.00010 0.00187
O3 0.00249 -0.00036 0.00003
O4 -0.00128 0.00123 0.00268
O5 0.00065 -0.00427 -0.00376
O6 0.00110 0.00013 0.00053
O7 -0.00042 -0.00071 -0.00009
O8 -0.00532 -0.00015 0.00009
O9 -0.00245 -0.00186 0.00369
O10 -0.00200 0.00007 0.00077
O11 -0.00160 0.00138 -0.00123
O12 -0.00055 0.00336 -0.00227
O13 0.01166 0.00196 0.00276
O14 -0.00041 0.00050 -0.00013
O15 0.00228 0.00059 -0.00098
O16 0.09140 0.04859 0.00183
O17 -0.01809 -0.00284 -0.00418
O18 0.00309 0.00162 -0.00006
O19 -0.00215 -0.00227 -0.00007
O20 0.72276 0.08687 -0.03446
O21 0.00867 0.00086 -0.00425
O22 -0.00096 0.00059 -0.00431
O23 0.00054 -0.00067 -0.00163
O24 0.25994 -0.04672 -0.27128
O25 0.09297 -0.03703 0.04536
O26 -0.00052 -0.00502 -0.00276
O27 -0.00019 0.00011 -0.00056
O28 -0.00773 0.01291 0.00371
O29 -0.00193 -0.00202 0.00241
O30 0.00349 0.00048 -0.00088
O31 -0.00100 -0.00296 -0.00056
O32 -0.00047 0.00445 0.00225
O33 -0.00672 0.00552 -0.00752
O34 0.00304 -0.00143 -0.00282
O35 -0.00031 -0.00005 -0.00090
O36 -0.00511 0.00185 0.00213

P8 moved by -0.01500 0.00003 -0.00002
K1 0.00512 0.00066 -0.00352
K2 0.00021 -0.00007 -0.00005
K3 -0.00286 -0.00304 0.01258
K4 0.00180 0.00205 -0.00040
Tl1 -0.00197 -0.00193 -0.00050
Tl2 -0.03781 0.00103 -0.00185
Tl3 -0.00013 -0.02543 -0.00998
Tl4 -0.00153 0.00105 -0.00143
Rb1 0.00097 -0.00333 0.00153
Rb2 -0.00167 0.00395 0.00396
Rb3 0.00036 -0.00068 -0.00232
Rb4 -0.00121 -0.00041 -0.00168
P1 -0.00621 -0.00152 0.00294
P2 -0.00248 -0.00130 0.00088
P3 -0.00206 0.00072 -0.00037
P4 -0.00477 0.00682 0.00414
P5 0.02688 0.00287 -0.01139
P6 0.00284 -0.00029 -0.00726
P7 0.00100 0.00019 -0.00314
P8 1.17064 0.02298 -0.22528
P9 -0.07295 0.03397 -0.04135
P10 0.00102 -0.00014 -0.00465
P11 0.00037 0.00075 -0.00147
P12 -0.00294 0.01707 0.00474
O1 0.00209 -0.00351 0.00078
O2 0.00061 -0.00018 0.00062
O3 0.00306 -0.00153 0.00312
O4 0.00337 0.00155 -0.00284
O5 0.00032 0.00614 0.00486
O6 0.00294 0.00047 0.00062
O7 -0.00035 0.00052 0.00052
O8 0.00007 -0.00015 -0.00201
O9 0.00086 0.00136 -0.00027
O10 0.00274 0.00076 0.00083
O11 0.00024 0.00029 -0.00229
O12 0.00073 -0.00527 -0.00219
O13 -0.01489 -0.00334 -0.00214
O14 -0.00154 0.00129 0.00307
O15 0.00209 0.00024 0.00181
O16 -0.08972 -0.04814 -0.00239
O17 0.01893 0.00281 0.00430
O18 -0.00255 -0.00050 0.00114
O19 -0.00008 -0.00182 -0.00076
O20 -0.65076 -0.07366 0.03075
O21 -0.00740 -0.00089 0.00491
O22 0.00132 -0.00047 0.00465
O23 -0.00189 -0.00036 -0.00072
O24 -0.26361 0.04915 0.28482
O25 -0.09535 0.04032 -0.04988
O26 -0.00161 -0.00137 0.00104
O27 -0.00027 0.00046 -0.00062
O28 0.00948 -0.01087 -0.00423
O29 0.00302 0.00491 -0.00262
O30 0.00051 -0.00045 0.00110
O31 -0.00015 -0.00254 0.00073
O32 -0.00317 -0.00559 -0.00268
O33 0.00762 -0.00656 0.00789
O34 -0.00395 0.00375 0.00698
O35 -0.00044 0.00026 0.00086
O36 0.00510 -0.00305 -0.00391

P8 moved by 0.00074 0.01498 0.00001
K1 -0.00032 -0.00292 -0.00480
K2 -0.00103 0.00203 0.00339
K3 0.00291 -0.00584 -0.00625
K4 0.00129 0.00853 -0.00145
Tl1 0.00578 -0.00070 0.00534
Tl2 0.00364 -0.01118 -0.00022
Tl3 0.00981 0.01484 0.00790
Tl4 -0.00132 0.00306 -0.00239
Rb1 0.00374 0.01003 -0.00562
Rb2 -0.00129 0.00187 0.00461
Rb3 0.00118 -0.00464 -0.00075
Rb4 -0.00027 0.00278 -0.00109
P1 -0.00507 0.01860 0.00028
P2 -0.00115 -0.00330 0.00100
P3 0.00033 -0.00416 0.00259
P4 -0.01543 0.02415 -0.00975
P5 -0.06324 0.09201 0.11212
P6 -0.00052 -0.00179 0.00499
P7 0.00077 0.00386 -0.00272
P8 -0.08491 -0.62378 -0.04760
P9 -0.08892 0.01199 -0.02767
P10 -0.00110 0.00474 -0.00066
P11 0.00077 0.00387 0.00304
P12 -0.00492 0.02268 0.00054
O1 0.00405 -0.00842 0.00402
O2 -0.00019 0.00183 0.00079
O3 0.00128 0.00108 -0.00147
O4 0.00335 -0.01276 -0.00371
O5 -0.00119 -0.02768 -0.01491
O6 0.00231 0.00099 0.00024
O7 -0.00131 -0.00077 -0.00128
O8 0.00265 -0.00090 0.00176
O9 0.00049 -0.00790 0.00255
O10 -0.00043 0.00311 0.00060
O11 -0.00006 0.00470 -0.00475
O12 0.00807 -0.00757 0.00359
O13 0.03045 -0.01702 0.00375
O14 -0.00106 0.00003 0.00100
O15 0.00298 -0.00090 0.00130
O16 0.06241 0.22186 0.03468
O17 0.02011 0.01956 0.00192
O18 -0.00027 0.00116 -0.00160
O19 -0.00063 0.00004 -0.00113
O20 0.12386 0.10087 -0.00221
O21 0.01156 0.00580 -0.03541
O22 -0.00031 0.00153 -0.00285
O23 -0.00101 -0.00162 0.00094
O24 -0.03353 0.09362 0.05833
O25 -0.01938 0.12605 -0.08355
O26 -0.00111 -0.00594 -0.00242
O27 -0.00078 0.00029 -0.00151
O28 0.01347 -0.01268 -0.00582
O29 -0.00108 -0.00666 0.00185
O30 0.00161 -0.00136 0.00054
O31 -0.00024 -0.00486 0.00040
O32 0.00018 -0.01108 -0.00101
O33 0.01329 -0.01087 0.01408
O34 0.00045 -0.00214 0.00149
O35 -0.00090 -0.00216 -0.00185
O36 0.00019 -0.00599 -0.00318

P8 moved by -0.00074 -0.01498 -0.00001
K1 0.00113 0.00393 0.00526
K2 0.00105 -0.00197 -0.00343
K3 -0.00170 0.00525 0.00514
K4 -0.00067 -0.00751 0.00151
Tl1 -0.00490 0.00092 -0.00517
Tl2 -0.00420 0.00985 0.00034
Tl3 -0.00977 -0.01637 -0.00726
Tl4 0.00073 -0.00271 0.00160
Rb1 -0.00314 -0.01095 0.00661
Rb2 0.00167 -0.00161 -0.00420
Rb3 -0.00144 0.00452 0.00080
Rb4 0.00037 -0.00217 0.00027
P1 0.00718 -0.01814 -0.00132
P2 -0.00059 0.00121 -0.00062
P3 -0.00005 0.00555 -0.00466
P4 0.01923 -0.02252 0.01292
P5 0.06028 -0.09242 -0.11259
P6 -0.00138 0.00017 -0.00641
P7 0.00143 -0.00251 0.00013
P8 0.10038 0.65480 0.07385
P9 0.08712 -0.01224 0.02999
P10 -0.00213 -0.00340 -0.00042
P11 -0.00084 -0.00052 -0.00287
P12 0.00758 -0.02095 -0.00062
O1 -0.00736 0.00708 -0.00430
O2 -0.00029 -0.00209 0.00172
O3 0.00425 -0.00296 0.00460
O4 -0.00130 0.01549 0.00358
O5 0.00224 0.02936 0.01591
O6 0.00173 -0.00040 0.00094
O7 0.00055 0.00057 0.00172
O8 -0.00797 0.00051 -0.00369
O9 -0.00210 0.00737 0.00090
O10 0.00119 -0.00233 0.00105
O11 -0.00132 -0.00304 0.00123
O12 -0.00803 0.00566 -0.00807
O13 -0.03387 0.01565 -0.00314
O14 -0.00090 0.00179 0.00193
O15 0.00137 0.00174 -0.00050
O16 -0.06904 -0.25036 -0.04685
O17 -0.01922 -0.01949 -0.00195
O18 0.00080 -0.00002 0.00265
O19 -0.00159 -0.00412 0.00029
O20 -0.12787 -0.10348 0.00085
O21 -0.01041 -0.00576 0.03631
O22 0.00062 -0.00133 0.00318
O23 -0.00034 0.00060 -0.00330
O24 0.03478 -0.09613 -0.06437
O25 0.01292 -0.12099 0.07401
O26 -0.00102 -0.00049 0.00066
O27 0.00034 0.00027 0.00036
O28 -0.01166 0.01495 0.00535
O29 0.00212 0.00952 -0.00200
O30 0.00240 0.00140 -0.00035
O31 -0.00091 -0.00063 -0.00024
O32 -0.00368 0.00990 0.00060
O33 -0.01237 0.01000 -0.01378
O34 -0.00134 0.00443 0.00259
O35 0.00015 0.00235 0.00180
O36 -0.00022 0.00481 0.00143

P8 moved by 0.00147 0.00111 0.01489
K1 0.00523 -0.00875 0.01481
K2 -0.00056 0.00086 0.00376
K3 -0.00804 -0.00281 0.00390
K4 -0.00044 -0.00262 0.00166
Tl1 0.00345 0.00390 0.00248
Tl2 -0.01271 -0.00652 -0.01101
Tl3 0.00626 0.01282 -0.00531
Tl4 0.00093 -0.00120 0.00435
Rb1 0.00050 -0.00146 -0.00462
Rb2 -0.00464 0.00880 0.00799
Rb3 0.00084 0.00048 0.00842
Rb4 0.00028 -0.00015 -0.00006
P1 0.00308 0.00045 -0.00474
P2 -0.00210 -0.00150 0.01187
P3 0.00101 0.00139 0.01159
P4 -0.00283 0.00364 -0.01867
P5 -0.02311 0.06246 0.03543
P6 0.00565 0.00402 0.01111
P7 0.00129 0.00168 0.00915
P8 0.12428 -0.12733 -0.97671
P9 0.10506 -0.03386 0.02660
P10 -0.00117 0.00043 0.00378
P11 0.00168 -0.00078 0.00868
P12 0.00062 -0.01032 -0.01501
O1 -0.00190 0.00076 0.00245
O2 0.00100 -0.00236 -0.00485
O3 -0.00055 0.00036 -0.00445
O4 0.00090 0.00138 0.00500
O5 -0.00160 -0.00848 -0.00192
O6 0.00180 0.00118 -0.00320
O7 -0.00056 0.00022 -0.00460
O8 -0.00160 0.00281 0.00518
O9 -0.00126 -0.00250 0.00268
O10 0.00476 0.00390 -0.00491
O11 -0.00041 0.00234 -0.00840
O12 -0.00079 0.00346 0.00690
O13 0.01464 -0.00848 0.00921
O14 -0.00138 -0.00421 -0.00458
O15 0.00072 0.00105 -0.00317
O16 0.02368 0.08426 0.09639
O17 -0.02742 -0.00788 0.00151
O18 -0.00402 -0.00260 -0.00674
O19 -0.00185 -0.00279 -0.00517
O20 0.04815 0.01279 0.09307
O21 0.00495 -0.01110 -0.00972
O22 0.00014 -0.00200 -0.00373
O23 0.00025 0.00141 -0.00699
O24 -0.26215 0.08122 0.54144
O25 0.03661 -0.07814 0.17695
O26 -0.00095 -0.00325 -0.00406
O27 -0.00288 0.00235 -0.00623
O28 -0.01644 0.01926 0.02019
O29 -0.00004 0.00155 0.00416
O30 0.00233 -0.00085 -0.00269
O31 -0.00151 -0.00289 -0.00276
O32 -0.00095 0.00230 0.00686
O33 -0.01278 0.00972 -0.01500
O34 0.00049 -0.00023 0.00023
O35 -0.00036 0.00149 -0.00482
O36 -0.00355 0.00030 0.00632

P8 moved by -0.00147 -0.00111 -0.01489
K1 -0.00438 0.00956 -0.01416
K2 0.00059 -0.00081 -0.00379
K3 0.00943 0.00232 -0.00513
K4 0.00106 0.00365 -0.00156
Tl1 -0.00259 -0.00373 -0.00228
Tl2 0.01235 0.00517 0.01114
Tl3 -0.00638 -0.01446 0.00576
Tl4 -0.00153 0.00157 -0.00515
Rb1 0.00012 0.00061 0.00557
Rb2 0.00496 -0.00847 -0.00759
Rb3 -0.00111 -0.00060 -0.00843
Rb4 -0.00019 0.00075 -0.00080
P1 -0.00098 0.00004 0.00380
P2 0.00034 -0.00061 -0.01150
P3 -0.00072 0.00000 -0.01368
P4 0.00646 -0.00182 0.02178
P5 0.02052 -0.06227 -0.03429
P6 -0.00741 -0.00558 -0.01257
P7 0.00090 -0.00028 -0.01178
P8 -0.07681 0.11352 0.95338
P9 -0.10765 0.03443 -0.02417
P10 -0.00206 0.00089 -0.00496
P11 -0.00177 0.00406 -0.00851
P12 0.00227 0.01215 0.01503
O1 -0.00143 -0.00212 -0.00277
O2 -0.00147 0.00211 0.00737
O3 0.00606 -0.00223 0.00759
O4 0.00116 0.00129 -0.00518
O5 0.00257 0.01036 0.00289
O6 0.00223 -0.00058 0.00438
O7 -0.00018 -0.00038 0.00501
O8 -0.00365 -0.00321 -0.00713
O9 -0.00034 0.00198 0.00072
O10 -0.00397 -0.00309 0.00658
O11 -0.00097 -0.00066 0.00487
O12 0.00091 -0.00544 -0.01130
O13 -0.01786 0.00695 -0.00871
O14 -0.00060 0.00600 0.00752
O15 0.00365 -0.00023 0.00401
O16 -0.02441 -0.08840 -0.09736
O17 0.02842 0.00801 -0.00159
O18 0.00447 0.00367 0.00776
O19 -0.00037 -0.00129 0.00434
O20 -0.05551 -0.01323 -0.09463
O21 -0.00378 0.01136 0.01035
O22 0.00014 0.00216 0.00412
O23 -0.00160 -0.00246 0.00467
O24 0.23172 -0.07413 -0.50541
O25 -0.04615 0.09048 -0.19092
O26 -0.00118 -0.00314 0.00234
O27 0.00244 -0.00178 0.00508
O28 0.01831 -0.01719 -0.02078
O29 0.00109 0.00130 -0.00434
O30 0.00168 0.00088 0.00292
O31 0.00035 -0.00262 0.00294
O32 -0.00265 -0.00344 -0.00730
O33 0.01378 -0.01076 0.01526
O34 -0.00140 0.00253 0.00392
O35 -0.00038 -0.00128 0.00477
O36 0.00352 -0.00150 -0.00809

P9 moved by 0.01500 -0.00003 0.00002
K1 0.00185 -0.00094 0.00254
K2 0.00096 -0.00043 -0.00036
K3 0.02637 0.00108 0.00164
K4 0.00081 0.00740 -0.00269
Tl1 -0.00049 0.01001 0.00294
Tl2 0.00098 0.00474 -0.01474
Tl3 0.00709 0.00454 0.00213
Tl4 -0.00048 0.00009 0.00095
Rb1 -0.00120 -0.00222 0.00091
Rb2 -0.00203 0.00206 0.00026
Rb3 -0.00354 -0.00205 -0.00537
Rb4 0.00062 0.00010 -0.00101
P1 0.01019 -0.00638 -0.00012
P2 -0.00167 -0.00060 0.00034
P3 0.00125 -0.00075 0.00330
P4 0.00979 -0.00519 0.00317
P5 0.00954 -0.02103 -0.01168
P6 0.00201 -0.00125 -0.00080
P7 0.00094 0.00198 -0.00309
P8 0.07442 -0.09220 0.10846
P9 -0.75512 -0.21312 0.00609
P10 -0.00231 0.00130 -0.00015
P11 -0.00132 0.00063 0.00235
P12 -0.02480 -0.05147 -0.00769
O1 -0.00553 0.00981 -0.00430
O2 0.00019 -0.00032 0.00017
O3 0.00113 -0.00016 0.00061
O4 -0.00128 0.00478 0.00207
O5 0.00281 0.00796 0.00301
O6 0.00199 0.00000 0.00097
O7 0.00041 0.00068 -0.00035
O8 -0.00594 -0.00042 -0.00040
O9 -0.00370 -0.00002 0.00048
O10 0.00257 0.00019 0.00100
O11 -0.00236 0.00081 -0.00495
O12 -0.00286 0.00106 -0.00245
O13 -0.00919 0.00404 -0.00172
O14 -0.00161 0.00118 0.00244
O15 0.00279 0.00001 0.00065
O16 -0.00416 0.03791 0.00243
O17 0.25373 0.26436 0.00483
O18 -0.00132 0.00002 -0.00004
O19 -0.00082 -0.00170 -0.00176
O20 -0.03450 0.00663 -0.01434
O21 -0.00253 0.00802 0.00528
O22 -0.00167 0.00145 0.00107
O23 -0.00140 -0.00153 0.00066
O24 0.00419 0.01046 -0.03682
O25 0.25932 -0.01314 0.03625
O26 -0.00069 -0.00349 -0.00176
O27 0.00002 0.00024 -0.00100
O28 0.09735 -0.01655 -0.05276
O29 -0.00590 0.00383 0.00035
O30 0.00243 -0.00013 0.00015
O31 -0.00060 -0.00346 0.00059
O32 0.01771 0.00447 -0.00321
O33 0.08799 0.02552 -0.03208
O34 -0.00006 0.00079 0.00150
O35 0.00096 -0.00055 -0.00198
O36 -0.00331 0.01095 0.00802

P9 moved by -0.01500 0.00003 -0.00002
K1 -0.00104 0.00189 -0.00206
K2 -0.00094 0.00049 0.00033
K3 -0.02539 -0.00171 -0.00294
K4 -0.00021 -0.00628 0.00275
Tl1 0.00138 -0.00972 -0.00273
Tl2 -0.00151 -0.00612 0.01485
Tl3 -0.00713 -0.00614 -0.00155
Tl4 -0.00008 0.00028 -0.00174
Rb1 0.00181 0.00133 0.00007
Rb2 0.00239 -0.00176 0.00011
Rb3 0.00323 0.00190 0.00539
Rb4 -0.00053 0.00050 0.00016
P1 -0.00788 0.00699 -0.00084
P2 -0.00009 -0.00150 0.00007
P3 -0.00096 0.00215 -0.00540
P4 -0.00608 0.00687 0.00001
P5 -0.01216 0.02185 0.01211
P6 -0.00388 -0.00036 -0.00065
P7 0.00125 -0.00057 0.00039
P8 -0.06930 0.09152 -0.10553
P9 0.72786 0.23900 -0.02174
P10 -0.00092 0.00004 -0.00100
P11 0.00125 0.00269 -0.00216
P12 0.02733 0.05281 0.00761
O1 0.00211 -0.01105 0.00393
O2 -0.00067 0.00006 0.00234
O3 0.00441 -0.00171 0.00253
O4 0.00331 -0.00210 -0.00225
O5 -0.00181 -0.00586 -0.00179
O6 0.00205 0.00059 0.00020
O7 -0.00117 -0.00087 0.00077
O8 0.00063 0.00005 -0.00152
O9 0.00203 -0.00056 0.00296
O10 -0.00180 0.00063 0.00062
O11 0.00096 0.00089 0.00143
O12 0.00299 -0.00302 -0.00201
O13 0.00583 -0.00547 0.00229
O14 -0.00036 0.00063 0.00052
O15 0.00159 0.00081 0.00019
O16 0.00446 -0.03807 -0.00340
O17 -0.25704 -0.28120 -0.00470
O18 0.00184 0.00110 0.00108
O19 -0.00142 -0.00238 0.00092
O20 0.03330 -0.00636 0.01328
O21 0.00372 -0.00795 -0.00451
O22 0.00198 -0.00128 -0.00070
O23 0.00006 0.00047 -0.00294
O24 -0.00514 -0.01069 0.03475
O25 -0.23267 0.00826 -0.02826
O26 -0.00143 -0.00292 0.00001
O27 -0.00047 0.00033 -0.00017
O28 -0.09525 0.02001 0.05447
O29 0.00692 -0.00113 -0.00055
O30 0.00158 0.00016 0.00006
O31 -0.00057 -0.00205 -0.00040
O32 -0.02111 -0.00565 0.00274
O33 -0.08797 -0.03015 0.03763
O34 -0.00083 0.00151 0.00263
O35 -0.00168 0.00073 0.00191
O36 0.00324 -0.01190 -0.00961

P9 moved by 0.00074 0.01498 0.00001
K1 0.00072 0.00098 -0.00143
K2 0.00020 0.00287 0.00082
K3 0.00479 -0.01058 0.00398
K4 0.00723 0.01048 -0.00400
Tl1 0.00270 0.02296 0.00646
Tl2 0.00477 -0.00162 -0.02322
Tl3 -0.00200 -0.00623 0.00285
Tl4 -0.00558 0.00653 -0.01049
Rb1 0.00070 0.00526 0.00028
Rb2 0.00101 -0.00330 0.00289
Rb3 -0.00188 -0.00575 0.00776
Rb4 -0.00064 0.00290 -0.00002
P1 -0.02020 0.02109 -0.00583
P2 -0.00112 0.00079 -0.00465
P3 -0.00084 -0.00932 0.00674
P4 0.00389 0.01792 -0.00077
P5 -0.00743 0.01732 0.00221
P6 0.00000 -0.00617 -0.00128
P7 0.00186 -0.00106 -0.00574
P8 -0.02799 0.00948 -0.02562
P9 -0.24732 -1.12440 0.25234
P10 0.00030 0.00539 -0.00023
P11 -0.00154 0.00707 0.00133
P12 -0.00342 0.09801 0.05244
O1 0.01194 -0.01833 0.00518
O2 0.00017 0.00146 0.00079
O3 0.00123 0.00196 -0.00081
O4 0.00374 -0.01018 -0.00474
O5 0.00063 -0.00660 0.00092
O6 0.00199 -0.00112 0.00225
O7 -0.00053 -0.00203 -0.00012
O8 -0.00448 -0.00626 0.00118
O9 -0.00077 -0.01002 0.00577
O10 0.00150 -0.00226 0.00406
O11 -0.00169 0.00285 -0.00899
O12 -0.00067 -0.00524 -0.00143
O13 0.00100 -0.00710 0.00383
O14 -0.00144 0.00476 0.00437
O15 0.00188 -0.00010 0.00158
O16 0.00765 -0.00236 -0.00021
O17 0.27347 0.52785 -0.00551
O18 -0.00015 0.00232 0.00042
O19 0.00089 0.00369 -0.00081
O20 0.00153 0.00127 0.00258
O21 0.00357 -0.00542 -0.00129
O22 -0.00134 0.00530 0.00157
O23 -0.00339 0.00156 0.00106
O24 -0.00075 0.00405 0.00736
O25 -0.01338 0.07553 -0.01444
O26 -0.00087 -0.00703 -0.00259
O27 0.00114 -0.00192 0.00123
O28 -0.02976 0.12263 0.07211
O29 0.00667 -0.00275 0.00096
O30 0.00016 -0.00138 0.00174
O31 0.00149 -0.00317 0.00137
O32 -0.01374 -0.01585 -0.00893
O33 0.03828 0.31089 -0.31479
O34 -0.00122 -0.00013 0.00164
O35 0.00054 -0.00536 -0.00145
O36 0.00653 -0.01209 -0.01267

P9 moved by -0.00074 -0.01498 -0.00001
K1 0.00008 -0.00001 0.00189
K2 -0.00019 -0.00279 -0.00086
K3 -0.00355 0.01005 -0.00507
K4 -0.00647 -0.00935 0.00400
Tl1 -0.00188 -0.02273 -0.00631
Tl2 -0.00541 0.00035 0.02331
Tl3 0.00198 0.00454 -0.00231
Tl4 0.00498 -0.00622 0.00965
Rb1 -0.00008 -0.00612 0.00072
Rb2 -0.00064 0.00357 -0.00252
Rb3 0.00166 0.00564 -0.00779
Rb4 0.00073 -0.00230 -0.00083
P1 0.02205 -0.02056 0.00485
P2 -0.00065 -0.00286 0.00502
P3 0.00112 0.01074 -0.00882
P4 -0.00026 -0.01614 0.00394
P5 0.00487 -0.01636 -0.00173
P6 -0.00188 0.00455 -0.00016
P7 0.00033 0.00239 0.00310
P8 0.03196 -0.00901 0.02792
P9 0.28378 1.15865 -0.23659
P10 -0.00352 -0.00407 -0.00091
P11 0.00146 -0.00370 -0.00122
P12 0.00572 -0.09586 -0.05110
O1 -0.01515 0.01699 -0.00559
O2 -0.00064 -0.00173 0.00171
O3 0.00431 -0.00384 0.00395
O4 -0.00164 0.01283 0.00454
O5 0.00033 0.00861 0.00029
O6 0.00205 0.00170 -0.00107
O7 -0.00023 0.00182 0.00056
O8 -0.00077 0.00586 -0.00312
O9 -0.00080 0.00949 -0.00234
O10 -0.00073 0.00306 -0.00241
O11 0.00032 -0.00121 0.00546
O12 0.00082 0.00326 -0.00305
O13 -0.00435 0.00561 -0.00325
O14 -0.00052 -0.00294 -0.00142
O15 0.00249 0.00094 -0.00076
O16 -0.00735 0.00188 -0.00082
O17 -0.30686 -0.57376 0.00593
O18 0.00068 -0.00120 0.00064
O19 -0.00312 -0.00777 -0.00004
O20 -0.00295 -0.00100 -0.00368
O21 -0.00245 0.00537 0.00205
O22 0.00166 -0.00512 -0.00122
O23 0.00204 -0.00256 -0.00340
O24 -0.00019 -0.00444 -0.00909
O25 0.00898 -0.07375 0.01146
O26 -0.00126 0.00063 0.00087
O27 -0.00157 0.00247 -0.00236
O28 0.02832 -0.11718 -0.06641
O29 -0.00555 0.00567 -0.00116
O30 0.00384 0.00141 -0.00152
O31 -0.00263 -0.00231 -0.00118
O32 0.01027 0.01469 0.00827
O33 -0.03604 -0.30508 0.29504
O34 0.00030 0.00244 0.00249
O35 -0.00127 0.00555 0.00146
O36 -0.00651 0.01119 0.01099

P9 moved by 0.00147 0.00111 0.01489
K1 0.00087 -0.00031 0.00402
K2 -0.00007 -0.00025 -0.00054
K3 0.01182 0.00153 -0.00722
K4 -0.00453 -0.00597 -0.00743
Tl1 0.00105 0.00556 -0.00293
Tl2 -0.00606 -0.01320 0.00287
Tl3 -0.00101 0.00120 0.00462
Tl4 0.00827 -0.01214 0.01332
Rb1 0.00081 0.00135 0.00190
Rb2 0.00075 0.00047 0.00913
Rb3 -0.00738 0.01024 0.01473
Rb4 -0.00038 0.00133 0.00395
P1 -0.01142 0.00314 -0.01677
P2 -0.00058 0.00089 0.00899
P3 0.00514 0.00885 0.00698
P4 0.00129 0.00359 -0.00123
P5 0.00143 -0.00384 -0.01625
P6 -0.00213 0.00166 0.01276
P7 0.00113 -0.00036 0.01101
P8 0.04864 -0.03894 0.03241
P9 -0.07544 0.11457 -0.93941
P10 -0.00334 -0.00075 0.01128
P11 0.00115 0.00083 0.00547
P12 0.01048 0.11659 0.01896
O1 0.00985 -0.02262 0.02276
O2 0.00004 -0.00418 -0.00368
O3 0.00041 -0.00082 -0.00374
O4 0.00218 0.00012 0.00294
O5 0.00132 0.00272 0.00504
O6 0.00141 -0.00028 -0.00206
O7 -0.00044 -0.00146 -0.00198
O8 -0.00265 -0.00047 0.00223
O9 0.00012 -0.00273 0.01026
O10 0.00162 0.00031 -0.00452
O11 -0.00232 -0.00195 -0.00347
O12 -0.00060 -0.00048 -0.00209
O13 -0.00158 -0.00124 0.00421
O14 -0.00045 -0.00265 -0.00511
O15 0.00032 0.00257 -0.00603
O16 -0.00137 0.01594 0.00670
O17 0.04389 0.05411 0.09728
O18 0.00028 0.00030 -0.00534
O19 -0.00473 -0.00604 -0.00655
O20 -0.00908 0.00181 -0.00188
O21 0.00128 -0.00230 0.00829
O22 0.00214 0.00072 -0.00694
O23 0.00315 0.00225 -0.00691
O24 -0.00694 0.00780 -0.00968
O25 0.08061 -0.01161 0.08993
O26 -0.00089 -0.00421 -0.00442
O27 -0.00177 0.00152 -0.00430
O28 -0.06368 0.07545 0.19926
O29 0.00334 0.00135 0.00834
O30 0.00373 0.00012 -0.00697
O31 -0.00348 -0.00111 -0.00349
O32 -0.01773 -0.02291 0.00098
O33 -0.02506 -0.26139 0.48319
O34 0.00183 -0.00025 -0.00507
O35 0.00045 0.00316 -0.00163
O36 0.00432 -0.01761 -0.01615

P9 moved by -0.00147 -0.00111 -0.01489
K1 -0.00007 0.00125 -0.00355
K2 0.00009 0.00030 0.00053
K3 -0.01069 -0.00205 0.00617
K4 0.00514 0.00695 0.00753
Tl1 -0.00018 -0.00539 0.00313
Tl2 0.00536 0.01173 -0.00270
Tl3 0.00097 -0.00283 -0.00413
Tl4 -0.00883 0.01254 -0.01401
Rb1 -0.00019 -0.00223 -0.00093
Rb2 -0.00037 -0.00016 -0.00872
Rb3 0.00728 -0.01049 -0.01492
Rb4 0.00047 -0.00073 -0.00479
P1 0.01347 -0.00276 0.01575
P2 -0.00119 -0.00303 -0.00857
P3 -0.00490 -0.00751 -0.00909
P4 0.00230 -0.00189 0.00433
P5 -0.00415 0.00487 0.01682
P6 0.00028 -0.00321 -0.01421
P7 0.00107 0.00177 -0.01361
P8 -0.04430 0.03853 -0.03089
P9 0.07141 -0.16024 0.96128
P10 0.00010 0.00207 -0.01242
P11 -0.00122 0.00245 -0.00527
P12 -0.00808 -0.11391 -0.01863
O1 -0.01312 0.02120 -0.02303
O2 -0.00051 0.00395 0.00620
O3 0.00513 -0.00106 0.00689
O4 -0.00010 0.00260 -0.00308
O5 -0.00036 -0.00068 -0.00384
O6 0.00264 0.00088 0.00323
O7 -0.00031 0.00131 0.00241
O8 -0.00260 0.00013 -0.00414
O9 -0.00171 0.00221 -0.00685
O10 -0.00085 0.00052 0.00615
O11 0.00097 0.00365 -0.00005
O12 0.00076 -0.00148 -0.00235
O13 -0.00172 -0.00024 -0.00361
O14 -0.00151 0.00442 0.00802
O15 0.00404 -0.00176 0.00685
O16 0.00178 -0.01645 -0.00761
O17 -0.04032 -0.04951 -0.09653
O18 0.00021 0.00081 0.00642
O19 0.00255 0.00196 0.00575
O20 0.00768 -0.00149 0.00089
O21 -0.00010 0.00227 -0.00759
O22 -0.00181 -0.00057 0.00730
O23 -0.00451 -0.00332 0.00454
O24 0.00583 -0.00800 0.00794
O25 -0.08020 0.01267 -0.09255
O26 -0.00124 -0.00218 0.00268
O27 0.00131 -0.00093 0.00312
O28 0.05787 -0.06217 -0.18644
O29 -0.00227 0.00154 -0.00851
O30 0.00029 -0.00010 0.00716
O31 0.00231 -0.00439 0.00366
O32 0.01413 0.02165 -0.00137
O33 0.03022 0.29029 -0.51612
O34 -0.00273 0.00255 0.00919
O35 -0.00120 -0.00293 0.00156
O36 -0.00430 0.01661 0.01460

P10 moved by 0.01500 -0.00003 0.00002
K1 0.00021 0.00244 -0.00068
K2 0.00198 0.00083 0.00071
K3 0.00191 0.00011 -0.00071
K4 -0.00030 0.00089 0.00217
Tl1 -0.00029 0.00010 0.00021
Tl2 0.00087 -0.00086 0.00072
Tl3 0.00387 -0.00578 -0.00702
Tl4 0.00760 0.00399 -0.02862
Rb1 -0.00522 -0.00124 0.00481
Rb2 -0.00208 0.01263 0.00587
Rb3 -0.00186 -0.00139 0.00087
Rb4 0.02628 -0.00108 0.00054
P1 0.00398 -0.00001 -0.00508
P2 0.00338 -0.00882 -0.00265
P3 0.00794 0.00392 -0.00110
P4 0.00439 -0.00013 -0.00064
P5 -0.00149 0.00040 0.00059
P6 0.00597 -0.01625 -0.00365
P7 0.06877 -0.03012 0.04593
P8 -0.00072 0.00056 0.00175
P9 -0.00170 0.00187 -0.00045
P10 -1.19238 0.00510 0.22909
P11 -0.02651 0.00381 0.01703
P12 -0.00366 0.00177 0.00448
O1 -0.00144 -0.00039 -0.00050
O2 -0.00171 0.00035 0.00219
O3 -0.00182 0.00208 -0.00067
O4 -0.00001 0.00226 0.00203
O5 0.00053 0.00095 0.00046
O6 -0.00065 0.00130 0.00129
O7 -0.00069 -0.00484 -0.00415
O8 -0.00353 0.00015 -0.00101
O9 -0.00267 0.00188 0.00464
O10 0.00119 0.00495 0.00088
O11 -0.00217 -0.00060 -0.00087
O12 -0.00191 -0.00161 -0.00033
O13 -0.00186 -0.00059 0.00092
O14 -0.00958 0.01134 0.00409
O15 0.09697 -0.03375 0.04661
O16 0.00070 -0.00070 -0.00091
O17 0.00030 -0.00074 0.00021
O18 0.00049 0.00575 0.00176
O19 -0.00400 -0.00690 0.00088
O20 0.00046 0.00156 -0.00031
O21 0.00048 0.00001 -0.00007
O22 -0.00367 0.00203 0.00209
O23 -0.00727 0.00458 -0.00851
O24 0.00100 -0.00116 -0.00229
O25 0.00029 -0.00009 -0.00032
O26 0.09136 0.05100 -0.00157
O27 0.01387 0.00196 0.00033
O28 0.00141 0.00014 -0.00095
O29 -0.00153 0.00077 0.00304
O30 0.67197 0.06214 -0.01146
O31 -0.01828 -0.00476 -0.00785
O32 0.00124 -0.00014 -0.00013
O33 0.00358 -0.00315 0.00251
O34 0.27041 -0.06670 -0.28321
O35 0.00739 0.00028 -0.00693
O36 -0.00179 -0.00206 -0.00605

P10 moved by -0.01500 0.00003 -0.00002
K1 0.00057 -0.00148 0.00116
K2 -0.00198 -0.00075 -0.00071
K3 -0.00068 -0.00065 -0.00042
K4 0.00091 0.00013 -0.00209
Tl1 0.00116 0.00009 -0.00005
Tl2 -0.00148 -0.00052 -0.00056
Tl3 -0.00398 0.00417 0.00753
Tl4 -0.00815 -0.00363 0.02775
Rb1 0.00586 0.00037 -0.00386
Rb2 0.00250 -0.01238 -0.00548
Rb3 0.00161 0.00127 -0.00085
Rb4 -0.02602 0.00172 -0.00146
P1 -0.00188 0.00042 0.00406
P2 -0.00509 0.00679 0.00306
P3 -0.00765 -0.00251 -0.00093
P4 -0.00075 0.00183 0.00371
P5 -0.00119 0.00058 -0.00012
P6 -0.00791 0.01450 0.00220
P7 -0.06686 0.03080 -0.04769
P8 0.00453 -0.00071 0.00041
P9 -0.00033 -0.00201 0.00312
P10 1.26246 0.01235 -0.21891
P11 0.02676 -0.00070 -0.01691
P12 0.00654 0.00004 -0.00454
O1 -0.00189 -0.00096 0.00021
O2 0.00122 -0.00064 0.00029
O3 0.00735 -0.00393 0.00379
O4 0.00208 0.00046 -0.00216
O5 0.00045 0.00110 0.00075
O6 0.00467 -0.00074 -0.00013
O7 -0.00003 0.00483 0.00467
O8 -0.00174 -0.00051 -0.00089
O9 0.00106 -0.00238 -0.00122
O10 -0.00046 -0.00415 0.00074
O11 0.00079 0.00227 -0.00267
O12 0.00207 -0.00036 -0.00408
O13 -0.00145 -0.00089 -0.00030
O14 0.00774 -0.00947 -0.00124
O15 -0.09275 0.03304 -0.04388
O16 -0.00031 0.00035 -0.00006
O17 0.00062 0.00091 -0.00023
O18 0.00008 -0.00462 -0.00072
O19 0.00176 0.00280 -0.00173
O20 -0.00205 -0.00119 -0.00090
O21 0.00071 -0.00005 0.00084
O22 0.00400 -0.00185 -0.00173
O23 0.00616 -0.00564 0.00628
O24 -0.00194 0.00086 0.00043
O25 -0.00270 0.00151 -0.00196
O26 -0.09479 -0.05782 -0.00050
O27 -0.01442 -0.00141 -0.00153
O28 0.00044 0.00199 0.00040
O29 0.00259 0.00212 -0.00321
O30 -0.74338 -0.07187 0.01372
O31 0.01719 -0.00053 0.00779
O32 -0.00486 -0.00101 -0.00030
O33 -0.00242 0.00205 -0.00200
O34 -0.26829 0.06513 0.27179
O35 -0.00818 -0.00003 0.00701
O36 0.00175 0.00090 0.00433

P10 moved by 0.00074 0.01498 0.00001
K1 0.00365 0.01098 -0.00554
K2 0.00334 -0.00056 0.00414
K3 -0.00004 0.00191 -0.00187
K4 0.00159 -0.00385 -0.00065
Tl1 -0.00165 0.00278 0.00462
Tl2 -0.00134 0.00286 -0.00146
Tl3 -0.00163 0.00179 0.00529
Tl4 0.00195 -0.00750 -0.00874
Rb1 -0.00066 -0.00403 -0.00714
Rb2 0.01005 0.01605 0.00823
Rb3 0.00067 0.00832 -0.00153
Rb4 0.00330 -0.00751 -0.00190
P1 0.00096 -0.00483 -0.00018
P2 -0.01626 0.02235 -0.00991
P3 -0.00639 0.01855 0.00131
P4 0.00138 -0.00337 0.00009
P5 -0.00087 0.00245 0.00212
P6 -0.01023 0.02130 0.00131
P7 -0.08379 0.00314 -0.02875
P8 0.00259 0.00398 0.00049
P9 -0.00041 0.00474 -0.00058
P10 -0.07364 -0.66686 -0.10290
P11 -0.05011 0.09734 0.12227
P12 0.00204 0.00078 0.00468
O1 -0.00243 0.00092 -0.00194
O2 0.00241 -0.01448 -0.00327
O3 0.00861 -0.00880 0.00570
O4 0.00108 0.00469 0.00090
O5 -0.00051 0.00058 -0.00047
O6 0.00595 -0.00232 0.00270
O7 -0.00212 -0.02865 -0.01610
O8 -0.00210 0.00071 -0.00162
O9 -0.00054 0.00362 0.00139
O10 0.00843 -0.00783 0.00738
O11 0.00059 -0.00530 -0.00121
O12 -0.00077 0.00120 -0.00020
O13 -0.00165 -0.00047 0.00015
O14 0.01204 -0.01199 -0.00416
O15 -0.00671 0.11654 -0.06973
O16 0.00016 -0.00260 -0.00173
O17 -0.00040 -0.00327 0.00061
O18 0.00402 -0.01049 -0.00059
O19 -0.00252 -0.00883 0.00117
O20 -0.00095 -0.00182 -0.00049
O21 0.00032 -0.00178 -0.00067
O22 0.00234 -0.00477 -0.00320
O23 0.01198 -0.00879 0.01104
O24 -0.00042 -0.00311 -0.00088
O25 -0.00053 -0.00104 0.00013
O26 0.07196 0.25589 0.03411
O27 0.03026 -0.01733 -0.00048
O28 0.00076 -0.00077 -0.00077
O29 0.00122 0.00383 -0.00035
O30 0.10746 0.10096 0.00450
O31 0.01580 0.01891 0.00061
O32 -0.00239 0.00013 -0.00200
O33 0.00031 -0.00261 0.00257
O34 -0.05576 0.11070 0.09733
O35 0.00989 0.00732 -0.04024
O36 -0.00026 0.00023 -0.00360

P10 moved by -0.00074 -0.01498 -0.00001
K1 -0.00283 -0.01000 0.00600
K2 -0.00334 0.00061 -0.00415
K3 0.00127 -0.00244 0.00073
K4 -0.00096 0.00485 0.00072
Tl1 0.00251 -0.00258 -0.00444
Tl2 0.00072 -0.00425 0.00160
Tl3 0.00155 -0.00334 -0.00476
Tl4 -0.00248 0.00794 0.00783
Rb1 0.00127 0.00309 0.00809
Rb2 -0.00988 -0.01601 -0.00803
Rb3 -0.00090 -0.00845 0.00159
Rb4 -0.00323 0.00808 0.00106
P1 0.00113 0.00527 -0.00081
P2 0.01435 -0.02435 0.01030
P3 0.00664 -0.01714 -0.00332
P4 0.00224 0.00504 0.00305
P5 -0.00179 -0.00148 -0.00164
P6 0.00859 -0.02279 -0.00268
P7 0.08571 -0.00170 0.02645
P8 0.00123 -0.00414 0.00163
P9 -0.00162 -0.00485 0.00324
P10 0.05642 0.63446 0.08174
P11 0.05043 -0.09253 -0.12121
P12 0.00081 0.00107 -0.00468
O1 -0.00090 -0.00227 0.00163
O2 -0.00286 0.01418 0.00573
O3 -0.00310 0.00690 -0.00259
O4 0.00099 -0.00198 -0.00106
O5 0.00148 0.00147 0.00167
O6 -0.00187 0.00293 -0.00154
O7 0.00133 0.02882 0.01675
O8 -0.00315 -0.00105 -0.00031
O9 -0.00106 -0.00412 0.00203
O10 -0.00756 0.00859 -0.00572
O11 -0.00195 0.00697 -0.00236
O12 0.00093 -0.00312 -0.00425
O13 -0.00167 -0.00099 0.00044
O14 -0.01397 0.01365 0.00698
O15 0.01439 -0.11856 0.07706
O16 0.00022 0.00226 0.00076
O17 0.00132 0.00342 -0.00063
O18 -0.00365 0.01168 0.00164
O19 0.00032 0.00474 -0.00205
O20 -0.00065 0.00219 -0.00071
O21 0.00086 0.00175 0.00143
O22 -0.00204 0.00490 0.00356
O23 -0.01310 0.00758 -0.01321
O24 -0.00053 0.00281 -0.00095
O25 -0.00187 0.00244 -0.00240
O26 -0.06619 -0.23260 -0.02608
O27 -0.03064 0.01780 -0.00070
O28 0.00109 0.00287 0.00021
O29 -0.00016 -0.00096 0.00019
O30 -0.09970 -0.09840 -0.00413
O31 -0.01694 -0.02427 -0.00046
O32 -0.00121 -0.00129 0.00156
O33 0.00085 0.00148 -0.00203
O34 0.05354 -0.10555 -0.09062
O35 -0.01062 -0.00719 0.04003
O36 0.00024 -0.00145 0.00182

P10 moved by 0.00147 0.00111 0.01489
K1 0.00082 0.00083 -0.00486
K2 0.00191 0.00281 0.00222
K3 0.00135 -0.00124 0.00328
K4 0.00087 0.00118 0.00886
Tl1 -0.00058 0.00158 0.00592
Tl2 -0.00056 -0.00084 -0.00032
Tl3 -0.00700 0.01097 0.01313
Tl4 -0.01069 -0.00176 0.00339
Rb1 0.00538 -0.01161 0.01522
Rb2 0.00666 0.01250 -0.00350
Rb3 -0.00098 -0.00426 0.00198
Rb4 -0.00251 -0.00305 -0.00759
P1 0.00144 -0.00188 0.01147
P2 -0.00389 0.00220 -0.01626
P3 0.00065 -0.00196 -0.00324
P4 -0.00078 -0.00091 0.01099
P5 -0.00029 -0.00040 0.00894
P6 -0.00391 -0.01210 -0.01940
P7 0.11171 -0.03194 0.02384
P8 0.00576 -0.00002 0.00512
P9 -0.00063 0.00076 0.01282
P10 0.07995 -0.14006 -0.95178
P11 -0.01408 0.06200 0.03218
P12 0.00716 0.00541 0.01241
O1 -0.00468 0.00093 -0.00597
O2 -0.00032 0.00011 0.00499
O3 0.00326 0.00058 0.00489
O4 0.00226 0.00050 -0.00548
O5 0.00001 0.00104 -0.00412
O6 0.00282 0.00091 0.00520
O7 -0.00212 -0.00767 -0.00136
O8 -0.00231 0.00143 -0.00500
O9 -0.00067 0.00171 -0.00514
O10 -0.00012 0.00267 0.00941
O11 -0.00081 0.00098 -0.00221
O12 0.00397 0.00252 -0.00650
O13 -0.00369 0.00080 -0.00478
O14 -0.01874 0.01986 0.02599
O15 0.04460 -0.08558 0.19654
O16 0.00002 -0.00093 -0.00418
O17 0.00004 -0.00073 -0.00309
O18 0.00218 0.00157 0.00900
O19 -0.00080 0.00005 0.00176
O20 -0.00266 -0.00320 -0.00291
O21 0.00035 0.00155 -0.00415
O22 -0.00227 0.00098 0.00885
O23 -0.01422 0.00966 -0.01622
O24 -0.00060 -0.00146 -0.00202
O25 -0.00331 0.00152 -0.00493
O26 0.02018 0.07676 0.08975
O27 0.01261 -0.00689 0.00608
O28 0.00096 -0.00401 -0.00630
O29 0.00066 0.00261 -0.00695
O30 0.05302 0.01503 0.09829
O31 -0.02749 -0.01001 -0.00096
O32 -0.00512 -0.00281 -0.00694
O33 0.00170 0.00112 -0.00616
O34 -0.24025 0.10357 0.49602
O35 0.00412 -0.01114 -0.01052
O36 -0.00036 -0.00230 -0.00568

P10 moved by -0.00147 -0.00111 -0.01489
K1 -0.00003 0.00010 0.00537
K2 -0.00190 -0.00273 -0.00226
K3 -0.00013 0.00069 -0.00441
K4 -0.00022 -0.00017 -0.00874
Tl1 0.00143 -0.00137 -0.00576
Tl2 -0.00005 -0.00054 0.00051
Tl3 0.00693 -0.01254 -0.01248
Tl4 0.00995 0.00208 -0.00417
Rb1 -0.00478 0.01090 -0.01445
Rb2 -0.00629 -0.01231 0.00394
Rb3 0.00075 0.00412 -0.00196
Rb4 0.00251 0.00367 0.00678
P1 0.00062 0.00230 -0.01243
P2 0.00215 -0.00438 0.01672
P3 -0.00038 0.00332 0.00116
P4 0.00440 0.00261 -0.00784
P5 -0.00235 0.00142 -0.00847
P6 0.00196 0.01050 0.01793
P7 -0.10891 0.03252 -0.02611
P8 -0.00191 -0.00010 -0.00291
P9 -0.00139 -0.00093 -0.01012
P10 -0.12627 0.16015 0.97339
P11 0.01397 -0.05797 -0.03274
P12 -0.00438 -0.00363 -0.01243
O1 0.00137 -0.00228 0.00566
O2 -0.00015 -0.00035 -0.00249
O3 0.00228 -0.00246 -0.00174
O4 -0.00019 0.00221 0.00531
O5 0.00095 0.00098 0.00534
O6 0.00122 -0.00030 -0.00403
O7 0.00138 0.00764 0.00202
O8 -0.00293 -0.00180 0.00307
O9 -0.00093 -0.00223 0.00854
O10 0.00088 -0.00184 -0.00783
O11 -0.00056 0.00069 -0.00131
O12 -0.00384 -0.00448 0.00203
O13 0.00037 -0.00228 0.00537
O14 0.01674 -0.01796 -0.02302
O15 -0.03301 0.07527 -0.18237
O16 0.00035 0.00055 0.00320
O17 0.00088 0.00090 0.00304
O18 -0.00166 -0.00047 -0.00793
O19 -0.00142 -0.00411 -0.00258
O20 0.00105 0.00354 0.00169
O21 0.00082 -0.00160 0.00492
O22 0.00260 -0.00083 -0.00850
O23 0.01305 -0.01072 0.01410
O24 -0.00034 0.00116 0.00013
O25 0.00088 -0.00010 0.00262
O26 -0.02149 -0.08076 -0.09201
O27 -0.01318 0.00754 -0.00714
O28 0.00091 0.00615 0.00573
O29 0.00042 0.00029 0.00674
O30 -0.04330 -0.01444 -0.09767
O31 0.02625 0.00456 0.00116
O32 0.00155 0.00170 0.00653
O33 -0.00054 -0.00220 0.00665
O34 0.26839 -0.11189 -0.52829
O35 -0.00485 0.01108 0.01061
O36 0.00039 0.00112 0.00392

P11 moved by 0.01500 -0.00003 0.00002
K1 0.00191 0.00458 -0.00906
K2 0.02692 0.00170 0.00249
K3 0.00162 -0.00077 -0.00058
K4 0.00045 -0.00073 0.00262
Tl1 -0.00380 -0.00088 -0.00441
Tl2 0.00159 -0.00296 0.00409
Tl3 0.00072 -0.00200 -0.00085
Tl4 0.00047 0.00702 -0.00338
Rb1 -0.00170 0.00153 0.00040
Rb2 -0.00123 -0.00171 0.00030
Rb3 -0.00158 0.00540 0.00193
Rb4 0.00536 0.00351 0.00034
P1 0.00131 0.00115 -0.00059
P2 0.06210 -0.08927 0.11192
P3 0.01060 -0.01976 -0.01289
P4 0.00444 0.00113 0.00261
P5 -0.00070 -0.00054 0.00586
P6 0.00650 -0.00746 -0.00044
P7 0.00810 -0.00920 -0.00016
P8 0.00151 0.00074 0.00283
P9 -0.00230 -0.00153 0.00278
P10 -0.02814 -0.04807 -0.00844
P11 -0.73222 -0.24954 0.01268
P12 0.00090 0.00026 0.00007
O1 -0.00159 -0.00073 -0.00027
O2 -0.00354 0.03707 0.00292
O3 -0.00455 0.00357 -0.00001
O4 0.00057 0.00102 0.00003
O5 0.00142 0.00102 -0.00100
O6 -0.03001 0.00865 -0.01365
O7 0.26708 0.29723 -0.00621
O8 -0.00412 -0.00088 -0.00171
O9 -0.00137 -0.00056 0.00229
O10 0.00738 0.00963 -0.03509
O11 -0.00327 0.00782 0.00352
O12 -0.00124 -0.00117 -0.00192
O13 -0.00298 -0.00008 -0.00106
O14 -0.00310 0.00570 0.00403
O15 -0.00037 0.01115 -0.00352
O16 0.00072 -0.00104 -0.00232
O17 0.00141 0.00109 -0.00126
O18 -0.00259 0.00027 0.00165
O19 0.00042 0.00425 0.00155
O20 -0.00147 0.00057 -0.00107
O21 -0.00098 -0.00024 -0.00356
O22 -0.00246 0.00250 0.00067
O23 -0.00225 0.00146 -0.00308
O24 0.00092 0.00026 -0.00166
O25 -0.00110 0.00085 -0.00183
O26 0.09134 -0.01542 -0.05122
O27 0.23243 -0.00693 0.01755
O28 0.00126 0.00183 -0.00071
O29 0.00009 0.00097 0.00010
O30 0.02150 0.00450 -0.00173
O31 -0.00662 0.00224 -0.00024
O32 -0.00140 -0.00048 -0.00026
O33 0.00167 -0.00057 -0.00049
O34 -0.00241 0.01228 0.01086
O35 0.08639 0.02021 -0.02041
O36 0.00002 -0.00064 -0.00098

P11 moved by -0.01500 0.00003 -0.00002
K1 -0.00117 -0.00361 0.00951
K2 -0.02665 -0.00155 -0.00235
K3 -0.00039 0.00022 -0.00054
K4 0.00016 0.00174 -0.00252
Tl1 0.00476 0.00104 0.00447
Tl2 -0.00221 0.00157 -0.00395
Tl3 -0.00079 0.00040 0.00140
Tl4 -0.00100 -0.00668 0.00260
Rb1 0.00234 -0.00243 0.00059
Rb2 0.00163 0.00201 0.00008
Rb3 0.00132 -0.00553 -0.00191
Rb4 -0.00529 -0.00293 -0.00122
P1 0.00078 -0.00071 -0.00034
P2 -0.06512 0.08774 -0.11227
P3 -0.01036 0.02127 0.01089
P4 -0.00080 0.00058 0.00053
P5 -0.00197 0.00151 -0.00535
P6 -0.00844 0.00588 -0.00103
P7 -0.00615 0.01040 -0.00250
P8 0.00230 -0.00090 -0.00065
P9 0.00027 0.00137 -0.00009
P10 0.02525 0.04992 0.00740
P11 0.75877 0.22618 0.00463
P12 0.00195 0.00157 -0.00006
O1 -0.00175 -0.00062 -0.00005
O2 0.00313 -0.03751 -0.00042
O3 0.01012 -0.00548 0.00317
O4 0.00150 0.00168 -0.00021
O5 -0.00043 0.00103 0.00221
O6 0.03367 -0.00797 0.01463
O7 -0.26379 -0.28012 0.00614
O8 -0.00115 0.00052 -0.00019
O9 -0.00026 0.00004 0.00108
O10 -0.00663 -0.00888 0.03694
O11 0.00188 -0.00623 -0.00709
O12 0.00140 -0.00079 -0.00253
O13 -0.00034 -0.00139 0.00165
O14 0.00117 -0.00386 -0.00107
O15 0.00484 -0.01046 0.00441
O16 -0.00034 0.00070 0.00134
O17 -0.00049 -0.00090 0.00123
O18 0.00315 0.00086 -0.00060
O19 -0.00266 -0.00836 -0.00239
O20 -0.00013 -0.00020 -0.00014
O21 0.00217 0.00020 0.00429
O22 0.00280 -0.00235 -0.00030
O23 0.00095 -0.00244 0.00072
O24 -0.00185 -0.00057 -0.00022
O25 -0.00131 0.00056 -0.00047
O26 -0.09396 0.00806 0.04772
O27 -0.26237 0.01364 -0.02789
O28 0.00059 0.00030 0.00015
O29 0.00098 0.00192 -0.00030
O30 -0.01770 -0.00445 0.00199
O31 0.00550 -0.00754 0.00042
O32 -0.00220 -0.00066 -0.00017
O33 -0.00052 -0.00051 0.00100
O34 0.00156 -0.01023 -0.00692
O35 -0.08665 -0.01648 0.01536
O36 -0.00004 -0.00055 -0.00079

P11 moved by 0.00074 0.01498 0.00001
K1 0.00420 -0.00115 -0.01355
K2 0.00529 -0.01030 0.00533
K3 0.00098 0.00274 -0.00004
K4 -0.00240 0.00340 -0.00617
Tl1 0.00068 -0.01034 0.00500
Tl2 -0.00084 0.00023 -0.00259
Tl3 -0.00093 0.00233 0.00104
Tl4 0.00963 0.01292 -0.00515
Rb1 0.00146 -0.00328 0.00315
Rb2 0.00040 0.00550 -0.00020
Rb3 0.00104 0.01678 0.00541
Rb4 -0.00187 -0.00267 0.00126
P1 0.00188 -0.00247 -0.00337
P2 -0.03075 0.00818 -0.02983
P3 -0.00627 0.02112 0.00181
P4 0.00080 -0.00334 0.00231
P5 -0.00220 -0.00753 0.00973
P6 0.00206 0.01743 -0.00382
P7 -0.01771 0.02026 -0.00351
P8 0.00281 0.00210 -0.00150
P9 -0.00210 0.00526 0.00034
P10 -0.00035 0.09301 0.05150
P11 -0.29761 -1.17681 0.23104
P12 0.00201 0.00355 0.00014
O1 -0.00213 -0.00052 0.00053
O2 0.00787 -0.00407 0.00067
O3 0.00493 -0.00831 0.00511
O4 0.00092 0.00417 0.00152
O5 0.00159 0.00566 0.00001
O6 0.00358 0.00000 0.00463
O7 0.32201 0.60047 -0.02338
O8 -0.00197 0.00114 -0.00181
O9 -0.00187 0.00345 0.00296
O10 -0.00013 0.00544 0.01139
O11 0.00188 -0.00483 -0.00457
O12 0.00053 0.00169 -0.00240
O13 -0.00334 0.00158 -0.00221
O14 0.00143 -0.01109 -0.00381
O15 0.01305 -0.01534 0.00469
O16 0.00066 0.00025 -0.00215
O17 0.00018 -0.00082 0.00073
O18 -0.00215 -0.00727 0.00265
O19 -0.00165 -0.01293 -0.00115
O20 -0.00112 -0.00141 -0.00019
O21 -0.00062 0.00125 -0.00782
O22 -0.00045 -0.00376 0.00198
O23 0.00038 -0.00795 0.00172
O24 -0.00050 -0.00176 0.00108
O25 0.00029 -0.00126 0.00056
O26 -0.02624 0.11750 0.07075
O27 -0.00629 0.07554 -0.01021
O28 0.00101 -0.00124 -0.00060
O29 0.00099 0.00209 0.00104
O30 -0.01103 -0.01320 -0.00600
O31 0.00629 -0.00603 0.00103
O32 -0.00227 -0.00131 0.00015
O33 0.00162 -0.00498 0.00169
O34 0.00450 -0.01052 -0.00995
O35 0.01823 0.30290 -0.28551
O36 -0.00039 -0.00145 -0.00147

P11 moved by -0.00074 -0.01498 -0.00001
K1 -0.00335 0.00206 0.01397
K2 -0.00530 0.01035 -0.00538
K3 0.00024 -0.00331 -0.00107
K4 0.00305 -0.00237 0.00635
Tl1 0.00026 0.01043 -0.00500
Tl2 0.00024 -0.00165 0.00276
Tl3 0.00086 -0.00394 -0.00051
Tl4 -0.01039 -0.01263 0.00442
Rb1 -0.00083 0.00241 -0.00217
Rb2 -0.00002 -0.00522 0.00056
Rb3 -0.00123 -0.01689 -0.00535
Rb4 0.00194 0.00332 -0.00212
P1 0.00021 0.00298 0.00241
P2 0.02882 -0.01095 0.03021
P3 0.00642 -0.01974 -0.00384
P4 0.00283 0.00508 0.00081
P5 -0.00048 0.00846 -0.00926
P6 -0.00391 -0.01910 0.00235
P7 0.02012 -0.01899 0.00088
P8 0.00101 -0.00230 0.00368
P9 0.00006 -0.00547 0.00242
P10 -0.00245 -0.09192 -0.05396
P11 0.25753 1.14467 -0.24192
P12 0.00084 -0.00172 -0.00014
O1 -0.00120 -0.00085 -0.00083
O2 -0.00824 0.00395 0.00188
O3 0.00063 0.00646 -0.00197
O4 0.00115 -0.00149 -0.00169
O5 -0.00060 -0.00361 0.00122
O6 0.00031 0.00071 -0.00360
O7 -0.28753 -0.55344 0.02226
O8 -0.00329 -0.00151 -0.00009
O9 0.00026 -0.00402 0.00046
O10 0.00096 -0.00452 -0.00992
O11 -0.00320 0.00654 0.00100
O12 -0.00038 -0.00365 -0.00205
O13 0.00001 -0.00305 0.00281
O14 -0.00342 0.01295 0.00678
O15 -0.00876 0.01613 -0.00376
O16 -0.00028 -0.00057 0.00119
O17 0.00076 0.00104 -0.00078
O18 0.00264 0.00840 -0.00157
O19 -0.00054 0.00890 0.00032
O20 -0.00048 0.00179 -0.00103
O21 0.00180 -0.00125 0.00856
O22 0.00076 0.00393 -0.00160
O23 -0.00176 0.00694 -0.00408
O24 -0.00043 0.00147 -0.00296
O25 -0.00272 0.00270 -0.00288
O26 0.02713 -0.12728 -0.07895
O27 0.00771 -0.07524 0.00962
O28 0.00084 0.00337 0.00002
O29 0.00007 0.00076 -0.00124
O30 0.01492 0.01320 0.00638
O31 -0.00748 0.00050 -0.00083
O32 -0.00132 0.00016 -0.00058
O33 -0.00047 0.00392 -0.00123
O34 -0.00541 0.01253 0.01397
O35 -0.01926 -0.30972 0.30534
O36 0.00038 0.00025 -0.00029

P11 moved by 0.00147 0.00111 0.01489
K1 -0.00507 -0.00940 0.00532
K2 0.01136 0.00168 -0.00676
K3 0.00013 0.00010 -0.00032
K4 0.00483 -0.00763 0.00803
Tl1 -0.01068 0.01486 0.02054
Tl2 0.00090 -0.00163 0.00628
Tl3 -0.00095 0.00079 0.00558
Tl4 -0.00986 -0.01134 -0.01308
Rb1 0.00126 -0.00033 0.00959
Rb2 0.00075 0.00210 0.00114
Rb3 0.00045 0.00455 -0.00193
Rb4 -0.00128 0.00260 0.00292
P1 0.00024 -0.00404 0.00957
P2 0.04638 -0.03926 0.02886
P3 0.00201 -0.00577 -0.01720
P4 -0.00188 0.00097 0.01440
P5 0.00302 0.00917 0.00851
P6 -0.00184 0.00182 -0.00305
P7 -0.01456 0.00064 -0.01880
P8 0.00346 0.00304 0.00929
P9 0.00103 0.00138 0.00643
P10 0.01320 0.12250 0.02425
P11 -0.08483 0.15229 -0.93435
P12 0.00226 0.00007 0.01021
O1 -0.00299 0.00184 -0.00561
O2 -0.00190 0.01683 0.00909
O3 0.00319 -0.00122 0.00529
O4 0.00174 -0.00006 -0.00504
O5 -0.00334 -0.00300 -0.00575
O6 -0.00493 0.00281 0.00031
O7 0.03831 0.04699 0.09306
O8 -0.00029 0.00038 -0.00931
O9 0.00157 0.00414 -0.00261
O10 -0.00962 0.00968 -0.00925
O11 0.00009 -0.00038 0.00650
O12 0.00351 -0.00108 -0.00981
O13 -0.00301 -0.00027 -0.00578
O14 0.00081 -0.00016 0.00412
O15 0.01446 -0.02261 0.02432
O16 0.00023 -0.00514 -0.00602
O17 0.00004 -0.00430 -0.00385
O18 0.00076 -0.00074 0.00210
O19 -0.00055 0.00283 0.00471
O20 -0.00241 -0.00134 -0.00325
O21 -0.00111 -0.00244 -0.00165
O22 -0.00037 0.00007 0.00003
O23 0.00177 -0.00211 0.00611
O24 0.00051 -0.00030 -0.00531
O25 -0.00324 0.00099 -0.00435
O26 -0.05585 0.05665 0.18428
O27 0.06998 -0.01021 0.08722
O28 0.00105 -0.00082 -0.00403
O29 0.00078 0.00398 -0.00406
O30 -0.01724 -0.02387 0.00175
O31 0.00460 -0.00254 0.01048
O32 -0.00241 -0.00069 -0.00456
O33 0.00059 0.00039 -0.00110
O34 0.00345 -0.01791 -0.01524
O35 0.00060 -0.28407 0.49815
O36 0.00092 -0.00148 -0.00635

P11 moved by -0.00147 -0.00111 -0.01489
K1 0.00598 0.01048 -0.00494
K2 -0.01124 -0.00164 0.00665
K3 0.00111 -0.00062 -0.00083
K4 -0.00420 0.00856 -0.00794
Tl1 0.01141 -0.01459 -0.02030
Tl2 -0.00151 0.00026 -0.00610
Tl3 0.00088 -0.00240 -0.00504
Tl4 0.00941 0.01191 0.01226
Rb1 -0.00063 -0.00058 -0.00863
Rb2 -0.00038 -0.00180 -0.00074
Rb3 -0.00071 -0.00464 0.00193
Rb4 0.00136 -0.00201 -0.00373
P1 0.00185 0.00443 -0.01060
P2 -0.04870 0.03745 -0.02762
P3 -0.00167 0.00714 0.01507
P4 0.00545 0.00068 -0.01127
P5 -0.00564 -0.00810 -0.00801
P6 -0.00002 -0.00340 0.00167
P7 0.01683 0.00078 0.01625
P8 0.00036 -0.00314 -0.00711
P9 -0.00304 -0.00144 -0.00381
P10 -0.01599 -0.12206 -0.02576
P11 0.08440 -0.10245 0.91680
P12 0.00057 0.00175 -0.01021
O1 -0.00033 -0.00318 0.00531
O2 0.00140 -0.01697 -0.00669
O3 0.00232 -0.00065 -0.00216
O4 0.00033 0.00282 0.00492
O5 0.00427 0.00501 0.00692
O6 0.00881 -0.00217 0.00060
O7 -0.04198 -0.05222 -0.09330
O8 -0.00491 -0.00071 0.00734
O9 -0.00317 -0.00462 0.00608
O10 0.01066 -0.00898 0.01072
O11 -0.00147 0.00204 -0.00996
O12 -0.00335 -0.00086 0.00536
O13 -0.00030 -0.00119 0.00635
O14 -0.00278 0.00194 -0.00122
O15 -0.01016 0.02351 -0.02355
O16 0.00015 0.00475 0.00502
O17 0.00087 0.00440 0.00383
O18 -0.00025 0.00185 -0.00106
O19 -0.00167 -0.00696 -0.00556
O20 0.00080 0.00170 0.00204
O21 0.00227 0.00237 0.00241
O22 0.00069 0.00008 0.00029
O23 -0.00315 0.00107 -0.00846
O24 -0.00145 -0.00002 0.00343
O25 0.00084 0.00040 0.00208
O26 0.06108 -0.07474 -0.20027
O27 -0.07254 0.01095 -0.08792
O28 0.00080 0.00292 0.00347
O29 0.00029 -0.00109 0.00389
O30 0.02124 0.02401 -0.00158
O31 -0.00578 -0.00294 -0.01034
O32 -0.00119 -0.00044 0.00414
O33 0.00057 -0.00153 0.00167
O34 -0.00437 0.02001 0.01910
O35 -0.00348 0.25461 -0.46549
O36 -0.00094 0.00029 0.00458

P12 moved by 0.01500 -0.00003 0.00002
K1 0.00114 0.00049 0.00085
K2 0.00081 -0.00032 0.00022
K3 0.00229 0.00055 -0.00033
K4 0.00433 0.00323 -0.01497
Tl1 -0.00207 -0.00187 0.00066
Tl2 -0.00073 0.00057 -0.00115
Tl3 0.03508 -0.00344 0.00289
Tl4 -0.00098 0.00121 0.00228
Rb1 -0.00059 0.01275 0.00674
Rb2 -0.00446 -0.00109 0.00558
Rb3 -0.00048 -0.00020 -0.00010
Rb4 0.00244 -0.00258 -0.00446
P1 0.07505 -0.02975 0.04276
P2 -0.00254 -0.00098 0.00167
P3 0.00034 0.00080 -0.00006
P4 0.00704 -0.01446 -0.00115
P5 0.00569 0.00267 -0.00056
P6 -0.00005 -0.00065 -0.00021
P7 0.00308 0.00133 -0.00264
P8 0.00629 -0.00662 0.00032
P9 -0.02718 -0.00337 0.01338
P10 -0.00673 0.00153 0.00571
P11 -0.00056 0.00227 0.00097
P12 -1.27407 -0.01912 0.22663
O1 0.09511 -0.03439 0.04801
O2 0.00008 -0.00069 0.00047
O3 0.00249 -0.00081 0.00120
O4 -0.00810 0.01173 0.00369
O5 -0.00218 -0.00354 0.00292
O6 0.00282 0.00079 0.00044
O7 -0.00039 -0.00033 -0.00011
O8 -0.00172 0.00513 -0.00001
O9 -0.00718 0.00487 -0.00551
O10 0.00206 -0.00057 -0.00089
O11 -0.00095 0.00103 -0.00236
O12 -0.00349 0.00118 -0.00022
O13 -0.00559 0.00212 -0.00172
O14 -0.00167 0.00072 0.00197
O15 0.00237 0.00067 -0.00103
O16 -0.00122 0.00067 0.00063
O17 0.00018 -0.00365 -0.00345
O18 -0.00024 0.00062 0.00030
O19 -0.00116 -0.00259 -0.00087
O20 -0.00230 0.00087 -0.00003
O21 -0.00073 -0.00130 0.00152
O22 -0.00169 0.00039 -0.00104
O23 -0.00170 -0.00015 -0.00011
O24 -0.00026 0.00298 -0.00145
O25 0.01154 0.00333 -0.00052
O26 -0.00042 -0.00409 -0.00225
O27 0.00035 0.00022 -0.00097
O28 0.09329 0.05403 0.00022
O29 -0.01785 -0.00192 -0.00384
O30 0.00523 0.00044 -0.00065
O31 -0.00182 -0.00327 0.00076
O32 0.75124 0.08827 -0.04276
O33 0.00876 0.00081 -0.00379
O34 -0.00128 0.00048 -0.00336
O35 0.00101 -0.00048 0.00009
O36 0.26229 -0.06654 -0.27032

P12 moved by -0.01500 0.00003 -0.00002
K1 -0.00035 0.00046 -0.00037
K2 -0.00080 0.00039 -0.00024
K3 -0.00106 -0.00112 -0.00082
K4 -0.00370 -0.00218 0.01496
Tl1 0.00292 0.00205 -0.00049
Tl2 0.00015 -0.00194 0.00130
Tl3 -0.03550 0.00180 -0.00236
Tl4 0.00039 -0.00083 -0.00308
Rb1 0.00118 -0.01360 -0.00577
Rb2 0.00482 0.00137 -0.00518
Rb3 0.00022 0.00006 0.00013
Rb4 -0.00235 0.00322 0.00366
P1 -0.07277 0.03090 -0.04461
P2 0.00079 -0.00111 -0.00126
P3 -0.00005 0.00059 -0.00200
P4 -0.00335 0.01630 0.00429
P5 -0.00836 -0.00169 0.00102
P6 -0.00182 -0.00095 -0.00119
P7 -0.00089 0.00005 0.00002
P8 -0.00252 0.00642 0.00189
P9 0.02482 0.00344 -0.01059
P10 0.00347 -0.00020 -0.00682
P11 0.00049 0.00106 -0.00079
P12 1.20301 0.00245 -0.23424
O1 -0.09861 0.03492 -0.05090
O2 -0.00056 0.00043 0.00203
O3 0.00304 -0.00106 0.00192
O4 0.01006 -0.00908 -0.00378
O5 0.00315 0.00558 -0.00170
O6 0.00122 -0.00020 0.00072
O7 -0.00037 0.00013 0.00053
O8 -0.00359 -0.00549 -0.00190
O9 0.00532 -0.00533 0.00881
O10 -0.00130 0.00139 0.00252
O11 -0.00042 0.00064 -0.00118
O12 0.00364 -0.00316 -0.00423
O13 0.00227 -0.00361 0.00232
O14 -0.00029 0.00108 0.00096
O15 0.00200 0.00015 0.00185
O16 0.00161 -0.00100 -0.00160
O17 0.00072 0.00363 0.00331
O18 0.00077 0.00050 0.00074
O19 -0.00107 -0.00149 0.00004
O20 0.00071 -0.00045 -0.00118
O21 0.00191 0.00127 -0.00076
O22 0.00200 -0.00023 0.00137
O23 0.00036 -0.00088 -0.00223
O24 -0.00064 -0.00328 -0.00044
O25 -0.01387 -0.00188 -0.00176
O26 -0.00171 -0.00232 0.00051
O27 -0.00080 0.00035 -0.00019
O28 -0.09013 -0.05126 -0.00046
O29 0.01885 0.00462 0.00381
O30 -0.00120 -0.00040 0.00088
O31 0.00067 -0.00224 -0.00058
O32 -0.67880 -0.07793 0.03812
O33 -0.00753 -0.00192 0.00418
O34 0.00040 0.00181 0.00746
O35 -0.00175 0.00068 -0.00014
O36 -0.26479 0.06910 0.28348

P12 moved by 0.00074 0.01498 0.00001
K1 0.00029 0.00233 -0.00058
K2 -0.00035 0.00149 -0.00133
K3 0.00383 -0.00044 0.00324
K4 0.00203 -0.00478 -0.00518
Tl1 0.00143 0.01126 -0.00172
Tl2 0.00334 0.01369 -0.00735
Tl3 0.00400 -0.01155 -0.00046
Tl4 0.00202 -0.00541 -0.00042
Rb1 0.01000 0.01490 0.00825
Rb2 -0.00091 -0.00297 -0.00698
Rb3 -0.00096 0.00178 0.00276
Rb4 -0.00174 0.00263 0.00428
P1 -0.08195 0.01040 -0.02696
P2 -0.00054 0.00155 -0.00214
P3 0.00090 0.00182 -0.00002
P4 -0.00379 0.02271 0.00424
P5 -0.00659 0.01617 0.00262
P6 -0.00141 -0.00331 -0.00070
P7 0.00134 -0.00268 0.00082
P8 -0.01383 0.02218 -0.01033
P9 -0.05451 0.09841 0.11528
P10 -0.00100 0.00050 0.00422
P11 -0.00070 0.00435 -0.00084
P12 -0.06486 -0.62370 -0.07833
O1 -0.01457 0.10833 -0.07264
O2 -0.00030 -0.00127 0.00097
O3 0.00263 -0.00077 0.00122
O4 0.01242 -0.01192 -0.00588
O5 -0.00038 -0.00576 0.00187
O6 0.00180 -0.00114 0.00141
O7 -0.00054 -0.00176 0.00062
O8 -0.00067 -0.01380 -0.00263
O9 0.00904 -0.01003 0.01430
O10 0.00145 -0.00274 0.00246
O11 -0.00059 -0.00093 -0.00201
O12 0.00115 -0.00651 -0.00541
O13 0.00314 -0.00749 0.00375
O14 -0.00091 0.00287 0.00147
O15 0.00097 0.00174 -0.00166
O16 0.00281 -0.01287 -0.00439
O17 -0.00246 -0.03249 -0.01398
O18 0.00067 0.00139 0.00037
O19 -0.00182 -0.00169 -0.00106
O20 0.00402 -0.00016 0.00242
O21 0.00150 -0.00573 0.00071
O22 -0.00071 0.00304 -0.00010
O23 0.00019 0.00198 -0.00271
O24 0.00480 -0.00639 0.00417
O25 0.02950 -0.01751 0.00025
O26 -0.00101 -0.00441 -0.00160
O27 0.00067 -0.00097 0.00087
O28 0.06179 0.22459 0.02231
O29 0.01789 0.01967 0.00104
O30 0.00150 0.00038 -0.00195
O31 -0.00073 -0.00117 -0.00041
O32 0.11285 0.10154 -0.00205
O33 0.00990 0.00440 -0.03698
O34 -0.00089 0.00203 -0.00039
O35 0.00011 -0.00097 0.00116
O36 -0.05121 0.10521 0.09213

P12 moved by -0.00074 -0.01498 -0.00001
K1 0.00051 -0.00137 0.00107
K2 0.00037 -0.00144 0.00131
K3 -0.00260 -0.00009 -0.00438
K4 -0.00143 0.00576 0.00529
Tl1 -0.00059 -0.01106 0.00185
Tl2 -0.00395 -0.01504 0.00751
Tl3 -0.00402 0.00999 0.00096
Tl4 -0.00263 0.00581 -0.00036
Rb1 -0.00916 -0.01555 -0.00710
Rb2 0.00131 0.00331 0.00739
Rb3 0.00071 -0.00191 -0.00275
Rb4 0.00183 -0.00206 -0.00511
P1 0.08432 -0.01009 0.02568
P2 -0.00123 -0.00363 0.00261
P3 -0.00064 -0.00041 -0.00205
P4 0.00716 -0.02110 -0.00117
P5 0.00393 -0.01521 -0.00219
P6 -0.00046 0.00173 -0.00077
P7 0.00086 0.00404 -0.00345
P8 0.01779 -0.02242 0.01259
P9 0.05220 -0.10016 -0.11349
P10 -0.00222 0.00079 -0.00538
P11 0.00065 -0.00105 0.00102
P12 0.08049 0.66049 0.09694
O1 0.00802 -0.10741 0.06652
O2 -0.00017 0.00099 0.00151
O3 0.00291 -0.00111 0.00194
O4 -0.01039 0.01479 0.00582
O5 0.00134 0.00781 -0.00062
O6 0.00224 0.00174 -0.00026
O7 -0.00022 0.00157 -0.00020
O8 -0.00442 0.01336 0.00074
O9 -0.01086 0.00972 -0.01106
O10 -0.00068 0.00356 -0.00087
O11 -0.00077 0.00259 -0.00151
O12 -0.00097 0.00458 0.00095
O13 -0.00642 0.00603 -0.00312
O14 -0.00105 -0.00107 0.00148
O15 0.00340 -0.00091 0.00249
O16 -0.00245 0.01253 0.00343
O17 0.00341 0.03229 0.01369
O18 -0.00015 -0.00029 0.00069
O19 -0.00040 -0.00240 0.00023
O20 -0.00567 0.00050 -0.00365
O21 -0.00033 0.00569 0.00007
O22 0.00104 -0.00293 0.00048
O23 -0.00154 -0.00301 0.00036
O24 -0.00580 0.00611 -0.00609
O25 -0.03202 0.01905 -0.00254
O26 -0.00112 -0.00197 -0.00013
O27 -0.00113 0.00154 -0.00205
O28 -0.06728 -0.25244 -0.03195
O29 -0.01686 -0.01690 -0.00122
O30 0.00251 -0.00032 0.00217
O31 -0.00042 -0.00433 0.00059
O32 -0.11973 -0.10551 0.00162
O33 -0.00879 -0.00541 0.03768
O34 -0.00001 0.00031 0.00453
O35 -0.00085 0.00119 -0.00121
O36 0.05248 -0.10928 -0.09654

P12 moved by 0.00147 0.00111 0.01489
K1 0.00060 0.00002 0.00033
K2 0.00067 -0.00102 0.00299
K3 0.00235 0.00203 0.00087
K4 -0.00838 -0.00130 0.00512
Tl1 -0.00073 -0.00515 0.00156
Tl2 0.00009 -0.00008 -0.00611
Tl3 -0.00989 -0.00719 -0.01102
Tl4 0.00061 0.00120 0.01108
Rb1 0.00714 0.01174 -0.00250
Rb2 0.00546 -0.01099 0.01505
Rb3 -0.00072 0.00052 0.00343
Rb4 -0.00539 0.00855 0.00881
P1 0.11286 -0.03178 0.02071
P2 0.00044 -0.00157 0.00393
P3 0.00177 -0.00109 0.00702
P4 -0.00277 -0.00820 -0.01348
P5 -0.00059 -0.00220 -0.00336
P6 -0.00165 -0.00129 0.00948
P7 0.00248 0.00230 0.01015
P8 -0.00350 0.00184 -0.01446
P9 -0.01489 0.05840 0.02702
P10 0.00248 0.00517 0.01202
P11 -0.00009 0.00207 0.01029
P12 0.13125 -0.15439 -0.96829
O1 0.03550 -0.07094 0.18380
O2 0.00001 -0.00015 -0.00186
O3 0.00007 0.00088 -0.00363
O4 -0.01504 0.01847 0.02362
O5 0.00063 0.00261 0.00294
O6 0.00146 -0.00085 -0.00088
O7 -0.00052 -0.00022 -0.00257
O8 -0.00047 0.00047 0.00677
O9 -0.01411 0.00973 -0.01387
O10 0.00111 -0.00120 -0.00025
O11 -0.00135 0.00274 -0.00626
O12 -0.00171 -0.00026 0.00421
O13 -0.00084 0.00061 0.00344
O14 -0.00007 -0.00112 -0.00421
O15 -0.00071 0.00147 -0.00552
O16 0.00049 0.00081 0.00364
O17 -0.00193 -0.00687 0.00078
O18 -0.00073 0.00152 -0.00299
O19 -0.00130 -0.00275 -0.00508
O20 0.00105 0.00328 0.00425
O21 0.00074 -0.00021 0.00087
O22 0.00374 0.00393 -0.00393
O23 -0.00059 0.00031 -0.00684
O24 -0.00042 0.00270 0.00602
O25 0.01171 -0.00605 0.00560
O26 -0.00126 -0.00782 -0.00646
O27 -0.00155 0.00116 -0.00391
O28 0.01940 0.07473 0.08950
O29 -0.02773 -0.00706 0.00174
O30 0.00001 -0.00185 -0.00922
O31 -0.00231 -0.00341 -0.00470
O32 0.03472 0.01203 0.09484
O33 0.00322 -0.01171 -0.00810
O34 -0.00082 -0.00084 -0.00321
O35 0.00038 0.00181 -0.00557
O36 -0.26038 0.11644 0.53640

P12 moved by -0.00147 -0.00111 -0.01489
K1 0.00020 0.00094 0.00013
K2 -0.00065 0.00109 -0.00300
K3 -0.00112 -0.00260 -0.00197
K4 0.00917 0.00238 -0.00515
Tl1 0.00158 0.00535 -0.00137
Tl2 -0.00070 -0.00124 0.00623
Tl3 0.01006 0.00563 0.01150
Tl4 -0.00124 -0.00080 -0.01192
Rb1 -0.00649 -0.01253 0.00342
Rb2 -0.00502 0.01111 -0.01448
Rb3 0.00048 -0.00067 -0.00340
Rb4 0.00542 -0.00792 -0.00965
P1 -0.11139 0.03293 -0.02203
P2 -0.00222 -0.00054 -0.00355
P3 -0.00153 0.00243 -0.00908
P4 0.00644 0.00991 0.01664
P5 -0.00207 0.00321 0.00387
P6 -0.00022 -0.00032 -0.01097
P7 -0.00026 -0.00095 -0.01279
P8 0.00732 -0.00188 0.01662
P9 0.01294 -0.05922 -0.02354
P10 -0.00559 -0.00381 -0.01317
P11 0.00002 0.00130 -0.01013
P12 -0.08441 0.13725 0.94422
O1 -0.04673 0.08034 -0.19746
O2 -0.00047 -0.00009 0.00437
O3 0.00547 -0.00275 0.00678
O4 0.01716 -0.01583 -0.02383
O5 0.00034 -0.00058 -0.00174
O6 0.00259 0.00145 0.00206
O7 -0.00024 0.00001 0.00300
O8 -0.00478 -0.00083 -0.00870
O9 0.01231 -0.01019 0.01705
O10 -0.00035 0.00201 0.00191
O11 -0.00001 -0.00106 0.00271
O12 0.00185 -0.00171 -0.00865
O13 -0.00248 -0.00208 -0.00285
O14 -0.00190 0.00294 0.00716
O15 0.00505 -0.00064 0.00634
O16 -0.00012 -0.00120 -0.00464
O17 0.00283 0.00688 -0.00106
O18 0.00123 -0.00040 0.00406
O19 -0.00091 -0.00130 0.00424
O20 -0.00265 -0.00295 -0.00548
O21 0.00044 0.00017 -0.00014
O22 -0.00340 -0.00378 0.00433
O23 -0.00076 -0.00133 0.00450
O24 -0.00052 -0.00303 -0.00786
O25 -0.01402 0.00739 -0.00800
O26 -0.00088 0.00140 0.00473
O27 0.00111 -0.00060 0.00276
O28 -0.01826 -0.07457 -0.08942
O29 0.02888 0.00989 -0.00197
O30 0.00393 0.00185 0.00940
O31 0.00117 -0.00209 0.00489
O32 -0.04449 -0.01387 -0.09528
O33 -0.00207 0.01091 0.00847
O34 -0.00015 0.00314 0.00736
O35 -0.00113 -0.00164 0.00554
O36 0.23126 -0.10694 -0.50102

O1 moved by 0.01500 -0.00003 0.00002
K1 0.00007 0.00102 0.00015
K2 -0.00106 0.00155 -0.00224
K3 0.00105 -0.00273 -0.00081
K4 -0.00725 0.00003 0.00437
Tl1 0.00415 0.00175 0.00131
Tl2 0.00059 0.00183 -0.00034
Tl3 -0.00501 -0.00135 0.00477
Tl4 0.00276 -0.00250 -0.00268
Rb1 -0.00236 -0.00476 -0.00147
Rb2 -0.00006 0.00118 -0.00243
Rb3 -0.00042 0.00041 0.00020
Rb4 0.00092 -0.00094 -0.00091
P1 0.23681 -0.01689 0.04511
P2 -0.00024 -0.00046 -0.00164
P3 -0.00006 0.00123 -0.00263
P4 0.01623 0.03041 0.01149
P5 -0.00774 0.00445 0.00112
P6 -0.00050 -0.00139 -0.00344
P7 -0.00006 -0.00065 -0.00363
P8 -0.00181 0.00578 0.00079
P9 -0.00474 0.01356 0.01214
P10 -0.00137 -0.00011 -0.00358
P11 0.00005 0.00120 -0.00122
P12 0.09893 -0.01674 0.03500
O1 -0.46889 0.11149 -0.15597
O2 -0.00039 -0.00018 0.00201
O3 0.00322 -0.00127 0.00272
O4 0.03356 -0.03596 -0.02085
O5 0.00369 0.00102 -0.00020
O6 0.00160 0.00010 0.00130
O7 0.00001 -0.00009 0.00066
O8 -0.01035 -0.00288 -0.00248
O9 0.01977 -0.01688 0.02492
O10 0.00002 0.00046 0.00202
O11 -0.00103 0.00031 -0.00120
O12 0.00006 -0.00657 -0.00757
O13 0.00054 -0.00615 0.00156
O14 -0.00115 0.00202 0.00293
O15 0.00274 0.00025 0.00173
O16 0.00157 -0.00326 -0.00234
O17 -0.00086 -0.00493 -0.00180
O18 0.00042 0.00056 0.00115
O19 -0.00121 -0.00159 0.00038
O20 0.00037 -0.00075 -0.00129
O21 0.00180 -0.00090 0.00023
O22 -0.00060 -0.00043 0.00185
O23 0.00040 -0.00025 0.00007
O24 0.00057 -0.00220 -0.00082
O25 0.00193 -0.00302 -0.00101
O26 -0.00103 -0.00241 -0.00004
O27 -0.00035 0.00006 0.00030
O28 -0.00612 -0.02229 -0.00039
O29 0.05098 0.01704 0.00913
O30 0.00178 0.00020 0.00196
O31 -0.00002 -0.00171 0.00131
O32 0.05611 -0.02951 0.04838
O33 0.00045 -0.00550 -0.00508
O34 -0.00012 0.00162 0.00377
O35 -0.00084 0.00020 0.00012
O36 -0.01749 -0.00251 0.00311

O1 moved by -0.01500 0.00003 -0.00002
K1 0.00073 -0.00008 0.00033
K2 0.00109 -0.00151 0.00226
K3 0.00016 0.00223 -0.00032
K4 0.00810 0.00097 -0.00434
Tl1 -0.00336 -0.00161 -0.00117
Tl2 -0.00122 -0.00327 0.00052
Tl3 0.00486 -0.00022 -0.00439
Tl4 -0.00343 0.00293 0.00192
Rb1 0.00303 0.00390 0.00243
Rb2 0.00048 -0.00092 0.00287
Rb3 0.00018 -0.00056 -0.00017
Rb4 -0.00087 0.00159 0.00010
P1 -0.26318 0.02270 -0.05496
P2 -0.00151 -0.00165 0.00209
P3 0.00033 0.00014 0.00060
P4 -0.01296 -0.02927 -0.00858
P5 0.00517 -0.00358 -0.00067
P6 -0.00138 -0.00020 0.00206
P7 0.00227 0.00203 0.00108
P8 0.00570 -0.00605 0.00139
P9 0.00293 -0.01401 -0.00987
P10 -0.00181 0.00145 0.00248
P11 -0.00011 0.00214 0.00143
P12 -0.09490 0.01614 -0.03183
O1 0.49580 -0.11690 0.16214
O2 -0.00008 -0.00008 0.00047
O3 0.00231 -0.00060 0.00040
O4 -0.03282 0.03998 0.02163
O5 -0.00275 0.00105 0.00142
O6 0.00244 0.00050 -0.00015
O7 -0.00077 -0.00010 -0.00025
O8 0.00526 0.00252 0.00057
O9 -0.02217 0.01722 -0.02269
O10 0.00074 0.00037 -0.00041
O11 -0.00033 0.00137 -0.00235
O12 0.00010 0.00473 0.00324
O13 -0.00388 0.00480 -0.00098
O14 -0.00081 -0.00024 -0.00004
O15 0.00161 0.00058 -0.00093
O16 -0.00121 0.00298 0.00140
O17 0.00180 0.00523 0.00184
O18 0.00009 0.00055 -0.00011
O19 -0.00101 -0.00250 -0.00123
O20 -0.00199 0.00114 0.00009
O21 -0.00064 0.00089 0.00052
O22 0.00095 0.00059 -0.00152
O23 -0.00176 -0.00079 -0.00246
O24 -0.00153 0.00194 -0.00106
O25 -0.00446 0.00451 -0.00129
O26 -0.00111 -0.00401 -0.00170
O27 -0.00011 0.00052 -0.00149
O28 0.00763 0.02525 -0.00016
O29 -0.05197 -0.01527 -0.00973
O30 0.00220 -0.00018 -0.00179
O31 -0.00113 -0.00380 -0.00117
O32 -0.05804 0.02769 -0.04758
O33 0.00065 0.00445 0.00571
O34 -0.00079 0.00068 0.00035
O35 0.00010 0.00001 -0.00018
O36 0.01739 0.00161 -0.00577

O1 moved by 0.00074 0.01498 0.00001
K1 0.00055 -0.00027 0.00036
K2 0.00071 -0.00093 0.00173
K3 0.00013 -0.00188 -0.00178
K4 0.00045 0.00391 -0.00119
Tl1 -0.00115 -0.00553 0.00151
Tl2 -0.00123 -0.00510 0.00101
Tl3 -0.00031 0.00004 0.00189
Tl4 -0.00141 0.00343 0.00045
Rb1 -0.00005 0.00047 -0.00119
Rb2 0.00048 -0.00034 0.00189
Rb3 -0.00003 -0.00113 -0.00037
Rb4 -0.00050 0.00154 -0.00044
P1 0.00549 0.07412 -0.01339
P2 -0.00100 -0.00196 0.00162
P3 0.00035 -0.00096 0.00051
P4 0.00333 -0.01422 -0.00411
P5 0.00241 -0.00584 -0.00087
P6 -0.00099 -0.00092 0.00143
P7 0.00159 0.00295 -0.00149
P8 0.00450 -0.00765 0.00282
P9 0.00914 -0.01748 -0.01965
P10 -0.00131 0.00220 0.00074
P11 -0.00008 0.00181 0.00253
P12 -0.02642 0.10900 -0.07631
O1 0.08528 -0.22177 0.13232
O2 -0.00020 0.00037 0.00079
O3 0.00206 -0.00026 0.00039
O4 -0.02906 0.01229 0.01231
O5 -0.00013 0.00283 0.00078
O6 0.00215 0.00056 0.00001
O7 -0.00050 0.00014 -0.00054
O8 -0.00433 0.00919 0.00400
O9 -0.03295 0.00538 -0.02449
O10 0.00038 0.00088 0.00005
O11 -0.00104 0.00255 -0.00304
O12 -0.00151 0.00188 0.00149
O13 -0.00433 0.00274 -0.00088
O14 -0.00097 0.00021 0.00092
O15 0.00223 -0.00005 0.00022
O16 -0.00074 0.00441 0.00161
O17 0.00192 0.00813 0.00346
O18 0.00007 0.00074 -0.00008
O19 -0.00092 -0.00187 -0.00091
O20 -0.00141 0.00179 -0.00094
O21 0.00014 0.00224 0.00017
O22 0.00038 0.00060 -0.00093
O23 -0.00092 -0.00113 -0.00038
O24 -0.00127 0.00197 -0.00173
O25 -0.00649 0.00512 -0.00180
O26 -0.00104 -0.00434 -0.00203
O27 -0.00047 0.00061 -0.00164
O28 -0.01578 0.05383 -0.01377
O29 0.02992 -0.00677 0.00926
O30 0.00182 -0.00045 -0.00072
O31 -0.00092 -0.00408 -0.00044
O32 -0.01125 -0.00716 -0.00808
O33 -0.00198 0.00448 0.00687
O34 -0.00037 0.00014 0.00126
O35 -0.00012 -0.00016 -0.00132
O36 -0.00227 -0.01028 -0.00992

O1 moved by -0.00074 -0.01498 -0.00001
K1 0.00025 0.00123 0.00011
K2 -0.00070 0.00101 -0.00177
K3 0.00111 0.00130 0.00065
K4 0.00012 -0.00289 0.00129
Tl1 0.00203 0.00575 -0.00133
Tl2 0.00064 0.00373 -0.00087
Tl3 0.00023 -0.00168 -0.00133
Tl4 0.00082 -0.00307 -0.00128
Rb1 0.00066 -0.00135 0.00216
Rb2 -0.00010 0.00062 -0.00151
Rb3 -0.00022 0.00100 0.00040
Rb4 0.00059 -0.00093 -0.00040
P1 -0.00169 -0.07355 0.01263
P2 -0.00075 -0.00014 -0.00124
P3 -0.00008 0.00234 -0.00256
P4 0.00047 0.01613 0.00732
P5 -0.00510 0.00686 0.00136
P6 -0.00088 -0.00069 -0.00286
P7 0.00060 -0.00160 -0.00114
P8 -0.00075 0.00754 -0.00067
P9 -0.01130 0.01746 0.02269
P10 -0.00190 -0.00087 -0.00189
P11 0.00002 0.00153 -0.00237
P12 0.03249 -0.10857 0.08156
O1 -0.09344 0.22355 -0.13896
O2 -0.00027 -0.00063 0.00171
O3 0.00348 -0.00161 0.00274
O4 0.03079 -0.00987 -0.01233
O5 0.00112 -0.00080 0.00042
O6 0.00189 0.00003 0.00117
O7 -0.00026 -0.00034 0.00096
O8 -0.00104 -0.00938 -0.00582
O9 0.03096 -0.00594 0.02740
O10 0.00038 -0.00006 0.00159
O11 -0.00034 -0.00087 -0.00051
O12 0.00163 -0.00387 -0.00596
O13 0.00101 -0.00424 0.00147
O14 -0.00099 0.00161 0.00202
O15 0.00214 0.00088 0.00060
O16 0.00113 -0.00478 -0.00260
O17 -0.00102 -0.00804 -0.00355
O18 0.00045 0.00039 0.00113
O19 -0.00130 -0.00220 0.00008
O20 -0.00018 -0.00141 -0.00027
O21 0.00105 -0.00228 0.00058
O22 -0.00006 -0.00043 0.00129
O23 -0.00042 0.00012 -0.00196
O24 0.00036 -0.00228 -0.00014
O25 0.00418 -0.00375 -0.00050
O26 -0.00109 -0.00207 0.00030
O27 0.00002 -0.00005 0.00048
O28 0.01808 -0.05389 0.01396
O29 -0.02897 0.00973 -0.00952
O30 0.00218 0.00048 0.00094
O31 -0.00023 -0.00141 0.00062
O32 0.00808 0.00610 0.00784
O33 0.00319 -0.00567 -0.00649
O34 -0.00053 0.00216 0.00288
O35 -0.00063 0.00035 0.00128
O36 0.00213 0.00932 0.00819

O1 moved by 0.00147 0.00111 0.01489
K1 0.00036 0.00082 -0.00056
K2 -0.00114 0.00200 -0.00285
K3 0.00054 -0.00179 -0.00003
K4 -0.00100 -0.00068 0.00295
Tl1 0.00314 0.00577 0.00177
Tl2 0.00001 0.00113 0.00032
Tl3 0.00075 0.00082 0.00386
Tl4 0.00094 -0.00335 -0.00684
Rb1 -0.00163 -0.00408 0.00008
Rb2 -0.00123 0.00225 -0.00336
Rb3 -0.00001 0.00012 -0.00058
Rb4 0.00161 -0.00244 -0.00396
P1 0.04654 -0.00828 0.08835
P2 -0.00120 -0.00027 -0.00374
P3 -0.00087 0.00118 -0.00466
P4 0.00469 0.00179 0.00861
P5 -0.00261 0.00481 0.00479
P6 -0.00027 -0.00138 -0.00636
P7 -0.00006 -0.00217 -0.00612
P8 0.00081 0.00412 0.00359
P9 -0.00473 0.00551 0.02374
P10 -0.00193 -0.00106 -0.00643
P11 -0.00013 0.00231 -0.00538
P12 0.06091 -0.06966 0.19457
O1 -0.20049 0.14190 -0.34597
O2 -0.00031 0.00013 0.00301
O3 0.00406 -0.00169 0.00413
O4 -0.01139 0.00544 -0.01288
O5 0.00089 -0.00036 -0.00195
O6 0.00216 0.00044 0.00218
O7 -0.00017 -0.00062 0.00178
O8 -0.00569 0.00236 -0.00336
O9 0.04392 -0.02664 0.02867
O10 0.00000 0.00061 0.00281
O11 -0.00050 -0.00038 -0.00003
O12 0.00042 -0.00137 -0.00403
O13 -0.00214 -0.00134 -0.00318
O14 -0.00142 0.00281 0.00449
O15 0.00316 0.00028 0.00305
O16 0.00064 -0.00317 -0.00329
O17 0.00015 -0.00373 -0.00466
O18 0.00055 0.00048 0.00218
O19 -0.00094 -0.00086 0.00149
O20 -0.00071 -0.00112 -0.00199
O21 0.00084 -0.00085 -0.00093
O22 -0.00143 -0.00105 0.00314
O23 -0.00016 -0.00002 0.00072
O24 0.00043 -0.00207 -0.00198
O25 -0.00014 -0.00125 -0.00410
O26 -0.00113 -0.00141 0.00189
O27 0.00058 -0.00065 0.00192
O28 0.00372 -0.02058 -0.01401
O29 0.02980 0.01150 -0.01334
O30 0.00209 0.00049 0.00437
O31 0.00077 -0.00135 0.00264
O32 0.02728 -0.01614 0.00897
O33 -0.00123 0.00712 -0.00506
O34 -0.00091 0.00195 0.00498
O35 -0.00088 -0.00119 0.00269
O36 0.00469 -0.02513 0.05391

O1 moved by -0.00147 -0.00111 -0.01489
K1 0.00043 0.00014 0.00104
K2 0.00115 -0.00193 0.00281
K3 0.00069 0.00122 -0.00111
K4 0.00161 0.00170 -0.00286
Tl1 -0.00228 -0.00556 -0.00162
Tl2 -0.00061 -0.00248 -0.00014
Tl3 -0.00081 -0.00243 -0.00327
Tl4 -0.00154 0.00372 0.00601
Rb1 0.00222 0.00315 0.00091
Rb2 0.00159 -0.00192 0.00371
Rb3 -0.00024 -0.00025 0.00060
Rb4 -0.00149 0.00299 0.00310
P1 -0.04661 0.00945 -0.08934
P2 -0.00055 -0.00182 0.00414
P3 0.00113 0.00023 0.00257
P4 -0.00096 0.00031 -0.00536
P5 -0.00011 -0.00377 -0.00432
P6 -0.00160 -0.00021 0.00489
P7 0.00225 0.00354 0.00345
P8 0.00298 -0.00422 -0.00139
P9 0.00270 -0.00558 -0.02097
P10 -0.00131 0.00236 0.00525
P11 0.00007 0.00101 0.00551
P12 -0.05049 0.06099 -0.18228
O1 0.19126 -0.13263 0.33133
O2 -0.00016 -0.00040 -0.00051
O3 0.00149 -0.00019 -0.00097
O4 0.01378 -0.00307 0.01242
O5 0.00010 0.00239 0.00316
O6 0.00188 0.00016 -0.00101
O7 -0.00058 0.00042 -0.00135
O8 0.00037 -0.00277 0.00138
O9 -0.04651 0.02696 -0.02584
O10 0.00075 0.00021 -0.00118
O11 -0.00087 0.00204 -0.00348
O12 -0.00026 -0.00066 -0.00051
O13 -0.00114 -0.00019 0.00380
O14 -0.00055 -0.00100 -0.00153
O15 0.00121 0.00054 -0.00221
O16 -0.00025 0.00278 0.00229
O17 0.00076 0.00385 0.00461
O18 -0.00003 0.00064 -0.00111
O19 -0.00128 -0.00323 -0.00230
O20 -0.00088 0.00148 0.00077
O21 0.00035 0.00080 0.00170
O22 0.00173 0.00118 -0.00277
O23 -0.00119 -0.00101 -0.00303
O24 -0.00135 0.00174 0.00009
O25 -0.00225 0.00263 0.00180
O26 -0.00100 -0.00497 -0.00361
O27 -0.00103 0.00122 -0.00307
O28 -0.00195 0.02248 0.01318
O29 -0.02856 -0.00865 0.01356
O30 0.00193 -0.00045 -0.00413
O31 -0.00192 -0.00414 -0.00245
O32 -0.02972 0.01462 -0.00914
O33 0.00242 -0.00825 0.00554
O34 0.00001 0.00037 -0.00083
O35 0.00014 0.00140 -0.00272
O36 -0.00489 0.02305 -0.05319

O2 moved by 0.01500 -0.00003 0.00002
K1 -0.00498 0.00157 0.00094
K2 -0.00068 -0.00090 0.00148
K3 0.00056 0.00021 0.00016
K4 0.00008 0.00071 0.00001
Tl1 0.00125 -0.00081 0.00008
Tl2 0.00139 -0.00137 0.00051
Tl3 -0.00049 -0.00058 -0.00036
Tl4 0.00021 0.00023 -0.00066
Rb1 0.00002 0.00012 0.00115
Rb2 0.00103 -0.00073 0.00055
Rb3 -0.00321 -0.00163 -0.00171
Rb4 0.00071 -0.00050 -0.00104
P1 0.00135 0.00039 -0.00057
P2 0.09231 0.05737 0.00777
P3 0.10265 -0.03507 -0.07127
P4 0.00251 0.00086 0.00114
P5 -0.00177 0.00039 0.00104
P6 -0.00881 0.01251 -0.01928
P7 -0.00120 0.00340 0.00013
P8 0.00105 0.00001 0.00241
P9 -0.00058 0.00031 0.00155
P10 -0.00306 0.00337 -0.00071
P11 -0.00328 0.00995 -0.00185
P12 0.00174 0.00084 0.00022
O1 -0.00182 -0.00063 -0.00022
O2 -0.20329 0.00049 0.08603
O3 0.03758 -0.03324 -0.00825
O4 0.00090 0.00133 0.00002
O5 0.00047 0.00117 0.00034
O6 0.01532 0.04070 0.01496
O7 0.00490 -0.00651 0.00344
O8 -0.00303 -0.00025 -0.00113
O9 -0.00100 -0.00016 0.00180
O10 -0.00889 -0.02311 -0.01860
O11 -0.01078 -0.00406 -0.01264
O12 0.00036 -0.00099 -0.00162
O13 -0.00175 -0.00073 0.00026
O14 -0.00014 -0.00353 0.00136
O15 0.00369 -0.00066 0.00104
O16 0.00042 -0.00045 -0.00110
O17 0.00019 -0.00007 -0.00033
O18 0.00649 0.00030 0.00365
O19 -0.01220 0.00993 0.00674
O20 -0.00056 0.00036 -0.00094
O21 0.00105 0.00019 -0.00002
O22 0.00152 -0.00310 0.00494
O23 -0.00015 -0.00156 -0.00192
O24 -0.00001 -0.00010 -0.00200
O25 -0.00134 0.00081 -0.00166
O26 -0.00032 -0.00576 -0.00206
O27 -0.00762 -0.01686 0.00410
O28 0.00085 0.00104 -0.00038
O29 0.00037 0.00126 0.00001
O30 0.00211 -0.00049 0.00016
O31 -0.00044 -0.00316 -0.00045
O32 -0.00180 -0.00070 -0.00031
O33 0.00055 -0.00064 0.00031
O34 0.00039 0.00061 0.00191
O35 -0.00032 -0.00163 0.00175
O36 -0.00047 -0.00041 -0.00089

O2 moved by -0.01500 0.00003 -0.00002
K1 0.00576 -0.00058 -0.00045
K2 0.00068 0.00097 -0.00150
K3 0.00066 -0.00075 -0.00129
K4 0.00054 0.00030 0.00007
Tl1 -0.00039 0.00101 0.00009
Tl2 -0.00200 0.00000 -0.00036
Tl3 0.00043 -0.00104 0.00090
Tl4 -0.00082 0.00013 -0.00015
Rb1 0.00061 -0.00101 -0.00018
Rb2 -0.00065 0.00103 -0.00017
Rb3 0.00297 0.00149 0.00171
Rb4 -0.00063 0.00108 0.00019
P1 0.00074 0.00006 -0.00040
P2 -0.09222 -0.05875 -0.00727
P3 -0.10158 0.03868 0.07176
P4 0.00111 0.00084 0.00198
P5 -0.00089 0.00060 -0.00057
P6 0.00693 -0.01421 0.01811
P7 0.00341 -0.00210 -0.00278
P8 0.00275 -0.00016 -0.00022
P9 -0.00144 -0.00045 0.00114
P10 -0.00014 -0.00210 -0.00043
P11 0.00350 -0.00653 0.00207
P12 0.00110 0.00099 -0.00021
O1 -0.00151 -0.00072 -0.00010
O2 0.20206 -0.00399 -0.08647
O3 -0.03346 0.03244 0.01186
O4 0.00117 0.00139 -0.00018
O5 0.00050 0.00088 0.00087
O6 -0.01183 -0.04105 -0.01412
O7 -0.00558 0.00615 -0.00294
O8 -0.00222 -0.00010 -0.00080
O9 -0.00061 -0.00036 0.00161
O10 0.00956 0.02386 0.01998
O11 0.00958 0.00559 0.00922
O12 -0.00020 -0.00097 -0.00283
O13 -0.00157 -0.00074 0.00033
O14 -0.00181 0.00542 0.00158
O15 0.00066 0.00151 -0.00023
O16 -0.00004 0.00010 0.00012
O17 0.00073 0.00024 0.00030
O18 -0.00600 0.00083 -0.00265
O19 0.01001 -0.01376 -0.00752
O20 -0.00104 0.00001 -0.00027
O21 0.00014 -0.00023 0.00078
O22 -0.00121 0.00328 -0.00466
O23 -0.00120 0.00056 -0.00042
O24 -0.00092 -0.00021 0.00012
O25 -0.00107 0.00060 -0.00063
O26 -0.00184 -0.00062 0.00033
O27 0.00691 0.01763 -0.00525
O28 0.00101 0.00107 -0.00019
O29 0.00070 0.00162 -0.00020
O30 0.00189 0.00055 0.00006
O31 -0.00070 -0.00232 0.00063
O32 -0.00179 -0.00044 -0.00013
O33 0.00060 -0.00045 0.00021
O34 -0.00130 0.00171 0.00222
O35 -0.00047 0.00183 -0.00181
O36 0.00045 -0.00078 -0.00090

O2 moved by 0.00074 0.01498 0.00001
K1 0.00062 0.00518 -0.00026
K2 -0.00058 0.00157 0.00409
K3 0.00142 -0.00051 -0.00388
K4 0.00047 -0.00076 0.00010
Tl1 -0.00087 0.00260 -0.00045
Tl2 -0.00213 0.00448 -0.00346
Tl3 0.00035 -0.00184 0.00153
Tl4 -0.00168 -0.01073 -0.00151
Rb1 0.00121 -0.00286 -0.00231
Rb2 -0.00081 0.00056 0.00420
Rb3 -0.00313 0.00212 -0.00302
Rb4 -0.00093 -0.00506 -0.00123
P1 0.00124 -0.00185 -0.00288
P2 0.05061 0.22357 0.05685
P3 -0.01473 0.11912 0.05632
P4 0.00142 -0.00093 -0.00352
P5 -0.00155 0.00238 -0.00292
P6 0.00829 -0.01367 0.01678
P7 0.00498 -0.01007 -0.00220
P8 0.00191 0.00188 -0.00123
P9 -0.00117 0.00157 -0.00282
P10 -0.00123 -0.01347 0.00067
P11 0.03666 -0.00382 0.01364
P12 0.00088 -0.00019 0.00012
O1 -0.00172 -0.00017 0.00007
O2 -0.00360 -0.50792 -0.19925
O3 -0.03240 0.00984 0.00454
O4 0.00096 0.00359 0.00188
O5 0.00054 0.00025 0.00151
O6 0.02984 0.02720 0.01078
O7 -0.00692 -0.00367 -0.00352
O8 -0.00215 -0.00001 0.00110
O9 -0.00151 0.00113 0.00291
O10 -0.00470 0.03187 0.03180
O11 -0.00568 -0.01771 0.00363
O12 -0.00038 -0.00033 0.00079
O13 -0.00058 -0.00144 0.00253
O14 -0.00329 0.00798 0.00218
O15 -0.00062 0.00510 -0.00240
O16 0.00002 -0.00103 0.00056
O17 0.00020 -0.00105 0.00237
O18 -0.00287 0.00105 -0.00330
O19 -0.00773 0.06219 0.05145
O20 -0.00025 -0.00062 0.00039
O21 0.00018 -0.00213 0.00229
O22 -0.00347 0.00213 -0.00790
O23 -0.00192 0.00362 -0.00114
O24 -0.00107 -0.00231 -0.00025
O25 -0.00020 -0.00028 0.00059
O26 -0.00498 0.00506 0.00080
O27 -0.02414 0.05538 -0.02203
O28 0.00068 0.00119 0.00101
O29 0.00078 0.00265 0.00029
O30 0.00244 0.00596 -0.00108
O31 -0.00069 0.00206 -0.00108
O32 -0.00171 0.00043 -0.00014
O33 0.00082 -0.00065 0.00286
O34 -0.00047 0.00463 0.00221
O35 -0.00434 0.00572 -0.00801
O36 -0.00028 0.00103 -0.00106

O2 moved by -0.00074 -0.01498 -0.00001
K1 0.00018 -0.00430 0.00073
K2 0.00059 -0.00156 -0.00417
K3 -0.00020 0.00000 0.00280
K4 0.00015 0.00178 -0.00001
Tl1 0.00177 -0.00249 0.00065
Tl2 0.00155 -0.00595 0.00368
Tl3 -0.00042 0.00024 -0.00100
Tl4 0.00108 0.01114 0.00066
Rb1 -0.00059 0.00201 0.00333
Rb2 0.00125 -0.00003 -0.00397
Rb3 0.00290 -0.00224 0.00307
Rb4 0.00104 0.00573 0.00041
P1 0.00086 0.00232 0.00192
P2 -0.05898 -0.25301 -0.06652
P3 0.01129 -0.11411 -0.05196
P4 0.00221 0.00263 0.00673
P5 -0.00111 -0.00144 0.00348
P6 -0.01025 0.01229 -0.01851
P7 -0.00284 0.01157 -0.00042
P8 0.00190 -0.00204 0.00345
P9 -0.00085 -0.00169 0.00555
P10 -0.00202 0.01497 -0.00182
P11 -0.03744 0.00710 -0.01371
P12 0.00197 0.00203 -0.00010
O1 -0.00161 -0.00118 -0.00039
O2 0.01341 0.53405 0.20576
O3 0.03804 -0.01219 -0.00119
O4 0.00111 -0.00090 -0.00206
O5 0.00042 0.00182 -0.00032
O6 -0.02698 -0.02724 -0.00994
O7 0.00624 0.00363 0.00398
O8 -0.00311 -0.00034 -0.00306
O9 -0.00009 -0.00165 0.00051
O10 0.00585 -0.03223 -0.03166
O11 0.00462 0.01917 -0.00801
O12 0.00054 -0.00163 -0.00529
O13 -0.00276 -0.00001 -0.00198
O14 0.00134 -0.00630 0.00074
O15 0.00503 -0.00433 0.00326
O16 0.00037 0.00068 -0.00156
O17 0.00072 0.00121 -0.00244
O18 0.00344 0.00005 0.00442
O19 0.00561 -0.06433 -0.05085
O20 -0.00136 0.00100 -0.00162
O21 0.00103 0.00213 -0.00158
O22 0.00377 -0.00201 0.00831
O23 0.00058 -0.00471 -0.00120
O24 0.00015 0.00202 -0.00164
O25 -0.00222 0.00170 -0.00290
O26 0.00294 -0.01157 -0.00256
O27 0.02435 -0.05714 0.02189
O28 0.00118 0.00091 -0.00160
O29 0.00028 0.00021 -0.00048
O30 0.00156 -0.00599 0.00130
O31 -0.00045 -0.00761 0.00127
O32 -0.00189 -0.00158 -0.00030
O33 0.00033 -0.00046 -0.00235
O34 -0.00043 -0.00237 0.00191
O35 0.00370 -0.00557 0.00813
O36 0.00026 -0.00224 -0.00072

O2 moved by 0.00147 0.00111 0.01489
K1 0.00253 0.00203 0.00038
K2 0.00132 0.00281 0.00327
K3 0.00190 -0.00258 -0.00453
K4 0.00029 0.00028 -0.00054
Tl1 -0.00240 0.00397 -0.00472
Tl2 -0.00286 0.00193 -0.00715
Tl3 -0.00007 -0.00061 -0.00055
Tl4 -0.00093 -0.00520 -0.00073
Rb1 0.00129 -0.00262 -0.00254
Rb2 -0.00015 0.00069 0.00391
Rb3 -0.00286 -0.00018 -0.00066
Rb4 -0.00094 -0.00298 -0.00035
P1 0.00088 0.00017 -0.00465
P2 0.01348 0.05518 0.09529
P3 -0.05083 0.07987 0.18593
P4 0.00075 0.00007 -0.00461
P5 -0.00135 0.00135 -0.00666
P6 0.00114 -0.00569 0.02032
P7 0.00307 -0.00409 0.00133
P8 0.00245 -0.00041 -0.00511
P9 -0.00206 -0.00033 -0.00376
P10 -0.00079 -0.00470 0.00348
P11 0.00423 0.00130 0.00875
P12 0.00064 0.00059 -0.00300
O1 -0.00092 -0.00113 0.00158
O2 0.07021 -0.24707 -0.34037
O3 -0.01318 0.00699 -0.01339
O4 0.00109 0.00287 0.00239
O5 0.00146 0.00036 0.00272
O6 0.02114 0.02408 -0.01025
O7 -0.00010 -0.00332 -0.00309
O8 -0.00210 0.00061 0.00257
O9 -0.00147 -0.00075 0.00375
O10 -0.00686 0.05251 0.03008
O11 -0.02539 0.01235 0.05092
O12 -0.00066 -0.00024 0.00086
O13 -0.00020 -0.00172 0.00377
O14 -0.00232 0.00282 -0.00137
O15 0.00043 0.00266 -0.00230
O16 -0.00029 0.00115 0.00292
O17 0.00087 0.00024 0.00395
O18 -0.00197 0.00062 -0.00425
O19 -0.00696 0.03426 0.01169
O20 -0.00022 -0.00010 0.00172
O21 -0.00111 -0.00189 0.00398
O22 0.00617 -0.00442 -0.00467
O23 -0.00154 0.00231 -0.00244
O24 -0.00196 -0.00113 0.00214
O25 0.00023 -0.00005 0.00176
O26 -0.00134 -0.00147 -0.00393
O27 -0.00297 -0.00999 -0.01511
O28 0.00069 0.00181 0.00204
O29 0.00051 0.00186 0.00142
O30 0.00204 0.00216 -0.00249
O31 -0.00076 -0.00079 -0.00154
O32 -0.00141 -0.00003 0.00085
O33 0.00096 -0.00070 0.00281
O34 -0.00028 0.00237 0.00076
O35 -0.00031 0.00191 -0.00311
O36 -0.00017 -0.00001 0.00055

O2 moved by -0.00147 -0.00111 -0.01489
K1 -0.00175 -0.00105 0.00007
K2 -0.00129 -0.00271 -0.00324
K3 -0.00066 0.00200 0.00337
K4 0.00034 0.00073 0.00063
Tl1 0.00321 -0.00370 0.00485
Tl2 0.00226 -0.00330 0.00731
Tl3 0.00001 -0.00101 0.00107
Tl4 0.00031 0.00547 -0.00008
Rb1 -0.00066 0.00173 0.00350
Rb2 0.00054 -0.00035 -0.00352
Rb3 0.00258 0.00005 0.00070
Rb4 0.00103 0.00355 -0.00051
P1 0.00121 0.00028 0.00367
P2 -0.01559 -0.06070 -0.09508
P3 0.04340 -0.06843 -0.17671
P4 0.00289 0.00164 0.00768
P5 -0.00131 -0.00035 0.00710
P6 -0.00297 0.00409 -0.02174
P7 -0.00085 0.00538 -0.00393
P8 0.00136 0.00026 0.00726
P9 0.00003 0.00016 0.00643
P10 -0.00242 0.00593 -0.00464
P11 -0.00390 0.00193 -0.00846
P12 0.00220 0.00122 0.00298
O1 -0.00240 -0.00023 -0.00188
O2 -0.06184 0.23954 0.33005
O3 0.01862 -0.00894 0.01625
O4 0.00098 -0.00016 -0.00253
O5 -0.00048 0.00168 -0.00150
O6 -0.01713 -0.02341 0.01184
O7 -0.00073 0.00311 0.00345
O8 -0.00316 -0.00097 -0.00447
O9 -0.00014 0.00022 -0.00033
O10 0.00808 -0.05299 -0.02918
O11 0.02297 -0.01059 -0.05216
O12 0.00081 -0.00172 -0.00527
O13 -0.00310 0.00024 -0.00315
O14 0.00034 -0.00099 0.00430
O15 0.00391 -0.00179 0.00310
O16 0.00067 -0.00149 -0.00388
O17 0.00007 -0.00006 -0.00396
O18 0.00247 0.00049 0.00530
O19 0.00475 -0.03704 -0.01222
O20 -0.00137 0.00047 -0.00292
O21 0.00226 0.00184 -0.00320
O22 -0.00588 0.00462 0.00499
O23 0.00019 -0.00331 0.00007
O24 0.00102 0.00082 -0.00400
O25 -0.00264 0.00147 -0.00405
O26 -0.00083 -0.00486 0.00223
O27 0.00232 0.01103 0.01370
O28 0.00116 0.00033 -0.00259
O29 0.00056 0.00102 -0.00160
O30 0.00196 -0.00209 0.00270
O31 -0.00039 -0.00468 0.00170
O32 -0.00218 -0.00111 -0.00127
O33 0.00020 -0.00039 -0.00229
O34 -0.00063 -0.00004 0.00339
O35 -0.00048 -0.00165 0.00297
O36 0.00015 -0.00117 -0.00231

O3 moved by 0.01500 -0.00003 0.00002
K1 -0.00195 -0.00423 -0.00173
K2 0.00238 0.00068 0.00092
K3 0.00276 -0.00199 -0.00214
K4 -0.00013 0.00123 0.00022
Tl1 -0.00159 0.00249 -0.00326
Tl2 0.00076 -0.00260 -0.00053
Tl3 0.00002 0.00041 -0.00359
Tl4 0.00022 -0.00445 -0.00110
Rb1 -0.00009 0.00023 0.00029
Rb2 -0.00321 -0.00043 0.00233
Rb3 -0.00525 -0.00075 0.00308
Rb4 0.00088 0.00207 -0.00074
P1 0.00160 0.00252 -0.00282
P2 0.01156 0.02954 0.01095
P3 0.26635 -0.01431 0.06836
P4 0.00276 0.00179 -0.00006
P5 -0.00136 -0.00088 -0.00145
P6 0.09457 -0.01288 0.02527
P7 -0.00362 0.01405 0.01073
P8 0.00160 -0.00157 -0.00214
P9 -0.00267 -0.00156 -0.00081
P10 -0.00624 0.00682 -0.00007
P11 -0.00743 0.00425 0.00108
P12 0.00114 0.00078 -0.00273
O1 -0.00120 -0.00142 0.00117
O2 0.03605 -0.03785 -0.01600
O3 -0.48674 0.10062 -0.17317
O4 0.00078 0.00070 0.00078
O5 0.00176 0.00117 0.00122
O6 -0.00546 -0.00242 -0.00109
O7 0.00310 0.00069 -0.00048
O8 -0.00341 -0.00016 0.00042
O9 -0.00160 -0.00135 0.00322
O10 0.00079 -0.00491 -0.00492
O11 0.01888 -0.01433 0.02239
O12 -0.00052 -0.00089 -0.00123
O13 -0.00164 -0.00084 0.00125
O14 -0.00823 -0.02379 0.00059
O15 0.00545 -0.00314 0.00034
O16 0.00023 0.00129 0.00087
O17 0.00136 0.00117 0.00138
O18 0.05220 -0.02824 0.05142
O19 0.04757 0.01564 0.01425
O20 -0.00070 0.00095 0.00057
O21 -0.00028 0.00036 0.00075
O22 -0.01858 -0.00044 0.00043
O23 -0.00080 -0.00434 -0.00605
O24 0.00007 0.00073 0.00102
O25 -0.00030 0.00069 -0.00001
O26 0.00044 -0.00616 -0.00262
O27 0.00302 -0.00532 0.00066
O28 0.00089 0.00207 0.00095
O29 -0.00025 0.00049 0.00139
O30 0.00387 -0.00081 -0.00098
O31 -0.00207 -0.00748 -0.00223
O32 -0.00127 -0.00079 0.00056
O33 0.00165 -0.00044 0.00113
O34 0.00106 -0.00140 0.00206
O35 0.00151 -0.00019 -0.00061
O36 -0.00069 -0.00107 0.00050

O3 moved by -0.01500 0.00003 -0.00002
K1 0.00270 0.00516 0.00222
K2 -0.00233 -0.00059 -0.00093
K3 -0.00149 0.00141 0.00098
K4 0.00075 -0.00020 -0.00014
Tl1 0.00240 -0.00223 0.00333
Tl2 -0.00132 0.00114 0.00065
Tl3 -0.00014 -0.00198 0.00403
Tl4 -0.00080 0.00473 0.00027
Rb1 0.00071 -0.00110 0.00068
Rb2 0.00361 0.00069 -0.00187
Rb3 0.00467 0.00063 -0.00295
Rb4 -0.00077 -0.00141 -0.00011
P1 0.00050 -0.00201 0.00179
P2 -0.01299 -0.03101 -0.01029
P3 -0.23878 0.01140 -0.05971
P4 0.00087 -0.00006 0.00316
P5 -0.00131 0.00185 0.00187
P6 -0.09708 0.01311 -0.02884
P7 0.00559 -0.01242 -0.01291
P8 0.00217 0.00138 0.00427
P9 0.00062 0.00138 0.00342
P10 0.00293 -0.00539 -0.00106
P11 0.00725 -0.00082 -0.00089
P12 0.00169 0.00103 0.00266
O1 -0.00212 0.00005 -0.00145
O2 -0.03499 0.03621 0.01767
O3 0.46284 -0.09895 0.16683
O4 0.00128 0.00199 -0.00092
O5 -0.00077 0.00087 0.00001
O6 0.00932 0.00302 0.00224
O7 -0.00383 -0.00092 0.00090
O8 -0.00185 -0.00019 -0.00231
O9 -0.00002 0.00080 0.00023
O10 -0.00003 0.00562 0.00640
O11 -0.01954 0.01525 -0.02468
O12 0.00067 -0.00107 -0.00321
O13 -0.00166 -0.00064 -0.00063
O14 0.00661 0.02476 0.00229
O15 -0.00097 0.00391 0.00048
O16 0.00015 -0.00161 -0.00182
O17 -0.00042 -0.00099 -0.00137
O18 -0.05312 0.02999 -0.05169
O19 -0.04790 -0.01856 -0.01452
O20 -0.00088 -0.00055 -0.00176
O21 0.00145 -0.00040 0.00003
O22 0.01887 0.00025 0.00080
O23 -0.00051 0.00328 0.00359
O24 -0.00100 -0.00102 -0.00289
O25 -0.00209 0.00073 -0.00227
O26 -0.00254 -0.00032 0.00084
O27 -0.00343 0.00576 -0.00181
O28 0.00095 0.00008 -0.00148
O29 0.00130 0.00237 -0.00154
O30 0.00016 0.00083 0.00117
O31 0.00089 0.00187 0.00231
O32 -0.00230 -0.00036 -0.00096
O33 -0.00049 -0.00065 -0.00057
O34 -0.00192 0.00367 0.00207
O35 -0.00223 0.00037 0.00057
O36 0.00065 -0.00013 -0.00224

O3 moved by 0.00074 0.01498 0.00001
K1 -0.00044 0.00114 -0.00183
K2 -0.00103 -0.00513 0.00187
K3 -0.00006 0.00214 -0.00011
K4 0.00063 -0.00052 -0.00057
Tl1 0.00174 -0.00206 0.00276
Tl2 -0.00111 0.00130 0.00002
Tl3 0.00052 -0.00130 0.00276
Tl4 -0.00145 -0.00197 -0.00214
Rb1 0.00054 -0.00139 0.00061
Rb2 0.00014 0.00144 0.00090
Rb3 0.00002 0.00354 -0.00075
Rb4 -0.00077 -0.00284 0.00059
P1 0.00083 -0.00204 -0.00012
P2 0.00368 -0.01681 -0.00535
P3 0.01156 0.07542 -0.01131
P4 0.00150 -0.00094 0.00232
P5 -0.00125 0.00032 0.00300
P6 -0.03193 0.12361 -0.09269
P7 0.01317 -0.01501 -0.02416
P8 0.00248 0.00184 0.00203
P9 -0.00031 0.00272 0.00107
P10 0.00118 -0.00706 0.00130
P11 0.00413 -0.00583 -0.00005
P12 0.00153 0.00107 0.00167
O1 -0.00197 -0.00002 -0.00087
O2 -0.03111 0.01081 0.01067
O3 0.08074 -0.24115 0.15450
O4 0.00107 0.00265 0.00002
O5 -0.00030 0.00156 -0.00012
O6 -0.00155 0.00980 0.00561
O7 -0.00023 0.00245 -0.00014
O8 -0.00221 -0.00003 -0.00197
O9 -0.00061 0.00157 0.00152
O10 -0.00181 0.00298 0.00496
O11 -0.03267 0.00432 -0.03029
O12 0.00027 -0.00043 -0.00246
O13 -0.00209 -0.00024 -0.00073
O14 -0.01761 0.05776 -0.01091
O15 -0.00346 0.00444 -0.00032
O16 0.00024 -0.00137 -0.00183
O17 -0.00024 -0.00141 -0.00057
O18 -0.00824 -0.00695 -0.00778
O19 0.02890 -0.00967 0.01094
O20 -0.00105 -0.00073 -0.00113
O21 0.00134 0.00004 -0.00129
O22 -0.00167 -0.00851 -0.01272
O23 -0.00313 0.00289 0.00527
O24 -0.00061 -0.00110 -0.00137
O25 -0.00122 -0.00003 -0.00105
O26 -0.00195 0.00182 0.00108
O27 -0.00371 0.00453 -0.00239
O28 0.00091 0.00006 -0.00077
O29 0.00109 0.00237 -0.00056
O30 0.00134 0.00175 -0.00015
O31 0.00039 0.00412 0.00402
O32 -0.00221 -0.00036 -0.00068
O33 0.00038 -0.00161 0.00107
O34 -0.00183 0.00323 0.00107
O35 -0.00081 0.00313 -0.00059
O36 0.00034 -0.00032 -0.00187

O3 moved by -0.00074 -0.01498 -0.00001
K1 0.00126 -0.00018 0.00231
K2 0.00103 0.00519 -0.00192
K3 0.00127 -0.00267 -0.00100
K4 0.00000 0.00154 0.00065
Tl1 -0.00088 0.00224 -0.00258
Tl2 0.00050 -0.00269 0.00016
Tl3 -0.00059 -0.00031 -0.00222
Tl4 0.00083 0.00239 0.00133
Rb1 0.00008 0.00051 0.00037
Rb2 0.00024 -0.00114 -0.00053
Rb3 -0.00020 -0.00367 0.00075
Rb4 0.00085 0.00342 -0.00142
P1 0.00125 0.00249 -0.00085
P2 -0.00562 0.01449 0.00568
P3 -0.01330 -0.07433 0.00875
P4 0.00212 0.00265 0.00083
P5 -0.00141 0.00066 -0.00251
P6 0.02660 -0.12292 0.08475
P7 -0.01082 0.01622 0.02112
P8 0.00133 -0.00199 0.00016
P9 -0.00171 -0.00286 0.00163
P10 -0.00434 0.00833 -0.00241
P11 -0.00415 0.00913 0.00019
P12 0.00131 0.00076 -0.00166
O1 -0.00136 -0.00133 0.00055
O2 0.03097 -0.01079 -0.00829
O3 -0.06988 0.23516 -0.14346
O4 0.00100 0.00006 -0.00018
O5 0.00127 0.00049 0.00133
O6 0.00573 -0.00939 -0.00455
O7 -0.00055 -0.00263 0.00057
O8 -0.00304 -0.00033 0.00003
O9 -0.00099 -0.00210 0.00190
O10 0.00259 -0.00212 -0.00331
O11 0.03157 -0.00255 0.02726
O12 -0.00011 -0.00153 -0.00201
O13 -0.00123 -0.00123 0.00131
O14 0.01518 -0.05355 0.01318
O15 0.00772 -0.00357 0.00115
O16 0.00014 0.00102 0.00085
O17 0.00116 0.00158 0.00052
O18 0.00837 0.00799 0.00861
O19 -0.03094 0.00551 -0.01171
O20 -0.00055 0.00110 -0.00009
O21 -0.00016 -0.00007 0.00204
O22 0.00212 0.00843 0.01296
O23 0.00174 -0.00385 -0.00750
O24 -0.00032 0.00080 -0.00052
O25 -0.00120 0.00145 -0.00125
O26 -0.00019 -0.00820 -0.00280
O27 0.00326 -0.00393 0.00123
O28 0.00094 0.00205 0.00020
O29 -0.00002 0.00051 0.00038
O30 0.00264 -0.00172 0.00037
O31 -0.00151 -0.00952 -0.00376
O32 -0.00138 -0.00078 0.00024
O33 0.00077 0.00050 -0.00056
O34 0.00090 -0.00091 0.00305
O35 0.00005 -0.00292 0.00056
O36 -0.00036 -0.00088 0.00009

O3 moved by 0.00147 0.00111 0.01489
K1 -0.00126 -0.00322 0.00005
K2 0.00172 0.00433 0.00061
K3 0.00118 -0.00314 -0.00610
K4 0.00014 0.00092 -0.00077
Tl1 -0.00194 0.00374 -0.00500
Tl2 0.00151 -0.00487 -0.00433
Tl3 -0.00246 0.00239 -0.00642
Tl4 -0.00033 -0.00301 -0.00032
Rb1 0.00017 0.00017 -0.00022
Rb2 0.00041 0.00080 0.00225
Rb3 -0.00233 -0.00107 0.00329
Rb4 0.00049 0.00198 -0.00012
P1 0.00131 0.00331 -0.00462
P2 0.00194 0.00301 0.00788
P3 0.06259 -0.00709 0.09665
P4 0.00167 0.00264 -0.00195
P5 -0.00172 0.00045 -0.00650
P6 0.04923 -0.06706 0.17869
P7 -0.00285 0.00463 0.02032
P8 0.00040 -0.00300 -0.00478
P9 -0.00206 -0.00232 -0.00390
P10 -0.00403 0.00487 0.00282
P11 -0.00196 0.00491 0.00378
P12 0.00105 0.00058 -0.00525
O1 -0.00051 -0.00192 0.00243
O2 -0.00932 0.00069 -0.01361
O3 -0.20266 0.14205 -0.34000
O4 0.00083 0.00037 0.00162
O5 0.00200 0.00043 0.00248
O6 -0.00154 0.00232 -0.00189
O7 -0.00012 -0.00120 -0.00185
O8 -0.00297 0.00056 0.00187
O9 -0.00145 -0.00240 0.00396
O10 0.00084 -0.00039 -0.00178
O11 0.04913 -0.02719 0.03120
O12 -0.00047 -0.00083 -0.00059
O13 -0.00039 -0.00167 0.00320
O14 0.00081 -0.01804 -0.01318
O15 0.00339 -0.00120 -0.00271
O16 0.00007 0.00246 0.00309
O17 0.00123 0.00128 0.00329
O18 0.03099 -0.01749 0.01441
O19 0.02836 0.00881 -0.01157
O20 0.00018 0.00160 0.00190
O21 -0.00055 -0.00127 0.00401
O22 0.00034 -0.02637 0.05294
O23 -0.00260 0.00766 -0.00586
O24 -0.00072 0.00092 0.00174
O25 0.00006 0.00075 0.00129
O26 -0.00041 -0.00606 -0.00351
O27 -0.00007 -0.00074 -0.00348
O28 0.00059 0.00289 0.00256
O29 -0.00044 0.00032 0.00301
O30 0.00283 -0.00070 -0.00170
O31 -0.00080 -0.00527 -0.00419
O32 -0.00042 -0.00100 0.00156
O33 0.00085 -0.00019 0.00255
O34 0.00098 -0.00114 0.00047
O35 0.00035 -0.00036 -0.00144
O36 -0.00126 -0.00165 0.00171

O3 moved by -0.00147 -0.00111 -0.01489
K1 0.00208 0.00422 0.00040
K2 -0.00171 -0.00428 -0.00061
K3 0.00003 0.00259 0.00496
K4 0.00049 0.00009 0.00087
Tl1 0.00278 -0.00353 0.00516
Tl2 -0.00215 0.00355 0.00453
Tl3 0.00245 -0.00408 0.00704
Tl4 -0.00028 0.00343 -0.00048
Rb1 0.00046 -0.00106 0.00119
Rb2 -0.00004 -0.00050 -0.00191
Rb3 0.00208 0.00094 -0.00326
Rb4 -0.00040 -0.00140 -0.00074
P1 0.00078 -0.00288 0.00368
P2 -0.00376 -0.00548 -0.00759
P3 -0.05855 0.00762 -0.09844
P4 0.00196 -0.00095 0.00509
P5 -0.00094 0.00054 0.00701
P6 -0.05777 0.07654 -0.19223
P7 0.00503 -0.00332 -0.02297
P8 0.00343 0.00287 0.00699
P9 0.00004 0.00217 0.00665
P10 0.00084 -0.00360 -0.00399
P11 0.00196 -0.00164 -0.00361
P12 0.00179 0.00125 0.00530
O1 -0.00284 0.00057 -0.00277
O2 0.00845 -0.00061 0.01633
O3 0.21132 -0.15504 0.35666
O4 0.00124 0.00235 -0.00179
O5 -0.00103 0.00162 -0.00129
O6 0.00562 -0.00167 0.00312
O7 -0.00065 0.00102 0.00227
O8 -0.00229 -0.00093 -0.00380
O9 -0.00015 0.00189 -0.00057
O10 -0.00010 0.00128 0.00350
O11 -0.04939 0.02790 -0.03383
O12 0.00062 -0.00113 -0.00386
O13 -0.00293 0.00021 -0.00262
O14 -0.00267 0.01990 0.01640
O15 0.00096 0.00206 0.00354
O16 0.00030 -0.00282 -0.00408
O17 -0.00031 -0.00112 -0.00335
O18 -0.03170 0.01908 -0.01377
O19 -0.03065 -0.01286 0.01032
O20 -0.00179 -0.00124 -0.00313
O21 0.00173 0.00124 -0.00328
O22 0.00034 0.02754 -0.05489
O23 0.00122 -0.00863 0.00354
O24 -0.00021 -0.00124 -0.00363
O25 -0.00249 0.00067 -0.00360
O26 -0.00173 -0.00031 0.00180
O27 -0.00042 0.00137 0.00229
O28 0.00126 -0.00078 -0.00315
O29 0.00151 0.00257 -0.00322
O30 0.00116 0.00075 0.00193
O31 -0.00033 -0.00019 0.00437
O32 -0.00318 -0.00014 -0.00201
O33 0.00030 -0.00090 -0.00207
O34 -0.00189 0.00347 0.00369
O35 -0.00111 0.00057 0.00139
O36 0.00125 0.00048 -0.00351

O4 moved by 0.01500 -0.00003 0.00002
K1 0.00010 0.00100 0.00090
K2 0.00041 -0.00041 -0.00019
K3 0.00095 -0.00023 -0.00085
K4 -0.00223 -0.00056 -0.00098
Tl1 -0.00100 -0.00101 0.00239
Tl2 0.00049 -0.00341 -0.00139
Tl3 0.00090 -0.00288 0.00120
Tl4 -0.00022 0.00063 0.00044
Rb1 -0.00500 0.00047 0.00125
Rb2 -0.00032 0.00024 -0.00014
Rb3 -0.00041 0.00011 0.00002
Rb4 0.00124 -0.00012 -0.00039
P1 0.09169 -0.02939 -0.06509
P2 -0.00026 -0.00097 -0.00021
P3 0.00051 0.00081 -0.00102
P4 0.08845 0.05925 0.00825
P5 -0.00314 0.00844 -0.00115
P6 -0.00041 -0.00070 -0.00035
P7 0.00143 0.00109 -0.00118
P8 -0.00042 0.00240 0.00102
P9 -0.00331 0.00277 0.00253
P10 -0.00265 0.00075 0.00074
P11 -0.00049 0.00157 0.00084
P12 -0.00763 0.01284 -0.01630
O1 0.03214 -0.03277 -0.01410
O2 -0.00037 -0.00020 0.00133
O3 0.00252 -0.00089 0.00140
O4 -0.18770 -0.01178 0.07254
O5 0.00660 -0.00622 0.00537
O6 0.00156 0.00016 0.00046
O7 -0.00017 0.00000 -0.00004
O8 0.01614 0.04293 0.01296
O9 -0.01230 -0.00357 -0.00568
O10 0.00067 0.00029 0.00119
O11 -0.00105 0.00096 -0.00177
O12 -0.00902 -0.02132 -0.01848
O13 -0.00985 -0.01512 0.00455
O14 -0.00113 0.00089 0.00146
O15 0.00215 0.00045 -0.00004
O16 0.00104 -0.00243 -0.00165
O17 0.00051 -0.00039 -0.00029
O18 0.00004 0.00050 0.00028
O19 -0.00124 -0.00232 -0.00046
O20 -0.00030 0.00046 -0.00045
O21 0.00058 -0.00185 0.00180
O22 -0.00093 0.00087 0.00013
O23 -0.00064 -0.00062 -0.00106
O24 0.00076 -0.00064 -0.00122
O25 0.00047 -0.00049 -0.00047
O26 -0.00082 -0.00340 -0.00142
O27 -0.00022 0.00031 -0.00066
O28 0.00180 -0.00303 -0.00061
O29 -0.00957 0.01523 0.00882
O30 0.00255 0.00014 -0.00020
O31 -0.00087 -0.00293 -0.00013
O32 0.00415 -0.00092 0.00226
O33 0.00106 -0.00182 -0.00046
O34 0.00021 0.00117 0.00118
O35 -0.00002 0.00016 -0.00046
O36 0.00261 -0.00449 0.00356

O4 moved by -0.01500 0.00003 -0.00002
K1 0.00069 -0.00003 -0.00042
K2 -0.00041 0.00048 0.00016
K3 0.00028 -0.00032 -0.00028
K4 0.00286 0.00159 0.00110
Tl1 0.00188 0.00121 -0.00222
Tl2 -0.00109 0.00202 0.00155
Tl3 -0.00097 0.00133 -0.00069
Tl4 -0.00038 -0.00026 -0.00126
Rb1 0.00561 -0.00137 -0.00029
Rb2 0.00070 0.00006 0.00052
Rb3 0.00017 -0.00024 0.00001
Rb4 -0.00114 0.00071 -0.00046
P1 -0.09093 0.02856 0.06278
P2 -0.00149 -0.00112 0.00061
P3 -0.00024 0.00058 -0.00105
P4 -0.08664 -0.05796 -0.00504
P5 0.00021 -0.00754 0.00157
P6 -0.00146 -0.00090 -0.00111
P7 0.00076 0.00026 -0.00145
P8 0.00421 -0.00252 0.00117
P9 0.00127 -0.00287 0.00019
P10 -0.00056 0.00057 -0.00190
P11 0.00043 0.00175 -0.00068
P12 0.01047 -0.01096 0.01612
O1 -0.03425 0.03042 0.01321
O2 -0.00010 -0.00006 0.00117
O3 0.00302 -0.00099 0.00175
O4 0.19114 0.01631 -0.07113
O5 -0.00575 0.00845 -0.00428
O6 0.00248 0.00043 0.00071
O7 -0.00059 -0.00020 0.00046
O8 -0.02074 -0.04227 -0.01456
O9 0.01054 0.00319 0.00911
O10 0.00009 0.00053 0.00044
O11 -0.00032 0.00070 -0.00176
O12 0.00924 0.01945 0.01427
O13 0.00675 0.01343 -0.00397
O14 -0.00083 0.00092 0.00148
O15 0.00221 0.00038 0.00087
O16 -0.00063 0.00207 0.00067
O17 0.00041 0.00055 0.00025
O18 0.00049 0.00062 0.00078
O19 -0.00098 -0.00175 -0.00037
O20 -0.00129 -0.00011 -0.00077
O21 0.00065 0.00183 -0.00103
O22 0.00126 -0.00072 0.00024
O23 -0.00070 -0.00040 -0.00129
O24 -0.00169 0.00032 -0.00066
O25 -0.00287 0.00189 -0.00183
O26 -0.00132 -0.00300 -0.00031
O27 -0.00024 0.00026 -0.00050
O28 0.00005 0.00508 0.00004
O29 0.01063 -0.01260 -0.00909
O30 0.00145 -0.00011 0.00043
O31 -0.00027 -0.00256 0.00031
O32 -0.00772 -0.00023 -0.00266
O33 0.00010 0.00071 0.00096
O34 -0.00112 0.00114 0.00297
O35 -0.00073 0.00004 0.00041
O36 -0.00259 0.00325 -0.00527

O4 moved by 0.00074 0.01498 0.00001
K1 0.00147 -0.00213 -0.00264
K2 -0.00058 0.00202 -0.00005
K3 0.00005 -0.00697 -0.00102
K4 -0.00235 0.00271 -0.00285
Tl1 -0.00020 0.00293 0.00619
Tl2 -0.00198 -0.00935 -0.00159
Tl3 -0.00073 -0.00445 0.00760
Tl4 0.00095 -0.00014 -0.00457
Rb1 0.00108 0.00448 0.00012
Rb2 -0.00009 -0.00120 0.00085
Rb3 0.00011 -0.00174 0.00027
Rb4 -0.00103 0.00435 -0.00246
P1 -0.00526 0.11281 0.04820
P2 -0.00200 -0.00225 -0.00426
P3 0.00054 -0.00313 -0.00111
P4 0.05610 0.25115 0.06392
P5 0.03602 -0.00064 0.01432
P6 -0.00123 -0.00298 0.00104
P7 0.00060 0.00160 -0.00503
P8 0.00163 -0.01416 0.00221
P9 0.00231 -0.01168 0.00069
P10 -0.00074 0.00397 -0.00172
P11 -0.00037 0.00453 -0.00154
P12 0.01137 -0.01249 0.01664
O1 -0.03798 0.01096 0.00613
O2 -0.00027 0.00213 0.00262
O3 0.00212 0.00040 0.00053
O4 -0.02828 -0.52334 -0.19861
O5 -0.00664 -0.00413 -0.00313
O6 0.00301 0.00068 0.00261
O7 -0.00065 -0.00119 0.00074
O8 0.03032 0.02886 0.00758
O9 -0.00649 -0.01910 0.00730
O10 0.00012 0.00081 0.00315
O11 -0.00092 0.00263 -0.00264
O12 -0.00288 0.03283 0.02829
O13 -0.02285 0.05631 -0.02456
O14 -0.00120 0.00187 0.00282
O15 0.00293 -0.00052 0.00192
O16 -0.00403 0.00749 0.00160
O17 0.00125 0.00490 -0.00135
O18 0.00034 0.00193 -0.00014
O19 -0.00080 0.00021 -0.00022
O20 0.00001 0.00808 -0.00016
O21 -0.00493 0.00344 -0.00647
O22 -0.00155 0.00319 -0.00097
O23 -0.00002 -0.00016 0.00161
O24 0.00060 0.00361 -0.00091
O25 -0.00385 0.00565 -0.00379
O26 -0.00131 -0.00533 -0.00077
O27 0.00074 -0.00081 0.00121
O28 -0.00096 0.00921 0.00027
O29 -0.00189 0.05634 0.04698
O30 0.00145 -0.00117 0.00157
O31 -0.00015 -0.00344 0.00167
O32 -0.00506 -0.00019 -0.00349
O33 -0.00033 0.00357 0.00033
O34 -0.00071 -0.00158 0.00211
O35 -0.00043 -0.00282 0.00071
O36 -0.00437 0.00142 -0.00773

O4 moved by -0.00074 -0.01498 -0.00001
K1 -0.00067 0.00306 0.00307
K2 0.00057 -0.00190 0.00000
K3 0.00116 0.00636 -0.00010
K4 0.00296 -0.00170 0.00292
Tl1 0.00106 -0.00265 -0.00593
Tl2 0.00134 0.00784 0.00172
Tl3 0.00062 0.00264 -0.00696
Tl4 -0.00153 0.00045 0.00370
Rb1 -0.00045 -0.00530 0.00086
Rb2 0.00048 0.00148 -0.00047
Rb3 -0.00034 0.00159 -0.00023
Rb4 0.00111 -0.00370 0.00159
P1 0.01022 -0.11575 -0.05561
P2 0.00023 0.00015 0.00460
P3 -0.00029 0.00447 -0.00096
P4 -0.04522 -0.22210 -0.05107
P5 -0.03798 0.00177 -0.01356
P6 -0.00066 0.00134 -0.00250
P7 0.00158 -0.00028 0.00239
P8 0.00222 0.01384 -0.00002
P9 -0.00429 0.01140 0.00201
P10 -0.00245 -0.00262 0.00055
P11 0.00031 -0.00116 0.00165
P12 -0.00841 0.01412 -0.01635
O1 0.03459 -0.01184 -0.00665
O2 -0.00020 -0.00236 -0.00010
O3 0.00342 -0.00226 0.00261
O4 0.01997 0.49913 0.19493
O5 0.00755 0.00598 0.00431
O6 0.00104 -0.00008 -0.00141
O7 -0.00011 0.00097 -0.00030
O8 -0.03442 -0.02859 -0.00924
O9 0.00459 0.01873 -0.00297
O10 0.00064 0.00001 -0.00148
O11 -0.00045 -0.00095 -0.00091
O12 0.00274 -0.03354 -0.03131
O13 0.01898 -0.05544 0.02405
O14 -0.00076 -0.00004 0.00014
O15 0.00143 0.00135 -0.00108
O16 0.00431 -0.00776 -0.00256
O17 -0.00031 -0.00469 0.00129
O18 0.00019 -0.00080 0.00120
O19 -0.00141 -0.00424 -0.00061
O20 -0.00161 -0.00765 -0.00106
O21 0.00599 -0.00344 0.00708
O22 0.00187 -0.00301 0.00134
O23 -0.00133 -0.00084 -0.00396
O24 -0.00154 -0.00388 -0.00096
O25 0.00139 -0.00418 0.00145
O26 -0.00083 -0.00109 -0.00095
O27 -0.00118 0.00135 -0.00233
O28 0.00280 -0.00698 -0.00084
O29 0.00279 -0.05511 -0.04863
O30 0.00254 0.00118 -0.00132
O31 -0.00098 -0.00204 -0.00146
O32 0.00142 -0.00094 0.00301
O33 0.00147 -0.00461 0.00017
O34 -0.00021 0.00387 0.00204
O35 -0.00032 0.00299 -0.00073
O36 0.00438 -0.00257 0.00592

O4 moved by 0.00147 0.00111 0.01489
K1 0.00157 -0.00173 -0.00309
K2 -0.00160 0.00270 -0.00308
K3 0.00028 -0.00343 -0.00045
K4 -0.00215 0.00052 -0.00063
Tl1 0.00284 0.00468 0.00499
Tl2 -0.00211 -0.00589 -0.00006
Tl3 -0.00076 -0.00083 0.00651
Tl4 0.00192 -0.00327 -0.00623
Rb1 0.00285 0.00133 0.00079
Rb2 0.00011 -0.00030 -0.00063
Rb3 0.00003 -0.00068 -0.00051
Rb4 -0.00187 0.00255 -0.00633
P1 -0.03636 0.07010 0.18065
P2 -0.00248 -0.00174 -0.00584
P3 -0.00075 -0.00149 -0.00422
P4 0.01211 0.05721 0.09682
P5 0.00337 0.00382 0.00916
P6 -0.00128 -0.00242 -0.00424
P7 -0.00015 -0.00076 -0.00626
P8 0.00438 -0.00459 0.00626
P9 0.00112 -0.00534 0.00455
P10 0.00044 0.00178 -0.00618
P11 0.00003 0.00344 -0.00506
P12 0.00492 -0.00494 0.02345
O1 -0.02210 0.01046 -0.01240
O2 -0.00016 0.00197 0.00366
O3 0.00354 -0.00078 0.00309
O4 0.04866 -0.23213 -0.34570
O5 0.00157 -0.00431 -0.00192
O6 0.00323 0.00080 0.00343
O7 -0.00033 -0.00089 0.00198
O8 0.01975 0.02468 -0.01315
O9 -0.02285 0.00786 0.05717
O10 -0.00018 0.00091 0.00371
O11 -0.00082 0.00106 -0.00082
O12 -0.00542 0.05391 0.02643
O13 -0.00439 -0.01208 -0.01449
O14 -0.00119 0.00276 0.00421
O15 0.00302 -0.00028 0.00331
O16 -0.00041 0.00009 -0.00403
O17 0.00069 0.00150 -0.00229
O18 0.00052 0.00140 0.00168
O19 -0.00051 0.00048 0.00100
O20 -0.00165 0.00130 -0.00333
O21 -0.00024 0.00031 -0.00201
O22 -0.00060 0.00132 0.00236
O23 -0.00001 -0.00015 0.00125
O24 0.00014 0.00109 -0.00251
O25 -0.00343 0.00314 -0.00416
O26 -0.00163 -0.00325 0.00146
O27 0.00088 -0.00098 0.00245
O28 -0.00016 0.00372 -0.00357
O29 -0.00322 0.03468 0.01235
O30 0.00093 -0.00084 0.00353
O31 0.00052 -0.00206 0.00282
O32 -0.00408 -0.00013 -0.00531
O33 -0.00018 0.00226 -0.00144
O34 -0.00198 -0.00015 0.00476
O35 -0.00101 -0.00217 0.00234
O36 0.00668 -0.00625 -0.00623

O4 moved by -0.00147 -0.00111 -0.01489
K1 -0.00078 0.00269 0.00358
K2 0.00164 -0.00268 0.00308
K3 0.00096 0.00293 -0.00069
K4 0.00281 0.00048 0.00071
Tl1 -0.00202 -0.00456 -0.00490
Tl2 0.00150 0.00455 0.00025
Tl3 0.00070 -0.00078 -0.00604
Tl4 -0.00257 0.00372 0.00551
Rb1 -0.00222 -0.00224 0.00021
Rb2 0.00027 0.00061 0.00102
Rb3 -0.00028 0.00056 0.00053
Rb4 0.00196 -0.00196 0.00547
P1 0.04585 -0.08075 -0.19539
P2 0.00072 -0.00037 0.00631
P3 0.00102 0.00291 0.00216
P4 -0.00802 -0.05228 -0.09343
P5 -0.00646 -0.00279 -0.00885
P6 -0.00060 0.00086 0.00284
P7 0.00235 0.00215 0.00368
P8 -0.00059 0.00453 -0.00409
P9 -0.00318 0.00527 -0.00188
P10 -0.00367 -0.00047 0.00507
P11 -0.00010 -0.00014 0.00525
P12 -0.00215 0.00681 -0.02354
O1 0.01903 -0.01183 0.01234
O2 -0.00032 -0.00224 -0.00117
O3 0.00200 -0.00110 0.00004
O4 -0.05509 0.24335 0.36124
O5 -0.00052 0.00640 0.00320
O6 0.00082 -0.00020 -0.00229
O7 -0.00042 0.00071 -0.00156
O8 -0.02506 -0.02519 0.01080
O9 0.02218 -0.00838 -0.05627
O10 0.00095 -0.00009 -0.00211
O11 -0.00055 0.00060 -0.00270
O12 0.00517 -0.05455 -0.03017
O13 0.00127 0.01010 0.01538
O14 -0.00077 -0.00099 -0.00131
O15 0.00134 0.00112 -0.00251
O16 0.00084 -0.00051 0.00302
O17 0.00024 -0.00135 0.00227
O18 0.00000 -0.00029 -0.00063
O19 -0.00172 -0.00459 -0.00184
O20 0.00005 -0.00097 0.00211
O21 0.00148 -0.00039 0.00286
O22 0.00093 -0.00119 -0.00204
O23 -0.00135 -0.00088 -0.00362
O24 -0.00108 -0.00142 0.00062
O25 0.00105 -0.00176 0.00190
O26 -0.00050 -0.00314 -0.00320
O27 -0.00134 0.00156 -0.00364
O28 0.00203 -0.00164 0.00301
O29 0.00423 -0.03310 -0.01296
O30 0.00308 0.00088 -0.00333
O31 -0.00168 -0.00346 -0.00267
O32 0.00052 -0.00101 0.00490
O33 0.00134 -0.00338 0.00198
O34 0.00108 0.00246 -0.00064
O35 0.00028 0.00240 -0.00239
O36 -0.00666 0.00501 0.00449

O5 moved by 0.01500 -0.00003 0.00002
K1 0.00073 0.00034 -0.00052
K2 -0.00090 0.00025 0.00235
K3 -0.00055 -0.00116 0.00020
K4 0.00179 0.00044 0.00043
Tl1 -0.00341 0.00137 0.00165
Tl2 -0.00150 -0.00142 -0.00053
Tl3 0.00025 -0.00071 -0.00025
Tl4 -0.00084 0.00001 -0.00010
Rb1 0.00242 0.00001 -0.00033
Rb2 0.00021 0.00001 -0.00004
Rb3 0.00093 -0.00009 0.00064
Rb4 -0.00028 0.00055 -0.00108
P1 -0.00495 0.00751 0.00416
P2 -0.00206 -0.00104 -0.00159
P3 0.00005 0.00248 -0.00401
P4 -0.01452 0.01831 -0.02519
P5 0.21736 0.26415 0.00337
P6 -0.00116 -0.00050 -0.00186
P7 0.00150 0.00041 -0.00138
P8 0.00213 -0.00161 -0.00084
P9 0.00124 -0.00002 0.00195
P10 -0.00157 -0.00033 -0.00098
P11 0.00088 0.00271 -0.00390
P12 -0.00125 0.00022 0.00046
O1 0.00156 -0.00148 -0.00001
O2 -0.00025 -0.00007 0.00222
O3 0.00402 -0.00178 0.00303
O4 0.00725 -0.00610 0.00095
O5 -0.24763 -0.30850 -0.01124
O6 0.00276 0.00046 0.00102
O7 -0.00121 -0.00071 0.00098
O8 0.00659 -0.00236 0.00106
O9 0.00543 -0.00069 -0.00111
O10 0.00063 0.00003 0.00142
O11 0.00162 -0.00286 0.00250
O12 0.00012 -0.00228 0.00398
O13 0.04931 0.02747 0.02557
O14 -0.00101 0.00091 0.00171
O15 0.00199 0.00070 0.00040
O16 -0.01025 -0.00664 -0.00453
O17 -0.00022 -0.00166 -0.00114
O18 0.00048 0.00057 0.00082
O19 -0.00161 -0.00294 0.00018
O20 -0.00246 0.00077 0.00003
O21 -0.01096 0.01575 -0.00131
O22 0.00009 0.00013 0.00087
O23 -0.00081 -0.00016 -0.00123
O24 -0.00054 -0.00005 -0.00048
O25 -0.00266 0.00168 -0.00129
O26 -0.00138 -0.00266 0.00036
O27 0.00044 -0.00018 0.00088
O28 0.00107 0.00107 -0.00053
O29 0.00054 0.00033 -0.00104
O30 0.00217 0.00030 0.00014
O31 -0.00076 -0.00274 0.00015
O32 -0.00092 0.00083 -0.00094
O33 0.00034 -0.00029 0.00001
O34 -0.00096 0.00154 0.00225
O35 -0.00021 0.00064 0.00274
O36 0.00097 -0.00094 -0.00102

O5 moved by -0.01500 0.00003 -0.00002
K1 0.00007 0.00061 0.00100
K2 0.00096 -0.00019 -0.00238
K3 0.00182 0.00061 -0.00134
K4 -0.00116 0.00058 -0.00035
Tl1 0.00400 -0.00111 -0.00152
Tl2 0.00088 0.00001 0.00069
Tl3 -0.00031 -0.00090 0.00078
Tl4 0.00024 0.00038 -0.00071
Rb1 -0.00181 -0.00091 0.00137
Rb2 0.00017 0.00029 0.00044
Rb3 -0.00121 -0.00004 -0.00063
Rb4 0.00037 0.00005 0.00023
P1 0.00707 -0.00701 -0.00516
P2 0.00031 -0.00106 0.00203
P3 0.00022 -0.00112 0.00199
P4 0.01820 -0.01637 0.02811
P5 -0.21869 -0.25039 -0.00248
P6 -0.00071 -0.00110 0.00044
P7 0.00069 0.00096 -0.00125
P8 0.00178 0.00177 0.00311
P9 -0.00336 -0.00012 0.00072
P10 -0.00165 0.00167 -0.00016
P11 -0.00098 0.00061 0.00411
P12 0.00406 0.00164 -0.00047
O1 -0.00488 0.00010 -0.00029
O2 -0.00022 -0.00019 0.00026
O3 0.00150 -0.00008 0.00009
O4 -0.00511 0.00871 -0.00105
O5 0.24636 0.29723 0.01172
O6 0.00128 0.00014 0.00014
O7 0.00047 0.00053 -0.00056
O8 -0.01181 0.00198 -0.00292
O9 -0.00703 0.00008 0.00453
O10 0.00013 0.00080 0.00020
O11 -0.00303 0.00460 -0.00611
O12 -0.00002 0.00031 -0.00837
O13 -0.05112 -0.02788 -0.02426
O14 -0.00095 0.00089 0.00123
O15 0.00238 0.00013 0.00042
O16 0.01050 0.00561 0.00327
O17 0.00119 0.00186 0.00112
O18 0.00004 0.00055 0.00023
O19 -0.00060 -0.00112 -0.00103
O20 0.00079 -0.00044 -0.00126
O21 0.01174 -0.01593 0.00206
O22 0.00023 0.00003 -0.00052
O23 -0.00053 -0.00088 -0.00111
O24 -0.00037 -0.00032 -0.00146
O25 0.00030 -0.00034 -0.00097
O26 -0.00075 -0.00375 -0.00211
O27 -0.00089 0.00075 -0.00207
O28 0.00080 0.00104 -0.00004
O29 0.00050 0.00251 0.00087
O30 0.00183 -0.00027 0.00008
O31 -0.00039 -0.00277 0.00003
O32 -0.00266 -0.00198 0.00052
O33 0.00083 -0.00081 0.00051
O34 0.00005 0.00076 0.00188
O35 -0.00052 -0.00045 -0.00283
O36 -0.00098 -0.00026 -0.00075

O5 moved by 0.00074 0.01498 0.00001
K1 0.00027 0.00118 -0.00089
K2 0.00050 0.00398 -0.00072
K3 -0.00141 -0.00399 -0.00012
K4 0.00051 0.00380 0.00131
Tl1 -0.00766 0.00843 -0.00160
Tl2 0.00001 -0.00047 -0.00108
Tl3 0.00018 -0.00417 0.00118
Tl4 -0.00042 -0.00142 -0.00130
Rb1 0.00058 0.00328 0.00188
Rb2 0.00040 -0.00097 0.00006
Rb3 0.00171 -0.00173 0.00231
Rb4 -0.00011 0.00061 -0.00037
P1 0.00539 -0.00315 0.00057
P2 -0.00130 0.00075 -0.00103
P3 -0.00043 0.00002 0.00080
P4 -0.00062 0.02253 -0.00811
P5 0.29523 0.63222 0.00161
P6 -0.00131 -0.00288 -0.00059
P7 0.00136 -0.00186 -0.00289
P8 -0.00338 -0.02854 -0.00587
P9 0.00603 -0.00802 0.00300
P10 -0.00168 0.00016 -0.00052
P11 0.00002 0.00634 -0.00451
P12 -0.00326 -0.00570 0.00257
O1 -0.00154 0.00111 -0.00168
O2 -0.00009 -0.00092 0.00068
O3 0.00299 -0.00045 0.00099
O4 -0.00597 -0.00367 -0.00432
O5 -0.33274 -0.72078 -0.02141
O6 0.00229 -0.00024 0.00100
O7 -0.00122 -0.00243 0.00070
O8 0.00070 -0.00426 0.00072
O9 -0.00560 -0.00034 0.00255
O10 0.00055 -0.00087 0.00128
O11 0.00124 0.00016 -0.00241
O12 0.00015 -0.00474 -0.00014
O13 0.01798 -0.00724 0.01196
O14 -0.00112 0.00254 0.00248
O15 0.00201 0.00095 0.00048
O16 0.01078 0.05636 0.02881
O17 -0.00091 0.00113 -0.00088
O18 0.00064 0.00123 0.00040
O19 -0.00128 -0.00099 -0.00065
O20 0.00417 0.00643 0.00153
O21 0.02114 0.02960 -0.01032
O22 0.00003 0.00094 0.00013
O23 -0.00104 0.00175 -0.00051
O24 -0.00246 0.00580 0.00466
O25 -0.00603 0.00807 -0.00387
O26 -0.00128 -0.00366 0.00005
O27 0.00097 -0.00125 0.00115
O28 0.00066 0.00587 0.00117
O29 -0.00056 0.00390 -0.00086
O30 0.00205 0.00025 0.00023
O31 -0.00059 -0.00177 0.00089
O32 0.00078 0.00359 -0.00303
O33 0.00037 0.00316 -0.00114
O34 -0.00084 0.00163 0.00188
O35 0.00175 -0.00164 0.00405
O36 0.00144 0.00035 -0.00229

O5 moved by -0.00074 -0.01498 -0.00001
K1 0.00052 -0.00021 0.00135
K2 -0.00047 -0.00391 0.00064
K3 0.00262 0.00344 -0.00101
K4 0.00000 -0.00353 -0.00152
Tl1 0.00843 -0.00829 0.00173
Tl2 -0.00060 -0.00089 0.00125
Tl3 -0.00026 0.00253 -0.00067
Tl4 -0.00018 0.00179 0.00049
Rb1 0.00004 -0.00418 -0.00088
Rb2 -0.00001 0.00125 0.00032
Rb3 -0.00194 0.00160 -0.00227
Rb4 0.00020 -0.00001 -0.00047
P1 -0.00330 0.00347 -0.00152
P2 -0.00045 -0.00284 0.00143
P3 0.00070 0.00140 -0.00288
P4 0.00436 -0.02092 0.01138
P5 -0.26522 -0.57942 0.00035
P6 -0.00057 0.00128 -0.00085
P7 0.00083 0.00320 0.00031
P8 0.00710 0.02815 0.00805
P9 -0.00798 0.00788 -0.00031
P10 -0.00154 0.00115 -0.00061
P11 -0.00008 -0.00303 0.00465
P12 0.00614 0.00750 -0.00258
O1 -0.00184 -0.00245 0.00135
O2 -0.00038 0.00065 0.00182
O3 0.00256 -0.00143 0.00216
O4 0.00807 0.00645 0.00421
O5 0.30030 0.67002 0.02094
O6 0.00175 0.00084 0.00017
O7 0.00046 0.00223 -0.00027
O8 -0.00596 0.00392 -0.00267
O9 0.00401 -0.00009 0.00083
O10 0.00020 0.00168 0.00035
O11 -0.00259 0.00147 -0.00109
O12 0.00000 0.00277 -0.00435
O13 -0.02140 0.00544 -0.01146
O14 -0.00084 -0.00074 0.00045
O15 0.00234 -0.00011 0.00033
O16 -0.01016 -0.05524 -0.02877
O17 0.00181 -0.00099 0.00084
O18 -0.00012 -0.00011 0.00065
O19 -0.00095 -0.00310 -0.00018
O20 -0.00569 -0.00601 -0.00274
O21 -0.01926 -0.02886 0.01050
O22 0.00029 -0.00079 0.00023
O23 -0.00030 -0.00277 -0.00187
O24 0.00150 -0.00602 -0.00644
O25 0.00358 -0.00660 0.00155
O26 -0.00086 -0.00274 -0.00177
O27 -0.00143 0.00181 -0.00230
O28 0.00118 -0.00375 -0.00174
O29 0.00165 -0.00098 0.00067
O30 0.00195 -0.00021 -0.00002
O31 -0.00056 -0.00371 -0.00073
O32 -0.00439 -0.00475 0.00262
O33 0.00076 -0.00427 0.00165
O34 -0.00007 0.00068 0.00225
O35 -0.00251 0.00186 -0.00410
O36 -0.00147 -0.00153 0.00053

O5 moved by 0.00147 0.00111 0.01489
K1 0.00019 0.00016 -0.00184
K2 0.00275 -0.00047 -0.00451
K3 0.00130 0.00073 0.00106
K4 0.00045 0.00237 0.00365
Tl1 -0.00087 0.00085 0.00527
Tl2 -0.00003 -0.00167 -0.00051
Tl3 -0.00043 -0.00079 0.00000
Tl4 -0.00035 -0.00051 -0.00079
Rb1 -0.00004 0.00059 0.00459
Rb2 0.00033 0.00006 -0.00086
Rb3 -0.00105 0.00137 -0.00112
Rb4 0.00008 0.00054 -0.00188
P1 0.00026 0.00124 0.01079
P2 -0.00031 -0.00136 -0.00509
P3 0.00034 0.00176 -0.00482
P4 -0.00816 0.00589 -0.00340
P5 0.04361 0.06756 0.09698
P6 -0.00113 -0.00054 -0.00408
P7 0.00048 -0.00024 -0.00375
P8 -0.00278 -0.01736 -0.00046
P9 0.00209 -0.00045 0.00572
P10 -0.00175 -0.00051 -0.00526
P11 -0.00152 0.00158 -0.00676
P12 0.00312 0.00149 0.00227
O1 -0.00215 -0.00040 -0.00275
O2 -0.00049 0.00075 0.00337
O3 0.00350 -0.00174 0.00355
O4 0.00591 -0.00364 -0.00304
O5 -0.05637 -0.09769 -0.09577
O6 0.00186 0.00037 0.00255
O7 0.00046 0.00003 0.00245
O8 -0.00045 -0.00023 -0.00252
O9 -0.00215 0.00290 -0.00240
O10 -0.00076 0.00122 0.00395
O11 -0.00112 -0.00088 0.00077
O12 0.00283 -0.00126 -0.00045
O13 0.02113 0.01321 -0.00854
O14 -0.00101 0.00157 0.00289
O15 0.00289 0.00027 0.00211
O16 0.00735 0.05356 0.01000
O17 -0.00059 -0.00080 -0.00208
O18 0.00049 0.00056 0.00178
O19 -0.00116 -0.00254 0.00063
O20 0.00250 0.00384 -0.00091
O21 -0.01436 -0.03679 -0.00619
O22 -0.00028 0.00026 0.00201
O23 -0.00072 -0.00066 -0.00031
O24 -0.00114 0.00343 0.00214
O25 -0.00392 0.00563 -0.00565
O26 -0.00134 -0.00147 0.00202
O27 0.00122 -0.00053 0.00226
O28 0.00037 0.00046 -0.00165
O29 0.00024 0.00134 -0.00247
O30 0.00211 0.00014 0.00163
O31 -0.00058 -0.00188 0.00126
O32 -0.00267 -0.00167 -0.00134
O33 0.00046 0.00029 -0.00182
O34 -0.00064 0.00087 0.00468
O35 0.00205 0.00039 0.00398
O36 -0.00007 -0.00119 -0.00134

O5 moved by -0.00147 -0.00111 -0.01489
K1 0.00060 0.00078 0.00231
K2 -0.00276 0.00052 0.00448
K3 -0.00005 -0.00125 -0.00219
K4 0.00016 -0.00146 -0.00356
Tl1 0.00175 -0.00068 -0.00509
Tl2 -0.00057 0.00028 0.00069
Tl3 0.00036 -0.00082 0.00053
Tl4 -0.00025 0.00090 -0.00002
Rb1 0.00052 -0.00154 -0.00313
Rb2 0.00005 0.00024 0.00124
Rb3 0.00079 -0.00149 0.00113
Rb4 0.00001 0.00007 0.00104
P1 0.00185 -0.00081 -0.01176
P2 -0.00144 -0.00076 0.00549
P3 -0.00007 -0.00037 0.00272
P4 0.01180 -0.00436 0.00677
P5 -0.04842 -0.07066 -0.09790
P6 -0.00074 -0.00104 0.00264
P7 0.00170 0.00162 0.00112
P8 0.00658 0.01735 0.00266
P9 -0.00413 0.00034 -0.00302
P10 -0.00147 0.00185 0.00409
P11 0.00147 0.00172 0.00696
P12 -0.00026 0.00036 -0.00226
O1 -0.00118 -0.00096 0.00243
O2 0.00002 -0.00099 -0.00086
O3 0.00204 -0.00014 -0.00041
O4 -0.00379 0.00636 0.00288
O5 0.05961 0.10302 0.09802
O6 0.00218 0.00024 -0.00138
O7 -0.00122 -0.00021 -0.00203
O8 -0.00486 -0.00009 0.00056
O9 0.00055 -0.00340 0.00583
O10 0.00151 -0.00038 -0.00231
O11 -0.00026 0.00255 -0.00429
O12 -0.00264 -0.00067 -0.00405
O13 -0.02438 -0.01462 0.00875
O14 -0.00095 0.00022 0.00004
O15 0.00148 0.00055 -0.00128
O16 -0.00708 -0.05319 -0.01088
O17 0.00152 0.00096 0.00204
O18 0.00003 0.00055 -0.00072
O19 -0.00106 -0.00155 -0.00146
O20 -0.00409 -0.00348 -0.00032
O21 0.01557 0.03695 0.00697
O22 0.00060 -0.00010 -0.00166
O23 -0.00063 -0.00038 -0.00203
O24 0.00021 -0.00375 -0.00402
O25 0.00151 -0.00420 0.00334
O26 -0.00079 -0.00493 -0.00376
O27 -0.00168 0.00111 -0.00343
O28 0.00148 0.00164 0.00107
O29 0.00082 0.00153 0.00229
O30 0.00189 -0.00011 -0.00140
O31 -0.00057 -0.00362 -0.00108
O32 -0.00093 0.00050 0.00091
O33 0.00069 -0.00140 0.00233
O34 -0.00026 0.00143 -0.00053
O35 -0.00284 -0.00020 -0.00408
O36 0.00005 -0.00001 -0.00044

O6 moved by 0.01500 -0.00003 0.00002
K1 -0.00300 0.00021 0.00046
K2 0.00261 0.00016 0.00127
K3 0.00092 -0.00037 -0.00081
K4 -0.00015 0.00064 -0.00010
Tl1 0.00059 -0.00006 -0.00135
Tl2 0.00393 -0.00171 0.00067
Tl3 -0.00041 -0.00088 -0.00021
Tl4 0.00080 0.00029 -0.00069
Rb1 -0.00078 0.00119 0.00228
Rb2 -0.00003 -0.00121 0.00117
Rb3 -0.00162 -0.00006 -0.00022
Rb4 0.00269 -0.00079 -0.00086
P1 0.00149 -0.00039 -0.00122
P2 0.75540 0.09394 -0.00213
P3 0.02193 -0.01137 -0.01701
P4 0.00510 0.00021 -0.00308
P5 -0.00272 0.00038 0.00076
P6 -0.00040 0.00315 0.00000
P7 -0.00172 -0.00112 -0.00051
P8 0.00098 0.00025 0.00095
P9 -0.00103 -0.00009 0.00073
P10 -0.00425 0.00477 0.00021
P11 -0.03197 0.00490 -0.00393
P12 0.00223 0.00066 -0.00063
O1 -0.00208 -0.00053 0.00002
O2 0.01337 0.02784 0.01716
O3 -0.00462 -0.00425 -0.00107
O4 0.00057 0.00236 0.00111
O5 0.00123 0.00126 0.00035
O6 -0.85935 -0.10767 -0.01437
O7 0.01065 0.00277 -0.00049
O8 -0.00440 -0.00041 -0.00021
O9 -0.00158 0.00016 0.00170
O10 0.03720 0.00460 -0.01201
O11 -0.00429 0.00082 0.00219
O12 0.00029 0.00020 0.00229
O13 -0.00160 -0.00110 0.00162
O14 -0.00070 0.00080 0.00100
O15 0.00373 -0.00030 0.00086
O16 0.00063 -0.00029 -0.00084
O17 0.00057 0.00020 0.00046
O18 0.00087 -0.00083 0.00006
O19 -0.00332 0.00278 0.00261
O20 -0.00087 0.00015 -0.00043
O21 0.00099 -0.00043 -0.00012
O22 -0.00107 -0.00130 0.00044
O23 -0.00021 0.00040 -0.00194
O24 0.00020 0.00006 -0.00123
O25 -0.00109 0.00065 -0.00114
O26 0.00460 -0.00694 -0.00313
O27 0.05241 -0.01196 0.02454
O28 0.00078 0.00143 0.00014
O29 0.00053 0.00172 0.00019
O30 0.00220 -0.00133 -0.00027
O31 0.00031 -0.00018 -0.00120
O32 -0.00212 -0.00085 -0.00012
O33 0.00067 -0.00061 0.00061
O34 0.00108 0.00063 0.00145
O35 0.00464 -0.00251 0.00407
O36 -0.00080 -0.00004 -0.00003

O6 moved by -0.01500 0.00003 -0.00002
K1 0.00325 0.00088 -0.00020
K2 -0.00264 -0.00011 -0.00120
K3 0.00031 -0.00018 -0.00032
K4 0.00077 0.00038 0.00019
Tl1 0.00027 0.00024 0.00150
Tl2 -0.00451 0.00032 -0.00053
Tl3 0.00033 -0.00073 0.00073
Tl4 -0.00139 0.00010 -0.00011
Rb1 0.00142 -0.00205 -0.00129
Rb2 0.00042 0.00149 -0.00079
Rb3 0.00138 -0.00009 0.00024
Rb4 -0.00261 0.00140 0.00002
P1 0.00060 0.00085 0.00024
P2 -0.68350 -0.08406 0.00351
P3 -0.02149 0.01283 0.01490
P4 -0.00150 0.00150 0.00620
P5 0.00004 0.00059 -0.00026
P6 -0.00156 -0.00473 -0.00146
P7 0.00388 0.00248 -0.00210
P8 0.00282 -0.00041 0.00126
P9 -0.00098 -0.00005 0.00196
P10 0.00106 -0.00334 -0.00133
P11 0.03175 -0.00154 0.00409
P12 0.00062 0.00117 0.00063
O1 -0.00125 -0.00083 -0.00033
O2 -0.01372 -0.02760 -0.01448
O3 0.01016 0.00233 0.00421
O4 0.00150 0.00034 -0.00127
O5 -0.00025 0.00079 0.00085
O6 0.78812 0.09588 0.01433
O7 -0.01139 -0.00294 0.00095
O8 -0.00085 0.00006 -0.00171
O9 -0.00003 -0.00068 0.00172
O10 -0.03549 -0.00370 0.01309
O11 0.00288 0.00082 -0.00573
O12 -0.00012 -0.00217 -0.00675
O13 -0.00171 -0.00037 -0.00103
O14 -0.00124 0.00100 0.00192
O15 0.00064 0.00111 -0.00003
O16 -0.00025 -0.00005 -0.00014
O17 0.00035 -0.00004 -0.00048
O18 -0.00032 0.00197 0.00099
O19 0.00108 -0.00683 -0.00342
O20 -0.00073 0.00023 -0.00079
O21 0.00019 0.00040 0.00087
O22 0.00141 0.00144 -0.00008
O23 -0.00113 -0.00143 -0.00041
O24 -0.00114 -0.00035 -0.00067
O25 -0.00133 0.00077 -0.00117
O26 -0.00672 0.00046 0.00137
O27 -0.05182 0.01221 -0.02499
O28 0.00107 0.00069 -0.00070
O29 0.00054 0.00115 -0.00037
O30 0.00177 0.00134 0.00048
O31 -0.00144 -0.00531 0.00137
O32 -0.00148 -0.00030 -0.00031
O33 0.00048 -0.00048 -0.00009
O34 -0.00197 0.00166 0.00268
O35 -0.00534 0.00265 -0.00403
O36 0.00077 -0.00115 -0.00173

O6 moved by 0.00074 0.01498 0.00001
K1 -0.00100 0.00379 0.00015
K2 0.00045 0.00340 -0.00009
K3 0.00086 -0.00081 -0.00125
K4 0.00026 0.00018 0.00039
Tl1 -0.00001 0.00149 -0.00026
Tl2 -0.00054 0.00071 0.00233
Tl3 0.00007 -0.00233 0.00063
Tl4 0.00006 -0.00257 0.00040
Rb1 0.00052 -0.00023 -0.00024
Rb2 -0.00027 -0.00228 0.00152
Rb3 -0.00074 -0.00030 -0.00128
Rb4 0.00071 0.00746 0.00180
P1 0.00102 -0.00062 -0.00069
P2 0.12035 0.10468 0.00415
P3 0.00736 -0.01464 -0.02383
P4 0.00294 0.00135 -0.00169
P5 -0.00192 0.00179 -0.00014
P6 0.00361 -0.01243 0.00233
P7 0.00100 -0.00643 -0.00210
P8 0.00170 0.00064 0.00192
P9 -0.00131 -0.00146 0.00086
P10 -0.00073 -0.00186 0.00017
P11 0.00681 0.00104 0.00166
P12 0.00194 -0.00056 -0.00111
O1 -0.00189 -0.00040 -0.00001
O2 0.04187 0.02677 0.02021
O3 -0.00030 0.00873 0.00304
O4 0.00088 0.00179 0.00046
O5 0.00068 0.00049 0.00068
O6 -0.13898 -0.11533 -0.00548
O7 -0.00276 -0.00383 0.00016
O8 -0.00328 -0.00117 -0.00010
O9 -0.00110 -0.00006 0.00149
O10 -0.00472 -0.01928 0.00389
O11 -0.00131 -0.00027 0.00455
O12 0.00036 -0.00174 0.00015
O13 -0.00124 -0.00136 0.00144
O14 -0.00136 0.00711 0.00303
O15 0.00138 0.00216 -0.00036
O16 0.00037 -0.00093 -0.00071
O17 0.00094 0.00063 -0.00037
O18 -0.00096 0.00223 -0.00004
O19 -0.00085 0.00466 0.00297
O20 -0.00093 0.00027 -0.00077
O21 0.00057 -0.00095 0.00074
O22 -0.00085 0.00395 -0.00192
O23 -0.00068 0.00221 -0.00164
O24 -0.00013 -0.00039 -0.00143
O25 -0.00125 0.00089 -0.00129
O26 -0.00109 -0.00264 -0.00089
O27 -0.02612 -0.00539 -0.01282
O28 0.00086 0.00232 0.00034
O29 0.00071 0.00198 -0.00025
O30 0.00080 0.00169 -0.00056
O31 0.00067 0.00134 -0.00151
O32 -0.00215 -0.00018 0.00001
O33 0.00054 0.00029 0.00023
O34 0.00022 0.00235 0.00239
O35 -0.00129 0.00107 -0.00180
O36 -0.00076 0.00097 0.00050

O6 moved by -0.00074 -0.01498 -0.00001
K1 0.00182 -0.00284 0.00031
K2 -0.00045 -0.00333 0.00007
K3 0.00036 0.00027 0.00012
K4 0.00037 0.00083 -0.00030
Tl1 0.00086 -0.00129 0.00043
Tl2 -0.00010 -0.00207 -0.00218
Tl3 -0.00012 0.00072 -0.00008
Tl4 -0.00068 0.00293 -0.00123
Rb1 0.00011 -0.00068 0.00119
Rb2 0.00064 0.00258 -0.00113
Rb3 0.00050 0.00017 0.00130
Rb4 -0.00072 -0.00758 -0.00297
P1 0.00108 0.00106 -0.00028
P2 -0.12515 -0.10944 -0.00370
P3 -0.00707 0.01604 0.02169
P4 0.00068 0.00034 0.00485
P5 -0.00073 -0.00081 0.00062
P6 -0.00544 0.01083 -0.00374
P7 0.00123 0.00779 -0.00054
P8 0.00212 -0.00079 0.00024
P9 -0.00072 0.00133 0.00183
P10 -0.00249 0.00309 -0.00134
P11 -0.00660 0.00224 -0.00143
P12 0.00088 0.00239 0.00115
O1 -0.00145 -0.00095 -0.00032
O2 -0.04119 -0.02636 -0.01730
O3 0.00584 -0.01042 0.00019
O4 0.00119 0.00092 -0.00063
O5 0.00029 0.00156 0.00052
O6 0.14548 0.11832 0.00651
O7 0.00196 0.00362 0.00025
O8 -0.00197 0.00083 -0.00183
O9 -0.00051 -0.00046 0.00192
O10 0.00518 0.02004 -0.00228
O11 -0.00006 0.00191 -0.00806
O12 -0.00021 -0.00021 -0.00462
O13 -0.00208 -0.00011 -0.00085
O14 -0.00062 -0.00530 -0.00009
O15 0.00297 -0.00132 0.00118
O16 0.00000 0.00058 -0.00026
O17 -0.00002 -0.00046 0.00034
O18 0.00146 -0.00112 0.00109
O19 -0.00136 -0.00871 -0.00379
O20 -0.00068 0.00010 -0.00044
O21 0.00061 0.00091 0.00001
O22 0.00117 -0.00377 0.00226
O23 -0.00068 -0.00324 -0.00070
O24 -0.00081 0.00007 -0.00044
O25 -0.00116 0.00052 -0.00099
O26 -0.00109 -0.00369 -0.00081
O27 0.02532 0.00615 0.01164
O28 0.00099 -0.00021 -0.00092
O29 0.00036 0.00089 0.00006
O30 0.00322 -0.00164 0.00078
O31 -0.00184 -0.00686 0.00171
O32 -0.00144 -0.00096 -0.00044
O33 0.00061 -0.00139 0.00028
O34 -0.00115 -0.00003 0.00176
O35 0.00051 -0.00083 0.00171
O36 0.00076 -0.00218 -0.00231

O6 moved by 0.00147 0.00111 0.01489
K1 0.00201 0.00103 0.00432
K2 -0.00017 -0.00041 0.00589
K3 0.00065 -0.00054 -0.00200
K4 0.00032 0.00104 -0.00110
Tl1 0.00011 -0.00029 -0.00323
Tl2 -0.00009 0.00248 -0.00455
Tl3 -0.00024 -0.00050 0.00017
Tl4 -0.00044 0.00120 -0.00081
Rb1 0.00090 -0.00206 -0.00102
Rb2 0.00021 0.00003 0.00173
Rb3 -0.00027 -0.00092 -0.00066
Rb4 0.00032 0.00314 0.00385
P1 0.00106 0.00059 -0.00519
P2 0.07070 0.02068 0.09804
P3 0.00138 -0.01056 -0.00521
P4 0.00220 -0.00120 -0.00599
P5 -0.00230 -0.00011 -0.00549
P6 0.00049 -0.00254 0.00760
P7 0.00171 0.00207 0.00031
P8 0.00176 -0.00034 -0.00263
P9 -0.00065 0.00145 -0.00155
P10 -0.00108 0.00293 0.00395
P11 -0.01648 0.00667 0.00072
P12 0.00140 0.00161 -0.00167
O1 -0.00100 -0.00126 0.00145
O2 0.01859 0.01404 -0.00925
O3 0.00022 0.00460 -0.00130
O4 0.00085 0.00348 0.00279
O5 0.00100 0.00140 0.00248
O6 -0.09819 -0.02247 -0.09879
O7 0.00278 0.00120 -0.00082
O8 -0.00279 0.00050 0.00189
O9 -0.00049 -0.00149 0.00454
O10 -0.03884 -0.00225 -0.00444
O11 0.00051 0.00386 0.00063
O12 0.00040 0.00064 0.00258
O13 -0.00035 -0.00138 0.00351
O14 -0.00099 0.00101 -0.00060
O15 0.00150 0.00021 -0.00088
O16 -0.00004 0.00091 0.00190
O17 -0.00009 -0.00036 0.00275
O18 -0.00025 0.00027 -0.00140
O19 -0.00075 0.00065 -0.00026
O20 -0.00014 -0.00016 0.00067
O21 0.00026 0.00007 0.00332
O22 0.00071 -0.00120 -0.00305
O23 -0.00094 -0.00058 -0.00118
O24 -0.00173 -0.00110 0.00047
O25 -0.00050 0.00012 0.00048
O26 0.00206 -0.00733 -0.00611
O27 0.05213 -0.01239 0.00826
O28 0.00061 0.00060 0.00099
O29 0.00055 0.00128 0.00118
O30 0.00143 -0.00032 -0.00175
O31 -0.00090 -0.00459 -0.00101
O32 -0.00186 -0.00052 0.00043
O33 0.00055 -0.00150 0.00206
O34 0.00053 0.00102 -0.00010
O35 0.00210 -0.00234 0.00310
O36 -0.00043 -0.00008 -0.00002

O6 moved by -0.00147 -0.00111 -0.01489
K1 -0.00127 -0.00004 -0.00386
K2 -0.00002 0.00035 -0.00526
K3 0.00058 -0.00001 0.00087
K4 0.00030 -0.00002 0.00119
Tl1 0.00074 0.00048 0.00340
Tl2 -0.00056 -0.00388 0.00472
Tl3 0.00018 -0.00112 0.00036
Tl4 -0.00017 -0.00081 0.00001
Rb1 -0.00027 0.00117 0.00197
Rb2 0.00017 0.00027 -0.00136
Rb3 0.00003 0.00078 0.00070
Rb4 -0.00026 -0.00269 -0.00472
P1 0.00103 -0.00013 0.00421
P2 -0.07729 -0.02343 -0.09888
P3 -0.00129 0.01202 0.00340
P4 0.00141 0.00292 0.00916
P5 -0.00035 0.00108 0.00595
P6 -0.00237 0.00097 -0.00904
P7 0.00049 -0.00069 -0.00293
P8 0.00205 0.00018 0.00480
P9 -0.00139 -0.00161 0.00425
P10 -0.00211 -0.00161 -0.00509
P11 0.01659 -0.00340 -0.00053
P12 0.00143 0.00021 0.00166
O1 -0.00232 -0.00010 -0.00175
O2 -0.01904 -0.01431 0.01137
O3 0.00535 -0.00646 0.00443
O4 0.00122 -0.00078 -0.00296
O5 -0.00004 0.00065 -0.00127
O6 0.10649 0.02431 0.10069
O7 -0.00357 -0.00138 0.00124
O8 -0.00246 -0.00086 -0.00382
O9 -0.00111 0.00096 -0.00112
O10 0.03982 0.00300 0.00611
O11 -0.00183 -0.00215 -0.00421
O12 -0.00027 -0.00262 -0.00707
O13 -0.00296 -0.00009 -0.00292
O14 -0.00097 0.00079 0.00354
O15 0.00286 0.00062 0.00170
O16 0.00042 -0.00125 -0.00287
O17 0.00103 0.00053 -0.00280
O18 0.00077 0.00085 0.00246
O19 -0.00145 -0.00478 -0.00062
O20 -0.00146 0.00053 -0.00188
O21 0.00091 -0.00009 -0.00255
O22 -0.00039 0.00135 0.00341
O23 -0.00041 -0.00045 -0.00117
O24 0.00080 0.00079 -0.00234
O25 -0.00191 0.00130 -0.00277
O26 -0.00418 0.00091 0.00435
O27 -0.05198 0.01265 -0.00933
O28 0.00125 0.00152 -0.00156
O29 0.00051 0.00159 -0.00136
O30 0.00256 0.00036 0.00197
O31 -0.00025 -0.00093 0.00119
O32 -0.00173 -0.00062 -0.00086
O33 0.00060 0.00041 -0.00155
O34 -0.00144 0.00129 0.00424
O35 -0.00285 0.00255 -0.00314
O36 0.00041 -0.00111 -0.00175

O7 moved by 0.01500 -0.00003 0.00002
K1 0.00281 0.00075 0.00061
K2 0.00283 -0.00052 0.00218
K3 0.00015 -0.00061 -0.00057
K4 0.00103 0.00051 0.00046
Tl1 0.00064 0.00100 0.00204
Tl2 -0.00082 -0.00020 -0.00059
Tl3 -0.00003 -0.00105 0.00028
Tl4 -0.00153 -0.00146 0.00022
Rb1 0.00070 -0.00052 -0.00002
Rb2 0.00050 0.00013 0.00001
Rb3 0.00135 -0.00188 -0.00036
Rb4 -0.00102 0.00015 -0.00063
P1 0.00064 0.00086 -0.00080
P2 -0.01806 0.01741 -0.02678
P3 -0.00668 0.00637 0.00234
P4 0.00030 0.00131 0.00093
P5 -0.00123 0.00257 -0.00450
P6 -0.00358 -0.00260 0.00020
P7 0.00319 0.00066 -0.00120
P8 0.00187 -0.00101 0.00096
P9 -0.00022 -0.00027 0.00122
P10 -0.00197 -0.00115 -0.00219
P11 0.26341 0.28374 -0.00708
P12 0.00141 0.00075 -0.00013
O1 -0.00127 -0.00082 0.00003
O2 0.00498 -0.00693 0.00155
O3 0.00623 -0.00094 0.00149
O4 0.00124 0.00107 -0.00003
O5 -0.00036 0.00022 0.00160
O6 0.01301 -0.00258 0.00287
O7 -0.29448 -0.32512 0.00296
O8 -0.00170 -0.00006 -0.00116
O9 0.00019 -0.00115 0.00245
O10 0.00109 -0.00117 0.00720
O11 0.00216 -0.00016 -0.00310
O12 0.00058 -0.00144 -0.00237
O13 -0.00053 -0.00145 0.00138
O14 -0.00086 0.00143 0.00154
O15 0.00102 0.00151 0.00022
O16 -0.00017 0.00017 0.00079
O17 0.00014 -0.00023 0.00010
O18 0.00116 0.00227 -0.00016
O19 -0.00091 -0.00281 -0.00093
O20 -0.00049 0.00046 -0.00051
O21 0.00107 0.00030 0.00422
O22 0.00113 -0.00001 -0.00033
O23 -0.00074 -0.00022 -0.00111
O24 -0.00096 0.00014 -0.00104
O25 -0.00158 0.00103 -0.00124
O26 -0.01173 -0.00483 -0.00381
O27 0.04951 0.02521 0.01993
O28 0.00080 0.00111 -0.00014
O29 0.00050 0.00124 -0.00011
O30 0.00029 0.00044 0.00047
O31 -0.00052 -0.00421 -0.00014
O32 -0.00178 -0.00049 -0.00020
O33 0.00019 -0.00005 0.00035
O34 -0.00072 0.00154 0.00274
O35 -0.01219 0.01210 -0.00131
O36 0.00006 -0.00051 -0.00077

O7 moved by -0.01500 0.00003 -0.00002
K1 -0.00200 0.00023 -0.00018
K2 -0.00215 0.00038 -0.00194
K3 0.00108 0.00005 -0.00056
K4 -0.00039 0.00050 -0.00035
Tl1 0.00018 -0.00078 -0.00186
Tl2 0.00021 -0.00119 0.00077
Tl3 -0.00003 -0.00057 0.00025
Tl4 0.00088 0.00183 -0.00104
Rb1 -0.00008 -0.00036 0.00099
Rb2 -0.00013 0.00015 0.00037
Rb3 -0.00159 0.00170 0.00037
Rb4 0.00112 0.00048 -0.00021
P1 0.00144 -0.00039 -0.00018
P2 0.01627 -0.01980 0.02749
P3 0.00693 -0.00506 -0.00443
P4 0.00332 0.00040 0.00220
P5 -0.00142 -0.00157 0.00495
P6 0.00173 0.00095 -0.00162
P7 -0.00092 0.00069 -0.00141
P8 0.00194 0.00085 0.00122
P9 -0.00180 0.00011 0.00148
P10 -0.00132 0.00221 0.00100
P11 -0.26748 -0.29706 0.00756
P12 0.00143 0.00107 0.00013
O1 -0.00205 -0.00054 -0.00034
O2 -0.00550 0.00677 0.00093
O3 -0.00070 -0.00090 0.00164
O4 0.00083 0.00163 -0.00013
O5 0.00132 0.00181 -0.00039
O6 -0.00900 0.00323 -0.00178
O7 0.29837 0.34234 -0.00285
O8 -0.00356 -0.00030 -0.00077
O9 -0.00178 0.00060 0.00099
O10 -0.00026 0.00202 -0.00565
O11 -0.00351 0.00187 -0.00043
O12 -0.00043 -0.00052 -0.00208
O13 -0.00278 -0.00002 -0.00078
O14 -0.00111 0.00039 0.00141
O15 0.00331 -0.00062 0.00058
O16 0.00055 -0.00052 -0.00176
O17 0.00078 0.00040 -0.00014
O18 -0.00065 -0.00114 0.00121
O19 -0.00130 -0.00123 0.00010
O20 -0.00111 -0.00008 -0.00070
O21 0.00010 -0.00033 -0.00343
O22 -0.00081 0.00018 0.00067
O23 -0.00061 -0.00080 -0.00124
O24 0.00003 -0.00044 -0.00084
O25 -0.00084 0.00039 -0.00106
O26 0.00981 -0.00092 0.00234
O27 -0.05181 -0.02570 -0.02168
O28 0.00105 0.00101 -0.00043
O29 0.00057 0.00163 -0.00007
O30 0.00378 -0.00038 -0.00024
O31 -0.00065 -0.00131 0.00031
O32 -0.00181 -0.00065 -0.00023
O33 0.00096 -0.00103 0.00016
O34 -0.00020 0.00083 0.00145
O35 0.01187 -0.01178 0.00123
O36 -0.00007 -0.00069 -0.00101

O7 moved by 0.00074 0.01498 0.00001
K1 0.00045 0.00417 0.00181
K2 -0.00278 0.00542 -0.00070
K3 0.00017 -0.00156 -0.00108
K4 0.00162 -0.00103 0.00249
Tl1 0.00046 0.00509 0.00002
Tl2 -0.00041 -0.00036 0.00032
Tl3 0.00035 -0.00233 0.00011
Tl4 -0.00302 -0.00503 0.00022
Rb1 0.00010 0.00041 -0.00077
Rb2 0.00046 -0.00214 0.00083
Rb3 0.00023 0.00712 0.00278
Rb4 0.00034 0.00048 -0.00156
P1 0.00066 0.00076 0.00118
P2 -0.00239 0.01826 -0.00808
P3 0.00177 -0.00331 -0.00172
P4 0.00188 0.00270 0.00077
P5 -0.00098 0.00525 -0.00467
P6 -0.00555 -0.00888 0.00168
P7 0.00653 -0.00843 -0.00015
P8 0.00129 -0.00075 0.00148
P9 -0.00020 -0.00203 -0.00001
P10 -0.00647 -0.02782 -0.00577
P11 0.28579 0.55549 -0.01997
P12 0.00119 -0.00075 0.00002
O1 -0.00164 -0.00044 -0.00069
O2 -0.00632 -0.00385 -0.00113
O3 0.00377 0.00156 0.00018
O4 0.00114 0.00026 -0.00081
O5 -0.00018 -0.00131 0.00100
O6 0.00541 -0.00373 0.00202
O7 -0.33245 -0.64179 0.00349
O8 -0.00264 -0.00073 -0.00039
O9 -0.00057 -0.00132 0.00074
O10 0.00016 -0.00338 0.00227
O11 -0.00171 0.00083 -0.00091
O12 0.00006 -0.00215 -0.00198
O13 -0.00060 -0.00209 0.00187
O14 -0.00126 0.00642 0.00356
O15 -0.00171 0.00740 -0.00233
O16 -0.00006 -0.00051 0.00057
O17 0.00032 0.00028 0.00036
O18 0.00296 0.00504 -0.00183
O19 -0.00186 0.00185 -0.00022
O20 -0.00039 0.00083 -0.00056
O21 0.00174 -0.00169 0.00498
O22 0.00138 0.00135 -0.00138
O23 0.00002 0.00385 -0.00249
O24 -0.00067 0.00028 -0.00157
O25 -0.00159 0.00134 -0.00132
O26 0.01425 0.05427 0.02616
O27 0.01524 -0.00871 0.00782
O28 0.00074 0.00230 0.00045
O29 0.00042 0.00151 -0.00065
O30 0.00697 0.00548 0.00119
O31 -0.00162 -0.00021 -0.00032
O32 -0.00159 -0.00008 -0.00035
O33 -0.00043 0.00187 0.00090
O34 -0.00224 0.00736 0.00754
O35 0.02340 0.02721 -0.01474
O36 0.00009 -0.00003 -0.00069

O7 moved by -0.00074 -0.01498 -0.00001
K1 0.00036 -0.00319 -0.00139
K2 0.00281 -0.00533 0.00070
K3 0.00106 0.00102 -0.00005
K4 -0.00101 0.00204 -0.00241
Tl1 0.00039 -0.00490 0.00016
Tl2 -0.00020 -0.00102 -0.00017
Tl3 -0.00043 0.00072 0.00043
Tl4 0.00246 0.00542 -0.00103
Rb1 0.00054 -0.00131 0.00175
Rb2 -0.00007 0.00244 -0.00044
Rb3 -0.00043 -0.00642 -0.00240
Rb4 -0.00026 0.00009 0.00071
P1 0.00144 -0.00034 -0.00215
P2 0.00053 -0.02018 0.00833
P3 -0.00152 0.00480 -0.00033
P4 0.00174 -0.00102 0.00236
P5 -0.00168 -0.00425 0.00517
P6 0.00364 0.00731 -0.00309
P7 -0.00440 0.00977 -0.00246
P8 0.00252 0.00062 0.00068
P9 -0.00182 0.00191 0.00266
P10 0.00333 0.02936 0.00459
P11 -0.32026 -0.59856 0.02149
P12 0.00165 0.00257 -0.00002
O1 -0.00169 -0.00090 0.00037
O2 0.00581 0.00351 0.00357
O3 0.00180 -0.00344 0.00296
O4 0.00093 0.00246 0.00065
O5 0.00115 0.00336 0.00020
O6 -0.00136 0.00429 -0.00082
O7 0.36697 0.68886 -0.00424
O8 -0.00261 0.00038 -0.00154
O9 -0.00105 0.00082 0.00267
O10 0.00062 0.00420 -0.00058
O11 0.00034 0.00080 -0.00262
O12 0.00010 0.00020 -0.00246
O13 -0.00271 0.00062 -0.00127
O14 -0.00069 -0.00462 -0.00063
O15 0.00610 -0.00662 0.00318
O16 0.00043 0.00015 -0.00155
O17 0.00060 -0.00012 -0.00038
O18 -0.00242 -0.00391 0.00286
O19 -0.00038 -0.00596 -0.00062
O20 -0.00121 -0.00046 -0.00065
O21 -0.00056 0.00163 -0.00423
O22 -0.00105 -0.00121 0.00173
O23 -0.00134 -0.00486 0.00014
O24 -0.00026 -0.00059 -0.00030
O25 -0.00081 0.00007 -0.00096
O26 -0.01681 -0.06225 -0.02895
O27 -0.01542 0.00963 -0.00886
O28 0.00111 -0.00019 -0.00102
O29 0.00065 0.00137 0.00047
O30 -0.00306 -0.00550 -0.00097
O31 0.00049 -0.00524 0.00050
O32 -0.00201 -0.00106 -0.00008
O33 0.00157 -0.00297 -0.00036
O34 0.00136 -0.00514 -0.00350
O35 -0.02485 -0.02770 0.01532
O36 -0.00011 -0.00116 -0.00109

O7 moved by 0.00147 0.00111 0.01489
K1 0.00025 0.00139 0.00492
K2 0.00157 -0.00050 0.00492
K3 0.00050 -0.00073 -0.00085
K4 -0.00045 0.00206 -0.00125
Tl1 0.00349 -0.00115 -0.00397
Tl2 -0.00054 -0.00047 -0.00217
Tl3 0.00017 -0.00089 -0.00126
Tl4 0.00131 0.00186 0.00225
Rb1 0.00002 -0.00079 -0.00183
Rb2 -0.00014 0.00040 -0.00003
Rb3 0.00011 0.00378 0.00386
Rb4 0.00043 -0.00067 -0.00108
P1 0.00122 0.00170 -0.00352
P2 -0.00900 0.00406 -0.00201
P3 -0.00059 0.00320 0.00739
P4 0.00319 0.00106 -0.00361
P5 -0.00243 0.00028 -0.00694
P6 0.00103 -0.00002 0.00110
P7 0.00416 0.00058 0.00338
P8 0.00155 -0.00169 -0.00355
P9 -0.00143 -0.00056 -0.00088
P10 -0.00641 -0.01779 -0.00118
P11 0.04253 0.05168 0.09374
P12 0.00109 0.00120 -0.00279
O1 -0.00118 -0.00144 0.00139
O2 0.00296 -0.00494 -0.00218
O3 0.00249 -0.00107 -0.00051
O4 0.00081 0.00176 0.00162
O5 0.00112 0.00121 0.00286
O6 0.00262 -0.00030 -0.00003
O7 -0.05275 -0.07899 -0.09723
O8 -0.00346 -0.00022 0.00198
O9 -0.00133 -0.00211 0.00300
O10 0.00399 -0.00006 0.00322
O11 -0.00099 0.00191 -0.00503
O12 -0.00136 -0.00022 0.00101
O13 -0.00058 -0.00156 0.00336
O14 -0.00159 0.00028 0.00012
O15 -0.00040 0.00502 -0.00449
O16 -0.00018 0.00182 0.00262
O17 0.00042 0.00101 0.00140
O18 -0.00075 -0.00073 -0.00049
O19 -0.00166 -0.00335 -0.00244
O20 -0.00032 0.00063 0.00076
O21 0.00217 0.00073 0.00478
O22 0.00000 -0.00033 0.00012
O23 -0.00079 0.00042 -0.00314
O24 -0.00061 -0.00040 0.00157
O25 -0.00056 0.00062 0.00042
O26 0.00956 0.05245 0.00890
O27 0.01714 0.01056 -0.01246
O28 0.00084 0.00154 0.00098
O29 0.00035 0.00067 0.00112
O30 0.00598 0.00393 -0.00072
O31 -0.00175 -0.00286 -0.00213
O32 -0.00155 -0.00058 0.00089
O33 0.00041 -0.00053 0.00113
O34 -0.00101 0.00519 0.00524
O35 -0.01937 -0.03757 -0.00288
O36 -0.00029 -0.00046 0.00056

O7 moved by -0.00147 -0.00111 -0.01489
K1 0.00073 -0.00030 -0.00508
K2 -0.00142 0.00054 -0.00491
K3 0.00073 0.00017 -0.00027
K4 0.00109 -0.00105 0.00136
Tl1 -0.00261 0.00138 0.00414
Tl2 -0.00007 -0.00092 0.00233
Tl3 -0.00024 -0.00073 0.00178
Tl4 -0.00192 -0.00151 -0.00306
Rb1 0.00061 -0.00008 0.00280
Rb2 0.00052 -0.00012 0.00041
Rb3 -0.00035 -0.00378 -0.00384
Rb4 -0.00034 0.00127 0.00022
P1 0.00086 -0.00124 0.00256
P2 0.00723 -0.00596 0.00215
P3 0.00084 -0.00180 -0.00944
P4 0.00044 0.00067 0.00674
P5 -0.00023 0.00073 0.00737
P6 -0.00293 -0.00161 -0.00254
P7 -0.00197 0.00073 -0.00601
P8 0.00226 0.00152 0.00575
P9 -0.00059 0.00039 0.00358
P10 0.00319 0.01894 0.00001
P11 -0.03978 -0.04362 -0.09272
P12 0.00175 0.00062 0.00280
O1 -0.00215 0.00009 -0.00171
O2 -0.00345 0.00465 0.00469
O3 0.00306 -0.00080 0.00365
O4 0.00126 0.00093 -0.00179
O5 -0.00015 0.00082 -0.00165
O6 0.00147 0.00086 0.00125
O7 0.04884 0.07488 0.09729
O8 -0.00180 -0.00014 -0.00389
O9 -0.00028 0.00157 0.00040
O10 -0.00330 0.00085 -0.00156
O11 -0.00038 -0.00024 0.00148
O12 0.00151 -0.00175 -0.00546
O13 -0.00273 0.00009 -0.00276
O14 -0.00037 0.00155 0.00283
O15 0.00476 -0.00421 0.00534
O16 0.00055 -0.00217 -0.00358
O17 0.00050 -0.00083 -0.00144
O18 0.00128 0.00187 0.00154
O19 -0.00056 -0.00072 0.00161
O20 -0.00128 -0.00025 -0.00198
O21 -0.00096 -0.00075 -0.00398
O22 0.00032 0.00049 0.00024
O23 -0.00055 -0.00143 0.00078
O24 -0.00033 0.00010 -0.00346
O25 -0.00186 0.00080 -0.00273
O26 -0.01165 -0.05956 -0.01071
O27 -0.01752 -0.00998 0.01165
O28 0.00101 0.00059 -0.00155
O29 0.00071 0.00220 -0.00131
O30 -0.00199 -0.00388 0.00095
O31 0.00060 -0.00261 0.00231
O32 -0.00204 -0.00056 -0.00132
O33 0.00074 -0.00055 -0.00062
O34 0.00010 -0.00287 -0.00111
O35 0.01858 0.03747 0.00281
O36 0.00027 -0.00074 -0.00233

O8 moved by 0.01500 -0.00003 0.00002
K1 -0.00065 0.00249 0.00265
K2 0.00030 0.00013 -0.00111
K3 0.00137 -0.00003 -0.00114
K4 -0.00098 0.00037 -0.00051
Tl1 0.00300 0.00011 0.00593
Tl2 0.00308 -0.00753 -0.00240
Tl3 0.00008 -0.00318 0.00218
Tl4 0.00028 -0.00007 -0.00108
Rb1 0.00500 -0.00362 0.00464
Rb2 -0.00040 -0.00016 -0.00001
Rb3 -0.00086 -0.00037 -0.00017
Rb4 0.00282 -0.00072 0.00089
P1 0.02035 -0.01443 -0.02165
P2 0.00198 -0.00099 -0.00231
P3 0.00027 -0.00078 -0.00018
P4 0.65314 0.06440 -0.00959
P5 -0.03354 0.00355 -0.00765
P6 0.00067 -0.00151 -0.00171
P7 0.00096 0.00027 -0.00213
P8 -0.00077 0.00531 0.00196
P9 -0.00428 -0.00176 0.00176
P10 -0.00249 0.00123 -0.00024
P11 -0.00151 0.00239 0.00248
P12 0.00240 0.00276 0.00195
O1 -0.00946 -0.00193 -0.00234
O2 -0.00064 0.00037 0.00179
O3 0.00199 -0.00048 0.00127
O4 0.01931 0.03248 0.01817
O5 0.00967 0.00391 0.00168
O6 0.00024 -0.00027 0.00063
O7 0.00055 -0.00016 -0.00070
O8 -0.77043 -0.06604 -0.01494
O9 -0.00445 -0.00023 0.00756
O10 0.00068 0.00131 0.00319
O11 -0.00250 0.00278 -0.00326
O12 0.04014 0.00017 -0.01601
O13 0.05207 -0.01340 0.02915
O14 -0.00129 0.00196 0.00234
O15 0.00230 0.00031 0.00050
O16 0.00642 -0.00459 -0.00298
O17 0.00160 0.00228 -0.00043
O18 -0.00050 0.00039 0.00051
O19 -0.00082 -0.00121 -0.00044
O20 -0.00141 -0.00146 -0.00145
O21 0.00596 -0.00301 0.00563
O22 -0.00169 0.00201 0.00209
O23 -0.00057 -0.00042 -0.00061
O24 0.00118 -0.00117 -0.00186
O25 0.00042 -0.00024 -0.00064
O26 -0.00048 -0.00376 -0.00197
O27 -0.00034 -0.00004 -0.00042
O28 0.00148 0.00196 -0.00105
O29 -0.00095 0.00693 0.00321
O30 0.00212 -0.00026 0.00042
O31 -0.00038 -0.00248 0.00024
O32 -0.00147 -0.00142 -0.00086
O33 0.00112 0.00020 -0.00018
O34 0.00078 0.00102 0.00198
O35 0.00066 -0.00157 -0.00152
O36 -0.00151 -0.00181 -0.00121

O8 moved by -0.01500 0.00003 -0.00002
K1 0.00145 -0.00156 -0.00220
K2 -0.00029 -0.00006 0.00110
K3 -0.00014 -0.00053 0.00001
K4 0.00161 0.00066 0.00061
Tl1 -0.00205 0.00008 -0.00575
Tl2 -0.00360 0.00613 0.00255
Tl3 -0.00016 0.00159 -0.00166
Tl4 -0.00088 0.00045 0.00027
Rb1 -0.00359 0.00252 -0.00335
Rb2 0.00079 0.00046 0.00041
Rb3 0.00062 0.00023 0.00020
Rb4 -0.00276 0.00131 -0.00169
P1 -0.01846 0.01488 0.02075
P2 -0.00372 -0.00111 0.00275
P3 0.00001 0.00217 -0.00187
P4 -0.72159 -0.07199 0.01245
P5 0.03108 -0.00258 0.00817
P6 -0.00256 -0.00008 0.00032
P7 0.00122 0.00109 -0.00048
P8 0.00459 -0.00560 0.00016
P9 0.00230 0.00160 0.00090
P10 -0.00070 0.00010 -0.00094
P11 0.00146 0.00094 -0.00233
P12 0.00054 -0.00094 -0.00196
O1 0.00615 0.00061 0.00204
O2 0.00017 -0.00063 0.00070
O3 0.00355 -0.00139 0.00186
O4 -0.01749 -0.03039 -0.01854
O5 -0.00875 -0.00188 -0.00051
O6 0.00380 0.00086 0.00053
O7 -0.00131 -0.00004 0.00113
O8 0.83873 0.07545 0.01331
O9 0.00287 -0.00030 -0.00415
O10 0.00006 -0.00047 -0.00156
O11 0.00114 -0.00110 -0.00029
O12 -0.04098 -0.00215 0.01217
O13 -0.05648 0.01229 -0.02932
O14 -0.00067 -0.00016 0.00058
O15 0.00207 0.00052 0.00033
O16 -0.00605 0.00433 0.00203
O17 -0.00069 -0.00211 0.00041
O18 0.00104 0.00073 0.00053
O19 -0.00141 -0.00287 -0.00040
O20 -0.00018 0.00187 0.00026
O21 -0.00485 0.00304 -0.00497
O22 0.00204 -0.00188 -0.00177
O23 -0.00078 -0.00060 -0.00174
O24 -0.00217 0.00089 0.00002
O25 -0.00285 0.00168 -0.00166
O26 -0.00166 -0.00264 0.00025
O27 -0.00011 0.00061 -0.00075
O28 0.00035 0.00016 0.00050
O29 0.00202 -0.00410 -0.00342
O30 0.00187 0.00029 -0.00020
O31 -0.00076 -0.00302 -0.00007
O32 -0.00216 0.00025 0.00043
O33 0.00002 -0.00130 0.00070
O34 -0.00169 0.00126 0.00219
O35 -0.00141 0.00178 0.00149
O36 0.00146 0.00066 -0.00055

O8 moved by 0.00074 0.01498 0.00001
K1 0.00062 0.00123 0.00003
K2 -0.00014 0.00089 -0.00051
K3 0.00077 -0.00169 -0.00026
K4 -0.00026 0.00031 -0.00133
Tl1 0.00087 0.00459 -0.00015
Tl2 -0.00049 0.00456 0.00178
Tl3 -0.00010 -0.00553 0.00269
Tl4 0.00016 -0.00056 -0.00153
Rb1 -0.00206 0.00211 0.00030
Rb2 -0.00044 -0.00177 -0.00004
Rb3 -0.00016 -0.00045 0.00001
Rb4 -0.00042 0.00059 0.00284
P1 0.00694 -0.01517 -0.02660
P2 -0.00048 0.00040 -0.00263
P3 -0.00022 -0.00046 -0.00195
P4 0.09258 0.09681 0.00260
P5 0.00333 0.00196 0.00091
P6 0.00086 -0.00258 -0.00377
P7 0.00137 -0.00071 -0.00244
P8 0.00176 -0.00045 0.00425
P9 -0.00144 -0.00620 0.00156
P10 -0.00133 0.00155 0.00098
P11 -0.00081 0.00306 0.00071
P12 0.00672 -0.01285 0.00127
O1 -0.00475 0.00861 0.00183
O2 -0.00033 0.00006 0.00208
O3 0.00275 -0.00078 0.00231
O4 0.04397 0.02923 0.01956
O5 -0.00121 -0.00281 0.00110
O6 0.00169 -0.00073 0.00137
O7 -0.00021 -0.00066 0.00016
O8 -0.11450 -0.10440 -0.00429
O9 -0.00198 -0.00189 0.00885
O10 0.00098 -0.00138 0.00237
O11 -0.00084 0.00118 -0.00166
O12 -0.00306 -0.02046 0.00019
O13 -0.02486 -0.00704 -0.01101
O14 -0.00141 0.00324 0.00326
O15 0.00183 0.00065 0.00015
O16 0.00011 -0.00112 -0.00097
O17 0.00178 0.00257 -0.00168
O18 -0.00063 0.00099 0.00105
O19 -0.00082 -0.00107 -0.00013
O20 -0.00166 0.00146 -0.00171
O21 -0.00031 0.00006 -0.00038
O22 -0.00301 0.00410 0.00410
O23 -0.00065 0.00008 -0.00060
O24 0.00279 0.00041 -0.00214
O25 -0.00205 0.00225 -0.00234
O26 -0.00088 -0.00431 -0.00162
O27 0.00025 -0.00046 0.00033
O28 0.00123 0.00846 0.00031
O29 0.00114 0.00784 0.00301
O30 0.00160 -0.00007 -0.00017
O31 -0.00024 -0.00220 0.00021
O32 -0.00330 0.00146 -0.00043
O33 0.00056 0.00179 -0.00022
O34 -0.00031 0.00118 0.00117
O35 0.00007 -0.00133 -0.00052
O36 -0.00132 0.00544 -0.00228

O8 moved by -0.00074 -0.01498 -0.00001
K1 0.00017 -0.00024 0.00046
K2 0.00016 -0.00083 0.00048
K3 0.00046 0.00116 -0.00086
K4 0.00088 0.00070 0.00142
Tl1 -0.00001 -0.00440 0.00035
Tl2 -0.00010 -0.00546 -0.00141
Tl3 0.00005 0.00390 -0.00216
Tl4 -0.00076 0.00093 0.00072
Rb1 0.00267 -0.00298 0.00068
Rb2 0.00080 0.00204 0.00041
Rb3 -0.00008 0.00033 0.00001
Rb4 0.00052 -0.00003 -0.00366
P1 -0.00482 0.01555 0.02564
P2 -0.00126 -0.00247 0.00300
P3 0.00049 0.00186 -0.00016
P4 -0.08530 -0.09291 0.00048
P5 -0.00630 -0.00096 -0.00052
P6 -0.00270 0.00098 0.00227
P7 0.00083 0.00205 -0.00019
P8 0.00204 0.00042 -0.00201
P9 -0.00063 0.00606 0.00117
P10 -0.00190 -0.00024 -0.00211
P11 0.00073 0.00027 -0.00055
P12 -0.00393 0.01466 -0.00126
O1 0.00139 -0.01011 -0.00225
O2 -0.00014 -0.00033 0.00044
O3 0.00280 -0.00111 0.00086
O4 -0.04302 -0.02710 -0.02005
O5 0.00223 0.00488 0.00012
O6 0.00234 0.00131 -0.00020
O7 -0.00054 0.00047 0.00027
O8 0.10615 0.10231 0.00253
O9 0.00037 0.00140 -0.00545
O10 -0.00021 0.00217 -0.00072
O11 -0.00053 0.00047 -0.00185
O12 0.00355 0.01852 -0.00464
O13 0.02190 0.00537 0.01168
O14 -0.00056 -0.00141 -0.00030
O15 0.00252 0.00019 0.00066
O16 0.00033 0.00068 -0.00005
O17 -0.00084 -0.00239 0.00161
O18 0.00113 0.00012 0.00002
O19 -0.00140 -0.00302 -0.00070
O20 0.00005 -0.00112 0.00047
O21 0.00153 -0.00013 0.00119
O22 0.00328 -0.00389 -0.00366
O23 -0.00070 -0.00110 -0.00175
O24 -0.00366 -0.00075 0.00023
O25 -0.00034 -0.00085 0.00004
O26 -0.00124 -0.00208 -0.00012
O27 -0.00070 0.00102 -0.00148
O28 0.00065 -0.00633 -0.00092
O29 -0.00008 -0.00498 -0.00320
O30 0.00241 0.00011 0.00038
O31 -0.00091 -0.00329 -0.00003
O32 -0.00028 -0.00259 0.00000
O33 0.00060 -0.00288 0.00071
O34 -0.00059 0.00115 0.00296
O35 -0.00081 0.00154 0.00048
O36 0.00131 -0.00667 0.00052

O8 moved by 0.00147 0.00111 0.01489
K1 0.00100 -0.00095 -0.00183
K2 -0.00020 -0.00036 -0.00208
K3 0.00060 0.00072 -0.00027
K4 0.00022 -0.00056 -0.00001
Tl1 0.00093 -0.00057 0.00339
Tl2 -0.00056 -0.00098 0.00426
Tl3 0.00033 -0.00182 0.00211
Tl4 -0.00036 -0.00053 -0.00200
Rb1 0.00476 -0.00107 0.00467
Rb2 -0.00027 -0.00014 -0.00056
Rb3 0.00015 0.00114 -0.00118
Rb4 0.00060 0.00333 -0.00459
P1 0.00194 -0.01003 -0.00410
P2 -0.00165 -0.00261 -0.00856
P3 0.00009 0.00187 -0.00783
P4 0.07218 0.01969 0.09821
P5 -0.01654 0.00365 0.00155
P6 -0.00036 -0.00040 -0.00434
P7 0.00111 0.00066 -0.00404
P8 0.00266 0.00306 0.00725
P9 -0.00081 0.00141 0.00436
P10 -0.00174 0.00014 -0.00439
P11 -0.00098 0.00105 -0.00781
P12 0.00283 -0.00168 0.00805
O1 -0.00415 0.00484 -0.00280
O2 -0.00045 0.00200 0.00474
O3 0.00403 -0.00194 0.00437
O4 0.01970 0.01413 -0.01058
O5 0.00323 0.00259 -0.00110
O6 0.00256 0.00099 0.00336
O7 -0.00047 0.00043 0.00302
O8 -0.10262 -0.01761 -0.09695
O9 -0.00027 0.00267 0.00260
O10 0.00049 0.00192 0.00535
O11 0.00082 -0.00222 0.00284
O12 -0.04103 -0.00101 -0.00676
O13 0.04872 -0.01255 0.01039
O14 -0.00130 0.00147 0.00325
O15 0.00269 0.00019 0.00205
O16 0.00375 -0.00499 -0.00658
O17 0.00053 -0.00191 -0.00318
O18 0.00002 0.00064 0.00167
O19 -0.00112 -0.00237 0.00118
O20 -0.00201 -0.00037 -0.00305
O21 0.00259 -0.00211 0.00210
O22 -0.00153 0.00159 0.00299
O23 -0.00069 -0.00102 0.00004
O24 0.00182 -0.00031 -0.00338
O25 -0.00198 0.00048 -0.00281
O26 -0.00134 -0.00188 0.00223
O27 0.00156 -0.00065 0.00326
O28 0.00142 0.00177 -0.00325
O29 0.00096 0.00432 -0.00055
O30 0.00232 -0.00022 0.00185
O31 -0.00055 -0.00259 0.00166
O32 -0.00216 -0.00066 -0.00209
O33 0.00052 -0.00043 -0.00052
O34 -0.00110 0.00042 0.00377
O35 -0.00119 0.00177 0.00443
O36 0.00033 -0.00244 -0.00387

O8 moved by -0.00147 -0.00111 -0.01489
K1 -0.00022 0.00192 0.00233
K2 0.00022 0.00043 0.00206
K3 0.00063 -0.00127 -0.00087
K4 0.00040 0.00158 0.00008
Tl1 0.00005 0.00086 -0.00366
Tl2 -0.00002 -0.00036 -0.00409
Tl3 -0.00040 0.00019 -0.00157
Tl4 -0.00025 0.00091 0.00118
Rb1 -0.00403 0.00013 -0.00369
Rb2 0.00065 0.00043 0.00096
Rb3 -0.00040 -0.00129 0.00121
Rb4 -0.00049 -0.00272 0.00376
P1 0.00032 0.01038 0.00282
P2 -0.00008 0.00049 0.00896
P3 0.00019 -0.00051 0.00579
P4 -0.06385 -0.01745 -0.09406
P5 0.01369 -0.00260 -0.00113
P6 -0.00151 -0.00121 0.00294
P7 0.00108 0.00071 0.00142
P8 0.00112 -0.00320 -0.00509
P9 -0.00123 -0.00158 -0.00169
P10 -0.00149 0.00120 0.00328
P11 0.00090 0.00231 0.00803
P12 0.00002 0.00346 -0.00805
O1 0.00078 -0.00622 0.00249
O2 -0.00003 -0.00226 -0.00225
O3 0.00149 0.00008 -0.00125
O4 -0.01759 -0.01136 0.01082
O5 -0.00222 -0.00056 0.00233
O6 0.00147 -0.00039 -0.00220
O7 -0.00028 -0.00063 -0.00262
O8 0.09329 0.01623 0.09428
O9 -0.00137 -0.00323 0.00088
O10 0.00029 -0.00107 -0.00370
O11 -0.00222 0.00392 -0.00640
O12 0.04093 -0.00089 0.00227
O13 -0.05262 0.01140 -0.00985
O14 -0.00067 0.00033 -0.00032
O15 0.00167 0.00064 -0.00124
O16 -0.00339 0.00465 0.00563
O17 0.00040 0.00210 0.00315
O18 0.00050 0.00048 -0.00062
O19 -0.00110 -0.00170 -0.00202
O20 0.00041 0.00074 0.00184
O21 -0.00138 0.00207 -0.00133
O22 0.00185 -0.00144 -0.00265
O23 -0.00065 0.00000 -0.00239
O24 -0.00275 0.00001 0.00151
O25 -0.00042 0.00094 0.00052
O26 -0.00078 -0.00454 -0.00399
O27 -0.00201 0.00121 -0.00444
O28 0.00044 0.00037 0.00268
O29 0.00009 -0.00139 0.00041
O30 0.00168 0.00024 -0.00164
O31 -0.00060 -0.00291 -0.00148
O32 -0.00143 -0.00048 0.00166
O33 0.00063 -0.00066 0.00104
O34 0.00020 0.00188 0.00035
O35 0.00046 -0.00161 -0.00450
O36 -0.00036 0.00125 0.00208

O9 moved by 0.01500 -0.00003 0.00002
K1 0.00023 0.00060 0.00046
K2 0.00279 -0.00140 0.00227
K3 0.00121 -0.00160 -0.00124
K4 -0.00689 -0.00139 0.00016
Tl1 0.00365 0.00002 -0.00074
Tl2 0.00013 -0.00043 -0.00038
Tl3 -0.00055 -0.00140 0.00302
Tl4 0.00231 -0.00052 -0.00047
Rb1 -0.00065 -0.00083 0.00058
Rb2 -0.00008 0.00038 0.00021
Rb3 -0.00091 -0.00033 0.00034
Rb4 0.00056 -0.00001 -0.00033
P1 0.08556 0.00696 0.00223
P2 0.00040 -0.00067 0.00079
P3 0.00141 0.00139 -0.00015
P4 0.00929 0.01004 0.00466
P5 -0.00436 0.00783 0.00103
P6 -0.00079 -0.00136 -0.00020
P7 -0.00027 -0.00125 -0.00301
P8 0.00025 0.00130 0.00068
P9 -0.00389 0.00009 0.00254
P10 -0.00347 0.00102 -0.00028
P11 -0.00058 0.00062 0.00261
P12 -0.00480 0.01120 -0.01346
O1 0.01942 -0.03404 0.04624
O2 -0.00043 -0.00084 0.00065
O3 0.00198 -0.00071 0.00097
O4 -0.01029 -0.00357 -0.02127
O5 0.00668 -0.00406 -0.00097
O6 0.00124 0.00004 0.00099
O7 0.00060 0.00010 -0.00043
O8 -0.00631 -0.00118 0.00003
O9 -0.09016 0.00419 -0.00492
O10 0.00024 0.00034 0.00063
O11 -0.00220 0.00082 -0.00269
O12 -0.00011 -0.00277 -0.00377
O13 -0.00181 -0.00401 -0.00181
O14 -0.00111 0.00171 0.00207
O15 0.00341 0.00030 0.00069
O16 0.00096 -0.00205 -0.00151
O17 0.00063 0.00268 0.00098
O18 0.00033 0.00070 0.00023
O19 -0.00165 -0.00376 -0.00091
O20 -0.00029 0.00019 -0.00076
O21 0.00182 -0.00167 0.00102
O22 -0.00022 0.00033 -0.00013
O23 -0.00043 0.00026 -0.00029
O24 0.00006 -0.00054 -0.00105
O25 0.00064 0.00004 -0.00054
O26 -0.00067 -0.00341 -0.00169
O27 -0.00070 0.00053 -0.00108
O28 0.00114 -0.00328 0.00016
O29 -0.01146 0.02614 -0.01897
O30 0.00310 0.00041 -0.00089
O31 -0.00059 -0.00080 0.00201
O32 0.00347 -0.00168 0.00175
O33 0.00138 -0.00050 -0.00021
O34 0.00034 0.00082 0.00149
O35 0.00161 0.00036 -0.00186
O36 -0.00118 -0.00135 0.00449

O9 moved by -0.01500 0.00003 -0.00002
K1 0.00056 0.00035 0.00002
K2 -0.00280 0.00155 -0.00243
K3 0.00002 0.00102 0.00010
K4 0.00752 0.00245 -0.00009
Tl1 -0.00264 0.00030 0.00090
Tl2 -0.00073 -0.00096 0.00055
Tl3 0.00048 -0.00024 -0.00243
Tl4 -0.00293 0.00092 -0.00034
Rb1 0.00127 -0.00004 0.00039
Rb2 0.00046 -0.00009 0.00018
Rb3 0.00066 0.00018 -0.00031
Rb4 -0.00047 0.00062 -0.00050
P1 -0.08352 -0.00283 -0.00818
P2 -0.00216 -0.00143 -0.00035
P3 -0.00114 -0.00003 -0.00189
P4 -0.00559 -0.00803 -0.00148
P5 0.00161 -0.00690 -0.00064
P6 -0.00108 -0.00023 -0.00119
P7 0.00248 0.00266 0.00041
P8 0.00353 -0.00148 0.00148
P9 0.00185 -0.00027 0.00013
P10 0.00026 0.00033 -0.00083
P11 0.00054 0.00271 -0.00239
P12 0.00767 -0.00945 0.01355
O1 -0.02239 0.03222 -0.04585
O2 -0.00004 0.00057 0.00184
O3 0.00355 -0.00116 0.00214
O4 0.01251 0.00626 0.02095
O5 -0.00576 0.00617 0.00225
O6 0.00280 0.00056 0.00016
O7 -0.00137 -0.00029 0.00084
O8 0.00100 0.00078 -0.00194
O9 0.08780 -0.00812 0.01276
O10 0.00052 0.00048 0.00099
O11 0.00082 0.00087 -0.00087
O12 0.00026 0.00075 -0.00071
O13 -0.00144 0.00250 0.00248
O14 -0.00085 0.00008 0.00084
O15 0.00094 0.00052 0.00012
O16 -0.00056 0.00173 0.00056
O17 0.00030 -0.00246 -0.00099
O18 0.00019 0.00043 0.00081
O19 -0.00057 -0.00032 0.00007
O20 -0.00130 0.00020 -0.00044
O21 -0.00062 0.00164 -0.00025
O22 0.00054 -0.00017 0.00045
O23 -0.00092 -0.00129 -0.00206
O24 -0.00099 0.00024 -0.00082
O25 -0.00304 0.00139 -0.00175
O26 -0.00146 -0.00302 -0.00008
O27 0.00024 0.00004 -0.00010
O28 0.00071 0.00540 -0.00071
O29 0.01270 -0.02345 0.01870
O30 0.00090 -0.00039 0.00110
O31 -0.00056 -0.00473 -0.00187
O32 -0.00705 0.00054 -0.00217
O33 -0.00023 -0.00059 0.00073
O34 -0.00124 0.00147 0.00262
O35 -0.00234 -0.00014 0.00177
O36 0.00114 0.00016 -0.00623

O9 moved by 0.00074 0.01498 0.00001
K1 0.00043 -0.00004 0.00058
K2 -0.00227 0.00402 -0.00243
K3 0.00055 -0.00528 -0.00193
K4 -0.00214 0.00383 -0.00174
Tl1 -0.00109 -0.00060 -0.00150
Tl2 -0.00014 -0.00270 -0.00067
Tl3 -0.00089 -0.00223 0.00659
Tl4 -0.00109 0.00550 0.00019
Rb1 0.00044 0.00137 -0.00031
Rb2 0.00007 -0.00072 0.00074
Rb3 -0.00024 -0.00254 0.00094
Rb4 -0.00013 0.00166 -0.00021
P1 0.01614 0.31179 -0.29178
P2 -0.00131 -0.00207 0.00233
P3 -0.00004 -0.00478 0.00310
P4 0.00174 0.01024 -0.01043
P5 0.00419 -0.00750 -0.00467
P6 -0.00087 -0.00315 0.00214
P7 0.00128 0.00170 -0.00265
P8 0.00021 -0.00757 -0.00047
P9 -0.00091 -0.00986 -0.00038
P10 0.00044 0.00445 0.00093
P11 -0.00036 0.00538 0.00437
P12 0.00619 -0.00874 0.00966
O1 -0.01756 0.00435 -0.02362
O2 -0.00014 0.00122 0.00062
O3 0.00166 0.00097 -0.00066
O4 -0.00294 -0.01768 0.00848
O5 0.00042 0.00062 0.00375
O6 0.00240 0.00047 -0.00069
O7 -0.00121 -0.00112 -0.00151
O8 -0.00280 -0.00191 0.00219
O9 -0.00025 -0.34167 0.34109
O10 0.00074 0.00043 0.00001
O11 -0.00113 0.00430 -0.00479
O12 -0.00065 -0.00275 -0.00008
O13 -0.00453 0.00428 0.01150
O14 -0.00112 0.00150 0.00164
O15 0.00160 -0.00033 0.00073
O16 -0.00055 0.00510 0.00325
O17 0.00108 0.00735 0.00163
O18 0.00021 0.00149 -0.00054
O19 -0.00036 0.00170 -0.00099
O20 0.00035 0.00334 -0.00033
O21 0.00075 0.00273 0.00110
O22 -0.00034 0.00162 -0.00143
O23 -0.00021 -0.00014 0.00026
O24 -0.00024 0.00171 -0.00032
O25 -0.00155 0.00365 -0.00166
O26 -0.00101 -0.00657 -0.00339
O27 -0.00018 0.00007 -0.00209
O28 -0.00052 0.00650 0.00110
O29 0.01159 0.03345 -0.04248
O30 0.00039 -0.00150 0.00190
O31 -0.00008 -0.00447 0.00038
O32 -0.00403 0.00023 -0.00182
O33 0.00018 0.00243 0.00013
O34 -0.00041 -0.00049 0.00095
O35 0.00012 -0.00287 -0.00216
O36 0.00010 -0.00019 -0.00455

O9 moved by -0.00074 -0.01498 -0.00001
K1 0.00036 0.00100 -0.00010
K2 0.00216 -0.00385 0.00218
K3 0.00067 0.00473 0.00081
K4 0.00274 -0.00284 0.00183
Tl1 0.00206 0.00091 0.00164
Tl2 -0.00047 0.00132 0.00084
Tl3 0.00084 0.00058 -0.00613
Tl4 0.00057 -0.00525 -0.00115
Rb1 0.00018 -0.00224 0.00129
Rb2 0.00031 0.00101 -0.00035
Rb3 0.00000 0.00239 -0.00090
Rb4 0.00023 -0.00106 -0.00062
P1 -0.01371 -0.31990 0.31185
P2 -0.00044 -0.00003 -0.00189
P3 0.00030 0.00614 -0.00513
P4 0.00198 -0.00802 0.01356
P5 -0.00684 0.00853 0.00510
P6 -0.00101 0.00154 -0.00357
P7 0.00090 -0.00038 0.00002
P8 0.00361 0.00740 0.00263
P9 -0.00112 0.00965 0.00305
P10 -0.00365 -0.00311 -0.00207
P11 0.00029 -0.00201 -0.00419
P12 -0.00329 0.01048 -0.00953
O1 0.01428 -0.00538 0.02333
O2 -0.00033 -0.00148 0.00187
O3 0.00387 -0.00283 0.00378
O4 0.00506 0.02032 -0.00935
O5 0.00059 0.00135 -0.00252
O6 0.00164 0.00013 0.00184
O7 0.00045 0.00091 0.00192
O8 -0.00251 0.00148 -0.00408
O9 -0.00124 0.35007 -0.35934
O10 0.00002 0.00039 0.00161
O11 -0.00024 -0.00262 0.00124
O12 0.00081 0.00070 -0.00438
O13 0.00113 -0.00562 -0.01062
O14 -0.00085 0.00032 0.00130
O15 0.00277 0.00116 0.00009
O16 0.00092 -0.00545 -0.00421
O17 -0.00016 -0.00713 -0.00165
O18 0.00031 -0.00036 0.00160
O19 -0.00186 -0.00576 0.00015
O20 -0.00195 -0.00296 -0.00088
O21 0.00044 -0.00277 -0.00032
O22 0.00067 -0.00146 0.00178
O23 -0.00114 -0.00087 -0.00262
O24 -0.00070 -0.00201 -0.00155
O25 -0.00086 -0.00223 -0.00064
O26 -0.00112 0.00015 0.00164
O27 -0.00027 0.00049 0.00091
O28 0.00238 -0.00430 -0.00166
O29 -0.01119 -0.03175 0.04363
O30 0.00360 0.00153 -0.00169
O31 -0.00106 -0.00102 -0.00019
O32 0.00041 -0.00136 0.00137
O33 0.00097 -0.00349 0.00038
O34 -0.00050 0.00281 0.00319
O35 -0.00085 0.00305 0.00212
O36 -0.00013 -0.00098 0.00276

O9 moved by 0.00147 0.00111 0.01489
K1 0.00061 0.00032 -0.00185
K2 0.00309 -0.00208 0.00576
K3 0.00048 0.00040 0.00193
K4 -0.00109 -0.00075 0.00506
Tl1 0.00403 0.00363 0.00688
Tl2 -0.00095 -0.00141 -0.00129
Tl3 0.00076 0.00246 -0.00371
Tl4 0.00213 -0.00397 -0.00169
Rb1 0.00086 -0.00147 -0.00126
Rb2 0.00018 0.00012 -0.00225
Rb3 0.00026 -0.00037 0.00068
Rb4 -0.00041 0.00019 -0.00458
P1 0.00273 -0.28949 0.48651
P2 -0.00063 0.00004 -0.00575
P3 -0.00206 -0.00147 -0.00246
P4 -0.00484 -0.03654 -0.00593
P5 0.00504 -0.00044 0.00911
P6 -0.00117 -0.00255 -0.00659
P7 -0.00152 -0.00640 -0.00312
P8 0.00359 0.00022 0.00168
P9 -0.00250 0.00331 0.00970
P10 0.00128 0.00052 -0.00752
P11 0.00050 0.00305 -0.00387
P12 -0.00586 0.01413 -0.01630
O1 0.02290 -0.03072 0.02952
O2 -0.00015 0.00109 0.00309
O3 0.00409 -0.00104 0.00348
O4 -0.00806 0.00483 0.05664
O5 -0.00171 0.00149 -0.00325
O6 0.00196 0.00007 0.00337
O7 0.00037 -0.00115 0.00133
O8 0.00286 0.00645 -0.00086
O9 -0.01568 0.33830 -0.56392
O10 -0.00037 0.00048 0.00415
O11 -0.00099 0.00085 -0.00269
O12 -0.00110 0.00594 0.00264
O13 -0.00711 0.00712 -0.00420
O14 -0.00098 0.00425 0.00436
O15 0.00213 0.00061 0.00306
O16 -0.00091 -0.00026 -0.00197
O17 0.00033 -0.00188 -0.00213
O18 0.00059 0.00093 0.00228
O19 0.00007 0.00277 0.00129
O20 -0.00158 -0.00036 -0.00102
O21 0.00016 0.00035 -0.00364
O22 -0.00029 0.00010 0.00387
O23 0.00012 0.00127 -0.00223
O24 -0.00060 -0.00050 -0.00050
O25 -0.00183 0.00051 -0.00279
O26 -0.00152 -0.00238 0.00141
O27 -0.00002 -0.00094 0.00223
O28 0.00235 -0.00671 -0.00268
O29 -0.00097 -0.00849 -0.00697
O30 0.00017 -0.00082 0.00497
O31 0.00184 0.00104 0.00354
O32 0.00268 -0.00226 0.00201
O33 0.00029 0.00022 -0.00525
O34 -0.00237 0.00179 0.00636
O35 -0.00187 -0.00178 0.00106
O36 0.00072 -0.00263 0.00429

O9 moved by -0.00147 -0.00111 -0.01489
K1 0.00019 0.00062 0.00233
K2 -0.00335 0.00251 -0.00618
K3 0.00075 -0.00097 -0.00308
K4 0.00166 0.00175 -0.00499
Tl1 -0.00317 -0.00339 -0.00677
Tl2 0.00034 0.00001 0.00147
Tl3 -0.00082 -0.00405 0.00429
Tl4 -0.00272 0.00432 0.00081
Rb1 -0.00023 0.00058 0.00224
Rb2 0.00020 0.00017 0.00265
Rb3 -0.00050 0.00024 -0.00066
Rb4 0.00049 0.00042 0.00373
P1 -0.00160 0.26128 -0.45736
P2 -0.00114 -0.00215 0.00617
P3 0.00234 0.00287 0.00038
P4 0.00838 0.03779 0.00916
P5 -0.00769 0.00150 -0.00861
P6 -0.00070 0.00096 0.00519
P7 0.00372 0.00782 0.00048
P8 0.00022 -0.00038 0.00053
P9 0.00049 -0.00344 -0.00701
P10 -0.00450 0.00080 0.00640
P11 -0.00057 0.00027 0.00401
P12 0.00872 -0.01231 0.01627
O1 -0.02574 0.02876 -0.02956
O2 -0.00032 -0.00136 -0.00059
O3 0.00145 -0.00084 -0.00035
O4 0.00953 -0.00224 -0.05477
O5 0.00270 0.00052 0.00442
O6 0.00209 0.00053 -0.00221
O7 -0.00114 0.00096 -0.00090
O8 -0.00807 -0.00675 -0.00107
O9 0.01531 -0.30977 0.53605
O10 0.00113 0.00035 -0.00253
O11 -0.00037 0.00081 -0.00082
O12 0.00124 -0.00780 -0.00706
O13 0.00376 -0.00854 0.00471
O14 -0.00099 -0.00247 -0.00144
O15 0.00224 0.00022 -0.00224
O16 0.00129 -0.00010 0.00098
O17 0.00059 0.00202 0.00208
O18 -0.00007 0.00019 -0.00123
O19 -0.00230 -0.00688 -0.00213
O20 -0.00002 0.00074 -0.00021
O21 0.00100 -0.00039 0.00440
O22 0.00061 0.00006 -0.00353
O23 -0.00147 -0.00230 -0.00009
O24 -0.00032 0.00020 -0.00139
O25 -0.00058 0.00090 0.00049
O26 -0.00061 -0.00402 -0.00314
O27 -0.00043 0.00151 -0.00340
O28 -0.00051 0.00878 0.00211
O29 0.00213 0.01169 0.00620
O30 0.00382 0.00086 -0.00476
O31 -0.00301 -0.00657 -0.00341
O32 -0.00623 0.00111 -0.00243
O33 0.00087 -0.00132 0.00578
O34 0.00147 0.00050 -0.00224
O35 0.00115 0.00199 -0.00110
O36 -0.00073 0.00142 -0.00607

O10 moved by 0.01500 -0.00003 0.00002
K1 -0.00152 0.00176 -0.00143
K2 -0.00105 -0.00063 0.00315
K3 0.00037 -0.00008 -0.00017
K4 0.00021 0.00058 0.00039
Tl1 0.00101 -0.00039 0.00064
Tl2 0.00460 -0.00297 0.00144
Tl3 -0.00075 -0.00058 0.00019
Tl4 0.00021 0.00038 -0.00040
Rb1 0.00191 -0.00147 -0.00069
Rb2 0.00104 -0.00046 -0.00036
Rb3 -0.00006 -0.00013 -0.00002
Rb4 -0.00100 -0.00354 -0.00188
P1 0.00102 0.00008 0.00061
P2 0.30196 -0.06176 -0.28457
P3 -0.00251 0.00652 0.00338
P4 0.00022 0.00083 0.00205
P5 -0.00254 0.00051 0.00270
P6 -0.00468 0.00161 -0.00277
P7 -0.00151 0.00050 -0.00179
P8 -0.00049 -0.00079 0.00579
P9 0.00118 0.00095 0.00230
P10 -0.00073 0.00867 -0.00174
P11 0.00713 0.00078 -0.01081
P12 0.00311 0.00190 0.00050
O1 -0.00202 -0.00066 -0.00050
O2 -0.00926 -0.00512 -0.00526
O3 0.00322 -0.00316 0.00217
O4 0.00133 0.00108 -0.00066
O5 0.00074 0.00119 -0.00058
O6 0.03764 -0.00633 -0.04145
O7 0.00027 -0.00037 0.00387
O8 -0.00231 0.00041 -0.00094
O9 -0.00094 0.00011 0.00094
O10 -0.32021 0.07890 0.32753
O11 -0.00086 0.00017 -0.00347
O12 0.00228 -0.00132 -0.00242
O13 -0.00133 -0.00075 -0.00011
O14 -0.00007 0.00054 0.00151
O15 0.00359 -0.00135 0.00191
O16 0.00087 -0.00042 -0.00216
O17 -0.00068 -0.00070 0.00108
O18 0.00203 0.00123 0.00133
O19 -0.00135 -0.00422 -0.00092
O20 0.00109 0.00032 -0.00129
O21 0.00106 0.00020 -0.00084
O22 0.00086 -0.00086 0.00089
O23 -0.00018 -0.00052 -0.00122
O24 0.00046 0.00265 -0.00506
O25 -0.00203 0.00124 -0.00300
O26 0.00099 -0.00921 0.00686
O27 -0.01915 -0.00077 0.00329
O28 0.00024 0.00016 -0.00040
O29 0.00057 0.00144 -0.00041
O30 0.00034 -0.00127 0.00083
O31 0.00039 -0.00175 -0.00012
O32 -0.00257 -0.00162 -0.00065
O33 0.00020 -0.00082 -0.00003
O34 0.00029 -0.00035 0.00241
O35 -0.00209 0.00035 0.00102
O36 -0.00052 -0.00067 -0.00065

O10 moved by -0.01500 0.00003 -0.00002
K1 0.00289 -0.00064 0.00194
K2 0.00105 0.00070 -0.00320
K3 0.00086 -0.00046 -0.00095
K4 0.00042 0.00044 -0.00029
Tl1 -0.00015 0.00058 -0.00045
Tl2 -0.00525 0.00165 -0.00136
Tl3 0.00068 -0.00104 0.00034
Tl4 -0.00082 0.00000 -0.00041
Rb1 -0.00129 0.00056 0.00161
Rb2 -0.00065 0.00075 0.00073
Rb3 -0.00017 -0.00001 0.00005
Rb4 0.00105 0.00417 0.00104
P1 0.00107 0.00038 -0.00157
P2 -0.30996 0.06387 0.30352
P3 0.00263 -0.00504 -0.00530
P4 0.00337 0.00088 0.00111
P5 -0.00013 0.00048 -0.00220
P6 0.00276 -0.00322 0.00130
P7 0.00370 0.00087 -0.00084
P8 0.00428 0.00062 -0.00356
P9 -0.00319 -0.00109 0.00041
P10 -0.00241 -0.00731 0.00059
P11 -0.00676 0.00252 0.01094
P12 -0.00026 -0.00007 -0.00049
O1 -0.00131 -0.00069 0.00018
O2 0.00915 0.00454 0.00735
O3 0.00240 0.00128 0.00099
O4 0.00074 0.00162 0.00049
O5 0.00023 0.00085 0.00178
O6 -0.03512 0.00701 0.04404
O7 -0.00110 0.00015 -0.00338
O8 -0.00293 -0.00076 -0.00099
O9 -0.00066 -0.00063 0.00247
O10 0.32754 -0.08230 -0.34500
O11 -0.00048 0.00150 -0.00012
O12 -0.00211 -0.00065 -0.00206
O13 -0.00198 -0.00072 0.00069
O14 -0.00188 0.00126 0.00143
O15 0.00077 0.00217 -0.00108
O16 -0.00048 0.00007 0.00117
O17 0.00160 0.00086 -0.00112
O18 -0.00149 -0.00008 -0.00026
O19 -0.00087 0.00009 0.00006
O20 -0.00267 0.00006 0.00007
O21 0.00012 -0.00023 0.00159
O22 -0.00053 0.00102 -0.00053
O23 -0.00117 -0.00051 -0.00112
O24 -0.00138 -0.00291 0.00314
O25 -0.00039 0.00018 0.00068
O26 -0.00311 0.00269 -0.00844
O27 0.01874 0.00141 -0.00501
O28 0.00161 0.00195 -0.00018
O29 0.00049 0.00144 0.00022
O30 0.00363 0.00132 -0.00061
O31 -0.00154 -0.00376 0.00030
O32 -0.00102 0.00047 0.00022
O33 0.00095 -0.00027 0.00053
O34 -0.00121 0.00264 0.00174
O35 0.00128 -0.00012 -0.00108
O36 0.00051 -0.00053 -0.00112

O10 moved by 0.00074 0.01498 0.00001
K1 0.00095 0.00418 0.00014
K2 0.00004 0.00096 0.00051
K3 0.00088 -0.00079 -0.00066
K4 0.00038 0.00005 0.00020
Tl1 -0.00011 0.00169 -0.00005
Tl2 -0.00064 0.00321 0.00062
Tl3 0.00029 -0.00275 0.00019
Tl4 -0.00068 -0.00196 0.00063
Rb1 -0.00118 0.00442 0.00395
Rb2 -0.00024 -0.00362 0.00076
Rb3 -0.00080 -0.00017 -0.00066
Rb4 -0.00323 -0.00252 -0.00054
P1 0.00093 -0.00067 -0.00099
P2 -0.04862 0.09965 0.07966
P3 0.01211 -0.01063 -0.01678
P4 0.00131 0.00190 -0.00061
P5 -0.00129 0.00319 0.00008
P6 0.00062 -0.00566 0.00042
P7 0.00342 -0.00306 -0.00097
P8 0.00144 0.00263 0.00467
P9 -0.00113 -0.00267 0.00151
P10 0.00292 -0.00739 0.00179
P11 0.00967 0.00608 0.00770
P12 0.00052 -0.00214 -0.00125
O1 -0.00164 -0.00021 -0.00001
O2 -0.02434 0.03317 0.05448
O3 -0.00249 0.00176 0.00107
O4 0.00093 0.00175 0.00037
O5 0.00011 -0.00022 0.00148
O6 0.00797 -0.01991 -0.00323
O7 -0.00196 -0.00382 0.00036
O8 -0.00173 -0.00197 0.00059
O9 -0.00088 -0.00022 0.00174
O10 0.06397 -0.11172 -0.09789
O11 -0.00256 -0.00042 0.00503
O12 -0.00050 -0.00222 -0.00137
O13 -0.00097 -0.00168 0.00122
O14 -0.00146 0.00418 0.00245
O15 -0.00025 0.00282 -0.00171
O16 0.00020 -0.00248 -0.00141
O17 0.00144 0.00095 -0.00158
O18 0.00011 0.00172 0.00040
O19 -0.00105 0.00431 0.00270
O20 -0.00192 0.00048 -0.00157
O21 0.00039 -0.00106 0.00076
O22 -0.00066 0.00149 -0.00038
O23 -0.00107 0.00096 -0.00168
O24 0.00113 0.00083 -0.00435
O25 -0.00179 0.00124 -0.00249
O26 -0.00490 0.00005 -0.00653
O27 -0.00209 -0.00879 -0.02583
O28 0.00120 0.00325 0.00023
O29 0.00067 0.00204 -0.00017
O30 0.00090 0.00461 -0.00210
O31 -0.00092 -0.00151 -0.00061
O32 -0.00133 0.00107 0.00028
O33 0.00054 0.00070 -0.00022
O34 -0.00145 0.00326 0.00236
O35 -0.00136 0.00074 -0.00255
O36 0.00019 0.00091 -0.00017

O10 moved by -0.00074 -0.01498 -0.00001
K1 -0.00012 -0.00322 0.00029
K2 -0.00004 -0.00090 -0.00049
K3 0.00035 0.00025 -0.00047
K4 0.00025 0.00096 -0.00010
Tl1 0.00097 -0.00149 0.00024
Tl2 0.00001 -0.00459 -0.00049
Tl3 -0.00036 0.00113 0.00034
Tl4 0.00008 0.00231 -0.00144
Rb1 0.00191 -0.00546 -0.00324
Rb2 0.00062 0.00389 -0.00038
Rb3 0.00055 0.00005 0.00069
Rb4 0.00334 0.00309 -0.00033
P1 0.00116 0.00112 0.00004
P2 0.04900 -0.10430 -0.08251
P3 -0.01181 0.01205 0.01477
P4 0.00234 -0.00020 0.00375
P5 -0.00137 -0.00221 0.00044
P6 -0.00249 0.00409 -0.00187
P7 -0.00124 0.00440 -0.00166
P8 0.00237 -0.00278 -0.00248
P9 -0.00090 0.00252 0.00120
P10 -0.00622 0.00869 -0.00301
P11 -0.00943 -0.00289 -0.00749
P12 0.00233 0.00397 0.00128
O1 -0.00170 -0.00114 -0.00031
O2 0.02356 -0.03274 -0.05086
O3 0.00799 -0.00365 0.00207
O4 0.00114 0.00095 -0.00054
O5 0.00086 0.00227 -0.00029
O6 -0.00381 0.02046 0.00415
O7 0.00116 0.00362 0.00004
O8 -0.00354 0.00161 -0.00254
O9 -0.00073 -0.00030 0.00166
O10 -0.06551 0.11452 0.10215
O11 0.00117 0.00206 -0.00851
O12 0.00065 0.00027 -0.00308
O13 -0.00236 0.00021 -0.00064
O14 -0.00051 -0.00238 0.00049
O15 0.00463 -0.00199 0.00255
O16 0.00019 0.00213 0.00041
O17 -0.00051 -0.00078 0.00153
O18 0.00041 -0.00061 0.00066
O19 -0.00117 -0.00835 -0.00352
O20 0.00032 -0.00010 0.00035
O21 0.00079 0.00103 -0.00002
O22 0.00097 -0.00134 0.00074
O23 -0.00028 -0.00198 -0.00067
O24 -0.00204 -0.00111 0.00243
O25 -0.00063 0.00019 0.00018
O26 0.00282 -0.00642 0.00494
O27 0.00164 0.00952 0.02455
O28 0.00065 -0.00114 -0.00081
O29 0.00039 0.00084 -0.00003
O30 0.00313 -0.00463 0.00237
O31 -0.00023 -0.00397 0.00079
O32 -0.00227 -0.00223 -0.00072
O33 0.00061 -0.00179 0.00072
O34 0.00055 -0.00095 0.00179
O35 0.00057 -0.00049 0.00247
O36 -0.00021 -0.00211 -0.00162

O10 moved by 0.00147 0.00111 0.01489
K1 0.00211 0.00066 0.00606
K2 0.00148 0.00037 -0.00289
K3 0.00068 -0.00026 -0.00316
K4 0.00011 0.00097 -0.00205
Tl1 0.00014 -0.00080 -0.00571
Tl2 -0.00336 0.00304 -0.00236
Tl3 -0.00007 0.00029 0.00141
Tl4 -0.00011 0.00153 -0.00204
Rb1 -0.00105 0.00321 0.00616
Rb2 0.00006 0.00007 0.00329
Rb3 -0.00082 -0.00118 -0.00188
Rb4 -0.00118 -0.00024 0.00328
P1 0.00072 0.00021 -0.00634
P2 -0.27643 0.09265 0.49387
P3 0.01129 -0.01216 -0.01828
P4 -0.00267 -0.00199 -0.00224
P5 -0.00135 -0.00050 -0.00703
P6 0.00004 -0.00418 0.00801
P7 0.00111 0.00211 -0.00094
P8 0.00164 -0.00017 -0.00393
P9 -0.00061 0.00304 -0.00414
P10 -0.00110 0.00729 0.00762
P11 -0.03458 0.01430 -0.00768
P12 -0.00017 0.00251 -0.00109
O1 -0.00050 -0.00147 0.00176
O2 -0.02222 0.03464 0.03384
O3 -0.00321 0.00344 -0.00083
O4 0.00142 0.00364 0.00260
O5 0.00109 0.00138 0.00359
O6 -0.00637 0.00184 -0.00834
O7 0.00599 0.00072 0.00223
O8 -0.00020 0.00115 0.00333
O9 -0.00101 -0.00102 0.00505
O10 0.32337 -0.11984 -0.57152
O11 -0.00216 0.00207 0.00436
O12 -0.00017 -0.00016 -0.00216
O13 0.00010 -0.00095 0.00305
O14 -0.00094 0.00074 -0.00025
O15 0.00220 -0.00069 -0.00070
O16 -0.00040 0.00126 0.00287
O17 -0.00084 -0.00064 0.00475
O18 -0.00008 0.00104 -0.00185
O19 -0.00071 0.00384 0.00232
O20 0.00231 -0.00086 0.00148
O21 0.00034 -0.00057 0.00414
O22 0.00110 -0.00035 -0.00562
O23 -0.00092 -0.00063 -0.00042
O24 -0.00272 -0.00303 0.00125
O25 0.00062 -0.00066 0.00188
O26 0.00332 -0.01201 -0.00560
O27 -0.00204 -0.01272 0.05407
O28 0.00041 -0.00053 0.00168
O29 0.00071 0.00139 0.00148
O30 0.00162 -0.00140 -0.00270
O31 -0.00053 -0.00404 -0.00024
O32 -0.00131 0.00033 0.00063
O33 0.00067 -0.00242 0.00376
O34 0.00034 0.00051 -0.00242
O35 0.00452 -0.00446 0.00582
O36 0.00035 -0.00031 -0.00123

O10 moved by -0.00147 -0.00111 -0.01489
K1 -0.00130 0.00030 -0.00564
K2 -0.00145 -0.00031 0.00291
K3 0.00055 -0.00029 0.00204
K4 0.00052 0.00005 0.00214
Tl1 0.00071 0.00099 0.00587
Tl2 0.00272 -0.00438 0.00244
Tl3 0.00001 -0.00192 -0.00089
Tl4 -0.00049 -0.00114 0.00125
Rb1 0.00186 -0.00446 -0.00553
Rb2 0.00032 0.00024 -0.00292
Rb3 0.00057 0.00105 0.00192
Rb4 0.00124 0.00078 -0.00415
P1 0.00138 0.00025 0.00537
P2 0.24683 -0.08649 -0.46272
P3 -0.01099 0.01360 0.01619
P4 0.00634 0.00370 0.00534
P5 -0.00132 0.00147 0.00753
P6 -0.00190 0.00260 -0.00945
P7 0.00109 -0.00076 -0.00166
P8 0.00219 0.00001 0.00610
P9 -0.00142 -0.00319 0.00685
P10 -0.00207 -0.00603 -0.00877
P11 0.03409 -0.01090 0.00799
P12 0.00302 -0.00070 0.00108
O1 -0.00283 0.00011 -0.00208
O2 0.02132 -0.03419 -0.03097
O3 0.00869 -0.00532 0.00396
O4 0.00064 -0.00093 -0.00276
O5 -0.00011 0.00067 -0.00239
O6 0.01075 -0.00128 0.00892
O7 -0.00667 -0.00089 -0.00184
O8 -0.00509 -0.00152 -0.00528
O9 -0.00060 0.00049 -0.00164
O10 -0.29417 0.11251 0.54123
O11 0.00078 -0.00039 -0.00791
O12 0.00032 -0.00179 -0.00225
O13 -0.00343 -0.00052 -0.00246
O14 -0.00103 0.00107 0.00318
O15 0.00215 0.00153 0.00151
O16 0.00077 -0.00160 -0.00384
O17 0.00177 0.00080 -0.00479
O18 0.00059 0.00007 0.00290
O19 -0.00150 -0.00788 -0.00314
O20 -0.00394 0.00124 -0.00270
O21 0.00084 0.00054 -0.00340
O22 -0.00078 0.00050 0.00600
O23 -0.00043 -0.00039 -0.00194
O24 0.00181 0.00276 -0.00312
O25 -0.00304 0.00208 -0.00418
O26 -0.00543 0.00561 0.00379
O27 0.00124 0.01267 -0.05332
O28 0.00145 0.00267 -0.00226
O29 0.00035 0.00149 -0.00167
O30 0.00237 0.00147 0.00290
O31 -0.00062 -0.00144 0.00040
O32 -0.00229 -0.00148 -0.00106
O33 0.00048 0.00133 -0.00326
O34 -0.00125 0.00180 0.00657
O35 -0.00519 0.00462 -0.00584
O36 -0.00037 -0.00088 -0.00053

O11 moved by 0.01500 -0.00003 0.00002
K1 -0.00047 -0.00018 -0.00004
K2 0.00265 -0.00009 0.00019
K3 0.00293 0.00018 -0.00004
K4 -0.00020 0.00074 0.00017
Tl1 0.00371 -0.00202 0.00226
Tl2 0.00024 -0.00142 -0.00026
Tl3 -0.00027 -0.00030 -0.00036
Tl4 0.00018 -0.00155 -0.00100
Rb1 0.00003 -0.00031 0.00043
Rb2 -0.00018 -0.00006 0.00118
Rb3 -0.00747 -0.00067 -0.00006
Rb4 0.00033 0.00050 -0.00065
P1 0.00210 0.00122 -0.00091
P2 0.00657 0.00856 0.00214
P3 0.08742 0.02553 -0.02931
P4 0.00443 0.00055 0.00243
P5 -0.00208 -0.00441 0.00596
P6 -0.00590 0.01287 -0.01522
P7 -0.00070 0.00321 0.00004
P8 0.00099 0.00057 0.00138
P9 -0.00268 -0.00103 -0.00008
P10 -0.00307 0.00203 -0.00065
P11 -0.00258 0.00436 0.00096
P12 0.00115 0.00102 -0.00068
O1 -0.00201 -0.00102 0.00010
O2 -0.01048 -0.00472 -0.02170
O3 0.02178 -0.03399 0.05157
O4 0.00067 0.00113 -0.00016
O5 0.00284 0.00282 -0.00018
O6 -0.00154 -0.00012 0.00215
O7 0.00246 -0.00128 -0.00031
O8 -0.00447 -0.00024 0.00078
O9 -0.00232 -0.00065 0.00157
O10 0.00019 -0.00141 -0.00048
O11 -0.09175 -0.01521 0.01987
O12 -0.00056 -0.00080 -0.00222
O13 -0.00286 0.00038 -0.00090
O14 -0.00095 -0.00472 0.00103
O15 0.00362 -0.00037 0.00087
O16 0.00068 -0.00020 -0.00221
O17 0.00082 0.00113 0.00138
O18 0.00539 -0.00106 0.00310
O19 -0.01397 0.01993 -0.01738
O20 -0.00052 0.00025 -0.00104
O21 0.00561 0.00232 -0.00510
O22 -0.00161 -0.00142 0.00644
O23 0.00006 -0.00159 -0.00142
O24 -0.00003 -0.00029 -0.00111
O25 -0.00012 0.00040 -0.00088
O26 -0.00057 -0.00419 -0.00156
O27 -0.00012 -0.00221 -0.00209
O28 0.00100 0.00145 0.00020
O29 0.00010 0.00063 0.00009
O30 0.00259 -0.00003 -0.00012
O31 -0.00085 -0.00298 -0.00001
O32 -0.00149 -0.00066 -0.00007
O33 0.00103 -0.00024 0.00087
O34 0.00006 0.00065 0.00197
O35 0.00045 -0.00030 -0.00037
O36 -0.00023 -0.00070 -0.00060

O11 moved by -0.01500 0.00003 -0.00002
K1 0.00127 0.00112 0.00051
K2 -0.00278 -0.00006 -0.00021
K3 -0.00171 -0.00071 -0.00104
K4 0.00083 0.00029 -0.00008
Tl1 -0.00286 0.00217 -0.00204
Tl2 -0.00085 0.00003 0.00040
Tl3 0.00020 -0.00132 0.00088
Tl4 -0.00079 0.00197 0.00021
Rb1 0.00059 -0.00057 0.00053
Rb2 0.00057 0.00036 -0.00083
Rb3 0.00727 0.00050 0.00010
Rb4 -0.00024 0.00010 -0.00020
P1 -0.00001 -0.00074 -0.00007
P2 -0.00838 -0.01092 -0.00178
P3 -0.08798 -0.02756 0.03223
P4 -0.00079 0.00117 0.00066
P5 -0.00060 0.00539 -0.00553
P6 0.00399 -0.01437 0.01365
P7 0.00289 -0.00184 -0.00263
P8 0.00282 -0.00076 0.00076
P9 0.00064 0.00085 0.00277
P10 -0.00012 -0.00068 -0.00049
P11 0.00258 -0.00099 -0.00075
P12 0.00168 0.00081 0.00065
O1 -0.00131 -0.00035 -0.00040
O2 0.00984 0.00446 0.02420
O3 -0.01649 0.03243 -0.04906
O4 0.00140 0.00157 0.00001
O5 -0.00185 -0.00079 0.00140
O6 0.00562 0.00075 -0.00098
O7 -0.00321 0.00105 0.00071
O8 -0.00080 -0.00011 -0.00267
O9 0.00071 0.00010 0.00185
O10 0.00057 0.00228 0.00215
O11 0.09206 0.02007 -0.02782
O12 0.00071 -0.00116 -0.00222
O13 -0.00044 -0.00186 0.00151
O14 -0.00100 0.00653 0.00190
O15 0.00074 0.00120 -0.00006
O16 -0.00030 -0.00013 0.00127
O17 0.00011 -0.00094 -0.00139
O18 -0.00487 0.00217 -0.00204
O19 0.01156 -0.02380 0.01661
O20 -0.00107 0.00013 -0.00017
O21 -0.00450 -0.00237 0.00594
O22 0.00195 0.00158 -0.00610
O23 -0.00140 0.00057 -0.00094
O24 -0.00091 -0.00001 -0.00074
O25 -0.00229 0.00103 -0.00141
O26 -0.00157 -0.00223 -0.00019
O27 -0.00038 0.00280 0.00087
O28 0.00085 0.00068 -0.00076
O29 0.00097 0.00223 -0.00027
O30 0.00140 0.00005 0.00034
O31 -0.00029 -0.00253 0.00018
O32 -0.00210 -0.00048 -0.00035
O33 0.00012 -0.00084 -0.00037
O34 -0.00097 0.00165 0.00217
O35 -0.00121 0.00049 0.00031
O36 0.00021 -0.00050 -0.00116

O11 moved by 0.00074 0.01498 0.00001
K1 0.00050 0.00190 0.00025
K2 0.00131 0.00214 -0.00023
K3 0.00052 0.00380 -0.00126
K4 0.00038 -0.00138 -0.00030
Tl1 0.00054 0.00064 0.00187
Tl2 -0.00052 0.00117 0.00083
Tl3 0.00016 -0.00143 0.00158
Tl4 -0.00085 -0.00775 -0.00318
Rb1 0.00051 -0.00111 0.00141
Rb2 -0.00050 0.00022 0.00349
Rb3 -0.00257 0.00349 -0.00199
Rb4 0.00010 -0.00121 -0.00005
P1 0.00069 -0.00422 0.00041
P2 0.00062 0.00415 -0.01029
P3 0.02880 0.30536 -0.30432
P4 -0.00010 -0.00112 0.00353
P5 -0.00056 0.00426 0.00376
P6 0.00362 -0.00975 0.01009
P7 0.00264 -0.00619 -0.00244
P8 0.00241 0.00379 0.00226
P9 -0.00113 0.00191 -0.00169
P10 -0.00313 -0.00534 0.00016
P11 0.00684 -0.00426 -0.00131
P12 0.00159 -0.00085 0.00198
O1 -0.00220 0.00104 -0.00143
O2 -0.00566 -0.01852 0.01388
O3 -0.01099 0.00139 -0.02247
O4 0.00115 0.00313 0.00001
O5 -0.00311 0.00064 -0.00075
O6 0.00186 -0.00078 0.00375
O7 -0.00126 -0.00007 0.00135
O8 -0.00078 0.00008 -0.00416
O9 -0.00089 0.00318 0.00148
O10 -0.00031 -0.00084 0.00216
O11 -0.02446 -0.32400 0.35302
O12 0.00099 -0.00089 -0.00338
O13 -0.00204 -0.00081 -0.00111
O14 -0.00276 0.00419 0.00185
O15 0.00141 0.00282 -0.00060
O16 0.00025 -0.00313 -0.00282
O17 0.00081 -0.00244 0.00101
O18 -0.00212 0.00131 -0.00167
O19 0.01303 0.02939 -0.04434
O20 -0.00128 -0.00101 -0.00047
O21 0.00224 -0.00244 -0.00108
O22 0.00065 0.00038 -0.00481
O23 -0.00170 0.00201 -0.00093
O24 -0.00040 -0.00137 -0.00183
O25 -0.00075 -0.00042 -0.00044
O26 -0.00200 0.00095 0.00137
O27 -0.00459 0.00441 0.00644
O28 0.00076 0.00119 0.00005
O29 0.00114 0.00380 -0.00035
O30 0.00295 0.00247 -0.00051
O31 -0.00039 0.00098 0.00042
O32 -0.00198 0.00011 -0.00077
O33 0.00095 -0.00087 0.00246
O34 -0.00019 0.00254 0.00156
O35 -0.00022 0.00314 0.00055
O36 0.00003 0.00019 -0.00203

O11 moved by -0.00074 -0.01498 -0.00001
K1 0.00030 -0.00096 0.00021
K2 -0.00162 -0.00244 0.00019
K3 0.00063 -0.00422 0.00030
K4 0.00025 0.00241 0.00039
Tl1 0.00031 -0.00044 -0.00168
Tl2 -0.00009 -0.00257 -0.00069
Tl3 -0.00023 -0.00018 -0.00106
Tl4 0.00024 0.00810 0.00235
Rb1 0.00012 0.00023 -0.00045
Rb2 0.00088 0.00010 -0.00310
Rb3 0.00233 -0.00360 0.00203
Rb4 -0.00001 0.00181 -0.00080
P1 0.00141 0.00470 -0.00141
P2 -0.00245 -0.00675 0.01072
P3 -0.02786 -0.29773 0.28329
P4 0.00373 0.00282 -0.00043
P5 -0.00210 -0.00332 -0.00329
P6 -0.00554 0.00826 -0.01166
P7 -0.00045 0.00760 -0.00015
P8 0.00140 -0.00396 -0.00010
P9 -0.00090 -0.00205 0.00438
P10 -0.00010 0.00667 -0.00130
P11 -0.00693 0.00755 0.00151
P12 0.00124 0.00269 -0.00199
O1 -0.00112 -0.00241 0.00113
O2 0.00512 0.01836 -0.01072
O3 0.01651 -0.00365 0.02565
O4 0.00092 -0.00042 -0.00015
O5 0.00410 0.00141 0.00197
O6 0.00222 0.00144 -0.00261
O7 0.00049 -0.00009 -0.00094
O8 -0.00448 -0.00043 0.00226
O9 -0.00071 -0.00371 0.00196
O10 0.00106 0.00175 -0.00050
O11 0.02223 0.31920 -0.33688
O12 -0.00084 -0.00107 -0.00106
O13 -0.00128 -0.00066 0.00172
O14 0.00080 -0.00246 0.00107
O15 0.00296 -0.00199 0.00142
O16 0.00013 0.00280 0.00186
O17 0.00011 0.00261 -0.00105
O18 0.00267 -0.00021 0.00275
O19 -0.01455 -0.03236 0.04222
O20 -0.00031 0.00139 -0.00074
O21 -0.00107 0.00243 0.00183
O22 -0.00033 -0.00025 0.00520
O23 0.00035 -0.00306 -0.00143
O24 -0.00054 0.00107 -0.00003
O25 -0.00166 0.00184 -0.00185
O26 -0.00012 -0.00735 -0.00312
O27 0.00421 -0.00392 -0.00780
O28 0.00110 0.00092 -0.00062
O29 -0.00008 -0.00094 0.00017
O30 0.00105 -0.00243 0.00071
O31 -0.00076 -0.00650 -0.00026
O32 -0.00161 -0.00126 0.00035
O33 0.00021 -0.00024 -0.00195
O34 -0.00071 -0.00024 0.00257
O35 -0.00053 -0.00293 -0.00061
O36 -0.00005 -0.00138 0.00027

O11 moved by 0.00147 0.00111 0.01489
K1 0.00067 -0.00063 -0.00173
K2 0.00077 0.00123 0.00493
K3 0.00116 -0.00129 0.00172
K4 0.00019 0.00136 0.00097
Tl1 -0.00026 0.00326 -0.00036
Tl2 -0.00078 -0.00146 -0.00546
Tl3 -0.00037 -0.00037 -0.00290
Tl4 0.00002 0.00199 0.00298
Rb1 0.00034 -0.00047 -0.00200
Rb2 0.00093 0.00216 -0.00259
Rb3 -0.00110 -0.00113 0.00515
Rb4 -0.00021 0.00004 -0.00173
P1 0.00113 0.00236 -0.00171
P2 -0.00366 -0.03688 -0.00791
P3 -0.01714 -0.25490 0.48377
P4 0.00323 0.00303 -0.00426
P5 -0.00208 -0.00079 -0.00582
P6 -0.00698 0.01439 -0.01895
P7 -0.00099 0.00412 0.00596
P8 0.00239 -0.00272 -0.00526
P9 -0.00437 -0.00707 0.00013
P10 -0.00096 0.00088 -0.00112
P11 0.00548 -0.00157 0.00799
P12 0.00083 0.00058 -0.00433
O1 -0.00118 -0.00187 0.00154
O2 -0.01216 0.00436 0.05123
O3 0.02650 -0.03330 0.03671
O4 0.00100 0.00060 0.00092
O5 0.00473 0.00030 0.00260
O6 0.00559 0.00622 0.00256
O7 -0.00149 0.00072 -0.00293
O8 -0.00415 0.00000 0.00372
O9 -0.00186 -0.00300 0.00104
O10 -0.00134 0.00690 0.00657
O11 0.01268 0.30272 -0.56179
O12 -0.00121 -0.00080 0.00114
O13 -0.00042 -0.00168 0.00360
O14 0.00038 -0.00663 -0.00050
O15 0.00238 -0.00013 -0.00053
O16 0.00006 0.00258 0.00317
O17 0.00327 0.00356 0.00454
O18 0.00474 -0.00144 0.00365
O19 -0.00288 -0.01155 -0.00800
O20 -0.00060 0.00097 0.00212
O21 -0.00339 -0.00098 0.00271
O22 0.00014 -0.00196 0.00712
O23 -0.00039 -0.00008 -0.00502
O24 -0.00156 0.00050 0.00265
O25 -0.00010 0.00149 0.00058
O26 -0.00178 -0.00263 -0.00204
O27 -0.00562 0.00723 -0.00517
O28 0.00096 0.00339 0.00178
O29 0.00015 0.00121 0.00106
O30 0.00176 -0.00006 -0.00025
O31 -0.00080 -0.00382 -0.00164
O32 -0.00121 -0.00061 0.00106
O33 0.00122 0.00137 -0.00100
O34 -0.00057 0.00084 0.00311
O35 -0.00066 0.00017 -0.00540
O36 -0.00040 -0.00071 0.00163

O11 moved by -0.00147 -0.00111 -0.01489
K1 0.00012 0.00159 0.00220
K2 -0.00076 -0.00120 -0.00493
K3 -0.00005 0.00098 -0.00261
K4 0.00043 -0.00034 -0.00087
Tl1 0.00116 -0.00314 0.00059
Tl2 0.00018 0.00007 0.00564
Tl3 0.00030 -0.00125 0.00343
Tl4 -0.00063 -0.00156 -0.00375
Rb1 0.00028 -0.00041 0.00297
Rb2 -0.00055 -0.00190 0.00295
Rb3 0.00091 0.00100 -0.00511
Rb4 0.00030 0.00057 0.00087
P1 0.00096 -0.00190 0.00075
P2 0.00199 0.03519 0.00823
P3 0.02065 0.28524 -0.51966
P4 0.00041 -0.00131 0.00738
P5 -0.00059 0.00174 0.00634
P6 0.00506 -0.01601 0.01755
P7 0.00317 -0.00276 -0.00861
P8 0.00142 0.00256 0.00744
P9 0.00232 0.00686 0.00260
P10 -0.00224 0.00046 -0.00005
P11 -0.00554 0.00486 -0.00783
P12 0.00200 0.00125 0.00432
O1 -0.00216 0.00051 -0.00185
O2 0.01241 -0.00457 -0.05054
O3 -0.02156 0.03215 -0.03407
O4 0.00107 0.00210 -0.00109
O5 -0.00372 0.00175 -0.00140
O6 -0.00159 -0.00567 -0.00137
O7 0.00073 -0.00090 0.00337
O8 -0.00111 -0.00036 -0.00563
O9 0.00025 0.00246 0.00235
O10 0.00211 -0.00616 -0.00497
O11 -0.01727 -0.33094 0.59336
O12 0.00136 -0.00116 -0.00559
O13 -0.00290 0.00021 -0.00301
O14 -0.00233 0.00849 0.00345
O15 0.00198 0.00095 0.00136
O16 0.00033 -0.00292 -0.00416
O17 -0.00230 -0.00335 -0.00453
O18 -0.00427 0.00258 -0.00261
O19 0.00055 0.00716 0.00778
O20 -0.00100 -0.00059 -0.00333
O21 0.00454 0.00096 -0.00199
O22 0.00018 0.00213 -0.00676
O23 -0.00095 -0.00096 0.00267
O24 0.00064 -0.00080 -0.00452
O25 -0.00230 -0.00007 -0.00288
O26 -0.00035 -0.00376 0.00032
O27 0.00518 -0.00669 0.00409
O28 0.00089 -0.00125 -0.00235
O29 0.00091 0.00166 -0.00125
O30 0.00224 0.00009 0.00048
O31 -0.00035 -0.00168 0.00183
O32 -0.00238 -0.00054 -0.00149
O33 -0.00006 -0.00245 0.00148
O34 -0.00035 0.00146 0.00104
O35 -0.00008 0.00003 0.00534
O36 0.00038 -0.00048 -0.00339

O12 moved by 0.01500 -0.00003 0.00002
K1 0.00194 0.00048 0.00046
K2 0.00039 -0.00003 0.00038
K3 0.00099 -0.00030 -0.00064
K4 0.00027 0.00052 -0.00003
Tl1 -0.00096 -0.00059 0.00529
Tl2 -0.00094 -0.00600 -0.00211
Tl3 0.00093 -0.00119 -0.00041
Tl4 -0.00046 0.00038 0.00024
Rb1 0.00324 0.00254 -0.00105
Rb2 -0.00040 0.00000 0.00010
Rb3 -0.00038 -0.00023 0.00038
Rb4 0.00377 -0.00207 0.00150
P1 -0.00065 0.00461 0.00271
P2 -0.00226 -0.00068 0.00096
P3 0.00013 0.00022 0.00057
P4 0.28570 -0.07229 -0.29203
P5 0.00422 -0.00079 -0.00947
P6 0.00084 -0.00064 -0.00073
P7 0.00237 0.00069 -0.00058
P8 0.00125 0.00802 -0.00029
P9 -0.00394 -0.00067 0.00100
P10 -0.00360 -0.00008 0.00358
P11 -0.00135 0.00218 0.00361
P12 -0.00212 0.00216 -0.00150
O1 -0.00173 -0.00224 0.00030
O2 0.00004 -0.00060 0.00053
O3 0.00218 -0.00072 0.00106
O4 -0.00824 -0.00084 -0.00417
O5 0.00060 0.00112 0.00333
O6 0.00222 0.00058 0.00088
O7 0.00013 -0.00014 -0.00127
O8 0.03876 -0.00547 -0.04664
O9 -0.00100 -0.00097 0.00063
O10 0.00257 -0.00026 0.00041
O11 -0.00132 0.00179 -0.00307
O12 -0.30995 0.08460 0.33188
O13 -0.01939 -0.00232 0.00523
O14 -0.00152 0.00091 0.00152
O15 0.00156 0.00089 -0.00111
O16 0.00198 -0.00438 0.00652
O17 0.00146 0.00120 -0.00025
O18 -0.00058 -0.00013 0.00022
O19 -0.00104 -0.00191 -0.00080
O20 -0.00194 -0.00163 0.00002
O21 -0.00055 0.00020 0.00147
O22 -0.00075 0.00060 0.00102
O23 -0.00087 -0.00041 -0.00148
O24 0.00144 -0.00184 -0.00076
O25 0.00037 -0.00087 0.00019
O26 -0.00027 -0.00358 -0.00291
O27 0.00012 0.00016 -0.00124
O28 0.00190 0.00135 -0.00040
O29 0.00023 -0.00025 -0.00026
O30 0.00329 0.00022 -0.00081
O31 -0.00107 -0.00289 0.00007
O32 -0.00030 0.00039 0.00052
O33 0.00111 -0.00037 0.00017
O34 0.00053 0.00316 -0.00059
O35 0.00028 -0.00029 -0.00180
O36 0.00080 -0.00130 -0.00033

O12 moved by -0.01500 0.00003 -0.00002
K1 -0.00115 0.00052 0.00008
K2 -0.00038 0.00009 -0.00042
K3 0.00025 -0.00025 -0.00049
K4 0.00034 0.00050 0.00012
Tl1 0.00183 0.00077 -0.00505
Tl2 0.00039 0.00458 0.00227
Tl3 -0.00101 -0.00043 0.00097
Tl4 -0.00014 -0.00001 -0.00106
Rb1 -0.00337 -0.00368 0.00198
Rb2 0.00078 0.00029 0.00029
Rb3 0.00013 0.00009 -0.00036
Rb4 -0.00366 0.00259 -0.00225
P1 0.00288 -0.00428 -0.00388
P2 0.00054 -0.00143 -0.00058
P3 0.00015 0.00116 -0.00265
P4 -0.27753 0.06976 0.27838
P5 -0.00732 0.00181 0.00994
P6 -0.00272 -0.00096 -0.00070
P7 -0.00019 0.00067 -0.00205
P8 0.00250 -0.00821 0.00249
P9 0.00192 0.00051 0.00170
P10 0.00039 0.00143 -0.00477
P11 0.00130 0.00115 -0.00346
P12 0.00500 -0.00033 0.00155
O1 -0.00169 0.00090 -0.00063
O2 -0.00052 0.00035 0.00198
O3 0.00336 -0.00115 0.00207
O4 0.00999 0.00391 0.00446
O5 0.00045 0.00096 -0.00216
O6 0.00181 0.00002 0.00029
O7 -0.00088 -0.00006 0.00171
O8 -0.04245 0.00499 0.04324
O9 -0.00063 0.00045 0.00286
O10 -0.00182 0.00110 0.00124
O11 -0.00006 -0.00011 -0.00047
O12 0.30534 -0.08218 -0.31903
O13 0.01604 0.00079 -0.00405
O14 -0.00044 0.00090 0.00142
O15 0.00281 -0.00007 0.00195
O16 -0.00161 0.00411 -0.00764
O17 -0.00054 -0.00102 0.00021
O18 0.00111 0.00125 0.00083
O19 -0.00118 -0.00216 -0.00003
O20 0.00037 0.00199 -0.00124
O21 0.00180 -0.00026 -0.00069
O22 0.00107 -0.00045 -0.00067
O23 -0.00047 -0.00061 -0.00086
O24 -0.00237 0.00155 -0.00113
O25 -0.00278 0.00230 -0.00250
O26 -0.00187 -0.00282 0.00119
O27 -0.00058 0.00041 0.00008
O28 -0.00005 0.00077 -0.00018
O29 0.00083 0.00318 0.00010
O30 0.00070 -0.00019 0.00104
O31 -0.00007 -0.00261 0.00011
O32 -0.00331 -0.00156 -0.00097
O33 0.00004 -0.00073 0.00034
O34 -0.00143 -0.00088 0.00475
O35 -0.00103 0.00048 0.00177
O36 -0.00084 0.00010 -0.00146

O12 moved by 0.00074 0.01498 0.00001
K1 -0.00042 0.00425 0.00184
K2 -0.00023 0.00096 -0.00026
K3 0.00040 -0.00158 0.00003
K4 -0.00025 0.00042 -0.00059
Tl1 0.00061 0.00157 0.00039
Tl2 -0.00390 -0.00257 0.00053
Tl3 -0.00050 -0.00596 0.00105
Tl4 0.00012 -0.00050 -0.00076
Rb1 0.00284 0.00365 0.00066
Rb2 0.00024 -0.00136 -0.00001
Rb3 -0.00001 -0.00051 0.00010
Rb4 -0.00142 0.00436 -0.00181
P1 0.01138 -0.01074 -0.01917
P2 -0.00213 -0.00043 -0.00210
P3 0.00006 -0.00060 -0.00173
P4 -0.05417 0.10944 0.09460
P5 0.00659 0.00590 0.00641
P6 -0.00170 -0.00356 -0.00165
P7 0.00141 -0.00081 -0.00120
P8 0.00620 -0.00648 0.00564
P9 0.00088 -0.00445 0.00196
P10 -0.00233 0.00281 0.00304
P11 -0.00028 0.00437 -0.00006
P12 0.00339 -0.00470 0.00087
O1 -0.00729 0.00241 -0.00018
O2 -0.00023 0.00050 0.00192
O3 0.00284 -0.00038 0.00166
O4 -0.01969 0.03503 0.05322
O5 -0.00079 -0.00265 0.00085
O6 0.00323 -0.00051 0.00219
O7 -0.00082 -0.00125 0.00105
O8 0.00039 -0.01995 -0.00177
O9 -0.00257 -0.00192 0.00883
O10 0.00015 -0.00086 0.00174
O11 -0.00053 0.00095 -0.00166
O12 0.06929 -0.12120 -0.11654
O13 -0.00346 -0.01061 -0.02351
O14 -0.00085 0.00274 0.00207
O15 0.00169 0.00070 -0.00063
O16 -0.00257 0.00089 -0.00555
O17 0.00060 0.00137 -0.00153
O18 0.00068 0.00205 0.00091
O19 -0.00097 -0.00112 -0.00026
O20 -0.00141 0.00549 -0.00255
O21 -0.00053 0.00012 -0.00148
O22 -0.00020 0.00164 0.00050
O23 -0.00065 0.00025 -0.00123
O24 -0.00005 0.00191 -0.00158
O25 -0.00355 0.00301 -0.00336
O26 -0.00099 -0.00526 -0.00182
O27 0.00066 -0.00070 0.00051
O28 0.00060 0.00492 0.00047
O29 0.00095 0.00727 0.00289
O30 0.00179 -0.00020 -0.00070
O31 -0.00027 -0.00235 -0.00039
O32 -0.00223 0.00060 -0.00026
O33 0.00020 0.00114 -0.00043
O34 0.00118 0.00213 -0.00041
O35 -0.00041 -0.00092 0.00030
O36 -0.00096 0.00128 -0.00102

O12 moved by -0.00074 -0.01498 -0.00001
K1 0.00113 -0.00316 -0.00115
K2 0.00024 -0.00091 0.00022
K3 0.00082 0.00105 -0.00115
K4 0.00088 0.00058 0.00068
Tl1 0.00026 -0.00137 -0.00029
Tl2 0.00323 0.00123 -0.00032
Tl3 0.00044 0.00435 -0.00052
Tl4 -0.00073 0.00088 -0.00006
Rb1 -0.00227 -0.00453 0.00035
Rb2 0.00014 0.00165 0.00039
Rb3 -0.00023 0.00039 -0.00008
Rb4 0.00161 -0.00384 0.00113
P1 -0.00933 0.01116 0.01817
P2 0.00035 -0.00167 0.00249
P3 0.00020 0.00200 -0.00037
P4 0.05621 -0.10496 -0.08878
P5 -0.00956 -0.00483 -0.00599
P6 -0.00019 0.00196 0.00020
P7 0.00078 0.00217 -0.00143
P8 -0.00232 0.00637 -0.00336
P9 -0.00290 0.00431 0.00075
P10 -0.00088 -0.00150 -0.00421
P11 0.00022 -0.00104 0.00019
P12 -0.00056 0.00649 -0.00086
O1 0.00400 -0.00376 -0.00014
O2 -0.00024 -0.00075 0.00059
O3 0.00271 -0.00150 0.00150
O4 0.02202 -0.03307 -0.05454
O5 0.00180 0.00472 0.00037
O6 0.00083 0.00111 -0.00101
O7 0.00006 0.00106 -0.00060
O8 -0.00583 0.01966 0.00012
O9 0.00099 0.00144 -0.00548
O10 0.00061 0.00167 -0.00011
O11 -0.00083 0.00070 -0.00185
O12 -0.06736 0.11716 0.10996
O13 0.00014 0.00901 0.02428
O14 -0.00111 -0.00094 0.00087
O15 0.00268 0.00013 0.00146
O16 0.00293 -0.00131 0.00446
O17 0.00032 -0.00122 0.00147
O18 -0.00015 -0.00092 0.00015
O19 -0.00125 -0.00296 -0.00056
O20 -0.00022 -0.00506 0.00128
O21 0.00176 -0.00019 0.00227
O22 0.00053 -0.00148 -0.00015
O23 -0.00070 -0.00128 -0.00111
O24 -0.00087 -0.00221 -0.00033
O25 0.00112 -0.00160 0.00105
O26 -0.00115 -0.00113 0.00011
O27 -0.00110 0.00126 -0.00166
O28 0.00125 -0.00280 -0.00105
O29 0.00011 -0.00443 -0.00310
O30 0.00221 0.00023 0.00092
O31 -0.00088 -0.00315 0.00058
O32 -0.00136 -0.00173 -0.00017
O33 0.00095 -0.00224 0.00094
O34 -0.00211 0.00016 0.00457
O35 -0.00034 0.00113 -0.00032
O36 0.00095 -0.00246 -0.00076

O12 moved by 0.00147 0.00111 0.01489
K1 0.00047 0.00136 0.00336
K2 -0.00019 -0.00038 -0.00380
K3 0.00088 0.00092 -0.00144
K4 -0.00029 -0.00051 -0.00136
Tl1 0.00232 0.00051 -0.00332
Tl2 -0.00232 -0.00132 0.00521
Tl3 -0.00024 -0.00154 0.00391
Tl4 -0.00016 -0.00012 -0.00327
Rb1 0.00317 0.00054 0.00553
Rb2 0.00025 0.00020 0.00072
Rb3 -0.00034 0.00035 -0.00175
Rb4 0.00092 -0.00011 0.00349
P1 0.00950 -0.01186 -0.01772
P2 -0.00767 -0.00397 -0.00385
P3 0.00013 0.00001 -0.00668
P4 -0.24367 0.10177 0.48776
P5 -0.03456 0.00935 -0.00754
P6 -0.00262 -0.00059 -0.00115
P7 0.00079 0.00220 -0.00528
P8 0.00209 0.00602 0.00995
P9 -0.00137 0.00036 0.00144
P10 0.00002 0.00269 -0.00449
P11 0.00014 0.00174 -0.00721
P12 0.00319 -0.00265 0.00638
O1 -0.00741 0.00337 -0.00164
O2 0.00040 0.00286 0.00401
O3 0.00370 -0.00115 0.00308
O4 -0.01740 0.03365 0.03094
O5 0.00649 0.00253 0.00195
O6 0.00663 0.00242 0.00497
O7 -0.00052 0.00005 0.00337
O8 -0.01269 0.00096 -0.00834
O9 -0.00247 0.00175 0.00697
O10 0.00040 0.00111 0.00083
O11 -0.00074 -0.00022 0.00157
O12 0.28559 -0.12490 -0.56446
O13 -0.00316 -0.00971 0.05167
O14 -0.00104 0.00031 0.00269
O15 0.00325 -0.00061 0.00269
O16 0.00473 -0.00797 -0.00529
O17 0.00068 -0.00055 -0.00149
O18 0.00089 0.00172 0.00106
O19 -0.00088 -0.00170 0.00094
O20 -0.00121 -0.00124 -0.00370
O21 0.00587 -0.00423 0.00512
O22 0.00040 0.00048 -0.00067
O23 -0.00061 -0.00150 0.00104
O24 0.00083 -0.00005 -0.00495
O25 -0.00106 -0.00028 -0.00223
O26 -0.00219 -0.00322 0.00221
O27 0.00186 -0.00041 0.00221
O28 0.00099 0.00184 -0.00142
O29 0.00142 0.00721 0.00197
O30 0.00211 -0.00086 0.00192
O31 -0.00054 -0.00335 0.00257
O32 -0.00234 -0.00016 -0.00196
O33 0.00065 -0.00052 0.00093
O34 -0.00266 -0.00163 0.00322
O35 -0.00066 -0.00036 0.00394
O36 0.00024 -0.00059 -0.00462

O12 moved by -0.00147 -0.00111 -0.01489
K1 0.00015 -0.00010 -0.00258
K2 0.00020 0.00045 0.00378
K3 0.00035 -0.00148 0.00030
K4 0.00092 0.00153 0.00145
Tl1 -0.00149 -0.00030 0.00343
Tl2 0.00173 -0.00001 -0.00500
Tl3 0.00018 -0.00008 -0.00338
Tl4 -0.00045 0.00050 0.00245
Rb1 -0.00252 -0.00142 -0.00452
Rb2 0.00013 0.00009 -0.00032
Rb3 0.00010 -0.00049 0.00177
Rb4 -0.00066 0.00047 -0.00410
P1 -0.00744 0.01229 0.01680
P2 0.00586 0.00187 0.00428
P3 0.00014 0.00137 0.00461
P4 0.27535 -0.10996 -0.51794
P5 0.03236 -0.00845 0.00796
P6 0.00073 -0.00101 -0.00026
P7 0.00141 -0.00083 0.00266
P8 0.00167 -0.00614 -0.00780
P9 -0.00066 -0.00051 0.00123
P10 -0.00324 -0.00134 0.00337
P11 -0.00020 0.00160 0.00735
P12 -0.00037 0.00447 -0.00641
O1 0.00414 -0.00473 0.00133
O2 -0.00086 -0.00311 -0.00151
O3 0.00184 -0.00072 0.00005
O4 0.01987 -0.03169 -0.03149
O5 -0.00559 -0.00051 -0.00072
O6 -0.00255 -0.00181 -0.00376
O7 -0.00025 -0.00025 -0.00293
O8 0.00710 -0.00131 0.00702
O9 0.00088 -0.00228 -0.00355
O10 0.00037 -0.00029 0.00077
O11 -0.00062 0.00189 -0.00510
O12 -0.31419 0.13306 0.59442
O13 0.00018 0.00877 -0.05303
O14 -0.00092 0.00148 0.00024
O15 0.00111 0.00144 -0.00187
O16 -0.00439 0.00765 0.00440
O17 0.00025 0.00072 0.00146
O18 -0.00036 -0.00058 -0.00001
O19 -0.00134 -0.00237 -0.00177
O20 -0.00038 0.00159 0.00251
O21 -0.00477 0.00425 -0.00441
O22 -0.00007 -0.00033 0.00100
O23 -0.00073 0.00047 -0.00339
O24 -0.00177 -0.00026 0.00307
O25 -0.00134 0.00169 -0.00006
O26 0.00005 -0.00320 -0.00394
O27 -0.00230 0.00097 -0.00336
O28 0.00086 0.00028 0.00086
O29 -0.00036 -0.00438 -0.00218
O30 0.00190 0.00089 -0.00171
O31 -0.00061 -0.00215 -0.00239
O32 -0.00125 -0.00098 0.00154
O33 0.00050 -0.00058 -0.00040
O34 0.00175 0.00391 0.00089
O35 -0.00009 0.00056 -0.00397
O36 -0.00026 -0.00059 0.00285

O13 moved by 0.01500 -0.00003 0.00002
K1 0.00104 -0.00051 -0.00004
K2 0.00172 -0.00168 -0.00214
K3 0.00281 0.00097 0.00021
K4 0.00026 -0.00203 -0.00045
Tl1 -0.00887 0.00080 0.00447
Tl2 -0.00323 -0.00737 -0.00215
Tl3 0.00091 0.00134 0.00016
Tl4 -0.00059 0.00092 -0.00027
Rb1 -0.00274 -0.00119 0.00278
Rb2 -0.00027 0.00059 -0.00003
Rb3 -0.00160 0.00109 -0.00181
Rb4 0.00019 0.00124 -0.00279
P1 -0.00117 0.01023 0.01062
P2 -0.00087 -0.00223 -0.00280
P3 0.00058 0.00052 -0.00331
P4 0.09557 -0.01798 0.03832
P5 0.22330 -0.01019 0.06091
P6 -0.00011 -0.00007 -0.00308
P7 0.00099 0.00154 -0.00324
P8 0.01504 0.03118 0.01369
P9 -0.00848 0.00294 0.00193
P10 -0.00181 0.00069 -0.00258
P11 -0.00135 0.00006 -0.00100
P12 -0.00247 0.00586 0.00084
O1 0.00050 -0.00344 -0.00067
O2 -0.00033 0.00096 0.00263
O3 0.00277 -0.00137 0.00287
O4 -0.00743 -0.01888 -0.00056
O5 0.04978 0.01774 0.01693
O6 0.00206 0.00071 0.00185
O7 0.00074 0.00090 0.00110
O8 0.05231 -0.02668 0.04739
O9 -0.00101 -0.00306 -0.00350
O10 0.00070 0.00109 0.00251
O11 -0.00190 0.00052 -0.00038
O12 -0.01765 -0.00177 -0.00240
O13 -0.45033 0.09873 -0.17506
O14 -0.00119 0.00086 0.00241
O15 0.00279 -0.00006 0.00142
O16 0.03863 -0.03875 -0.01909
O17 0.00330 0.00043 -0.00070
O18 -0.00023 0.00029 0.00131
O19 -0.00083 -0.00245 0.00018
O20 -0.00806 -0.00358 -0.00288
O21 0.01972 -0.01363 0.02284
O22 -0.00067 0.00050 0.00193
O23 -0.00097 -0.00139 -0.00018
O24 0.00083 -0.00545 -0.00700
O25 0.00189 -0.00531 0.00003
O26 -0.00108 -0.00247 0.00000
O27 0.00040 0.00027 0.00043
O28 0.00253 -0.00128 -0.00217
O29 -0.00056 -0.00203 -0.00196
O30 0.00228 -0.00011 0.00072
O31 -0.00077 -0.00287 0.00091
O32 -0.00028 -0.00105 -0.00119
O33 0.00206 -0.00126 0.00020
O34 -0.00086 0.00074 0.00305
O35 0.00099 -0.00056 -0.00011
O36 0.00104 -0.00299 -0.00111

O13 moved by -0.01500 0.00003 -0.00002
K1 -0.00027 0.00151 0.00055
K2 -0.00174 0.00178 0.00216
K3 -0.00162 -0.00154 -0.00135
K4 0.00036 0.00310 0.00054
Tl1 0.01002 -0.00062 -0.00433
Tl2 0.00269 0.00601 0.00229
Tl3 -0.00099 -0.00302 0.00038
Tl4 0.00000 -0.00055 -0.00054
Rb1 0.00333 0.00033 -0.00188
Rb2 0.00065 -0.00031 0.00042
Rb3 0.00138 -0.00125 0.00188
Rb4 -0.00007 -0.00067 0.00199
P1 0.00346 -0.01003 -0.01208
P2 -0.00084 0.00015 0.00326
P3 -0.00031 0.00086 0.00131
P4 -0.09122 0.01789 -0.03299
P5 -0.25218 0.01509 -0.07164
P6 -0.00177 -0.00155 0.00169
P7 0.00121 -0.00020 0.00067
P8 -0.01160 -0.03196 -0.01180
P9 0.00657 -0.00319 0.00074
P10 -0.00141 0.00065 0.00150
P11 0.00130 0.00330 0.00125
P12 0.00539 -0.00413 -0.00085
O1 -0.00394 0.00214 0.00037
O2 -0.00015 -0.00124 -0.00016
O3 0.00276 -0.00049 0.00023
O4 0.00918 0.02248 0.00043
O5 -0.05064 -0.01677 -0.01635
O6 0.00195 -0.00013 -0.00072
O7 -0.00151 -0.00111 -0.00072
O8 -0.05615 0.02562 -0.04797
O9 -0.00066 0.00256 0.00705
O10 0.00005 -0.00028 -0.00089
O11 0.00054 0.00117 -0.00319
O12 0.01775 0.00012 -0.00290
O13 0.47549 -0.10338 0.18550
O14 -0.00077 0.00096 0.00051
O15 0.00156 0.00090 -0.00063
O16 -0.03993 0.03983 0.01900
O17 -0.00241 -0.00023 0.00068
O18 0.00076 0.00083 -0.00028
O19 -0.00139 -0.00162 -0.00103
O20 0.00664 0.00395 0.00168
O21 -0.01919 0.01429 -0.02322
O22 0.00100 -0.00034 -0.00160
O23 -0.00037 0.00039 -0.00219
O24 -0.00176 0.00526 0.00527
O25 -0.00434 0.00686 -0.00234
O26 -0.00104 -0.00396 -0.00179
O27 -0.00088 0.00030 -0.00162
O28 -0.00071 0.00347 0.00164
O29 0.00165 0.00502 0.00186
O30 0.00172 0.00015 -0.00053
O31 -0.00038 -0.00263 -0.00076
O32 -0.00334 -0.00009 0.00077
O33 -0.00093 0.00019 0.00031
O34 -0.00002 0.00158 0.00105
O35 -0.00175 0.00075 0.00001
O36 -0.00110 0.00184 -0.00065

O13 moved by 0.00074 0.01498 0.00001
K1 -0.00009 0.00159 0.00021
K2 -0.00067 0.00225 0.00054
K3 -0.00054 -0.00503 0.00108
K4 -0.00034 -0.00074 -0.00103
Tl1 -0.00102 0.00480 -0.00121
Tl2 -0.00071 0.00109 -0.00174
Tl3 -0.00097 -0.00543 0.00138
Tl4 0.00017 -0.00100 -0.00122
Rb1 0.00011 0.00081 0.00113
Rb2 0.00038 -0.00066 0.00027
Rb3 0.00081 -0.00114 0.00145
Rb4 0.00031 -0.00006 0.00110
P1 0.01141 -0.01461 -0.02264
P2 -0.00032 0.00019 0.00068
P3 -0.00005 -0.00004 0.00112
P4 -0.02572 0.12155 -0.08925
P5 0.01323 0.07157 -0.01016
P6 -0.00120 -0.00204 0.00038
P7 0.00110 -0.00074 -0.00070
P8 0.00527 -0.01484 -0.00502
P9 0.00334 -0.00649 0.00090
P10 -0.00147 0.00091 0.00083
P11 0.00056 0.00385 0.00024
P12 0.00405 -0.00572 0.00162
O1 -0.00697 0.00293 -0.00051
O2 -0.00023 -0.00079 0.00039
O3 0.00268 -0.00046 0.00067
O4 -0.01332 0.05572 -0.01371
O5 0.03050 -0.00580 0.01321
O6 0.00166 -0.00029 0.00008
O7 -0.00104 -0.00136 -0.00040
O8 -0.01253 -0.00702 -0.00886
O9 -0.00405 0.00467 0.00918
O10 0.00038 -0.00050 0.00076
O11 0.00037 0.00068 -0.00274
O12 -0.00241 -0.01066 -0.01056
O13 0.07294 -0.23633 0.14500
O14 -0.00095 0.00168 0.00140
O15 0.00177 0.00080 -0.00017
O16 -0.03090 0.01016 0.00987
O17 0.00013 0.00160 -0.00006
O18 0.00048 0.00095 0.00004
O19 -0.00123 -0.00116 -0.00086
O20 -0.00378 0.01198 0.00577
O21 -0.03078 0.00341 -0.02783
O22 0.00014 0.00068 -0.00053
O23 -0.00056 0.00072 -0.00157
O24 -0.00261 0.00235 0.00287
O25 -0.00460 0.00469 -0.00273
O26 -0.00101 -0.00404 -0.00152
O27 -0.00035 -0.00022 -0.00051
O28 -0.00004 0.00529 0.00149
O29 0.00162 0.00785 0.00308
O30 0.00172 0.00001 -0.00010
O31 -0.00032 -0.00229 -0.00010
O32 -0.00243 0.00087 -0.00052
O33 -0.00015 0.00171 -0.00029
O34 -0.00027 0.00141 0.00137
O35 -0.00039 -0.00074 0.00018
O36 -0.00109 0.00144 -0.00179

O13 moved by -0.00074 -0.01498 -0.00001
K1 0.00089 -0.00063 0.00027
K2 0.00069 -0.00220 -0.00059
K3 0.00178 0.00449 -0.00219
K4 0.00097 0.00173 0.00112
Tl1 0.00178 -0.00459 0.00141
Tl2 0.00009 -0.00248 0.00191
Tl3 0.00092 0.00384 -0.00089
Tl4 -0.00078 0.00139 0.00042
Rb1 0.00051 -0.00171 -0.00014
Rb2 0.00000 0.00096 0.00010
Rb3 -0.00107 0.00102 -0.00144
Rb4 -0.00022 0.00065 -0.00196
P1 -0.00944 0.01516 0.02208
P2 -0.00143 -0.00228 -0.00028
P3 0.00032 0.00144 -0.00320
P4 0.03264 -0.12166 0.09871
P5 -0.01391 -0.07032 0.01114
P6 -0.00067 0.00045 -0.00184
P7 0.00109 0.00210 -0.00192
P8 -0.00129 0.01495 0.00731
P9 -0.00540 0.00638 0.00181
P10 -0.00175 0.00040 -0.00199
P11 -0.00063 -0.00054 -0.00009
P12 -0.00126 0.00759 -0.00163
O1 0.00373 -0.00432 0.00018
O2 -0.00024 0.00053 0.00211
O3 0.00286 -0.00142 0.00248
O4 0.01576 -0.05538 0.01432
O5 -0.02971 0.00791 -0.01210
O6 0.00238 0.00088 0.00109
O7 0.00029 0.00117 0.00083
O8 0.00770 0.00672 0.00715
O9 0.00249 -0.00529 -0.00594
O10 0.00038 0.00132 0.00088
O11 -0.00174 0.00098 -0.00079
O12 0.00245 0.00893 0.00616
O13 -0.08139 0.23853 -0.15212
O14 -0.00102 0.00013 0.00154
O15 0.00260 0.00003 0.00100
O16 0.03101 -0.01084 -0.01077
O17 0.00082 -0.00144 0.00002
O18 0.00004 0.00017 0.00103
O19 -0.00099 -0.00293 0.00003
O20 0.00203 -0.01137 -0.00686
O21 0.03169 -0.00351 0.02809
O22 0.00018 -0.00053 0.00090
O23 -0.00079 -0.00175 -0.00078
O24 0.00166 -0.00270 -0.00477
O25 0.00219 -0.00331 0.00043
O26 -0.00112 -0.00235 -0.00020
O27 -0.00010 0.00078 -0.00064
O28 0.00191 -0.00320 -0.00207
O29 -0.00058 -0.00506 -0.00334
O30 0.00228 0.00003 0.00032
O31 -0.00083 -0.00320 0.00027
O32 -0.00115 -0.00201 0.00009
O33 0.00131 -0.00282 0.00079
O34 -0.00064 0.00090 0.00278
O35 -0.00035 0.00096 -0.00022
O36 0.00110 -0.00264 0.00003

O13 moved by 0.00147 0.00111 0.01489
K1 0.00185 -0.00246 -0.00315
K2 0.00083 -0.00270 -0.00537
K3 0.00252 0.00415 0.00021
K4 0.00019 -0.00176 0.00025
Tl1 -0.00359 -0.00118 0.00513
Tl2 -0.00275 -0.00627 -0.00002
Tl3 0.00048 0.00092 0.00061
Tl4 -0.00033 0.00018 -0.00152
Rb1 0.00102 0.00044 0.00281
Rb2 0.00000 0.00042 -0.00067
Rb3 -0.00169 0.00209 -0.00274
Rb4 -0.00128 0.00260 -0.00403
P1 -0.00244 0.00343 0.02447
P2 -0.00262 -0.00328 -0.00605
P3 0.00026 0.00160 -0.00778
P4 0.05788 -0.08084 0.20859
P5 0.06001 -0.00669 0.10092
P6 -0.00088 0.00036 -0.00513
P7 0.00065 0.00166 -0.00496
P8 0.00587 0.00529 0.01038
P9 -0.00342 0.00338 0.00520
P10 -0.00100 0.00052 -0.00580
P11 -0.00145 -0.00075 -0.00579
P12 -0.00077 0.00443 0.00329
O1 -0.00058 -0.00191 -0.00376
O2 -0.00028 0.00217 0.00462
O3 0.00369 -0.00201 0.00453
O4 0.00333 -0.02088 -0.01486
O5 0.03222 0.01254 -0.00854
O6 0.00332 0.00137 0.00369
O7 0.00075 0.00141 0.00310
O8 0.03134 -0.01610 0.01132
O9 -0.00314 0.01090 -0.00332
O10 0.00001 0.00136 0.00370
O11 -0.00193 -0.00056 0.00183
O12 0.00254 -0.02628 0.05206
O13 -0.21907 0.15395 -0.37861
O14 -0.00115 0.00087 0.00326
O15 0.00323 -0.00035 0.00278
O16 -0.00840 -0.00098 -0.01730
O17 0.00096 -0.00114 -0.00268
O18 0.00017 0.00056 0.00228
O19 -0.00075 -0.00277 0.00128
O20 -0.00479 0.00217 -0.00359
O21 0.04813 -0.02594 0.03122
O22 -0.00064 0.00046 0.00261
O23 -0.00084 -0.00197 0.00049
O24 0.00062 -0.00108 -0.00387
O25 -0.00111 -0.00050 -0.00411
O26 -0.00160 -0.00152 0.00236
O27 0.00131 0.00001 0.00225
O28 0.00179 -0.00127 -0.00306
O29 0.00046 -0.00058 -0.00490
O30 0.00213 -0.00023 0.00201
O31 -0.00063 -0.00276 0.00194
O32 -0.00116 -0.00106 -0.00179
O33 0.00125 -0.00122 -0.00099
O34 -0.00190 0.00006 0.00471
O35 0.00015 0.00062 0.00273
O36 0.00124 -0.00288 -0.00224

O13 moved by -0.00147 -0.00111 -0.01489
K1 -0.00103 0.00337 0.00360
K2 -0.00080 0.00277 0.00536
K3 -0.00129 -0.00469 -0.00136
K4 0.00043 0.00275 -0.00017
Tl1 0.00444 0.00136 -0.00494
Tl2 0.00211 0.00481 0.00021
Tl3 -0.00054 -0.00251 -0.00006
Tl4 -0.00028 0.00020 0.00069
Rb1 -0.00038 -0.00132 -0.00179
Rb2 0.00037 -0.00012 0.00106
Rb3 0.00144 -0.00222 0.00275
Rb4 0.00135 -0.00196 0.00315
P1 0.00455 -0.00295 -0.02538
P2 0.00083 0.00116 0.00643
P3 0.00001 -0.00022 0.00568
P4 -0.04711 0.07087 -0.19185
P5 -0.06714 0.00863 -0.10110
P6 -0.00099 -0.00195 0.00369
P7 0.00154 -0.00029 0.00231
P8 -0.00198 -0.00506 -0.00806
P9 0.00133 -0.00347 -0.00252
P10 -0.00221 0.00082 0.00462
P11 0.00138 0.00408 0.00590
P12 0.00358 -0.00255 -0.00327
O1 -0.00273 0.00054 0.00344
O2 -0.00019 -0.00242 -0.00211
O3 0.00186 0.00013 -0.00138
O4 -0.00135 0.02347 0.01440
O5 -0.03123 -0.01055 0.01017
O6 0.00074 -0.00076 -0.00250
O7 -0.00151 -0.00160 -0.00266
O8 -0.03535 0.01529 -0.01290
O9 0.00158 -0.01149 0.00670
O10 0.00075 -0.00052 -0.00206
O11 0.00056 0.00222 -0.00534
O12 -0.00268 0.02340 -0.05411
O13 0.21274 -0.14375 0.36443
O14 -0.00081 0.00093 -0.00031
O15 0.00115 0.00118 -0.00194
O16 0.00922 0.00025 0.01606
O17 -0.00002 0.00129 0.00264
O18 0.00035 0.00056 -0.00123
O19 -0.00147 -0.00131 -0.00211
O20 0.00314 -0.00187 0.00230
O21 -0.04806 0.02684 -0.03134
O22 0.00096 -0.00030 -0.00226
O23 -0.00051 0.00093 -0.00282
O24 -0.00152 0.00072 0.00190
O25 -0.00126 0.00185 0.00184
O26 -0.00054 -0.00488 -0.00407
O27 -0.00175 0.00055 -0.00339
O28 0.00008 0.00336 0.00247
O29 0.00060 0.00342 0.00470
O30 0.00187 0.00025 -0.00177
O31 -0.00052 -0.00275 -0.00175
O32 -0.00243 -0.00009 0.00135
O33 -0.00009 0.00011 0.00152
O34 0.00098 0.00222 -0.00056
O35 -0.00089 -0.00042 -0.00274
O36 -0.00126 0.00167 0.00045

O14 moved by 0.01500 -0.00003 0.00002
K1 0.00108 -0.00056 -0.00043
K2 0.00032 0.00026 -0.00015
K3 0.00115 -0.00088 -0.00058
K4 0.00020 0.00100 0.00077
Tl1 0.00007 0.00048 0.00017
Tl2 -0.00089 0.00024 0.00119
Tl3 0.00150 -0.00145 0.00060
Tl4 -0.00351 -0.00133 -0.00148
Rb1 -0.00003 -0.00025 0.00009
Rb2 -0.00511 0.00112 0.00066
Rb3 -0.00087 -0.00108 0.00150
Rb4 0.00097 0.00000 -0.00043
P1 0.00150 0.00083 -0.00019
P2 -0.00250 0.00139 0.00010
P3 -0.00216 0.00889 -0.00242
P4 0.00252 0.00092 0.00182
P5 -0.00107 0.00054 0.00033
P6 0.08709 0.05304 0.00825
P7 0.09851 -0.03206 -0.07114
P8 0.00247 -0.00018 0.00065
P9 -0.00164 -0.00051 0.00197
P10 -0.01024 0.01410 -0.01847
P11 -0.00216 0.00418 0.00190
P12 0.00073 0.00101 0.00098
O1 -0.00183 -0.00066 -0.00058
O2 0.00059 -0.00249 -0.00001
O3 -0.00477 -0.01702 0.00527
O4 0.00088 0.00114 -0.00026
O5 0.00046 0.00089 0.00058
O6 0.00229 -0.00009 0.00058
O7 -0.00025 -0.00039 -0.00039
O8 -0.00294 -0.00059 -0.00122
O9 -0.00094 -0.00039 0.00174
O10 0.00128 -0.00011 0.00081
O11 -0.00068 -0.00096 -0.00027
O12 -0.00046 -0.00082 -0.00224
O13 -0.00187 -0.00069 0.00014
O14 -0.19739 0.00632 0.08366
O15 0.04008 -0.03283 -0.01164
O16 0.00011 -0.00011 -0.00040
O17 0.00071 0.00039 -0.00046
O18 0.01086 0.03809 0.01583
O19 0.00483 -0.00888 0.00367
O20 -0.00114 0.00018 -0.00068
O21 0.00036 0.00009 0.00034
O22 -0.00772 -0.02285 -0.02034
O23 -0.01123 -0.00479 -0.00992
O24 -0.00003 -0.00006 -0.00025
O25 -0.00113 0.00074 -0.00116
O26 -0.00034 -0.00769 -0.00110
O27 0.00125 -0.00080 -0.00004
O28 0.00111 0.00091 -0.00073
O29 0.00024 0.00110 -0.00049
O30 0.00842 -0.00055 0.00288
O31 -0.01065 0.00772 0.00739
O32 -0.00157 -0.00045 -0.00047
O33 0.00102 -0.00037 -0.00006
O34 0.00171 -0.00227 0.00684
O35 0.00037 -0.00079 -0.00107
O36 0.00044 -0.00064 -0.00168

O14 moved by -0.01500 0.00003 -0.00002
K1 -0.00030 0.00149 0.00089
K2 -0.00030 -0.00020 0.00013
K3 0.00009 0.00033 -0.00054
K4 0.00042 0.00002 -0.00068
Tl1 0.00079 -0.00030 0.00000
Tl2 0.00029 -0.00164 -0.00103
Tl3 -0.00157 -0.00015 -0.00009
Tl4 0.00292 0.00170 0.00063
Rb1 0.00066 -0.00064 0.00090
Rb2 0.00548 -0.00081 -0.00026
Rb3 0.00062 0.00095 -0.00148
Rb4 -0.00088 0.00062 -0.00042
P1 0.00059 -0.00036 -0.00080
P2 0.00076 -0.00353 0.00032
P3 0.00271 -0.00741 0.00043
P4 0.00110 0.00078 0.00132
P5 -0.00160 0.00043 0.00015
P6 -0.08720 -0.05376 -0.00954
P7 -0.09524 0.03530 0.07070
P8 0.00134 0.00002 0.00153
P9 -0.00039 0.00037 0.00072
P10 0.00701 -0.01286 0.01757
P11 0.00212 -0.00091 -0.00176
P12 0.00211 0.00082 -0.00097
O1 -0.00150 -0.00070 0.00026
O2 -0.00109 0.00224 0.00250
O3 0.01006 0.01534 -0.00213
O4 0.00118 0.00156 0.00010
O5 0.00052 0.00117 0.00062
O6 0.00175 0.00070 0.00059
O7 -0.00050 0.00021 0.00082
O8 -0.00232 0.00024 -0.00071
O9 -0.00067 -0.00013 0.00169
O10 -0.00053 0.00094 0.00082
O11 -0.00074 0.00262 -0.00328
O12 0.00061 -0.00113 -0.00221
O13 -0.00145 -0.00078 0.00045
O14 0.19442 -0.00765 -0.08337
O15 -0.03721 0.03475 0.01302
O16 0.00026 -0.00023 -0.00058
O17 0.00021 -0.00022 0.00043
O18 -0.01081 -0.03782 -0.01512
O19 -0.00694 0.00460 -0.00441
O20 -0.00046 0.00019 -0.00053
O21 0.00082 -0.00012 0.00041
O22 0.00799 0.02292 0.02042
O23 0.01004 0.00362 0.00764
O24 -0.00090 -0.00025 -0.00163
O25 -0.00128 0.00067 -0.00114
O26 -0.00178 0.00136 -0.00064
O27 -0.00171 0.00138 -0.00113
O28 0.00074 0.00120 0.00016
O29 0.00082 0.00177 0.00031
O30 -0.00445 0.00060 -0.00270
O31 0.00953 -0.01297 -0.00715
O32 -0.00202 -0.00070 0.00003
O33 0.00014 -0.00073 0.00058
O34 -0.00264 0.00462 -0.00278
O35 -0.00111 0.00102 0.00104
O36 -0.00046 -0.00056 -0.00011

O14 moved by 0.00074 0.01498 0.00001
K1 -0.00052 -0.00494 -0.00050
K2 -0.00100 -0.00690 -0.00045
K3 -0.00004 0.00186 -0.00092
K4 0.00124 0.00012 -0.00380
Tl1 0.00101 -0.00228 -0.00013
Tl2 0.00109 -0.00434 -0.00404
Tl3 -0.00182 0.00430 -0.00363
Tl4 -0.00524 0.00371 -0.00452
Rb1 0.00051 -0.00150 0.00141
Rb2 0.00027 0.00484 -0.00018
Rb3 -0.00096 0.00204 0.00379
Rb4 -0.00064 0.00166 0.00358
P1 0.00087 0.00108 -0.00544
P2 0.00021 -0.01440 0.00159
P3 0.03725 -0.00046 0.01268
P4 -0.00008 -0.00115 0.00213
P5 -0.00124 -0.00238 -0.00090
P6 0.04786 0.21745 0.05665
P7 -0.01095 0.11810 0.05708
P8 0.00155 -0.00094 -0.00394
P9 -0.00076 0.00372 -0.00246
P10 0.00825 -0.01192 0.01740
P11 0.00459 -0.01039 -0.00044
P12 0.00122 0.00289 -0.00211
O1 -0.00055 -0.00143 0.00167
O2 -0.00460 0.00707 0.00298
O3 -0.02136 0.05392 -0.01871
O4 0.00101 0.00229 0.00171
O5 0.00050 0.00265 0.00116
O6 0.00195 0.00646 0.00024
O7 0.00015 0.00535 -0.00091
O8 -0.00159 0.00206 -0.00068
O9 0.00000 0.00027 0.00497
O10 0.00008 0.00367 0.00044
O11 -0.00623 0.00434 -0.00894
O12 0.00006 0.00086 -0.00295
O13 -0.00172 0.00004 0.00020
O14 0.00023 -0.49287 -0.20534
O15 -0.03453 0.01058 0.00426
O16 0.00000 0.00163 0.00101
O17 -0.00027 -0.00151 0.00187
O18 0.02514 0.02657 0.01226
O19 -0.00845 -0.00774 -0.00440
O20 -0.00025 0.00009 0.00101
O21 0.00062 0.00102 0.00026
O22 -0.00662 0.02974 0.03332
O23 -0.00554 -0.01933 0.00320
O24 -0.00081 0.00018 0.00182
O25 0.00005 -0.00064 0.00136
O26 -0.00344 0.00399 -0.00016
O27 -0.00334 0.00526 -0.00360
O28 0.00075 -0.00015 0.00079
O29 0.00032 0.00080 0.00278
O30 -0.00139 0.00062 -0.00323
O31 -0.00521 0.05441 0.05091
O32 -0.00117 -0.00137 0.00076
O33 0.00056 -0.00391 0.00340
O34 -0.00446 0.00234 -0.00590
O35 -0.00216 0.00519 0.00018
O36 -0.00039 -0.00260 -0.00057

O14 moved by -0.00074 -0.01498 -0.00001
K1 0.00134 0.00596 0.00099
K2 0.00102 0.00703 0.00042
K3 0.00130 -0.00247 -0.00018
K4 -0.00063 0.00094 0.00395
Tl1 -0.00016 0.00250 0.00030
Tl2 -0.00173 0.00302 0.00429
Tl3 0.00178 -0.00599 0.00422
Tl4 0.00464 -0.00332 0.00373
Rb1 0.00011 0.00063 -0.00044
Rb2 0.00011 -0.00461 0.00056
Rb3 0.00072 -0.00223 -0.00383
Rb4 0.00083 -0.00075 -0.00462
P1 0.00123 -0.00059 0.00451
P2 -0.00201 0.01247 -0.00119
P3 -0.03773 0.00172 -0.01502
P4 0.00372 0.00289 0.00101
P5 -0.00142 0.00338 0.00140
P6 -0.05582 -0.24531 -0.06878
P7 0.00989 -0.11337 -0.05345
P8 0.00227 0.00078 0.00619
P9 -0.00128 -0.00393 0.00524
P10 -0.01157 0.01346 -0.01887
P11 -0.00470 0.01387 0.00060
P12 0.00162 -0.00108 0.00215
O1 -0.00279 0.00008 -0.00201
O2 0.00423 -0.00742 -0.00051
O3 0.02758 -0.05820 0.02284
O4 0.00106 0.00039 -0.00190
O5 0.00047 -0.00062 0.00004
O6 0.00210 -0.00592 0.00092
O7 -0.00092 -0.00560 0.00135
O8 -0.00368 -0.00244 -0.00126
O9 -0.00161 -0.00082 -0.00157
O10 0.00069 -0.00288 0.00119
O11 0.00498 -0.00271 0.00556
O12 0.00009 -0.00283 -0.00150
O13 -0.00160 -0.00152 0.00038
O14 0.00698 0.52038 0.21330
O15 0.03904 -0.01028 -0.00322
O16 0.00038 -0.00200 -0.00200
O17 0.00120 0.00171 -0.00194
O18 -0.02573 -0.02610 -0.01159
O19 0.00631 0.00386 0.00360
O20 -0.00136 0.00029 -0.00225
O21 0.00055 -0.00105 0.00050
O22 0.00742 -0.03066 -0.03449
O23 0.00448 0.01810 -0.00640
O24 -0.00011 -0.00049 -0.00373
O25 -0.00247 0.00209 -0.00370
O26 0.00132 -0.01052 -0.00158
O27 0.00294 -0.00476 0.00248
O28 0.00111 0.00227 -0.00139
O29 0.00073 0.00206 -0.00302
O30 0.00545 -0.00061 0.00351
O31 0.00412 -0.05819 -0.04932
O32 -0.00243 0.00023 -0.00121
O33 0.00061 0.00286 -0.00294
O34 0.00355 -0.00007 0.01010
O35 0.00143 -0.00507 -0.00021
O36 0.00038 0.00142 -0.00121

O14 moved by 0.00147 0.00111 0.01489
K1 -0.00049 -0.00298 0.00048
K2 -0.00058 -0.00350 -0.00026
K3 -0.00144 0.00269 -0.00398
K4 0.00177 -0.00196 -0.00437
Tl1 0.00065 -0.00088 -0.00123
Tl2 0.00145 -0.00440 -0.00463
Tl3 -0.00244 0.00214 -0.00719
Tl4 -0.00445 0.00067 -0.00120
Rb1 0.00041 -0.00060 0.00022
Rb2 0.00216 0.00182 0.00041
Rb3 0.00135 0.00329 0.00304
Rb4 -0.00062 0.00007 0.00427
P1 -0.00002 -0.00042 -0.00633
P2 0.00040 -0.00600 0.00457
P3 0.00580 0.00303 0.00714
P4 0.00004 -0.00022 -0.00120
P5 -0.00186 -0.00084 -0.00361
P6 0.01503 0.05836 0.09519
P7 -0.04906 0.08070 0.19434
P8 0.00036 -0.00052 -0.00522
P9 -0.00008 0.00302 -0.00577
P10 0.00092 -0.00469 0.02376
P11 0.00264 -0.00442 0.00305
P12 0.00185 0.00104 -0.00581
O1 -0.00012 -0.00135 0.00285
O2 -0.00061 0.00094 -0.00161
O3 -0.00069 -0.00995 -0.01356
O4 0.00101 0.00274 0.00271
O5 0.00072 0.00213 0.00197
O6 0.00159 0.00231 -0.00158
O7 -0.00025 0.00237 -0.00145
O8 -0.00170 0.00168 0.00061
O9 -0.00014 -0.00009 0.00479
O10 0.00048 0.00159 -0.00100
O11 -0.00155 0.00136 -0.00418
O12 0.00007 -0.00023 -0.00109
O13 -0.00074 -0.00079 0.00198
O14 0.06796 -0.25105 -0.36047
O15 -0.01763 0.01062 -0.01489
O16 0.00016 0.00150 0.00191
O17 -0.00007 -0.00157 0.00311
O18 0.01885 0.02546 -0.00767
O19 -0.00061 -0.00717 -0.00343
O20 0.00031 0.00080 0.00194
O21 0.00045 -0.00049 0.00190
O22 -0.00950 0.05246 0.03367
O23 -0.02387 0.01048 0.05235
O24 -0.00107 0.00028 0.00190
O25 0.00010 -0.00081 0.00242
O26 -0.00254 -0.00088 -0.00385
O27 -0.00228 0.00285 -0.00353
O28 0.00040 0.00168 0.00279
O29 0.00108 0.00177 0.00434
O30 -0.00017 0.00035 -0.00564
O31 -0.00473 0.03150 0.01332
O32 -0.00131 -0.00100 0.00216
O33 -0.00096 -0.00337 0.00462
O34 0.00639 -0.00400 -0.00373
O35 -0.00147 0.00395 -0.00118
O36 -0.00131 -0.00149 0.00184

O14 moved by -0.00147 -0.00111 -0.01489
K1 0.00129 0.00390 -0.00002
K2 0.00058 0.00351 0.00025
K3 0.00263 -0.00320 0.00283
K4 -0.00113 0.00295 0.00442
Tl1 0.00021 0.00106 0.00141
Tl2 -0.00206 0.00302 0.00479
Tl3 0.00238 -0.00374 0.00771
Tl4 0.00378 -0.00027 0.00041
Rb1 0.00022 -0.00029 0.00075
Rb2 -0.00179 -0.00151 -0.00005
Rb3 -0.00158 -0.00338 -0.00296
Rb4 0.00072 0.00058 -0.00509
P1 0.00210 0.00085 0.00532
P2 -0.00214 0.00381 -0.00417
P3 -0.00512 -0.00171 -0.00906
P4 0.00358 0.00190 0.00431
P5 -0.00080 0.00181 0.00408
P6 -0.01742 -0.06419 -0.09717
P7 0.04336 -0.06870 -0.18409
P8 0.00346 0.00038 0.00734
P9 -0.00194 -0.00313 0.00842
P10 -0.00410 0.00601 -0.02485
P11 -0.00267 0.00767 -0.00287
P12 0.00099 0.00078 0.00578
O1 -0.00320 0.00000 -0.00315
O2 0.00009 -0.00113 0.00414
O3 0.00601 0.00862 0.01644
O4 0.00106 -0.00002 -0.00285
O5 0.00025 -0.00007 -0.00076
O6 0.00245 -0.00167 0.00275
O7 -0.00050 -0.00253 0.00186
O8 -0.00355 -0.00202 -0.00253
O9 -0.00145 -0.00042 -0.00136
O10 0.00027 -0.00075 0.00264
O11 0.00012 0.00035 0.00054
O12 0.00008 -0.00172 -0.00334
O13 -0.00257 -0.00068 -0.00138
O14 -0.06075 0.24581 0.34931
O15 0.02186 -0.00984 0.01540
O16 0.00022 -0.00184 -0.00287
O17 0.00099 0.00172 -0.00313
O18 -0.01841 -0.02432 0.00914
O19 -0.00169 0.00305 0.00253
O20 -0.00191 -0.00044 -0.00314
O21 0.00073 0.00045 -0.00115
O22 0.01036 -0.05363 -0.03416
O23 0.02155 -0.01144 -0.05234
O24 0.00014 -0.00058 -0.00374
O25 -0.00251 0.00221 -0.00468
O26 0.00039 -0.00549 0.00212
O27 0.00180 -0.00225 0.00234
O28 0.00145 0.00044 -0.00334
O29 0.00000 0.00112 -0.00449
O30 0.00414 -0.00032 0.00583
O31 0.00359 -0.03574 -0.01279
O32 -0.00228 -0.00014 -0.00258
O33 0.00209 0.00225 -0.00408
O34 -0.00733 0.00635 0.00783
O35 0.00072 -0.00372 0.00112
O36 0.00129 0.00029 -0.00359

O15 moved by 0.01500 -0.00003 0.00002
K1 0.00119 0.00218 0.00004
K2 -0.00003 -0.00237 -0.00045
K3 -0.00088 0.00104 -0.00268
K4 0.00216 -0.00131 -0.00202
Tl1 0.00005 0.00092 0.00029
Tl2 -0.00085 0.00029 0.00008
Tl3 0.00100 -0.00255 -0.00015
Tl4 -0.01073 0.00040 0.00469
Rb1 0.00032 0.00054 -0.00205
Rb2 -0.00199 -0.00416 -0.00172
Rb3 0.00231 0.00117 0.00082
Rb4 -0.00302 -0.00051 0.00193
P1 -0.00020 -0.00122 -0.00138
P2 -0.00480 0.00486 0.00064
P3 -0.00727 0.00395 -0.00075
P4 0.00195 0.00083 -0.00055
P5 -0.00150 0.00145 -0.00160
P6 0.01105 0.03084 0.01180
P7 0.25413 -0.01433 0.06176
P8 0.00199 0.00074 -0.00048
P9 -0.00041 -0.00040 -0.00061
P10 0.09282 -0.01393 0.02941
P11 -0.00276 0.01287 0.01224
P12 0.00159 -0.00033 -0.00287
O1 -0.00109 -0.00066 0.00079
O2 0.00129 -0.00308 -0.00047
O3 0.00599 -0.00677 0.00291
O4 0.00100 0.00212 0.00075
O5 0.00028 0.00086 0.00136
O6 0.00358 -0.00058 -0.00020
O7 -0.00154 -0.00403 -0.00205
O8 -0.00251 -0.00053 -0.00042
O9 0.00044 -0.00090 0.00160
O10 0.00182 -0.00213 0.00089
O11 0.00077 -0.00003 -0.00165
O12 -0.00057 -0.00145 -0.00103
O13 -0.00104 -0.00119 0.00134
O14 0.03847 -0.03854 -0.01991
O15 -0.48202 0.10026 -0.16774
O16 0.00013 -0.00043 0.00021
O17 0.00063 -0.00023 0.00052
O18 -0.00674 -0.00237 -0.00136
O19 0.00209 -0.00170 -0.00080
O20 -0.00083 0.00025 0.00013
O21 0.00029 -0.00092 0.00131
O22 0.00102 -0.00543 -0.00640
O23 0.02115 -0.01479 0.02197
O24 -0.00081 -0.00006 -0.00009
O25 -0.00123 0.00035 -0.00011
O26 -0.00906 -0.02433 -0.00161
O27 0.00228 -0.00304 -0.00085
O28 0.00077 0.00215 0.00097
O29 0.00165 0.00234 0.00085
O30 0.05575 -0.02873 0.04443
O31 0.05269 0.01641 0.01477
O32 -0.00196 -0.00010 0.00098
O33 -0.00052 -0.00080 0.00150
O34 -0.01842 -0.00056 0.00539
O35 -0.00026 -0.00257 -0.00526
O36 0.00040 0.00021 0.00089

O15 moved by -0.01500 0.00003 -0.00002
K1 -0.00037 -0.00118 0.00042
K2 0.00005 0.00239 0.00042
K3 0.00209 -0.00156 0.00150
K4 -0.00150 0.00229 0.00208
Tl1 0.00079 -0.00071 -0.00012
Tl2 0.00024 -0.00166 0.00009
Tl3 -0.00101 0.00086 0.00063
Tl4 0.00984 -0.00001 -0.00548
Rb1 0.00027 -0.00140 0.00297
Rb2 0.00232 0.00443 0.00213
Rb3 -0.00252 -0.00127 -0.00078
Rb4 0.00313 0.00109 -0.00271
P1 0.00227 0.00165 0.00032
P2 0.00296 -0.00685 -0.00022
P3 0.00742 -0.00245 -0.00130
P4 0.00169 0.00087 0.00362
P5 -0.00116 -0.00046 0.00204
P6 -0.01260 -0.03182 -0.01294
P7 -0.22471 0.01167 -0.05426
P8 0.00180 -0.00087 0.00262
P9 -0.00161 0.00026 0.00324
P10 -0.09699 0.01729 -0.03306
P11 0.00250 -0.00927 -0.01161
P12 0.00121 0.00213 0.00282
O1 -0.00222 -0.00070 -0.00107
O2 -0.00174 0.00275 0.00292
O3 -0.00042 0.00476 0.00024
O4 0.00106 0.00061 -0.00086
O5 0.00068 0.00118 -0.00014
O6 0.00049 0.00117 0.00135
O7 0.00076 0.00372 0.00238
O8 -0.00275 0.00017 -0.00149
O9 -0.00203 0.00039 0.00186
O10 -0.00101 0.00291 0.00074
O11 -0.00212 0.00167 -0.00188
O12 0.00069 -0.00051 -0.00339
O13 -0.00227 -0.00029 -0.00071
O14 -0.03883 0.03894 0.02188
O15 0.45699 -0.09651 0.16025
O16 0.00025 0.00008 -0.00117
O17 0.00030 0.00040 -0.00054
O18 0.00710 0.00348 0.00239
O19 -0.00428 -0.00241 -0.00003
O20 -0.00076 0.00013 -0.00132
O21 0.00088 0.00086 -0.00053
O22 -0.00070 0.00547 0.00660
O23 -0.02172 0.01306 -0.02316
O24 -0.00012 -0.00024 -0.00177
O25 -0.00117 0.00105 -0.00216
O26 0.00723 0.01708 -0.00013
O27 -0.00262 0.00354 -0.00032
O28 0.00109 -0.00001 -0.00152
O29 -0.00057 0.00055 -0.00098
O30 -0.05322 0.02949 -0.04551
O31 -0.05192 -0.02078 -0.01406
O32 -0.00161 -0.00103 -0.00138
O33 0.00166 -0.00031 -0.00095
O34 0.01760 0.00255 -0.00040
O35 -0.00042 0.00275 0.00509
O36 -0.00041 -0.00139 -0.00266

O15 moved by 0.00074 0.01498 0.00001
K1 -0.00045 -0.00260 0.00116
K2 -0.00069 -0.00132 -0.00115
K3 0.00156 -0.00143 0.00109
K4 -0.00042 0.00283 0.00045
Tl1 0.00098 -0.00120 -0.00075
Tl2 0.00007 -0.00193 0.00013
Tl3 -0.00077 0.00080 0.00011
Tl4 -0.00137 0.00512 -0.00223
Rb1 0.00063 -0.00074 0.00216
Rb2 -0.00065 0.00085 -0.00179
Rb3 -0.00139 -0.00500 0.00173
Rb4 -0.00008 0.00168 0.00037
P1 0.00176 0.00234 -0.00042
P2 0.00190 -0.00843 0.00170
P3 0.00445 -0.00603 -0.00146
P4 0.00165 0.00116 0.00315
P5 -0.00131 -0.00106 0.00103
P6 0.00317 -0.01640 -0.00708
P7 0.01419 0.07406 -0.01210
P8 0.00208 -0.00137 0.00174
P9 -0.00139 -0.00059 0.00351
P10 -0.03154 0.12004 -0.08825
P11 0.01070 -0.01409 -0.02258
P12 0.00169 0.00216 0.00080
O1 -0.00181 -0.00114 -0.00019
O2 -0.00125 0.00451 0.00316
O3 -0.00058 0.00298 0.00003
O4 0.00107 0.00045 -0.00068
O5 0.00076 0.00153 0.00044
O6 0.00139 0.00203 0.00027
O7 0.00064 0.00670 0.00415
O8 -0.00273 0.00004 -0.00117
O9 -0.00086 -0.00103 0.00196
O10 -0.00131 0.00278 -0.00032
O11 -0.00140 0.00324 -0.00241
O12 0.00053 -0.00074 -0.00326
O13 -0.00210 -0.00035 -0.00040
O14 -0.03269 0.01125 0.01311
O15 0.07895 -0.23060 0.14274
O16 0.00016 0.00063 -0.00055
O17 0.00047 0.00083 -0.00055
O18 -0.00260 0.00860 0.00540
O19 -0.00148 -0.00049 -0.00087
O20 -0.00088 0.00029 -0.00105
O21 0.00060 0.00135 -0.00019
O22 -0.00209 0.00264 0.00458
O23 -0.03185 0.00212 -0.02672
O24 -0.00035 0.00034 -0.00107
O25 -0.00127 0.00111 -0.00189
O26 -0.01581 0.05060 -0.01475
O27 -0.00564 0.00428 -0.00113
O28 0.00104 0.00037 -0.00121
O29 -0.00019 0.00020 -0.00072
O30 -0.00816 -0.00650 -0.00753
O31 0.03146 -0.00925 0.01174
O32 -0.00187 -0.00113 -0.00074
O33 0.00168 -0.00083 -0.00066
O34 -0.00284 -0.00887 -0.00676
O35 -0.00361 0.00465 0.00727
O36 -0.00011 -0.00141 -0.00134

O15 moved by -0.00074 -0.01498 -0.00001
K1 0.00124 0.00354 -0.00067
K2 0.00069 0.00142 0.00112
K3 -0.00032 0.00087 -0.00221
K4 0.00104 -0.00180 -0.00034
Tl1 -0.00011 0.00139 0.00090
Tl2 -0.00067 0.00054 0.00004
Tl3 0.00071 -0.00242 0.00042
Tl4 0.00086 -0.00476 0.00139
Rb1 -0.00001 -0.00013 -0.00117
Rb2 0.00104 -0.00056 0.00219
Rb3 0.00114 0.00483 -0.00172
Rb4 0.00018 -0.00106 -0.00123
P1 0.00034 -0.00187 -0.00055
P2 -0.00360 0.00629 -0.00127
P3 -0.00414 0.00738 -0.00062
P4 0.00198 0.00056 -0.00001
P5 -0.00136 0.00204 -0.00055
P6 -0.00523 0.01456 0.00556
P7 -0.01396 -0.07302 0.00907
P8 0.00173 0.00121 0.00046
P9 -0.00064 0.00043 -0.00081
P10 0.02501 -0.11685 0.08116
P11 -0.01063 0.01730 0.02234
P12 0.00115 -0.00034 -0.00079
O1 -0.00153 -0.00022 -0.00013
O2 0.00076 -0.00474 -0.00065
O3 0.00612 -0.00481 0.00311
O4 0.00100 0.00225 0.00051
O5 0.00021 0.00051 0.00077
O6 0.00264 -0.00143 0.00089
O7 -0.00138 -0.00682 -0.00366
O8 -0.00253 -0.00040 -0.00075
O9 -0.00075 0.00050 0.00145
O10 0.00205 -0.00195 0.00193
O11 0.00002 -0.00156 -0.00112
O12 -0.00037 -0.00122 -0.00119
O13 -0.00122 -0.00112 0.00100
O14 0.03100 -0.00910 -0.01028
O15 -0.06948 0.22780 -0.13469
O16 0.00022 -0.00097 -0.00043
O17 0.00045 -0.00065 0.00052
O18 0.00325 -0.00763 -0.00445
O19 -0.00076 -0.00358 0.00004
O20 -0.00072 0.00009 -0.00017
O21 0.00059 -0.00138 0.00095
O22 0.00243 -0.00244 -0.00421
O23 0.03079 -0.00305 0.02483
O24 -0.00058 -0.00064 -0.00082
O25 -0.00114 0.00031 -0.00042
O26 0.01330 -0.05476 0.01227
O27 0.00509 -0.00368 -0.00002
O28 0.00082 0.00176 0.00064
O29 0.00125 0.00267 0.00053
O30 0.01174 0.00649 0.00754
O31 -0.03240 0.00370 -0.01148
O32 -0.00172 -0.00001 0.00031
O33 -0.00053 -0.00025 0.00117
O34 0.00206 0.01094 0.01084
O35 0.00282 -0.00436 -0.00716
O36 0.00009 0.00022 -0.00044

O15 moved by 0.00147 0.00111 0.01489
K1 0.00086 0.00187 0.00049
K2 -0.00012 -0.00191 0.00019
K3 -0.00090 0.00190 -0.00375
K4 0.00096 -0.00233 -0.00569
Tl1 0.00042 0.00009 -0.00108
Tl2 -0.00038 -0.00023 -0.00086
Tl3 0.00199 -0.00454 -0.00435
Tl4 -0.00446 -0.00127 0.00491
Rb1 -0.00095 0.00168 -0.00293
Rb2 -0.00176 -0.00361 -0.00016
Rb3 0.00179 0.00430 0.00084
Rb4 0.00047 0.00102 0.00174
P1 0.00006 -0.00126 -0.00574
P2 -0.00291 0.00289 0.00318
P3 -0.00171 0.00472 0.00266
P4 0.00253 0.00066 -0.00327
P5 -0.00181 0.00123 -0.00350
P6 0.00204 0.00257 0.00735
P7 0.05768 -0.00697 0.09516
P8 0.00056 0.00087 -0.00253
P9 -0.00074 0.00102 -0.00521
P10 0.04631 -0.06205 0.18056
P11 -0.00346 0.00589 0.02351
P12 0.00005 -0.00109 -0.00583
O1 -0.00032 -0.00096 0.00243
O2 0.00046 -0.00289 -0.00131
O3 0.00274 -0.00189 -0.00150
O4 0.00059 0.00286 0.00278
O5 0.00048 0.00112 0.00234
O6 0.00256 -0.00044 -0.00078
O7 -0.00059 -0.00267 -0.00439
O8 -0.00254 -0.00045 0.00072
O9 -0.00041 -0.00008 0.00430
O10 0.00187 -0.00183 -0.00034
O11 -0.00014 -0.00008 -0.00272
O12 -0.00147 -0.00196 0.00030
O13 -0.00063 -0.00138 0.00264
O14 -0.01209 0.00250 -0.01375
O15 -0.19646 0.13352 -0.33829
O16 0.00025 -0.00007 0.00121
O17 0.00052 -0.00069 0.00189
O18 -0.00320 0.00259 -0.00174
O19 -0.00064 -0.00349 -0.00263
O20 -0.00006 0.00116 0.00115
O21 0.00050 -0.00140 0.00213
O22 0.00070 -0.00056 -0.00241
O23 0.04767 -0.02573 0.02745
O24 -0.00070 0.00005 0.00062
O25 -0.00016 -0.00033 0.00154
O26 0.00091 -0.02375 -0.01466
O27 0.00090 -0.00128 -0.00379
O28 0.00071 0.00309 0.00288
O29 0.00127 0.00224 0.00346
O30 0.03226 -0.01641 0.00905
O31 0.02933 0.00857 -0.01168
O32 -0.00088 0.00030 0.00261
O33 -0.00066 -0.00198 0.00386
O34 0.00326 -0.02315 0.05419
O35 -0.00234 0.00975 -0.00508
O36 -0.00018 0.00024 0.00184

O15 moved by -0.00147 -0.00111 -0.01489
K1 -0.00007 -0.00094 -0.00003
K2 0.00013 0.00200 -0.00020
K3 0.00213 -0.00246 0.00264
K4 -0.00034 0.00335 0.00577
Tl1 0.00044 0.00010 0.00126
Tl2 -0.00022 -0.00117 0.00101
Tl3 -0.00210 0.00299 0.00492
Tl4 0.00387 0.00165 -0.00575
Rb1 0.00159 -0.00260 0.00394
Rb2 0.00217 0.00395 0.00054
Rb3 -0.00204 -0.00445 -0.00079
Rb4 -0.00039 -0.00042 -0.00262
P1 0.00203 0.00170 0.00482
P2 0.00118 -0.00505 -0.00279
P3 0.00204 -0.00339 -0.00471
P4 0.00108 0.00104 0.00644
P5 -0.00085 -0.00026 0.00401
P6 -0.00398 -0.00456 -0.00893
P7 -0.05214 0.00755 -0.09748
P8 0.00326 -0.00103 0.00472
P9 -0.00128 -0.00116 0.00794
P10 -0.05651 0.07419 -0.19403
P11 0.00339 -0.00261 -0.02341
P12 0.00282 0.00293 0.00587
O1 -0.00303 -0.00039 -0.00277
O2 -0.00094 0.00266 0.00383
O3 0.00276 0.00007 0.00460
O4 0.00149 -0.00016 -0.00297
O5 0.00050 0.00093 -0.00115
O6 0.00147 0.00105 0.00196
O7 -0.00016 0.00251 0.00483
O8 -0.00271 0.00010 -0.00266
O9 -0.00120 -0.00045 -0.00091
O10 -0.00111 0.00267 0.00199
O11 -0.00124 0.00177 -0.00083
O12 0.00164 0.00002 -0.00477
O13 -0.00270 -0.00008 -0.00206
O14 0.00972 -0.00035 0.01697
O15 0.20485 -0.14365 0.35302
O16 0.00013 -0.00028 -0.00220
O17 0.00040 0.00086 -0.00193
O18 0.00377 -0.00143 0.00285
O19 -0.00159 -0.00057 0.00179
O20 -0.00154 -0.00079 -0.00237
O21 0.00068 0.00137 -0.00139
O22 -0.00040 0.00078 0.00286
O23 -0.04793 0.02385 -0.02904
O24 -0.00023 -0.00035 -0.00250
O25 -0.00226 0.00175 -0.00385
O26 -0.00295 0.01749 0.01321
O27 -0.00137 0.00187 0.00263
O28 0.00114 -0.00099 -0.00347
O29 -0.00021 0.00064 -0.00367
O30 -0.02944 0.01689 -0.00911
O31 -0.03059 -0.01404 0.01144
O32 -0.00273 -0.00146 -0.00307
O33 0.00181 0.00089 -0.00338
O34 -0.00392 0.02635 -0.05249
O35 0.00155 -0.00950 0.00507
O36 0.00016 -0.00144 -0.00362

O16 moved by 0.01500 -0.00003 0.00002
K1 0.00134 0.00001 0.00047
K2 -0.00016 0.00054 0.00063
K3 0.00000 -0.00116 0.00068
K4 0.00062 0.00076 -0.00012
Tl1 -0.00296 -0.00136 -0.00096
Tl2 -0.00670 0.00009 0.00063
Tl3 0.00052 -0.00310 -0.00116
Tl4 -0.00064 0.00054 -0.00051
Rb1 0.00122 -0.00098 0.00062
Rb2 -0.00006 0.00077 0.00072
Rb3 0.00044 -0.00065 -0.00011
Rb4 -0.00034 0.00035 -0.00084
P1 -0.00102 0.00283 0.00165
P2 -0.00162 -0.00109 0.00131
P3 -0.00031 0.00055 -0.00039
P4 -0.00632 0.01372 -0.01721
P5 0.10291 -0.03702 -0.07640
P6 -0.00049 -0.00063 -0.00083
P7 0.00119 0.00079 -0.00140
P8 0.09154 0.06045 0.01181
P9 -0.00552 0.00762 -0.00044
P10 -0.00110 0.00061 -0.00079
P11 0.00050 0.00210 0.00004
P12 0.00000 0.00366 0.00025
O1 -0.00027 -0.00170 0.00023
O2 0.00000 -0.00031 0.00076
O3 0.00280 -0.00089 0.00145
O4 0.00186 -0.00291 -0.00048
O5 -0.00988 0.01183 0.00797
O6 0.00246 0.00047 0.00030
O7 -0.00073 -0.00032 -0.00010
O8 0.00362 -0.00060 0.00207
O9 -0.00004 -0.00106 0.00057
O10 0.00106 0.00039 0.00017
O11 -0.00020 0.00088 -0.00196
O12 0.00188 -0.00385 0.00245
O13 0.03840 -0.03422 -0.01030
O14 -0.00106 0.00071 0.00146
O15 0.00212 0.00039 0.00049
O16 -0.20975 0.00078 0.08962
O17 0.00556 -0.00527 0.00248
O18 -0.00015 0.00036 0.00032
O19 -0.00102 -0.00195 -0.00060
O20 0.01555 0.04102 0.01428
O21 -0.00909 -0.00475 -0.01097
O22 0.00055 -0.00037 0.00023
O23 -0.00084 -0.00045 -0.00112
O24 -0.00897 -0.02079 -0.01987
O25 -0.00742 -0.01777 0.00346
O26 -0.00122 -0.00312 -0.00073
O27 -0.00037 0.00035 -0.00094
O28 0.00174 -0.00146 -0.00159
O29 0.00064 0.00100 -0.00060
O30 0.00177 -0.00007 0.00011
O31 -0.00056 -0.00290 0.00014
O32 -0.00174 -0.00106 -0.00047
O33 0.00100 -0.00224 0.00195
O34 -0.00126 0.00167 0.00258
O35 -0.00056 0.00003 0.00020
O36 0.00105 -0.00120 -0.00120

O16 moved by -0.01500 0.00003 -0.00002
K1 -0.00054 0.00093 0.00001
K2 0.00018 -0.00049 -0.00065
K3 0.00125 0.00061 -0.00181
K4 0.00000 0.00027 0.00021
Tl1 0.00380 0.00157 0.00116
Tl2 0.00609 -0.00151 -0.00049
Tl3 -0.00058 0.00149 0.00168
Tl4 0.00003 -0.00015 -0.00030
Rb1 -0.00059 0.00009 0.00036
Rb2 0.00043 -0.00047 -0.00033
Rb3 -0.00070 0.00052 0.00013
Rb4 0.00043 0.00026 -0.00001
P1 0.00309 -0.00232 -0.00260
P2 -0.00013 -0.00101 -0.00091
P3 0.00058 0.00084 -0.00167
P4 0.00995 -0.01193 0.02009
P5 -0.10622 0.03567 0.07399
P6 -0.00138 -0.00096 -0.00061
P7 0.00100 0.00057 -0.00123
P8 -0.08960 -0.06109 -0.00966
P9 0.00320 -0.00785 0.00306
P10 -0.00211 0.00072 -0.00036
P11 -0.00057 0.00122 0.00013
P12 0.00282 -0.00179 -0.00025
O1 -0.00305 0.00033 -0.00054
O2 -0.00047 0.00005 0.00174
O3 0.00273 -0.00098 0.00169
O4 0.00020 0.00555 0.00033
O5 0.01084 -0.01001 -0.00682
O6 0.00158 0.00013 0.00087
O7 -0.00002 0.00013 0.00053
O8 -0.00884 0.00024 -0.00395
O9 -0.00157 0.00051 0.00283
O10 -0.00030 0.00044 0.00147
O11 -0.00118 0.00080 -0.00158
O12 -0.00172 0.00186 -0.00683
O13 -0.04016 0.03165 0.01039
O14 -0.00091 0.00109 0.00148
O15 0.00224 0.00044 0.00034
O16 0.21055 0.00206 -0.08731
O17 -0.00471 0.00561 -0.00258
O18 0.00066 0.00076 0.00074
O19 -0.00120 -0.00213 -0.00023
O20 -0.01658 -0.03969 -0.01520
O21 0.01009 0.00485 0.01163
O22 -0.00023 0.00053 0.00013
O23 -0.00050 -0.00058 -0.00123
O24 0.00817 0.02049 0.01821
O25 0.00527 0.01898 -0.00577
O26 -0.00091 -0.00329 -0.00100
O27 -0.00008 0.00022 -0.00022
O28 0.00015 0.00356 0.00102
O29 0.00042 0.00186 0.00042
O30 0.00223 0.00010 0.00011
O31 -0.00059 -0.00260 0.00004
O32 -0.00185 -0.00010 0.00004
O33 0.00020 0.00116 -0.00142
O34 0.00035 0.00064 0.00156
O35 -0.00018 0.00016 -0.00025
O36 -0.00106 -0.00001 -0.00058

O16 moved by 0.00074 0.01498 0.00001
K1 -0.00049 0.00387 -0.00175
K2 0.00100 -0.00035 -0.00359
K3 -0.00005 0.00168 0.00323
K4 -0.00064 -0.00633 -0.00025
Tl1 -0.00444 0.00327 -0.00338
Tl2 0.00066 0.00608 -0.00035
Tl3 -0.00160 -0.00879 -0.00115
Tl4 0.00020 -0.00198 -0.00026
Rb1 -0.00043 0.00051 0.00405
Rb2 0.00124 -0.00208 -0.00238
Rb3 -0.00073 0.00214 -0.00012
Rb4 0.00010 -0.00087 0.00003
P1 0.00523 -0.01184 0.00031
P2 -0.00052 0.00080 -0.00317
P3 -0.00003 0.00346 -0.00519
P4 0.01288 -0.01245 0.02019
P5 -0.01015 0.11144 0.04861
P6 -0.00224 -0.00146 -0.00581
P7 0.00126 -0.00208 -0.00255
P8 0.05864 0.24981 0.07198
P9 0.03707 -0.00367 0.01424
P10 -0.00212 -0.00176 -0.00111
P11 -0.00088 0.00212 -0.00487
P12 0.00217 -0.01178 0.00190
O1 -0.00472 0.00406 -0.00320
O2 -0.00051 -0.00098 0.00267
O3 0.00422 -0.00222 0.00420
O4 -0.00117 0.00894 -0.00015
O5 -0.00612 0.05678 0.05042
O6 0.00192 -0.00045 0.00174
O7 -0.00004 -0.00045 0.00222
O8 -0.00681 -0.00087 -0.00522
O9 -0.00265 0.00511 0.00135
O10 0.00016 -0.00190 0.00243
O11 -0.00072 -0.00216 0.00125
O12 -0.00405 0.00020 -0.00957
O13 -0.03903 0.01034 0.00200
O14 -0.00092 0.00271 0.00302
O15 0.00193 0.00123 0.00049
O16 -0.01669 -0.52148 -0.20744
O17 -0.00668 -0.00487 -0.00335
O18 0.00138 0.00095 0.00276
O19 -0.00141 -0.00297 0.00079
O20 0.02910 0.02803 0.01030
O21 -0.00430 -0.01877 0.00385
O22 0.00000 0.00022 0.00239
O23 -0.00066 0.00042 -0.00133
O24 -0.00520 0.03042 0.03082
O25 -0.02523 0.05954 -0.02129
O26 -0.00112 -0.00171 0.00097
O27 0.00096 -0.00058 0.00168
O28 -0.00352 0.00821 0.00170
O29 0.00120 0.00689 -0.00178
O30 0.00223 0.00112 0.00033
O31 -0.00064 -0.00116 0.00061
O32 -0.00181 0.00520 -0.00095
O33 -0.00507 0.00346 -0.00709
O34 -0.00135 0.00349 0.00269
O35 0.00055 0.00081 0.00322
O36 0.00068 0.00265 -0.00113

O16 moved by -0.00074 -0.01498 -0.00001
K1 0.00127 -0.00288 0.00220
K2 -0.00097 0.00037 0.00352
K3 0.00128 -0.00217 -0.00430
K4 0.00126 0.00728 0.00036
Tl1 0.00529 -0.00309 0.00353
Tl2 -0.00126 -0.00738 0.00053
Tl3 0.00151 0.00706 0.00164
Tl4 -0.00079 0.00233 -0.00054
Rb1 0.00097 -0.00167 -0.00288
Rb2 -0.00085 0.00234 0.00273
Rb3 0.00045 -0.00222 0.00012
Rb4 0.00000 0.00146 -0.00087
P1 -0.00310 0.01214 -0.00127
P2 -0.00123 -0.00288 0.00353
P3 0.00031 -0.00202 0.00303
P4 -0.00914 0.01394 -0.01673
P5 0.01084 -0.11363 -0.05391
P6 0.00035 -0.00013 0.00429
P7 0.00093 0.00342 -0.00008
P8 -0.04792 -0.22357 -0.05909
P9 -0.03834 0.00359 -0.01129
P10 -0.00111 0.00305 -0.00006
P11 0.00080 0.00117 0.00499
P12 0.00071 0.01344 -0.00189
O1 0.00134 -0.00535 0.00284
O2 0.00003 0.00072 -0.00014
O3 0.00134 0.00032 -0.00102
O4 0.00322 -0.00612 -0.00001
O5 0.00708 -0.05646 -0.05065
O6 0.00212 0.00104 -0.00055
O7 -0.00069 0.00027 -0.00176
O8 0.00148 0.00052 0.00322
O9 0.00103 -0.00556 0.00205
O10 0.00059 0.00270 -0.00078
O11 -0.00068 0.00378 -0.00473
O12 0.00421 -0.00213 0.00506
O13 0.03556 -0.01130 -0.00163
O14 -0.00104 -0.00089 -0.00007
O15 0.00244 -0.00039 0.00034
O16 0.00675 0.49512 0.20106
O17 0.00751 0.00488 0.00327
O18 -0.00084 0.00018 -0.00167
O19 -0.00081 -0.00114 -0.00160
O20 -0.02956 -0.02703 -0.01120
O21 0.00515 0.01892 -0.00227
O22 0.00032 -0.00007 -0.00200
O23 -0.00068 -0.00144 -0.00102
O24 0.00399 -0.02967 -0.03122
O25 0.02213 -0.05564 0.01804
O26 -0.00101 -0.00466 -0.00268
O27 -0.00140 0.00114 -0.00282
O28 0.00528 -0.00600 -0.00224
O29 -0.00012 -0.00396 0.00157
O30 0.00178 -0.00107 -0.00011
O31 -0.00051 -0.00432 -0.00043
O32 -0.00179 -0.00628 0.00052
O33 0.00610 -0.00450 0.00745
O34 0.00044 -0.00117 0.00146
O35 -0.00129 -0.00059 -0.00325
O36 -0.00070 -0.00380 -0.00063

O16 moved by 0.00147 0.00111 0.01489
K1 -0.00126 0.00225 -0.00488
K2 0.00143 -0.00240 -0.00411
K3 0.00199 0.00286 0.00261
K4 -0.00020 -0.00300 -0.00001
Tl1 -0.00331 0.00058 -0.00008
Tl2 0.00319 0.00191 0.00085
Tl3 -0.00147 -0.00597 0.00024
Tl4 -0.00014 -0.00060 -0.00124
Rb1 -0.00016 -0.00064 0.00473
Rb2 0.00132 -0.00206 -0.00270
Rb3 -0.00215 0.00281 -0.00295
Rb4 0.00000 0.00010 -0.00116
P1 0.00318 -0.00600 0.00370
P2 0.00013 -0.00108 -0.00666
P3 0.00054 0.00277 -0.00839
P4 0.00420 -0.00409 0.02495
P5 -0.04575 0.06543 0.17605
P6 -0.00251 -0.00099 -0.00732
P7 0.00068 -0.00049 -0.00483
P8 0.01675 0.06534 0.10081
P9 0.00405 0.00058 0.00892
P10 -0.00202 -0.00072 -0.00417
P11 -0.00185 0.00019 -0.00549
P12 0.00242 -0.00366 0.00449
O1 -0.00359 0.00175 -0.00310
O2 -0.00084 0.00087 0.00467
O3 0.00420 -0.00242 0.00529
O4 -0.00018 0.00362 -0.00369
O5 -0.00480 0.03439 0.01354
O6 0.00170 0.00005 0.00307
O7 0.00087 0.00084 0.00322
O8 -0.00481 -0.00059 -0.00682
O9 -0.00188 0.00380 -0.00006
O10 -0.00123 -0.00058 0.00444
O11 -0.00236 -0.00161 0.00242
O12 0.00699 -0.00650 -0.00745
O13 -0.01951 0.00819 -0.01604
O14 -0.00090 0.00250 0.00384
O15 0.00283 0.00038 0.00207
O16 0.06278 -0.24157 -0.33914
O17 0.00058 -0.00360 -0.00325
O18 0.00150 0.00104 0.00356
O19 -0.00109 -0.00301 0.00174
O20 0.01777 0.02338 -0.01150
O21 -0.02437 0.01051 0.04925
O22 -0.00047 0.00055 0.00312
O23 -0.00082 -0.00102 0.00010
O24 -0.00841 0.05548 0.03195
O25 -0.00408 -0.00796 -0.01640
O26 -0.00114 -0.00141 0.00185
O27 0.00128 -0.00041 0.00267
O28 0.00056 0.00223 -0.00291
O29 0.00086 0.00409 -0.00235
O30 0.00213 0.00070 0.00154
O31 -0.00043 -0.00172 0.00136
O32 -0.00207 0.00121 -0.00249
O33 -0.00017 0.00043 -0.00241
O34 -0.00108 0.00215 0.00421
O35 0.00041 0.00059 0.00275
O36 0.00070 0.00053 -0.00244

O16 moved by -0.00147 -0.00111 -0.01489
K1 0.00205 -0.00131 0.00534
K2 -0.00144 0.00250 0.00412
K3 -0.00078 -0.00346 -0.00379
K4 0.00084 0.00407 0.00009
Tl1 0.00421 -0.00041 0.00022
Tl2 -0.00377 -0.00333 -0.00065
Tl3 0.00141 0.00439 0.00031
Tl4 -0.00047 0.00099 0.00042
Rb1 0.00077 -0.00030 -0.00376
Rb2 -0.00095 0.00235 0.00310
Rb3 0.00193 -0.00299 0.00300
Rb4 0.00009 0.00051 0.00032
P1 -0.00112 0.00653 -0.00471
P2 -0.00189 -0.00102 0.00711
P3 -0.00027 -0.00141 0.00638
P4 -0.00061 0.00580 -0.02184
P5 0.05101 -0.07422 -0.18720
P6 0.00063 -0.00063 0.00596
P7 0.00151 0.00186 0.00222
P8 -0.01231 -0.06135 -0.09824
P9 -0.00646 -0.00065 -0.00635
P10 -0.00120 0.00207 0.00306
P11 0.00180 0.00317 0.00569
P12 0.00041 0.00557 -0.00449
O1 0.00029 -0.00313 0.00281
O2 0.00037 -0.00113 -0.00220
O3 0.00133 0.00056 -0.00219
O4 0.00226 -0.00095 0.00354
O5 0.00580 -0.03361 -0.01269
O6 0.00234 0.00055 -0.00192
O7 -0.00164 -0.00105 -0.00282
O8 -0.00042 0.00024 0.00491
O9 0.00028 -0.00436 0.00350
O10 0.00199 0.00141 -0.00284
O11 0.00102 0.00330 -0.00599
O12 -0.00679 0.00449 0.00304
O13 0.01626 -0.00957 0.01694
O14 -0.00107 -0.00070 -0.00092
O15 0.00153 0.00045 -0.00125
O16 -0.07180 0.24740 0.35092
O17 0.00042 0.00379 0.00327
O18 -0.00098 0.00008 -0.00253
O19 -0.00113 -0.00105 -0.00259
O20 -0.01939 -0.02311 0.00990
O21 0.02666 -0.01057 -0.05072
O22 0.00080 -0.00039 -0.00280
O23 -0.00052 0.00000 -0.00245
O24 0.00705 -0.05436 -0.03289
O25 0.00186 0.00885 0.01433
O26 -0.00099 -0.00502 -0.00361
O27 -0.00174 0.00098 -0.00385
O28 0.00133 -0.00017 0.00231
O29 0.00020 -0.00125 0.00218
O30 0.00187 -0.00068 -0.00133
O31 -0.00072 -0.00379 -0.00119
O32 -0.00152 -0.00239 0.00206
O33 0.00138 -0.00157 0.00301
O34 0.00019 0.00014 -0.00010
O35 -0.00117 -0.00040 -0.00281
O36 -0.00072 -0.00174 0.00066

O17 moved by 0.01500 -0.00003 0.00002
K1 -0.00010 0.00076 -0.00021
K2 -0.00034 -0.00025 0.00022
K3 0.00296 -0.00082 0.00169
K4 -0.00043 -0.00115 0.00068
Tl1 0.00196 -0.00440 -0.00085
Tl2 0.00241 -0.00093 0.00378
Tl3 -0.00140 -0.00118 -0.00050
Tl4 0.00077 -0.00037 0.00086
Rb1 0.00065 -0.00060 0.00011
Rb2 0.00067 0.00030 -0.00040
Rb3 -0.00008 0.00078 0.00249
Rb4 0.00002 -0.00014 -0.00049
P1 0.00304 -0.00051 -0.00005
P2 -0.00075 -0.00173 0.00184
P3 0.00024 0.00311 -0.00417
P4 -0.00070 -0.00052 0.00150
P5 -0.00717 0.00717 0.00387
P6 -0.00241 0.00010 -0.00061
P7 0.00091 0.00129 -0.00099
P8 -0.01653 0.02066 -0.02686
P9 0.25644 0.28439 -0.00191
P10 -0.00176 -0.00018 -0.00092
P11 0.00092 0.00133 -0.00040
P12 0.00118 -0.00182 -0.00212
O1 -0.00296 0.00082 -0.00043
O2 -0.00050 -0.00037 0.00170
O3 0.00366 -0.00168 0.00231
O4 0.00109 0.00211 0.00007
O5 -0.00022 -0.00032 -0.00029
O6 0.00213 0.00077 -0.00002
O7 -0.00070 -0.00022 0.00021
O8 -0.00149 0.00106 -0.00110
O9 -0.00063 0.00033 0.00152
O10 -0.00075 0.00144 -0.00046
O11 -0.00033 0.00117 0.00096
O12 0.00108 -0.00090 -0.00211
O13 0.00119 -0.00124 0.00055
O14 -0.00073 0.00016 0.00097
O15 0.00234 0.00042 0.00046
O16 0.00536 -0.00757 -0.00036
O17 -0.28798 -0.32855 -0.00578
O18 0.00108 0.00051 0.00051
O19 -0.00178 -0.00315 0.00015
O20 0.00978 -0.00253 0.00210
O21 0.00332 -0.00155 -0.00098
O22 0.00117 -0.00146 -0.00042
O23 0.00031 -0.00121 -0.00095
O24 -0.00061 -0.00220 0.00593
O25 0.05122 0.02569 0.02224
O26 -0.00124 -0.00260 -0.00043
O27 -0.00073 0.00078 -0.00114
O28 -0.00972 -0.00084 -0.00311
O29 0.00060 0.00071 -0.00049
O30 0.00223 0.00030 -0.00007
O31 -0.00109 -0.00281 -0.00012
O32 -0.00328 0.00007 0.00062
O33 -0.01077 0.01522 -0.00163
O34 -0.00044 0.00140 0.00237
O35 -0.00090 0.00103 0.00069
O36 -0.00017 -0.00009 -0.00003

O17 moved by -0.01500 0.00003 -0.00002
K1 0.00089 0.00019 0.00067
K2 0.00035 0.00033 -0.00023
K3 -0.00235 0.00047 -0.00308
K4 0.00108 0.00218 -0.00059
Tl1 -0.00114 0.00470 0.00106
Tl2 -0.00305 -0.00046 -0.00367
Tl3 0.00132 -0.00047 0.00101
Tl4 -0.00140 0.00077 -0.00169
Rb1 -0.00002 -0.00027 0.00087
Rb2 -0.00029 -0.00002 0.00079
Rb3 -0.00013 -0.00094 -0.00248
Rb4 0.00007 0.00075 -0.00035
P1 -0.00103 0.00098 -0.00093
P2 -0.00100 -0.00036 -0.00143
P3 0.00002 -0.00175 0.00213
P4 0.00431 0.00227 0.00161
P5 0.00451 -0.00613 -0.00337
P6 0.00053 -0.00171 -0.00081
P7 0.00129 0.00005 -0.00163
P8 0.02032 -0.02052 0.02878
P9 -0.25439 -0.26832 0.00469
P10 -0.00145 0.00151 -0.00023
P11 -0.00098 0.00200 0.00057
P12 0.00172 0.00394 0.00216
O1 -0.00032 -0.00224 0.00015
O2 0.00004 0.00011 0.00079
O3 0.00188 -0.00019 0.00082
O4 0.00099 0.00058 -0.00024
O5 0.00119 0.00234 0.00150
O6 0.00191 -0.00018 0.00119
O7 -0.00006 0.00003 0.00021
O8 -0.00377 -0.00143 -0.00081
O9 -0.00096 -0.00087 0.00190
O10 0.00151 -0.00062 0.00209
O11 -0.00104 0.00050 -0.00453
O12 -0.00092 -0.00107 -0.00233
O13 -0.00450 -0.00026 0.00005
O14 -0.00123 0.00165 0.00196
O15 0.00202 0.00042 0.00036
O16 -0.00492 0.00714 -0.00060
O17 0.28427 0.31166 0.00571
O18 -0.00055 0.00062 0.00055
O19 -0.00043 -0.00092 -0.00099
O20 -0.01133 0.00287 -0.00324
O21 -0.00215 0.00149 0.00172
O22 -0.00084 0.00161 0.00076
O23 -0.00168 0.00021 -0.00142
O24 -0.00037 0.00187 -0.00773
O25 -0.05183 -0.02325 -0.02388
O26 -0.00090 -0.00381 -0.00130
O27 0.00028 -0.00021 -0.00002
O28 0.01138 0.00229 0.00225
O29 0.00050 0.00219 0.00030
O30 0.00176 -0.00027 0.00029
O31 -0.00005 -0.00268 0.00030
O32 -0.00038 -0.00126 -0.00106
O33 0.01149 -0.01639 0.00214
O34 -0.00047 0.00091 0.00177
O35 0.00016 -0.00084 -0.00074
O36 0.00018 -0.00117 -0.00179

O17 moved by 0.00074 0.01498 0.00001
K1 -0.00001 0.00077 0.00029
K2 -0.00047 -0.00095 -0.00069
K3 -0.00123 0.00446 -0.00068
K4 -0.00133 -0.00393 0.00088
Tl1 -0.00050 -0.00326 -0.00018
Tl2 -0.00064 0.00357 0.00546
Tl3 0.00015 -0.00019 -0.00151
Tl4 0.00195 -0.00340 0.00351
Rb1 0.00042 -0.00266 0.00093
Rb2 0.00019 0.00130 -0.00114
Rb3 0.00003 0.00380 0.00040
Rb4 0.00032 -0.00104 -0.00063
P1 0.00753 -0.01055 0.00419
P2 -0.00083 -0.00119 0.00120
P3 0.00046 0.00635 -0.00458
P4 -0.00178 -0.00564 0.00351
P5 -0.00006 -0.00007 0.00023
P6 -0.00206 0.00166 -0.00031
P7 0.00090 0.00025 0.00169
P8 -0.00172 0.02052 -0.00937
P9 0.30233 0.57357 -0.01358
P10 -0.00244 -0.00268 -0.00109
P11 0.00101 0.00066 -0.00432
P12 -0.00233 -0.03154 -0.00424
O1 -0.00680 0.00776 -0.00412
O2 -0.00041 -0.00126 0.00153
O3 0.00389 -0.00252 0.00282
O4 0.00057 0.00621 0.00106
O5 -0.00130 0.00212 -0.00024
O6 0.00215 0.00087 0.00005
O7 -0.00071 0.00012 0.00115
O8 -0.00039 0.00225 -0.00337
O9 0.00177 0.00686 -0.00105
O10 -0.00045 0.00137 0.00002
O11 0.00035 -0.00171 0.00194
O12 0.00124 0.00028 -0.00306
O13 -0.00120 0.00076 -0.00106
O14 -0.00066 -0.00077 -0.00012
O15 0.00188 0.00117 -0.00039
O16 -0.00496 -0.00510 -0.00330
O17 -0.35225 -0.65803 -0.00908
O18 0.00087 -0.00012 0.00064
O19 -0.00211 -0.00477 -0.00022
O20 0.00318 -0.00392 0.00164
O21 -0.00033 -0.00089 0.00070
O22 0.00137 -0.00279 -0.00087
O23 0.00052 -0.00052 -0.00314
O24 -0.00089 -0.00386 0.00176
O25 0.01688 -0.00886 0.00907
O26 -0.00136 -0.00084 0.00128
O27 -0.00032 0.00075 -0.00022
O28 0.01548 0.06305 0.03016
O29 -0.00053 0.00518 -0.00110
O30 0.00288 0.00094 -0.00047
O31 -0.00161 -0.00193 -0.00060
O32 0.00329 0.00592 0.00122
O33 0.02486 0.03024 -0.01391
O34 -0.00032 0.00211 0.00249
O35 -0.00210 0.00383 0.00413
O36 -0.00236 0.00629 0.00470

O17 moved by -0.00074 -0.01498 -0.00001
K1 0.00081 0.00018 0.00019
K2 0.00049 0.00101 0.00068
K3 0.00244 -0.00503 -0.00047
K4 0.00194 0.00496 -0.00079
Tl1 0.00135 0.00316 0.00022
Tl2 0.00003 -0.00503 -0.00528
Tl3 -0.00020 -0.00139 0.00204
Tl4 -0.00253 0.00379 -0.00429
Rb1 0.00020 0.00176 0.00004
Rb2 0.00018 -0.00099 0.00152
Rb3 -0.00025 -0.00394 -0.00043
Rb4 -0.00023 0.00164 -0.00023
P1 -0.00536 0.01104 -0.00518
P2 -0.00093 -0.00092 -0.00074
P3 -0.00019 -0.00497 0.00250
P4 0.00544 0.00731 -0.00041
P5 -0.00257 0.00094 0.00025
P6 0.00019 -0.00324 -0.00111
P7 0.00128 0.00114 -0.00431
P8 0.00565 -0.02087 0.01173
P9 -0.27086 -0.52838 0.01607
P10 -0.00078 0.00401 -0.00005
P11 -0.00108 0.00264 0.00455
P12 0.00509 0.03317 0.00428
O1 0.00344 -0.00908 0.00379
O2 -0.00006 0.00100 0.00097
O3 0.00165 0.00065 0.00031
O4 0.00149 -0.00350 -0.00120
O5 0.00228 -0.00003 0.00145
O6 0.00189 -0.00026 0.00110
O7 -0.00005 -0.00030 -0.00074
O8 -0.00490 -0.00261 0.00148
O9 -0.00342 -0.00742 0.00447
O10 0.00121 -0.00053 0.00157
O11 -0.00173 0.00341 -0.00548
O12 -0.00109 -0.00221 -0.00138
O13 -0.00216 -0.00221 0.00165
O14 -0.00130 0.00255 0.00305
O15 0.00249 -0.00035 0.00122
O16 0.00539 0.00483 0.00238
O17 0.31877 0.61156 0.00891
O18 -0.00035 0.00123 0.00042
O19 -0.00010 0.00068 -0.00061
O20 -0.00480 0.00433 -0.00288
O21 0.00151 0.00090 0.00005
O22 -0.00104 0.00293 0.00122
O23 -0.00186 -0.00053 0.00080
O24 -0.00003 0.00356 -0.00368
O25 -0.01959 0.00992 -0.01151
O26 -0.00077 -0.00556 -0.00303
O27 -0.00015 -0.00017 -0.00097
O28 -0.01325 -0.05941 -0.02968
O29 0.00157 -0.00235 0.00092
O30 0.00113 -0.00090 0.00068
O31 0.00045 -0.00358 0.00077
O32 -0.00680 -0.00702 -0.00165
O33 -0.02299 -0.03067 0.01380
O34 -0.00058 0.00019 0.00164
O35 0.00138 -0.00365 -0.00423
O36 0.00230 -0.00739 -0.00639

O17 moved by 0.00147 0.00111 0.01489
K1 0.00093 0.00079 -0.00134
K2 -0.00016 -0.00018 -0.00063
K3 0.00135 -0.00074 0.00359
K4 0.00132 0.00127 0.00148
Tl1 0.00028 -0.00049 0.00302
Tl2 -0.00106 0.00108 0.00401
Tl3 0.00043 -0.00210 0.00018
Tl4 -0.00176 0.00229 -0.00302
Rb1 0.00002 -0.00005 0.00074
Rb2 -0.00023 -0.00055 -0.00184
Rb3 0.00260 -0.00113 -0.00411
Rb4 0.00020 0.00055 -0.00148
P1 0.00314 -0.00087 0.00518
P2 -0.00166 -0.00216 -0.00763
P3 -0.00145 0.00016 -0.00972
P4 0.00274 0.00194 0.00561
P5 -0.00179 0.00277 0.00832
P6 0.00060 -0.00153 -0.00772
P7 0.00131 0.00077 -0.00533
P8 -0.00428 0.00542 -0.00037
P9 0.04763 0.05867 0.09630
P10 -0.00146 0.00096 -0.00378
P11 -0.00110 0.00239 -0.00408
P12 -0.00227 -0.01523 0.00176
O1 -0.00396 0.00367 -0.00520
O2 -0.00059 0.00217 0.00512
O3 0.00429 -0.00173 0.00496
O4 0.00074 0.00047 -0.00215
O5 -0.00083 0.00018 -0.00144
O6 0.00250 0.00000 0.00326
O7 -0.00032 0.00026 0.00167
O8 -0.00278 -0.00150 -0.00416
O9 0.00038 0.00189 -0.00083
O10 0.00131 -0.00103 0.00543
O11 0.00078 0.00162 0.00307
O12 0.00002 -0.00237 -0.00363
O13 -0.00204 -0.00067 -0.00238
O14 -0.00138 0.00263 0.00434
O15 0.00270 -0.00009 0.00226
O16 0.00281 -0.00462 -0.00394
O17 -0.05556 -0.08403 -0.09304
O18 -0.00026 0.00070 0.00282
O19 -0.00032 -0.00163 0.00228
O20 -0.00029 -0.00016 -0.00195
O21 0.00016 0.00121 -0.00249
O22 -0.00204 0.00262 0.00477
O23 -0.00120 -0.00157 0.00075
O24 0.00152 -0.00052 -0.00046
O25 0.01646 0.01170 -0.01290
O26 -0.00107 -0.00288 0.00093
O27 0.00116 -0.00054 0.00247
O28 0.00993 0.05351 0.00790
O29 0.00019 0.00159 -0.00243
O30 0.00178 -0.00008 0.00186
O31 -0.00002 -0.00297 0.00134
O32 0.00119 0.00272 -0.00127
O33 -0.01815 -0.03886 -0.00368
O34 -0.00104 0.00144 0.00380
O35 -0.00094 -0.00016 0.00250
O36 -0.00045 0.00296 0.00128

O17 moved by -0.00147 -0.00111 -0.01489
K1 -0.00012 0.00016 0.00181
K2 0.00018 0.00026 0.00060
K3 -0.00025 0.00021 -0.00476
K4 -0.00067 -0.00022 -0.00140
Tl1 0.00058 0.00070 -0.00282
Tl2 0.00033 -0.00256 -0.00339
Tl3 -0.00049 0.00049 0.00038
Tl4 0.00113 -0.00189 0.00217
Rb1 0.00060 -0.00082 0.00024
Rb2 0.00061 0.00083 0.00224
Rb3 -0.00286 0.00097 0.00412
Rb4 -0.00011 0.00006 0.00064
P1 -0.00106 0.00138 -0.00616
P2 -0.00011 0.00008 0.00799
P3 0.00172 0.00118 0.00769
P4 0.00091 -0.00020 -0.00244
P5 -0.00085 -0.00182 -0.00786
P6 -0.00246 -0.00011 0.00627
P7 0.00088 0.00058 0.00267
P8 0.00816 -0.00580 0.00284
P9 -0.05210 -0.06296 -0.09464
P10 -0.00175 0.00039 0.00263
P11 0.00102 0.00097 0.00423
P12 0.00510 0.01726 -0.00173
O1 0.00064 -0.00502 0.00487
O2 0.00012 -0.00242 -0.00262
O3 0.00124 -0.00013 -0.00183
O4 0.00133 0.00220 0.00197
O5 0.00181 0.00187 0.00265
O6 0.00154 0.00058 -0.00207
O7 -0.00044 -0.00047 -0.00124
O8 -0.00249 0.00113 0.00223
O9 -0.00200 -0.00244 0.00426
O10 -0.00052 0.00183 -0.00377
O11 -0.00218 0.00004 -0.00665
O12 0.00012 0.00039 -0.00084
O13 -0.00129 -0.00079 0.00297
O14 -0.00059 -0.00080 -0.00138
O15 0.00166 0.00092 -0.00143
O16 -0.00242 0.00432 0.00296
O17 0.05922 0.08741 0.09376
O18 0.00077 0.00043 -0.00177
O19 -0.00190 -0.00242 -0.00312
O20 -0.00137 0.00058 0.00068
O21 0.00102 -0.00123 0.00326
O22 0.00235 -0.00242 -0.00440
O23 -0.00016 0.00055 -0.00307
O24 -0.00241 0.00024 -0.00148
O25 -0.01895 -0.01027 0.01022
O26 -0.00106 -0.00354 -0.00267
O27 -0.00159 0.00109 -0.00361
O28 -0.00813 -0.05070 -0.00841
O29 0.00088 0.00126 0.00224
O30 0.00221 0.00010 -0.00164
O31 -0.00112 -0.00253 -0.00115
O32 -0.00478 -0.00388 0.00082
O33 0.01932 0.03799 0.00422
O34 0.00013 0.00086 0.00033
O35 0.00020 0.00034 -0.00254
O36 0.00044 -0.00418 -0.00307

O18 moved by 0.01500 -0.00003 0.00002
K1 0.00340 -0.00136 -0.00039
K2 0.00064 0.00031 -0.00025
K3 0.00076 -0.00038 -0.00151
K4 0.00057 0.00043 -0.00021
Tl1 -0.00026 0.00039 -0.00017
Tl2 -0.00216 0.00165 0.00284
Tl3 0.00395 -0.00178 0.00110
Tl4 -0.00200 -0.00001 -0.00063
Rb1 -0.00001 -0.00042 0.00012
Rb2 0.00413 -0.00244 0.00398
Rb3 0.00236 0.00037 0.00031
Rb4 -0.00021 -0.00094 0.00052
P1 0.00091 0.00042 -0.00098
P2 -0.00405 0.00235 0.00122
P3 -0.03105 0.00357 -0.00581
P4 0.00329 0.00073 0.00112
P5 -0.00089 -0.00046 -0.00009
P6 0.75858 0.11306 0.01656
P7 0.02057 -0.01062 -0.01689
P8 0.00471 -0.00075 -0.00343
P9 -0.00260 -0.00042 0.00156
P10 -0.00146 0.00453 0.00106
P11 -0.00292 -0.00058 0.00105
P12 0.00091 0.00134 -0.00096
O1 -0.00151 -0.00087 0.00013
O2 0.00602 -0.00363 -0.00136
O3 0.05603 -0.01205 0.02920
O4 0.00080 0.00143 0.00020
O5 0.00071 0.00139 0.00079
O6 0.00260 -0.00095 0.00010
O7 0.00054 0.00254 -0.00110
O8 -0.00341 -0.00103 -0.00106
O9 -0.00073 -0.00032 0.00204
O10 0.00214 0.00016 0.00031
O11 0.00447 -0.00185 0.00251
O12 -0.00077 -0.00052 -0.00154
O13 -0.00215 -0.00049 0.00024
O14 0.00985 0.02598 0.01734
O15 -0.00473 -0.00219 -0.00223
O16 -0.00021 0.00096 0.00072
O17 0.00128 0.00066 -0.00066
O18 -0.87211 -0.12342 -0.03865
O19 0.00833 0.00082 -0.00052
O20 -0.00223 -0.00002 0.00000
O21 -0.00028 0.00055 0.00018
O22 0.04138 0.00580 -0.01433
O23 -0.00381 -0.00031 0.00267
O24 0.00024 0.00120 0.00348
O25 -0.00096 0.00029 0.00010
O26 -0.00082 -0.00332 -0.00134
O27 0.00132 -0.00034 -0.00028
O28 0.00127 0.00106 -0.00037
O29 0.00067 0.00139 0.00031
O30 0.00263 -0.00117 -0.00073
O31 -0.00225 0.00153 0.00300
O32 -0.00204 -0.00068 0.00009
O33 0.00110 -0.00103 -0.00005
O34 -0.00155 -0.00080 0.00205
O35 0.00028 0.00117 -0.00092
O36 0.00072 -0.00093 -0.00043

O18 moved by -0.01500 0.00003 -0.00002
K1 -0.00263 0.00230 0.00086
K2 -0.00062 -0.00024 0.00024
K3 0.00047 -0.00017 0.00037
K4 0.00006 0.00059 0.00031
Tl1 0.00111 -0.00019 0.00033
Tl2 0.00156 -0.00301 -0.00264
Tl3 -0.00398 0.00017 -0.00061
Tl4 0.00139 0.00037 -0.00019
Rb1 0.00062 -0.00047 0.00085
Rb2 -0.00455 0.00298 -0.00395
Rb3 -0.00263 -0.00052 -0.00021
Rb4 0.00031 0.00153 -0.00137
P1 0.00120 0.00005 0.00001
P2 0.00232 -0.00435 -0.00079
P3 0.03116 -0.00217 0.00373
P4 0.00036 0.00098 0.00200
P5 -0.00177 0.00144 0.00057
P6 -0.68715 -0.10030 -0.01455
P7 -0.01824 0.01205 0.01425
P8 -0.00093 0.00059 0.00560
P9 0.00057 0.00027 0.00114
P10 -0.00185 -0.00317 -0.00221
P11 0.00282 0.00390 -0.00088
P12 0.00192 0.00048 0.00100
O1 -0.00183 -0.00048 -0.00046
O2 -0.00648 0.00330 0.00384
O3 -0.04942 0.00985 -0.02528
O4 0.00126 0.00127 -0.00035
O5 0.00026 0.00066 0.00042
O6 0.00141 0.00153 0.00106
O7 -0.00128 -0.00273 0.00152
O8 -0.00186 0.00066 -0.00086
O9 -0.00088 -0.00021 0.00138
O10 -0.00138 0.00064 0.00131
O11 -0.00578 0.00347 -0.00597
O12 0.00091 -0.00143 -0.00290
O13 -0.00116 -0.00098 0.00035
O14 -0.01176 -0.02378 -0.01424
O15 0.00910 0.00299 0.00306
O16 0.00060 -0.00131 -0.00170
O17 -0.00035 -0.00048 0.00062
O18 0.79794 0.10974 0.03616
O19 -0.01052 -0.00487 -0.00029
O20 0.00064 0.00040 -0.00121
O21 0.00146 -0.00058 0.00057
O22 -0.04001 -0.00553 0.01409
O23 0.00243 -0.00073 -0.00502
O24 -0.00115 -0.00152 -0.00537
O25 -0.00145 0.00113 -0.00240
O26 -0.00130 -0.00309 -0.00040
O27 -0.00176 0.00089 -0.00088
O28 0.00059 0.00105 -0.00021
O29 0.00038 0.00147 -0.00048
O30 0.00140 0.00122 0.00095
O31 0.00109 -0.00701 -0.00281
O32 -0.00155 -0.00046 -0.00053
O33 0.00006 -0.00007 0.00056
O34 0.00067 0.00308 0.00209
O35 -0.00102 -0.00097 0.00087
O36 -0.00075 -0.00024 -0.00137

O18 moved by 0.00074 0.01498 0.00001
K1 0.00040 0.00466 0.00085
K2 0.00023 -0.00181 0.00060
K3 0.00042 0.00073 -0.00073
K4 0.00059 -0.00002 -0.00068
Tl1 0.00041 -0.00056 0.00048
Tl2 -0.00029 -0.00030 -0.00059
Tl3 -0.00023 0.00064 0.00253
Tl4 -0.00127 0.00017 -0.00201
Rb1 0.00026 -0.00163 0.00062
Rb2 -0.00370 0.00360 -0.00099
Rb3 0.00024 0.00319 -0.00017
Rb4 -0.00047 -0.00223 0.00091
P1 0.00079 -0.00123 -0.00123
P2 0.00004 -0.00353 0.00104
P3 0.00708 0.00138 0.00065
P4 0.00231 -0.00087 0.00059
P5 -0.00124 -0.00063 0.00035
P6 0.14049 0.11088 0.00752
P7 0.00875 -0.01361 -0.02459
P8 0.00310 0.00043 -0.00243
P9 -0.00162 0.00170 0.00101
P10 0.00358 -0.01050 0.00088
P11 -0.00046 -0.00626 -0.00057
P12 0.00146 0.00177 0.00084
O1 -0.00165 -0.00052 -0.00023
O2 -0.00021 0.00024 0.00119
O3 -0.02383 -0.00741 -0.01218
O4 0.00097 0.00272 0.00068
O5 0.00051 0.00171 0.00057
O6 0.00067 0.00199 0.00028
O7 0.00137 0.00441 -0.00164
O8 -0.00283 0.00023 -0.00090
O9 -0.00066 0.00065 0.00202
O10 0.00111 0.00153 0.00113
O11 -0.00206 0.00156 -0.00350
O12 -0.00064 0.00056 -0.00109
O13 -0.00195 -0.00032 0.00029
O14 0.03805 0.02693 0.02196
O15 -0.00107 0.00862 0.00202
O16 -0.00003 0.00028 0.00004
O17 0.00044 -0.00056 0.00015
O18 -0.15647 -0.11594 -0.00563
O19 -0.00351 -0.00624 -0.00050
O20 -0.00139 -0.00079 0.00014
O21 0.00047 0.00032 -0.00009
O22 -0.00274 -0.02049 0.00280
O23 -0.00148 -0.00188 0.00472
O24 0.00011 -0.00078 0.00176
O25 -0.00071 -0.00015 0.00011
O26 -0.00136 0.00293 0.00099
O27 -0.00101 0.00218 -0.00147
O28 0.00107 0.00007 -0.00057
O29 0.00100 0.00215 -0.00028
O30 0.00047 0.00144 0.00006
O31 -0.00020 0.00307 0.00344
O32 -0.00202 -0.00068 -0.00047
O33 0.00074 -0.00181 0.00073
O34 -0.00196 0.00564 0.00061
O35 -0.00026 0.00317 -0.00057
O36 0.00021 -0.00078 -0.00143

O18 moved by -0.00074 -0.01498 -0.00001
K1 0.00035 -0.00439 -0.00064
K2 -0.00023 0.00187 -0.00063
K3 0.00081 -0.00127 -0.00040
K4 0.00003 0.00104 0.00077
Tl1 0.00045 0.00075 -0.00031
Tl2 -0.00031 -0.00112 0.00074
Tl3 0.00014 -0.00223 -0.00202
Tl4 0.00066 0.00022 0.00119
Rb1 0.00037 0.00075 0.00037
Rb2 0.00410 -0.00335 0.00136
Rb3 -0.00049 -0.00332 0.00018
Rb4 0.00055 0.00284 -0.00175
P1 0.00129 0.00170 0.00025
P2 -0.00180 0.00135 -0.00066
P3 -0.00653 -0.00001 -0.00264
P4 0.00129 0.00258 0.00257
P5 -0.00143 0.00160 0.00015
P6 -0.14453 -0.11542 -0.00897
P7 -0.00653 0.01497 0.02188
P8 0.00070 -0.00059 0.00463
P9 -0.00040 -0.00184 0.00168
P10 -0.00675 0.01181 -0.00201
P11 0.00044 0.00960 0.00071
P12 0.00139 0.00006 -0.00085
O1 -0.00168 -0.00084 -0.00008
O2 -0.00031 -0.00043 0.00134
O3 0.02899 0.00573 0.01526
O4 0.00111 -0.00002 -0.00085
O5 0.00046 0.00034 0.00064
O6 0.00340 -0.00137 0.00090
O7 -0.00215 -0.00463 0.00210
O8 -0.00242 -0.00058 -0.00103
O9 -0.00094 -0.00118 0.00140
O10 -0.00038 -0.00070 0.00050
O11 0.00065 0.00014 -0.00008
O12 0.00082 -0.00252 -0.00339
O13 -0.00136 -0.00115 0.00029
O14 -0.03891 -0.02444 -0.01855
O15 0.00543 -0.00765 -0.00111
O16 0.00041 -0.00063 -0.00103
O17 0.00048 0.00073 -0.00018
O18 0.15864 0.11982 0.00654
O19 0.00125 0.00213 -0.00035
O20 -0.00020 0.00117 -0.00136
O21 0.00071 -0.00035 0.00084
O22 0.00275 0.02053 -0.00245
O23 0.00013 0.00083 -0.00704
O24 -0.00105 0.00048 -0.00367
O25 -0.00170 0.00157 -0.00241
O26 -0.00079 -0.00933 -0.00271
O27 0.00054 -0.00160 0.00031
O28 0.00078 0.00205 0.00001
O29 0.00007 0.00072 0.00010
O30 0.00351 -0.00142 0.00016
O31 -0.00094 -0.00854 -0.00325
O32 -0.00157 -0.00047 0.00004
O33 0.00041 0.00070 -0.00021
O34 0.00104 -0.00330 0.00351
O35 -0.00050 -0.00297 0.00054
O36 -0.00024 -0.00043 -0.00033

O18 moved by 0.00147 0.00111 0.01489
K1 0.00045 0.00145 0.00423
K2 -0.00010 0.00087 -0.00043
K3 0.00034 -0.00057 -0.00293
K4 0.00029 0.00028 -0.00143
Tl1 0.00036 0.00080 -0.00174
Tl2 0.00048 -0.00308 -0.00194
Tl3 0.00015 0.00259 -0.00473
Tl4 -0.00067 -0.00103 -0.00130
Rb1 0.00015 -0.00030 0.00048
Rb2 0.00512 -0.00078 0.00509
Rb3 -0.00072 -0.00090 0.00692
Rb4 -0.00002 0.00019 0.00127
P1 0.00156 0.00216 -0.00365
P2 -0.00066 0.00181 0.00509
P3 -0.01700 0.00410 -0.00179
P4 0.00174 0.00157 0.00001
P5 -0.00129 0.00052 -0.00477
P6 0.08985 0.02660 0.09801
P7 0.00300 -0.01052 -0.00739
P8 0.00167 -0.00217 -0.00661
P9 -0.00175 -0.00005 -0.00449
P10 0.00000 -0.00097 0.00812
P11 0.00078 0.00292 0.00144
P12 0.00116 0.00087 -0.00352
O1 -0.00103 -0.00131 0.00150
O2 0.00349 -0.00443 -0.00380
O3 0.05725 -0.01331 0.01301
O4 0.00076 0.00081 0.00123
O5 0.00079 0.00097 0.00185
O6 0.00151 -0.00023 -0.00133
O7 -0.00085 -0.00182 -0.00083
O8 -0.00272 0.00029 0.00015
O9 -0.00107 -0.00125 0.00362
O10 0.00139 0.00031 -0.00165
O11 0.00223 -0.00168 0.00156
O12 -0.00036 -0.00043 -0.00153
O13 -0.00094 -0.00121 0.00201
O14 0.01832 0.01628 -0.00647
O15 -0.00054 0.00577 -0.00221
O16 -0.00007 0.00217 0.00257
O17 0.00051 0.00020 0.00223
O18 -0.12530 -0.02266 -0.10356
O19 0.00240 -0.00005 -0.00122
O20 -0.00049 0.00098 0.00160
O21 0.00089 -0.00136 0.00338
O22 -0.03912 -0.00334 -0.00508
O23 -0.00005 0.00218 0.00090
O24 0.00046 0.00142 0.00382
O25 0.00020 -0.00008 0.00198
O26 -0.00119 -0.00336 -0.00286
O27 -0.00083 0.00002 -0.00183
O28 0.00069 0.00195 0.00196
O29 -0.00017 0.00049 0.00284
O30 0.00153 -0.00035 -0.00191
O31 -0.00017 0.00013 0.00059
O32 -0.00109 -0.00093 0.00106
O33 0.00024 -0.00062 0.00341
O34 0.00005 -0.00059 -0.00145
O35 -0.00059 0.00029 0.00007
O36 -0.00101 -0.00157 0.00044

O18 moved by -0.00147 -0.00111 -0.01489
K1 0.00033 -0.00062 -0.00377
K2 0.00012 -0.00080 0.00042
K3 0.00088 0.00002 0.00180
K4 0.00033 0.00074 0.00152
Tl1 0.00050 -0.00060 0.00191
Tl2 -0.00107 0.00168 0.00207
Tl3 -0.00026 -0.00421 0.00526
Tl4 0.00007 0.00141 0.00050
Rb1 0.00048 -0.00058 0.00049
Rb2 -0.00486 0.00112 -0.00470
Rb3 0.00029 0.00064 -0.00628
Rb4 0.00011 0.00042 -0.00213
P1 0.00052 -0.00172 0.00268
P2 -0.00107 -0.00391 -0.00467
P3 0.01743 -0.00277 -0.00025
P4 0.00188 0.00013 0.00310
P5 -0.00138 0.00047 0.00524
P6 -0.09592 -0.02887 -0.10117
P7 -0.00096 0.01195 0.00498
P8 0.00213 0.00203 0.00883
P9 -0.00027 -0.00010 0.00716
P10 -0.00323 0.00231 -0.00927
P11 -0.00084 0.00043 -0.00127
P12 0.00168 0.00095 0.00352
O1 -0.00230 -0.00004 -0.00181
O2 -0.00395 0.00415 0.00628
O3 -0.05103 0.01109 -0.00975
O4 0.00132 0.00190 -0.00139
O5 0.00018 0.00108 -0.00065
O6 0.00252 0.00083 0.00250
O7 0.00009 0.00161 0.00125
O8 -0.00253 -0.00063 -0.00206
O9 -0.00053 0.00073 -0.00021
O10 -0.00064 0.00051 0.00328
O11 -0.00362 0.00336 -0.00509
O12 0.00051 -0.00153 -0.00291
O13 -0.00237 -0.00026 -0.00141
O14 -0.02020 -0.01441 0.00905
O15 0.00494 -0.00492 0.00303
O16 0.00045 -0.00253 -0.00355
O17 0.00040 -0.00003 -0.00225
O18 0.12941 0.02499 0.10581
O19 -0.00465 -0.00401 0.00037
O20 -0.00111 -0.00061 -0.00282
O21 0.00030 0.00131 -0.00262
O22 0.03960 0.00344 0.00550
O23 -0.00127 -0.00317 -0.00329
O24 -0.00143 -0.00175 -0.00574
O25 -0.00261 0.00150 -0.00428
O26 -0.00095 -0.00305 0.00112
O27 0.00037 0.00055 0.00066
O28 0.00116 0.00017 -0.00252
O29 0.00124 0.00239 -0.00304
O30 0.00248 0.00038 0.00212
O31 -0.00097 -0.00567 -0.00046
O32 -0.00250 -0.00021 -0.00148
O33 0.00090 -0.00046 -0.00289
O34 -0.00094 0.00289 0.00560
O35 -0.00016 -0.00009 -0.00012
O36 0.00100 0.00038 -0.00220

O19 moved by 0.01500 -0.00003 0.00002
K1 -0.00062 -0.00004 -0.00026
K2 -0.00065 -0.00152 0.00059
K3 0.00055 0.00031 0.00162
K4 -0.00004 0.00030 0.00007
Tl1 0.00144 -0.00052 0.00099
Tl2 0.00017 -0.00088 -0.00078
Tl3 -0.00053 -0.00027 -0.00070
Tl4 0.00107 -0.00460 -0.00166
Rb1 0.00032 -0.00065 0.00052
Rb2 0.00226 0.00058 -0.00029
Rb3 0.00623 -0.00203 0.00409
Rb4 0.00037 0.00036 -0.00058
P1 0.00164 0.00037 -0.00174
P2 -0.00056 -0.00225 -0.00147
P3 0.23527 0.26597 -0.00506
P4 0.00150 0.00040 0.00116
P5 -0.00137 0.00120 -0.00024
P6 -0.01651 0.01766 -0.02776
P7 -0.00502 0.00841 0.00224
P8 0.00087 0.00045 0.00039
P9 -0.00069 0.00193 -0.00252
P10 -0.00447 -0.00063 0.00013
P11 0.00154 0.00104 0.00055
P12 0.00138 0.00020 -0.00014
O1 -0.00177 -0.00048 0.00001
O2 -0.01129 -0.00595 -0.00300
O3 0.04969 0.02613 0.02416
O4 0.00091 0.00167 0.00052
O5 -0.00002 0.00088 0.00062
O6 -0.00015 0.00068 0.00113
O7 -0.00020 -0.00086 -0.00031
O8 -0.00233 0.00010 -0.00102
O9 -0.00134 0.00051 0.00289
O10 0.00013 0.00051 0.00125
O11 -0.01328 0.01521 -0.00329
O12 0.00014 -0.00084 -0.00201
O13 -0.00137 -0.00087 0.00064
O14 0.00486 -0.00672 0.00198
O15 0.00536 -0.00009 0.00060
O16 0.00028 -0.00048 -0.00045
O17 -0.00022 -0.00089 0.00092
O18 0.00965 -0.00226 0.00332
O19 -0.26653 -0.30565 -0.00288
O20 -0.00024 0.00023 -0.00049
O21 0.00174 -0.00112 0.00133
O22 0.00008 -0.00152 0.00699
O23 0.00258 -0.00245 -0.00256
O24 -0.00017 -0.00067 -0.00091
O25 -0.00039 0.00005 -0.00016
O26 -0.00089 -0.00269 -0.00086
O27 -0.00128 0.00143 -0.00078
O28 0.00065 0.00120 0.00069
O29 0.00015 0.00124 0.00036
O30 0.00311 0.00146 -0.00056
O31 -0.00145 -0.00430 -0.00086
O32 -0.00148 -0.00037 -0.00016
O33 0.00086 -0.00032 0.00307
O34 0.00061 0.00097 0.00174
O35 -0.00003 0.00078 -0.00015
O36 -0.00049 -0.00028 -0.00092

O19 moved by -0.01500 0.00003 -0.00002
K1 0.00142 0.00101 0.00074
K2 0.00064 0.00157 -0.00061
K3 0.00065 -0.00084 -0.00274
K4 0.00066 0.00071 0.00002
Tl1 -0.00056 0.00069 -0.00080
Tl2 -0.00079 -0.00050 0.00094
Tl3 0.00047 -0.00135 0.00124
Tl4 -0.00164 0.00485 0.00079
Rb1 0.00031 -0.00024 0.00046
Rb2 -0.00186 -0.00026 0.00063
Rb3 -0.00576 0.00165 -0.00378
Rb4 -0.00029 0.00023 -0.00026
P1 0.00045 0.00007 0.00076
P2 -0.00127 -0.00015 0.00182
P3 -0.23699 -0.27840 0.00296
P4 0.00212 0.00130 0.00197
P5 -0.00129 -0.00020 0.00071
P6 0.01460 -0.01951 0.02658
P7 0.00719 -0.00711 -0.00488
P8 0.00294 -0.00060 0.00178
P9 -0.00131 -0.00204 0.00518
P10 0.00127 0.00190 -0.00125
P11 -0.00152 0.00227 -0.00037
P12 0.00146 0.00162 0.00015
O1 -0.00157 -0.00087 -0.00032
O2 0.01096 0.00638 0.00578
O3 -0.04580 -0.02911 -0.02169
O4 0.00116 0.00105 -0.00067
O5 0.00098 0.00117 0.00059
O6 0.00426 -0.00004 0.00005
O7 -0.00059 0.00065 0.00073
O8 -0.00292 -0.00045 -0.00090
O9 -0.00027 -0.00102 0.00053
O10 0.00061 0.00037 0.00043
O11 0.01233 -0.01340 -0.00024
O12 0.00001 -0.00112 -0.00245
O13 -0.00194 -0.00060 -0.00005
O14 -0.00691 0.00862 0.00090
O15 -0.00100 0.00095 0.00021
O16 0.00010 0.00012 -0.00053
O17 0.00113 0.00105 -0.00095
O18 -0.00917 0.00342 -0.00233
O19 0.26680 0.31626 0.00216
O20 -0.00135 0.00014 -0.00072
O21 -0.00053 0.00106 -0.00055
O22 0.00030 0.00169 -0.00671
O23 -0.00392 0.00146 0.00021
O24 -0.00077 0.00036 -0.00096
O25 -0.00202 0.00136 -0.00212
O26 -0.00125 -0.00369 -0.00086
O27 0.00077 -0.00079 -0.00041
O28 0.00120 0.00091 -0.00125
O29 0.00092 0.00164 -0.00055
O30 0.00088 -0.00140 0.00077
O31 0.00031 -0.00117 0.00104
O32 -0.00211 -0.00077 -0.00027
O33 0.00028 -0.00077 -0.00252
O34 -0.00152 0.00135 0.00239
O35 -0.00072 -0.00056 0.00010
O36 0.00047 -0.00090 -0.00085

O19 moved by 0.00074 0.01498 0.00001
K1 0.00054 0.00026 -0.00083
K2 -0.00150 -0.00468 0.00072
K3 0.00089 0.00369 -0.00066
K4 -0.00016 -0.00047 -0.00102
Tl1 0.00260 -0.00394 0.00341
Tl2 -0.00068 0.00032 -0.00175
Tl3 -0.00025 0.00008 -0.00008
Tl4 -0.00128 -0.00181 -0.00019
Rb1 0.00055 -0.00168 0.00043
Rb2 0.00047 0.00403 0.00054
Rb3 -0.00294 0.00493 -0.00034
Rb4 0.00029 -0.00192 0.00046
P1 0.00181 -0.00052 -0.00610
P2 -0.00424 -0.03322 -0.00558
P3 0.26544 0.56708 -0.01643
P4 0.00094 -0.00248 0.00115
P5 -0.00135 -0.00064 0.00287
P6 -0.00342 0.02220 -0.01135
P7 0.00310 0.00022 -0.00067
P8 0.00163 0.00203 0.00016
P9 -0.00064 0.00575 -0.00333
P10 -0.00664 -0.00593 0.00253
P11 0.00628 -0.00962 0.00526
P12 0.00086 0.00127 -0.00073
O1 -0.00121 -0.00053 0.00100
O2 0.01100 0.06147 0.03058
O3 0.02228 -0.00782 0.01260
O4 0.00074 0.00360 0.00237
O5 -0.00044 0.00212 0.00012
O6 0.00668 0.00675 0.00239
O7 -0.00114 0.00383 -0.00135
O8 -0.00178 0.00077 -0.00145
O9 -0.00256 0.00360 0.00654
O10 -0.00177 0.00681 0.00642
O11 0.02027 0.03098 -0.01535
O12 0.00020 -0.00005 -0.00196
O13 -0.00206 0.00017 -0.00045
O14 -0.00744 -0.00499 -0.00261
O15 0.00273 0.00191 -0.00119
O16 0.00028 -0.00110 -0.00141
O17 -0.00069 -0.00263 0.00073
O18 0.00356 -0.00393 0.00271
O19 -0.30953 -0.65745 -0.00289
O20 -0.00049 -0.00058 -0.00038
O21 0.00205 0.00020 -0.00142
O22 -0.00009 -0.00396 0.00267
O23 -0.00267 -0.00136 -0.00080
O24 -0.00047 -0.00141 -0.00058
O25 0.00009 -0.00106 0.00060
O26 -0.00118 0.00193 0.00009
O27 -0.00546 0.00917 -0.00476
O28 0.00073 -0.00004 0.00061
O29 0.00012 0.00166 0.00151
O30 0.00495 0.00341 -0.00297
O31 -0.00254 -0.00183 -0.00099
O32 -0.00144 -0.00038 0.00002
O33 0.00172 -0.00358 0.00445
O34 0.00100 0.00203 0.00042
O35 0.00254 0.00775 -0.00284
O36 -0.00028 -0.00041 -0.00093

O19 moved by -0.00074 -0.01498 -0.00001
K1 0.00024 0.00067 0.00130
K2 0.00154 0.00472 -0.00074
K3 0.00032 -0.00424 -0.00041
K4 0.00078 0.00150 0.00110
Tl1 -0.00177 0.00412 -0.00328
Tl2 0.00008 -0.00173 0.00192
Tl3 0.00018 -0.00168 0.00059
Tl4 0.00070 0.00257 -0.00045
Rb1 0.00007 0.00080 0.00055
Rb2 -0.00007 -0.00372 -0.00020
Rb3 0.00270 -0.00504 0.00038
Rb4 -0.00020 0.00253 -0.00130
P1 0.00029 0.00100 0.00506
P2 0.00256 0.03130 0.00597
P3 -0.29864 -0.61653 0.01491
P4 0.00269 0.00418 0.00198
P5 -0.00131 0.00159 -0.00238
P6 0.00141 -0.02363 0.00974
P7 -0.00094 0.00128 -0.00194
P8 0.00217 -0.00220 0.00201
P9 -0.00139 -0.00588 0.00604
P10 0.00337 0.00728 -0.00366
P11 -0.00641 0.01291 -0.00508
P12 0.00197 0.00058 0.00070
O1 -0.00211 -0.00083 -0.00129
O2 -0.01174 -0.06331 -0.02911
O3 -0.01653 0.00631 -0.00933
O4 0.00132 -0.00090 -0.00251
O5 0.00142 -0.00006 0.00109
O6 -0.00273 -0.00619 -0.00122
O7 0.00040 -0.00398 0.00177
O8 -0.00348 -0.00112 -0.00047
O9 0.00093 -0.00410 -0.00307
O10 0.00256 -0.00607 -0.00489
O11 -0.02228 -0.02996 0.01242
O12 -0.00005 -0.00190 -0.00249
O13 -0.00126 -0.00163 0.00104
O14 0.00544 0.00670 0.00548
O15 0.00169 -0.00109 0.00202
O16 0.00010 0.00077 0.00044
O17 0.00162 0.00281 -0.00078
O18 -0.00303 0.00501 -0.00163
O19 0.34159 0.70551 0.00184
O20 -0.00111 0.00096 -0.00083
O21 -0.00088 -0.00020 0.00216
O22 0.00042 0.00411 -0.00225
O23 0.00132 0.00027 -0.00155
O24 -0.00047 0.00112 -0.00129
O25 -0.00250 0.00247 -0.00290
O26 -0.00093 -0.00834 -0.00183
O27 0.00503 -0.00863 0.00362
O28 0.00113 0.00215 -0.00118
O29 0.00093 0.00119 -0.00168
O30 -0.00091 -0.00336 0.00315
O31 0.00137 -0.00372 0.00116
O32 -0.00215 -0.00077 -0.00044
O33 -0.00056 0.00245 -0.00393
O34 -0.00189 0.00026 0.00370
O35 -0.00324 -0.00751 0.00280
O36 0.00026 -0.00080 -0.00083

O19 moved by 0.00147 0.00111 0.01489
K1 0.00061 -0.00046 -0.00030
K2 0.00087 0.00051 0.00158
K3 0.00332 -0.00095 -0.00463
K4 0.00008 0.00033 -0.00033
Tl1 -0.00091 0.00189 -0.00208
Tl2 -0.00059 -0.00135 -0.00289
Tl3 -0.00018 -0.00027 -0.00195
Tl4 -0.00035 0.00202 0.00369
Rb1 0.00044 -0.00049 -0.00046
Rb2 -0.00011 0.00111 0.00447
Rb3 0.00299 -0.00130 0.00480
Rb4 -0.00019 0.00062 -0.00050
P1 0.00091 0.00104 -0.00399
P2 -0.00450 -0.01901 -0.00073
P3 0.04192 0.05575 0.09433
P4 0.00154 0.00085 -0.00123
P5 -0.00129 0.00062 -0.00303
P6 -0.00952 0.00502 -0.00511
P7 0.00004 0.00389 0.00795
P8 0.00213 -0.00058 -0.00378
P9 -0.00228 0.00025 -0.00539
P10 -0.00097 0.00158 0.00165
P11 0.00254 -0.00009 0.00551
P12 0.00093 0.00025 -0.00463
O1 -0.00085 -0.00118 0.00180
O2 0.00677 0.05403 0.01052
O3 0.02303 0.01170 -0.00841
O4 0.00096 0.00175 0.00157
O5 0.00097 0.00083 0.00157
O6 0.00515 0.00403 0.00041
O7 -0.00093 0.00035 -0.00194
O8 -0.00256 0.00020 0.00057
O9 -0.00147 -0.00044 0.00398
O10 -0.00029 0.00401 0.00382
O11 -0.01728 -0.03783 -0.00603
O12 -0.00029 -0.00073 -0.00081
O13 -0.00107 -0.00115 0.00194
O14 0.00309 -0.00444 -0.00185
O15 0.00215 0.00005 -0.00183
O16 0.00002 0.00092 0.00154
O17 0.00088 -0.00006 0.00276
O18 0.00131 -0.00013 0.00020
O19 -0.05409 -0.08576 -0.09543
O20 -0.00066 0.00040 0.00113
O21 0.00003 -0.00092 0.00199
O22 0.00302 -0.00015 0.00323
O23 -0.00150 0.00080 -0.00439
O24 -0.00141 0.00071 0.00188
O25 0.00022 -0.00004 0.00137
O26 -0.00148 -0.00363 -0.00232
O27 -0.00281 0.00546 -0.00555
O28 0.00064 0.00243 0.00243
O29 0.00019 0.00138 0.00152
O30 0.00193 -0.00109 -0.00215
O31 -0.00192 -0.00383 -0.00208
O32 -0.00138 -0.00056 0.00119
O33 0.00182 -0.00018 0.00395
O34 -0.00029 0.00048 0.00154
O35 0.00080 0.00237 -0.00259
O36 -0.00008 -0.00102 0.00151

O19 moved by -0.00147 -0.00111 -0.01489
K1 0.00018 0.00141 0.00076
K2 -0.00087 -0.00048 -0.00160
K3 -0.00206 0.00042 0.00350
K4 0.00054 0.00068 0.00042
Tl1 0.00179 -0.00172 0.00228
Tl2 -0.00001 -0.00003 0.00305
Tl3 0.00011 -0.00135 0.00248
Tl4 -0.00026 -0.00164 -0.00456
Rb1 0.00018 -0.00040 0.00143
Rb2 0.00065 -0.00074 -0.00461
Rb3 -0.00311 0.00114 -0.00476
Rb4 0.00029 -0.00003 -0.00035
P1 0.00119 -0.00062 0.00302
P2 0.00276 0.01672 0.00112
P3 -0.03920 -0.04977 -0.09545
P4 0.00208 0.00084 0.00436
P5 -0.00138 0.00037 0.00354
P6 0.00764 -0.00641 0.00342
P7 0.00213 -0.00250 -0.01055
P8 0.00168 0.00045 0.00596
P9 0.00025 -0.00036 0.00803
P10 -0.00228 -0.00028 -0.00280
P11 -0.00259 0.00336 -0.00534
P12 0.00191 0.00156 0.00465
O1 -0.00249 -0.00017 -0.00212
O2 -0.00713 -0.05493 -0.00806
O3 -0.01749 -0.01360 0.01192
O4 0.00111 0.00097 -0.00172
O5 0.00000 0.00123 -0.00037
O6 -0.00112 -0.00342 0.00076
O7 0.00017 -0.00053 0.00237
O8 -0.00269 -0.00056 -0.00250
O9 -0.00014 -0.00007 -0.00055
O10 0.00105 -0.00317 -0.00219
O11 0.01587 0.03924 0.00248
O12 0.00044 -0.00122 -0.00364
O13 -0.00225 -0.00032 -0.00135
O14 -0.00508 0.00621 0.00478
O15 0.00223 0.00079 0.00265
O16 0.00036 -0.00128 -0.00253
O17 0.00005 0.00020 -0.00279
O18 -0.00074 0.00121 0.00090
O19 0.04910 0.07801 0.09405
O20 -0.00094 -0.00003 -0.00234
O21 0.00116 0.00088 -0.00125
O22 -0.00276 0.00028 -0.00285
O23 0.00015 -0.00184 0.00203
O24 0.00048 -0.00103 -0.00377
O25 -0.00262 0.00144 -0.00366
O26 -0.00065 -0.00274 0.00060
O27 0.00235 -0.00490 0.00440
O28 0.00121 -0.00031 -0.00299
O29 0.00087 0.00150 -0.00170
O30 0.00209 0.00114 0.00236
O31 0.00077 -0.00167 0.00225
O32 -0.00222 -0.00058 -0.00162
O33 -0.00064 -0.00090 -0.00339
O34 -0.00061 0.00183 0.00260
O35 -0.00154 -0.00214 0.00254
O36 0.00006 -0.00016 -0.00330

O20 moved by 0.01500 -0.00003 0.00002
K1 0.00243 -0.00017 0.00103
K2 0.00029 -0.00015 -0.00057
K3 0.00330 0.00036 -0.00123
K4 0.00090 0.00084 -0.00022
Tl1 -0.00134 -0.00020 -0.00033
Tl2 -0.01026 -0.00070 -0.00039
Tl3 0.00248 -0.00744 -0.00235
Tl4 -0.00093 0.00056 -0.00114
Rb1 -0.00004 -0.00191 0.00183
Rb2 -0.00084 0.00161 0.00161
Rb3 -0.00013 -0.00016 -0.00125
Rb4 -0.00037 0.00010 -0.00085
P1 -0.00162 -0.00139 0.00106
P2 -0.00047 -0.00140 -0.00269
P3 -0.00068 0.00036 -0.00166
P4 0.00293 0.00172 0.00264
P5 0.01920 -0.01294 -0.01675
P6 0.00134 -0.00075 -0.00448
P7 0.00104 0.00016 -0.00247
P8 0.65262 0.08594 -0.02009
P9 -0.03485 0.00383 -0.00404
P10 -0.00036 0.00047 -0.00253
P11 -0.00071 0.00139 -0.00145
P12 -0.00008 0.00578 0.00162
O1 -0.00050 -0.00135 -0.00014
O2 0.00000 0.00042 0.00178
O3 0.00286 -0.00119 0.00257
O4 0.00152 0.00212 -0.00104
O5 -0.00113 0.00601 0.00369
O6 0.00194 0.00017 0.00127
O7 -0.00007 0.00029 0.00064
O8 -0.00327 -0.00102 -0.00207
O9 -0.00030 0.00086 0.00080
O10 0.00226 -0.00083 0.00391
O11 -0.00042 0.00034 -0.00155
O12 -0.00109 -0.00152 -0.00249
O13 -0.00901 -0.00326 -0.00279
O14 -0.00132 0.00148 0.00258
O15 0.00214 0.00033 0.00116
O16 0.01614 0.02809 0.01438
O17 0.01103 0.00356 -0.00080
O18 -0.00118 0.00004 0.00102
O19 -0.00056 -0.00175 -0.00035
O20 -0.75961 -0.09013 0.01342
O21 -0.00286 0.00039 0.00458
O22 -0.00029 0.00072 0.00274
O23 -0.00132 -0.00035 -0.00087
O24 0.04218 0.00445 -0.01735
O25 0.05846 -0.01419 0.02520
O26 -0.00120 -0.00241 0.00022
O27 0.00015 -0.00001 0.00065
O28 0.00653 -0.00353 -0.00329
O29 0.00148 0.00345 -0.00116
O30 0.00124 -0.00030 0.00069
O31 -0.00025 -0.00251 0.00052
O32 -0.00260 -0.00194 -0.00144
O33 0.00605 -0.00357 0.00488
O34 -0.00216 0.00261 0.00454
O35 -0.00023 0.00006 0.00075
O36 0.00152 -0.00148 -0.00196

O20 moved by -0.01500 0.00003 -0.00002
K1 -0.00166 0.00110 -0.00051
K2 -0.00028 0.00021 0.00054
K3 -0.00203 -0.00089 0.00000
K4 -0.00029 0.00018 0.00031
Tl1 0.00220 0.00041 0.00050
Tl2 0.00984 -0.00067 0.00059
Tl3 -0.00245 0.00583 0.00288
Tl4 0.00033 -0.00019 0.00033
Rb1 0.00065 0.00105 -0.00086
Rb2 0.00122 -0.00135 -0.00123
Rb3 -0.00012 0.00003 0.00129
Rb4 0.00047 0.00052 0.00002
P1 0.00375 0.00185 -0.00207
P2 -0.00125 -0.00070 0.00303
P3 0.00097 0.00101 -0.00043
P4 0.00081 -0.00003 0.00052
P5 -0.02206 0.01385 0.01729
P6 -0.00319 -0.00086 0.00306
P7 0.00115 0.00120 -0.00015
P8 -0.72085 -0.09852 0.02459
P9 0.03298 -0.00401 0.00673
P10 -0.00287 0.00087 0.00142
P11 0.00062 0.00195 0.00161
P12 0.00292 -0.00407 -0.00168
O1 -0.00285 0.00001 -0.00018
O2 -0.00048 -0.00067 0.00074
O3 0.00267 -0.00068 0.00056
O4 0.00052 0.00057 0.00090
O5 0.00212 -0.00399 -0.00252
O6 0.00208 0.00042 -0.00009
O7 -0.00068 -0.00049 -0.00021
O8 -0.00204 0.00063 0.00013
O9 -0.00132 -0.00139 0.00263
O10 -0.00149 0.00161 -0.00221
O11 -0.00096 0.00133 -0.00198
O12 0.00121 -0.00041 -0.00196
O13 0.00568 0.00185 0.00338
O14 -0.00065 0.00033 0.00035
O15 0.00222 0.00050 -0.00035
O16 -0.01593 -0.02895 -0.01553
O17 -0.01012 -0.00341 0.00073
O18 0.00170 0.00108 0.00003
O19 -0.00167 -0.00233 -0.00048
O20 0.83205 0.10310 -0.01659
O21 0.00408 -0.00039 -0.00382
O22 0.00058 -0.00053 -0.00237
O23 -0.00002 -0.00067 -0.00147
O24 -0.04392 -0.00487 0.01605
O25 -0.06210 0.01602 -0.02827
O26 -0.00092 -0.00401 -0.00196
O27 -0.00059 0.00057 -0.00179
O28 -0.00469 0.00574 0.00275
O29 -0.00043 -0.00057 0.00099
O30 0.00278 0.00033 -0.00048
O31 -0.00090 -0.00299 -0.00035
O32 -0.00099 0.00082 0.00103
O33 -0.00496 0.00254 -0.00445
O34 0.00128 -0.00032 -0.00044
O35 -0.00051 0.00014 -0.00080
O36 -0.00160 0.00030 0.00021

O20 moved by 0.00074 0.01498 0.00001
K1 0.00027 0.00080 0.00287
K2 0.00025 -0.00064 -0.00095
K3 0.00141 0.00322 -0.00213
K4 0.00051 -0.00115 0.00053
Tl1 -0.00057 -0.00042 -0.00165
Tl2 -0.00205 0.00229 0.00007
Tl3 -0.00027 0.00347 0.00116
Tl4 -0.00036 -0.00024 -0.00039
Rb1 0.00005 -0.00380 0.00210
Rb2 0.00048 0.00122 -0.00006
Rb3 -0.00035 0.00098 -0.00050
Rb4 -0.00047 -0.00156 -0.00082
P1 0.00056 -0.00683 0.00046
P2 -0.00112 -0.00066 0.00147
P3 -0.00064 0.00256 -0.00199
P4 0.00794 -0.01305 0.00460
P5 0.00624 -0.01610 -0.02345
P6 -0.00055 0.00089 -0.00425
P7 0.00068 -0.00014 -0.00226
P8 0.11709 0.10400 -0.00209
P9 0.00362 0.00097 0.00200
P10 -0.00016 -0.00142 -0.00408
P11 0.00033 0.00002 -0.00145
P12 0.00200 0.00085 0.00321
O1 -0.00254 0.00093 -0.00149
O2 -0.00005 -0.00092 0.00103
O3 0.00352 -0.00191 0.00306
O4 0.00137 0.00925 0.00038
O5 0.00102 0.00746 0.00392
O6 0.00198 0.00039 0.00027
O7 -0.00009 0.00056 0.00060
O8 -0.00431 0.00117 -0.00151
O9 -0.00077 0.00295 0.00087
O10 0.00060 0.00064 -0.00013
O11 -0.00061 -0.00039 -0.00088
O12 -0.00177 0.00434 -0.00388
O13 -0.00576 0.01090 0.00160
O14 -0.00101 0.00083 0.00216
O15 0.00224 0.00050 0.00143
O16 0.04078 0.02648 0.01757
O17 -0.00169 -0.00372 0.00014
O18 -0.00003 -0.00044 0.00145
O19 -0.00104 -0.00280 -0.00014
O20 -0.13748 -0.11135 0.00268
O21 -0.00012 -0.00060 0.00683
O22 0.00105 -0.00213 0.00199
O23 -0.00074 -0.00053 -0.00116
O24 -0.00060 -0.01986 0.00080
O25 -0.02627 -0.00544 -0.01183
O26 -0.00139 -0.00077 0.00099
O27 -0.00046 0.00066 -0.00076
O28 0.00075 -0.00026 -0.00064
O29 0.00200 0.00504 -0.00187
O30 0.00109 0.00039 0.00093
O31 -0.00042 -0.00211 0.00035
O32 -0.00314 0.00022 -0.00163
O33 -0.00034 -0.00037 -0.00073
O34 -0.00320 0.00445 0.00641
O35 -0.00039 0.00098 0.00079
O36 0.00293 0.00021 -0.00199

O20 moved by -0.00074 -0.01498 -0.00001
K1 0.00055 0.00012 -0.00239
K2 -0.00024 0.00070 0.00093
K3 -0.00016 -0.00378 0.00097
K4 0.00012 0.00218 -0.00044
Tl1 0.00143 0.00060 0.00182
Tl2 0.00135 -0.00365 0.00009
Tl3 0.00023 -0.00464 -0.00044
Tl4 -0.00026 0.00063 -0.00043
Rb1 0.00059 0.00290 -0.00112
Rb2 -0.00011 -0.00089 0.00046
Rb3 0.00011 -0.00112 0.00051
Rb4 0.00054 0.00214 -0.00005
P1 0.00149 0.00728 -0.00139
P2 -0.00064 -0.00145 -0.00104
P3 0.00089 -0.00116 -0.00008
P4 -0.00438 0.01471 -0.00149
P5 -0.00890 0.01702 0.02396
P6 -0.00131 -0.00245 0.00278
P7 0.00150 0.00151 -0.00039
P8 -0.11072 -0.10155 0.00418
P9 -0.00597 -0.00105 0.00061
P10 -0.00303 0.00274 0.00286
P11 -0.00038 0.00328 0.00160
P12 0.00084 0.00109 -0.00315
O1 -0.00078 -0.00230 0.00118
O2 -0.00042 0.00066 0.00146
O3 0.00202 0.00003 0.00010
O4 0.00072 -0.00652 -0.00057
O5 -0.00005 -0.00542 -0.00272
O6 0.00207 0.00022 0.00090
O7 -0.00066 -0.00075 -0.00017
O8 -0.00093 -0.00150 -0.00041
O9 -0.00082 -0.00346 0.00253
O10 0.00016 0.00020 0.00174
O11 -0.00075 0.00207 -0.00265
O12 0.00193 -0.00632 -0.00056
O13 0.00244 -0.01259 -0.00113
O14 -0.00096 0.00097 0.00079
O15 0.00213 0.00032 -0.00058
O16 -0.04150 -0.02741 -0.01891
O17 0.00266 0.00391 -0.00016
O18 0.00054 0.00155 -0.00039
O19 -0.00118 -0.00129 -0.00069
O20 0.13385 0.10964 -0.00352
O21 0.00130 0.00060 -0.00609
O22 -0.00072 0.00225 -0.00161
O23 -0.00061 -0.00051 -0.00118
O24 0.00004 0.01963 -0.00270
O25 0.02426 0.00661 0.00960
O26 -0.00075 -0.00560 -0.00269
O27 0.00000 -0.00008 -0.00040
O28 0.00116 0.00228 0.00003
O29 -0.00091 -0.00215 0.00166
O30 0.00290 -0.00036 -0.00069
O31 -0.00073 -0.00339 -0.00017
O32 -0.00047 -0.00140 0.00118
O33 0.00154 -0.00077 0.00130
O34 0.00224 -0.00210 -0.00220
O35 -0.00036 -0.00078 -0.00083
O36 -0.00289 -0.00142 0.00019

O20 moved by 0.00147 0.00111 0.01489
K1 0.00072 0.00294 -0.00346
K2 0.00014 -0.00038 -0.00125
K3 0.00060 -0.00066 0.00526
K4 0.00027 0.00123 -0.00007
Tl1 0.00007 -0.00112 -0.00031
Tl2 0.00333 -0.00038 0.00533
Tl3 -0.00019 0.00040 0.00547
Tl4 -0.00042 0.00084 -0.00190
Rb1 0.00033 -0.00078 0.00188
Rb2 0.00077 -0.00131 -0.00126
Rb3 -0.00053 -0.00017 -0.00215
Rb4 -0.00026 0.00012 -0.00097
P1 0.00116 0.00085 0.00219
P2 -0.00064 -0.00136 -0.00391
P3 -0.00040 0.00053 -0.00643
P4 0.00430 -0.00249 0.01060
P5 -0.00020 -0.01199 -0.00367
P6 -0.00151 -0.00208 -0.00706
P7 0.00090 0.00090 -0.00583
P8 0.04533 0.01660 0.09604
P9 -0.01767 0.00419 0.00056
P10 -0.00108 0.00059 -0.00335
P11 -0.00052 0.00196 -0.00281
P12 0.00188 0.00435 0.00498
O1 -0.00230 -0.00092 -0.00154
O2 -0.00053 0.00087 0.00355
O3 0.00398 -0.00161 0.00421
O4 0.00127 0.00246 -0.00290
O5 0.00101 0.00409 0.00065
O6 0.00219 0.00012 0.00190
O7 -0.00024 0.00002 0.00164
O8 -0.00366 -0.00119 -0.00339
O9 -0.00091 0.00037 0.00115
O10 -0.00010 -0.00061 0.00326
O11 -0.00109 0.00085 0.00107
O12 0.00045 -0.00256 -0.00540
O13 -0.00492 0.00626 -0.00309
O14 -0.00109 0.00257 0.00405
O15 0.00289 -0.00006 0.00227
O16 0.01941 0.01449 -0.01043
O17 0.00398 0.00225 -0.00181
O18 0.00069 0.00115 0.00274
O19 -0.00094 -0.00185 0.00132
O20 -0.07329 -0.01527 -0.09638
O21 0.00181 0.00388 0.00256
O22 0.00014 0.00094 0.00292
O23 -0.00040 -0.00186 0.00154
O24 -0.04155 -0.00199 -0.00454
O25 0.05107 -0.01276 0.00666
O26 -0.00120 -0.00264 0.00063
O27 0.00049 -0.00022 0.00128
O28 0.00430 -0.00369 -0.00528
O29 0.00055 -0.00003 -0.00248
O30 0.00153 0.00012 0.00138
O31 -0.00032 -0.00286 0.00126
O32 -0.00279 -0.00129 -0.00233
O33 0.00336 -0.00287 0.00299
O34 -0.00170 0.00227 0.00433
O35 -0.00042 -0.00029 0.00147
O36 0.00193 -0.00090 -0.00315

O20 moved by -0.00147 -0.00111 -0.01489
K1 0.00009 -0.00197 0.00393
K2 -0.00013 0.00045 0.00122
K3 0.00084 0.00027 -0.00705
K4 0.00036 -0.00022 0.00016
Tl1 0.00077 0.00132 0.00046
Tl2 -0.00395 -0.00103 -0.00520
Tl3 0.00014 -0.00196 -0.00494
Tl4 -0.00020 -0.00046 0.00109
Rb1 0.00029 -0.00012 -0.00089
Rb2 -0.00040 0.00162 0.00166
Rb3 0.00029 0.00003 0.00217
Rb4 0.00035 0.00048 0.00013
P1 0.00092 -0.00042 -0.00317
P2 -0.00113 -0.00072 0.00433
P3 0.00066 0.00087 0.00438
P4 -0.00066 0.00416 -0.00746
P5 -0.00228 0.01290 0.00389
P6 -0.00035 0.00047 0.00560
P7 0.00129 0.00045 0.00322
P8 -0.03621 -0.01598 -0.09336
P9 0.01543 -0.00428 0.00211
P10 -0.00213 0.00074 0.00221
P11 0.00046 0.00137 0.00297
P12 0.00094 -0.00252 -0.00498
O1 -0.00103 -0.00043 0.00123
O2 0.00006 -0.00114 -0.00107
O3 0.00156 -0.00027 -0.00107
O4 0.00080 0.00026 0.00274
O5 -0.00005 -0.00199 0.00060
O6 0.00186 0.00047 -0.00073
O7 -0.00052 -0.00022 -0.00121
O8 -0.00160 0.00084 0.00147
O9 -0.00069 -0.00088 0.00226
O10 0.00087 0.00143 -0.00163
O11 -0.00028 0.00082 -0.00462
O12 -0.00031 0.00061 0.00094
O13 0.00156 -0.00777 0.00369
O14 -0.00087 -0.00076 -0.00112
O15 0.00147 0.00089 -0.00146
O16 -0.01903 -0.01482 0.00982
O17 -0.00301 -0.00208 0.00178
O18 -0.00018 -0.00003 -0.00169
O19 -0.00128 -0.00223 -0.00216
O20 0.06699 0.01440 0.09519
O21 -0.00068 -0.00396 -0.00178
O22 0.00019 -0.00076 -0.00255
O23 -0.00096 0.00085 -0.00390
O24 0.04031 0.00172 0.00265
O25 -0.05394 0.01445 -0.00894
O26 -0.00093 -0.00376 -0.00236
O27 -0.00094 0.00078 -0.00244
O28 -0.00246 0.00583 0.00473
O29 0.00052 0.00292 0.00229
O30 0.00247 -0.00009 -0.00117
O31 -0.00082 -0.00263 -0.00109
O32 -0.00080 0.00014 0.00190
O33 -0.00218 0.00177 -0.00246
O34 0.00079 0.00004 -0.00020
O35 -0.00032 0.00049 -0.00151
O36 -0.00194 -0.00030 0.00138

O21 moved by 0.01500 -0.00003 0.00002
K1 0.00080 0.00018 0.00021
K2 0.00226 0.00034 0.00009
K3 0.00367 0.00032 -0.00044
K4 0.00054 -0.00060 -0.00051
Tl1 -0.00779 0.00003 0.00011
Tl2 -0.00148 -0.00145 0.00005
Tl3 0.00029 -0.00067 0.00015
Tl4 -0.00085 0.00013 -0.00050
Rb1 0.00008 -0.00072 0.00164
Rb2 -0.00001 0.00021 0.00036
Rb3 0.00448 -0.00395 0.00488
Rb4 -0.00009 0.00057 -0.00060
P1 -0.00020 0.00171 0.00171
P2 -0.00193 0.00000 0.00056
P3 -0.00033 -0.00266 0.00409
P4 -0.00424 0.01310 -0.01175
P5 0.08551 0.03375 -0.03908
P6 0.00052 -0.00126 0.00019
P7 0.00177 0.00077 -0.00127
P8 0.00997 0.01057 0.00394
P9 -0.00417 0.00308 0.00211
P10 -0.00173 0.00040 -0.00078
P11 -0.00161 0.00053 -0.00138
P12 0.00009 0.00190 0.00020
O1 -0.00044 -0.00120 0.00001
O2 0.00022 -0.00058 -0.00047
O3 0.00190 -0.00014 0.00044
O4 0.00099 -0.00413 -0.00054
O5 -0.01072 0.02163 -0.01486
O6 0.00242 0.00026 0.00022
O7 0.00010 0.00103 0.00166
O8 0.00279 -0.00137 0.00061
O9 0.00042 -0.00018 0.00116
O10 0.00085 0.00019 0.00053
O11 0.00441 0.00226 -0.00640
O12 -0.00112 -0.00208 0.00336
O13 0.01783 -0.03322 0.04964
O14 -0.00121 0.00095 0.00134
O15 0.00189 0.00044 0.00035
O16 -0.00929 -0.00436 -0.02485
O17 0.00319 -0.00096 -0.00064
O18 -0.00061 0.00048 0.00092
O19 0.00003 -0.00063 -0.00121
O20 -0.00429 -0.00036 0.00103
O21 -0.09505 -0.02481 0.03049
O22 -0.00008 0.00020 -0.00007
O23 -0.00151 -0.00036 -0.00149
O24 -0.00041 -0.00233 -0.00263
O25 -0.00087 -0.00194 -0.00267
O26 -0.00102 -0.00266 -0.00031
O27 0.00088 -0.00008 -0.00021
O28 0.00149 0.00021 -0.00093
O29 0.00041 0.00166 -0.00024
O30 0.00215 0.00005 0.00009
O31 -0.00073 -0.00313 0.00011
O32 -0.00130 -0.00046 -0.00056
O33 0.00132 -0.00128 0.00042
O34 -0.00063 0.00118 0.00213
O35 -0.00001 0.00044 0.00067
O36 0.00045 -0.00100 -0.00113

O21 moved by -0.01500 0.00003 -0.00002
K1 0.00000 0.00077 0.00028
K2 -0.00224 -0.00029 -0.00016
K3 -0.00229 -0.00064 -0.00068
K4 0.00009 0.00159 0.00058
Tl1 0.00863 0.00023 0.00002
Tl2 0.00087 0.00007 0.00012
Tl3 -0.00035 -0.00095 0.00039
Tl4 0.00024 0.00024 -0.00031
Rb1 0.00054 -0.00017 -0.00064
Rb2 0.00039 0.00008 0.00004
Rb3 -0.00481 0.00398 -0.00507
Rb4 0.00018 0.00004 -0.00024
P1 0.00230 -0.00127 -0.00272
P2 0.00017 -0.00207 -0.00012
P3 0.00062 0.00404 -0.00611
P4 0.00792 -0.01148 0.01501
P5 -0.08715 -0.02923 0.03462
P6 -0.00240 -0.00035 -0.00159
P7 0.00042 0.00058 -0.00134
P8 -0.00611 -0.01049 -0.00171
P9 0.00209 -0.00327 0.00053
P10 -0.00149 0.00092 -0.00035
P11 0.00155 0.00283 0.00155
P12 0.00272 -0.00009 -0.00021
O1 -0.00288 -0.00016 -0.00032
O2 -0.00069 0.00030 0.00293
O3 0.00363 -0.00173 0.00268
O4 0.00107 0.00683 0.00039
O5 0.01191 -0.01981 0.01601
O6 0.00162 0.00033 0.00094
O7 -0.00087 -0.00124 -0.00125
O8 -0.00805 0.00102 -0.00252
O9 -0.00204 -0.00036 0.00228
O10 -0.00009 0.00063 0.00108
O11 -0.00570 -0.00057 0.00279
O12 0.00125 0.00012 -0.00779
O13 -0.02092 0.03145 -0.04845
O14 -0.00075 0.00086 0.00158
O15 0.00247 0.00040 0.00047
O16 0.00985 0.00403 0.02391
O17 -0.00227 0.00115 0.00063
O18 0.00114 0.00064 0.00012
O19 -0.00226 -0.00344 0.00036
O20 0.00265 0.00070 -0.00224
O21 0.09442 0.02132 -0.02525
O22 0.00041 -0.00005 0.00040
O23 0.00016 -0.00065 -0.00087
O24 -0.00052 0.00198 0.00073
O25 -0.00149 0.00333 0.00043
O26 -0.00112 -0.00375 -0.00144
O27 -0.00134 0.00065 -0.00096
O28 0.00037 0.00193 0.00037
O29 0.00066 0.00122 0.00007
O30 0.00185 -0.00002 0.00012
O31 -0.00042 -0.00237 0.00006
O32 -0.00228 -0.00067 0.00013
O33 -0.00016 0.00019 0.00011
O34 -0.00027 0.00113 0.00199
O35 -0.00073 -0.00025 -0.00071
O36 -0.00047 -0.00019 -0.00065

O21 moved by 0.00074 0.01498 0.00001
K1 0.00029 0.00151 0.00060
K2 -0.00020 0.00428 -0.00054
K3 0.00167 0.00227 -0.00066
K4 -0.00014 -0.00449 -0.00160
Tl1 -0.00311 0.00492 -0.00272
Tl2 -0.00016 0.00131 -0.00025
Tl3 -0.00001 -0.00273 0.00043
Tl4 -0.00020 -0.00208 -0.00055
Rb1 -0.00039 -0.00045 0.00359
Rb2 0.00031 -0.00032 0.00071
Rb3 -0.00308 0.00428 -0.00359
Rb4 0.00010 -0.00021 0.00029
P1 0.00294 -0.00698 -0.00128
P2 -0.00052 0.00189 0.00083
P3 -0.00060 0.00245 0.00236
P4 0.00715 -0.00723 0.01175
P5 0.03270 0.32258 -0.30078
P6 -0.00162 -0.00207 0.00170
P7 0.00105 -0.00350 0.00131
P8 0.00324 0.00640 -0.01060
P9 0.00682 -0.00570 -0.00128
P10 -0.00159 -0.00112 0.00113
P11 -0.00033 0.00285 -0.00248
P12 0.00007 -0.00469 0.00036
O1 -0.00250 0.00161 -0.00106
O2 -0.00001 -0.00230 -0.00058
O3 0.00311 -0.00086 0.00021
O4 -0.00080 0.00464 0.00018
O5 0.01551 0.02994 -0.04034
O6 0.00162 -0.00061 0.00075
O7 -0.00004 -0.00171 0.00113
O8 -0.00538 0.00002 -0.00272
O9 -0.00238 0.00259 0.00201
O10 0.00061 -0.00066 0.00030
O11 0.00190 -0.00166 -0.00301
O12 0.00025 -0.00087 -0.00626
O13 -0.01456 0.00199 -0.02275
O14 -0.00088 0.00193 0.00090
O15 0.00128 0.00183 -0.00101
O16 -0.00511 -0.01903 0.01050
O17 -0.00092 -0.00080 0.00140
O18 0.00078 0.00086 -0.00088
O19 -0.00215 -0.00172 -0.00127
O20 -0.00060 -0.00049 0.00345
O21 -0.02772 -0.34722 0.35439
O22 0.00067 0.00022 -0.00105
O23 -0.00053 0.00277 -0.00307
O24 -0.00135 -0.00158 0.00060
O25 -0.00554 0.00400 0.00655
O26 -0.00115 -0.00274 -0.00051
O27 0.00016 -0.00053 0.00011
O28 -0.00015 0.00496 0.00207
O29 0.00095 0.00543 0.00019
O30 0.00200 0.00053 -0.00044
O31 -0.00020 -0.00050 -0.00027
O32 -0.00096 0.00201 -0.00079
O33 -0.00055 0.00179 0.00068
O34 -0.00048 0.00196 0.00115
O35 0.00042 0.00035 0.00189
O36 0.00028 0.00071 -0.00117

O21 moved by -0.00074 -0.01498 -0.00001
K1 0.00051 -0.00055 -0.00011
K2 0.00029 -0.00435 0.00034
K3 -0.00010 -0.00245 -0.00044
K4 0.00077 0.00552 0.00170
Tl1 0.00398 -0.00475 0.00289
Tl2 -0.00046 -0.00269 0.00042
Tl3 -0.00005 0.00112 0.00010
Tl4 -0.00041 0.00245 -0.00026
Rb1 0.00101 -0.00045 -0.00263
Rb2 0.00007 0.00061 -0.00032
Rb3 0.00270 -0.00433 0.00341
Rb4 -0.00001 0.00081 -0.00112
P1 -0.00085 0.00739 0.00029
P2 -0.00124 -0.00397 -0.00040
P3 0.00086 -0.00104 -0.00440
P4 -0.00348 0.00884 -0.00850
P5 -0.03644 -0.32950 0.32225
P6 -0.00026 0.00047 -0.00310
P7 0.00114 0.00484 -0.00390
P8 0.00065 -0.00608 0.01276
P9 -0.00881 0.00557 0.00394
P10 -0.00163 0.00244 -0.00227
P11 0.00026 0.00046 0.00265
P12 0.00278 0.00651 -0.00037
O1 -0.00084 -0.00296 0.00075
O2 -0.00046 0.00202 0.00306
O3 0.00243 -0.00101 0.00292
O4 0.00287 -0.00187 -0.00032
O5 -0.01527 -0.02907 0.04283
O6 0.00242 0.00121 0.00041
O7 -0.00071 0.00152 -0.00070
O8 0.00010 -0.00036 0.00078
O9 0.00079 -0.00309 0.00142
O10 0.00015 0.00148 0.00132
O11 -0.00326 0.00331 -0.00053
O12 -0.00011 -0.00106 0.00179
O13 0.01127 -0.00311 0.02333
O14 -0.00108 -0.00013 0.00203
O15 0.00308 -0.00099 0.00182
O16 0.00556 0.01862 -0.01213
O17 0.00185 0.00095 -0.00142
O18 -0.00026 0.00026 0.00192
O19 -0.00008 -0.00236 0.00043
O20 -0.00104 0.00080 -0.00463
O21 0.03026 0.35534 -0.37517
O22 -0.00034 -0.00007 0.00139
O23 -0.00082 -0.00378 0.00070
O24 0.00043 0.00119 -0.00250
O25 0.00306 -0.00253 -0.00866
O26 -0.00099 -0.00366 -0.00123
O27 -0.00061 0.00110 -0.00127
O28 0.00199 -0.00284 -0.00263
O29 0.00012 -0.00254 -0.00037
O30 0.00201 -0.00049 0.00065
O31 -0.00094 -0.00499 0.00044
O32 -0.00264 -0.00316 0.00037
O33 0.00170 -0.00289 -0.00016
O34 -0.00042 0.00035 0.00298
O35 -0.00117 -0.00014 -0.00194
O36 -0.00030 -0.00190 -0.00060

O21 moved by 0.00147 0.00111 0.01489
K1 0.00017 0.00024 -0.00344
K2 0.00095 -0.00147 0.00180
K3 0.00195 0.00145 0.00414
K4 0.00038 0.00098 0.00210
Tl1 -0.00093 -0.00145 0.00655
Tl2 -0.00007 -0.00184 -0.00203
Tl3 -0.00047 -0.00168 -0.00122
Tl4 -0.00017 0.00060 0.00046
Rb1 0.00114 0.00156 -0.00176
Rb2 0.00029 -0.00005 -0.00185
Rb3 0.00370 -0.00282 0.00636
Rb4 -0.00006 0.00043 -0.00236
P1 -0.00080 0.00271 0.00727
P2 0.00019 -0.00266 -0.00626
P3 0.00112 0.00228 -0.00715
P4 -0.00586 0.01419 -0.01447
P5 -0.02921 -0.29712 0.51443
P6 -0.00044 0.00133 -0.00756
P7 0.00063 0.00140 -0.00326
P8 -0.00189 -0.03421 -0.00642
P9 0.00411 -0.00208 0.00883
P10 -0.00206 -0.00051 -0.00488
P11 -0.00410 -0.00627 -0.00131
P12 0.00232 0.00085 0.00043
O1 -0.00175 -0.00075 -0.00150
O2 -0.00057 0.00161 0.00444
O3 0.00307 -0.00253 0.00510
O4 0.00228 -0.00576 -0.00218
O5 -0.00107 -0.00492 -0.00987
O6 0.00153 0.00061 0.00352
O7 0.00347 0.00426 0.00408
O8 0.00296 -0.00132 0.00034
O9 -0.00017 0.00065 -0.00245
O10 -0.00077 0.00076 0.00460
O11 -0.00548 -0.00040 0.00070
O12 0.00104 -0.00301 0.00281
O13 0.02227 -0.03291 0.03467
O14 -0.00103 0.00087 0.00295
O15 0.00300 -0.00009 0.00201
O16 -0.01277 0.00153 0.04976
O17 -0.00071 0.00030 -0.00276
O18 0.00002 0.00012 0.00351
O19 -0.00016 -0.00370 0.00111
O20 0.00309 0.00633 0.00113
O21 0.02087 0.34847 -0.59213
O22 -0.00088 0.00020 0.00391
O23 -0.00110 -0.00221 -0.00107
O24 -0.00213 0.00632 0.00397
O25 -0.00631 0.00731 -0.00569
O26 -0.00093 -0.00018 0.00149
O27 0.00109 0.00091 0.00141
O28 0.00022 0.00142 -0.00146
O29 0.00051 0.00058 -0.00192
O30 0.00238 0.00033 0.00128
O31 -0.00067 -0.00201 0.00093
O32 -0.00223 -0.00078 -0.00039
O33 0.00030 -0.00003 -0.00374
O34 -0.00102 0.00138 0.00475
O35 0.00070 0.00169 -0.00130
O36 0.00009 -0.00089 -0.00042

O21 moved by -0.00147 -0.00111 -0.01489
K1 0.00062 0.00071 0.00390
K2 -0.00082 0.00129 -0.00206
K3 -0.00071 -0.00196 -0.00530
K4 0.00025 0.00000 -0.00203
Tl1 0.00174 0.00165 -0.00640
Tl2 -0.00053 0.00045 0.00220
Tl3 0.00040 0.00005 0.00176
Tl4 -0.00044 -0.00023 -0.00129
Rb1 -0.00051 -0.00241 0.00276
Rb2 0.00009 0.00033 0.00224
Rb3 -0.00423 0.00300 -0.00665
Rb4 0.00014 0.00017 0.00152
P1 0.00290 -0.00226 -0.00821
P2 -0.00195 0.00056 0.00667
P3 -0.00085 -0.00088 0.00506
P4 0.00953 -0.01245 0.01755
P5 0.02280 0.26902 -0.48273
P6 -0.00144 -0.00294 0.00614
P7 0.00156 -0.00005 0.00063
P8 0.00561 0.03365 0.00868
P9 -0.00614 0.00197 -0.00613
P10 -0.00115 0.00184 0.00374
P11 0.00406 0.00966 0.00144
P12 0.00051 0.00097 -0.00041
O1 -0.00158 -0.00060 0.00118
O2 0.00010 -0.00187 -0.00193
O3 0.00248 0.00065 -0.00196
O4 -0.00023 0.00840 0.00200
O5 0.00217 0.00729 0.01050
O6 0.00251 -0.00001 -0.00235
O7 -0.00427 -0.00449 -0.00369
O8 -0.00816 0.00095 -0.00224
O9 -0.00144 -0.00116 0.00587
O10 0.00153 0.00006 -0.00298
O11 0.00415 0.00205 -0.00420
O12 -0.00088 0.00103 -0.00726
O13 -0.02497 0.03069 -0.03353
O14 -0.00093 0.00094 -0.00001
O15 0.00136 0.00093 -0.00119
O16 0.01241 -0.00199 -0.04896
O17 0.00164 -0.00014 0.00270
O18 0.00051 0.00101 -0.00246
O19 -0.00208 -0.00037 -0.00194
O20 -0.00464 -0.00590 -0.00237
O21 -0.01577 -0.31870 0.56057
O22 0.00120 -0.00004 -0.00356
O23 -0.00025 0.00119 -0.00127
O24 0.00119 -0.00654 -0.00581
O25 0.00388 -0.00586 0.00332
O26 -0.00121 -0.00624 -0.00323
O27 -0.00155 -0.00035 -0.00257
O28 0.00164 0.00070 0.00088
O29 0.00056 0.00229 0.00172
O30 0.00162 -0.00030 -0.00106
O31 -0.00048 -0.00349 -0.00075
O32 -0.00136 -0.00035 -0.00005
O33 0.00085 -0.00107 0.00426
O34 0.00011 0.00092 -0.00062
O35 -0.00145 -0.00150 0.00129
O36 -0.00010 -0.00030 -0.00136

O22 moved by 0.01500 -0.00003 0.00002
K1 -0.00046 -0.00365 -0.00131
K2 0.00035 0.00006 0.00017
K3 0.00109 -0.00067 0.00006
K4 0.00003 0.00076 0.00052
Tl1 0.00027 0.00037 0.00111
Tl2 -0.00037 0.00131 0.00276
Tl3 0.00490 -0.00313 0.00177
Tl4 -0.00003 0.00008 -0.00033
Rb1 -0.00037 -0.00006 0.00034
Rb2 0.00691 0.00470 -0.00159
Rb3 -0.00122 -0.00063 0.00300
Rb4 0.00091 -0.00010 -0.00125
P1 0.00308 0.00199 0.00086
P2 -0.00059 0.00481 -0.00133
P3 0.00818 -0.00009 -0.00932
P4 0.00551 0.00249 0.00235
P5 -0.00102 0.00045 0.00195
P6 0.30558 -0.05004 -0.28646
P7 -0.00244 0.00712 0.00432
P8 0.00074 -0.00050 0.00125
P9 -0.00285 -0.00150 0.00362
P10 -0.00545 0.00304 -0.00284
P11 -0.00266 0.00121 -0.00017
P12 -0.00044 0.00011 0.00385
O1 -0.00244 -0.00042 -0.00169
O2 0.00113 -0.00389 0.00753
O3 -0.01593 -0.00186 0.00335
O4 -0.00007 -0.00032 -0.00062
O5 0.00042 0.00089 0.00017
O6 0.00077 -0.00065 0.00133
O7 0.00060 0.00106 -0.00013
O8 -0.00451 -0.00325 -0.00226
O9 -0.00118 -0.00076 0.00133
O10 0.00107 -0.00044 0.00176
O11 -0.00249 0.00142 -0.00165
O12 -0.00084 -0.00130 -0.00187
O13 -0.00250 -0.00071 -0.00043
O14 -0.00863 -0.00591 -0.00754
O15 0.00308 -0.00190 0.00106
O16 0.00059 -0.00035 -0.00116
O17 0.00148 0.00125 -0.00242
O18 0.04018 -0.00412 -0.04211
O19 -0.00125 -0.00229 0.00255
O20 -0.00122 0.00111 -0.00065
O21 0.00035 0.00050 -0.00068
O22 -0.33497 0.06069 0.32927
O23 -0.00059 -0.00118 -0.00311
O24 0.00129 -0.00020 -0.00052
O25 -0.00082 0.00091 -0.00152
O26 -0.00023 -0.00356 -0.00074
O27 0.00110 -0.00111 0.00072
O28 0.00147 0.00120 -0.00157
O29 -0.00078 0.00027 0.00117
O30 0.00363 0.00065 0.00102
O31 -0.00091 -0.00508 -0.00061
O32 -0.00002 -0.00050 -0.00083
O33 0.00118 0.00013 -0.00128
O34 0.00053 0.00036 0.00295
O35 0.00025 0.00001 -0.00031
O36 0.00064 0.00122 -0.00385

O22 moved by -0.01500 0.00003 -0.00002
K1 0.00122 0.00462 0.00179
K2 -0.00034 0.00000 -0.00018
K3 0.00014 0.00012 -0.00118
K4 0.00059 0.00026 -0.00043
Tl1 0.00059 -0.00018 -0.00093
Tl2 -0.00024 -0.00262 -0.00254
Tl3 -0.00501 0.00160 -0.00137
Tl4 -0.00056 0.00030 -0.00048
Rb1 0.00099 -0.00082 0.00064
Rb2 -0.00559 -0.00413 0.00200
Rb3 0.00096 0.00049 -0.00300
Rb4 -0.00081 0.00071 0.00039
P1 -0.00097 -0.00153 -0.00181
P2 -0.00110 -0.00688 0.00172
P3 -0.00746 0.00143 0.00726
P4 -0.00186 -0.00077 0.00079
P5 -0.00164 0.00054 -0.00145
P6 -0.31474 0.05207 0.30462
P7 0.00448 -0.00564 -0.00677
P8 0.00304 0.00034 0.00096
P9 0.00081 0.00135 -0.00091
P10 0.00220 -0.00173 0.00164
P11 0.00260 0.00213 0.00032
P12 0.00327 0.00170 -0.00380
O1 -0.00090 -0.00093 0.00136
O2 -0.00160 0.00355 -0.00490
O3 0.02154 0.00009 -0.00080
O4 0.00213 0.00301 0.00045
O5 0.00055 0.00115 0.00103
O6 0.00324 0.00127 -0.00016
O7 -0.00135 -0.00127 0.00056
O8 -0.00076 0.00286 0.00032
O9 -0.00043 0.00023 0.00208
O10 -0.00032 0.00126 -0.00011
O11 0.00104 0.00028 -0.00191
O12 0.00099 -0.00066 -0.00258
O13 -0.00083 -0.00076 0.00101
O14 0.00705 0.00736 0.01003
O15 0.00137 0.00271 -0.00021
O16 -0.00020 0.00000 0.00017
O17 -0.00055 -0.00108 0.00237
O18 -0.04128 0.00522 0.04461
O19 -0.00104 -0.00181 -0.00334
O20 -0.00037 -0.00072 -0.00056
O21 0.00084 -0.00053 0.00143
O22 0.34259 -0.06432 -0.34913
O23 -0.00073 0.00015 0.00070
O24 -0.00222 -0.00012 -0.00138
O25 -0.00159 0.00051 -0.00078
O26 -0.00190 -0.00284 -0.00098
O27 -0.00156 0.00167 -0.00187
O28 0.00039 0.00092 0.00098
O29 0.00184 0.00260 -0.00135
O30 0.00038 -0.00060 -0.00078
O31 -0.00024 -0.00047 0.00075
O32 -0.00355 -0.00064 0.00039
O33 -0.00003 -0.00122 0.00178
O34 -0.00141 0.00195 0.00120
O35 -0.00099 0.00019 0.00027
O36 -0.00065 -0.00238 0.00204

O22 moved by 0.00074 0.01498 0.00001
K1 -0.00265 -0.00227 0.00038
K2 -0.00027 -0.00143 0.00046
K3 0.00019 0.00099 -0.00069
K4 0.00067 -0.00004 -0.00013
Tl1 0.00060 -0.00099 -0.00024
Tl2 -0.00076 0.00229 0.00036
Tl3 -0.00081 0.00275 0.00100
Tl4 -0.00131 0.00027 -0.00141
Rb1 0.00067 -0.00215 0.00057
Rb2 0.00313 0.00381 -0.00005
Rb3 -0.00008 0.00099 0.00036
Rb4 -0.00040 -0.00377 0.00024
P1 0.00078 -0.00311 -0.00088
P2 0.00337 -0.00722 0.00238
P3 0.01068 0.00544 0.00517
P4 -0.00129 -0.00288 0.00051
P5 -0.00156 -0.00073 -0.00045
P6 -0.03539 0.09238 0.05613
P7 0.01188 -0.01009 -0.01722
P8 0.00239 0.00131 -0.00115
P9 0.00026 0.00499 0.00160
P10 0.00013 -0.00414 0.00040
P11 0.00225 -0.00233 0.00012
P12 0.00164 0.00384 0.00382
O1 -0.00222 -0.00012 -0.00135
O2 -0.00333 0.00193 -0.00279
O3 0.00152 -0.00934 -0.02477
O4 0.00178 0.00433 0.00085
O5 0.00053 0.00188 0.00069
O6 0.00062 0.00416 -0.00080
O7 -0.00042 0.00126 -0.00030
O8 -0.00077 0.00356 0.00001
O9 -0.00057 0.00124 0.00157
O10 -0.00052 0.00184 0.00042
O11 -0.00229 0.00127 -0.00372
O12 0.00056 0.00054 -0.00197
O13 -0.00128 -0.00015 0.00055
O14 -0.02441 0.03218 0.05492
O15 -0.00323 0.00311 0.00010
O16 -0.00024 -0.00002 -0.00002
O17 -0.00103 -0.00264 0.00274
O18 0.00795 -0.02046 -0.00417
O19 -0.00274 -0.00601 -0.00005
O20 -0.00021 -0.00200 0.00034
O21 0.00070 0.00015 0.00042
O22 0.04468 -0.09920 -0.07369
O23 -0.00236 -0.00186 0.00551
O24 -0.00192 -0.00178 -0.00045
O25 -0.00094 -0.00057 -0.00036
O26 -0.00149 0.00007 0.00019
O27 -0.00248 0.00254 -0.00250
O28 0.00078 -0.00203 -0.00141
O29 0.00178 0.00290 -0.00173
O30 0.00166 0.00111 0.00020
O31 -0.00023 0.00269 0.00308
O32 -0.00338 -0.00051 -0.00137
O33 0.00022 -0.00244 0.00100
O34 -0.00134 0.00249 0.00178
O35 -0.00084 0.00181 -0.00027
O36 0.00133 0.00018 -0.00394

O22 moved by -0.00074 -0.01498 -0.00001
K1 0.00348 0.00321 0.00007
K2 0.00028 0.00148 -0.00048
K3 0.00104 -0.00154 -0.00042
K4 -0.00004 0.00106 0.00022
Tl1 0.00026 0.00118 0.00043
Tl2 0.00019 -0.00373 -0.00030
Tl3 0.00073 -0.00438 -0.00052
Tl4 0.00070 0.00012 0.00060
Rb1 -0.00005 0.00128 0.00040
Rb2 -0.00272 -0.00354 0.00039
Rb3 -0.00017 -0.00113 -0.00029
Rb4 0.00049 0.00435 -0.00110
P1 0.00131 0.00356 -0.00007
P2 -0.00520 0.00508 -0.00204
P3 -0.01011 -0.00416 -0.00717
P4 0.00493 0.00460 0.00264
P5 -0.00110 0.00171 0.00098
P6 0.03620 -0.09602 -0.06147
P7 -0.00967 0.01150 0.01469
P8 0.00144 -0.00146 0.00334
P9 -0.00230 -0.00516 0.00113
P10 -0.00334 0.00549 -0.00157
P11 -0.00232 0.00564 0.00004
P12 0.00120 -0.00202 -0.00380
O1 -0.00112 -0.00123 0.00102
O2 0.00288 -0.00215 0.00541
O3 0.00401 0.00764 0.02784
O4 0.00028 -0.00163 -0.00102
O5 0.00044 0.00017 0.00051
O6 0.00346 -0.00360 0.00202
O7 -0.00033 -0.00143 0.00073
O8 -0.00449 -0.00394 -0.00195
O9 -0.00103 -0.00176 0.00184
O10 0.00128 -0.00100 0.00123
O11 0.00086 0.00044 0.00014
O12 -0.00041 -0.00250 -0.00249
O13 -0.00204 -0.00131 0.00002
O14 0.02216 -0.02980 -0.05094
O15 0.00756 -0.00229 0.00073
O16 0.00062 -0.00034 -0.00097
O17 0.00196 0.00282 -0.00282
O18 -0.00729 0.02157 0.00496
O19 0.00048 0.00192 -0.00081
O20 -0.00141 0.00236 -0.00158
O21 0.00047 -0.00017 0.00031
O22 -0.04717 0.10084 0.07719
O23 0.00099 0.00081 -0.00781
O24 0.00100 0.00149 -0.00142
O25 -0.00148 0.00199 -0.00195
O26 -0.00064 -0.00647 -0.00192
O27 0.00205 -0.00197 0.00136
O28 0.00107 0.00415 0.00083
O29 -0.00071 -0.00003 0.00154
O30 0.00234 -0.00109 0.00003
O31 -0.00091 -0.00816 -0.00290
O32 -0.00022 -0.00063 0.00093
O33 0.00093 0.00135 -0.00052
O34 0.00043 -0.00020 0.00237
O35 0.00010 -0.00161 0.00022
O36 -0.00132 -0.00136 0.00213

O22 moved by 0.00147 0.00111 0.01489
K1 -0.00044 0.00038 0.00416
K2 0.00008 0.00130 -0.00156
K3 0.00029 -0.00072 -0.00486
K4 0.00028 0.00041 -0.00281
Tl1 0.00009 0.00058 -0.00369
Tl2 0.00083 -0.00179 0.00027
Tl3 -0.00143 0.00160 -0.00113
Tl4 -0.00147 -0.00168 -0.00330
Rb1 0.00045 -0.00012 0.00157
Rb2 0.00185 0.00003 0.00525
Rb3 0.00155 0.00038 -0.00316
Rb4 -0.00017 -0.00014 0.00306
P1 0.00202 0.00339 -0.00668
P2 -0.00198 0.00690 0.00889
P3 -0.03520 0.01163 -0.01139
P4 -0.00216 0.00211 0.00087
P5 -0.00199 0.00019 -0.00614
P6 -0.27639 0.07255 0.48044
P7 0.01205 -0.01348 -0.02028
P8 -0.00259 -0.00279 -0.00235
P9 -0.00020 0.00152 -0.00572
P10 0.00004 -0.00292 0.00803
P11 0.00037 0.00307 -0.00023
P12 0.00008 0.00083 -0.00336
O1 -0.00011 -0.00180 0.00249
O2 0.00443 -0.00861 -0.00319
O3 0.00040 -0.01478 0.05558
O4 0.00092 0.00028 0.00222
O5 0.00117 0.00099 0.00234
O6 0.00205 -0.00158 -0.00256
O7 -0.00079 -0.00140 0.00024
O8 -0.00075 0.00355 0.00134
O9 -0.00112 -0.00179 0.00550
O10 0.00109 -0.00015 -0.00495
O11 0.00527 -0.00438 0.00484
O12 0.00086 -0.00061 -0.00311
O13 0.00003 -0.00149 0.00257
O14 -0.02389 0.03759 0.03811
O15 -0.00460 0.00509 -0.00190
O16 0.00025 0.00200 0.00228
O17 -0.00015 -0.00102 0.00468
O18 -0.00920 0.00186 -0.00837
O19 0.00559 -0.00024 0.00209
O20 0.00172 0.00177 0.00181
O21 0.00033 -0.00116 0.00413
O22 0.32339 -0.09588 -0.55519
O23 -0.00239 0.00130 0.00511
O24 -0.00122 -0.00018 -0.00155
O25 0.00042 0.00027 0.00127
O26 -0.00115 -0.00319 -0.00231
O27 0.00004 -0.00094 -0.00172
O28 0.00063 0.00200 0.00228
O29 -0.00115 0.00006 0.00511
O30 0.00151 0.00045 -0.00191
O31 0.00033 0.00341 0.00316
O32 0.00194 -0.00152 0.00167
O33 0.00024 -0.00204 0.00470
O34 0.00020 0.00090 -0.00371
O35 -0.00061 0.00046 0.00122
O36 -0.00161 -0.00246 -0.00014

O22 moved by -0.00147 -0.00111 -0.01489
K1 0.00120 0.00051 -0.00371
K2 -0.00006 -0.00122 0.00154
K3 0.00094 0.00016 0.00373
K4 0.00035 0.00060 0.00291
Tl1 0.00076 -0.00038 0.00387
Tl2 -0.00137 0.00031 -0.00018
Tl3 0.00129 -0.00313 0.00153
Tl4 0.00086 0.00206 0.00250
Rb1 0.00017 -0.00076 -0.00061
Rb2 -0.00150 0.00027 -0.00491
Rb3 -0.00178 -0.00052 0.00323
Rb4 0.00026 0.00076 -0.00391
P1 0.00007 -0.00293 0.00573
P2 0.00027 -0.00906 -0.00848
P3 0.03507 -0.01018 0.00943
P4 0.00580 -0.00042 0.00224
P5 -0.00067 0.00079 0.00663
P6 0.24664 -0.06768 -0.45178
P7 -0.00984 0.01490 0.01764
P8 0.00645 0.00263 0.00450
P9 -0.00183 -0.00167 0.00843
P10 -0.00324 0.00426 -0.00917
P11 -0.00044 0.00024 0.00042
P12 0.00278 0.00099 0.00334
O1 -0.00323 0.00045 -0.00280
O2 -0.00487 0.00835 0.00561
O3 0.00474 0.01226 -0.05068
O4 0.00115 0.00244 -0.00239
O5 -0.00020 0.00106 -0.00114
O6 0.00198 0.00220 0.00371
O7 0.00003 0.00122 0.00018
O8 -0.00451 -0.00394 -0.00327
O9 -0.00049 0.00126 -0.00210
O10 -0.00033 0.00097 0.00660
O11 -0.00657 0.00602 -0.00835
O12 -0.00072 -0.00134 -0.00133
O13 -0.00336 0.00002 -0.00198
O14 0.02145 -0.03502 -0.03473
O15 0.00891 -0.00426 0.00272
O16 0.00013 -0.00234 -0.00325
O17 0.00108 0.00120 -0.00472
O18 0.01013 -0.00077 0.00879
O19 -0.00775 -0.00382 -0.00295
O20 -0.00336 -0.00140 -0.00305
O21 0.00084 0.00113 -0.00338
O22 -0.29439 0.08937 0.52413
O23 0.00104 -0.00233 -0.00747
O24 0.00029 -0.00011 -0.00029
O25 -0.00284 0.00115 -0.00357
O26 -0.00098 -0.00321 0.00058
O27 -0.00050 0.00152 0.00054
O28 0.00122 0.00012 -0.00286
O29 0.00222 0.00280 -0.00531
O30 0.00248 -0.00043 0.00212
O31 -0.00147 -0.00887 -0.00297
O32 -0.00557 0.00038 -0.00211
O33 0.00092 0.00094 -0.00420
O34 -0.00112 0.00139 0.00786
O35 -0.00014 -0.00025 -0.00128
O36 0.00160 0.00129 -0.00162

O23 moved by 0.01500 -0.00003 0.00002
K1 0.00066 0.00062 0.00016
K2 0.00029 -0.00100 -0.00048
K3 0.00401 -0.00241 0.00208
K4 0.00257 0.00063 0.00007
Tl1 -0.00016 -0.00001 0.00001
Tl2 -0.00051 -0.00058 0.00042
Tl3 0.00050 -0.00122 0.00007
Tl4 -0.00823 -0.00057 0.00001
Rb1 0.00017 -0.00020 0.00028
Rb2 -0.00064 -0.00037 0.00011
Rb3 0.00460 0.00261 0.00014
Rb4 -0.00017 0.00009 0.00064
P1 -0.00038 -0.00107 -0.00198
P2 -0.00209 0.00013 0.00048
P3 -0.00227 0.00556 0.00009
P4 0.00179 0.00043 0.00137
P5 -0.00076 0.00048 0.00038
P6 0.00546 0.00780 0.00196
P7 0.08505 0.01186 -0.01037
P8 0.00312 -0.00047 0.00190
P9 -0.00176 -0.00275 0.00544
P10 -0.00833 0.01363 -0.01470
P11 -0.00164 0.00284 0.00267
P12 0.00039 0.00181 0.00009
O1 -0.00058 -0.00098 0.00028
O2 0.00029 -0.00143 0.00040
O3 0.00259 -0.00335 -0.00021
O4 0.00106 0.00202 0.00055
O5 0.00035 0.00066 0.00060
O6 0.00247 0.00026 0.00028
O7 -0.00044 0.00057 0.00004
O8 -0.00252 -0.00016 -0.00099
O9 -0.00056 0.00019 0.00245
O10 0.00087 -0.00001 0.00056
O11 0.00004 -0.00024 -0.00149
O12 -0.00013 -0.00094 -0.00214
O13 -0.00195 -0.00061 0.00016
O14 -0.01168 -0.00353 -0.01992
O15 0.02338 -0.03191 0.04863
O16 0.00002 -0.00016 -0.00062
O17 0.00147 0.00122 -0.00071
O18 -0.00284 -0.00006 0.00150
O19 0.00215 -0.00421 -0.00144
O20 -0.00145 0.00015 -0.00024
O21 -0.00025 0.00015 0.00003
O22 0.00022 -0.00156 -0.00141
O23 -0.09211 -0.00535 -0.00114
O24 -0.00062 -0.00005 -0.00117
O25 -0.00180 0.00135 -0.00206
O26 -0.00108 -0.00853 -0.00126
O27 0.00102 -0.00026 -0.00045
O28 0.00128 0.00072 -0.00158
O29 0.00106 0.00263 0.00164
O30 0.00784 -0.00146 0.00120
O31 -0.01300 0.01754 -0.01470
O32 -0.00146 -0.00058 -0.00058
O33 0.00463 0.00033 -0.00297
O34 -0.00145 -0.00003 0.00779
O35 0.00113 0.00057 -0.00079
O36 0.00039 -0.00079 -0.00106

O23 moved by -0.01500 0.00003 -0.00002
K1 0.00013 0.00033 0.00031
K2 -0.00028 0.00109 0.00048
K3 -0.00273 0.00175 -0.00306
K4 -0.00195 0.00042 0.00007
Tl1 0.00101 0.00021 0.00015
Tl2 -0.00009 -0.00081 -0.00027
Tl3 -0.00057 -0.00039 0.00044
Tl4 0.00764 0.00088 -0.00078
Rb1 0.00045 -0.00068 0.00069
Rb2 0.00103 0.00066 0.00027
Rb3 -0.00505 -0.00303 -0.00012
Rb4 0.00027 0.00053 -0.00152
P1 0.00247 0.00150 0.00100
P2 0.00036 -0.00222 -0.00006
P3 0.00261 -0.00412 -0.00209
P4 0.00183 0.00128 0.00174
P5 -0.00190 0.00051 0.00008
P6 -0.00738 -0.00967 -0.00346
P7 -0.08308 -0.01409 0.01292
P8 0.00069 0.00032 0.00025
P9 -0.00028 0.00262 -0.00280
P10 0.00506 -0.01224 0.01346
P11 0.00158 0.00050 -0.00247
P12 0.00244 0.00000 -0.00012
O1 -0.00275 -0.00037 -0.00059
O2 -0.00077 0.00115 0.00207
O3 0.00289 0.00150 0.00329
O4 0.00101 0.00070 -0.00070
O5 0.00063 0.00139 0.00061
O6 0.00156 0.00032 0.00089
O7 -0.00031 -0.00078 0.00037
O8 -0.00273 -0.00019 -0.00093
O9 -0.00105 -0.00071 0.00097
O10 -0.00012 0.00083 0.00107
O11 -0.00142 0.00190 -0.00206
O12 0.00028 -0.00102 -0.00230
O13 -0.00136 -0.00087 0.00044
O14 0.00956 0.00533 0.02294
O15 -0.01934 0.03311 -0.04849
O16 0.00036 -0.00019 -0.00035
O17 -0.00054 -0.00106 0.00069
O18 0.00339 0.00122 -0.00044
O19 -0.00435 0.00009 0.00057
O20 -0.00015 0.00022 -0.00096
O21 0.00143 -0.00020 0.00074
O22 0.00009 0.00177 0.00180
O23 0.09188 0.00785 -0.00592
O24 -0.00031 -0.00025 -0.00069
O25 -0.00061 0.00006 -0.00022
O26 -0.00104 0.00214 -0.00048
O27 -0.00148 0.00082 -0.00072
O28 0.00057 0.00141 0.00104
O29 0.00002 0.00026 -0.00180
O30 -0.00385 0.00150 -0.00101
O31 0.01165 -0.02287 0.01498
O32 -0.00213 -0.00056 0.00016
O33 -0.00353 -0.00145 0.00354
O34 0.00057 0.00233 -0.00369
O35 -0.00185 -0.00034 0.00073
O36 -0.00042 -0.00040 -0.00070

O23 moved by 0.00074 0.01498 0.00001
K1 0.00041 -0.00091 0.00026
K2 -0.00047 -0.00498 -0.00160
K3 -0.00065 0.00293 -0.00176
K4 -0.00015 0.00499 -0.00030
Tl1 0.00057 -0.00217 0.00013
Tl2 -0.00020 -0.00136 0.00063
Tl3 -0.00026 0.00063 0.00056
Tl4 -0.00375 0.00540 -0.00334
Rb1 0.00037 -0.00094 0.00121
Rb2 0.00032 0.00151 -0.00009
Rb3 0.00329 0.00457 -0.00014
Rb4 -0.00065 0.00035 0.00278
P1 0.00083 0.00115 -0.00287
P2 -0.00212 -0.00716 0.00024
P3 0.00769 -0.00546 -0.00429
P4 0.00165 -0.00076 0.00330
P5 -0.00138 -0.00359 0.00309
P6 -0.00044 0.00514 -0.01215
P7 0.01710 0.31645 -0.31481
P8 0.00180 -0.00120 0.00316
P9 -0.00204 0.00189 0.00428
P10 0.00310 -0.00708 0.00904
P11 0.00183 -0.00579 -0.00101
P12 0.00174 0.00343 0.00060
O1 -0.00134 -0.00133 0.00039
O2 -0.00126 0.00402 0.00382
O3 -0.00103 0.00247 0.00969
O4 0.00093 0.00173 0.00030
O5 0.00084 0.00324 0.00026
O6 0.00297 0.00298 0.00021
O7 -0.00009 0.00426 0.00078
O8 -0.00253 0.00041 -0.00152
O9 -0.00002 0.00008 0.00344
O10 0.00040 0.00186 0.00057
O11 -0.00173 0.00337 -0.00141
O12 0.00017 -0.00022 -0.00327
O13 -0.00255 0.00055 -0.00117
O14 -0.00580 -0.01779 0.01361
O15 -0.01061 0.00191 -0.02096
O16 0.00025 0.00076 -0.00108
O17 -0.00019 0.00018 -0.00105
O18 0.00033 -0.00080 0.00334
O19 -0.00291 -0.00285 0.00109
O20 -0.00067 0.00017 -0.00196
O21 0.00070 0.00325 -0.00160
O22 -0.00052 -0.00126 0.00211
O23 -0.01312 -0.34373 0.36292
O24 -0.00009 -0.00005 -0.00170
O25 -0.00076 0.00070 -0.00234
O26 -0.00296 0.00005 -0.00032
O27 -0.00107 0.00275 -0.00150
O28 0.00118 -0.00092 -0.00185
O29 0.00080 0.00005 0.00086
O30 -0.00030 0.00066 -0.00131
O31 0.01365 0.02834 -0.04357
O32 -0.00207 -0.00137 0.00004
O33 0.00266 -0.00302 -0.00052
O34 -0.00012 0.00117 -0.00203
O35 -0.00180 0.00292 0.00034
O36 0.00006 -0.00156 -0.00155

O23 moved by -0.00074 -0.01498 -0.00001
K1 0.00039 0.00186 0.00022
K2 0.00048 0.00504 0.00157
K3 0.00201 -0.00357 0.00082
K4 0.00068 -0.00382 0.00057
Tl1 0.00028 0.00238 0.00003
Tl2 -0.00040 -0.00004 -0.00047
Tl3 0.00019 -0.00225 -0.00006
Tl4 0.00313 -0.00499 0.00252
Rb1 0.00025 0.00007 -0.00024
Rb2 0.00006 -0.00123 0.00047
Rb3 -0.00393 -0.00509 0.00014
Rb4 0.00074 0.00027 -0.00362
P1 0.00126 -0.00068 0.00190
P2 0.00036 0.00507 0.00019
P3 -0.00746 0.00681 0.00227
P4 0.00197 0.00248 -0.00018
P5 -0.00128 0.00459 -0.00264
P6 -0.00149 -0.00722 0.01072
P7 -0.01496 -0.30829 0.29249
P8 0.00201 0.00104 -0.00101
P9 0.00003 -0.00206 -0.00160
P10 -0.00636 0.00851 -0.01031
P11 -0.00188 0.00917 0.00119
P12 0.00110 -0.00161 -0.00062
O1 -0.00199 -0.00003 -0.00070
O2 0.00080 -0.00428 -0.00133
O3 0.00662 -0.00440 -0.00676
O4 0.00114 0.00097 -0.00046
O5 0.00013 -0.00121 0.00095
O6 0.00108 -0.00237 0.00095
O7 -0.00068 -0.00448 -0.00036
O8 -0.00273 -0.00076 -0.00040
O9 -0.00159 -0.00062 -0.00002
O10 0.00036 -0.00104 0.00105
O11 0.00036 -0.00170 -0.00214
O12 -0.00002 -0.00174 -0.00117
O13 -0.00076 -0.00203 0.00178
O14 0.00378 0.01967 -0.01002
O15 0.01496 -0.00143 0.02183
O16 0.00013 -0.00110 0.00011
O17 0.00112 -0.00001 0.00102
O18 0.00023 0.00199 -0.00231
O19 0.00068 -0.00119 -0.00195
O20 -0.00093 0.00021 0.00076
O21 0.00047 -0.00330 0.00237
O22 0.00082 0.00150 -0.00173
O23 0.01163 0.33563 -0.34498
O24 -0.00084 -0.00025 -0.00017
O25 -0.00166 0.00072 0.00006
O26 0.00082 -0.00652 -0.00143
O27 0.00062 -0.00220 0.00034
O28 0.00067 0.00305 0.00129
O29 0.00026 0.00282 -0.00104
O30 0.00432 -0.00064 0.00155
O31 -0.01413 -0.03261 0.04240
O32 -0.00152 0.00022 -0.00046
O33 -0.00152 0.00195 0.00103
O34 -0.00078 0.00111 0.00619
O35 0.00105 -0.00274 -0.00038
O36 -0.00008 0.00037 -0.00021

O23 moved by 0.00147 0.00111 0.01489
K1 0.00018 0.00016 -0.00071
K2 0.00011 0.00064 0.00202
K3 0.00257 -0.00113 0.00363
K4 0.00106 -0.00080 0.00218
Tl1 0.00056 0.00027 0.00077
Tl2 -0.00010 -0.00100 -0.00259
Tl3 -0.00045 -0.00095 -0.00502
Tl4 -0.00190 -0.00167 0.00643
Rb1 0.00026 -0.00028 -0.00123
Rb2 0.00041 -0.00074 -0.00145
Rb3 0.00171 0.00217 0.00431
Rb4 0.00086 0.00228 -0.00291
P1 -0.00253 -0.00715 -0.00186
P2 0.00025 -0.00102 0.00012
P3 0.00527 -0.00083 0.00661
P4 0.00103 -0.00031 -0.00214
P5 -0.00197 0.00102 -0.00162
P6 -0.00380 -0.03578 -0.00969
P7 -0.00130 -0.26425 0.48917
P8 0.00158 0.00194 -0.00463
P9 0.00065 0.00195 -0.00409
P10 -0.00919 0.01371 -0.01653
P11 -0.00194 0.00419 0.00748
P12 0.00241 -0.00039 -0.00560
O1 -0.00028 -0.00003 0.00162
O2 -0.00101 0.00012 0.00018
O3 -0.00228 0.00565 -0.00266
O4 0.00115 0.00421 0.00223
O5 0.00044 0.00183 0.00139
O6 0.00137 0.00006 0.00064
O7 -0.00029 -0.00101 -0.00162
O8 -0.00205 0.00041 0.00011
O9 0.00016 0.00120 0.00063
O10 0.00037 -0.00002 0.00158
O11 -0.00092 0.00119 -0.00556
O12 -0.00025 -0.00096 -0.00005
O13 -0.00076 -0.00107 0.00176
O14 -0.01081 0.00428 0.05218
O15 0.02526 -0.02894 0.03122
O16 0.00023 -0.00027 0.00073
O17 0.00074 -0.00177 0.00187
O18 0.00377 0.00602 0.00213
O19 -0.00231 -0.00185 -0.00349
O20 -0.00056 0.00017 0.00202
O21 0.00020 -0.00161 0.00046
O22 -0.00176 0.00647 0.00612
O23 -0.00702 0.31094 -0.56686
O24 -0.00117 -0.00015 0.00186
O25 -0.00112 -0.00083 0.00201
O26 0.00016 -0.00983 -0.00260
O27 -0.00029 0.00010 -0.00172
O28 0.00051 0.00238 0.00248
O29 0.00404 0.00553 0.00515
O30 0.00730 -0.00148 0.00089
O31 -0.00244 -0.01110 -0.00792
O32 -0.00208 -0.00037 0.00251
O33 -0.00363 -0.00185 0.00234
O34 0.00034 -0.00046 0.00737
O35 0.00035 0.00107 -0.00397
O36 -0.00105 -0.00011 0.00231

O23 moved by -0.00147 -0.00111 -0.01489
K1 0.00062 0.00080 0.00117
K2 -0.00009 -0.00055 -0.00202
K3 -0.00110 0.00028 -0.00445
K4 -0.00056 0.00205 -0.00186
Tl1 0.00030 -0.00008 -0.00059
Tl2 -0.00052 -0.00038 0.00276
Tl3 0.00039 -0.00067 0.00556
Tl4 0.00134 0.00204 -0.00721
Rb1 0.00037 -0.00060 0.00220
Rb2 -0.00004 0.00103 0.00183
Rb3 -0.00195 -0.00232 -0.00426
Rb4 -0.00077 -0.00170 0.00204
P1 0.00460 0.00754 0.00092
P2 -0.00200 -0.00107 0.00026
P3 -0.00501 0.00216 -0.00869
P4 0.00259 0.00201 0.00526
P5 -0.00069 -0.00003 0.00212
P6 0.00200 0.03464 0.00819
P7 0.00505 0.29509 -0.52517
P8 0.00224 -0.00208 0.00680
P9 -0.00266 -0.00211 0.00682
P10 0.00594 -0.01242 0.01542
P11 0.00187 -0.00086 -0.00734
P12 0.00043 0.00221 0.00560
O1 -0.00304 -0.00131 -0.00194
O2 0.00053 -0.00038 0.00233
O3 0.00784 -0.00757 0.00588
O4 0.00093 -0.00148 -0.00239
O5 0.00053 0.00022 -0.00019
O6 0.00267 0.00053 0.00054
O7 -0.00046 0.00082 0.00206
O8 -0.00321 -0.00077 -0.00204
O9 -0.00176 -0.00171 0.00276
O10 0.00038 0.00084 0.00006
O11 -0.00044 0.00049 0.00202
O12 0.00040 -0.00099 -0.00440
O13 -0.00256 -0.00040 -0.00117
O14 0.00949 -0.00240 -0.05116
O15 -0.02146 0.03044 -0.03083
O16 0.00015 -0.00009 -0.00171
O17 0.00019 0.00194 -0.00191
O18 -0.00330 -0.00496 -0.00106
O19 0.00008 -0.00221 0.00268
O20 -0.00104 0.00020 -0.00323
O21 0.00097 0.00158 0.00028
O22 0.00210 -0.00642 -0.00581
O23 0.00401 -0.34212 0.59896
O24 0.00024 -0.00016 -0.00373
O25 -0.00130 0.00225 -0.00431
O26 -0.00227 0.00348 0.00088
O27 -0.00017 0.00046 0.00057
O28 0.00135 -0.00026 -0.00306
O29 -0.00294 -0.00262 -0.00529
O30 -0.00335 0.00153 -0.00069
O31 0.00118 0.00530 0.00870
O32 -0.00152 -0.00078 -0.00293
O33 0.00476 0.00077 -0.00186
O34 -0.00125 0.00278 -0.00323
O35 -0.00109 -0.00088 0.00393
O36 0.00103 -0.00108 -0.00408

O24 moved by 0.01500 -0.00003 0.00002
K1 0.00215 0.00016 0.00041
K2 -0.00018 0.00016 0.00054
K3 -0.00030 -0.00086 0.00228
K4 0.00064 0.00053 0.00020
Tl1 0.00067 0.00004 -0.00010
Tl2 -0.00650 0.00068 -0.00412
Tl3 -0.00113 -0.00634 -0.00198
Tl4 -0.00046 0.00024 0.00008
Rb1 0.00117 -0.00099 -0.00008
Rb2 0.00212 -0.00232 -0.00218
Rb3 0.00026 -0.00019 0.00043
Rb4 -0.00045 -0.00012 -0.00052
P1 -0.00127 -0.00089 -0.00081
P2 -0.00136 -0.00116 0.00415
P3 -0.00096 0.00100 0.00128
P4 -0.00363 0.00074 -0.00194
P5 -0.00509 0.00653 0.00438
P6 -0.00348 -0.00061 -0.00027
P7 0.00108 0.00038 -0.00041
P8 0.26536 -0.04845 -0.27689
P9 0.00334 -0.00055 -0.00554
P10 -0.00014 0.00065 -0.00085
P11 0.00134 0.00157 0.00092
P12 0.00159 0.00622 -0.00036
O1 -0.00061 -0.00155 0.00070
O2 0.00022 -0.00076 -0.00023
O3 0.00330 -0.00111 0.00128
O4 0.00226 0.00235 0.00032
O5 0.00040 -0.00092 0.00009
O6 0.00269 0.00061 -0.00076
O7 -0.00087 -0.00028 0.00014
O8 -0.00095 0.00293 0.00092
O9 -0.00028 -0.00006 0.00150
O10 0.00130 0.00193 -0.00164
O11 -0.00024 0.00088 -0.00291
O12 0.00197 -0.00069 -0.00115
O13 -0.00042 -0.00293 0.00139
O14 -0.00054 0.00054 0.00085
O15 0.00184 0.00054 0.00021
O16 -0.00854 -0.00417 -0.00693
O17 0.00040 -0.00031 0.00198
O18 0.00095 0.00111 0.00138
O19 -0.00081 -0.00205 -0.00139
O20 0.04298 -0.00216 -0.04667
O21 0.00063 -0.00090 -0.00121
O22 0.00191 -0.00145 -0.00063
O23 -0.00083 -0.00013 -0.00189
O24 -0.28128 0.05932 0.32773
O25 -0.01796 -0.00097 0.00560
O26 -0.00151 -0.00306 -0.00083
O27 -0.00107 0.00079 -0.00207
O28 0.00198 -0.00205 0.00411
O29 0.00147 0.00272 -0.00062
O30 0.00132 -0.00057 -0.00022
O31 -0.00055 -0.00266 -0.00019
O32 -0.00283 -0.00151 0.00003
O33 -0.00049 -0.00043 0.00072
O34 -0.00131 0.00164 0.00302
O35 -0.00062 0.00024 -0.00042
O36 0.00134 -0.00134 -0.00080

O24 moved by -0.01500 0.00003 -0.00002
K1 -0.00129 0.00072 0.00015
K2 0.00019 -0.00010 -0.00057
K3 0.00155 0.00031 -0.00339
K4 -0.00001 0.00050 -0.00012
Tl1 0.00017 0.00016 0.00026
Tl2 0.00556 -0.00215 0.00426
Tl3 0.00111 0.00470 0.00250
Tl4 -0.00015 0.00015 -0.00090
Rb1 -0.00056 0.00010 0.00107
Rb2 -0.00174 0.00267 0.00265
Rb3 -0.00051 0.00006 -0.00042
Rb4 0.00054 0.00073 -0.00033
P1 0.00336 0.00135 -0.00015
P2 -0.00041 -0.00093 -0.00380
P3 0.00124 0.00038 -0.00337
P4 0.00732 0.00102 0.00516
P5 0.00263 -0.00569 -0.00408
P6 0.00164 -0.00100 -0.00120
P7 0.00112 0.00098 -0.00223
P8 -0.25817 0.04552 0.26348
P9 -0.00585 0.00045 0.00822
P10 -0.00308 0.00068 -0.00030
P11 -0.00142 0.00176 -0.00078
P12 0.00119 -0.00441 0.00036
O1 -0.00271 0.00020 -0.00102
O2 -0.00069 0.00051 0.00275
O3 0.00223 -0.00077 0.00187
O4 -0.00020 0.00034 -0.00050
O5 0.00057 0.00304 0.00115
O6 0.00135 -0.00001 0.00195
O7 0.00012 0.00009 0.00029
O8 -0.00431 -0.00334 -0.00288
O9 -0.00133 -0.00046 0.00191
O10 -0.00053 -0.00114 0.00331
O11 -0.00113 0.00078 -0.00061
O12 -0.00185 -0.00131 -0.00333
O13 -0.00300 0.00148 -0.00084
O14 -0.00143 0.00128 0.00210
O15 0.00252 0.00028 0.00062
O16 0.00857 0.00419 0.00644
O17 0.00062 0.00052 -0.00207
O18 -0.00045 0.00001 -0.00032
O19 -0.00141 -0.00203 0.00057
O20 -0.04320 0.00257 0.04402
O21 0.00051 0.00087 0.00203
O22 -0.00160 0.00163 0.00101
O23 -0.00052 -0.00090 -0.00045
O24 0.27639 -0.05704 -0.31359
O25 0.01557 0.00229 -0.00729
O26 -0.00062 -0.00335 -0.00090
O27 0.00064 -0.00023 0.00093
O28 -0.00012 0.00424 -0.00479
O29 -0.00040 0.00015 0.00043
O30 0.00269 0.00060 0.00044
O31 -0.00060 -0.00284 0.00037
O32 -0.00074 0.00035 -0.00046
O33 0.00172 -0.00070 -0.00017
O34 0.00040 0.00067 0.00112
O35 -0.00012 -0.00004 0.00039
O36 -0.00135 0.00014 -0.00098

O24 moved by 0.00074 0.01498 0.00001
K1 0.00026 0.00316 0.00108
K2 0.00023 -0.00044 -0.00039
K3 0.00063 0.00076 -0.00023
K4 0.00008 -0.00090 0.00053
Tl1 -0.00055 0.00003 -0.00088
Tl2 -0.00034 0.00429 -0.00045
Tl3 -0.00321 -0.00277 0.00074
Tl4 -0.00016 -0.00053 -0.00032
Rb1 -0.00040 -0.00462 0.00101
Rb2 -0.00205 0.00647 0.00478
Rb3 -0.00041 0.00100 -0.00017
Rb4 0.00020 -0.00116 -0.00048
P1 0.00286 -0.00427 -0.00012
P2 -0.00182 0.00140 0.00419
P3 0.00004 0.00360 -0.00154
P4 0.00447 -0.00486 0.00160
P5 0.01139 -0.01066 -0.01553
P6 -0.00257 -0.00011 -0.00255
P7 0.00098 -0.00035 -0.00187
P8 -0.03441 0.09592 0.06587
P9 0.00960 0.00369 0.00762
P10 -0.00256 -0.00225 -0.00160
P11 0.00044 0.00002 0.00005
P12 0.00457 -0.00522 0.00308
O1 -0.00368 0.00151 -0.00200
O2 -0.00017 -0.00233 0.00036
O3 0.00367 -0.00195 0.00263
O4 0.00062 0.00517 0.00097
O5 0.00063 0.00682 0.00374
O6 0.00226 0.00008 -0.00043
O7 -0.00011 0.00031 -0.00010
O8 -0.00357 0.00062 -0.00098
O9 -0.00116 0.00162 0.00125
O10 0.00319 0.00131 -0.00254
O11 -0.00081 -0.00037 -0.00105
O12 -0.00152 0.00118 -0.00206
O13 -0.00693 0.00196 -0.00024
O14 -0.00086 0.00122 0.00185
O15 0.00226 0.00091 0.00056
O16 -0.02080 0.03037 0.05368
O17 -0.00156 -0.00354 0.00017
O18 0.00166 -0.00011 0.00210
O19 -0.00162 -0.00328 0.00057
O20 0.00586 -0.01991 -0.00355
O21 -0.00156 -0.00133 0.00706
O22 0.00020 -0.00164 0.00022
O23 -0.00058 -0.00040 -0.00121
O24 0.04540 -0.10528 -0.08910
O25 -0.00340 -0.00756 -0.02765
O26 -0.00091 -0.00132 -0.00025
O27 -0.00067 0.00067 -0.00181
O28 -0.00176 0.00270 -0.00390
O29 0.00074 0.00316 -0.00139
O30 0.00248 0.00160 0.00058
O31 -0.00057 -0.00208 0.00014
O32 -0.00237 0.00267 -0.00159
O33 -0.00100 0.00007 -0.00179
O34 -0.00048 0.00262 0.00263
O35 -0.00032 0.00102 0.00004
O36 0.00015 0.00129 -0.00129

O24 moved by -0.00074 -0.01498 -0.00001
K1 0.00059 -0.00225 -0.00051
K2 -0.00022 0.00051 0.00036
K3 0.00062 -0.00130 -0.00094
K4 0.00054 0.00193 -0.00044
Tl1 0.00141 0.00014 0.00104
Tl2 -0.00022 -0.00567 0.00067
Tl3 0.00310 0.00119 -0.00016
Tl4 -0.00045 0.00091 -0.00051
Rb1 0.00103 0.00376 -0.00002
Rb2 0.00229 -0.00596 -0.00408
Rb3 0.00017 -0.00114 0.00018
Rb4 -0.00011 0.00176 -0.00037
P1 -0.00077 0.00473 -0.00085
P2 0.00007 -0.00350 -0.00379
P3 0.00023 -0.00221 -0.00055
P4 -0.00086 0.00654 0.00155
P5 -0.01408 0.01160 0.01594
P6 0.00067 -0.00150 0.00111
P7 0.00121 0.00171 -0.00078
P8 0.03581 -0.09393 -0.05960
P9 -0.01191 -0.00372 -0.00495
P10 -0.00067 0.00357 0.00043
P11 -0.00051 0.00331 0.00010
P12 -0.00167 0.00706 -0.00300
O1 0.00034 -0.00286 0.00167
O2 -0.00031 0.00206 0.00215
O3 0.00187 0.00007 0.00051
O4 0.00145 -0.00246 -0.00114
O5 0.00035 -0.00480 -0.00254
O6 0.00178 0.00052 0.00160
O7 -0.00065 -0.00051 0.00053
O8 -0.00168 -0.00095 -0.00095
O9 -0.00044 -0.00215 0.00217
O10 -0.00247 -0.00050 0.00421
O11 -0.00056 0.00204 -0.00247
O12 0.00168 -0.00313 -0.00240
O13 0.00364 -0.00341 0.00083
O14 -0.00110 0.00059 0.00110
O15 0.00211 -0.00008 0.00027
O16 0.02137 -0.03130 -0.05574
O17 0.00252 0.00372 -0.00020
O18 -0.00112 0.00123 -0.00103
O19 -0.00061 -0.00080 -0.00138
O20 -0.00760 0.02027 0.00260
O21 0.00277 0.00133 -0.00636
O22 0.00011 0.00178 0.00013
O23 -0.00077 -0.00063 -0.00112
O24 -0.04374 0.10331 0.08365
O25 0.00098 0.00881 0.02540
O26 -0.00122 -0.00508 -0.00147
O27 0.00022 -0.00011 0.00066
O28 0.00360 -0.00062 0.00322
O29 0.00032 -0.00029 0.00119
O30 0.00152 -0.00156 -0.00035
O31 -0.00058 -0.00342 0.00004
O32 -0.00124 -0.00379 0.00112
O33 0.00221 -0.00120 0.00233
O34 -0.00043 -0.00032 0.00151
O35 -0.00042 -0.00082 -0.00008
O36 -0.00016 -0.00248 -0.00050

O24 moved by 0.00147 0.00111 0.01489
K1 -0.00041 0.00219 0.00129
K2 0.00016 -0.00009 -0.00195
K3 0.00218 0.00023 -0.00291
K4 0.00048 0.00140 -0.00091
Tl1 -0.00067 -0.00115 -0.00166
Tl2 0.00667 0.00089 0.00792
Tl3 -0.00148 -0.00131 0.00539
Tl4 -0.00071 0.00051 -0.00300
Rb1 0.00008 -0.00038 0.00312
Rb2 -0.00106 0.00414 0.00576
Rb3 -0.00047 -0.00039 -0.00374
Rb4 0.00020 0.00043 0.00003
P1 0.00085 0.00019 0.00011
P2 0.00093 -0.00004 -0.00482
P3 0.00032 0.00072 -0.00761
P4 0.00447 -0.00209 0.00908
P5 0.01042 -0.01193 -0.01572
P6 -0.00786 -0.00363 -0.00407
P7 0.00089 -0.00028 -0.00636
P8 -0.23862 0.07306 0.50692
P9 -0.03503 0.01004 -0.00491
P10 -0.00289 0.00054 -0.00162
P11 -0.00056 0.00358 -0.00429
P12 0.00116 0.00609 0.00679
O1 -0.00159 -0.00140 -0.00119
O2 -0.00124 0.00038 0.00415
O3 0.00482 -0.00155 0.00415
O4 0.00085 0.00177 -0.00150
O5 0.00098 0.00672 0.00339
O6 0.00182 -0.00017 0.00184
O7 -0.00051 -0.00072 0.00275
O8 -0.00347 -0.00094 -0.00304
O9 -0.00089 0.00051 0.00207
O10 -0.00341 -0.00256 0.00315
O11 -0.00084 -0.00014 0.00185
O12 0.00033 -0.00141 -0.00609
O13 -0.00797 0.00335 -0.00222
O14 -0.00024 0.00361 0.00398
O15 0.00299 0.00030 0.00189
O16 -0.02083 0.03300 0.03455
O17 0.00704 0.00213 -0.00014
O18 0.00484 0.00305 0.00490
O19 -0.00110 -0.00178 0.00236
O20 -0.01290 0.00103 -0.00698
O21 -0.00123 0.00141 0.00565
O22 0.00077 0.00026 -0.00063
O23 -0.00092 -0.00121 0.00163
O24 0.28117 -0.09971 -0.58774
O25 -0.00017 -0.01218 0.04734
O26 -0.00098 -0.00350 0.00039
O27 0.00099 -0.00084 0.00209
O28 0.00485 -0.00528 -0.00516
O29 0.00071 0.00110 -0.00140
O30 0.00232 0.00116 0.00147
O31 -0.00005 -0.00253 0.00139
O32 -0.00195 -0.00176 -0.00272
O33 0.00637 -0.00489 0.00520
O34 -0.00008 0.00157 0.00170
O35 -0.00043 -0.00073 0.00254
O36 0.00096 -0.00077 -0.00447

O24 moved by -0.00147 -0.00111 -0.01489
K1 0.00137 -0.00142 -0.00058
K2 -0.00014 0.00016 0.00193
K3 -0.00096 -0.00078 0.00176
K4 0.00015 -0.00039 0.00100
Tl1 0.00153 0.00135 0.00182
Tl2 -0.00729 -0.00228 -0.00768
Tl3 0.00143 -0.00026 -0.00483
Tl4 0.00011 -0.00014 0.00219
Rb1 0.00055 -0.00051 -0.00215
Rb2 0.00126 -0.00349 -0.00508
Rb3 0.00022 0.00026 0.00377
Rb4 -0.00011 0.00017 -0.00086
P1 0.00124 0.00027 -0.00111
P2 -0.00267 -0.00204 0.00526
P3 -0.00005 0.00068 0.00555
P4 -0.00086 0.00378 -0.00600
P5 -0.01316 0.01289 0.01627
P6 0.00593 0.00203 0.00267
P7 0.00131 0.00163 0.00375
P8 0.27095 -0.08048 -0.54160
P9 0.03346 -0.01028 0.00753
P10 -0.00034 0.00077 0.00049
P11 0.00051 -0.00025 0.00446
P12 0.00166 -0.00424 -0.00681
O1 -0.00173 0.00003 0.00089
O2 0.00077 -0.00065 -0.00166
O3 0.00072 -0.00033 -0.00102
O4 0.00122 0.00094 0.00135
O5 -0.00001 -0.00473 -0.00221
O6 0.00222 0.00077 -0.00069
O7 -0.00025 0.00052 -0.00233
O8 -0.00178 0.00060 0.00114
O9 -0.00071 -0.00104 0.00136
O10 0.00415 0.00335 -0.00153
O11 -0.00053 0.00181 -0.00538
O12 -0.00017 -0.00053 0.00165
O13 0.00472 -0.00483 0.00283
O14 -0.00171 -0.00181 -0.00106
O15 0.00138 0.00054 -0.00107
O16 0.02168 -0.03421 -0.03613
O17 -0.00620 -0.00198 0.00013
O18 -0.00428 -0.00191 -0.00381
O19 -0.00112 -0.00230 -0.00319
O20 0.01107 -0.00067 0.00634
O21 0.00242 -0.00145 -0.00490
O22 -0.00044 -0.00012 0.00094
O23 -0.00042 0.00019 -0.00398
O24 -0.31131 0.10683 0.62389
O25 -0.00203 0.01426 -0.05142
O26 -0.00115 -0.00291 -0.00212
O27 -0.00145 0.00141 -0.00325
O28 -0.00302 0.00741 0.00467
O29 0.00035 0.00176 0.00123
O30 0.00169 -0.00111 -0.00126
O31 -0.00109 -0.00297 -0.00122
O32 -0.00164 0.00061 0.00231
O33 -0.00530 0.00384 -0.00473
O34 -0.00081 0.00073 0.00241
O35 -0.00032 0.00094 -0.00259
O36 -0.00098 -0.00043 0.00270

O25 moved by 0.01500 -0.00003 0.00002
K1 0.00022 0.00135 -0.00230
K2 -0.00039 0.00071 0.00033
K3 -0.00681 -0.00085 0.00349
K4 0.00263 0.00124 0.00094
Tl1 0.00101 -0.00388 -0.00019
Tl2 -0.00540 -0.00149 0.00416
Tl3 -0.00316 -0.00778 -0.00228
Tl4 -0.00232 0.00245 -0.00388
Rb1 0.00119 0.00131 0.00011
Rb2 0.00103 -0.00116 -0.00022
Rb3 0.00208 -0.00180 -0.00133
Rb4 -0.00049 0.00076 -0.00088
P1 -0.00639 0.00310 0.00116
P2 -0.00057 -0.00129 -0.00280
P3 -0.00140 -0.00093 -0.00330
P4 -0.00252 0.00652 0.00158
P5 -0.00612 0.01362 0.01103
P6 -0.00135 -0.00192 -0.00387
P7 0.00100 -0.00080 -0.00288
P8 0.09663 -0.02252 0.03685
P9 0.23132 -0.02082 0.05524
P10 -0.00011 0.00126 -0.00286
P11 0.00007 0.00316 -0.00208
P12 0.01400 0.03081 0.00938
O1 0.00150 -0.00613 0.00099
O2 -0.00037 0.00087 0.00262
O3 0.00366 -0.00099 0.00276
O4 0.00269 -0.00133 -0.00229
O5 -0.00099 -0.00366 -0.00161
O6 0.00214 0.00025 0.00128
O7 -0.00075 -0.00047 0.00092
O8 -0.00101 -0.00111 -0.00183
O9 0.00102 -0.00069 0.00093
O10 -0.00043 -0.00013 0.00278
O11 0.00039 0.00124 -0.00081
O12 0.00163 -0.00339 -0.00206
O13 0.00140 -0.00427 0.00032
O14 -0.00091 0.00215 0.00268
O15 0.00215 0.00035 0.00147
O16 -0.00635 -0.02328 -0.00108
O17 0.05094 0.01528 0.01127
O18 0.00049 0.00104 0.00187
O19 -0.00030 -0.00079 0.00082
O20 0.06027 -0.02852 0.04911
O21 0.00087 -0.00431 -0.00443
O22 0.00053 0.00033 0.00177
O23 -0.00127 -0.00004 -0.00106
O24 -0.01725 -0.00138 0.00144
O25 -0.46199 0.12483 -0.16876
O26 -0.00131 -0.00337 0.00011
O27 0.00022 -0.00039 0.00083
O28 0.03313 -0.03676 -0.01730
O29 0.00386 0.00189 -0.00111
O30 0.00082 -0.00024 0.00167
O31 0.00079 -0.00253 0.00073
O32 -0.00873 -0.00350 -0.00168
O33 0.02052 -0.01689 0.02345
O34 -0.00160 0.00161 0.00390
O35 -0.00107 -0.00078 0.00121
O36 0.00111 -0.00594 -0.00632

O25 moved by -0.01500 0.00003 -0.00002
K1 0.00061 -0.00043 0.00283
K2 0.00041 -0.00065 -0.00036
K3 0.00826 0.00029 -0.00468
K4 -0.00204 -0.00024 -0.00086
Tl1 -0.00018 0.00415 0.00036
Tl2 0.00470 0.00015 -0.00413
Tl3 0.00316 0.00620 0.00279
Tl4 0.00176 -0.00214 0.00315
Rb1 -0.00059 -0.00224 0.00088
Rb2 -0.00068 0.00150 0.00064
Rb3 -0.00237 0.00170 0.00137
Rb4 0.00059 -0.00017 0.00004
P1 0.00860 -0.00274 -0.00216
P2 -0.00120 -0.00080 0.00327
P3 0.00168 0.00236 0.00130
P4 0.00624 -0.00493 0.00155
P5 0.00371 -0.01292 -0.01099
P6 -0.00048 0.00035 0.00247
P7 0.00119 0.00218 0.00030
P8 -0.09178 0.01988 -0.03180
P9 -0.26051 0.02653 -0.06242
P10 -0.00312 0.00005 0.00176
P11 -0.00014 0.00013 0.00229
P12 -0.01148 -0.02958 -0.00958
O1 -0.00487 0.00489 -0.00133
O2 -0.00010 -0.00116 -0.00016
O3 0.00186 -0.00088 0.00035
O4 -0.00065 0.00411 0.00217
O5 0.00199 0.00584 0.00290
O6 0.00190 0.00035 -0.00013
O7 0.00000 0.00028 -0.00052
O8 -0.00428 0.00077 -0.00007
O9 -0.00266 0.00019 0.00249
O10 0.00123 0.00096 -0.00118
O11 -0.00177 0.00042 -0.00276
O12 -0.00152 0.00147 -0.00239
O13 -0.00485 0.00286 0.00027
O14 -0.00106 -0.00037 0.00023
O15 0.00221 0.00049 -0.00067
O16 0.00634 0.02379 0.00017
O17 -0.05211 -0.01621 -0.01181
O18 0.00000 0.00006 -0.00085
O19 -0.00194 -0.00332 -0.00169
O20 -0.06018 0.02814 -0.04908
O21 0.00025 0.00431 0.00530
O22 -0.00022 -0.00018 -0.00142
O23 -0.00007 -0.00099 -0.00130
O24 0.01626 0.00141 -0.00418
O25 0.48851 -0.12796 0.17435
O26 -0.00082 -0.00302 -0.00185
O27 -0.00068 0.00097 -0.00203
O28 -0.03262 0.04025 0.01756
O29 -0.00283 0.00101 0.00094
O30 0.00320 0.00027 -0.00149
O31 -0.00196 -0.00297 -0.00057
O32 0.00529 0.00236 0.00126
O33 -0.02005 0.01663 -0.02416
O34 0.00070 0.00070 0.00022
O35 0.00034 0.00100 -0.00128
O36 -0.00114 0.00486 0.00467

O25 moved by 0.00074 0.01498 0.00001
K1 0.00081 0.00003 0.00197
K2 0.00028 -0.00098 -0.00072
K3 0.00063 0.00332 -0.00161
K4 -0.00086 -0.00447 0.00174
Tl1 -0.00067 -0.00188 -0.00164
Tl2 -0.00074 0.00064 0.00132
Tl3 -0.00054 0.00155 -0.00170
Tl4 0.00110 -0.00183 0.00245
Rb1 -0.00057 -0.00360 0.00150
Rb2 -0.00036 0.00170 0.00004
Rb3 -0.00083 0.00243 0.00036
Rb4 0.00034 -0.00065 -0.00020
P1 0.00577 -0.00697 -0.00083
P2 -0.00111 -0.00104 0.00237
P3 0.00067 0.00367 -0.00137
P4 0.00499 -0.00686 0.00354
P5 0.01164 -0.01524 -0.02257
P6 -0.00032 0.00109 0.00012
P7 0.00120 0.00075 0.00129
P8 -0.02969 0.12300 -0.08400
P9 0.00150 0.07396 -0.01230
P10 -0.00233 -0.00101 0.00032
P11 0.00012 -0.00025 0.00040
P12 0.00471 -0.01589 -0.00514
O1 -0.00526 0.00365 -0.00203
O2 -0.00014 -0.00107 0.00063
O3 0.00279 -0.00168 0.00173
O4 -0.00006 0.00617 0.00202
O5 0.00141 0.00802 0.00475
O6 0.00197 0.00048 0.00002
O7 -0.00007 0.00050 0.00008
O8 -0.00350 0.00137 -0.00126
O9 -0.00137 0.00268 0.00132
O10 0.00087 0.00089 -0.00055
O11 -0.00095 -0.00025 -0.00082
O12 -0.00141 0.00128 -0.00322
O13 -0.00752 0.00337 -0.00061
O14 -0.00094 -0.00040 0.00011
O15 0.00183 0.00083 -0.00057
O16 -0.01809 0.05593 -0.01122
O17 0.02742 -0.00967 0.00995
O18 -0.00014 -0.00026 -0.00009
O19 -0.00173 -0.00371 -0.00090
O20 -0.01264 -0.00644 -0.00988
O21 -0.00201 0.00314 0.00671
O22 0.00038 -0.00121 -0.00011
O23 -0.00006 -0.00053 -0.00277
O24 -0.00296 -0.00822 -0.01322
O25 0.09786 -0.24246 0.14831
O26 -0.00104 -0.00202 -0.00074
O27 -0.00062 0.00098 -0.00145
O28 -0.03090 0.01459 0.01055
O29 0.00019 0.00379 0.00011
O30 0.00270 0.00045 -0.00092
O31 -0.00147 -0.00227 -0.00066
O32 -0.00433 0.00881 0.00430
O33 -0.03347 0.00582 -0.02942
O34 -0.00011 0.00168 0.00161
O35 -0.00023 0.00180 -0.00005
O36 -0.00214 0.00243 0.00296

O25 moved by -0.00074 -0.01498 -0.00001
K1 -0.00001 0.00091 -0.00151
K2 -0.00027 0.00105 0.00070
K3 0.00054 -0.00387 0.00049
K4 0.00149 0.00550 -0.00163
Tl1 0.00154 0.00202 0.00181
Tl2 0.00011 -0.00205 -0.00111
Tl3 0.00046 -0.00317 0.00222
Tl4 -0.00171 0.00222 -0.00328
Rb1 0.00121 0.00273 -0.00055
Rb2 0.00074 -0.00141 0.00034
Rb3 0.00060 -0.00258 -0.00035
Rb4 -0.00025 0.00126 -0.00065
P1 -0.00372 0.00746 -0.00012
P2 -0.00065 -0.00107 -0.00197
P3 -0.00041 -0.00229 -0.00071
P4 -0.00142 0.00861 -0.00045
P5 -0.01449 0.01637 0.02347
P6 -0.00155 -0.00269 -0.00157
P7 0.00099 0.00061 -0.00392
P8 0.03745 -0.12580 0.09286
P9 -0.00202 -0.07404 0.01528
P10 -0.00087 0.00234 -0.00149
P11 -0.00017 0.00358 -0.00024
P12 -0.00170 0.01793 0.00522
O1 0.00193 -0.00504 0.00171
O2 -0.00033 0.00081 0.00188
O3 0.00275 -0.00020 0.00141
O4 0.00214 -0.00350 -0.00219
O5 -0.00047 -0.00607 -0.00363
O6 0.00207 0.00012 0.00115
O7 -0.00069 -0.00070 0.00035
O8 -0.00174 -0.00173 -0.00066
O9 -0.00022 -0.00322 0.00209
O10 -0.00011 -0.00006 0.00219
O11 -0.00042 0.00193 -0.00271
O12 0.00158 -0.00325 -0.00121
O13 0.00431 -0.00488 0.00120
O14 -0.00102 0.00220 0.00283
O15 0.00253 0.00000 0.00141
O16 0.01898 -0.05874 0.01088
O17 -0.02651 0.00997 -0.01003
O18 0.00066 0.00137 0.00115
O19 -0.00049 -0.00037 0.00007
O20 0.01152 0.00691 0.00888
O21 0.00324 -0.00323 -0.00608
O22 -0.00005 0.00135 0.00047
O23 -0.00129 -0.00050 0.00042
O24 0.00192 0.00815 0.01149
O25 -0.10576 0.24849 -0.15847
O26 -0.00109 -0.00439 -0.00099
O27 0.00016 -0.00042 0.00029
O28 0.03235 -0.01272 -0.01098
O29 0.00089 -0.00092 -0.00030
O30 0.00129 -0.00042 0.00115
O31 0.00033 -0.00323 0.00084
O32 0.00060 -0.00978 -0.00464
O33 0.03429 -0.00696 0.02936
O34 -0.00080 0.00062 0.00255
O35 -0.00052 -0.00160 0.00001
O36 0.00210 -0.00366 -0.00475

O25 moved by 0.00147 0.00111 0.01489
K1 -0.00116 0.00254 -0.00357
K2 -0.00005 0.00037 -0.00045
K3 -0.00033 -0.00145 0.00214
K4 0.00205 0.00462 0.00074
Tl1 0.00043 -0.00249 0.00075
Tl2 0.00103 0.00054 0.00359
Tl3 -0.00203 -0.00606 0.00016
Tl4 -0.00260 0.00341 -0.00516
Rb1 0.00078 0.00126 0.00055
Rb2 0.00162 -0.00287 -0.00287
Rb3 0.00034 -0.00293 -0.00545
Rb4 -0.00016 0.00070 -0.00152
P1 -0.00123 0.00320 0.00383
P2 -0.00008 -0.00133 -0.00574
P3 -0.00104 -0.00215 -0.00587
P4 -0.00006 0.00478 0.00443
P5 -0.00566 0.00435 0.02090
P6 -0.00252 -0.00328 -0.00658
P7 0.00072 0.00039 -0.00742
P8 0.05864 -0.07906 0.18847
P9 0.05246 -0.01088 0.09498
P10 -0.00069 0.00182 -0.00468
P11 -0.00068 0.00342 -0.00339
P12 0.00350 0.00405 0.00720
O1 -0.00147 -0.00156 -0.00309
O2 -0.00076 0.00165 0.00417
O3 0.00398 -0.00095 0.00403
O4 0.00179 -0.00119 -0.00305
O5 0.00025 -0.00160 -0.00358
O6 0.00204 0.00015 0.00225
O7 -0.00049 -0.00027 0.00187
O8 -0.00203 -0.00137 -0.00270
O9 -0.00006 -0.00063 -0.00005
O10 -0.00151 -0.00085 0.00422
O11 -0.00034 0.00148 0.00006
O12 0.00145 -0.00331 -0.00334
O13 -0.00062 -0.00240 -0.00274
O14 -0.00098 0.00344 0.00486
O15 0.00316 -0.00034 0.00310
O16 0.00273 -0.01792 -0.01586
O17 0.03029 0.00994 -0.01249
O18 0.00150 0.00174 0.00354
O19 -0.00011 -0.00035 0.00197
O20 0.03107 -0.01514 0.00952
O21 -0.00107 0.00742 -0.00455
O22 -0.00016 0.00081 0.00271
O23 -0.00161 -0.00162 0.00206
O24 0.00393 -0.02813 0.05029
O25 -0.20998 0.16094 -0.33862
O26 -0.00119 -0.00352 0.00067
O27 0.00085 -0.00083 0.00206
O28 -0.00919 0.00385 -0.01442
O29 0.00106 0.00046 -0.00277
O30 0.00101 -0.00008 0.00286
O31 0.00093 -0.00324 0.00189
O32 -0.00466 0.00081 -0.00283
O33 0.04813 -0.02920 0.02988
O34 -0.00150 0.00159 0.00449
O35 -0.00080 -0.00152 0.00159
O36 0.00107 -0.00123 -0.00303

O25 moved by -0.00147 -0.00111 -0.01489
K1 0.00194 -0.00156 0.00401
K2 0.00006 -0.00030 0.00042
K3 0.00156 0.00090 -0.00328
K4 -0.00142 -0.00359 -0.00067
Tl1 0.00043 0.00265 -0.00059
Tl2 -0.00161 -0.00193 -0.00338
Tl3 0.00194 0.00438 0.00040
Tl4 0.00200 -0.00305 0.00435
Rb1 -0.00015 -0.00212 0.00044
Rb2 -0.00121 0.00311 0.00324
Rb3 -0.00058 0.00279 0.00549
Rb4 0.00025 -0.00009 0.00068
P1 0.00326 -0.00270 -0.00480
P2 -0.00167 -0.00076 0.00611
P3 0.00131 0.00353 0.00375
P4 0.00367 -0.00302 -0.00127
P5 0.00300 -0.00332 -0.02040
P6 0.00062 0.00166 0.00512
P7 0.00147 0.00096 0.00478
P8 -0.04796 0.06822 -0.17547
P9 -0.05751 0.01165 -0.09241
P10 -0.00252 -0.00048 0.00352
P11 0.00061 -0.00007 0.00352
P12 -0.00059 -0.00184 -0.00710
O1 -0.00182 0.00014 0.00281
O2 0.00028 -0.00191 -0.00165
O3 0.00157 -0.00092 -0.00088
O4 0.00029 0.00387 0.00286
O5 0.00071 0.00361 0.00478
O6 0.00200 0.00044 -0.00107
O7 -0.00027 0.00006 -0.00143
O8 -0.00322 0.00100 0.00076
O9 -0.00153 0.00009 0.00348
O10 0.00224 0.00165 -0.00256
O11 -0.00103 0.00019 -0.00357
O12 -0.00129 0.00133 -0.00112
O13 -0.00269 0.00091 0.00333
O14 -0.00098 -0.00162 -0.00191
O15 0.00120 0.00117 -0.00226
O16 -0.00245 0.01751 0.01460
O17 -0.02927 -0.00980 0.01285
O18 -0.00096 -0.00060 -0.00247
O19 -0.00211 -0.00372 -0.00279
O20 -0.03151 0.01514 -0.01050
O21 0.00228 -0.00750 0.00528
O22 0.00048 -0.00065 -0.00235
O23 0.00026 0.00059 -0.00440
O24 -0.00505 0.02678 -0.04989
O25 0.20329 -0.14894 0.32402
O26 -0.00095 -0.00289 -0.00239
O27 -0.00129 0.00139 -0.00320
O28 0.01141 -0.00208 0.01361
O29 0.00002 0.00240 0.00258
O30 0.00299 0.00011 -0.00263
O31 -0.00207 -0.00225 -0.00171
O32 0.00103 -0.00202 0.00235
O33 -0.04800 0.02909 -0.03019
O34 0.00058 0.00072 -0.00036
O35 0.00005 0.00171 -0.00162
O36 -0.00107 -0.00003 0.00118

O26 moved by 0.01500 -0.00003 0.00002
K1 0.00084 -0.00153 0.00131
K2 -0.00281 -0.00110 -0.00125
K3 0.00031 -0.00012 -0.00053
K4 0.00075 0.00008 -0.00016
Tl1 0.00047 0.00054 0.00090
Tl2 -0.00080 -0.00046 -0.00048
Tl3 -0.00058 0.00000 0.00125
Tl4 -0.00200 -0.00080 0.00255
Rb1 0.00151 -0.00072 0.00060
Rb2 0.00096 -0.00067 -0.00048
Rb3 0.00026 -0.00011 -0.00020
Rb4 -0.00541 0.00162 0.00034
P1 0.00049 0.00001 0.00034
P2 -0.00845 0.01066 -0.01604
P3 -0.00216 0.00288 -0.00001
P4 0.00068 0.00098 0.00298
P5 -0.00097 0.00089 0.00033
P6 -0.00255 0.00147 -0.00065
P7 -0.00027 0.00923 -0.00226
P8 0.00245 -0.00015 0.00116
P9 -0.00064 0.00011 0.00147
P10 0.09240 0.06471 0.00639
P11 0.09331 -0.02904 -0.06476
P12 0.00206 0.00094 -0.00025
O1 -0.00163 -0.00065 -0.00023
O2 0.00052 -0.00411 0.00121
O3 0.00425 -0.00189 0.00216
O4 0.00129 0.00110 -0.00066
O5 0.00017 0.00083 0.00038
O6 0.00767 0.00002 0.00317
O7 -0.01113 0.01603 0.01070
O8 -0.00204 -0.00003 -0.00132
O9 -0.00041 -0.00022 0.00121
O10 0.00243 -0.00355 0.00530
O11 -0.00018 -0.00012 -0.00246
O12 0.00087 -0.00094 -0.00344
O13 -0.00168 -0.00068 -0.00024
O14 -0.00027 -0.00152 0.00009
O15 -0.00606 -0.01379 0.00425
O16 0.00004 -0.00022 -0.00055
O17 0.00029 -0.00020 0.00001
O18 0.00050 0.00026 0.00040
O19 -0.00093 -0.00218 -0.00084
O20 -0.00094 -0.00013 -0.00071
O21 0.00064 -0.00010 0.00052
O22 0.00099 -0.00039 0.00004
O23 -0.00071 -0.00242 0.00020
O24 -0.00091 0.00003 -0.00083
O25 -0.00145 0.00074 -0.00124
O26 -0.19487 -0.02251 0.06961
O27 0.03028 -0.03136 -0.01260
O28 0.00083 0.00094 -0.00027
O29 0.00082 0.00166 -0.00058
O30 0.01963 0.04153 0.01191
O31 0.00631 -0.01094 0.00499
O32 -0.00220 -0.00066 -0.00036
O33 0.00018 -0.00039 0.00020
O34 -0.01079 -0.01909 -0.01440
O35 -0.01170 -0.00387 -0.00777
O36 0.00031 -0.00062 -0.00044

O26 moved by -0.01500 0.00003 -0.00002
K1 -0.00003 0.00248 -0.00084
K2 0.00282 0.00116 0.00119
K3 0.00092 -0.00043 -0.00060
K4 -0.00012 0.00093 0.00026
Tl1 0.00038 -0.00034 -0.00073
Tl2 0.00019 -0.00094 0.00066
Tl3 0.00052 -0.00162 -0.00073
Tl4 0.00137 0.00117 -0.00338
Rb1 -0.00089 -0.00015 0.00037
Rb2 -0.00059 0.00095 0.00086
Rb3 -0.00051 -0.00003 0.00023
Rb4 0.00551 -0.00100 -0.00117
P1 0.00160 0.00044 -0.00131
P2 0.00668 -0.01282 0.01664
P3 0.00245 -0.00154 -0.00208
P4 0.00294 0.00073 0.00017
P5 -0.00169 0.00009 0.00016
P6 0.00069 -0.00309 -0.00078
P7 0.00271 -0.00778 -0.00031
P8 0.00136 -0.00001 0.00103
P9 -0.00138 -0.00026 0.00122
P10 -0.09377 -0.06319 -0.00766
P11 -0.09198 0.03361 0.06614
P12 0.00077 0.00088 0.00026
O1 -0.00170 -0.00070 -0.00008
O2 -0.00099 0.00392 0.00129
O3 0.00127 0.00003 0.00098
O4 0.00078 0.00160 0.00049
O5 0.00080 0.00122 0.00083
O6 -0.00365 0.00059 -0.00204
O7 0.01038 -0.01598 -0.01023
O8 -0.00322 -0.00033 -0.00062
O9 -0.00119 -0.00030 0.00221
O10 -0.00169 0.00442 -0.00373
O11 -0.00118 0.00181 -0.00106
O12 -0.00072 -0.00102 -0.00103
O13 -0.00164 -0.00079 0.00083
O14 -0.00172 0.00333 0.00284
O15 0.01023 0.01480 -0.00341
O16 0.00034 -0.00013 -0.00043
O17 0.00063 0.00037 -0.00005
O18 0.00002 0.00088 0.00065
O19 -0.00129 -0.00189 0.00001
O20 -0.00066 0.00051 -0.00051
O21 0.00054 0.00007 0.00024
O22 -0.00068 0.00055 0.00031
O23 -0.00068 0.00137 -0.00256
O24 -0.00002 -0.00033 -0.00106
O25 -0.00096 0.00067 -0.00106
O26 0.19118 0.01457 -0.07273
O27 -0.03189 0.03293 0.01196
O28 0.00102 0.00118 -0.00030
O29 0.00024 0.00122 0.00039
O30 -0.01633 -0.04256 -0.01198
O31 -0.00732 0.00525 -0.00469
O32 -0.00140 -0.00048 -0.00007
O33 0.00097 -0.00070 0.00032
O34 0.00983 0.02134 0.01830
O35 0.01111 0.00394 0.00772
O36 -0.00033 -0.00058 -0.00135

O26 moved by 0.00074 0.01498 0.00001
K1 -0.00144 -0.00215 0.00607
K2 -0.00297 0.00226 -0.00324
K3 0.00087 -0.00202 -0.00057
K4 -0.00038 0.00270 -0.00011
Tl1 0.00184 -0.00029 -0.00426
Tl2 0.00040 -0.00254 0.00144
Tl3 0.00165 -0.00434 -0.00384
Tl4 -0.00091 0.00272 0.00619
Rb1 -0.00054 0.00356 -0.00120
Rb2 -0.00099 -0.00513 -0.00060
Rb3 -0.00064 -0.00705 -0.00058
Rb4 0.00017 0.00534 -0.00082
P1 0.00116 0.00420 -0.00209
P2 0.00956 -0.01498 0.01730
P3 0.00421 -0.01127 -0.00248
P4 0.00270 0.00407 0.00016
P5 -0.00181 0.00091 -0.00423
P6 0.00042 -0.01445 0.00079
P7 0.03717 -0.00037 0.01091
P8 0.00011 -0.00270 0.00142
P9 -0.00128 -0.00386 0.00064
P10 0.05389 0.23140 0.05134
P11 -0.00872 0.12501 0.05858
P12 0.00058 -0.00026 -0.00445
O1 -0.00088 -0.00184 0.00163
O2 -0.00274 0.00806 0.00257
O3 -0.00003 0.00414 -0.00138
O4 0.00085 -0.00076 0.00001
O5 0.00100 0.00052 0.00231
O6 -0.00137 0.00099 -0.00310
O7 -0.00271 0.05994 0.05371
O8 -0.00316 -0.00125 0.00048
O9 -0.00098 -0.00359 0.00277
O10 -0.00545 0.00373 -0.00749
O11 -0.00163 0.00496 -0.00145
O12 -0.00027 -0.00302 -0.00210
O13 -0.00092 -0.00161 0.00195
O14 -0.00540 0.00822 0.00359
O15 -0.01849 0.05230 -0.02162
O16 0.00027 0.00128 0.00120
O17 0.00106 0.00238 0.00008
O18 0.00017 0.00665 -0.00008
O19 -0.00059 0.00305 -0.00131
O20 -0.00001 0.00254 -0.00031
O21 0.00113 0.00040 0.00335
O22 -0.00015 0.00333 -0.00004
O23 -0.00592 0.00293 -0.00748
O24 -0.00034 0.00172 -0.00139
O25 -0.00139 0.00190 -0.00154
O26 -0.02419 -0.51804 -0.20326
O27 -0.03709 0.01320 0.00500
O28 0.00089 0.00333 0.00106
O29 -0.00009 -0.00048 0.00114
O30 0.03167 0.02540 0.00615
O31 -0.00769 -0.00781 -0.00347
O32 -0.00101 -0.00041 0.00159
O33 0.00031 0.00128 -0.00025
O34 -0.00324 0.03541 0.03313
O35 -0.00650 -0.01927 0.00654
O36 -0.00014 -0.00031 0.00159

O26 moved by -0.00074 -0.01498 -0.00001
K1 0.00228 0.00328 -0.00568
K2 0.00299 -0.00219 0.00324
K3 0.00035 0.00149 -0.00056
K4 0.00103 -0.00174 0.00022
Tl1 -0.00101 0.00054 0.00449
Tl2 -0.00101 0.00118 -0.00127
Tl3 -0.00175 0.00279 0.00446
Tl4 0.00030 -0.00242 -0.00710
Rb1 0.00117 -0.00449 0.00218
Rb2 0.00139 0.00549 0.00100
Rb3 0.00041 0.00697 0.00058
Rb4 -0.00008 -0.00480 -0.00003
P1 0.00092 -0.00381 0.00115
P2 -0.01142 0.01307 -0.01715
P3 -0.00400 0.01279 0.00042
P4 0.00091 -0.00240 0.00300
P5 -0.00084 0.00011 0.00473
P6 -0.00233 0.01302 -0.00223
P7 -0.03570 0.00159 -0.01377
P8 0.00372 0.00258 0.00077
P9 -0.00073 0.00376 0.00206
P10 -0.06508 -0.25796 -0.06175
P11 0.00544 -0.11786 -0.05135
P12 0.00227 0.00209 0.00452
O1 -0.00246 0.00051 -0.00197
O2 0.00229 -0.00843 -0.00008
O3 0.00562 -0.00608 0.00455
O4 0.00123 0.00349 -0.00018
O5 -0.00004 0.00151 -0.00113
O6 0.00546 -0.00041 0.00432
O7 0.00220 -0.05831 -0.05180
O8 -0.00208 0.00091 -0.00244
O9 -0.00061 0.00311 0.00062
O10 0.00618 -0.00294 0.00915
O11 0.00027 -0.00334 -0.00208
O12 0.00042 0.00108 -0.00235
O13 -0.00240 0.00015 -0.00137
O14 0.00354 -0.00650 -0.00069
O15 0.02340 -0.05371 0.02348
O16 0.00011 -0.00166 -0.00220
O17 -0.00015 -0.00225 -0.00013
O18 0.00036 -0.00560 0.00114
O19 -0.00163 -0.00717 0.00049
O20 -0.00160 -0.00219 -0.00091
O21 0.00005 -0.00045 -0.00260
O22 0.00048 -0.00321 0.00038
O23 0.00470 -0.00399 0.00526
O24 -0.00060 -0.00204 -0.00050
O25 -0.00102 -0.00049 -0.00075
O26 0.03346 0.53836 0.20399
O27 0.03664 -0.01306 -0.00594
O28 0.00097 -0.00123 -0.00165
O29 0.00117 0.00338 -0.00135
O30 -0.02884 -0.02593 -0.00614
O31 0.00660 0.00251 0.00367
O32 -0.00260 -0.00073 -0.00205
O33 0.00084 -0.00239 0.00077
O34 0.00266 -0.03441 -0.03056
O35 0.00605 0.01930 -0.00748
O36 0.00012 -0.00088 -0.00340

O26 moved by 0.00147 0.00111 0.01489
K1 0.00044 0.00208 0.00381
K2 -0.00250 0.00021 -0.00070
K3 0.00075 -0.00100 -0.00134
K4 -0.00144 0.00333 -0.00304
Tl1 0.00305 -0.00357 -0.00601
Tl2 -0.00020 -0.00107 -0.00086
Tl3 0.00184 -0.00417 -0.00443
Tl4 0.00185 0.00435 0.00475
Rb1 -0.00166 0.00160 -0.00543
Rb2 -0.00095 -0.00319 0.00038
Rb3 -0.00037 -0.00328 -0.00016
Rb4 0.00240 0.00173 -0.00020
P1 0.00172 0.00317 -0.00552
P2 0.00153 -0.00620 0.02325
P3 0.00221 -0.00403 0.00137
P4 0.00389 0.00201 -0.00436
P5 -0.00277 -0.00117 -0.00507
P6 0.00048 -0.00578 0.00362
P7 0.00611 0.00282 0.00678
P8 -0.00007 -0.00173 -0.00179
P9 -0.00188 -0.00202 -0.00203
P10 0.01078 0.05305 0.09298
P11 -0.04476 0.09009 0.19594
P12 0.00006 0.00017 -0.00579
O1 -0.00078 -0.00197 0.00274
O2 -0.00154 0.00185 -0.00175
O3 0.00098 0.00138 -0.00124
O4 0.00049 0.00129 0.00225
O5 0.00173 0.00182 0.00342
O6 0.00006 0.00040 -0.00447
O7 -0.00455 0.03393 0.01335
O8 -0.00373 -0.00094 0.00240
O9 -0.00159 -0.00298 0.00428
O10 0.00771 -0.00576 -0.00439
O11 -0.00138 0.00333 -0.00311
O12 -0.00192 -0.00199 0.00102
O13 -0.00072 -0.00150 0.00356
O14 -0.00149 0.00197 -0.00150
O15 -0.00097 -0.01014 -0.01390
O16 0.00031 0.00175 0.00223
O17 0.00093 0.00236 0.00160
O18 -0.00019 0.00287 -0.00161
O19 -0.00105 -0.00071 -0.00207
O20 0.00033 0.00211 0.00067
O21 0.00120 0.00034 0.00290
O22 0.00034 0.00133 -0.00138
O23 -0.00148 0.00016 -0.00331
O24 -0.00047 0.00061 0.00025
O25 -0.00027 0.00088 0.00024
O26 0.05354 -0.25402 -0.35781
O27 -0.01911 0.01063 -0.01354
O28 0.00086 0.00306 0.00205
O29 0.00011 -0.00022 0.00256
O30 0.02185 0.02182 -0.01380
O31 0.00055 -0.00773 -0.00252
O32 -0.00081 -0.00018 0.00241
O33 0.00033 -0.00033 0.00144
O34 -0.00548 0.05713 0.03161
O35 -0.02383 0.01013 0.05740
O36 -0.00047 -0.00009 0.00187

O26 moved by -0.00147 -0.00111 -0.01489
K1 0.00035 -0.00110 -0.00332
K2 0.00248 -0.00014 0.00068
K3 0.00048 0.00043 0.00022
K4 0.00204 -0.00227 0.00312
Tl1 -0.00215 0.00368 0.00609
Tl2 -0.00040 -0.00033 0.00101
Tl3 -0.00191 0.00256 0.00495
Tl4 -0.00242 -0.00391 -0.00548
Rb1 0.00229 -0.00247 0.00641
Rb2 0.00133 0.00344 -0.00001
Rb3 0.00012 0.00308 0.00019
Rb4 -0.00232 -0.00110 -0.00068
P1 0.00038 -0.00268 0.00451
P2 -0.00323 0.00407 -0.02275
P3 -0.00191 0.00534 -0.00342
P4 -0.00026 -0.00029 0.00745
P5 0.00009 0.00212 0.00551
P6 -0.00234 0.00408 -0.00506
P7 -0.00350 -0.00153 -0.00926
P8 0.00387 0.00155 0.00395
P9 -0.00016 0.00185 0.00472
P10 -0.01439 -0.05452 -0.09412
P11 0.03748 -0.07538 -0.18264
P12 0.00279 0.00165 0.00574
O1 -0.00254 0.00060 -0.00302
O2 0.00105 -0.00208 0.00425
O3 0.00454 -0.00322 0.00436
O4 0.00158 0.00141 -0.00241
O5 -0.00074 0.00025 -0.00220
O6 0.00395 0.00019 0.00561
O7 0.00387 -0.03286 -0.01255
O8 -0.00154 0.00058 -0.00430
O9 -0.00003 0.00243 -0.00085
O10 -0.00698 0.00663 0.00598
O11 0.00001 -0.00163 -0.00045
O12 0.00207 0.00002 -0.00545
O13 -0.00259 0.00002 -0.00295
O14 -0.00052 -0.00009 0.00447
O15 0.00515 0.01145 0.01444
O16 0.00007 -0.00207 -0.00318
O17 0.00000 -0.00216 -0.00162
O18 0.00070 -0.00170 0.00267
O19 -0.00117 -0.00334 0.00121
O20 -0.00193 -0.00172 -0.00187
O21 -0.00001 -0.00036 -0.00213
O22 -0.00002 -0.00115 0.00174
O23 0.00007 -0.00114 0.00087
O24 -0.00047 -0.00090 -0.00212
O25 -0.00214 0.00054 -0.00254
O26 -0.04746 0.23835 0.34092
O27 0.01842 -0.01006 0.01213
O28 0.00099 -0.00093 -0.00261
O29 0.00095 0.00307 -0.00273
O30 -0.01778 -0.02162 0.01442
O31 -0.00177 0.00219 0.00262
O32 -0.00279 -0.00097 -0.00282
O33 0.00082 -0.00076 -0.00094
O34 0.00500 -0.05618 -0.02826
O35 0.02212 -0.00984 -0.05494
O36 0.00045 -0.00110 -0.00361

O27 moved by 0.01500 -0.00003 0.00002
K1 -0.00294 -0.00023 0.00282
K2 -0.00749 -0.00051 0.00394
K3 0.00025 0.00026 -0.00044
K4 -0.00082 0.00209 -0.00223
Tl1 0.00377 -0.00289 -0.00234
Tl2 -0.00035 0.00040 -0.00370
Tl3 -0.00064 0.00023 0.00016
Tl4 0.00318 0.00195 0.00068
Rb1 0.00110 -0.00162 0.00027
Rb2 0.00106 0.00187 -0.00010
Rb3 0.00047 -0.00275 -0.00039
Rb4 -0.00250 -0.00404 -0.00209
P1 0.00126 -0.00026 -0.00205
P2 0.09468 -0.01257 0.02414
P3 -0.00489 0.01447 0.01011
P4 0.00186 -0.00006 -0.00176
P5 -0.00265 -0.00112 -0.00226
P6 -0.00508 0.00551 -0.00070
P7 -0.00542 0.00474 -0.00031
P8 0.00195 -0.00065 -0.00161
P9 -0.00076 0.00130 -0.00036
P10 0.01274 0.03076 0.00894
P11 0.26105 -0.02070 0.05366
P12 0.00200 0.00180 -0.00148
O1 -0.00178 -0.00093 0.00071
O2 -0.00732 -0.02461 0.00107
O3 0.00606 -0.00463 0.00170
O4 0.00105 0.00232 0.00099
O5 0.00116 0.00221 0.00194
O6 0.05336 -0.02777 0.04941
O7 0.05132 0.01328 0.01190
O8 -0.00274 0.00031 0.00084
O9 -0.00127 -0.00020 0.00198
O10 -0.01855 -0.00070 0.00167
O11 -0.00052 -0.00358 -0.00697
O12 0.00042 -0.00011 -0.00022
O13 -0.00101 -0.00089 0.00180
O14 0.00051 -0.00237 -0.00053
O15 0.00464 -0.00515 0.00173
O16 0.00004 0.00104 0.00099
O17 -0.00005 0.00002 0.00145
O18 0.00181 -0.00030 -0.00018
O19 -0.00215 -0.00733 -0.00259
O20 -0.00042 -0.00006 0.00011
O21 0.00171 0.00032 0.00159
O22 0.00151 -0.00229 0.00049
O23 0.00059 -0.00144 -0.00129
O24 -0.00134 -0.00057 0.00043
O25 -0.00075 0.00029 -0.00006
O26 0.03064 -0.04232 -0.02048
O27 -0.48312 0.11516 -0.15290
O28 0.00071 0.00060 0.00046
O29 0.00085 0.00146 0.00048
O30 -0.00571 -0.00216 -0.00099
O31 0.00258 -0.00286 -0.00067
O32 -0.00215 -0.00083 0.00047
O33 0.00012 -0.00134 0.00112
O34 -0.00041 -0.00458 -0.00356
O35 0.01885 -0.01746 0.02423
O36 -0.00042 -0.00052 -0.00001

O27 moved by -0.01500 0.00003 -0.00002
K1 0.00375 0.00116 -0.00228
K2 0.00724 0.00059 -0.00390
K3 0.00097 -0.00079 -0.00069
K4 0.00143 -0.00104 0.00227
Tl1 -0.00285 0.00302 0.00245
Tl2 -0.00032 -0.00175 0.00378
Tl3 0.00057 -0.00182 0.00037
Tl4 -0.00373 -0.00152 -0.00148
Rb1 -0.00045 0.00069 0.00068
Rb2 -0.00066 -0.00153 0.00048
Rb3 -0.00070 0.00257 0.00041
Rb4 0.00255 0.00463 0.00127
P1 0.00083 0.00072 0.00103
P2 -0.09731 0.01241 -0.02611
P3 0.00492 -0.01280 -0.01175
P4 0.00173 0.00174 0.00484
P5 -0.00003 0.00206 0.00266
P6 0.00312 -0.00700 -0.00073
P7 0.00751 -0.00327 -0.00229
P8 0.00187 0.00047 0.00371
P9 -0.00126 -0.00141 0.00301
P10 -0.01563 -0.02886 -0.00987
P11 -0.23361 0.01838 -0.04463
P12 0.00084 0.00005 0.00146
O1 -0.00154 -0.00044 -0.00099
O2 0.00722 0.02351 0.00140
O3 -0.00040 0.00269 0.00144
O4 0.00103 0.00040 -0.00112
O5 -0.00018 -0.00014 -0.00069
O6 -0.05074 0.02901 -0.04951
O7 -0.04998 -0.01247 -0.01102
O8 -0.00250 -0.00065 -0.00272
O9 -0.00033 -0.00034 0.00146
O10 0.01932 0.00120 0.00085
O11 -0.00079 0.00523 0.00333
O12 -0.00027 -0.00183 -0.00422
O13 -0.00229 -0.00058 -0.00118
O14 -0.00245 0.00409 0.00341
O15 -0.00025 0.00586 -0.00089
O16 0.00033 -0.00135 -0.00192
O17 0.00096 0.00015 -0.00144
O18 -0.00127 0.00141 0.00121
O19 -0.00008 0.00312 0.00167
O20 -0.00116 0.00043 -0.00130
O21 -0.00052 -0.00034 -0.00079
O22 -0.00115 0.00240 -0.00014
O23 -0.00192 0.00039 -0.00106
O24 0.00038 0.00025 -0.00227
O25 -0.00165 0.00112 -0.00220
O26 -0.03153 0.03458 0.01788
O27 0.45315 -0.10962 0.14448
O28 0.00114 0.00150 -0.00101
O29 0.00023 0.00141 -0.00065
O30 0.00955 0.00220 0.00120
O31 -0.00370 -0.00267 0.00083
O32 -0.00145 -0.00032 -0.00088
O33 0.00103 0.00022 -0.00058
O34 -0.00050 0.00677 0.00756
O35 -0.01887 0.01681 -0.02308
O36 0.00040 -0.00068 -0.00175

O27 moved by 0.00074 0.01498 0.00001
K1 0.00039 0.00160 0.00110
K2 0.00025 0.00352 -0.00123
K3 0.00078 -0.00133 -0.00099
K4 0.00106 -0.00054 0.00181
Tl1 -0.00090 0.00363 0.00117
Tl2 0.00033 -0.00129 0.00269
Tl3 0.00039 -0.00210 0.00049
Tl4 -0.00205 -0.00568 0.00119
Rb1 -0.00021 0.00087 0.00032
Rb2 -0.00063 -0.00283 0.00111
Rb3 -0.00077 -0.00175 -0.00134
Rb4 -0.00042 0.00112 -0.00221
P1 0.00087 0.00032 0.00190
P2 -0.02909 0.11274 -0.08231
P3 0.01242 -0.01685 -0.02337
P4 0.00239 0.00237 0.00262
P5 -0.00078 0.00300 0.00003
P6 0.00169 -0.00867 0.00120
P7 0.00525 -0.00603 -0.00230
P8 0.00173 -0.00008 0.00305
P9 -0.00105 -0.00220 0.00266
P10 0.00066 -0.01560 -0.00625
P11 0.00144 0.07654 -0.01281
P12 0.00137 -0.00030 0.00092
O1 -0.00190 -0.00034 -0.00106
O2 -0.01792 0.05694 -0.01227
O3 -0.00265 0.00340 0.00072
O4 0.00106 0.00033 -0.00122
O5 0.00005 -0.00043 0.00000
O6 -0.00765 -0.00632 -0.00810
O7 0.02755 -0.00993 0.00938
O8 -0.00295 -0.00088 -0.00172
O9 -0.00058 -0.00048 0.00048
O10 -0.00158 -0.00887 -0.01113
O11 -0.00321 0.00495 0.00497
O12 -0.00003 -0.00191 -0.00273
O13 -0.00165 -0.00124 0.00014
O14 -0.00200 0.00581 0.00367
O15 -0.00097 0.00430 -0.00109
O16 0.00025 -0.00098 -0.00106
O17 0.00093 0.00052 -0.00084
O18 -0.00028 0.00244 0.00014
O19 -0.00003 0.00659 0.00395
O20 -0.00107 0.00056 -0.00107
O21 0.00027 -0.00080 0.00117
O22 -0.00116 0.00229 -0.00110
O23 -0.00115 0.00195 -0.00149
O24 0.00001 0.00019 -0.00208
O25 -0.00185 0.00142 -0.00220
O26 -0.03144 0.00973 0.01060
O27 0.09032 -0.23229 0.14537
O28 0.00100 0.00192 -0.00063
O29 0.00050 0.00169 -0.00096
O30 -0.00013 0.00865 0.00404
O31 -0.00130 -0.00077 0.00012
O32 -0.00174 -0.00030 -0.00069
O33 0.00028 0.00129 -0.00098
O34 -0.00224 0.00420 0.00618
O35 -0.03198 0.00609 -0.02680
O36 0.00014 -0.00017 -0.00115

O27 moved by -0.00074 -0.01498 -0.00001
K1 0.00041 -0.00063 -0.00065
K2 -0.00018 -0.00345 0.00120
K3 0.00046 0.00078 -0.00015
K4 -0.00043 0.00155 -0.00170
Tl1 0.00174 -0.00342 -0.00098
Tl2 -0.00095 -0.00009 -0.00251
Tl3 -0.00045 0.00048 0.00005
Tl4 0.00142 0.00603 -0.00202
Rb1 0.00084 -0.00176 0.00065
Rb2 0.00099 0.00311 -0.00071
Rb3 0.00052 0.00164 0.00136
Rb4 0.00052 -0.00052 0.00137
P1 0.00122 0.00013 -0.00287
P2 0.02411 -0.11298 0.07696
P3 -0.01198 0.01809 0.02094
P4 0.00123 -0.00067 0.00051
P5 -0.00188 -0.00202 0.00046
P6 -0.00351 0.00703 -0.00260
P7 -0.00303 0.00734 -0.00034
P8 0.00208 -0.00006 -0.00087
P9 -0.00097 0.00206 0.00003
P10 -0.00406 0.01673 0.00504
P11 -0.00302 -0.07333 0.01278
P12 0.00146 0.00212 -0.00090
O1 -0.00143 -0.00101 0.00074
O2 0.01698 -0.05490 0.01404
O3 0.00808 -0.00524 0.00242
O4 0.00101 0.00239 0.00106
O5 0.00092 0.00247 0.00120
O6 0.01129 0.00684 0.00904
O7 -0.02825 0.00965 -0.00893
O8 -0.00230 0.00052 -0.00021
O9 -0.00103 -0.00004 0.00294
O10 0.00246 0.00945 0.01270
O11 0.00179 -0.00320 -0.00838
O12 0.00018 -0.00005 -0.00172
O13 -0.00167 -0.00023 0.00045
O14 0.00003 -0.00398 -0.00072
O15 0.00534 -0.00344 0.00192
O16 0.00013 0.00063 0.00007
O17 -0.00001 -0.00036 0.00081
O18 0.00079 -0.00132 0.00091
O19 -0.00217 -0.01057 -0.00472
O20 -0.00053 -0.00019 -0.00014
O21 0.00090 0.00076 -0.00042
O22 0.00147 -0.00213 0.00142
O23 -0.00021 -0.00296 -0.00086
O24 -0.00094 -0.00050 0.00020
O25 -0.00056 0.00000 -0.00010
O26 0.02970 -0.01589 -0.01249
O27 -0.08616 0.22920 -0.13963
O28 0.00085 0.00020 0.00006
O29 0.00056 0.00119 0.00078
O30 0.00425 -0.00879 -0.00392
O31 0.00014 -0.00471 0.00006
O32 -0.00185 -0.00085 0.00025
O33 0.00087 -0.00239 0.00150
O34 0.00137 -0.00186 -0.00204
O35 0.03161 -0.00583 0.02727
O36 -0.00016 -0.00102 -0.00064

O27 moved by 0.00147 0.00111 0.01489
K1 0.00069 0.00117 0.00236
K2 -0.00153 -0.00109 0.00292
K3 0.00064 -0.00008 -0.00145
K4 -0.00091 0.00264 -0.00289
Tl1 0.00191 -0.00382 -0.00688
Tl2 -0.00293 0.00233 -0.00635
Tl3 -0.00025 0.00013 -0.00073
Tl4 0.00235 0.00578 0.00113
Rb1 0.00152 -0.00315 -0.00264
Rb2 0.00062 0.00172 0.00046
Rb3 -0.00013 -0.00179 0.00031
Rb4 -0.00164 -0.00315 -0.00060
P1 0.00115 0.00135 -0.00617
P2 0.04625 -0.06131 0.17871
P3 -0.00408 0.00606 0.02022
P4 0.00134 -0.00103 -0.00426
P5 -0.00261 -0.00286 -0.00501
P6 -0.00278 0.00337 0.00207
P7 -0.00024 0.00482 0.00286
P8 0.00193 -0.00106 -0.00458
P9 -0.00139 0.00169 -0.00250
P10 0.00078 0.00214 0.00635
P11 0.04682 -0.00605 0.08996
P12 0.00109 0.00238 -0.00348
O1 -0.00082 -0.00177 0.00234
O2 0.00245 -0.02021 -0.01283
O3 0.00389 -0.00281 -0.00135
O4 0.00095 0.00312 0.00285
O5 0.00198 0.00266 0.00325
O6 0.03019 -0.01603 0.01179
O7 0.02706 0.00769 -0.01286
O8 -0.00251 0.00069 0.00291
O9 -0.00132 -0.00174 0.00461
O10 0.00256 -0.02515 0.05394
O11 -0.00232 0.00789 -0.00676
O12 -0.00056 0.00013 0.00069
O13 -0.00059 -0.00077 0.00313
O14 -0.00038 -0.00206 -0.00130
O15 0.00190 -0.00032 -0.00274
O16 -0.00017 0.00212 0.00272
O17 -0.00010 0.00051 0.00311
O18 0.00066 -0.00027 -0.00077
O19 -0.00130 -0.00603 -0.00494
O20 0.00042 -0.00004 0.00117
O21 0.00104 0.00062 0.00244
O22 0.00147 -0.00195 -0.00099
O23 -0.00046 -0.00133 -0.00230
O24 -0.00200 -0.00131 0.00199
O25 0.00019 -0.00020 0.00142
O26 -0.01270 0.00033 -0.01377
O27 -0.18209 0.13769 -0.32999
O28 0.00066 0.00053 0.00149
O29 0.00058 0.00063 0.00181
O30 -0.00080 0.00242 -0.00228
O31 -0.00023 -0.00413 -0.00233
O32 -0.00170 -0.00061 0.00132
O33 0.00060 -0.00221 0.00241
O34 -0.00002 0.00069 0.00004
O35 0.04527 -0.02852 0.02924
O36 -0.00037 -0.00046 0.00071

O27 moved by -0.00147 -0.00111 -0.01489
K1 0.00010 -0.00021 -0.00193
K2 0.00156 0.00116 -0.00294
K3 0.00059 -0.00047 0.00033
K4 0.00154 -0.00164 0.00301
Tl1 -0.00107 0.00402 0.00706
Tl2 0.00239 -0.00379 0.00661
Tl3 0.00019 -0.00176 0.00125
Tl4 -0.00296 -0.00542 -0.00191
Rb1 -0.00092 0.00232 0.00362
Rb2 -0.00025 -0.00146 -0.00008
Rb3 -0.00012 0.00168 -0.00027
Rb4 0.00176 0.00380 -0.00026
P1 0.00094 -0.00088 0.00523
P2 -0.05486 0.06986 -0.19048
P3 0.00435 -0.00475 -0.02234
P4 0.00231 0.00276 0.00742
P5 -0.00005 0.00384 0.00555
P6 0.00094 -0.00503 -0.00353
P7 0.00249 -0.00352 -0.00547
P8 0.00187 0.00090 0.00681
P9 -0.00063 -0.00186 0.00523
P10 -0.00408 -0.00122 -0.00762
P11 -0.04462 0.00860 -0.08976
P12 0.00175 -0.00056 0.00348
O1 -0.00252 0.00042 -0.00267
O2 -0.00282 0.02010 0.01559
O3 0.00163 0.00096 0.00449
O4 0.00111 -0.00043 -0.00303
O5 -0.00101 -0.00062 -0.00206
O6 -0.02731 0.01705 -0.01100
O7 -0.02799 -0.00786 0.01289
O8 -0.00276 -0.00106 -0.00485
O9 -0.00028 0.00122 -0.00121
O10 -0.00150 0.02695 -0.05471
O11 0.00091 -0.00618 0.00325
O12 0.00071 -0.00211 -0.00515
O13 -0.00274 -0.00069 -0.00256
O14 -0.00159 0.00391 0.00426
O15 0.00243 0.00121 0.00353
O16 0.00056 -0.00248 -0.00373
O17 0.00104 -0.00033 -0.00317
O18 -0.00015 0.00140 0.00184
O19 -0.00090 0.00199 0.00412
O20 -0.00203 0.00043 -0.00240
O21 0.00014 -0.00066 -0.00171
O22 -0.00116 0.00213 0.00136
O23 -0.00090 0.00032 -0.00006
O24 0.00109 0.00103 -0.00390
O25 -0.00262 0.00163 -0.00374
O26 0.01024 -0.00639 0.01230
O27 0.18654 -0.14789 0.34295
O28 0.00119 0.00161 -0.00207
O29 0.00049 0.00223 -0.00201
O30 0.00486 -0.00233 0.00255
O31 -0.00093 -0.00135 0.00250
O32 -0.00190 -0.00053 -0.00175
O33 0.00055 0.00113 -0.00192
O34 -0.00090 0.00168 0.00419
O35 -0.04502 0.02785 -0.02864
O36 0.00035 -0.00074 -0.00248

O28 moved by 0.01500 -0.00003 0.00002
K1 0.00004 0.00065 -0.00008
K2 -0.00022 0.00021 0.00004
K3 -0.00208 -0.00145 -0.00169
K4 -0.00033 -0.00031 0.00173
Tl1 0.00095 -0.00007 -0.00024
Tl2 0.00050 -0.00233 0.00069
Tl3 -0.00631 0.00014 0.00064
Tl4 0.00041 -0.00065 -0.00029
Rb1 0.00101 -0.00131 -0.00034
Rb2 0.00115 -0.00023 -0.00001
Rb3 -0.00005 0.00039 0.00071
Rb4 -0.00025 0.00065 0.00015
P1 -0.00247 0.00744 -0.00199
P2 -0.00058 -0.00085 0.00089
P3 0.00038 0.00124 -0.00077
P4 -0.00035 0.00302 0.00113
P5 -0.00376 0.00311 0.00142
P6 -0.00152 -0.00076 0.00032
P7 0.00084 0.00051 -0.00044
P8 -0.00667 0.01300 -0.01664
P9 0.09470 -0.03478 -0.06748
P10 -0.00112 0.00048 -0.00059
P11 0.00030 0.00174 0.00016
P12 0.09223 0.06022 0.00552
O1 -0.00842 -0.01750 0.00463
O2 -0.00032 -0.00038 0.00104
O3 0.00274 -0.00095 0.00124
O4 0.00193 -0.00060 -0.00114
O5 0.00062 0.00074 0.00005
O6 0.00187 0.00024 0.00028
O7 -0.00051 -0.00028 0.00016
O8 -0.00207 0.00006 -0.00055
O9 -0.00056 -0.00173 0.00325
O10 -0.00030 0.00071 0.00035
O11 -0.00061 0.00066 -0.00173
O12 0.00105 -0.00136 -0.00223
O13 -0.00003 -0.00180 0.00108
O14 -0.00080 0.00072 0.00094
O15 0.00202 0.00053 0.00021
O16 0.00098 -0.00466 -0.00063
O17 -0.01008 0.01478 0.00890
O18 0.00060 0.00069 0.00025
O19 -0.00138 -0.00222 -0.00066
O20 0.00483 -0.00030 0.00230
O21 0.00115 -0.00113 -0.00032
O22 0.00070 -0.00009 -0.00015
O23 -0.00032 -0.00027 -0.00165
O24 0.00059 -0.00291 0.00315
O25 0.03228 -0.03311 -0.01258
O26 -0.00116 -0.00324 -0.00091
O27 -0.00043 0.00036 -0.00082
O28 -0.19261 -0.00809 0.08384
O29 0.00561 -0.00431 0.00248
O30 0.00170 0.00000 -0.00017
O31 -0.00063 -0.00257 -0.00023
O32 0.01566 0.04267 0.01182
O33 -0.01060 -0.00519 -0.01034
O34 -0.00008 0.00089 0.00214
O35 -0.00061 0.00033 0.00001
O36 -0.00959 -0.02077 -0.01683

O28 moved by -0.01500 0.00003 -0.00002
K1 0.00076 0.00031 0.00054
K2 0.00023 -0.00014 -0.00006
K3 0.00331 0.00091 0.00059
K4 0.00098 0.00133 -0.00163
Tl1 -0.00009 0.00027 0.00041
Tl2 -0.00110 0.00099 -0.00054
Tl3 0.00624 -0.00179 -0.00014
Tl4 -0.00103 0.00104 -0.00053
Rb1 -0.00038 0.00044 0.00132
Rb2 -0.00076 0.00051 0.00040
Rb3 -0.00019 -0.00054 -0.00069
Rb4 0.00034 -0.00004 -0.00099
P1 0.00429 -0.00708 0.00097
P2 -0.00118 -0.00125 -0.00050
P3 -0.00012 0.00014 -0.00130
P4 0.00396 -0.00128 0.00201
P5 0.00108 -0.00209 -0.00092
P6 -0.00035 -0.00084 -0.00177
P7 0.00136 0.00084 -0.00219
P8 0.01046 -0.01308 0.01863
P9 -0.09789 0.03295 0.06843
P10 -0.00209 0.00085 -0.00057
P11 -0.00037 0.00159 -0.00001
P12 -0.09121 -0.05876 -0.00542
O1 0.00532 0.01597 -0.00497
O2 -0.00016 0.00012 0.00146
O3 0.00280 -0.00093 0.00190
O4 0.00018 0.00329 0.00097
O5 0.00035 0.00129 0.00115
O6 0.00217 0.00036 0.00089
O7 -0.00025 0.00008 0.00027
O8 -0.00319 -0.00044 -0.00138
O9 -0.00100 0.00122 0.00018
O10 0.00106 0.00010 0.00130
O11 -0.00076 0.00101 -0.00181
O12 -0.00090 -0.00060 -0.00222
O13 -0.00327 0.00032 -0.00048
O14 -0.00116 0.00109 0.00200
O15 0.00234 0.00030 0.00062
O16 -0.00060 0.00425 -0.00035
O17 0.01099 -0.01485 -0.00901
O18 -0.00008 0.00043 0.00081
O19 -0.00084 -0.00185 -0.00017
O20 -0.00639 0.00067 -0.00348
O21 0.00003 0.00108 0.00107
O22 -0.00038 0.00025 0.00052
O23 -0.00103 -0.00075 -0.00070
O24 -0.00151 0.00258 -0.00499
O25 -0.03347 0.03348 0.00980
O26 -0.00097 -0.00316 -0.00081
O27 -0.00002 0.00020 -0.00033
O28 0.19569 0.01236 -0.08234
O29 -0.00463 0.00736 -0.00274
O30 0.00229 0.00003 0.00039
O31 -0.00051 -0.00292 0.00041
O32 -0.01861 -0.04278 -0.01202
O33 0.01157 0.00425 0.01080
O34 -0.00083 0.00142 0.00201
O35 -0.00014 -0.00013 -0.00005
O36 0.00967 0.01962 0.01527

O28 moved by 0.00074 0.01498 0.00001
K1 0.00035 -0.00033 0.00097
K2 0.00009 -0.00124 0.00020
K3 -0.00195 0.00181 -0.00323
K4 -0.00020 0.00201 0.00421
Tl1 -0.00052 -0.01018 -0.00086
Tl2 -0.00153 -0.00330 0.00662
Tl3 0.00028 0.00671 -0.00055
Tl4 -0.00147 0.00268 -0.00086
Rb1 -0.00086 -0.00616 -0.00063
Rb2 -0.00074 0.00417 -0.00183
Rb3 0.00069 -0.00037 -0.00299
Rb4 0.00125 -0.00233 -0.00335
P1 0.03898 -0.00490 0.01221
P2 -0.00161 -0.00237 0.00210
P3 -0.00067 0.00227 -0.00455
P4 0.00122 -0.01327 0.00183
P5 0.00187 -0.00986 -0.00100
P6 -0.00070 0.00152 -0.00308
P7 0.00080 0.00259 -0.00390
P8 0.01336 -0.01396 0.01862
P9 -0.01270 0.11711 0.05670
P10 -0.00251 -0.00111 -0.00550
P11 0.00075 -0.00068 -0.00171
P12 0.06277 0.25381 0.05727
O1 -0.02592 0.05462 -0.02388
O2 -0.00026 0.00001 0.00198
O3 0.00376 -0.00198 0.00339
O4 -0.00300 0.00959 0.00236
O5 0.00052 0.00584 -0.00039
O6 0.00239 0.00155 -0.00002
O7 -0.00033 0.00114 0.00060
O8 -0.00168 0.00722 -0.00088
O9 -0.00516 0.00531 -0.00608
O10 -0.00054 0.00268 -0.00089
O11 -0.00030 0.00095 0.00052
O12 0.00042 0.00287 -0.00175
O13 -0.00396 0.00361 -0.00210
O14 -0.00112 -0.00031 0.00219
O15 0.00326 -0.00034 0.00242
O16 -0.00228 0.00689 0.00042
O17 -0.00168 0.06119 0.04773
O18 0.00028 -0.00043 0.00149
O19 -0.00098 -0.00314 0.00103
O20 -0.00518 -0.00088 -0.00475
O21 -0.00024 0.00390 0.00049
O22 0.00032 -0.00304 0.00133
O23 -0.00102 -0.00249 0.00034
O24 -0.00353 0.00154 -0.00698
O25 -0.03803 0.01485 0.00381
O26 -0.00119 -0.00091 0.00099
O27 -0.00068 0.00117 -0.00115
O28 -0.02519 -0.53947 -0.19803
O29 -0.00599 -0.00241 -0.00329
O30 0.00276 0.00054 0.00245
O31 -0.00050 -0.00353 0.00098
O32 0.02901 0.02796 0.00725
O33 -0.00426 -0.01844 0.00532
O34 -0.00051 0.00171 0.00470
O35 -0.00115 0.00159 0.00089
O36 -0.00500 0.03603 0.03083

O28 moved by -0.00074 -0.01498 -0.00001
K1 0.00045 0.00127 -0.00050
K2 -0.00007 0.00130 -0.00022
K3 0.00316 -0.00237 0.00209
K4 0.00083 -0.00093 -0.00406
Tl1 0.00136 0.01035 0.00106
Tl2 0.00088 0.00175 -0.00636
Tl3 -0.00035 -0.00822 0.00108
Tl4 0.00082 -0.00222 0.00000
Rb1 0.00146 0.00521 0.00158
Rb2 0.00111 -0.00383 0.00220
Rb3 -0.00093 0.00019 0.00298
Rb4 -0.00115 0.00291 0.00246
P1 -0.03620 0.00543 -0.01297
P2 -0.00016 0.00025 -0.00170
P3 0.00092 -0.00092 0.00246
P4 0.00243 0.01482 0.00131
P5 -0.00449 0.01072 0.00147
P6 -0.00116 -0.00310 0.00161
P7 0.00140 -0.00120 0.00121
P8 -0.00944 0.01360 -0.01616
P9 0.01419 -0.12117 -0.06088
P10 -0.00072 0.00245 0.00428
P11 -0.00081 0.00399 0.00186
P12 -0.05251 -0.22382 -0.04856
O1 0.02196 -0.05381 0.02254
O2 -0.00022 -0.00025 0.00053
O3 0.00178 0.00011 -0.00024
O4 0.00498 -0.00680 -0.00249
O5 0.00045 -0.00375 0.00158
O6 0.00166 -0.00094 0.00119
O7 -0.00043 -0.00132 -0.00017
O8 -0.00357 -0.00751 -0.00105
O9 0.00344 -0.00579 0.00935
O10 0.00130 -0.00184 0.00253
O11 -0.00108 0.00074 -0.00406
O12 -0.00028 -0.00479 -0.00269
O13 0.00060 -0.00502 0.00266
O14 -0.00084 0.00211 0.00077
O15 0.00112 0.00115 -0.00156
O16 0.00264 -0.00713 -0.00139
O17 0.00239 -0.06286 -0.04927
O18 0.00024 0.00154 -0.00042
O19 -0.00123 -0.00092 -0.00185
O20 0.00352 0.00125 0.00348
O21 0.00141 -0.00388 0.00026
O22 0.00000 0.00317 -0.00096
O23 -0.00035 0.00143 -0.00265
O24 0.00262 -0.00183 0.00505
O25 0.03562 -0.01299 -0.00633
O26 -0.00095 -0.00548 -0.00271
O27 0.00023 -0.00060 0.00000
O28 0.01595 0.51457 0.19553
O29 0.00699 0.00512 0.00307
O30 0.00124 -0.00051 -0.00219
O31 -0.00063 -0.00199 -0.00078
O32 -0.03139 -0.02848 -0.00747
O33 0.00511 0.01755 -0.00396
O34 -0.00040 0.00059 -0.00053
O35 0.00041 -0.00139 -0.00094
O36 0.00466 -0.03590 -0.03110

O28 moved by 0.00147 0.00111 0.01489
K1 0.00044 0.00038 -0.00043
K2 -0.00002 -0.00020 -0.00047
K3 -0.00176 -0.00038 -0.00108
K4 0.00168 0.00321 0.00316
Tl1 0.00002 -0.00461 0.00019
Tl2 -0.00097 0.00006 0.00572
Tl3 0.00275 0.00199 0.00102
Tl4 -0.00306 0.00388 -0.00517
Rb1 -0.00096 -0.00361 0.00040
Rb2 -0.00164 0.00211 -0.00560
Rb3 0.00109 -0.00224 -0.00335
Rb4 0.00124 -0.00169 -0.00369
P1 0.00420 0.00040 0.00790
P2 -0.00154 -0.00197 -0.00307
P3 -0.00141 -0.00051 -0.00582
P4 0.00396 -0.00376 0.00568
P5 0.00052 -0.00381 0.00280
P6 -0.00006 -0.00087 -0.00686
P7 0.00104 0.00145 -0.00740
P8 0.00580 -0.00560 0.02121
P9 -0.04265 0.07148 0.18590
P10 -0.00229 0.00006 -0.00682
P11 -0.00036 0.00122 -0.00372
P12 0.01469 0.05204 0.09180
O1 -0.00410 -0.01222 -0.01384
O2 -0.00034 0.00115 0.00350
O3 0.00404 -0.00156 0.00444
O4 0.00053 0.00231 -0.00332
O5 0.00027 0.00279 -0.00096
O6 0.00245 0.00098 0.00169
O7 -0.00025 0.00069 0.00143
O8 -0.00327 0.00102 -0.00385
O9 -0.00063 0.00133 -0.00121
O10 0.00014 0.00112 0.00258
O11 -0.00017 0.00113 0.00039
O12 0.00009 0.00002 -0.00338
O13 -0.00355 0.00133 -0.00251
O14 -0.00142 0.00189 0.00449
O15 0.00347 -0.00060 0.00364
O16 -0.00119 0.00193 -0.00307
O17 -0.00334 0.03525 0.01044
O18 0.00021 0.00021 0.00283
O19 -0.00018 -0.00130 0.00221
O20 -0.00357 -0.00011 -0.00533
O21 -0.00005 0.00252 -0.00096
O22 -0.00105 -0.00121 0.00299
O23 -0.00197 -0.00212 0.00189
O24 0.00383 -0.00406 -0.00606
O25 -0.01797 0.01016 -0.01487
O26 -0.00107 -0.00169 0.00148
O27 0.00045 -0.00003 0.00109
O28 0.05958 -0.23344 -0.33173
O29 0.00139 -0.00180 -0.00315
O30 0.00229 0.00038 0.00382
O31 0.00043 -0.00340 0.00219
O32 0.01508 0.01999 -0.01465
O33 -0.02158 0.01128 0.05103
O34 -0.00112 0.00186 0.00528
O35 -0.00098 -0.00028 0.00176
O36 -0.00715 0.05549 0.02740

O28 moved by -0.00147 -0.00111 -0.01489
K1 0.00035 0.00058 0.00091
K2 0.00003 0.00027 0.00044
K3 0.00302 -0.00017 -0.00006
K4 -0.00107 -0.00224 -0.00313
Tl1 0.00085 0.00491 -0.00002
Tl2 0.00037 -0.00145 -0.00559
Tl3 -0.00279 -0.00366 -0.00045
Tl4 0.00251 -0.00357 0.00440
Rb1 0.00159 0.00277 0.00059
Rb2 0.00202 -0.00183 0.00598
Rb3 -0.00135 0.00213 0.00341
Rb4 -0.00115 0.00230 0.00287
P1 -0.00252 0.00014 -0.00900
P2 -0.00022 -0.00010 0.00350
P3 0.00170 0.00193 0.00378
P4 -0.00034 0.00557 -0.00255
P5 -0.00321 0.00486 -0.00234
P6 -0.00182 -0.00073 0.00547
P7 0.00115 -0.00011 0.00482
P8 -0.00206 0.00549 -0.01908
P9 0.04809 -0.08245 -0.19554
P10 -0.00093 0.00126 0.00574
P11 0.00030 0.00212 0.00390
P12 -0.01167 -0.04786 -0.09190
O1 0.00097 0.01042 0.01380
O2 -0.00013 -0.00143 -0.00102
O3 0.00149 -0.00031 -0.00132
O4 0.00158 0.00033 0.00312
O5 0.00070 -0.00078 0.00218
O6 0.00159 -0.00039 -0.00053
O7 -0.00051 -0.00090 -0.00101
O8 -0.00199 -0.00142 0.00193
O9 -0.00092 -0.00191 0.00472
O10 0.00062 -0.00031 -0.00096
O11 -0.00120 0.00053 -0.00394
O12 0.00007 -0.00200 -0.00108
O13 0.00025 -0.00283 0.00313
O14 -0.00055 -0.00009 -0.00157
O15 0.00088 0.00145 -0.00285
O16 0.00159 -0.00231 0.00209
O17 0.00417 -0.03641 -0.01082
O18 0.00031 0.00091 -0.00179
O19 -0.00206 -0.00279 -0.00306
O20 0.00200 0.00049 0.00413
O21 0.00124 -0.00258 0.00173
O22 0.00137 0.00138 -0.00267
O23 0.00064 0.00112 -0.00426
O24 -0.00474 0.00371 0.00421
O25 0.01575 -0.00872 0.01283
O26 -0.00106 -0.00472 -0.00323
O27 -0.00090 0.00059 -0.00225
O28 -0.06607 0.24477 0.34550
O29 -0.00026 0.00470 0.00302
O30 0.00172 -0.00034 -0.00363
O31 -0.00159 -0.00208 -0.00202
O32 -0.01876 -0.02134 0.01383
O33 0.02374 -0.01246 -0.05289
O34 0.00022 0.00044 -0.00118
O35 0.00024 0.00049 -0.00180
O36 0.00675 -0.05536 -0.02847

O29 moved by 0.01500 -0.00003 0.00002
K1 0.00037 0.00009 0.00018
K2 0.00068 -0.00006 0.00059
K3 0.00247 -0.00171 -0.00065
K4 0.00229 0.00027 0.00212
Tl1 -0.00075 -0.00172 0.00087
Tl2 0.00009 -0.00098 -0.00060
Tl3 0.00277 -0.00128 0.00418
Tl4 0.00017 0.00114 0.00192
Rb1 -0.00071 -0.00071 -0.00003
Rb2 -0.00037 0.00044 -0.00015
Rb3 -0.00062 -0.00039 0.00025
Rb4 0.00058 0.00046 -0.00092
P1 0.24252 0.27665 -0.00021
P2 -0.00079 -0.00152 0.00009
P3 0.00133 0.00019 -0.00041
P4 0.00132 -0.00111 -0.00047
P5 0.00067 0.00005 0.00035
P6 -0.00087 -0.00157 0.00137
P7 0.00112 0.00323 -0.00480
P8 -0.00057 -0.00151 0.00087
P9 -0.00741 0.00641 0.00435
P10 -0.00365 0.00145 -0.00032
P11 -0.00047 0.00214 0.00032
P12 -0.01685 0.01935 -0.02819
O1 0.05072 0.02682 0.02242
O2 -0.00040 0.00013 0.00123
O3 0.00200 -0.00035 0.00063
O4 -0.00917 -0.00082 -0.00287
O5 0.00051 -0.00008 0.00039
O6 0.00202 0.00047 0.00059
O7 -0.00041 -0.00021 0.00005
O8 -0.00415 0.00048 -0.00044
O9 -0.01314 0.01153 0.00049
O10 0.00042 0.00055 0.00099
O11 -0.00111 0.00146 -0.00215
O12 -0.00022 -0.00058 -0.00136
O13 -0.00274 0.00038 0.00026
O14 -0.00127 0.00072 0.00206
O15 0.00329 -0.00036 0.00111
O16 0.00031 0.00045 -0.00022
O17 0.00050 -0.00099 -0.00030
O18 0.00041 0.00101 -0.00022
O19 -0.00150 -0.00242 -0.00069
O20 0.00016 0.00158 -0.00078
O21 0.00047 0.00040 0.00033
O22 -0.00114 0.00138 -0.00148
O23 -0.00015 -0.00027 0.00226
O24 0.00047 0.00000 -0.00086
O25 0.00214 0.00017 -0.00092
O26 -0.00078 -0.00384 -0.00127
O27 0.00008 0.00024 -0.00056
O28 0.00607 -0.00574 0.00055
O29 -0.27204 -0.31935 -0.00863
O30 0.00330 0.00011 -0.00052
O31 -0.00156 -0.00372 0.00076
O32 0.00874 -0.00344 0.00223
O33 0.00357 -0.00198 -0.00117
O34 0.00076 -0.00021 0.00112
O35 0.00064 -0.00062 0.00030
O36 -0.00009 -0.00222 0.00592

O29 moved by -0.01500 0.00003 -0.00002
K1 0.00043 0.00087 0.00029
K2 -0.00068 0.00013 -0.00063
K3 -0.00124 0.00117 -0.00047
K4 -0.00228 0.00094 -0.00227
Tl1 0.00164 0.00192 -0.00070
Tl2 -0.00069 -0.00039 0.00077
Tl3 -0.00287 -0.00034 -0.00373
Tl4 -0.00074 -0.00079 -0.00275
Rb1 0.00132 -0.00019 0.00100
Rb2 0.00074 -0.00014 0.00052
Rb3 0.00038 0.00026 -0.00022
Rb4 -0.00049 0.00013 0.00008
P1 -0.23783 -0.26175 -0.00062
P2 -0.00096 -0.00058 0.00031
P3 -0.00107 0.00120 -0.00167
P4 0.00239 0.00306 0.00365
P5 -0.00341 0.00094 0.00013
P6 -0.00100 -0.00002 -0.00282
P7 0.00107 -0.00189 0.00221
P8 0.00437 0.00141 0.00129
P9 0.00540 -0.00648 -0.00164
P10 0.00044 -0.00013 -0.00082
P11 0.00041 0.00117 -0.00015
P12 0.01968 -0.01725 0.02792
O1 -0.05224 -0.02709 -0.02213
O2 -0.00007 -0.00039 0.00127
O3 0.00354 -0.00153 0.00251
O4 0.01105 0.00294 0.00246
O5 0.00048 0.00215 0.00082
O6 0.00202 0.00013 0.00058
O7 -0.00034 0.00002 0.00038
O8 -0.00117 -0.00087 -0.00150
O9 0.01112 -0.01220 0.00296
O10 0.00034 0.00027 0.00065
O11 -0.00025 0.00021 -0.00138
O12 0.00038 -0.00143 -0.00313
O13 -0.00055 -0.00191 0.00036
O14 -0.00069 0.00109 0.00087
O15 0.00107 0.00119 -0.00029
O16 0.00008 -0.00082 -0.00076
O17 0.00041 0.00113 0.00026
O18 0.00011 0.00010 0.00128
O19 -0.00072 -0.00166 -0.00014
O20 -0.00176 -0.00122 -0.00042
O21 0.00072 -0.00044 0.00042
O22 0.00146 -0.00124 0.00184
O23 -0.00119 -0.00076 -0.00464
O24 -0.00140 -0.00032 -0.00101
O25 -0.00455 0.00121 -0.00137
O26 -0.00136 -0.00256 -0.00047
O27 -0.00054 0.00033 -0.00060
O28 -0.00416 0.00776 -0.00110
O29 0.26984 0.30700 0.00834
O30 0.00069 -0.00008 0.00074
O31 0.00042 -0.00177 -0.00059
O32 -0.01229 0.00225 -0.00258
O33 -0.00243 0.00085 0.00167
O34 -0.00166 0.00252 0.00301
O35 -0.00141 0.00084 -0.00037
O36 0.00003 0.00101 -0.00761

O29 moved by 0.00074 0.01498 0.00001
K1 0.00058 -0.00070 0.00000
K2 0.00137 -0.00146 0.00283
K3 0.00068 0.00014 -0.00036
K4 -0.00193 0.00587 -0.00037
Tl1 -0.00275 -0.00526 0.00064
Tl2 -0.00015 -0.00407 0.00020
Tl3 -0.00047 0.00290 0.00754
Tl4 -0.00020 0.00522 -0.00028
Rb1 0.00056 -0.00003 -0.00093
Rb2 -0.00040 0.00016 0.00052
Rb3 -0.00053 -0.00149 -0.00013
Rb4 0.00005 0.00150 -0.00160
P1 0.29968 0.59879 -0.00933
P2 -0.00115 -0.00273 0.00059
P3 0.00127 -0.00173 -0.00091
P4 -0.00387 -0.02730 -0.00494
P5 0.00422 -0.00855 0.00091
P6 -0.00050 -0.00190 0.00186
P7 0.00156 0.00572 -0.00485
P8 -0.00167 -0.00808 0.00213
P9 0.00114 -0.00414 0.00148
P10 -0.00237 0.00314 0.00049
P11 -0.00053 0.00239 0.00264
P12 -0.00266 0.02019 -0.01088
O1 0.01686 -0.00857 0.01009
O2 -0.00042 0.00111 0.00159
O3 0.00179 0.00007 0.00040
O4 0.01469 0.05701 0.02893
O5 -0.00061 0.00344 0.00041
O6 0.00231 0.00084 0.00036
O7 -0.00057 -0.00003 -0.00055
O8 0.00286 0.00602 0.00093
O9 0.02380 0.03209 -0.01363
O10 0.00038 0.00102 0.00073
O11 -0.00150 0.00328 -0.00212
O12 -0.00167 0.00502 0.00342
O13 -0.00523 0.00598 -0.00188
O14 -0.00133 0.00028 0.00191
O15 0.00312 -0.00090 0.00126
O16 -0.00023 0.00530 0.00185
O17 -0.00026 0.00385 -0.00007
O18 0.00023 0.00130 -0.00052
O19 -0.00133 -0.00181 -0.00049
O20 0.00125 0.00375 -0.00255
O21 0.00081 0.00397 -0.00081
O22 -0.00107 0.00167 -0.00129
O23 0.00052 -0.00194 0.00309
O24 0.00086 0.00152 -0.00151
O25 -0.00061 0.00302 -0.00233
O26 -0.00084 -0.00518 -0.00242
O27 -0.00018 0.00052 -0.00140
O28 -0.00463 -0.00272 -0.00266
O29 -0.34432 -0.68092 -0.01209
O30 0.00246 -0.00053 0.00031
O31 -0.00131 -0.00527 0.00020
O32 0.00248 -0.00465 0.00205
O33 -0.00084 -0.00047 0.00085
O34 0.00074 -0.00159 0.00039
O35 -0.00004 -0.00095 -0.00152
O36 -0.00011 -0.00414 0.00181

O29 moved by -0.00074 -0.01498 -0.00001
K1 0.00022 0.00165 0.00047
K2 -0.00134 0.00153 -0.00284
K3 0.00050 -0.00128 -0.00101
K4 0.00254 -0.00487 0.00044
Tl1 0.00356 0.00544 -0.00048
Tl2 -0.00047 0.00266 -0.00005
Tl3 0.00042 -0.00459 -0.00703
Tl4 -0.00040 -0.00483 -0.00056
Rb1 0.00007 -0.00083 0.00191
Rb2 0.00078 0.00012 -0.00013
Rb3 0.00029 0.00135 0.00017
Rb4 0.00003 -0.00089 0.00075
P1 -0.26457 -0.55014 0.00855
P2 -0.00061 0.00064 -0.00018
P3 -0.00100 0.00310 -0.00112
P4 0.00742 0.02878 0.00809
P5 -0.00682 0.00954 -0.00043
P6 -0.00138 0.00030 -0.00326
P7 0.00062 -0.00438 0.00221
P8 0.00552 0.00790 0.00002
P9 -0.00316 0.00389 0.00120
P10 -0.00083 -0.00180 -0.00163
P11 0.00046 0.00097 -0.00248
P12 0.00559 -0.01852 0.01105
O1 -0.02042 0.00686 -0.01051
O2 -0.00005 -0.00137 0.00090
O3 0.00374 -0.00194 0.00272
O4 -0.01226 -0.05292 -0.02811
O5 0.00156 -0.00143 0.00079
O6 0.00173 -0.00024 0.00081
O7 -0.00019 -0.00018 0.00098
O8 -0.00803 -0.00633 -0.00286
O9 -0.02469 -0.03177 0.01640
O10 0.00038 -0.00020 0.00090
O11 0.00013 -0.00160 -0.00144
O12 0.00179 -0.00689 -0.00779
O13 0.00189 -0.00741 0.00245
O14 -0.00063 0.00153 0.00103
O15 0.00124 0.00173 -0.00044
O16 0.00060 -0.00565 -0.00282
O17 0.00120 -0.00365 0.00004
O18 0.00029 -0.00017 0.00156
O19 -0.00089 -0.00226 -0.00035
O20 -0.00287 -0.00338 0.00137
O21 0.00035 -0.00402 0.00156
O22 0.00138 -0.00150 0.00162
O23 -0.00188 0.00094 -0.00545
O24 -0.00180 -0.00181 -0.00035
O25 -0.00183 -0.00159 0.00004
O26 -0.00130 -0.00124 0.00068
O27 -0.00027 0.00004 0.00025
O28 0.00652 0.00491 0.00213
O29 0.31150 0.63456 0.01159
O30 0.00153 0.00055 -0.00008
O31 0.00017 -0.00022 -0.00001
O32 -0.00608 0.00354 -0.00251
O33 0.00200 -0.00059 -0.00034
O34 -0.00165 0.00389 0.00375
O35 -0.00069 0.00112 0.00149
O36 0.00011 0.00295 -0.00363

O29 moved by 0.00147 0.00111 0.01489
K1 0.00060 0.00078 -0.00080
K2 -0.00075 0.00167 -0.00156
K3 0.00077 -0.00050 0.00212
K4 0.00081 0.00037 0.00423
Tl1 0.00223 0.00205 0.00252
Tl2 -0.00084 -0.00036 0.00041
Tl3 -0.00155 0.00081 0.00554
Tl4 0.00265 -0.00114 -0.00524
Rb1 0.00072 -0.00130 0.00019
Rb2 0.00080 0.00024 -0.00149
Rb3 -0.00014 -0.00057 -0.00055
Rb4 -0.00043 -0.00022 -0.00266
P1 0.05105 0.06584 0.09160
P2 -0.00132 -0.00044 -0.00296
P3 -0.00131 -0.00015 -0.00411
P4 -0.00269 -0.01547 0.00184
P5 0.00139 0.00143 0.00526
P6 -0.00142 -0.00272 -0.00891
P7 -0.00004 0.00008 -0.01021
P8 0.00391 0.00099 0.00504
P9 -0.00101 0.00125 0.00994
P10 0.00126 0.00049 -0.00760
P11 0.00010 0.00288 -0.00380
P12 -0.00438 0.00528 -0.00118
O1 0.01391 0.01017 -0.01252
O2 -0.00016 0.00035 0.00274
O3 0.00408 -0.00136 0.00442
O4 0.01002 0.05264 0.01011
O5 -0.00054 0.00038 -0.00167
O6 0.00232 0.00019 0.00182
O7 -0.00042 -0.00066 0.00141
O8 0.00094 0.00325 -0.00180
O9 -0.01893 -0.03850 -0.00111
O10 0.00006 0.00041 0.00243
O11 -0.00060 0.00080 -0.00067
O12 -0.00025 0.00247 0.00014
O13 -0.00391 0.00316 -0.00474
O14 -0.00143 0.00374 0.00580
O15 0.00325 -0.00042 0.00406
O16 -0.00034 -0.00136 -0.00239
O17 0.00002 -0.00072 -0.00227
O18 0.00066 0.00044 0.00331
O19 -0.00071 -0.00050 0.00101
O20 -0.00163 -0.00112 -0.00293
O21 0.00044 0.00060 -0.00154
O22 0.00120 -0.00139 0.00514
O23 0.00115 0.00025 0.00443
O24 -0.00081 -0.00128 -0.00216
O25 -0.00187 0.00109 -0.00381
O26 -0.00151 -0.00213 0.00159
O27 0.00036 -0.00060 0.00129
O28 0.00359 -0.00312 -0.00348
O29 -0.05623 -0.08634 -0.09649
O30 0.00025 -0.00026 0.00400
O31 0.00024 -0.00241 0.00271
O32 -0.00154 -0.00090 -0.00183
O33 0.00002 0.00092 -0.00303
O34 -0.00310 0.00362 0.00714
O35 -0.00096 -0.00188 0.00166
O36 0.00198 -0.00083 -0.00040

O29 moved by -0.00147 -0.00111 -0.01489
K1 0.00019 0.00019 0.00128
K2 0.00075 -0.00159 0.00151
K3 0.00045 -0.00014 -0.00327
K4 -0.00033 0.00067 -0.00419
Tl1 -0.00136 -0.00182 -0.00236
Tl2 0.00023 -0.00101 -0.00022
Tl3 0.00134 -0.00254 -0.00449
Tl4 -0.00328 0.00148 0.00442
Rb1 -0.00009 0.00042 0.00080
Rb2 -0.00041 0.00005 0.00188
Rb3 -0.00011 0.00044 0.00057
Rb4 0.00051 0.00081 0.00182
P1 -0.05126 -0.06954 -0.09378
P2 -0.00044 -0.00164 0.00337
P3 0.00156 0.00157 0.00202
P4 0.00632 0.01735 0.00132
P5 -0.00406 -0.00039 -0.00477
P6 -0.00048 0.00115 0.00743
P7 0.00223 0.00124 0.00761
P8 -0.00008 -0.00111 -0.00282
P9 -0.00099 -0.00142 -0.00726
P10 -0.00447 0.00080 0.00644
P11 -0.00016 0.00044 0.00393
P12 0.00728 -0.00365 0.00148
O1 -0.01736 -0.01154 0.01182
O2 -0.00031 -0.00063 -0.00024
O3 0.00148 -0.00054 -0.00126
O4 -0.00799 -0.04920 -0.01015
O5 0.00151 0.00165 0.00287
O6 0.00172 0.00041 -0.00065
O7 -0.00034 0.00047 -0.00097
O8 -0.00618 -0.00363 -0.00013
O9 0.01732 0.03820 0.00458
O10 0.00069 0.00041 -0.00080
O11 -0.00076 0.00085 -0.00285
O12 0.00041 -0.00444 -0.00460
O13 0.00059 -0.00462 0.00531
O14 -0.00052 -0.00193 -0.00286
O15 0.00111 0.00126 -0.00324
O16 0.00071 0.00098 0.00140
O17 0.00090 0.00089 0.00223
O18 -0.00013 0.00067 -0.00223
O19 -0.00151 -0.00358 -0.00183
O20 0.00002 0.00148 0.00170
O21 0.00073 -0.00065 0.00230
O22 -0.00085 0.00151 -0.00476
O23 -0.00253 -0.00129 -0.00683
O24 -0.00014 0.00095 0.00026
O25 -0.00056 0.00033 0.00151
O26 -0.00063 -0.00424 -0.00330
O27 -0.00081 0.00116 -0.00244
O28 -0.00172 0.00528 0.00290
O29 0.05998 0.09255 0.09710
O30 0.00374 0.00030 -0.00380
O31 -0.00138 -0.00307 -0.00253
O32 -0.00212 -0.00020 0.00134
O33 0.00113 -0.00200 0.00356
O34 0.00218 -0.00127 -0.00298
O35 0.00022 0.00209 -0.00168
O36 -0.00196 -0.00034 -0.00144

O30 moved by 0.01500 -0.00003 0.00002
K1 -0.00002 -0.00086 0.00133
K2 -0.00140 0.00013 -0.00048
K3 -0.00018 -0.00064 -0.00051
K4 0.00060 0.00056 -0.00095
Tl1 0.00108 0.00000 -0.00047
Tl2 -0.00067 -0.00063 0.00002
Tl3 -0.00198 0.00150 0.00375
Tl4 0.00191 -0.00018 0.00655
Rb1 0.00304 -0.00119 0.00149
Rb2 0.00323 -0.00030 -0.00003
Rb3 0.00071 0.00013 -0.00061
Rb4 0.00302 -0.00198 0.00306
P1 -0.00072 0.00049 0.00235
P2 0.00045 0.00182 0.00133
P3 -0.00303 -0.00177 -0.00123
P4 0.00088 0.00173 0.00162
P5 -0.00168 0.00061 -0.00015
P6 -0.00447 0.00348 0.00008
P7 -0.03175 0.00277 -0.00774
P8 0.00340 -0.00054 0.00129
P9 -0.00059 -0.00194 0.00316
P10 0.74293 0.07420 -0.02783
P11 0.01965 -0.01225 -0.02018
P12 0.00463 0.00024 -0.00227
O1 -0.00187 -0.00085 -0.00003
O2 -0.00012 0.00028 0.00123
O3 0.00463 -0.00170 0.00229
O4 0.00158 0.00078 -0.00118
O5 0.00065 0.00106 0.00070
O6 0.00225 -0.00092 0.00008
O7 -0.00213 0.00501 0.00403
O8 -0.00249 -0.00059 -0.00062
O9 0.00030 -0.00192 -0.00012
O10 -0.00125 -0.00066 0.00067
O11 -0.00009 0.00175 -0.00214
O12 0.00137 -0.00125 -0.00224
O13 -0.00138 -0.00103 0.00042
O14 0.00547 -0.00288 -0.00108
O15 0.05729 -0.01246 0.02745
O16 -0.00004 0.00006 -0.00035
O17 0.00070 0.00095 -0.00032
O18 0.00086 -0.00100 0.00010
O19 0.00001 0.00083 -0.00082
O20 -0.00157 -0.00069 -0.00094
O21 0.00074 -0.00003 0.00075
O22 0.00179 -0.00035 -0.00045
O23 0.00519 -0.00315 0.00385
O24 -0.00115 0.00036 -0.00059
O25 -0.00239 0.00147 -0.00208
O26 0.01699 0.02643 0.01516
O27 -0.00786 -0.00156 -0.00255
O28 0.00063 0.00184 -0.00002
O29 0.00184 0.00185 -0.00201
O30 -0.85812 -0.08172 0.00414
O31 0.00910 0.00042 0.00067
O32 -0.00359 -0.00080 -0.00022
O33 -0.00153 0.00183 -0.00191
O34 0.03900 0.00273 -0.01331
O35 -0.00417 -0.00011 0.00563
O36 0.00034 0.00060 0.00221

O30 moved by -0.01500 0.00003 -0.00002
K1 0.00083 0.00180 -0.00085
K2 0.00141 -0.00007 0.00045
K3 0.00141 0.00009 -0.00062
K4 0.00003 0.00045 0.00103
Tl1 -0.00022 0.00020 0.00063
Tl2 0.00005 -0.00075 0.00014
Tl3 0.00192 -0.00308 -0.00319
Tl4 -0.00262 0.00057 -0.00737
Rb1 -0.00238 0.00033 -0.00056
Rb2 -0.00285 0.00061 0.00043
Rb3 -0.00094 -0.00026 0.00064
Rb4 -0.00367 0.00279 -0.00422
P1 0.00280 -0.00005 -0.00331
P2 -0.00230 -0.00389 -0.00091
P3 0.00326 0.00316 -0.00082
P4 0.00273 -0.00002 0.00155
P5 -0.00097 0.00037 0.00063
P6 0.00260 -0.00497 -0.00148
P7 0.03376 -0.00141 0.00510
P8 0.00043 0.00039 0.00087
P9 -0.00143 0.00179 -0.00048
P10 -0.67240 -0.06348 0.02489
P11 -0.01953 0.01560 0.02029
P12 -0.00180 0.00158 0.00224
O1 -0.00146 -0.00051 -0.00027
O2 -0.00034 -0.00055 0.00125
O3 0.00093 -0.00020 0.00086
O4 0.00049 0.00192 0.00100
O5 0.00032 0.00098 0.00051
O6 0.00182 0.00154 0.00108
O7 0.00136 -0.00518 -0.00357
O8 -0.00275 0.00024 -0.00131
O9 -0.00190 0.00139 0.00351
O10 0.00203 0.00144 0.00095
O11 -0.00127 -0.00008 -0.00141
O12 -0.00122 -0.00069 -0.00224
O13 -0.00194 -0.00044 0.00016
O14 -0.00741 0.00461 0.00399
O15 -0.05179 0.01291 -0.02591
O16 0.00041 -0.00041 -0.00062
O17 0.00022 -0.00078 0.00028
O18 -0.00037 0.00210 0.00095
O19 -0.00222 -0.00491 -0.00002
O20 -0.00003 0.00105 -0.00027
O21 0.00044 0.00000 0.00001
O22 -0.00145 0.00049 0.00079
O23 -0.00647 0.00207 -0.00611
O24 0.00021 -0.00066 -0.00128
O25 -0.00002 -0.00006 -0.00021
O26 -0.01889 -0.03226 -0.01673
O27 0.00740 0.00209 0.00138
O28 0.00122 0.00028 -0.00055
O29 -0.00077 0.00103 0.00182
O30 0.78688 0.07191 -0.00208
O31 -0.01021 -0.00590 -0.00045
O32 0.00000 -0.00034 -0.00020
O33 0.00268 -0.00293 0.00243
O34 -0.03903 -0.00041 0.01684
O35 0.00340 0.00031 -0.00567
O36 -0.00033 -0.00180 -0.00397

O30 moved by 0.00074 0.01498 0.00001
K1 -0.00011 -0.00203 0.00161
K2 -0.00057 0.00004 -0.00139
K3 0.00057 -0.00082 -0.00029
K4 0.00012 0.00141 -0.00019
Tl1 0.00098 -0.00044 -0.00095
Tl2 -0.00019 -0.00228 0.00056
Tl3 0.00008 -0.00068 -0.00020
Tl4 -0.00013 0.00474 0.00076
Rb1 -0.00010 0.00030 0.00315
Rb2 0.00021 0.00680 0.00276
Rb3 0.00008 -0.00187 0.00040
Rb4 -0.00278 0.00341 -0.00099
P1 0.00052 0.00153 0.00074
P2 0.00390 -0.01263 0.00225
P3 0.00012 -0.00642 -0.00222
P4 0.00193 0.00212 0.00286
P5 -0.00138 -0.00022 -0.00025
P6 -0.00026 -0.00306 0.00020
P7 0.00796 0.00133 -0.00036
P8 0.00243 -0.00150 0.00030
P9 -0.00114 -0.00156 0.00167
P10 0.09815 0.09930 -0.00063
P11 0.00541 -0.01242 -0.02449
P12 0.00199 0.00120 -0.00203
O1 -0.00149 -0.00116 0.00034
O2 -0.00075 0.00589 0.00300
O3 0.00204 0.00081 0.00082
O4 0.00118 0.00014 -0.00092
O5 0.00078 0.00124 0.00069
O6 0.00069 0.00197 0.00022
O7 -0.00004 0.00563 0.00388
O8 -0.00290 -0.00028 -0.00114
O9 -0.00035 -0.00188 0.00086
O10 -0.00098 0.00506 -0.00087
O11 -0.00069 0.00333 -0.00203
O12 0.00034 -0.00122 -0.00311
O13 -0.00177 -0.00076 0.00008
O14 -0.00126 0.00139 0.00170
O15 -0.02429 -0.00517 -0.01178
O16 0.00010 0.00093 0.00014
O17 0.00076 0.00104 -0.00022
O18 -0.00089 0.00199 0.00015
O19 0.00037 0.00140 -0.00193
O20 -0.00115 0.00055 -0.00052
O21 0.00063 0.00049 0.00068
O22 0.00086 0.00113 0.00045
O23 -0.00188 0.00009 -0.00237
O24 -0.00107 0.00147 0.00014
O25 -0.00152 0.00120 -0.00130
O26 0.04242 0.02214 0.01602
O27 -0.00275 0.00911 0.00132
O28 0.00090 0.00163 0.00005
O29 0.00069 0.00091 -0.00044
O30 -0.11361 -0.10562 -0.00141
O31 -0.00257 -0.00678 0.00059
O32 -0.00208 -0.00107 0.00030
O33 0.00027 0.00025 -0.00030
O34 -0.00660 -0.01894 0.00607
O35 -0.00157 -0.00176 0.00695
O36 0.00043 -0.00140 0.00065

O30 moved by -0.00074 -0.01498 -0.00001
K1 0.00090 0.00298 -0.00113
K2 0.00058 0.00004 0.00137
K3 0.00066 0.00027 -0.00084
K4 0.00050 -0.00038 0.00028
Tl1 -0.00012 0.00063 0.00111
Tl2 -0.00040 0.00090 -0.00037
Tl3 -0.00013 -0.00097 0.00070
Tl4 -0.00046 -0.00436 -0.00167
Rb1 0.00071 -0.00116 -0.00219
Rb2 0.00013 -0.00718 -0.00270
Rb3 -0.00034 0.00172 -0.00039
Rb4 0.00290 -0.00284 0.00015
P1 0.00159 -0.00106 -0.00172
P2 -0.00561 0.01050 -0.00182
P3 0.00019 0.00781 0.00014
P4 0.00171 -0.00041 0.00026
P5 -0.00129 0.00120 0.00073
P6 -0.00161 0.00137 -0.00165
P7 -0.00550 0.00003 -0.00219
P8 0.00136 0.00135 0.00191
P9 -0.00088 0.00140 0.00104
P10 -0.10536 -0.10026 -0.00032
P11 -0.00549 0.01576 0.02459
P12 0.00084 0.00061 0.00206
O1 -0.00184 -0.00019 -0.00066
O2 0.00026 -0.00614 -0.00049
O3 0.00348 -0.00267 0.00231
O4 0.00088 0.00256 0.00076
O5 0.00020 0.00080 0.00052
O6 0.00333 -0.00138 0.00095
O7 -0.00070 -0.00581 -0.00345
O8 -0.00237 -0.00008 -0.00078
O9 -0.00125 0.00135 0.00257
O10 0.00174 -0.00420 0.00248
O11 -0.00069 -0.00166 -0.00149
O12 -0.00019 -0.00075 -0.00134
O13 -0.00154 -0.00072 0.00052
O14 -0.00075 0.00048 0.00127
O15 0.02837 0.00619 0.01259
O16 0.00029 -0.00129 -0.00112
O17 0.00017 -0.00086 0.00018
O18 0.00143 -0.00084 0.00091
O19 -0.00262 -0.00551 0.00113
O20 -0.00044 -0.00016 -0.00070
O21 0.00055 -0.00052 0.00008
O22 -0.00056 -0.00096 -0.00009
O23 0.00049 -0.00109 -0.00002
O24 0.00016 -0.00179 -0.00205
O25 -0.00090 0.00023 -0.00101
O26 -0.04341 -0.02793 -0.01743
O27 0.00232 -0.00837 -0.00239
O28 0.00096 0.00049 -0.00063
O29 0.00037 0.00196 0.00025
O30 0.12091 0.10768 0.00150
O31 0.00139 0.00126 -0.00042
O32 -0.00151 -0.00007 -0.00073
O33 0.00088 -0.00133 0.00080
O34 0.00538 0.02122 -0.00196
O35 0.00083 0.00194 -0.00697
O36 -0.00045 0.00022 -0.00244

O30 moved by 0.00147 0.00111 0.01489
K1 0.00042 0.00036 0.00142
K2 -0.00004 -0.00087 0.00000
K3 0.00098 0.00090 -0.00196
K4 0.00008 0.00012 -0.00203
Tl1 0.00037 -0.00058 -0.00158
Tl2 -0.00045 -0.00064 -0.00058
Tl3 0.00092 -0.00315 -0.00296
Tl4 -0.00074 -0.00094 0.00667
Rb1 0.00091 0.00278 -0.00396
Rb2 -0.00002 0.00190 0.00401
Rb3 -0.00025 0.00096 0.00016
Rb4 0.00384 0.00004 0.00378
P1 0.00024 -0.00017 -0.00869
P2 0.00034 -0.00152 0.00789
P3 0.00115 0.00301 0.00127
P4 0.00177 0.00047 -0.00259
P5 -0.00147 0.00046 -0.00254
P6 -0.00012 0.00105 0.00452
P7 -0.01239 0.00272 0.00172
P8 0.00111 0.00027 -0.00171
P9 -0.00093 0.00128 -0.00566
P10 0.05744 0.01907 0.09543
P11 0.00028 -0.00670 -0.00120
P12 0.00100 -0.00112 -0.00944
O1 0.00018 -0.00165 0.00403
O2 -0.00021 -0.00084 -0.00114
O3 0.00182 -0.00108 -0.00012
O4 0.00078 0.00267 0.00312
O5 0.00055 0.00116 0.00212
O6 0.00157 -0.00034 -0.00126
O7 -0.00016 0.00184 -0.00013
O8 -0.00234 -0.00051 0.00079
O9 -0.00167 0.00131 0.00631
O10 0.00084 -0.00160 -0.00202
O11 -0.00085 0.00051 -0.00212
O12 -0.00071 -0.00179 -0.00032
O13 -0.00102 -0.00100 0.00214
O14 0.00238 -0.00290 -0.00452
O15 0.05023 -0.01105 0.00743
O16 0.00016 0.00015 0.00099
O17 0.00032 -0.00033 0.00175
O18 -0.00060 0.00052 -0.00147
O19 -0.00156 -0.00453 -0.00254
O20 -0.00031 0.00091 0.00053
O21 0.00059 -0.00052 0.00165
O22 0.00126 0.00016 -0.00196
O23 0.00086 -0.00218 -0.00001
O24 -0.00091 0.00049 0.00054
O25 0.00023 -0.00030 0.00143
O26 0.01565 0.00692 -0.01400
O27 -0.00219 0.00478 -0.00324
O28 0.00061 0.00348 0.00335
O29 0.00003 0.00166 0.00366
O30 -0.07872 -0.01601 -0.09772
O31 0.00180 -0.00106 -0.00231
O32 -0.00143 0.00011 0.00263
O33 0.00226 -0.00369 0.00515
O34 -0.04488 0.00099 -0.00006
O35 0.00032 0.00293 0.00052
O36 0.00066 0.00110 0.00481

O30 moved by -0.00147 -0.00111 -0.01489
K1 0.00038 0.00061 -0.00097
K2 0.00006 0.00093 0.00000
K3 0.00026 -0.00143 0.00083
K4 0.00054 0.00090 0.00212
Tl1 0.00048 0.00076 0.00175
Tl2 -0.00016 -0.00074 0.00074
Tl3 -0.00097 0.00152 0.00345
Tl4 -0.00005 0.00120 -0.00691
Rb1 -0.00031 -0.00367 0.00492
Rb2 0.00038 -0.00179 -0.00367
Rb3 0.00000 -0.00109 -0.00012
Rb4 -0.00385 0.00062 -0.00464
P1 0.00187 0.00060 0.00766
P2 -0.00211 -0.00054 -0.00750
P3 -0.00087 -0.00160 -0.00332
P4 0.00186 0.00121 0.00570
P5 -0.00119 0.00051 0.00302
P6 -0.00173 -0.00266 -0.00595
P7 0.01479 -0.00143 -0.00428
P8 0.00269 -0.00042 0.00386
P9 -0.00111 -0.00140 0.00833
P10 -0.06595 -0.01829 -0.09728
P11 -0.00050 0.01014 0.00167
P12 0.00181 0.00296 0.00946
O1 -0.00350 0.00030 -0.00433
O2 -0.00026 0.00056 0.00363
O3 0.00371 -0.00079 0.00325
O4 0.00129 0.00006 -0.00326
O5 0.00042 0.00089 -0.00091
O6 0.00247 0.00093 0.00243
O7 -0.00059 -0.00209 0.00050
O8 -0.00292 0.00016 -0.00272
O9 0.00005 -0.00180 -0.00287
O10 -0.00007 0.00242 0.00366
O11 -0.00051 0.00116 -0.00142
O12 0.00085 -0.00017 -0.00411
O13 -0.00229 -0.00046 -0.00154
O14 -0.00433 0.00469 0.00743
O15 -0.04536 0.01158 -0.00658
O16 0.00022 -0.00050 -0.00197
O17 0.00060 0.00049 -0.00178
O18 0.00111 0.00061 0.00253
O19 -0.00067 0.00043 0.00169
O20 -0.00128 -0.00053 -0.00174
O21 0.00059 0.00049 -0.00089
O22 -0.00094 0.00000 0.00232
O23 -0.00225 0.00117 -0.00236
O24 -0.00002 -0.00080 -0.00241
O25 -0.00262 0.00170 -0.00371
O26 -0.01786 -0.01340 0.01190
O27 0.00178 -0.00419 0.00207
O28 0.00124 -0.00138 -0.00392
O29 0.00102 0.00121 -0.00381
O30 0.08748 0.01725 0.09832
O31 -0.00299 -0.00443 0.00246
O32 -0.00215 -0.00125 -0.00306
O33 -0.00108 0.00256 -0.00461
O34 0.04430 0.00122 0.00420
O35 -0.00102 -0.00269 -0.00062
O36 -0.00070 -0.00231 -0.00662

O31 moved by 0.01500 -0.00003 0.00002
K1 0.00069 0.00061 -0.00014
K2 0.00152 -0.00007 0.00034
K3 0.00166 -0.00036 0.00013
K4 -0.00069 0.00074 0.00254
Tl1 -0.00012 -0.00011 0.00038
Tl2 -0.00029 -0.00084 -0.00030
Tl3 0.00040 -0.00102 -0.00091
Tl4 -0.00251 0.00149 0.00159
Rb1 -0.00003 -0.00020 -0.00016
Rb2 -0.00077 -0.00040 -0.00045
Rb3 -0.00130 -0.00097 0.00086
Rb4 0.00234 0.00092 -0.00250
P1 0.00220 0.00120 -0.00416
P2 -0.00337 -0.00161 0.00041
P3 0.00251 0.00098 -0.00051
P4 0.00183 -0.00006 0.00136
P5 -0.00094 0.00023 0.00031
P6 -0.00102 -0.00321 -0.00298
P7 0.21189 0.24390 -0.00446
P8 0.00148 0.00029 0.00016
P9 -0.00102 0.00201 -0.00176
P10 -0.01930 0.01779 -0.02706
P11 -0.00611 0.00883 0.00540
P12 0.00017 0.00082 -0.00164
O1 -0.00111 -0.00105 0.00118
O2 -0.00011 -0.00026 0.00105
O3 0.00127 0.00011 0.00139
O4 0.00073 0.00178 0.00104
O5 0.00031 0.00102 0.00061
O6 0.00289 0.00151 0.00008
O7 -0.00031 -0.00115 -0.00091
O8 -0.00244 0.00015 -0.00098
O9 -0.00083 0.00024 0.00413
O10 0.00134 0.00002 0.00080
O11 -0.00097 0.00103 -0.00199
O12 -0.00042 -0.00065 -0.00215
O13 -0.00185 -0.00047 0.00024
O14 -0.01102 -0.00297 -0.00132
O15 0.05370 0.02926 0.02289
O16 0.00020 -0.00024 -0.00034
O17 -0.00006 -0.00093 0.00067
O18 -0.00138 0.00103 0.00107
O19 -0.00201 -0.00398 -0.00156
O20 -0.00047 0.00032 -0.00039
O21 0.00044 0.00036 0.00027
O22 -0.00018 0.00046 0.00111
O23 -0.01283 0.01397 -0.00285
O24 -0.00044 -0.00015 -0.00041
O25 0.00018 -0.00027 0.00032
O26 0.00572 -0.01064 0.00015
O27 0.00291 -0.00059 -0.00048
O28 0.00086 0.00113 0.00075
O29 -0.00047 0.00074 0.00088
O30 0.01163 -0.00241 0.00171
O31 -0.24165 -0.29261 -0.00358
O32 -0.00104 -0.00038 0.00012
O33 0.00297 -0.00446 0.00489
O34 -0.00013 -0.00006 0.00853
O35 0.00511 0.00009 -0.00289
O36 0.00024 -0.00093 -0.00046

O31 moved by -0.01500 0.00003 -0.00002
K1 0.00010 0.00033 0.00061
K2 -0.00151 0.00014 -0.00035
K3 -0.00040 -0.00020 -0.00124
K4 0.00127 0.00029 -0.00244
Tl1 0.00098 0.00029 -0.00023
Tl2 -0.00032 -0.00055 0.00046
Tl3 -0.00048 -0.00058 0.00142
Tl4 0.00220 -0.00119 -0.00234
Rb1 0.00065 -0.00069 0.00114
Rb2 0.00116 0.00071 0.00084
Rb3 0.00102 0.00084 -0.00084
Rb4 -0.00224 -0.00030 0.00159
P1 -0.00008 -0.00074 0.00314
P2 0.00163 -0.00053 0.00001
P3 -0.00214 0.00041 -0.00153
P4 0.00179 0.00175 0.00177
P5 -0.00172 0.00074 0.00018
P6 -0.00092 0.00130 0.00145
P7 -0.21069 -0.25462 0.00173
P8 0.00233 -0.00044 0.00201
P9 -0.00101 -0.00212 0.00440
P10 0.01603 -0.01670 0.02613
P11 0.00602 -0.00556 -0.00522
P12 0.00266 0.00101 0.00161
O1 -0.00221 -0.00031 -0.00147
O2 -0.00037 0.00001 0.00145
O3 0.00421 -0.00192 0.00172
O4 0.00133 0.00093 -0.00118
O5 0.00067 0.00103 0.00059
O6 0.00114 -0.00090 0.00108
O7 -0.00044 0.00098 0.00133
O8 -0.00282 -0.00050 -0.00094
O9 -0.00079 -0.00075 -0.00068
O10 -0.00058 0.00081 0.00083
O11 -0.00042 0.00065 -0.00156
O12 0.00057 -0.00131 -0.00229
O13 -0.00147 -0.00099 0.00035
O14 0.00918 0.00543 0.00453
O15 -0.05093 -0.02954 -0.02270
O16 0.00018 -0.00010 -0.00064
O17 0.00098 0.00109 -0.00069
O18 0.00196 0.00013 0.00000
O19 -0.00025 -0.00014 0.00071
O20 -0.00113 0.00005 -0.00082
O21 0.00074 -0.00039 0.00049
O22 0.00048 -0.00024 -0.00069
O23 0.01188 -0.01480 0.00048
O24 -0.00049 -0.00016 -0.00146
O25 -0.00257 0.00167 -0.00259
O26 -0.00794 0.00433 -0.00195
O27 -0.00337 0.00118 -0.00069
O28 0.00099 0.00099 -0.00130
O29 0.00151 0.00212 -0.00106
O30 -0.00765 0.00249 -0.00155
O31 0.24245 0.29973 0.00415
O32 -0.00255 -0.00076 -0.00054
O33 -0.00177 0.00330 -0.00430
O34 -0.00071 0.00238 -0.00445
O35 -0.00585 0.00019 0.00285
O36 -0.00027 -0.00026 -0.00130

O31 moved by 0.00074 0.01498 0.00001
K1 0.00060 -0.00181 0.00099
K2 0.00011 0.00256 0.00083
K3 0.00240 -0.00200 0.00183
K4 0.00075 0.00456 -0.00079
Tl1 0.00033 -0.00150 -0.00081
Tl2 0.00006 -0.00229 -0.00018
Tl3 -0.00029 0.00018 -0.00145
Tl4 -0.00816 0.00877 -0.00258
Rb1 0.00020 -0.00012 0.00067
Rb2 0.00020 0.00017 -0.00081
Rb3 -0.00203 -0.00370 0.00048
Rb4 0.00045 0.00417 0.00030
P1 0.00135 0.00510 -0.00476
P2 -0.00519 -0.00810 0.00250
P3 0.00703 -0.00726 0.00048
P4 0.00137 0.00052 0.00199
P5 -0.00109 -0.00202 -0.00123
P6 -0.00383 -0.02916 -0.00856
P7 0.25769 0.57857 -0.01321
P8 0.00167 -0.00217 0.00109
P9 -0.00172 -0.00039 0.00296
P10 -0.00460 0.02327 -0.01069
P11 0.00454 -0.00142 0.00032
P12 0.00085 0.00251 -0.00082
O1 -0.00060 -0.00209 0.00132
O2 -0.00064 0.00471 0.00288
O3 -0.00194 0.00614 -0.00105
O4 0.00084 0.00068 0.00075
O5 0.00049 0.00199 0.00141
O6 0.00465 0.00433 -0.00185
O7 -0.00183 0.00242 -0.00002
O8 -0.00235 0.00037 -0.00087
O9 0.00116 -0.00207 0.00560
O10 0.00144 0.00157 -0.00069
O11 -0.00090 0.00460 -0.00311
O12 -0.00009 -0.00056 -0.00284
O13 -0.00178 -0.00027 0.00028
O14 0.00879 0.05577 0.02951
O15 0.02335 -0.00536 0.01165
O16 0.00004 0.00141 0.00046
O17 0.00038 0.00087 -0.00026
O18 0.00442 0.00615 0.00263
O19 -0.00270 -0.00109 -0.00148
O20 -0.00055 0.00082 -0.00078
O21 0.00020 0.00226 0.00100
O22 -0.00214 0.00559 0.00617
O23 0.01863 0.02924 -0.01340
O24 -0.00037 0.00051 -0.00075
O25 -0.00092 0.00113 -0.00163
O26 -0.00883 -0.00837 -0.00468
O27 -0.00013 0.00221 -0.00211
O28 0.00110 0.00029 -0.00086
O29 -0.00050 -0.00108 0.00057
O30 0.00562 -0.00430 0.00189
O31 -0.29376 -0.66922 -0.00273
O32 -0.00131 -0.00109 0.00010
O33 0.00232 -0.00133 -0.00010
O34 -0.00030 -0.00267 0.00419
O35 -0.00465 -0.00017 0.00108
O36 0.00018 -0.00181 -0.00085

O31 moved by -0.00074 -0.01498 -0.00001
K1 0.00020 0.00278 -0.00050
K2 0.00001 -0.00182 -0.00059
K3 -0.00118 0.00145 -0.00298
K4 -0.00014 -0.00355 0.00093
Tl1 0.00052 0.00171 0.00097
Tl2 -0.00067 0.00091 0.00036
Tl3 0.00023 -0.00181 0.00199
Tl4 0.00763 -0.00835 0.00180
Rb1 0.00042 -0.00075 0.00029
Rb2 0.00018 0.00010 0.00120
Rb3 0.00180 0.00356 -0.00045
Rb4 -0.00036 -0.00356 -0.00115
P1 0.00073 -0.00463 0.00380
P2 0.00339 0.00603 -0.00208
P3 -0.00683 0.00864 -0.00255
P4 0.00226 0.00120 0.00112
P5 -0.00157 0.00302 0.00167
P6 0.00202 0.02781 0.00714
P7 -0.28756 -0.62950 0.01059
P8 0.00214 0.00201 0.00110
P9 -0.00030 0.00020 -0.00024
P10 0.00127 -0.02185 0.00941
P11 -0.00460 0.00488 -0.00018
P12 0.00199 -0.00069 0.00083
O1 -0.00273 0.00073 -0.00163
O2 0.00018 -0.00498 -0.00038
O3 0.00751 -0.00807 0.00421
O4 0.00123 0.00202 -0.00091
O5 0.00048 0.00005 -0.00020
O6 -0.00058 -0.00373 0.00299
O7 0.00105 -0.00265 0.00045
O8 -0.00291 -0.00073 -0.00105
O9 -0.00275 0.00152 -0.00218
O10 -0.00067 -0.00076 0.00231
O11 -0.00044 -0.00292 -0.00042
O12 0.00024 -0.00141 -0.00160
O13 -0.00153 -0.00121 0.00033
O14 -0.01102 -0.05543 -0.02756
O15 -0.01891 0.00652 -0.01075
O16 0.00034 -0.00175 -0.00143
O17 0.00055 -0.00068 0.00022
O18 -0.00398 -0.00508 -0.00159
O19 0.00051 -0.00295 0.00065
O20 -0.00106 -0.00045 -0.00043
O21 0.00097 -0.00230 -0.00022
O22 0.00250 -0.00552 -0.00591
O23 -0.02065 -0.03106 0.01168
O24 -0.00056 -0.00082 -0.00113
O25 -0.00151 0.00030 -0.00067
O26 0.00666 0.00189 0.00290
O27 -0.00027 -0.00166 0.00096
O28 0.00076 0.00184 0.00029
O29 0.00157 0.00395 -0.00077
O30 -0.00162 0.00431 -0.00166
O31 0.32546 0.71710 0.00304
O32 -0.00229 -0.00005 -0.00053
O33 -0.00119 0.00028 0.00057
O34 -0.00060 0.00498 -0.00002
O35 0.00388 0.00028 -0.00110
O36 -0.00020 0.00063 -0.00092

O31 moved by 0.00147 0.00111 0.01489
K1 0.00012 0.00074 0.00009
K2 0.00008 0.00144 0.00326
K3 -0.00027 0.00107 -0.00191
K4 0.00300 -0.00006 -0.00453
Tl1 0.00039 -0.00062 -0.00045
Tl2 -0.00008 -0.00082 -0.00134
Tl3 -0.00032 -0.00115 -0.00267
Tl4 -0.00088 0.00069 0.00511
Rb1 0.00038 -0.00019 -0.00086
Rb2 0.00039 -0.00062 -0.00028
Rb3 0.00038 0.00079 0.00161
Rb4 -0.00101 0.00093 0.00609
P1 -0.00004 0.00053 -0.00706
P2 0.00089 -0.00035 0.00232
P3 0.00313 0.00085 0.00334
P4 0.00147 -0.00011 -0.00303
P5 -0.00204 -0.00045 -0.00225
P6 -0.00414 -0.01845 -0.00307
P7 0.04053 0.05859 0.09461
P8 0.00122 0.00015 -0.00181
P9 -0.00057 0.00134 -0.00253
P10 -0.01127 0.00497 -0.00432
P11 -0.00062 0.00305 0.01098
P12 0.00193 0.00051 -0.00503
O1 -0.00030 -0.00142 0.00255
O2 -0.00079 -0.00091 -0.00012
O3 0.00004 0.00365 -0.00299
O4 0.00077 0.00291 0.00274
O5 0.00053 0.00190 0.00177
O6 0.00103 -0.00081 -0.00050
O7 -0.00070 -0.00040 -0.00208
O8 -0.00244 0.00001 0.00058
O9 0.00128 -0.00016 0.00552
O10 0.00034 -0.00022 0.00045
O11 -0.00082 0.00149 -0.00364
O12 -0.00001 -0.00140 0.00025
O13 -0.00086 -0.00090 0.00206
O14 0.00614 0.05369 0.01192
O15 0.02304 0.01358 -0.01019
O16 0.00023 0.00045 0.00083
O17 0.00020 -0.00062 0.00134
O18 0.00329 0.00421 0.00074
O19 -0.00225 -0.00316 -0.00260
O20 -0.00032 0.00048 0.00051
O21 0.00057 -0.00016 0.00127
O22 -0.00072 0.00353 0.00362
O23 -0.01521 -0.03901 -0.00600
O24 -0.00074 -0.00004 0.00045
O25 -0.00041 -0.00013 0.00074
O26 0.00378 -0.00808 -0.00381
O27 -0.00066 0.00041 -0.00303
O28 0.00062 0.00189 0.00183
O29 0.00103 0.00124 0.00260
O30 0.00377 -0.00008 -0.00207
O31 -0.05125 -0.08637 -0.09801
O32 -0.00188 -0.00054 0.00172
O33 0.00027 -0.00255 0.00312
O34 0.00228 0.00116 0.00386
O35 -0.00143 0.00311 -0.00384
O36 -0.00108 0.00039 0.00214

O31 moved by -0.00147 -0.00111 -0.01489
K1 0.00068 0.00020 0.00038
K2 -0.00006 -0.00128 -0.00329
K3 0.00151 -0.00163 0.00080
K4 -0.00236 0.00110 0.00463
Tl1 0.00046 0.00081 0.00062
Tl2 -0.00053 -0.00057 0.00151
Tl3 0.00025 -0.00046 0.00320
Tl4 0.00027 -0.00030 -0.00593
Rb1 0.00024 -0.00070 0.00183
Rb2 -0.00002 0.00091 0.00065
Rb3 -0.00064 -0.00096 -0.00158
Rb4 0.00131 -0.00023 -0.00758
P1 0.00212 -0.00004 0.00605
P2 -0.00267 -0.00178 -0.00192
P3 -0.00285 0.00050 -0.00541
P4 0.00215 0.00180 0.00618
P5 -0.00062 0.00141 0.00273
P6 0.00228 0.01670 0.00161
P7 -0.03607 -0.05279 -0.09619
P8 0.00260 -0.00032 0.00400
P9 -0.00146 -0.00149 0.00526
P10 0.00802 -0.00345 0.00292
P11 0.00054 0.00030 -0.01081
P12 0.00090 0.00134 0.00504
O1 -0.00302 0.00005 -0.00286
O2 0.00032 0.00067 0.00263
O3 0.00549 -0.00555 0.00615
O4 0.00130 -0.00020 -0.00290
O5 0.00044 0.00016 -0.00056
O6 0.00303 0.00143 0.00167
O7 -0.00006 0.00021 0.00251
O8 -0.00282 -0.00036 -0.00252
O9 -0.00284 -0.00035 -0.00205
O10 0.00042 0.00105 0.00118
O11 -0.00055 0.00020 0.00010
O12 0.00015 -0.00055 -0.00471
O13 -0.00246 -0.00056 -0.00148
O14 -0.00802 -0.05257 -0.00907
O15 -0.01866 -0.01277 0.01140
O16 0.00015 -0.00079 -0.00181
O17 0.00073 0.00080 -0.00138
O18 -0.00279 -0.00307 0.00032
O19 0.00003 -0.00091 0.00177
O20 -0.00128 -0.00011 -0.00173
O21 0.00061 0.00014 -0.00052
O22 0.00103 -0.00336 -0.00326
O23 0.01383 0.03772 0.00362
O24 -0.00019 -0.00026 -0.00233
O25 -0.00200 0.00155 -0.00305
O26 -0.00597 0.00166 0.00209
O27 0.00022 0.00016 0.00187
O28 0.00124 0.00021 -0.00242
O29 0.00003 0.00161 -0.00278
O30 0.00029 0.00007 0.00232
O31 0.04759 0.07721 0.09767
O32 -0.00171 -0.00061 -0.00215
O33 0.00089 0.00146 -0.00262
O34 -0.00323 0.00112 0.00031
O35 0.00068 -0.00292 0.00379
O36 0.00107 -0.00160 -0.00393

O32 moved by 0.01500 -0.00003 0.00002
K1 0.00020 0.00063 0.00005
K2 -0.00043 0.00020 -0.00022
K3 -0.00062 -0.00024 -0.00073
K4 0.00303 0.00087 -0.00079
Tl1 0.00148 0.00047 -0.00039
Tl2 -0.00085 -0.00165 0.00172
Tl3 -0.01043 0.00036 -0.00144
Tl4 -0.00030 -0.00003 -0.00191
Rb1 0.00280 -0.00046 0.00033
Rb2 0.00237 -0.00049 0.00073
Rb3 0.00024 -0.00013 -0.00037
Rb4 -0.00132 0.00138 0.00123
P1 -0.03232 0.00237 -0.00468
P2 -0.00024 -0.00086 -0.00015
P3 -0.00089 0.00082 -0.00214
P4 -0.00104 0.00481 0.00226
P5 -0.00405 -0.00109 0.00061
P6 -0.00016 -0.00113 -0.00403
P7 0.00024 -0.00006 -0.00132
P8 0.00330 0.00180 0.00169
P9 0.01830 -0.01307 -0.01559
P10 0.00145 -0.00008 -0.00418
P11 0.00037 0.00118 -0.00054
P12 0.67916 0.07658 -0.03468
O1 0.05489 -0.01303 0.02353
O2 -0.00024 -0.00005 0.00163
O3 0.00328 -0.00138 0.00296
O4 0.00697 -0.00215 -0.00272
O5 0.00135 0.00355 -0.00054
O6 0.00170 -0.00004 0.00057
O7 -0.00037 0.00011 0.00045
O8 -0.00227 -0.00171 -0.00125
O9 0.00442 -0.00272 0.00583
O10 -0.00039 0.00091 0.00134
O11 -0.00038 0.00064 -0.00119
O12 0.00158 -0.00148 -0.00288
O13 -0.00014 -0.00145 0.00083
O14 -0.00076 0.00153 0.00190
O15 0.00200 0.00035 0.00137
O16 0.00024 -0.00020 -0.00078
O17 -0.00098 0.00519 0.00273
O18 0.00000 0.00034 0.00129
O19 -0.00079 -0.00170 -0.00005
O20 -0.00162 -0.00113 -0.00144
O21 0.00108 0.00079 -0.00017
O22 0.00192 -0.00162 0.00395
O23 -0.00035 -0.00080 -0.00146
O24 -0.00152 -0.00067 -0.00096
O25 -0.00822 -0.00140 -0.00318
O26 -0.00147 -0.00238 0.00012
O27 -0.00057 0.00035 -0.00045
O28 0.01795 0.03013 0.01277
O29 0.01106 0.00521 -0.00114
O30 0.00020 -0.00018 0.00066
O31 0.00018 -0.00229 -0.00010
O32 -0.78346 -0.09074 0.02763
O33 -0.00279 -0.00032 0.00437
O34 -0.00092 0.00213 0.00530
O35 -0.00117 0.00054 0.00003
O36 0.03929 0.00351 -0.01643

O32 moved by -0.01500 0.00003 -0.00002
K1 0.00060 0.00033 0.00043
K2 0.00044 -0.00014 0.00020
K3 0.00186 -0.00030 -0.00039
K4 -0.00237 0.00016 0.00077
Tl1 -0.00064 -0.00028 0.00054
Tl2 0.00022 0.00029 -0.00155
Tl3 0.01050 -0.00195 0.00197
Tl4 -0.00032 0.00041 0.00111
Rb1 -0.00217 -0.00044 0.00064
Rb2 -0.00201 0.00076 -0.00030
Rb3 -0.00049 -0.00001 0.00039
Rb4 0.00140 -0.00079 -0.00208
P1 0.03455 -0.00194 0.00370
P2 -0.00153 -0.00123 0.00057
P3 0.00114 0.00057 0.00006
P4 0.00464 -0.00320 0.00084
P5 0.00142 0.00208 -0.00014
P6 -0.00168 -0.00046 0.00254
P7 0.00196 0.00141 -0.00132
P8 0.00060 -0.00197 0.00052
P9 -0.02049 0.01282 0.01834
P10 -0.00465 0.00140 0.00304
P11 -0.00043 0.00216 0.00070
P12 -0.75081 -0.08590 0.03865
O1 -0.05939 0.01203 -0.02455
O2 -0.00023 -0.00022 0.00086
O3 0.00226 -0.00050 0.00021
O4 -0.00491 0.00493 0.00258
O5 -0.00040 -0.00152 0.00176
O6 0.00235 0.00064 0.00059
O7 -0.00039 -0.00030 -0.00002
O8 -0.00295 0.00136 -0.00067
O9 -0.00608 0.00227 -0.00249
O10 0.00116 -0.00010 0.00027
O11 -0.00099 0.00103 -0.00235
O12 -0.00144 -0.00046 -0.00156
O13 -0.00319 -0.00001 -0.00025
O14 -0.00121 0.00028 0.00105
O15 0.00236 0.00049 -0.00055
O16 0.00012 -0.00015 -0.00020
O17 0.00191 -0.00503 -0.00279
O18 0.00050 0.00078 -0.00022
O19 -0.00142 -0.00238 -0.00079
O20 -0.00002 0.00148 0.00022
O21 0.00009 -0.00083 0.00093
O22 -0.00158 0.00173 -0.00353
O23 -0.00101 -0.00022 -0.00088
O24 0.00057 0.00038 -0.00093
O25 0.00580 0.00286 0.00087
O26 -0.00067 -0.00401 -0.00185
O27 0.00012 0.00021 -0.00071
O28 -0.01626 -0.02853 -0.01346
O29 -0.01000 -0.00235 0.00092
O30 0.00380 0.00021 -0.00045
O31 -0.00133 -0.00320 0.00028
O32 0.85634 0.10101 -0.03171
O33 0.00398 -0.00074 -0.00384
O34 -0.00001 0.00019 -0.00116
O35 0.00043 -0.00034 -0.00007
O36 -0.04005 -0.00476 0.01520

O32 moved by 0.00074 0.01498 0.00001
K1 0.00020 -0.00055 0.00026
K2 -0.00007 -0.00023 0.00034
K3 0.00010 -0.00052 -0.00167
K4 0.00094 0.00372 -0.00069
Tl1 0.00097 -0.00245 0.00081
Tl2 -0.00076 -0.00424 0.00176
Tl3 -0.00205 0.00290 -0.00003
Tl4 -0.00071 0.00143 -0.00089
Rb1 0.00089 0.00839 0.00389
Rb2 0.00003 0.00073 0.00251
Rb3 0.00009 -0.00063 -0.00063
Rb4 0.00030 0.00059 -0.00093
P1 0.00741 -0.00011 0.00067
P2 -0.00026 -0.00230 -0.00045
P3 0.00021 -0.00020 -0.00123
P4 0.00179 -0.00102 0.00215
P5 -0.00189 -0.00630 -0.00067
P6 -0.00110 -0.00016 0.00051
P7 0.00050 0.00188 -0.00146
P8 0.00694 -0.01072 0.00430
P9 0.00500 -0.01623 -0.02123
P10 -0.00101 0.00132 -0.00313
P11 0.00007 0.00091 -0.00004
P12 0.12130 0.10566 -0.00439
O1 -0.02717 -0.00661 -0.01121
O2 -0.00037 0.00089 0.00175
O3 0.00258 -0.00074 0.00121
O4 0.00101 0.00153 0.00021
O5 0.00195 0.00526 -0.00101
O6 0.00173 0.00069 0.00063
O7 -0.00029 0.00040 0.00017
O8 -0.00345 0.00180 -0.00114
O9 -0.00162 0.00045 0.00029
O10 -0.00071 0.00214 0.00174
O11 -0.00076 0.00151 -0.00182
O12 0.00114 0.00010 -0.00203
O13 -0.00205 0.00069 -0.00023
O14 -0.00085 0.00013 0.00111
O15 0.00264 -0.00018 0.00135
O16 -0.00027 0.00558 0.00093
O17 0.00106 0.00676 0.00289
O18 0.00014 0.00045 0.00022
O19 -0.00089 -0.00183 -0.00042
O20 -0.00221 0.00101 -0.00130
O21 0.00073 0.00261 -0.00008
O22 0.00032 0.00006 -0.00061
O23 -0.00067 -0.00132 -0.00092
O24 -0.00143 0.00309 -0.00228
O25 -0.00447 0.00996 -0.00028
O26 -0.00118 -0.00300 -0.00042
O27 -0.00050 0.00057 -0.00060
O28 0.04389 0.02828 0.01484
O29 -0.00177 -0.00232 0.00008
O30 0.00167 -0.00049 0.00088
O31 -0.00035 -0.00325 0.00013
O32 -0.13933 -0.11469 0.00226
O33 0.00027 -0.00118 0.00663
O34 0.00017 0.00010 0.00368
O35 -0.00068 0.00029 -0.00026
O36 -0.00714 -0.02063 0.00381

O32 moved by -0.00074 -0.01498 -0.00001
K1 0.00059 0.00150 0.00020
K2 0.00008 0.00031 -0.00036
K3 0.00113 -0.00004 0.00054
K4 -0.00031 -0.00271 0.00079
Tl1 -0.00010 0.00266 -0.00063
Tl2 0.00017 0.00285 -0.00160
Tl3 0.00191 -0.00449 0.00054
Tl4 0.00011 -0.00106 0.00007
Rb1 -0.00018 -0.00853 -0.00254
Rb2 0.00037 -0.00047 -0.00211
Rb3 -0.00034 0.00049 0.00066
Rb4 -0.00022 0.00004 0.00010
P1 -0.00561 0.00060 -0.00170
P2 -0.00148 0.00019 0.00083
P3 0.00007 0.00158 -0.00084
P4 0.00183 0.00281 0.00100
P5 -0.00081 0.00728 0.00117
P6 -0.00078 -0.00145 -0.00193
P7 0.00168 -0.00052 -0.00117
P8 -0.00318 0.01058 -0.00215
P9 -0.00703 0.01606 0.02399
P10 -0.00219 0.00002 0.00196
P11 -0.00014 0.00243 0.00019
P12 -0.11500 -0.10123 0.00417
O1 0.02420 0.00505 0.01093
O2 -0.00011 -0.00114 0.00076
O3 0.00295 -0.00113 0.00193
O4 0.00111 0.00110 -0.00041
O5 -0.00096 -0.00319 0.00218
O6 0.00231 -0.00009 0.00054
O7 -0.00046 -0.00060 0.00026
O8 -0.00182 -0.00218 -0.00079
O9 0.00006 -0.00101 0.00317
O10 0.00145 -0.00131 -0.00008
O11 -0.00061 0.00016 -0.00172
O12 -0.00096 -0.00208 -0.00243
O13 -0.00125 -0.00217 0.00082
O14 -0.00111 0.00168 0.00183
O15 0.00173 0.00100 -0.00052
O16 0.00066 -0.00593 -0.00191
O17 -0.00014 -0.00661 -0.00294
O18 0.00038 0.00067 0.00083
O19 -0.00133 -0.00224 -0.00041
O20 0.00063 -0.00062 0.00009
O21 0.00046 -0.00263 0.00082
O22 0.00001 0.00011 0.00096
O23 -0.00067 0.00030 -0.00143
O24 0.00050 -0.00341 0.00042
O25 0.00205 -0.00872 -0.00210
O26 -0.00096 -0.00341 -0.00131
O27 0.00005 -0.00001 -0.00055
O28 -0.04324 -0.02684 -0.01570
O29 0.00288 0.00521 -0.00026
O30 0.00232 0.00051 -0.00067
O31 -0.00080 -0.00224 0.00004
O32 0.13292 0.11118 -0.00252
O33 0.00088 0.00011 -0.00614
O34 -0.00107 0.00219 0.00048
O35 -0.00007 -0.00009 0.00023
O36 0.00746 0.01948 -0.00558

O32 moved by 0.00147 0.00111 0.01489
K1 0.00025 0.00053 -0.00002
K2 0.00005 0.00052 -0.00100
K3 0.00054 -0.00097 -0.00075
K4 -0.00048 -0.00023 0.00832
Tl1 0.00023 0.00130 -0.00005
Tl2 -0.00039 -0.00084 0.00181
Tl3 0.00228 0.00036 0.00512
Tl4 -0.00070 -0.00002 -0.00338
Rb1 0.00025 0.00367 0.00523
Rb2 0.00046 0.00310 -0.00350
Rb3 -0.00002 -0.00038 -0.00114
Rb4 0.00075 -0.00134 -0.00224
P1 -0.01477 0.00348 0.00028
P2 -0.00096 -0.00088 -0.00160
P3 -0.00042 0.00104 -0.00361
P4 0.00263 0.00270 0.00590
P5 -0.00052 0.00243 0.00227
P6 -0.00067 -0.00102 -0.00476
P7 0.00027 0.00014 -0.00667
P8 0.00485 -0.00162 0.00830
P9 -0.00161 -0.01093 0.00002
P10 -0.00117 -0.00113 -0.00773
P11 -0.00002 0.00192 -0.00435
P12 0.04033 0.01663 0.09536
O1 0.04917 -0.01242 0.00640
O2 -0.00034 0.00003 0.00239
O3 0.00355 -0.00146 0.00342
O4 0.00403 -0.00230 -0.00539
O5 -0.00005 -0.00119 -0.00047
O6 0.00206 0.00051 0.00120
O7 -0.00036 -0.00017 0.00134
O8 -0.00329 -0.00036 -0.00280
O9 0.00158 -0.00213 0.00415
O10 -0.00021 0.00110 0.00178
O11 -0.00052 0.00030 -0.00041
O12 0.00104 -0.00102 -0.00409
O13 -0.00251 -0.00095 -0.00115
O14 -0.00120 0.00189 0.00380
O15 0.00336 -0.00022 0.00334
O16 -0.00009 -0.00046 -0.00261
O17 0.00120 0.00248 -0.00075
O18 0.00054 0.00026 0.00184
O19 -0.00101 -0.00177 0.00100
O20 -0.00221 -0.00121 -0.00263
O21 0.00030 -0.00030 0.00020
O22 -0.00027 -0.00120 0.00250
O23 -0.00101 -0.00034 0.00155
O24 -0.00040 -0.00131 -0.00348
O25 -0.00358 0.00570 -0.00405
O26 -0.00126 -0.00129 0.00175
O27 0.00038 -0.00018 0.00093
O28 0.01768 0.01266 -0.01365
O29 0.00377 0.00366 -0.00216
O30 0.00179 0.00048 0.00303
O31 -0.00016 -0.00245 0.00195
O32 -0.06236 -0.01766 -0.09840
O33 0.00240 0.00330 0.00208
O34 -0.00012 0.00229 0.00623
O35 0.00002 -0.00115 0.00264
O36 -0.04309 -0.00156 -0.00329

O32 moved by -0.00147 -0.00111 -0.01489
K1 0.00054 0.00042 0.00050
K2 -0.00004 -0.00046 0.00098
K3 0.00068 0.00043 -0.00039
K4 0.00137 0.00139 -0.00906
Tl1 0.00063 -0.00111 0.00020
Tl2 -0.00022 -0.00056 -0.00163
Tl3 -0.00238 -0.00199 -0.00462
Tl4 0.00010 0.00040 0.00257
Rb1 0.00040 -0.00435 -0.00421
Rb2 -0.00006 -0.00280 0.00388
Rb3 -0.00022 0.00025 0.00116
Rb4 -0.00066 0.00195 0.00142
P1 0.01665 -0.00298 -0.00128
P2 -0.00079 -0.00122 0.00203
P3 0.00069 0.00035 0.00154
P4 0.00097 -0.00099 -0.00278
P5 -0.00215 -0.00147 -0.00180
P6 -0.00121 -0.00056 0.00333
P7 0.00190 0.00123 0.00408
P8 -0.00103 0.00145 -0.00611
P9 -0.00023 0.01070 0.00239
P10 -0.00202 0.00244 0.00655
P11 -0.00003 0.00139 0.00453
P12 -0.03168 -0.01413 -0.09511
O1 -0.05297 0.01134 -0.00673
O2 -0.00014 -0.00030 0.00011
O3 0.00199 -0.00042 -0.00028
O4 -0.00197 0.00502 0.00525
O5 0.00103 0.00325 0.00168
O6 0.00198 0.00008 -0.00004
O7 -0.00040 -0.00002 -0.00092
O8 -0.00196 0.00000 0.00088
O9 -0.00317 0.00160 -0.00073
O10 0.00096 -0.00028 -0.00015
O11 -0.00084 0.00137 -0.00312
O12 -0.00088 -0.00093 -0.00036
O13 -0.00080 -0.00052 0.00174
O14 -0.00076 -0.00010 -0.00087
O15 0.00100 0.00105 -0.00251
O16 0.00047 0.00012 0.00163
O17 -0.00029 -0.00225 0.00076
O18 -0.00001 0.00085 -0.00078
O19 -0.00121 -0.00231 -0.00183
O20 0.00060 0.00158 0.00142
O21 0.00088 0.00027 0.00056
O22 0.00060 0.00135 -0.00215
O23 -0.00033 -0.00070 -0.00391
O24 -0.00054 0.00101 0.00159
O25 0.00112 -0.00430 0.00176
O26 -0.00088 -0.00510 -0.00348
O27 -0.00084 0.00076 -0.00210
O28 -0.01574 -0.01044 0.01343
O29 -0.00266 -0.00080 0.00198
O30 0.00220 -0.00044 -0.00281
O31 -0.00098 -0.00305 -0.00178
O32 0.05349 0.01509 0.09835
O33 -0.00130 -0.00445 -0.00153
O34 -0.00077 0.00003 -0.00206
O35 -0.00078 0.00137 -0.00269
O36 0.04270 0.00045 0.00152

O33 moved by 0.01500 -0.00003 0.00002
K1 0.00016 0.00081 -0.00004
K2 -0.00053 0.00029 0.00018
K3 -0.00659 -0.00115 -0.00055
K4 0.00337 0.00091 0.00029
Tl1 0.00098 -0.00159 -0.00050
Tl2 -0.00073 -0.00100 0.00225
Tl3 -0.00128 -0.00169 -0.00003
Tl4 0.00328 -0.00244 0.00213
Rb1 0.00061 -0.00028 0.00019
Rb2 0.00067 -0.00029 0.00010
Rb3 0.00217 -0.00041 -0.00042
Rb4 -0.00025 0.00036 -0.00054
P1 -0.00126 0.00316 0.00041
P2 -0.00088 -0.00084 -0.00010
P3 -0.00137 -0.00027 -0.00228
P4 0.00035 0.00206 0.00121
P5 -0.00337 0.00303 0.00139
P6 -0.00213 -0.00026 -0.00024
P7 0.00020 -0.00388 0.00406
P8 -0.00522 0.01312 -0.01255
P9 0.08751 0.03344 -0.03861
P10 0.00139 0.00025 0.00029
P11 0.00107 0.00266 -0.00009
P12 0.00960 0.00992 0.00123
O1 -0.00174 -0.00327 -0.00179
O2 -0.00026 0.00011 0.00161
O3 0.00384 -0.00119 0.00176
O4 0.00152 0.00043 -0.00083
O5 0.00024 0.00084 0.00053
O6 0.00212 0.00026 0.00055
O7 -0.00077 -0.00108 0.00016
O8 -0.00208 -0.00022 -0.00106
O9 0.00001 -0.00070 0.00137
O10 0.00000 0.00039 0.00095
O11 -0.00023 0.00118 -0.00120
O12 0.00061 -0.00138 -0.00217
O13 -0.00016 -0.00154 0.00088
O14 -0.00054 0.00086 -0.00012
O15 0.00109 0.00158 -0.00081
O16 0.00059 -0.00581 -0.00089
O17 -0.01053 0.02438 -0.01956
O18 0.00078 0.00070 0.00013
O19 -0.00082 -0.00092 0.00070
O20 0.00471 -0.00103 0.00174
O21 0.00132 -0.00118 0.00011
O22 0.00077 -0.00031 -0.00020
O23 0.00344 0.00140 -0.00598
O24 -0.00159 -0.00171 0.00520
O25 0.01912 -0.03450 0.04829
O26 -0.00146 -0.00345 -0.00106
O27 -0.00068 0.00001 -0.00049
O28 -0.01005 -0.00302 -0.02167
O29 0.00352 -0.00011 -0.00082
O30 -0.00011 -0.00019 0.00201
O31 0.00181 -0.00110 -0.00058
O32 -0.00520 -0.00071 0.00199
O33 -0.09364 -0.02343 0.03343
O34 -0.00122 0.00138 0.00219
O35 -0.00191 -0.00019 -0.00024
O36 -0.00020 -0.00238 -0.00194

O33 moved by -0.01500 0.00003 -0.00002
K1 0.00063 0.00014 0.00052
K2 0.00054 -0.00024 -0.00020
K3 0.00783 0.00065 -0.00060
K4 -0.00257 0.00035 -0.00021
Tl1 -0.00012 0.00175 0.00064
Tl2 0.00012 -0.00041 -0.00204
Tl3 0.00121 0.00008 0.00056
Tl4 -0.00388 0.00287 -0.00301
Rb1 0.00002 -0.00060 0.00079
Rb2 -0.00028 0.00059 0.00030
Rb3 -0.00242 0.00026 0.00040
Rb4 0.00034 0.00024 -0.00029
P1 0.00328 -0.00276 -0.00144
P2 -0.00088 -0.00126 0.00055
P3 0.00166 0.00170 0.00023
P4 0.00326 -0.00037 0.00192
P5 0.00071 -0.00207 -0.00094
P6 0.00025 -0.00131 -0.00115
P7 0.00201 0.00525 -0.00662
P8 0.00907 -0.01338 0.01485
P9 -0.08849 -0.03012 0.03634
P10 -0.00462 0.00107 -0.00141
P11 -0.00113 0.00065 0.00027
P12 -0.00671 -0.00784 -0.00118
O1 -0.00154 0.00189 0.00154
O2 -0.00021 -0.00039 0.00087
O3 0.00170 -0.00070 0.00137
O4 0.00056 0.00230 0.00068
O5 0.00074 0.00123 0.00069
O6 0.00192 0.00034 0.00060
O7 0.00001 0.00089 0.00026
O8 -0.00317 -0.00012 -0.00086
O9 -0.00160 0.00019 0.00207
O10 0.00075 0.00044 0.00066
O11 -0.00114 0.00048 -0.00233
O12 -0.00045 -0.00057 -0.00228
O13 -0.00315 0.00008 -0.00028
O14 -0.00142 0.00092 0.00302
O15 0.00326 -0.00074 0.00161
O16 -0.00021 0.00546 -0.00008
O17 0.01164 -0.02449 0.01950
O18 -0.00026 0.00041 0.00091
O19 -0.00141 -0.00319 -0.00156
O20 -0.00631 0.00141 -0.00296
O21 -0.00015 0.00115 0.00066
O22 -0.00044 0.00045 0.00053
O23 -0.00474 -0.00241 0.00356
O24 0.00064 0.00141 -0.00705
O25 -0.02130 0.03556 -0.04999
O26 -0.00067 -0.00295 -0.00068
O27 0.00022 0.00057 -0.00069
O28 0.01208 0.00514 0.02106
O29 -0.00247 0.00303 0.00067
O30 0.00413 0.00022 -0.00183
O31 -0.00298 -0.00438 0.00074
O32 0.00157 -0.00046 -0.00241
O33 0.09287 0.01913 -0.02855
O34 0.00033 0.00093 0.00193
O35 0.00117 0.00042 0.00020
O36 0.00018 0.00113 0.00013

O33 moved by 0.00074 0.01498 0.00001
K1 0.00034 -0.00010 0.00111
K2 0.00006 -0.00186 -0.00020
K3 -0.00162 0.00282 -0.00259
K4 0.00235 0.00315 -0.00012
Tl1 0.00014 -0.00692 -0.00226
Tl2 -0.00116 -0.00137 0.00616
Tl3 -0.00002 0.00164 -0.00003
Tl4 -0.00039 0.00122 0.00150
Rb1 0.00032 -0.00199 0.00068
Rb2 0.00011 0.00162 0.00076
Rb3 -0.00101 0.00515 0.00125
Rb4 0.00027 -0.00042 0.00056
P1 0.00877 -0.00563 -0.00200
P2 -0.00072 -0.00298 0.00336
P3 0.00019 0.00313 -0.00328
P4 0.00061 -0.00505 0.00155
P5 -0.00012 -0.00620 -0.00144
P6 -0.00065 0.00320 0.00115
P7 0.00176 0.00504 0.00245
P8 0.00757 -0.01019 0.01097
P9 0.03171 0.30457 -0.29301
P10 -0.00407 -0.00128 0.00155
P11 -0.00002 -0.00275 0.00138
P12 0.00325 0.00642 -0.01184
O1 -0.00669 0.00457 0.00770
O2 -0.00033 -0.00020 0.00113
O3 0.00292 -0.00201 0.00200
O4 -0.00021 0.00546 0.00254
O5 0.00074 0.00473 0.00115
O6 0.00196 0.00114 -0.00044
O7 0.00010 0.00225 -0.00001
O8 -0.00185 0.00212 -0.00109
O9 -0.00071 0.00266 0.00225
O10 0.00009 0.00167 -0.00113
O11 -0.00036 0.00053 0.00017
O12 0.00028 0.00068 -0.00234
O13 -0.00231 0.00153 -0.00045
O14 -0.00078 -0.00249 -0.00121
O15 0.00189 0.00020 -0.00106
O16 -0.00148 0.00364 0.00037
O17 0.01545 0.03047 -0.04281
O18 -0.00020 -0.00067 0.00056
O19 -0.00087 -0.00501 0.00021
O20 -0.00358 0.00048 -0.00256
O21 -0.00010 0.00231 0.00078
O22 0.00086 -0.00187 -0.00127
O23 0.00042 -0.00296 -0.00262
O24 -0.00038 0.00041 -0.00510
O25 -0.01683 0.00636 -0.02688
O26 -0.00093 -0.00139 -0.00081
O27 -0.00103 0.00216 -0.00233
O28 -0.00437 -0.01696 0.01210
O29 -0.00073 0.00147 0.00148
O30 0.00429 0.00068 -0.00324
O31 -0.00434 -0.00329 -0.00153
O32 -0.00178 -0.00126 0.00384
O33 -0.02593 -0.33133 0.34201
O34 0.00074 0.00116 0.00063
O35 -0.00055 0.00345 -0.00043
O36 -0.00106 -0.00192 0.00066

O33 moved by -0.00074 -0.01498 -0.00001
K1 0.00046 0.00105 -0.00063
K2 -0.00005 0.00192 0.00018
K3 0.00284 -0.00339 0.00145
K4 -0.00138 -0.00178 0.00022
Tl1 0.00072 0.00713 0.00244
Tl2 0.00056 -0.00005 -0.00605
Tl3 -0.00006 -0.00325 0.00057
Tl4 -0.00021 -0.00086 -0.00233
Rb1 0.00030 0.00111 0.00030
Rb2 0.00027 -0.00133 -0.00035
Rb3 0.00087 -0.00544 -0.00144
Rb4 -0.00018 0.00102 -0.00140
P1 -0.00664 0.00612 0.00100
P2 -0.00104 0.00088 -0.00294
P3 0.00008 -0.00175 0.00121
P4 0.00303 0.00676 0.00157
P5 -0.00254 0.00714 0.00189
P6 -0.00122 -0.00478 -0.00257
P7 0.00042 -0.00364 -0.00505
P8 -0.00369 0.00995 -0.00867
P9 -0.03473 -0.31178 0.31576
P10 0.00085 0.00260 -0.00267
P11 -0.00005 0.00606 -0.00120
P12 -0.00033 -0.00409 0.01180
O1 0.00327 -0.00582 -0.00779
O2 -0.00014 -0.00006 0.00137
O3 0.00261 0.00013 0.00113
O4 0.00226 -0.00275 -0.00269
O5 0.00023 -0.00266 0.00007
O6 0.00208 -0.00054 0.00160
O7 -0.00085 -0.00244 0.00043
O8 -0.00341 -0.00247 -0.00082
O9 -0.00089 -0.00320 0.00119
O10 0.00067 -0.00085 0.00276
O11 -0.00101 0.00115 -0.00371
O12 -0.00014 -0.00264 -0.00211
O13 -0.00102 -0.00299 0.00104
O14 -0.00118 0.00428 0.00413
O15 0.00248 0.00064 0.00186
O16 0.00186 -0.00392 -0.00133
O17 -0.01529 -0.03135 0.04405
O18 0.00072 0.00178 0.00048
O19 -0.00134 0.00093 -0.00104
O20 0.00196 -0.00010 0.00133
O21 0.00128 -0.00233 -0.00002
O22 -0.00054 0.00203 0.00161
O23 -0.00175 0.00191 0.00028
O24 -0.00056 -0.00070 0.00319
O25 0.01449 -0.00461 0.02465
O26 -0.00120 -0.00501 -0.00093
O27 0.00057 -0.00158 0.00115
O28 0.00629 0.01899 -0.01336
O29 0.00181 0.00137 -0.00165
O30 -0.00028 -0.00065 0.00343
O31 0.00317 -0.00221 0.00170
O32 -0.00185 0.00005 -0.00423
O33 0.02822 0.33750 -0.36227
O34 -0.00164 0.00114 0.00349
O35 -0.00020 -0.00324 0.00038
O36 0.00105 0.00063 -0.00246

O33 moved by 0.00147 0.00111 0.01489
K1 0.00037 0.00076 -0.00196
K2 -0.00004 0.00083 0.00090
K3 -0.00073 -0.00157 0.00433
K4 0.00101 0.00177 0.00494
Tl1 0.00062 0.00157 0.00349
Tl2 0.00046 0.00236 -0.00347
Tl3 0.00029 -0.00216 -0.00228
Tl4 -0.00042 0.00232 -0.00084
Rb1 0.00003 -0.00074 -0.00078
Rb2 -0.00016 -0.00035 -0.00393
Rb3 -0.00054 0.00077 0.00397
Rb4 0.00007 0.00024 -0.00320
P1 0.00683 -0.00249 0.00789
P2 -0.00123 -0.00162 -0.00534
P3 -0.00332 -0.00679 -0.00273
P4 0.00265 0.00103 0.00158
P5 -0.00331 0.00372 0.00776
P6 0.00021 -0.00317 -0.00824
P7 0.00043 -0.00126 -0.00716
P8 -0.00593 0.01465 -0.01493
P9 -0.02828 -0.29072 0.51713
P10 0.00074 0.00266 -0.00712
P11 -0.00066 0.00292 -0.00127
P12 -0.00174 -0.03494 -0.00585
O1 -0.00738 0.00638 -0.00506
O2 -0.00020 0.00246 0.00363
O3 0.00372 -0.00028 0.00379
O4 0.00029 0.00168 -0.00161
O5 0.00023 -0.00009 -0.00132
O6 0.00237 0.00032 0.00227
O7 -0.00029 0.00060 0.00101
O8 -0.00296 -0.00045 -0.00169
O9 -0.00118 -0.00018 -0.00374
O10 0.00004 0.00005 0.00425
O11 0.00000 0.00300 -0.00302
O12 0.00006 -0.00157 -0.00151
O13 -0.00162 -0.00117 -0.00092
O14 -0.00125 0.00381 0.00527
O15 0.00327 -0.00047 0.00376
O16 0.00176 -0.00775 -0.00280
O17 -0.00127 -0.00881 -0.00813
O18 -0.00003 0.00096 0.00363
O19 0.00169 0.00185 0.00281
O20 0.00416 -0.00115 0.00184
O21 0.00077 0.00046 -0.00366
O22 -0.00125 0.00071 0.00457
O23 -0.00343 -0.00113 0.00075
O24 -0.00014 -0.00234 0.00440
O25 0.02333 -0.03294 0.03175
O26 -0.00115 -0.00359 0.00036
O27 0.00050 -0.00087 0.00148
O28 -0.01143 0.00438 0.05219
O29 -0.00067 0.00194 -0.00326
O30 -0.00019 -0.00040 0.00516
O31 0.00391 -0.00319 0.00237
O32 0.00199 0.00554 0.00122
O33 0.02418 0.33679 -0.59220
O34 -0.00220 0.00169 0.00624
O35 -0.00126 -0.00231 -0.00081
O36 -0.00173 0.00628 0.00407

O33 moved by -0.00147 -0.00111 -0.01489
K1 0.00043 0.00020 0.00244
K2 0.00006 -0.00077 -0.00094
K3 0.00192 0.00101 -0.00548
K4 -0.00038 -0.00072 -0.00488
Tl1 0.00023 -0.00142 -0.00335
Tl2 -0.00107 -0.00371 0.00370
Tl3 -0.00034 0.00054 0.00283
Tl4 -0.00025 -0.00185 -0.00004
Rb1 0.00060 -0.00015 0.00177
Rb2 0.00053 0.00065 0.00431
Rb3 0.00043 -0.00118 -0.00419
Rb4 0.00002 0.00035 0.00236
P1 -0.00475 0.00299 -0.00887
P2 -0.00052 -0.00048 0.00577
P3 0.00361 0.00824 0.00063
P4 0.00096 0.00066 0.00157
P5 0.00065 -0.00274 -0.00727
P6 -0.00209 0.00157 0.00682
P7 0.00176 0.00264 0.00452
P8 0.00978 -0.01481 0.01707
P9 0.02239 0.26144 -0.48174
P10 -0.00397 -0.00135 0.00598
P11 0.00060 0.00040 0.00142
P12 0.00449 0.03636 0.00598
O1 0.00404 -0.00771 0.00467
O2 -0.00028 -0.00274 -0.00114
O3 0.00182 -0.00161 -0.00065
O4 0.00178 0.00102 0.00144
O5 0.00074 0.00214 0.00251
O6 0.00167 0.00028 -0.00111
O7 -0.00047 -0.00080 -0.00059
O8 -0.00230 0.00010 -0.00024
O9 -0.00043 -0.00034 0.00717
O10 0.00072 0.00078 -0.00263
O11 -0.00137 -0.00135 -0.00049
O12 0.00010 -0.00039 -0.00295
O13 -0.00170 -0.00029 0.00150
O14 -0.00072 -0.00201 -0.00234
O15 0.00110 0.00130 -0.00294
O16 -0.00139 0.00735 0.00182
O17 0.00233 0.00932 0.00747
O18 0.00055 0.00016 -0.00259
O19 -0.00395 -0.00597 -0.00369
O20 -0.00571 0.00152 -0.00304
O21 0.00041 -0.00049 0.00442
O22 0.00158 -0.00058 -0.00423
O23 0.00210 0.00009 -0.00307
O24 -0.00080 0.00202 -0.00629
O25 -0.02520 0.03365 -0.03365
O26 -0.00098 -0.00281 -0.00208
O27 -0.00096 0.00145 -0.00264
O28 0.01258 -0.00234 -0.05088
O29 0.00175 0.00091 0.00306
O30 0.00420 0.00043 -0.00496
O31 -0.00510 -0.00231 -0.00219
O32 -0.00554 -0.00663 -0.00168
O33 -0.01919 -0.30782 0.55871
O34 0.00130 0.00062 -0.00211
O35 0.00052 0.00253 0.00079
O36 0.00170 -0.00738 -0.00582

O34 moved by 0.01500 -0.00003 0.00002
K1 0.00106 0.00022 -0.00046
K2 -0.00002 0.00014 0.00005
K3 0.00031 -0.00040 0.00022
K4 0.00077 0.00035 0.00066
Tl1 0.00024 0.00044 0.00088
Tl2 -0.00114 -0.00040 -0.00013
Tl3 -0.00005 0.00053 0.00279
Tl4 -0.00199 -0.00079 0.00582
Rb1 0.00375 -0.00238 0.00203
Rb2 -0.00029 -0.00388 -0.00137
Rb3 0.00028 -0.00016 0.00011
Rb4 0.00147 0.00312 -0.00202
P1 -0.00085 -0.00075 0.00272
P2 -0.00421 0.00092 -0.00155
P3 -0.00266 -0.00019 -0.00146
P4 -0.00016 0.00049 0.00511
P5 -0.00028 0.00112 0.00153
P6 -0.00139 0.00608 -0.00204
P7 0.00660 -0.00077 -0.01100
P8 0.00541 0.00066 0.00164
P9 -0.00063 -0.00085 0.00367
P10 0.26601 -0.06525 -0.26972
P11 -0.00210 0.00679 0.00396
P12 0.00056 0.00051 -0.00022
O1 -0.00132 -0.00061 -0.00066
O2 0.00061 -0.00020 0.00134
O3 0.00425 -0.00239 0.00298
O4 0.00170 0.00108 -0.00167
O5 -0.00002 0.00066 0.00049
O6 0.00356 0.00091 0.00138
O7 -0.00064 -0.00192 -0.00021
O8 -0.00139 -0.00010 -0.00175
O9 -0.00001 -0.00025 -0.00030
O10 0.00114 -0.00063 0.00162
O11 -0.00017 0.00107 -0.00195
O12 0.00105 0.00063 -0.00467
O13 -0.00207 -0.00052 -0.00113
O14 0.00120 -0.00328 0.00856
O15 -0.01584 -0.00112 0.00577
O16 -0.00062 -0.00104 -0.00098
O17 0.00048 0.00021 -0.00062
O18 -0.00087 -0.00089 0.00125
O19 -0.00005 -0.00065 -0.00046
O20 -0.00253 -0.00246 -0.00150
O21 0.00041 -0.00004 -0.00017
O22 0.00112 -0.00086 0.00082
O23 -0.00171 -0.00013 -0.00030
O24 -0.00132 -0.00014 -0.00049
O25 -0.00235 0.00111 -0.00211
O26 -0.01120 -0.00587 -0.00526
O27 -0.00014 -0.00154 0.00000
O28 0.00131 0.00098 -0.00099
O29 0.00175 0.00258 -0.00296
O30 0.04032 -0.00775 -0.04736
O31 -0.00031 -0.00262 0.00284
O32 -0.00225 0.00008 0.00011
O33 -0.00019 0.00067 -0.00152
O34 -0.28585 0.08079 0.31050
O35 -0.00051 -0.00073 -0.00143
O36 0.00180 -0.00058 -0.00039

O34 moved by -0.01500 0.00003 -0.00002
K1 -0.00025 0.00075 0.00092
K2 0.00005 -0.00008 -0.00007
K3 0.00092 -0.00014 -0.00134
K4 -0.00014 0.00066 -0.00055
Tl1 0.00061 -0.00024 -0.00069
Tl2 0.00053 -0.00099 0.00030
Tl3 -0.00003 -0.00208 -0.00221
Tl4 0.00137 0.00119 -0.00671
Rb1 -0.00315 0.00158 -0.00115
Rb2 0.00061 0.00417 0.00175
Rb3 -0.00053 0.00002 -0.00007
Rb4 -0.00075 -0.00231 0.00121
P1 0.00293 0.00119 -0.00368
P2 0.00241 -0.00302 0.00191
P3 0.00293 0.00159 -0.00061
P4 0.00377 0.00119 -0.00194
P5 -0.00237 -0.00014 -0.00103
P6 -0.00041 -0.00764 0.00058
P7 -0.00395 0.00207 0.00837
P8 -0.00158 -0.00080 0.00054
P9 -0.00139 0.00071 -0.00096
P10 -0.27267 0.07046 0.28410
P11 0.00188 -0.00333 -0.00358
P12 0.00226 0.00132 0.00024
O1 -0.00200 -0.00074 0.00034
O2 -0.00108 -0.00007 0.00116
O3 0.00128 0.00050 0.00016
O4 0.00037 0.00163 0.00149
O5 0.00099 0.00139 0.00071
O6 0.00050 -0.00029 -0.00020
O7 -0.00012 0.00166 0.00059
O8 -0.00386 -0.00025 -0.00019
O9 -0.00159 -0.00026 0.00371
O10 -0.00036 0.00146 0.00003
O11 -0.00120 0.00060 -0.00159
O12 -0.00090 -0.00256 0.00020
O13 -0.00125 -0.00094 0.00171
O14 -0.00314 0.00500 -0.00546
O15 0.02019 0.00201 -0.00555
O16 0.00099 0.00068 0.00000
O17 0.00045 -0.00005 0.00058
O18 0.00136 0.00203 -0.00018
O19 -0.00217 -0.00344 -0.00037
O20 0.00091 0.00281 0.00028
O21 0.00077 0.00000 0.00092
O22 -0.00082 0.00101 -0.00044
O23 0.00028 -0.00087 -0.00207
O24 0.00039 -0.00017 -0.00139
O25 -0.00006 0.00031 -0.00019
O26 0.00939 -0.00095 0.00302
O27 -0.00023 0.00208 -0.00115
O28 0.00055 0.00112 0.00041
O29 -0.00068 0.00030 0.00276
O30 -0.03780 0.00792 0.04909
O31 -0.00091 -0.00290 -0.00263
O32 -0.00134 -0.00122 -0.00055
O33 0.00135 -0.00178 0.00203
O34 0.28874 -0.08247 -0.32245
O35 -0.00020 0.00093 0.00131
O36 -0.00181 -0.00062 -0.00140

O34 moved by 0.00074 0.01498 0.00001
K1 -0.00019 -0.00324 0.00097
K2 -0.00064 -0.00005 -0.00088
K3 0.00076 -0.00087 -0.00086
K4 -0.00007 0.00157 -0.00038
Tl1 0.00095 -0.00059 -0.00054
Tl2 0.00013 -0.00280 0.00028
Tl3 -0.00041 0.00163 -0.00001
Tl4 -0.00007 0.00154 -0.00048
Rb1 -0.00100 0.00377 -0.00094
Rb2 -0.00290 -0.00211 0.00010
Rb3 -0.00037 -0.00147 0.00045
Rb4 0.00128 0.00395 -0.00027
P1 0.00188 0.00476 -0.00046
P2 0.00124 -0.00651 0.00134
P3 0.00248 -0.00303 -0.00081
P4 0.00064 0.00333 0.00583
P5 -0.00102 -0.00122 0.00000
P6 0.00463 -0.00629 0.00225
P7 0.00961 0.00605 0.00399
P8 -0.00051 -0.00320 0.00023
P9 -0.00136 -0.00139 0.00020
P10 -0.05355 0.10731 0.09141
P11 0.01115 -0.01014 -0.01903
P12 0.00073 0.00179 -0.00201
O1 -0.00119 -0.00170 0.00064
O2 -0.00074 0.00339 0.00226
O3 0.00033 0.00119 -0.00059
O4 0.00108 -0.00139 -0.00128
O5 0.00085 0.00146 0.00024
O6 0.00158 0.00154 0.00045
O7 -0.00003 0.00607 0.00376
O8 -0.00269 -0.00015 -0.00173
O9 -0.00109 -0.00190 0.00240
O10 -0.00108 0.00254 0.00019
O11 -0.00115 0.00227 -0.00215
O12 0.00216 -0.00001 -0.00541
O13 -0.00210 -0.00045 -0.00085
O14 -0.00429 0.00210 -0.00310
O15 -0.00024 -0.00940 -0.02337
O16 0.00067 0.00208 0.00027
O17 0.00071 0.00104 0.00015
O18 -0.00170 0.00502 -0.00131
O19 -0.00124 -0.00107 -0.00114
O20 0.00058 0.00326 0.00008
O21 0.00060 0.00078 0.00052
O22 -0.00058 0.00142 -0.00006
O23 -0.00192 -0.00039 -0.00266
O24 -0.00002 0.00129 -0.00066
O25 -0.00081 0.00124 -0.00085
O26 -0.02192 0.03296 0.05593
O27 -0.00591 0.00351 -0.00073
O28 0.00068 0.00162 0.00037
O29 -0.00078 -0.00118 0.00255
O30 0.00553 -0.02057 -0.00119
O31 -0.00180 -0.00651 0.00064
O32 -0.00087 -0.00163 0.00092
O33 0.00076 -0.00048 0.00067
O34 0.06633 -0.11725 -0.11256
O35 -0.00242 -0.00139 0.00778
O36 -0.00068 -0.00210 -0.00057

O34 moved by -0.00074 -0.01498 -0.00001
K1 0.00099 0.00418 -0.00050
K2 0.00064 0.00013 0.00086
K3 0.00047 0.00032 -0.00025
K4 0.00069 -0.00054 0.00050
Tl1 -0.00009 0.00079 0.00071
Tl2 -0.00074 0.00142 -0.00011
Tl3 0.00037 -0.00326 0.00048
Tl4 -0.00056 -0.00117 -0.00026
Rb1 0.00153 -0.00457 0.00175
Rb2 0.00326 0.00233 0.00027
Rb3 0.00012 0.00131 -0.00043
Rb4 -0.00115 -0.00334 -0.00062
P1 0.00021 -0.00431 -0.00046
P2 -0.00299 0.00443 -0.00094
P3 -0.00222 0.00439 -0.00127
P4 0.00298 -0.00162 -0.00268
P5 -0.00164 0.00220 0.00050
P6 -0.00659 0.00464 -0.00376
P7 -0.00710 -0.00478 -0.00657
P8 0.00433 0.00304 0.00197
P9 -0.00067 0.00123 0.00254
P10 0.05186 -0.10876 -0.09524
P11 -0.01116 0.01350 0.01923
P12 0.00214 0.00004 0.00203
O1 -0.00215 0.00036 -0.00097
O2 0.00027 -0.00365 0.00024
O3 0.00523 -0.00306 0.00375
O4 0.00099 0.00409 0.00110
O5 0.00012 0.00058 0.00095
O6 0.00246 -0.00096 0.00072
O7 -0.00073 -0.00622 -0.00332
O8 -0.00257 -0.00020 -0.00020
O9 -0.00051 0.00137 0.00099
O10 0.00182 -0.00172 0.00145
O11 -0.00021 -0.00059 -0.00139
O12 -0.00198 -0.00194 0.00094
O13 -0.00122 -0.00102 0.00143
O14 0.00235 -0.00023 0.00616
O15 0.00460 0.01038 0.02402
O16 -0.00029 -0.00244 -0.00126
O17 0.00021 -0.00086 -0.00020
O18 0.00226 -0.00396 0.00243
O19 -0.00097 -0.00299 0.00032
O20 -0.00219 -0.00290 -0.00131
O21 0.00057 -0.00081 0.00023
O22 0.00090 -0.00125 0.00043
O23 0.00052 -0.00060 0.00028
O24 -0.00091 -0.00160 -0.00123
O25 -0.00161 0.00018 -0.00147
O26 0.01954 -0.03857 -0.05644
O27 0.00541 -0.00295 -0.00042
O28 0.00117 0.00049 -0.00096
O29 0.00185 0.00406 -0.00277
O30 -0.00136 0.02051 0.00111
O31 0.00061 0.00100 -0.00048
O32 -0.00275 0.00048 -0.00137
O33 0.00039 -0.00059 -0.00019
O34 -0.06882 0.12154 0.11864
O35 0.00165 0.00155 -0.00775
O36 0.00067 0.00092 -0.00120

O34 moved by 0.00147 0.00111 0.01489
K1 0.00015 -0.00005 0.00317
K2 -0.00069 -0.00101 -0.00165
K3 0.00049 0.00005 -0.00306
K4 -0.00003 0.00019 -0.00415
Tl1 0.00068 -0.00034 -0.00309
Tl2 0.00027 -0.00102 0.00114
Tl3 0.00192 -0.00332 -0.00129
Tl4 0.00161 0.00066 -0.00475
Rb1 0.00151 -0.00150 0.00482
Rb2 -0.00091 -0.00052 0.00428
Rb3 0.00008 0.00129 -0.00120
Rb4 0.00190 0.00073 0.00492
P1 0.00194 0.00268 -0.00740
P2 0.00074 -0.00473 0.00771
P3 0.00059 0.00227 -0.00103
P4 0.00363 0.00236 -0.00208
P5 -0.00145 0.00101 -0.00483
P6 -0.00142 0.00627 0.00907
P7 -0.03361 0.00998 -0.00828
P8 -0.00279 -0.00054 -0.00027
P9 -0.00155 -0.00063 -0.00556
P10 -0.27044 0.11407 0.52938
P11 0.00944 -0.01101 -0.01812
P12 -0.00405 -0.00124 -0.00477
O1 0.00009 -0.00164 0.00265
O2 -0.00035 0.00028 0.00001
O3 0.00272 -0.00190 0.00000
O4 0.00021 0.00121 0.00246
O5 0.00064 0.00083 0.00317
O6 0.00152 0.00079 -0.00149
O7 0.00028 0.00566 0.00315
O8 -0.00263 -0.00105 0.00070
O9 -0.00132 -0.00147 0.00600
O10 0.00068 0.00073 -0.00370
O11 -0.00077 0.00047 -0.00074
O12 -0.00233 -0.00310 -0.00108
O13 -0.00074 -0.00144 0.00267
O14 0.00376 -0.00759 -0.00390
O15 0.00293 -0.00967 0.05387
O16 0.00065 0.00049 0.00158
O17 0.00078 0.00057 0.00161
O18 -0.00002 -0.00066 -0.00297
O19 -0.00135 -0.00344 -0.00086
O20 0.00161 0.00430 0.00107
O21 0.00064 -0.00088 0.00308
O22 0.00108 -0.00024 -0.00562
O23 0.00486 -0.00486 0.00388
O24 0.00042 0.00047 -0.00135
O25 0.00053 0.00022 0.00107
O26 -0.01997 0.03200 0.03221
O27 -0.00617 0.00471 -0.00239
O28 0.00100 0.00369 0.00273
O29 -0.00039 -0.00027 0.00509
O30 -0.00884 0.00247 -0.00586
O31 0.00584 -0.00123 0.00138
O32 0.00141 0.00083 0.00361
O33 0.00063 -0.00185 0.00438
O34 0.30695 -0.13536 -0.60465
O35 -0.00224 0.00201 0.00596
O36 -0.00009 -0.00071 -0.00068

O34 moved by -0.00147 -0.00111 -0.01489
K1 0.00064 0.00102 -0.00270
K2 0.00070 0.00108 0.00164
K3 0.00074 -0.00060 0.00194
K4 0.00066 0.00082 0.00423
Tl1 0.00018 0.00053 0.00326
Tl2 -0.00088 -0.00037 -0.00099
Tl3 -0.00195 0.00167 0.00178
Tl4 -0.00219 -0.00029 0.00401
Rb1 -0.00106 0.00088 -0.00411
Rb2 0.00125 0.00075 -0.00392
Rb3 -0.00032 -0.00141 0.00123
Rb4 -0.00182 -0.00012 -0.00581
P1 0.00014 -0.00224 0.00645
P2 -0.00249 0.00264 -0.00728
P3 -0.00033 -0.00089 -0.00101
P4 -0.00001 -0.00067 0.00519
P5 -0.00122 -0.00003 0.00532
P6 -0.00041 -0.00790 -0.01050
P7 0.03535 -0.00856 0.00575
P8 0.00663 0.00040 0.00244
P9 -0.00047 0.00049 0.00827
P10 0.23902 -0.10234 -0.49493
P11 -0.00948 0.01439 0.01825
P12 0.00694 0.00306 0.00476
O1 -0.00343 0.00029 -0.00297
O2 -0.00013 -0.00054 0.00248
O3 0.00281 0.00003 0.00312
O4 0.00186 0.00151 -0.00263
O5 0.00033 0.00122 -0.00196
O6 0.00251 -0.00020 0.00265
O7 -0.00102 -0.00582 -0.00271
O8 -0.00263 0.00070 -0.00262
O9 -0.00028 0.00095 -0.00260
O10 0.00008 0.00008 0.00533
O11 -0.00059 0.00121 -0.00281
O12 0.00249 0.00115 -0.00335
O13 -0.00257 -0.00003 -0.00208
O14 -0.00569 0.00938 0.00675
O15 0.00116 0.00997 -0.05112
O16 -0.00027 -0.00084 -0.00256
O17 0.00015 -0.00041 -0.00165
O18 0.00052 0.00181 0.00401
O19 -0.00087 -0.00063 0.00002
O20 -0.00322 -0.00396 -0.00228
O21 0.00054 0.00084 -0.00233
O22 -0.00076 0.00040 0.00599
O23 -0.00612 0.00379 -0.00620
O24 -0.00136 -0.00077 -0.00051
O25 -0.00295 0.00119 -0.00337
O26 0.01745 -0.03763 -0.03356
O27 0.00567 -0.00414 0.00123
O28 0.00085 -0.00157 -0.00330
O29 0.00146 0.00316 -0.00530
O30 0.01315 -0.00246 0.00544
O31 -0.00692 -0.00424 -0.00123
O32 -0.00505 -0.00199 -0.00407
O33 0.00051 0.00077 -0.00388
O34 -0.27883 0.12677 0.57191
O35 0.00149 -0.00180 -0.00601
O36 0.00007 -0.00047 -0.00106

O35 moved by 0.01500 -0.00003 0.00002
K1 -0.00006 0.00008 0.00185
K2 -0.00744 -0.00171 0.00013
K3 -0.00015 -0.00047 -0.00031
K4 0.00357 -0.00149 0.00278
Tl1 0.00304 -0.00049 0.00013
Tl2 -0.00056 -0.00030 0.00001
Tl3 -0.00030 -0.00054 0.00063
Tl4 0.00239 -0.00026 -0.00156
Rb1 0.00079 -0.00079 0.00062
Rb2 0.00058 0.00036 0.00002
Rb3 0.00057 -0.00156 -0.00072
Rb4 -0.00088 -0.00008 -0.00026
P1 0.00045 -0.00096 0.00186
P2 -0.00540 0.00950 -0.01294
P3 -0.00288 0.00060 0.00005
P4 0.00003 0.00105 0.00157
P5 -0.00289 -0.00173 -0.00187
P6 -0.00275 0.00062 -0.00079
P7 -0.00212 0.00743 -0.00075
P8 0.00196 -0.00061 0.00111
P9 0.00031 0.00079 0.00196
P10 0.00614 0.01031 0.00243
P11 0.08630 0.01332 -0.00357
P12 0.00281 0.00133 0.00057
O1 -0.00213 -0.00040 -0.00063
O2 -0.00016 -0.00419 0.00161
O3 0.00463 -0.00147 0.00215
O4 0.00139 0.00129 -0.00074
O5 0.00065 0.00317 0.00292
O6 0.00701 -0.00086 0.00268
O7 -0.01244 0.02471 -0.01946
O8 -0.00159 0.00021 -0.00192
O9 0.00116 0.00012 -0.00001
O10 -0.00130 -0.00048 0.00594
O11 0.00015 0.00094 -0.00217
O12 0.00073 -0.00104 -0.00255
O13 -0.00028 -0.00082 0.00070
O14 -0.00025 -0.00096 0.00041
O15 0.00223 -0.00278 -0.00138
O16 0.00000 0.00076 0.00027
O17 -0.00007 -0.00163 -0.00040
O18 0.00090 0.00064 0.00024
O19 -0.00077 0.00079 0.00050
O20 -0.00066 0.00017 -0.00066
O21 0.00095 0.00077 0.00136
O22 0.00078 -0.00043 -0.00008
O23 0.00080 -0.00202 -0.00051
O24 -0.00071 -0.00009 -0.00096
O25 -0.00190 0.00088 -0.00151
O26 -0.01253 -0.00884 -0.02232
O27 0.01841 -0.03237 0.04527
O28 0.00069 0.00029 -0.00081
O29 0.00156 0.00171 -0.00079
O30 -0.00176 -0.00096 0.00122
O31 0.00492 -0.00731 -0.00122
O32 -0.00260 -0.00084 0.00030
O33 -0.00096 -0.00066 -0.00047
O34 -0.00061 -0.00083 0.00037
O35 -0.08953 -0.00122 0.00077
O36 -0.00020 -0.00065 -0.00108

O35 moved by -0.01500 0.00003 -0.00002
K1 0.00086 0.00089 -0.00141
K2 0.00744 0.00173 -0.00013
K3 0.00138 -0.00006 -0.00083
K4 -0.00291 0.00240 -0.00254
Tl1 -0.00217 0.00066 0.00003
Tl2 -0.00004 -0.00108 0.00014
Tl3 0.00024 -0.00108 -0.00011
Tl4 -0.00313 0.00053 0.00077
Rb1 -0.00017 -0.00009 0.00033
Rb2 -0.00020 -0.00006 0.00036
Rb3 -0.00081 0.00145 0.00077
Rb4 0.00098 0.00067 -0.00059
P1 0.00163 0.00142 -0.00289
P2 0.00361 -0.01150 0.01324
P3 0.00316 0.00084 -0.00208
P4 0.00359 0.00063 0.00153
P5 0.00021 0.00267 0.00233
P6 0.00090 -0.00219 -0.00063
P7 0.00440 -0.00602 -0.00179
P8 0.00184 0.00045 0.00104
P9 -0.00233 -0.00091 0.00071
P10 -0.00943 -0.00929 -0.00363
P11 -0.08670 -0.01351 0.00869
P12 0.00004 0.00050 -0.00059
O1 -0.00119 -0.00096 0.00034
O2 -0.00031 0.00392 0.00087
O3 0.00089 -0.00042 0.00098
O4 0.00068 0.00143 0.00061
O5 0.00033 -0.00109 -0.00168
O6 -0.00298 0.00145 -0.00151
O7 0.01151 -0.02466 0.01993
O8 -0.00366 -0.00056 0.00000
O9 -0.00279 -0.00066 0.00347
O10 0.00208 0.00130 -0.00434
O11 -0.00151 0.00072 -0.00138
O12 -0.00058 -0.00091 -0.00188
O13 -0.00303 -0.00065 -0.00010
O14 -0.00173 0.00274 0.00250
O15 0.00208 0.00365 0.00213
O16 0.00038 -0.00110 -0.00123
O17 0.00100 0.00180 0.00037
O18 -0.00039 0.00047 0.00081
O19 -0.00146 -0.00492 -0.00135
O20 -0.00094 0.00021 -0.00054
O21 0.00023 -0.00079 -0.00061
O22 -0.00046 0.00058 0.00044
O23 -0.00217 0.00099 -0.00187
O24 -0.00022 -0.00022 -0.00090
O25 -0.00050 0.00053 -0.00077
O26 0.01024 0.00246 0.02072
O27 -0.01917 0.03336 -0.04709
O28 0.00116 0.00183 0.00025
O29 -0.00049 0.00116 0.00063
O30 0.00581 0.00103 -0.00102
O31 -0.00603 0.00176 0.00134
O32 -0.00100 -0.00031 -0.00072
O33 0.00212 -0.00045 0.00100
O34 -0.00029 0.00320 0.00379
O35 0.08986 0.00463 -0.00527
O36 0.00018 -0.00055 -0.00068

O35 moved by 0.00074 0.01498 0.00001
K1 -0.00029 0.00015 0.00369
K2 -0.00247 0.00338 -0.00191
K3 0.00049 -0.00258 0.00022
K4 -0.00239 0.00487 -0.00258
Tl1 -0.00024 0.00578 0.00092
Tl2 -0.00004 -0.00181 0.00085
Tl3 0.00010 -0.00161 0.00081
Tl4 -0.00182 -0.00106 -0.00219
Rb1 0.00009 0.00080 0.00058
Rb2 0.00027 -0.00134 -0.00013
Rb3 -0.00009 -0.00548 -0.00152
Rb4 0.00016 0.00205 -0.00112
P1 0.00067 0.00382 0.00322
P2 0.00372 -0.01126 0.01070
P3 0.00029 -0.00935 -0.00286
P4 0.00392 0.00438 0.00214
P5 -0.00115 0.00144 -0.00163
P6 -0.00251 -0.00804 -0.00154
P7 0.00635 -0.00679 -0.00589
P8 0.00174 -0.00235 0.00266
P9 -0.00160 -0.00545 0.00489
P10 -0.00109 0.00811 -0.01216
P11 0.02372 0.31135 -0.30507
P12 0.00090 -0.00011 0.00189
O1 -0.00160 -0.00092 -0.00147
O2 -0.00195 0.00535 0.00279
O3 0.00259 0.00207 0.00093
O4 0.00111 -0.00155 -0.00219
O5 0.00103 -0.00065 0.00109
O6 -0.00029 0.00131 -0.00159
O7 0.01142 0.02853 -0.04237
O8 -0.00425 -0.00152 0.00096
O9 -0.00047 -0.00320 -0.00007
O10 0.00055 0.00096 -0.00355
O11 -0.00103 0.00388 -0.00191
O12 -0.00028 -0.00199 -0.00258
O13 -0.00225 -0.00156 0.00097
O14 -0.00184 0.00598 0.00497
O15 -0.00044 0.00484 0.00980
O16 0.00012 0.00058 0.00001
O17 0.00138 0.00369 -0.00065
O18 0.00137 0.00358 0.00037
O19 -0.00041 0.00567 0.00125
O20 -0.00082 0.00107 -0.00106
O21 0.00095 0.00024 0.00198
O22 0.00011 0.00176 0.00040
O23 -0.00015 0.00223 -0.00042
O24 -0.00034 0.00077 -0.00186
O25 -0.00212 0.00246 -0.00282
O26 -0.00561 -0.02254 0.01032
O27 -0.01638 0.00530 -0.02548
O28 0.00115 0.00250 -0.00083
O29 -0.00015 0.00046 -0.00197
O30 0.00163 -0.00184 0.00313
O31 -0.00038 -0.00316 0.00306
O32 -0.00139 -0.00042 -0.00151
O33 0.00021 0.00281 -0.00243
O34 -0.00130 -0.00032 0.00410
O35 -0.00927 -0.33468 0.35614
O36 0.00041 -0.00060 -0.00150

O35 moved by -0.00074 -0.01498 -0.00001
K1 0.00109 0.00083 -0.00321
K2 0.00250 -0.00328 0.00188
K3 0.00074 0.00204 -0.00136
K4 0.00317 -0.00396 0.00292
Tl1 0.00100 -0.00546 -0.00059
Tl2 -0.00057 0.00043 -0.00069
Tl3 -0.00017 -0.00002 -0.00029
Tl4 0.00111 0.00133 0.00141
Rb1 0.00053 -0.00169 0.00037
Rb2 0.00011 0.00163 0.00051
Rb3 -0.00015 0.00534 0.00153
Rb4 -0.00006 -0.00146 0.00027
P1 0.00143 -0.00341 -0.00422
P2 -0.00553 0.00925 -0.01041
P3 -0.00002 0.01080 0.00082
P4 -0.00029 -0.00269 0.00097
P5 -0.00150 -0.00043 0.00211
P6 0.00063 0.00646 0.00012
P7 -0.00418 0.00810 0.00333
P8 0.00206 0.00221 -0.00049
P9 -0.00042 0.00533 -0.00223
P10 -0.00222 -0.00729 0.01103
P11 -0.02360 -0.30078 0.28550
P12 0.00194 0.00194 -0.00191
O1 -0.00174 -0.00043 0.00117
O2 0.00148 -0.00569 -0.00031
O3 0.00296 -0.00396 0.00220
O4 0.00096 0.00427 0.00204
O5 -0.00007 0.00269 0.00011
O6 0.00436 -0.00073 0.00277
O7 -0.01149 -0.02770 0.04151
O8 -0.00100 0.00116 -0.00288
O9 -0.00115 0.00270 0.00349
O10 0.00022 -0.00016 0.00521
O11 -0.00034 -0.00224 -0.00163
O12 0.00043 0.00003 -0.00186
O13 -0.00107 0.00009 -0.00038
O14 -0.00011 -0.00418 -0.00205
O15 0.00488 -0.00412 -0.00923
O16 0.00026 -0.00093 -0.00098
O17 -0.00046 -0.00354 0.00063
O18 -0.00085 -0.00246 0.00068
O19 -0.00181 -0.00980 -0.00211
O20 -0.00077 -0.00070 -0.00015
O21 0.00023 -0.00029 -0.00122
O22 0.00022 -0.00162 -0.00006
O23 -0.00121 -0.00324 -0.00195
O24 -0.00060 -0.00108 -0.00002
O25 -0.00028 -0.00105 0.00054
O26 0.00344 0.01622 -0.01138
O27 0.01584 -0.00506 0.02428
O28 0.00070 -0.00038 0.00026
O29 0.00121 0.00243 0.00180
O30 0.00242 0.00194 -0.00295
O31 -0.00080 -0.00226 -0.00292
O32 -0.00220 -0.00072 0.00109
O33 0.00094 -0.00391 0.00296
O34 0.00039 0.00272 0.00005
O35 0.00785 0.32736 -0.33586
O36 -0.00043 -0.00059 -0.00026

O35 moved by 0.00147 0.00111 0.01489
K1 0.00128 0.00273 -0.00273
K2 -0.00111 -0.00107 0.00513
K3 0.00094 -0.00066 0.00012
K4 0.00413 -0.00229 0.00646
Tl1 0.00367 -0.00429 -0.00108
Tl2 -0.00065 -0.00070 -0.00353
Tl3 0.00020 -0.00112 -0.00269
Tl4 0.00287 0.00343 0.00646
Rb1 -0.00017 -0.00053 -0.00364
Rb2 -0.00015 -0.00023 -0.00091
Rb3 -0.00023 0.00066 0.00258
Rb4 0.00056 -0.00082 -0.00235
P1 0.00202 0.00248 -0.00425
P2 -0.00743 0.01329 -0.01716
P3 -0.00182 0.00411 0.00722
P4 0.00414 0.00104 -0.00521
P5 -0.00425 -0.00702 -0.00112
P6 0.00051 -0.00074 -0.00143
P7 0.00750 -0.00090 0.00640
P8 0.00103 -0.00207 -0.00337
P9 -0.00287 -0.00175 0.00038
P10 -0.00777 -0.03713 -0.00814
P11 -0.00831 -0.25339 0.46706
P12 0.00164 0.00206 -0.00546
O1 -0.00157 -0.00197 0.00249
O2 0.00141 -0.00818 -0.00121
O3 0.00234 -0.00131 0.00026
O4 0.00064 0.00186 0.00205
O5 0.00333 0.00503 0.00434
O6 0.00631 -0.00167 0.00348
O7 -0.00199 -0.01068 -0.00607
O8 -0.00415 -0.00067 0.00374
O9 -0.00241 -0.00249 0.00282
O10 0.00125 -0.00217 0.00690
O11 -0.00096 0.00168 -0.00721
O12 -0.00166 -0.00066 0.00182
O13 -0.00164 -0.00060 0.00311
O14 -0.00202 0.00136 0.00058
O15 -0.00311 0.00785 -0.00412
O16 0.00039 0.00318 0.00214
O17 0.00120 0.00432 0.00204
O18 -0.00049 0.00028 0.00072
O19 -0.00115 -0.00397 -0.00254
O20 -0.00002 0.00102 0.00071
O21 0.00134 0.00195 -0.00093
O22 -0.00008 -0.00007 0.00147
O23 -0.00123 -0.00005 -0.00497
O24 -0.00088 0.00000 0.00160
O25 -0.00011 0.00077 0.00018
O26 -0.00993 0.00215 0.05328
O27 0.02348 -0.03017 0.03049
O28 0.00095 0.00200 0.00133
O29 0.00091 -0.00013 0.00145
O30 0.00721 0.00639 -0.00003
O31 -0.00289 -0.00197 -0.00342
O32 -0.00180 -0.00084 0.00242
O33 0.00018 -0.00069 -0.00078
O34 -0.00187 0.00858 0.00757
O35 -0.00595 0.30513 -0.54657
O36 -0.00073 -0.00036 0.00210

O35 moved by -0.00147 -0.00111 -0.01489
K1 -0.00048 -0.00180 0.00317
K2 0.00119 0.00115 -0.00513
K3 0.00029 0.00011 -0.00124
K4 -0.00322 0.00294 -0.00599
Tl1 -0.00283 0.00453 0.00132
Tl2 0.00004 -0.00070 0.00369
Tl3 -0.00027 -0.00049 0.00322
Tl4 -0.00349 -0.00310 -0.00723
Rb1 0.00080 -0.00036 0.00462
Rb2 0.00052 0.00053 0.00129
Rb3 -0.00001 -0.00077 -0.00253
Rb4 -0.00048 0.00143 0.00149
P1 0.00008 -0.00202 0.00330
P2 0.00564 -0.01539 0.01760
P3 0.00208 -0.00275 -0.00929
P4 -0.00052 0.00067 0.00832
P5 0.00157 0.00795 0.00164
P6 -0.00237 -0.00085 -0.00003
P7 -0.00532 0.00218 -0.00905
P8 0.00278 0.00190 0.00554
P9 0.00083 0.00158 0.00234
P10 0.00464 0.03891 0.00688
P11 0.01020 0.28532 -0.49881
P12 0.00120 -0.00022 0.00546
O1 -0.00177 0.00061 -0.00280
O2 -0.00186 0.00797 0.00371
O3 0.00319 -0.00057 0.00288
O4 0.00143 0.00084 -0.00222
O5 -0.00232 -0.00295 -0.00309
O6 -0.00231 0.00228 -0.00232
O7 0.00115 0.01021 0.00709
O8 -0.00110 0.00031 -0.00566
O9 0.00078 0.00195 0.00059
O10 -0.00050 0.00301 -0.00525
O11 -0.00041 0.00001 0.00365
O12 0.00182 -0.00129 -0.00626
O13 -0.00168 -0.00086 -0.00252
O14 0.00006 0.00046 0.00238
O15 0.00750 -0.00706 0.00504
O16 -0.00001 -0.00351 -0.00311
O17 -0.00026 -0.00412 -0.00207
O18 0.00100 0.00083 0.00035
O19 -0.00107 -0.00007 0.00172
O20 -0.00158 -0.00064 -0.00193
O21 -0.00016 -0.00197 0.00165
O22 0.00039 0.00023 -0.00110
O23 -0.00010 -0.00097 0.00261
O24 -0.00005 -0.00030 -0.00347
O25 -0.00230 0.00066 -0.00248
O26 0.00842 -0.00850 -0.05701
O27 -0.02442 0.03137 -0.03197
O28 0.00090 0.00012 -0.00191
O29 0.00016 0.00299 -0.00164
O30 -0.00325 -0.00642 0.00027
O31 0.00172 -0.00349 0.00363
O32 -0.00180 -0.00031 -0.00284
O33 0.00096 -0.00039 0.00126
O34 0.00098 -0.00637 -0.00348
O35 0.00293 -0.33398 0.57958
O36 0.00071 -0.00084 -0.00387

O36 moved by 0.01500 -0.00003 0.00002
K1 -0.00001 0.00032 0.00030
K2 -0.00010 0.00001 0.00032
K3 0.00073 -0.00019 -0.00069
K4 -0.00062 -0.00004 0.00314
Tl1 0.00094 0.00008 0.00015
Tl2 0.00057 -0.00075 -0.00062
Tl3 -0.00787 -0.00043 -0.00371
Tl4 0.00021 -0.00006 0.00011
Rb1 -0.00085 -0.00480 -0.00100
Rb2 0.00259 -0.00123 0.00144
Rb3 -0.00028 0.00011 0.00043
Rb4 0.00237 -0.00248 -0.00350
P1 0.00565 -0.00135 -0.00916
P2 0.00065 -0.00078 0.00033
P3 0.00130 0.00089 -0.00027
P4 0.00218 0.00754 0.00077
P5 -0.00362 -0.00062 -0.00059
P6 -0.00152 -0.00106 0.00254
P7 0.00003 0.00080 0.00087
P8 -0.00316 0.00041 -0.00196
P9 -0.00419 0.00654 0.00543
P10 -0.00336 0.00049 -0.00079
P11 0.00000 0.00128 0.00102
P12 0.26649 -0.06576 -0.27552
O1 -0.01909 -0.00205 0.00694
O2 -0.00070 -0.00038 0.00116
O3 0.00211 -0.00056 0.00036
O4 0.00361 -0.00312 0.00664
O5 0.00146 0.00243 0.00034
O6 0.00123 -0.00042 0.00030
O7 -0.00031 0.00000 -0.00008
O8 -0.00410 -0.00145 -0.00038
O9 -0.00191 -0.00011 0.00257
O10 -0.00014 0.00064 0.00121
O11 -0.00090 0.00088 -0.00214
O12 0.00090 -0.00198 -0.00199
O13 -0.00058 -0.00189 0.00154
O14 -0.00053 0.00051 0.00016
O15 0.00259 0.00030 0.00022
O16 0.00124 0.00045 0.00006
O17 0.00028 -0.00221 -0.00027
O18 0.00100 0.00075 -0.00056
O19 -0.00159 -0.00228 -0.00041
O20 0.00075 0.00299 0.00096
O21 0.00105 0.00025 0.00041
O22 0.00081 0.00135 -0.00158
O23 -0.00026 -0.00046 -0.00226
O24 0.00086 -0.00008 -0.00012
O25 -0.00013 -0.00145 -0.00004
O26 -0.00075 -0.00334 -0.00134
O27 -0.00064 0.00045 -0.00091
O28 -0.00885 -0.00312 -0.00584
O29 0.00053 0.00136 0.00188
O30 0.00233 0.00044 0.00074
O31 -0.00031 -0.00256 -0.00103
O32 0.03859 -0.00980 -0.04742
O33 0.00037 -0.00159 -0.00135
O34 0.00134 0.00040 0.00188
O35 -0.00057 0.00053 -0.00075
O36 -0.27783 0.08623 0.32203

O36 moved by -0.01500 0.00003 -0.00002
K1 0.00080 0.00064 0.00017
K2 0.00011 0.00005 -0.00035
K3 0.00049 -0.00036 -0.00044
K4 0.00126 0.00105 -0.00303
Tl1 -0.00008 0.00013 0.00000
Tl2 -0.00119 -0.00064 0.00081
Tl3 0.00762 -0.00121 0.00422
Tl4 -0.00083 0.00044 -0.00095
Rb1 0.00153 0.00392 0.00196
Rb2 -0.00216 0.00143 -0.00097
Rb3 0.00004 -0.00025 -0.00041
Rb4 -0.00228 0.00316 0.00276
P1 -0.00405 0.00185 0.00819
P2 -0.00242 -0.00132 0.00008
P3 -0.00105 0.00050 -0.00182
P4 0.00136 -0.00587 0.00236
P5 0.00095 0.00161 0.00109
P6 -0.00036 -0.00053 -0.00403
P7 0.00216 0.00055 -0.00351
P8 0.00704 -0.00052 0.00421
P9 0.00235 -0.00683 -0.00292
P10 0.00018 0.00083 -0.00040
P11 -0.00005 0.00205 -0.00088
P12 -0.26057 0.06378 0.26047
O1 0.01580 0.00063 -0.00664
O2 0.00023 0.00012 0.00135
O3 0.00344 -0.00132 0.00280
O4 -0.00157 0.00594 -0.00697
O5 -0.00049 -0.00038 0.00086
O6 0.00281 0.00102 0.00087
O7 -0.00045 -0.00019 0.00051
O8 -0.00112 0.00106 -0.00155
O9 0.00038 -0.00044 0.00087
O10 0.00089 0.00018 0.00042
O11 -0.00046 0.00078 -0.00139
O12 -0.00073 0.00002 -0.00247
O13 -0.00273 0.00043 -0.00095
O14 -0.00143 0.00131 0.00279
O15 0.00177 0.00054 0.00062
O16 -0.00087 -0.00081 -0.00106
O17 0.00064 0.00245 0.00026
O18 -0.00048 0.00037 0.00163
O19 -0.00063 -0.00179 -0.00041
O20 -0.00237 -0.00267 -0.00221
O21 0.00013 -0.00028 0.00034
O22 -0.00048 -0.00123 0.00197
O23 -0.00108 -0.00057 -0.00008
O24 -0.00182 -0.00025 -0.00178
O25 -0.00238 0.00289 -0.00229
O26 -0.00139 -0.00305 -0.00038
O27 0.00019 0.00011 -0.00024
O28 0.01037 0.00564 0.00574
O29 0.00063 0.00156 -0.00211
O30 0.00165 -0.00041 -0.00052
O31 -0.00083 -0.00293 0.00121
O32 -0.04081 0.00855 0.04554
O33 0.00075 0.00050 0.00192
O34 -0.00226 0.00193 0.00228
O35 -0.00018 -0.00032 0.00072
O36 0.27403 -0.08383 -0.30830

O36 moved by 0.00074 0.01498 0.00001
K1 0.00052 -0.00081 0.00024
K2 0.00006 -0.00036 -0.00001
K3 0.00007 -0.00039 -0.00129
K4 0.00043 0.00141 0.00016
Tl1 0.00011 -0.00179 0.00091
Tl2 -0.00095 -0.00543 0.00086
Tl3 -0.00052 0.00357 -0.00013
Tl4 -0.00079 0.00152 -0.00100
Rb1 -0.00319 -0.00292 0.00047
Rb2 -0.00117 0.00390 -0.00076
Rb3 0.00007 -0.00053 -0.00027
Rb4 -0.00232 0.00580 0.00425
P1 0.00933 0.00484 0.00586
P2 -0.00174 -0.00359 -0.00061
P3 0.00048 -0.00067 -0.00084
P4 0.00669 -0.00593 0.00450
P5 0.00084 -0.00293 0.00053
P6 -0.00140 0.00137 0.00282
P7 0.00110 0.00322 -0.00168
P8 0.00408 -0.00559 0.00202
P9 0.01023 -0.01196 -0.01592
P10 -0.00318 0.00157 -0.00224
P11 -0.00007 0.00080 -0.00072
P12 -0.05426 0.10975 0.09934
O1 -0.00456 -0.01050 -0.02300
O2 -0.00007 0.00148 0.00170
O3 0.00227 -0.00061 0.00047
O4 -0.00271 0.00329 -0.00526
O5 0.00020 0.00204 -0.00004
O6 0.00254 0.00182 0.00092
O7 -0.00029 0.00047 0.00029
O8 -0.00394 0.00591 -0.00316
O9 -0.00158 0.00016 -0.00022
O10 0.00029 0.00194 0.00102
O11 -0.00079 0.00163 -0.00195
O12 -0.00058 0.00088 -0.00230
O13 -0.00402 0.00137 -0.00187
O14 -0.00101 -0.00112 0.00067
O15 0.00300 -0.00045 0.00124
O16 -0.00034 0.00311 0.00049
O17 0.00100 0.00676 0.00299
O18 -0.00005 0.00041 -0.00046
O19 -0.00082 -0.00187 -0.00089
O20 -0.00160 0.00119 -0.00081
O21 0.00021 0.00132 0.00002
O22 0.00197 0.00082 -0.00201
O23 -0.00085 -0.00146 -0.00064
O24 -0.00113 0.00178 -0.00115
O25 -0.00652 0.00391 -0.00141
O26 -0.00107 -0.00292 -0.00039
O27 -0.00016 0.00071 -0.00049
O28 -0.01961 0.03737 0.05388
O29 -0.00107 -0.00202 0.00018
O30 0.00322 -0.00083 0.00182
O31 -0.00090 -0.00395 0.00117
O32 0.00417 -0.02124 -0.00228
O33 -0.00119 -0.00178 0.00729
O34 -0.00035 -0.00040 0.00205
O35 -0.00043 0.00011 0.00020
O36 0.07235 -0.12412 -0.12460

O36 moved by -0.00074 -0.01498 -0.00001
K1 0.00027 0.00176 0.00023
K2 -0.00005 0.00043 -0.00002
K3 0.00116 -0.00016 0.00015
K4 0.00021 -0.00039 -0.00011
Tl1 0.00074 0.00201 -0.00074
Tl2 0.00035 0.00405 -0.00069
Tl3 0.00048 -0.00521 0.00070
Tl4 0.00019 -0.00115 0.00016
Rb1 0.00381 0.00209 0.00052
Rb2 0.00164 -0.00368 0.00129
Rb3 -0.00031 0.00039 0.00029
Rb4 0.00228 -0.00507 -0.00483
P1 -0.00756 -0.00427 -0.00687
P2 -0.00002 0.00149 0.00099
P3 -0.00021 0.00205 -0.00124
P4 -0.00298 0.00766 -0.00129
P5 -0.00349 0.00393 -0.00004
P6 -0.00047 -0.00297 -0.00426
P7 0.00109 -0.00185 -0.00097
P8 -0.00029 0.00542 0.00017
P9 -0.01230 0.01178 0.01858
P10 -0.00005 -0.00024 0.00108
P11 0.00001 0.00253 0.00085
P12 0.05554 -0.10505 -0.09665
O1 0.00124 0.00900 0.02286
O2 -0.00040 -0.00174 0.00081
O3 0.00327 -0.00126 0.00268
O4 0.00473 -0.00063 0.00497
O5 0.00077 -0.00001 0.00124
O6 0.00150 -0.00121 0.00025
O7 -0.00047 -0.00067 0.00014
O8 -0.00135 -0.00620 0.00117
O9 0.00003 -0.00072 0.00368
O10 0.00047 -0.00111 0.00062
O11 -0.00058 0.00004 -0.00158
O12 0.00073 -0.00284 -0.00217
O13 0.00068 -0.00284 0.00244
O14 -0.00096 0.00293 0.00228
O15 0.00137 0.00128 -0.00040
O16 0.00073 -0.00346 -0.00147
O17 -0.00008 -0.00664 -0.00305
O18 0.00057 0.00071 0.00152
O19 -0.00140 -0.00220 0.00006
O20 0.00001 -0.00080 -0.00040
O21 0.00096 -0.00136 0.00073
O22 -0.00168 -0.00067 0.00238
O23 -0.00050 0.00044 -0.00170
O24 0.00021 -0.00208 -0.00074
O25 0.00416 -0.00250 -0.00089
O26 -0.00107 -0.00348 -0.00133
O27 -0.00028 -0.00015 -0.00066
O28 0.02174 -0.03608 -0.05568
O29 0.00217 0.00491 -0.00036
O30 0.00079 0.00086 -0.00158
O31 -0.00025 -0.00155 -0.00097
O32 -0.00790 0.02017 0.00213
O33 0.00237 0.00072 -0.00684
O34 -0.00056 0.00270 0.00208
O35 -0.00031 0.00008 -0.00023
O36 -0.07072 0.12079 0.12069

O36 moved by 0.00147 0.00111 0.01489
K1 0.00048 0.00050 0.00076
K2 -0.00020 0.00028 -0.00182
K3 0.00004 -0.00100 -0.00180
K4 0.00179 0.00077 -0.00261
Tl1 0.00066 0.00151 -0.00108
Tl2 -0.00053 -0.00117 0.00360
Tl3 0.00553 0.00063 0.00839
Tl4 -0.00068 -0.00030 -0.00577
Rb1 -0.00116 -0.00141 0.00421
Rb2 0.00066 0.00008 0.00343
Rb3 0.00004 -0.00011 -0.00187
Rb4 -0.00207 0.00477 0.00608
P1 -0.03401 0.00978 -0.00660
P2 -0.00264 -0.00119 -0.00083
P3 -0.00030 0.00209 -0.00533
P4 0.00284 0.00614 0.00926
P5 -0.00111 0.00185 0.00083
P6 0.00010 0.00049 -0.00448
P7 0.00103 0.00065 -0.00743
P8 0.00456 -0.00289 0.00794
P9 0.00824 -0.01251 -0.01485
P10 -0.00706 -0.00172 -0.00480
P11 -0.00012 0.00098 -0.00530
P12 -0.23940 0.10444 0.50173
O1 0.00086 -0.01052 0.05158
O2 -0.00026 -0.00021 0.00271
O3 0.00402 -0.00192 0.00392
O4 0.00536 -0.00591 -0.00504
O5 0.00042 -0.00016 0.00021
O6 0.00283 0.00170 0.00126
O7 -0.00025 0.00015 0.00161
O8 -0.00318 -0.00124 -0.00390
O9 0.00429 -0.00409 0.00657
O10 0.00056 0.00125 0.00043
O11 -0.00044 -0.00026 0.00075
O12 0.00067 -0.00109 -0.00599
O13 -0.00195 -0.00158 -0.00099
O14 -0.00172 0.00106 0.00405
O15 0.00404 -0.00020 0.00305
O16 -0.00006 -0.00010 -0.00186
O17 0.00136 0.00581 0.00185
O18 0.00077 0.00000 0.00166
O19 -0.00117 -0.00210 0.00196
O20 -0.00179 -0.00049 -0.00255
O21 0.00037 -0.00017 0.00087
O22 -0.00258 -0.00263 0.00108
O23 -0.00083 -0.00124 0.00203
O24 -0.00029 -0.00039 -0.00444
O25 -0.00691 0.00484 -0.00293
O26 -0.00058 -0.00074 0.00163
O27 0.00060 0.00003 0.00092
O28 -0.01722 0.03451 0.03020
O29 0.00709 0.00353 -0.00019
O30 0.00520 0.00137 0.00562
O31 -0.00017 -0.00281 0.00306
O32 -0.01337 0.00248 -0.00574
O33 -0.00060 0.00085 0.00556
O34 0.00023 0.00125 0.00215
O35 -0.00059 -0.00047 0.00298
O36 0.27863 -0.13315 -0.58575

O36 moved by -0.00147 -0.00111 -0.01489
K1 0.00032 0.00045 -0.00027
K2 0.00022 -0.00022 0.00179
K3 0.00120 0.00045 0.00067
K4 -0.00118 0.00026 0.00267
Tl1 0.00019 -0.00133 0.00123
Tl2 -0.00007 -0.00022 -0.00343
Tl3 -0.00562 -0.00226 -0.00780
Tl4 0.00007 0.00068 0.00497
Rb1 0.00182 0.00059 -0.00321
Rb2 -0.00013 0.00000 -0.00283
Rb3 -0.00028 -0.00002 0.00190
Rb4 0.00192 -0.00380 -0.00655
P1 0.03658 -0.00941 0.00551
P2 0.00086 -0.00092 0.00126
P3 0.00058 -0.00070 0.00326
P4 0.00073 -0.00440 -0.00614
P5 -0.00155 -0.00087 -0.00038
P6 -0.00197 -0.00207 0.00308
P7 0.00117 0.00072 0.00480
P8 -0.00076 0.00272 -0.00579
P9 -0.01030 0.01233 0.01758
P10 0.00380 0.00304 0.00369
P11 0.00006 0.00233 0.00546
P12 0.27034 -0.11312 -0.53790
O1 -0.00400 0.00970 -0.05390
O2 -0.00021 -0.00006 -0.00022
O3 0.00151 0.00005 -0.00079
O4 -0.00332 0.00864 0.00497
O5 0.00055 0.00221 0.00101
O6 0.00122 -0.00109 -0.00009
O7 -0.00051 -0.00034 -0.00118
O8 -0.00206 0.00085 0.00200
O9 -0.00598 0.00361 -0.00319
O10 0.00020 -0.00043 0.00118
O11 -0.00093 0.00193 -0.00429
O12 -0.00052 -0.00087 0.00153
O13 -0.00135 0.00011 0.00160
O14 -0.00024 0.00073 -0.00112
O15 0.00033 0.00103 -0.00223
O16 0.00044 -0.00024 0.00089
O17 -0.00045 -0.00567 -0.00191
O18 -0.00025 0.00112 -0.00062
O19 -0.00105 -0.00198 -0.00279
O20 0.00019 0.00088 0.00135
O21 0.00081 0.00013 -0.00011
O22 0.00289 0.00276 -0.00074
O23 -0.00052 0.00021 -0.00437
O24 -0.00063 0.00010 0.00256
O25 0.00455 -0.00343 0.00064
O26 -0.00155 -0.00566 -0.00337
O27 -0.00105 0.00054 -0.00209
O28 0.01947 -0.03313 -0.03113
O29 -0.00610 -0.00068 0.00003
O30 -0.00117 -0.00133 -0.00537
O31 -0.00099 -0.00269 -0.00288
O32 0.00957 -0.00361 0.00590
O33 0.00176 -0.00196 -0.00503
O34 -0.00113 0.00104 0.00195
O35 -0.00015 0.00067 -0.00302
O36 -0.30732 0.14262 0.62123
```

### The stretched cell

Its vectors, as rows in Å, are:

```
 7.6087   0.0043  -0.0115
 0.5427  10.4228  -0.0103
 1.1430   0.8634  11.8643
```

It returned this stress in GPa, positive in tension:

```
 0.3888   0.0015  -0.0028
 0.0015   0.3856  -0.0009
-0.0028  -0.0009   0.3847
```

So its pressure is -0.3862 GPa from the relaxed cell's -0.0002, at a volume +1.20% from it. The largest force left on an atom is 3.4 meV/Å. Its displaced cells returned these forces in eV/Å, with the shifts in Å:

```
at rest
K1 0.00044 0.00044 0.00019
K2 0.00002 0.00002 0.00006
K3 0.00061 -0.00025 -0.00062
K4 0.00030 0.00052 -0.00003
Tl1 0.00042 0.00015 0.00002
Tl2 -0.00034 -0.00069 0.00015
Tl3 -0.00007 -0.00078 0.00032
Tl4 -0.00030 0.00020 -0.00033
Rb1 0.00028 -0.00043 0.00056
Rb2 0.00024 0.00016 0.00012
Rb3 -0.00013 -0.00008 0.00011
Rb4 0.00006 0.00032 -0.00052
P1 0.00087 -0.00009 -0.00056
P2 -0.00135 -0.00085 0.00020
P3 0.00032 0.00098 -0.00099
P4 0.00220 0.00062 0.00159
P5 -0.00148 0.00016 0.00012
P6 -0.00134 -0.00058 -0.00068
P7 0.00127 0.00102 -0.00124
P8 0.00234 -0.00027 0.00112
P9 -0.00117 -0.00032 0.00124
P10 -0.00203 0.00088 -0.00063
P11 0.00012 0.00196 0.00013
P12 0.00192 0.00069 0.00004
O1 -0.00160 -0.00068 -0.00006
O2 -0.00018 -0.00010 0.00135
O3 0.00272 -0.00096 0.00151
O4 0.00097 0.00131 -0.00019
O5 0.00058 0.00130 0.00054
O6 0.00227 0.00020 0.00052
O7 -0.00044 -0.00034 0.00026
O8 -0.00277 -0.00007 -0.00090
O9 -0.00078 -0.00016 0.00177
O10 0.00053 0.00034 0.00077
O11 -0.00072 0.00081 -0.00181
O12 -0.00004 -0.00086 -0.00222
O13 -0.00159 -0.00070 0.00041
O14 -0.00092 0.00091 0.00156
O15 0.00210 0.00039 0.00031
O16 0.00010 -0.00022 -0.00058
O17 0.00054 0.00027 -0.00007
O18 0.00047 0.00042 0.00047
O19 -0.00122 -0.00231 -0.00036
O20 -0.00103 0.00031 -0.00055
O21 0.00066 0.00006 0.00044
O22 0.00026 -0.00002 0.00014
O23 -0.00071 -0.00057 -0.00123
O24 -0.00055 -0.00011 -0.00092
O25 -0.00116 0.00071 -0.00105
O26 -0.00105 -0.00314 -0.00075
O27 -0.00026 0.00028 -0.00066
O28 0.00088 0.00102 -0.00038
O29 0.00065 0.00168 -0.00015
O30 0.00213 -0.00008 0.00005
O31 -0.00069 -0.00303 0.00019
O32 -0.00204 -0.00047 -0.00016
O33 0.00061 -0.00045 0.00033
O34 -0.00033 0.00107 0.00205
O35 -0.00041 -0.00003 -0.00009
O36 -0.00016 -0.00053 -0.00088

K1 moved by 0.01500 0.00001 -0.00002
K1 -0.02236 -0.00108 0.00196
K2 -0.00003 -0.00039 0.00153
K3 0.00057 -0.00024 -0.00060
K4 0.00018 0.00057 -0.00006
Tl1 0.00073 0.00005 -0.00035
Tl2 0.00438 -0.00067 -0.00109
Tl3 -0.00067 -0.00049 -0.00012
Tl4 0.00001 0.00026 -0.00042
Rb1 0.00056 0.00157 0.00236
Rb2 0.00147 -0.00186 0.00009
Rb3 -0.00063 -0.00047 -0.00032
Rb4 0.00113 -0.00181 -0.00053
P1 0.00129 -0.00053 -0.00124
P2 0.02300 0.00094 -0.00583
P3 0.00550 -0.00069 -0.00183
P4 0.00443 -0.00075 -0.00308
P5 -0.00337 0.00102 0.00064
P6 -0.00270 0.00749 0.00325
P7 -0.00004 0.00142 -0.00075
P8 -0.00237 -0.00070 0.00630
P9 0.00023 -0.00011 0.00158
P10 -0.00220 0.00415 -0.00040
P11 0.00190 0.00561 -0.00562
P12 0.00265 0.00050 0.00016
O1 -0.00194 -0.00050 -0.00009
O2 -0.00541 0.00031 0.00388
O3 0.00043 -0.00172 0.00013
O4 0.00066 0.00240 0.00095
O5 0.00092 0.00116 0.00032
O6 -0.00191 -0.00075 0.00216
O7 0.00187 -0.00054 0.00010
O8 -0.00383 0.00016 -0.00019
O9 -0.00094 -0.00012 0.00199
O10 -0.00313 0.00052 0.00280
O11 -0.00159 0.00095 -0.00151
O12 0.00142 -0.00133 -0.00170
O13 -0.00093 -0.00124 0.00183
O14 -0.00026 -0.00006 0.00068
O15 0.00289 -0.00050 0.00077
O16 0.00104 -0.00113 -0.00224
O17 0.00006 -0.00010 0.00047
O18 0.00349 0.00025 0.00023
O19 -0.00225 -0.00214 -0.00008
O20 0.00100 0.00007 -0.00041
O21 0.00107 -0.00007 0.00019
O22 -0.00055 -0.00295 -0.00037
O23 -0.00044 -0.00058 -0.00147
O24 0.00099 -0.00002 -0.00248
O25 -0.00134 0.00113 -0.00261
O26 -0.00070 -0.00514 -0.00054
O27 -0.00369 0.00045 -0.00014
O28 0.00054 0.00102 -0.00031
O29 0.00062 0.00186 0.00004
O30 0.00170 -0.00056 0.00014
O31 -0.00040 -0.00285 -0.00013
O32 -0.00224 -0.00064 -0.00027
O33 0.00038 -0.00049 0.00032
O34 0.00033 0.00043 0.00179
O35 -0.00091 -0.00072 0.00090
O36 -0.00056 -0.00037 -0.00077

K1 moved by -0.01500 -0.00001 0.00002
K1 0.02338 0.00234 -0.00171
K2 0.00005 0.00042 -0.00140
K3 0.00064 -0.00027 -0.00064
K4 0.00041 0.00047 0.00000
Tl1 0.00012 0.00024 0.00038
Tl2 -0.00505 -0.00069 0.00131
Tl3 0.00052 -0.00107 0.00077
Tl4 -0.00060 0.00014 -0.00024
Rb1 0.00003 -0.00244 -0.00125
Rb2 -0.00097 0.00219 0.00015
Rb3 0.00038 0.00030 0.00052
Rb4 -0.00102 0.00242 -0.00051
P1 0.00044 0.00035 0.00013
P2 -0.02573 -0.00273 0.00636
P3 -0.00489 0.00271 -0.00007
P4 -0.00008 0.00199 0.00629
P5 0.00041 -0.00069 -0.00039
P6 -0.00014 -0.00860 -0.00462
P7 0.00257 0.00061 -0.00173
P8 0.00708 0.00014 -0.00399
P9 -0.00256 -0.00053 0.00091
P10 -0.00183 -0.00237 -0.00085
P11 -0.00153 -0.00168 0.00592
P12 0.00118 0.00088 -0.00010
O1 -0.00125 -0.00087 -0.00003
O2 0.00509 -0.00056 -0.00126
O3 0.00506 -0.00023 0.00288
O4 0.00129 0.00020 -0.00136
O5 0.00025 0.00143 0.00075
O6 0.00691 0.00103 -0.00095
O7 -0.00279 -0.00017 0.00046
O8 -0.00169 -0.00030 -0.00160
O9 -0.00061 -0.00021 0.00154
O10 0.00366 0.00002 -0.00123
O11 0.00016 0.00068 -0.00214
O12 -0.00147 -0.00044 -0.00278
O13 -0.00225 -0.00016 -0.00102
O14 -0.00157 0.00190 0.00245
O15 0.00131 0.00129 -0.00015
O16 -0.00084 0.00069 0.00106
O17 0.00101 0.00063 -0.00060
O18 -0.00251 0.00061 0.00072
O19 -0.00018 -0.00250 -0.00066
O20 -0.00306 0.00055 -0.00071
O21 0.00025 0.00019 0.00068
O22 0.00111 0.00288 0.00064
O23 -0.00098 -0.00056 -0.00098
O24 -0.00217 -0.00015 0.00052
O25 -0.00099 0.00029 0.00049
O26 -0.00143 -0.00116 -0.00096
O27 0.00312 0.00013 -0.00124
O28 0.00122 0.00102 -0.00045
O29 0.00068 0.00149 -0.00035
O30 0.00255 0.00040 -0.00004
O31 -0.00098 -0.00321 0.00051
O32 -0.00183 -0.00029 -0.00005
O33 0.00084 -0.00042 0.00035
O34 -0.00099 0.00170 0.00231
O35 0.00006 0.00064 -0.00107
O36 0.00024 -0.00068 -0.00099

K1 moved by 0.00078 0.01498 -0.00001
K1 -0.00248 -0.02852 -0.00208
K2 -0.00045 -0.00058 -0.00102
K3 0.00071 -0.00025 -0.00068
K4 0.00023 0.00105 -0.00024
Tl1 0.00056 -0.00060 0.00012
Tl2 0.00015 -0.00349 -0.00064
Tl3 -0.00002 0.00195 -0.00114
Tl4 -0.00011 0.00139 -0.00064
Rb1 0.00234 0.00157 0.00331
Rb2 -0.00190 0.00331 -0.00001
Rb3 -0.00052 -0.00015 0.00218
Rb4 -0.00196 0.00381 -0.00062
P1 0.00051 0.00211 0.00039
P2 -0.00155 -0.00780 -0.00265
P3 0.00456 -0.00187 0.00097
P4 -0.00162 0.00273 0.00965
P5 0.00032 -0.00224 0.00050
P6 0.01157 0.01261 0.00720
P7 -0.00066 0.00640 0.00062
P8 0.00202 -0.00364 -0.00736
P9 -0.00252 0.00027 0.00058
P10 -0.00013 0.01121 -0.00126
P11 0.00424 0.00051 -0.00999
P12 0.00198 0.00252 -0.00054
O1 -0.00106 -0.00145 0.00028
O2 0.00054 0.00460 0.00262
O3 -0.00211 -0.00009 -0.00188
O4 0.00148 -0.00121 -0.00222
O5 0.00048 0.00201 0.00018
O6 0.00212 0.00342 0.00109
O7 -0.00014 0.00322 0.00096
O8 -0.00082 0.00059 -0.00253
O9 -0.00066 -0.00068 0.00165
O10 0.00108 0.00388 0.00071
O11 -0.00140 0.00229 -0.00294
O12 0.00047 0.00205 -0.00275
O13 -0.00257 0.00045 -0.00238
O14 -0.00193 -0.00453 -0.00146
O15 0.00382 -0.00277 0.00181
O16 -0.00031 0.00311 0.00093
O17 0.00080 0.00051 0.00022
O18 -0.00136 0.00428 0.00101
O19 -0.00179 -0.00243 -0.00121
O20 -0.00154 0.00063 0.00194
O21 0.00039 0.00110 0.00015
O22 -0.00383 -0.00267 0.00063
O23 -0.00056 -0.00196 -0.00148
O24 -0.00050 0.00235 0.00110
O25 -0.00029 0.00023 0.00088
O26 -0.00316 -0.00623 0.00143
O27 -0.00112 0.00140 0.00001
O28 0.00103 0.00019 -0.00044
O29 0.00026 0.00054 0.00025
O30 0.00078 -0.00251 0.00024
O31 -0.00057 -0.00533 0.00058
O32 -0.00193 -0.00149 -0.00006
O33 0.00093 -0.00104 0.00062
O34 -0.00059 -0.00260 0.00187
O35 -0.00086 -0.00042 0.00226
O36 -0.00032 -0.00176 -0.00074

K1 moved by -0.00078 -0.01498 0.00001
K1 0.00329 0.02874 0.00235
K2 0.00049 0.00063 0.00113
K3 0.00050 -0.00026 -0.00057
K4 0.00036 -0.00001 0.00017
Tl1 0.00029 0.00089 -0.00009
Tl2 -0.00082 0.00209 0.00094
Tl3 -0.00012 -0.00350 0.00176
Tl4 -0.00048 -0.00098 -0.00001
Rb1 -0.00179 -0.00243 -0.00222
Rb2 0.00235 -0.00297 0.00025
Rb3 0.00026 -0.00003 -0.00195
Rb4 0.00211 -0.00319 -0.00041
P1 0.00123 -0.00228 -0.00151
P2 -0.00116 0.00609 0.00299
P3 -0.00388 0.00376 -0.00296
P4 0.00602 -0.00148 -0.00648
P5 -0.00329 0.00258 -0.00025
P6 -0.01411 -0.01357 -0.00841
P7 0.00321 -0.00435 -0.00307
P8 0.00264 0.00306 0.00963
P9 0.00018 -0.00093 0.00190
P10 -0.00396 -0.00946 0.00006
P11 -0.00401 0.00356 0.01034
P12 0.00185 -0.00115 0.00059
O1 -0.00213 0.00008 -0.00040
O2 -0.00090 -0.00475 0.00010
O3 0.00750 -0.00180 0.00486
O4 0.00046 0.00380 0.00182
O5 0.00069 0.00058 0.00089
O6 0.00245 -0.00302 -0.00003
O7 -0.00076 -0.00394 -0.00042
O8 -0.00473 -0.00074 0.00073
O9 -0.00089 0.00035 0.00188
O10 -0.00008 -0.00323 0.00084
O11 -0.00005 -0.00065 -0.00068
O12 -0.00045 -0.00394 -0.00191
O13 -0.00061 -0.00185 0.00321
O14 0.00010 0.00635 0.00456
O15 0.00037 0.00356 -0.00121
O16 0.00052 -0.00355 -0.00211
O17 0.00028 0.00003 -0.00037
O18 0.00240 -0.00276 0.00017
O19 -0.00064 -0.00218 0.00048
O20 -0.00052 0.00001 -0.00303
O21 0.00093 -0.00098 0.00073
O22 0.00429 0.00262 -0.00035
O23 -0.00087 0.00083 -0.00098
O24 -0.00065 -0.00250 -0.00305
O25 -0.00204 0.00119 -0.00299
O26 0.00103 -0.00021 -0.00291
O27 0.00062 -0.00088 -0.00132
O28 0.00073 0.00187 -0.00031
O29 0.00103 0.00281 -0.00054
O30 0.00350 0.00234 -0.00016
O31 -0.00083 -0.00074 -0.00021
O32 -0.00214 0.00056 -0.00025
O33 0.00030 0.00014 0.00005
O34 -0.00005 0.00476 0.00221
O35 0.00003 0.00032 -0.00244
O36 0.00000 0.00070 -0.00102

K1 moved by 0.00143 0.00108 0.01489
K1 -0.00002 -0.00399 -0.03094
K2 0.00162 -0.00114 0.00343
K3 0.00046 -0.00038 0.00107
K4 0.00043 0.00036 0.00122
Tl1 0.00024 0.00041 0.00285
Tl2 -0.00127 -0.00138 -0.00045
Tl3 -0.00056 -0.00195 -0.00097
Tl4 -0.00040 -0.00002 0.00064
Rb1 0.00226 0.00250 0.00110
Rb2 0.00021 -0.00014 -0.00207
Rb3 -0.00054 0.00203 0.00340
Rb4 -0.00017 0.00036 -0.00276
P1 0.00019 0.00073 0.00328
P2 0.00197 -0.00194 -0.00707
P3 0.00257 0.00201 0.00209
P4 -0.00279 0.00483 0.01070
P5 -0.00131 0.00226 0.00788
P6 0.00438 0.00687 -0.00534
P7 0.00121 0.00097 -0.00034
P8 0.00517 -0.00535 0.01487
P9 0.00112 -0.00202 0.00488
P10 -0.00276 -0.00370 -0.00521
P11 -0.00861 -0.01083 0.00549
P12 0.00259 -0.00002 0.00010
O1 -0.00167 -0.00061 -0.00082
O2 0.00008 -0.00021 0.00184
O3 0.00027 -0.00292 0.00138
O4 0.00165 -0.00167 -0.00345
O5 -0.00014 0.00028 -0.00141
O6 0.00171 0.00038 0.00461
O7 0.00046 0.00171 0.00438
O8 -0.00033 -0.00029 -0.00322
O9 -0.00056 0.00013 -0.00035
O10 -0.00142 0.00059 0.00693
O11 -0.00111 0.00095 -0.00374
O12 0.00085 -0.00022 -0.00046
O13 -0.00194 -0.00065 -0.00297
O14 -0.00157 -0.00024 0.00164
O15 0.00209 0.00099 0.00067
O16 0.00041 -0.00198 -0.00551
O17 0.00007 0.00034 -0.00150
O18 -0.00005 0.00108 0.00438
O19 -0.00182 -0.00331 -0.00079
O20 -0.00014 0.00280 -0.00418
O21 0.00065 0.00048 -0.00327
O22 -0.00159 -0.00022 0.00410
O23 -0.00075 -0.00065 -0.00217
O24 -0.00070 0.00128 -0.00083
O25 -0.00362 0.00255 -0.00473
O26 -0.00004 0.00233 0.00233
O27 0.00192 0.00107 0.00129
O28 0.00056 0.00168 -0.00106
O29 0.00056 0.00136 -0.00111
O30 0.00306 0.00100 0.00105
O31 -0.00102 -0.00243 0.00003
O32 -0.00224 -0.00052 -0.00040
O33 0.00036 0.00037 -0.00186
O34 -0.00097 0.00147 0.00491
O35 0.00116 0.00322 -0.00315
O36 -0.00015 -0.00060 -0.00036

K1 moved by -0.00143 -0.00108 -0.01489
K1 0.00104 0.00510 0.03112
K2 -0.00156 0.00116 -0.00329
K3 0.00076 -0.00012 -0.00231
K4 0.00016 0.00068 -0.00129
Tl1 0.00061 -0.00012 -0.00282
Tl2 0.00060 0.00001 0.00078
Tl3 0.00042 0.00040 0.00164
Tl4 -0.00020 0.00042 -0.00131
Rb1 -0.00172 -0.00339 0.00004
Rb2 0.00028 0.00044 0.00231
Rb3 0.00027 -0.00215 -0.00316
Rb4 0.00029 0.00029 0.00173
P1 0.00155 -0.00091 -0.00439
P2 -0.00466 0.00024 0.00738
P3 -0.00191 -0.00007 -0.00410
P4 0.00723 -0.00365 -0.00754
P5 -0.00164 -0.00198 -0.00767
P6 -0.00712 -0.00802 0.00388
P7 0.00133 0.00106 -0.00216
P8 -0.00060 0.00499 -0.01275
P9 -0.00348 0.00138 -0.00239
P10 -0.00130 0.00548 0.00395
P11 0.00876 0.01464 -0.00519
P12 0.00124 0.00140 -0.00002
O1 -0.00152 -0.00076 0.00069
O2 -0.00043 0.00004 0.00090
O3 0.00517 0.00097 0.00167
O4 0.00029 0.00429 0.00305
O5 0.00131 0.00233 0.00249
O6 0.00293 -0.00001 -0.00351
O7 -0.00155 -0.00254 -0.00322
O8 -0.00523 0.00015 0.00142
O9 -0.00099 -0.00045 0.00388
O10 0.00247 0.00008 -0.00538
O11 -0.00033 0.00067 0.00013
O12 -0.00079 -0.00177 -0.00428
O13 -0.00126 -0.00074 0.00380
O14 -0.00026 0.00208 0.00150
O15 0.00211 -0.00021 -0.00005
O16 -0.00020 0.00153 0.00438
O17 0.00101 0.00020 0.00136
O18 0.00102 -0.00010 -0.00339
O19 -0.00061 -0.00131 0.00007
O20 -0.00193 -0.00223 0.00310
O21 0.00066 -0.00036 0.00415
O22 0.00213 0.00020 -0.00382
O23 -0.00068 -0.00049 -0.00026
O24 -0.00049 -0.00140 -0.00124
O25 0.00131 -0.00115 0.00262
O26 -0.00207 -0.00860 -0.00378
O27 -0.00240 -0.00052 -0.00258
O28 0.00121 0.00036 0.00029
O29 0.00074 0.00199 0.00080
O30 0.00121 -0.00116 -0.00095
O31 -0.00037 -0.00362 0.00036
O32 -0.00183 -0.00041 0.00008
O33 0.00087 -0.00128 0.00253
O34 0.00031 0.00066 -0.00082
O35 -0.00198 -0.00328 0.00299
O36 -0.00016 -0.00045 -0.00141

K2 moved by 0.01500 0.00001 -0.00002
K1 0.00041 -0.00002 0.00182
K2 -0.03051 -0.00042 -0.00196
K3 0.00001 -0.00008 -0.00035
K4 0.00066 0.00220 -0.00145
Tl1 0.00582 0.00018 0.00240
Tl2 -0.00037 -0.00054 -0.00006
Tl3 -0.00023 -0.00083 0.00057
Tl4 0.00101 -0.00145 -0.00074
Rb1 0.00052 -0.00044 0.00048
Rb2 0.00045 0.00027 0.00003
Rb3 0.00121 -0.00245 0.00004
Rb4 -0.00050 0.00004 -0.00062
P1 0.00090 -0.00271 0.00369
P2 0.00300 0.00094 -0.00883
P3 0.00055 0.00770 -0.00623
P4 0.00149 0.00182 0.00180
P5 -0.00393 -0.00109 -0.00688
P6 -0.00284 0.00049 -0.00120
P7 0.00121 0.00360 -0.00047
P8 0.00215 -0.00132 0.00063
P9 -0.00020 -0.00018 0.00107
P10 -0.00007 0.00408 0.00085
P11 0.02584 0.00609 0.00797
P12 0.00271 0.00028 0.00065
O1 -0.00263 0.00007 -0.00115
O2 -0.00087 -0.00063 0.00275
O3 0.00504 -0.00213 0.00310
O4 0.00139 0.00071 -0.00178
O5 -0.00041 0.00182 0.00334
O6 0.00476 0.00048 0.00044
O7 0.00062 -0.00301 0.00113
O8 -0.00243 -0.00023 -0.00115
O9 0.00180 -0.00204 0.00427
O10 -0.00055 0.00042 0.00232
O11 0.00174 0.00172 -0.00138
O12 0.00036 -0.00112 -0.00242
O13 0.00016 -0.00149 0.00116
O14 -0.00062 -0.00015 0.00100
O15 0.00205 -0.00029 0.00022
O16 -0.00007 0.00078 0.00083
O17 0.00018 -0.00020 -0.00018
O18 0.00111 0.00061 0.00029
O19 -0.00190 -0.00382 0.00070
O20 -0.00075 0.00055 -0.00045
O21 0.00280 -0.00002 0.00153
O22 0.00061 -0.00032 0.00019
O23 -0.00045 -0.00107 -0.00111
O24 -0.00074 0.00012 -0.00077
O25 -0.00158 0.00101 -0.00110
O26 -0.00384 -0.00594 -0.00270
O27 -0.00795 0.00082 -0.00133
O28 0.00066 0.00112 -0.00039
O29 0.00135 0.00297 -0.00105
O30 0.00073 -0.00059 0.00017
O31 0.00090 -0.00333 0.00004
O32 -0.00247 -0.00052 -0.00007
O33 0.00008 -0.00038 0.00033
O34 -0.00037 0.00044 0.00141
O35 -0.00770 -0.00206 -0.00030
O36 -0.00026 -0.00046 -0.00109

K2 moved by -0.01500 -0.00001 0.00002
K1 0.00049 0.00091 -0.00145
K2 0.03100 0.00003 0.00241
K3 0.00120 -0.00043 -0.00090
K4 -0.00005 -0.00117 0.00139
Tl1 -0.00495 0.00014 -0.00229
Tl2 -0.00031 -0.00083 0.00035
Tl3 0.00009 -0.00073 0.00008
Tl4 -0.00164 0.00183 0.00007
Rb1 0.00005 -0.00042 0.00064
Rb2 0.00003 0.00005 0.00021
Rb3 -0.00147 0.00231 0.00018
Rb4 0.00062 0.00060 -0.00040
P1 0.00084 0.00255 -0.00483
P2 -0.00580 -0.00258 0.00907
P3 0.00005 -0.00572 0.00427
P4 0.00289 -0.00059 0.00137
P5 0.00103 0.00144 0.00707
P6 0.00018 -0.00164 -0.00015
P7 0.00140 -0.00151 -0.00199
P8 0.00254 0.00078 0.00160
P9 -0.00214 -0.00046 0.00142
P10 -0.00398 -0.00239 -0.00212
P11 -0.02585 -0.00216 -0.00792
P12 0.00112 0.00110 -0.00059
O1 -0.00054 -0.00144 0.00104
O2 0.00054 0.00042 -0.00005
O3 0.00042 0.00021 -0.00009
O4 0.00055 0.00191 0.00140
O5 0.00153 0.00077 -0.00227
O6 -0.00016 -0.00008 0.00057
O7 -0.00213 0.00244 -0.00085
O8 -0.00310 0.00009 -0.00066
O9 -0.00330 0.00160 -0.00058
O10 0.00164 0.00024 -0.00075
O11 -0.00301 0.00014 -0.00225
O12 -0.00044 -0.00061 -0.00201
O13 -0.00333 0.00008 -0.00032
O14 -0.00124 0.00195 0.00211
O15 0.00211 0.00108 0.00038
O16 0.00028 -0.00121 -0.00199
O17 0.00089 0.00072 0.00003
O18 -0.00018 0.00023 0.00065
O19 -0.00053 -0.00079 -0.00143
O20 -0.00131 0.00007 -0.00064
O21 -0.00151 0.00017 -0.00060
O22 -0.00009 0.00028 0.00007
O23 -0.00099 -0.00008 -0.00133
O24 -0.00037 -0.00035 -0.00108
O25 -0.00075 0.00041 -0.00100
O26 0.00175 -0.00028 0.00125
O27 0.00758 -0.00030 0.00000
O28 0.00110 0.00092 -0.00037
O29 -0.00005 0.00038 0.00076
O30 0.00355 0.00045 -0.00007
O31 -0.00230 -0.00276 0.00034
O32 -0.00160 -0.00041 -0.00024
O33 0.00114 -0.00053 0.00033
O34 -0.00029 0.00171 0.00270
O35 0.00692 0.00205 0.00013
O36 -0.00005 -0.00059 -0.00067

K2 moved by 0.00078 0.01498 -0.00001
K1 0.00003 -0.00017 -0.00080
K2 -0.00194 -0.02789 0.00250
K3 0.00084 0.00225 0.00027
K4 0.00197 0.00189 -0.00233
Tl1 0.00127 -0.00293 0.00127
Tl2 -0.00035 -0.00064 -0.00002
Tl3 -0.00009 0.00005 -0.00010
Tl4 -0.00344 0.00441 -0.00025
Rb1 0.00031 -0.00098 0.00080
Rb2 0.00030 0.00101 -0.00009
Rb3 -0.00195 0.00324 0.00007
Rb4 -0.00028 0.00028 0.00155
P1 -0.00008 0.00278 -0.00802
P2 0.00173 -0.00625 -0.00229
P3 0.00718 0.01122 -0.00899
P4 0.00241 -0.00328 0.00256
P5 -0.00336 -0.00626 0.01012
P6 -0.00273 0.00764 -0.00476
P7 0.00605 0.01547 0.00173
P8 0.00244 0.00163 0.00176
P9 -0.00158 0.00248 0.00082
P10 -0.00115 0.00040 0.00212
P11 0.00305 -0.00788 0.00277
P12 0.00157 0.00217 -0.00105
O1 -0.00010 -0.00172 0.00180
O2 -0.00114 0.00149 0.00418
O3 0.00349 -0.00614 0.00619
O4 0.00054 0.00326 0.00232
O5 0.00077 0.00514 -0.00010
O6 0.00247 0.00358 0.00010
O7 -0.00050 0.00482 -0.00043
O8 -0.00265 0.00077 -0.00135
O9 -0.00160 0.00322 0.00035
O10 -0.00018 0.00127 0.00121
O11 -0.00088 0.00280 -0.00069
O12 -0.00008 0.00006 -0.00269
O13 -0.00321 0.00153 -0.00224
O14 -0.00070 -0.00605 -0.00151
O15 -0.00025 -0.00084 -0.00129
O16 0.00061 -0.00055 -0.00296
O17 0.00022 -0.00071 -0.00020
O18 0.00075 -0.00142 0.00139
O19 -0.00280 -0.00693 0.00074
O20 -0.00120 -0.00034 -0.00089
O21 0.00134 0.00388 -0.00184
O22 0.00031 -0.00149 0.00146
O23 -0.00177 -0.00545 -0.00014
O24 -0.00043 -0.00057 -0.00102
O25 -0.00052 -0.00030 -0.00072
O26 -0.00232 -0.00104 -0.00071
O27 -0.00119 0.00375 -0.00205
O28 0.00105 -0.00026 -0.00056
O29 0.00056 0.00026 0.00155
O30 0.00216 -0.00010 -0.00085
O31 -0.00103 -0.00275 0.00070
O32 -0.00188 -0.00075 0.00032
O33 0.00083 -0.00229 0.00121
O34 -0.00023 0.00096 0.00099
O35 -0.00241 0.00317 -0.00130
O36 -0.00018 -0.00092 -0.00061

K2 moved by -0.00078 -0.01498 0.00001
K1 0.00085 0.00104 0.00119
K2 0.00167 0.02820 -0.00256
K3 0.00037 -0.00275 -0.00150
K4 -0.00139 -0.00084 0.00230
Tl1 -0.00043 0.00320 -0.00125
Tl2 -0.00032 -0.00074 0.00032
Tl3 -0.00006 -0.00161 0.00074
Tl4 0.00290 -0.00403 -0.00041
Rb1 0.00026 0.00013 0.00032
Rb2 0.00018 -0.00070 0.00033
Rb3 0.00166 -0.00340 0.00015
Rb4 0.00041 0.00037 -0.00259
P1 0.00184 -0.00293 0.00692
P2 -0.00451 0.00445 0.00274
P3 -0.00638 -0.00923 0.00698
P4 0.00199 0.00453 0.00061
P5 0.00040 0.00653 -0.00992
P6 0.00004 -0.00879 0.00333
P7 -0.00357 -0.01357 -0.00427
P8 0.00224 -0.00219 0.00048
P9 -0.00077 -0.00314 0.00168
P10 -0.00291 0.00143 -0.00340
P11 -0.00276 0.01194 -0.00249
P12 0.00226 -0.00078 0.00112
O1 -0.00308 0.00034 -0.00192
O2 0.00078 -0.00162 -0.00144
O3 0.00195 0.00419 -0.00312
O4 0.00140 -0.00066 -0.00271
O5 0.00039 -0.00253 0.00119
O6 0.00211 -0.00317 0.00091
O7 -0.00043 -0.00552 0.00094
O8 -0.00289 -0.00092 -0.00044
O9 0.00015 -0.00366 0.00337
O10 0.00128 -0.00059 0.00032
O11 -0.00029 -0.00079 -0.00293
O12 0.00000 -0.00179 -0.00174
O13 0.00002 -0.00293 0.00308
O14 -0.00114 0.00788 0.00465
O15 0.00448 0.00162 0.00193
O16 -0.00040 0.00013 0.00181
O17 0.00085 0.00126 0.00006
O18 0.00020 0.00226 -0.00043
O19 0.00036 0.00233 -0.00147
O20 -0.00086 0.00096 -0.00021
O21 -0.00009 -0.00359 0.00290
O22 0.00021 0.00145 -0.00116
O23 0.00035 0.00434 -0.00231
O24 -0.00067 0.00035 -0.00083
O25 -0.00181 0.00173 -0.00140
O26 0.00023 -0.00531 -0.00081
O27 0.00069 -0.00321 0.00072
O28 0.00072 0.00230 -0.00020
O29 0.00073 0.00307 -0.00186
O30 0.00210 -0.00007 0.00095
O31 -0.00045 -0.00392 -0.00053
O32 -0.00219 -0.00019 -0.00064
O33 0.00039 0.00139 -0.00056
O34 -0.00042 0.00117 0.00312
O35 0.00158 -0.00330 0.00114
O36 -0.00014 -0.00014 -0.00115

K2 moved by 0.00143 0.00108 0.01489
K1 0.00186 -0.00078 0.00356
K2 -0.00529 0.00057 -0.03624
K3 0.00094 0.00097 -0.00109
K4 -0.00093 -0.00145 -0.00082
Tl1 0.00312 0.00107 0.00004
Tl2 -0.00018 -0.00070 0.00252
Tl3 -0.00002 -0.00096 0.00214
Tl4 -0.00050 0.00006 -0.00329
Rb1 0.00006 -0.00036 0.00260
Rb2 0.00023 0.00008 0.00084
Rb3 -0.00032 0.00001 -0.00203
Rb4 -0.00028 0.00246 0.00273
P1 0.00286 -0.00684 0.00749
P2 -0.01549 -0.00600 0.00557
P3 -0.00153 -0.00136 -0.00916
P4 0.00433 -0.00022 0.00959
P5 -0.00564 0.00740 0.01577
P6 -0.00130 -0.00148 0.00140
P7 0.00304 0.00597 -0.00278
P8 0.00234 0.00313 0.00459
P9 -0.00145 0.00073 0.00060
P10 -0.00111 0.00512 0.00154
P11 0.00476 0.00687 -0.00620
P12 0.00224 -0.00056 0.00307
O1 -0.00383 0.00118 -0.00279
O2 0.00112 0.00394 0.00444
O3 0.00387 0.00036 0.00232
O4 0.00082 0.00135 -0.00319
O5 0.00277 0.00083 -0.00378
O6 0.00433 0.00062 0.00444
O7 0.00113 -0.00093 0.00486
O8 -0.00383 -0.00046 -0.00286
O9 0.00120 -0.00187 0.00699
O10 0.00356 0.00078 -0.00226
O11 -0.00038 0.00079 0.00320
O12 0.00039 -0.00106 -0.00605
O13 -0.00360 0.00005 -0.00486
O14 -0.00101 -0.00011 0.00108
O15 0.00153 -0.00083 0.00050
O16 0.00077 -0.00367 -0.00451
O17 0.00070 -0.00052 -0.00063
O18 0.00032 0.00093 0.00007
O19 -0.00081 -0.00208 0.00124
O20 -0.00155 -0.00062 -0.00165
O21 0.00128 -0.00055 0.00173
O22 0.00048 0.00030 -0.00135
O23 -0.00125 -0.00247 0.00101
O24 -0.00001 -0.00053 -0.00286
O25 -0.00081 -0.00005 -0.00143
O26 -0.00258 -0.00634 -0.00123
O27 0.00296 -0.00079 0.00165
O28 0.00091 0.00114 -0.00084
O29 0.00135 0.00446 -0.00192
O30 0.00156 -0.00145 0.00013
O31 -0.00033 -0.00299 0.00324
O32 -0.00229 -0.00015 -0.00109
O33 0.00075 -0.00078 0.00131
O34 -0.00027 0.00017 0.00036
O35 -0.00110 -0.00187 0.00498
O36 0.00016 -0.00055 -0.00271

K2 moved by -0.00143 -0.00108 -0.01489
K1 -0.00100 0.00168 -0.00320
K2 0.00506 -0.00054 0.03640
K3 0.00028 -0.00148 -0.00017
K4 0.00152 0.00249 0.00074
Tl1 -0.00224 -0.00077 -0.00003
Tl2 -0.00049 -0.00067 -0.00223
Tl3 -0.00012 -0.00061 -0.00149
Tl4 -0.00012 0.00035 0.00263
Rb1 0.00050 -0.00050 -0.00147
Rb2 0.00025 0.00024 -0.00059
Rb3 0.00007 -0.00019 0.00225
Rb4 0.00042 -0.00186 -0.00378
P1 -0.00108 0.00660 -0.00859
P2 0.01293 0.00434 -0.00518
P3 0.00215 0.00327 0.00728
P4 0.00011 0.00143 -0.00637
P5 0.00252 -0.00687 -0.01537
P6 -0.00136 0.00032 -0.00273
P7 -0.00048 -0.00391 0.00032
P8 0.00234 -0.00365 -0.00236
P9 -0.00090 -0.00137 0.00187
P10 -0.00295 -0.00338 -0.00277
P11 -0.00452 -0.00288 0.00656
P12 0.00160 0.00194 -0.00301
O1 0.00065 -0.00255 0.00268
O2 -0.00149 -0.00416 -0.00178
O3 0.00157 -0.00228 0.00066
O4 0.00111 0.00129 0.00281
O5 -0.00156 0.00176 0.00484
O6 0.00044 -0.00011 -0.00404
O7 -0.00216 0.00027 -0.00439
O8 -0.00173 0.00032 0.00107
O9 -0.00250 0.00121 -0.00307
O10 -0.00248 -0.00012 0.00379
O11 -0.00105 0.00086 -0.00684
O12 -0.00048 -0.00066 0.00161
O13 0.00042 -0.00146 0.00563
O14 -0.00083 0.00192 0.00203
O15 0.00265 0.00162 0.00009
O16 -0.00056 0.00321 0.00335
O17 0.00037 0.00105 0.00050
O18 0.00061 -0.00009 0.00086
O19 -0.00161 -0.00253 -0.00199
O20 -0.00051 0.00123 0.00056
O21 -0.00004 0.00080 -0.00062
O22 0.00004 -0.00034 0.00161
O23 -0.00018 0.00133 -0.00346
O24 -0.00109 0.00029 0.00101
O25 -0.00152 0.00146 -0.00066
O26 0.00051 0.00005 -0.00029
O27 -0.00352 0.00135 -0.00304
O28 0.00085 0.00091 0.00010
O29 -0.00006 -0.00109 0.00162
O30 0.00271 0.00130 -0.00005
O31 -0.00107 -0.00319 -0.00290
O32 -0.00178 -0.00078 0.00078
O33 0.00047 -0.00013 -0.00063
O34 -0.00038 0.00198 0.00373
O35 0.00024 0.00180 -0.00516
O36 -0.00048 -0.00050 0.00095

K3 moved by 0.01500 0.00001 -0.00002
K1 0.00040 0.00055 0.00003
K2 -0.00057 0.00029 0.00043
K3 -0.02942 -0.00050 -0.00262
K4 0.00152 -0.00122 -0.00015
Tl1 0.00180 -0.00263 0.00014
Tl2 -0.00045 -0.00122 0.00211
Tl3 -0.00076 -0.00135 -0.00003
Tl4 -0.00034 0.00228 -0.00205
Rb1 0.00051 -0.00033 0.00042
Rb2 0.00049 0.00015 -0.00003
Rb3 0.00443 0.00040 0.00209
Rb4 -0.00012 0.00024 -0.00044
P1 -0.00001 0.00129 0.00015
P2 -0.00160 -0.00172 -0.00015
P3 -0.00286 -0.00042 -0.00747
P4 0.00060 0.00154 0.00071
P5 -0.00089 0.00745 -0.00551
P6 -0.00201 0.00078 0.00000
P7 0.00157 -0.00259 0.00459
P8 0.00600 0.00171 -0.00767
P9 0.02389 0.00277 0.00940
P10 -0.00075 0.00016 0.00005
P11 0.00113 0.00227 -0.00047
P12 0.00356 0.00382 0.00139
O1 -0.00116 -0.00121 -0.00014
O2 -0.00024 0.00072 0.00258
O3 0.00483 -0.00174 0.00198
O4 0.00131 0.00071 -0.00053
O5 -0.00064 -0.00069 0.00151
O6 0.00258 0.00044 0.00052
O7 -0.00091 -0.00076 0.00022
O8 -0.00199 0.00006 -0.00099
O9 -0.00019 -0.00025 0.00159
O10 0.00029 0.00062 0.00083
O11 0.00153 0.00086 -0.00114
O12 0.00033 -0.00110 -0.00197
O13 0.00060 -0.00201 0.00223
O14 -0.00039 0.00021 -0.00045
O15 0.00064 0.00141 -0.00115
O16 -0.00056 -0.00082 0.00091
O17 0.00269 -0.00160 0.00038
O18 0.00063 0.00022 0.00020
O19 -0.00130 -0.00200 0.00231
O20 0.00146 0.00090 -0.00064
O21 0.00310 0.00000 0.00147
O22 0.00074 -0.00046 -0.00018
O23 0.00222 -0.00141 -0.00041
O24 -0.00156 -0.00006 0.00070
O25 -0.00902 0.00113 -0.00115
O26 -0.00135 -0.00287 -0.00060
O27 -0.00063 0.00046 -0.00063
O28 -0.00179 -0.00144 -0.00231
O29 0.00258 0.00156 -0.00022
O30 0.00134 -0.00009 0.00046
O31 0.00034 -0.00133 -0.00093
O32 -0.00327 -0.00093 -0.00008
O33 -0.00649 -0.00230 -0.00009
O34 -0.00063 0.00123 0.00193
O35 -0.00116 -0.00012 0.00032
O36 -0.00003 -0.00108 -0.00144

K3 moved by -0.01500 -0.00001 0.00002
K1 0.00048 0.00033 0.00035
K2 0.00062 -0.00025 -0.00031
K3 0.03019 0.00041 0.00109
K4 -0.00091 0.00228 0.00009
Tl1 -0.00096 0.00289 -0.00011
Tl2 -0.00024 -0.00016 -0.00180
Tl3 0.00063 -0.00022 0.00066
Tl4 -0.00029 -0.00187 0.00137
Rb1 0.00006 -0.00053 0.00070
Rb2 -0.00001 0.00016 0.00027
Rb3 -0.00470 -0.00058 -0.00192
Rb4 0.00024 0.00039 -0.00060
P1 0.00168 -0.00153 -0.00127
P2 -0.00110 0.00004 0.00056
P3 0.00344 0.00235 0.00554
P4 0.00378 -0.00030 0.00245
P5 -0.00204 -0.00716 0.00573
P6 -0.00065 -0.00194 -0.00135
P7 0.00098 0.00461 -0.00704
P8 -0.00121 -0.00230 0.01006
P9 -0.02601 -0.00344 -0.00668
P10 -0.00330 0.00160 -0.00131
P11 -0.00089 0.00164 0.00073
P12 0.00026 -0.00237 -0.00130
O1 -0.00200 -0.00017 0.00003
O2 -0.00011 -0.00092 0.00010
O3 0.00062 -0.00017 0.00102
O4 0.00064 0.00193 0.00016
O5 0.00179 0.00328 -0.00043
O6 0.00197 -0.00004 0.00052
O7 0.00003 0.00009 0.00030
O8 -0.00355 -0.00019 -0.00080
O9 -0.00135 -0.00006 0.00193
O10 0.00078 0.00005 0.00072
O11 -0.00294 0.00074 -0.00253
O12 -0.00042 -0.00063 -0.00246
O13 -0.00380 0.00060 -0.00140
O14 -0.00146 0.00162 0.00356
O15 0.00354 -0.00061 0.00174
O16 0.00075 0.00040 -0.00209
O17 -0.00102 0.00204 -0.00029
O18 0.00029 0.00062 0.00075
O19 -0.00110 -0.00261 -0.00303
O20 -0.00357 -0.00029 -0.00042
O21 -0.00196 -0.00012 -0.00058
O22 -0.00022 0.00042 0.00046
O23 -0.00373 0.00041 -0.00221
O24 0.00043 -0.00016 -0.00257
O25 0.00659 0.00031 -0.00096
O26 -0.00075 -0.00341 -0.00090
O27 0.00012 0.00009 -0.00069
O28 0.00355 0.00342 0.00150
O29 -0.00126 0.00181 -0.00007
O30 0.00292 -0.00007 -0.00037
O31 -0.00172 -0.00473 0.00130
O32 -0.00081 -0.00002 -0.00024
O33 0.00769 0.00135 0.00075
O34 -0.00003 0.00091 0.00217
O35 0.00033 0.00005 -0.00049
O36 -0.00028 0.00001 -0.00033

K3 moved by 0.00078 0.01498 -0.00001
K1 0.00045 0.00046 0.00004
K2 0.00016 0.00252 0.00111
K3 -0.00120 -0.02576 0.00205
K4 -0.00179 0.00375 0.00007
Tl1 -0.00112 0.00404 -0.00011
Tl2 -0.00080 -0.00136 -0.00106
Tl3 -0.00049 -0.00152 0.00319
Tl4 0.00163 0.00193 -0.00301
Rb1 0.00033 0.00048 0.00015
Rb2 0.00018 -0.00050 0.00022
Rb3 0.00065 -0.00231 0.00120
Rb4 0.00006 0.00094 -0.00083
P1 0.00570 0.01424 0.00159
P2 -0.00141 0.00097 0.00061
P3 -0.00138 -0.00543 0.00886
P4 0.00076 0.00824 -0.00268
P5 0.00448 0.00969 -0.00818
P6 -0.00080 -0.00493 0.00036
P7 0.00051 0.00423 -0.00919
P8 0.00525 -0.00564 -0.00166
P9 0.00149 -0.01026 0.00406
P10 -0.00165 0.00302 -0.00173
P11 -0.00032 0.00494 0.00033
P12 0.00284 0.00058 0.00232
O1 -0.00402 -0.00212 -0.00121
O2 0.00030 -0.00032 -0.00089
O3 0.00117 0.00146 -0.00130
O4 0.00101 -0.00536 -0.00293
O5 -0.00037 -0.00242 0.00198
O6 0.00219 -0.00032 0.00030
O7 -0.00079 -0.00161 -0.00007
O8 -0.00251 -0.00150 0.00015
O9 -0.00209 -0.00502 0.00297
O10 0.00071 -0.00017 0.00081
O11 0.00013 0.00429 -0.00392
O12 -0.00004 -0.00219 -0.00095
O13 -0.00025 -0.00551 0.00509
O14 -0.00150 0.00305 0.00430
O15 0.00337 -0.00080 0.00239
O16 -0.00080 0.00170 0.00257
O17 0.00029 0.00489 -0.00069
O18 0.00039 0.00141 0.00013
O19 -0.00064 0.00154 -0.00123
O20 -0.00038 0.00380 -0.00102
O21 0.00059 0.00154 0.00201
O22 -0.00010 0.00122 -0.00037
O23 -0.00213 0.00230 -0.00127
O24 -0.00119 0.00092 -0.00035
O25 -0.00213 0.00428 -0.00245
O26 -0.00090 -0.00489 -0.00137
O27 0.00024 -0.00076 -0.00045
O28 -0.00043 0.00303 -0.00059
O29 -0.00080 0.00107 -0.00076
O30 0.00176 -0.00061 0.00124
O31 -0.00076 -0.00464 0.00163
O32 -0.00207 -0.00072 -0.00083
O33 -0.00060 0.00254 -0.00113
O34 -0.00046 0.00049 0.00242
O35 -0.00061 -0.00223 -0.00026
O36 -0.00008 -0.00066 -0.00163

K3 moved by -0.00078 -0.01498 0.00001
K1 0.00043 0.00043 0.00033
K2 -0.00012 -0.00249 -0.00100
K3 0.00278 0.02511 -0.00311
K4 0.00235 -0.00269 -0.00014
Tl1 0.00199 -0.00375 0.00014
Tl2 0.00012 0.00000 0.00133
Tl3 0.00034 -0.00007 -0.00252
Tl4 -0.00220 -0.00153 0.00231
Rb1 0.00024 -0.00133 0.00098
Rb2 0.00030 0.00081 0.00002
Rb3 -0.00091 0.00217 -0.00096
Rb4 0.00006 -0.00031 -0.00020
P1 -0.00390 -0.01429 -0.00265
P2 -0.00128 -0.00264 -0.00021
P3 0.00201 0.00742 -0.01080
P4 0.00367 -0.00701 0.00592
P5 -0.00760 -0.00942 0.00845
P6 -0.00187 0.00376 -0.00171
P7 0.00202 -0.00223 0.00670
P8 -0.00050 0.00520 0.00386
P9 -0.00388 0.00950 -0.00160
P10 -0.00239 -0.00126 0.00047
P11 0.00056 -0.00101 -0.00008
P12 0.00101 0.00073 -0.00222
O1 0.00079 0.00076 0.00106
O2 -0.00066 0.00011 0.00357
O3 0.00428 -0.00338 0.00431
O4 0.00093 0.00797 0.00253
O5 0.00155 0.00500 -0.00090
O6 0.00235 0.00070 0.00074
O7 -0.00009 0.00092 0.00059
O8 -0.00305 0.00135 -0.00196
O9 0.00052 0.00468 0.00057
O10 0.00036 0.00083 0.00075
O11 -0.00150 -0.00283 0.00011
O12 -0.00004 0.00046 -0.00351
O13 -0.00293 0.00413 -0.00431
O14 -0.00034 -0.00121 -0.00118
O15 0.00081 0.00159 -0.00179
O16 0.00101 -0.00219 -0.00378
O17 0.00083 -0.00434 0.00057
O18 0.00055 -0.00056 0.00082
O19 -0.00179 -0.00617 0.00048
O20 -0.00171 -0.00319 -0.00003
O21 0.00044 -0.00181 -0.00113
O22 0.00061 -0.00125 0.00064
O23 0.00060 -0.00332 -0.00134
O24 0.00006 -0.00115 -0.00148
O25 -0.00021 -0.00285 0.00035
O26 -0.00120 -0.00140 -0.00013
O27 -0.00075 0.00130 -0.00086
O28 0.00218 -0.00093 -0.00015
O29 0.00213 0.00278 0.00062
O30 0.00250 0.00045 -0.00113
O31 -0.00062 -0.00141 -0.00125
O32 -0.00200 -0.00020 0.00050
O33 0.00183 -0.00340 0.00179
O34 -0.00020 0.00165 0.00168
O35 -0.00022 0.00215 0.00010
O36 -0.00024 -0.00038 -0.00014

K3 moved by 0.00143 0.00108 0.01489
K1 0.00046 0.00040 0.00186
K2 0.00025 0.00108 -0.00038
K3 -0.00404 0.00054 -0.03480
K4 0.00025 0.00046 -0.00213
Tl1 0.00008 0.00016 -0.00283
Tl2 0.00138 -0.00218 0.00387
Tl3 -0.00025 0.00199 0.00471
Tl4 -0.00185 -0.00236 -0.00128
Rb1 0.00023 -0.00048 0.00115
Rb2 0.00004 0.00028 0.00214
Rb3 0.00224 0.00079 0.00031
Rb4 0.00010 0.00027 0.00081
P1 0.00267 0.00498 -0.00303
P2 -0.00170 0.00226 0.00436
P3 -0.00402 0.00773 0.01364
P4 0.00282 -0.00006 0.00269
P5 -0.00329 -0.00198 -0.00788
P6 0.00020 -0.00143 0.00825
P7 0.00309 -0.00526 0.00761
P8 -0.01001 -0.00543 0.00584
P9 0.00326 0.00364 -0.00505
P10 -0.00198 -0.00033 0.00327
P11 0.00016 0.00273 0.00027
P12 0.00235 0.00464 0.00138
O1 -0.00193 -0.00199 0.00051
O2 0.00058 -0.00334 -0.00248
O3 0.00130 -0.00030 -0.00394
O4 0.00072 0.00036 -0.00022
O5 0.00115 0.00128 0.00222
O6 0.00206 -0.00049 -0.00083
O7 -0.00052 -0.00098 -0.00001
O8 -0.00322 0.00019 -0.00051
O9 -0.00147 -0.00182 0.00444
O10 0.00094 0.00021 -0.00184
O11 0.00032 -0.00019 -0.00045
O12 -0.00007 -0.00041 -0.00299
O13 -0.00051 0.00039 0.00151
O14 -0.00091 0.00060 -0.00179
O15 -0.00006 0.00217 -0.00282
O16 0.00119 0.00351 0.00256
O17 0.00272 0.00024 0.00376
O18 -0.00044 0.00034 -0.00181
O19 0.00090 -0.00226 -0.00434
O20 -0.00097 -0.00065 0.00476
O21 0.00095 0.00000 0.00537
O22 0.00090 -0.00011 -0.00422
O23 0.00119 -0.00096 0.00172
O24 0.00212 0.00021 -0.00331
O25 0.00218 -0.00023 0.00115
O26 -0.00104 -0.00324 -0.00154
O27 -0.00013 -0.00021 -0.00150
O28 -0.00057 -0.00158 -0.00071
O29 0.00059 0.00134 0.00233
O30 0.00207 0.00015 -0.00122
O31 0.00011 -0.00064 -0.00142
O32 -0.00229 -0.00160 -0.00027
O33 -0.00008 -0.00239 0.00516
O34 0.00039 0.00075 -0.00045
O35 -0.00028 0.00051 0.00053
O36 -0.00027 -0.00128 -0.00212

K3 moved by -0.00143 -0.00108 -0.01489
K1 0.00042 0.00048 -0.00148
K2 -0.00021 -0.00105 0.00051
K3 0.00551 -0.00097 0.03336
K4 0.00036 0.00056 0.00207
Tl1 0.00076 0.00016 0.00287
Tl2 -0.00202 0.00078 -0.00356
Tl3 0.00010 -0.00351 -0.00404
Tl4 0.00126 0.00277 0.00065
Rb1 0.00034 -0.00038 -0.00003
Rb2 0.00044 0.00004 -0.00191
Rb3 -0.00253 -0.00095 -0.00007
Rb4 0.00003 0.00036 -0.00185
P1 -0.00096 -0.00518 0.00190
P2 -0.00099 -0.00396 -0.00394
P3 0.00480 -0.00598 -0.01575
P4 0.00157 0.00130 0.00045
P5 0.00034 0.00235 0.00803
P6 -0.00290 0.00031 -0.00967
P7 -0.00059 0.00735 -0.01008
P8 0.01458 0.00485 -0.00358
P9 -0.00560 -0.00434 0.00744
P10 -0.00208 0.00210 -0.00452
P11 0.00008 0.00118 0.00001
P12 0.00149 -0.00324 -0.00134
O1 -0.00125 0.00062 -0.00062
O2 -0.00094 0.00317 0.00517
O3 0.00414 -0.00161 0.00702
O4 0.00122 0.00227 -0.00015
O5 0.00001 0.00131 -0.00113
O6 0.00248 0.00089 0.00187
O7 -0.00036 0.00031 0.00052
O8 -0.00231 -0.00032 -0.00127
O9 -0.00008 0.00149 -0.00092
O10 0.00013 0.00047 0.00338
O11 -0.00168 0.00169 -0.00341
O12 -0.00001 -0.00131 -0.00143
O13 -0.00266 -0.00181 -0.00065
O14 -0.00092 0.00120 0.00490
O15 0.00425 -0.00138 0.00342
O16 -0.00096 -0.00392 -0.00370
O17 -0.00150 0.00027 -0.00385
O18 0.00138 0.00050 0.00276
O19 -0.00337 -0.00236 0.00363
O20 -0.00135 0.00111 -0.00519
O21 0.00035 0.00009 -0.00448
O22 -0.00038 0.00006 0.00451
O23 -0.00284 0.00010 -0.00449
O24 -0.00323 -0.00043 0.00147
O25 -0.00448 0.00163 -0.00319
O26 -0.00106 -0.00305 0.00003
O27 -0.00040 0.00077 0.00017
O28 0.00231 0.00363 -0.00002
O29 0.00072 0.00212 -0.00259
O30 0.00220 -0.00031 0.00131
O31 -0.00150 -0.00543 0.00179
O32 -0.00178 0.00066 -0.00003
O33 0.00132 0.00149 -0.00448
O34 -0.00104 0.00138 0.00454
O35 -0.00055 -0.00058 -0.00072
O36 -0.00006 0.00022 0.00037

K4 moved by 0.01500 0.00001 -0.00002
K1 0.00032 0.00039 0.00034
K2 0.00037 0.00169 -0.00133
K3 0.00182 -0.00240 -0.00064
K4 -0.03019 0.00092 -0.00115
Tl1 0.00195 -0.00150 -0.00042
Tl2 -0.00008 -0.00053 -0.00012
Tl3 -0.00018 -0.00140 0.00250
Tl4 0.00510 0.00028 0.00192
Rb1 -0.00023 -0.00071 0.00042
Rb2 0.00017 0.00024 -0.00001
Rb3 -0.00072 0.00012 0.00040
Rb4 0.00031 0.00035 -0.00063
P1 0.02584 0.00352 0.00783
P2 -0.00055 -0.00136 0.00084
P3 0.00132 0.00100 -0.00108
P4 0.00400 0.00363 0.00302
P5 -0.00157 0.00264 0.00090
P6 -0.00150 -0.00166 -0.00087
P7 -0.00144 -0.00022 -0.00833
P8 0.00082 0.00082 0.00041
P9 -0.00066 0.00627 -0.00420
P10 -0.00269 0.00220 -0.00016
P11 0.00017 -0.00066 0.00476
P12 0.00608 0.00216 -0.00881
O1 -0.00958 -0.00015 -0.00051
O2 -0.00041 0.00008 0.00133
O3 0.00227 -0.00061 0.00134
O4 -0.00156 -0.00125 -0.00223
O5 0.00216 0.00122 0.00044
O6 0.00181 0.00017 0.00057
O7 0.00030 0.00092 -0.00067
O8 -0.00407 -0.00060 -0.00083
O9 -0.00789 -0.00223 0.00128
O10 0.00043 0.00041 0.00057
O11 -0.00123 0.00090 -0.00189
O12 -0.00007 -0.00143 -0.00278
O13 -0.00162 -0.00135 0.00035
O14 -0.00103 0.00185 0.00298
O15 0.00394 -0.00045 0.00088
O16 0.00042 -0.00120 -0.00107
O17 -0.00026 -0.00135 0.00115
O18 0.00072 0.00069 0.00041
O19 -0.00158 -0.00276 -0.00052
O20 -0.00041 0.00048 -0.00065
O21 0.00088 -0.00041 0.00052
O22 -0.00002 0.00035 0.00010
O23 0.00145 -0.00081 -0.00022
O24 -0.00022 -0.00037 -0.00077
O25 0.00112 -0.00060 0.00056
O26 -0.00060 -0.00388 -0.00246
O27 -0.00136 0.00108 -0.00186
O28 0.00019 0.00055 0.00107
O29 0.00224 -0.00055 0.00005
O30 0.00245 -0.00028 -0.00021
O31 -0.00171 -0.00254 0.00293
O32 0.00053 -0.00002 -0.00109
O33 0.00288 0.00027 0.00070
O34 0.00014 0.00067 0.00170
O35 0.00245 -0.00225 0.00260
O36 -0.00117 -0.00038 0.00066

K4 moved by -0.01500 -0.00001 0.00002
K1 0.00056 0.00050 0.00004
K2 -0.00035 -0.00164 0.00144
K3 -0.00061 0.00187 -0.00061
K4 0.03037 0.00052 0.00080
Tl1 -0.00108 0.00182 0.00046
Tl2 -0.00059 -0.00084 0.00041
Tl3 0.00003 -0.00016 -0.00183
Tl4 -0.00572 0.00010 -0.00265
Rb1 0.00080 -0.00016 0.00069
Rb2 0.00031 0.00007 0.00025
Rb3 0.00046 -0.00028 -0.00018
Rb4 -0.00019 0.00028 -0.00041
P1 -0.02386 -0.00371 -0.00873
P2 -0.00214 -0.00034 -0.00043
P3 -0.00069 0.00094 -0.00091
P4 0.00040 -0.00231 0.00017
P5 -0.00146 -0.00237 -0.00067
P6 -0.00118 0.00050 -0.00050
P7 0.00392 0.00224 0.00591
P8 0.00385 -0.00136 0.00181
P9 -0.00166 -0.00695 0.00667
P10 -0.00134 -0.00043 -0.00108
P11 0.00009 0.00457 -0.00446
P12 -0.00213 -0.00083 0.00904
O1 0.00628 -0.00119 0.00038
O2 0.00005 -0.00026 0.00137
O3 0.00318 -0.00131 0.00168
O4 0.00350 0.00380 0.00178
O5 -0.00099 0.00140 0.00063
O6 0.00273 0.00022 0.00048
O7 -0.00117 -0.00159 0.00119
O8 -0.00148 0.00044 -0.00097
O9 0.00630 0.00185 0.00225
O10 0.00063 0.00026 0.00098
O11 -0.00021 0.00072 -0.00173
O12 0.00000 -0.00031 -0.00166
O13 -0.00153 -0.00006 0.00049
O14 -0.00081 -0.00002 0.00013
O15 0.00024 0.00124 -0.00028
O16 -0.00020 0.00078 -0.00008
O17 0.00132 0.00187 -0.00128
O18 0.00021 0.00015 0.00053
O19 -0.00085 -0.00184 -0.00020
O20 -0.00164 0.00014 -0.00044
O21 0.00046 0.00054 0.00035
O22 0.00054 -0.00039 0.00018
O23 -0.00284 -0.00036 -0.00229
O24 -0.00089 0.00014 -0.00107
O25 -0.00346 0.00201 -0.00266
O26 -0.00149 -0.00242 0.00094
O27 0.00082 -0.00051 0.00051
O28 0.00156 0.00151 -0.00183
O29 -0.00037 0.00381 -0.00013
O30 0.00180 0.00012 0.00032
O31 0.00036 -0.00352 -0.00255
O32 -0.00464 -0.00092 0.00081
O33 -0.00184 -0.00142 -0.00001
O34 -0.00080 0.00146 0.00239
O35 -0.00335 0.00232 -0.00295
O36 0.00083 -0.00067 -0.00244

K4 moved by 0.00078 0.01498 -0.00001
K1 0.00049 0.00097 -0.00001
K2 0.00173 0.00138 -0.00226
K3 -0.00106 0.00295 -0.00074
K4 -0.00091 -0.02934 0.00259
Tl1 -0.00282 0.00415 0.00022
Tl2 -0.00028 0.00054 -0.00017
Tl3 -0.00057 -0.00125 -0.00086
Tl4 0.00046 -0.00275 0.00097
Rb1 -0.00007 -0.00058 0.00247
Rb2 0.00027 0.00026 0.00001
Rb3 0.00015 0.00265 0.00102
Rb4 0.00008 -0.00027 -0.00031
P1 0.00378 -0.01014 0.00237
P2 -0.00168 0.00073 -0.00109
P3 -0.00016 0.00386 -0.00154
P4 0.00346 -0.00011 0.00457
P5 0.00361 0.01478 0.00355
P6 -0.00140 0.00138 -0.00020
P7 -0.00063 -0.00514 0.00914
P8 0.00080 0.00777 -0.00236
P9 0.00530 0.00927 -0.00689
P10 -0.00167 -0.00340 0.00031
P11 -0.00101 0.00471 -0.00780
P12 0.00489 -0.00438 -0.00213
O1 -0.00249 0.00271 -0.00149
O2 0.00002 -0.00137 0.00118
O3 0.00341 -0.00200 0.00193
O4 -0.00024 0.00345 -0.00029
O5 0.00035 0.00343 0.00159
O6 0.00239 -0.00013 0.00104
O7 -0.00042 -0.00178 0.00190
O8 -0.00299 -0.00027 -0.00193
O9 -0.00295 0.00311 0.00039
O10 0.00060 -0.00012 0.00125
O11 -0.00054 -0.00104 -0.00086
O12 -0.00004 -0.00094 -0.00325
O13 -0.00415 -0.00179 -0.00149
O14 -0.00044 0.00053 -0.00083
O15 0.00043 0.00272 -0.00246
O16 0.00034 -0.00704 -0.00369
O17 -0.00116 -0.00411 0.00129
O18 0.00040 -0.00008 0.00029
O19 -0.00144 -0.00332 -0.00046
O20 -0.00071 -0.00137 0.00024
O21 -0.00046 -0.00482 0.00142
O22 0.00049 -0.00055 0.00006
O23 -0.00013 0.00313 -0.00374
O24 -0.00052 -0.00154 0.00003
O25 -0.00030 -0.00426 0.00334
O26 -0.00146 -0.00093 0.00184
O27 0.00126 -0.00082 0.00138
O28 0.00004 0.00246 0.00235
O29 0.00073 0.00685 -0.00053
O30 0.00222 0.00080 -0.00040
O31 -0.00051 0.00090 -0.00056
O32 -0.00163 0.00279 -0.00107
O33 0.00018 0.00103 0.00147
O34 -0.00046 0.00210 0.00167
O35 -0.00172 0.00385 -0.00193
O36 -0.00078 0.00038 -0.00053

K4 moved by -0.00078 -0.01498 0.00001
K1 0.00040 -0.00008 0.00039
K2 -0.00167 -0.00135 0.00235
K3 0.00230 -0.00346 -0.00050
K4 0.00180 0.02999 -0.00250
Tl1 0.00362 -0.00384 -0.00019
Tl2 -0.00040 -0.00191 0.00047
Tl3 0.00042 -0.00029 0.00149
Tl4 -0.00105 0.00316 -0.00162
Rb1 0.00063 -0.00030 -0.00134
Rb2 0.00021 0.00007 0.00023
Rb3 -0.00042 -0.00282 -0.00082
Rb4 0.00004 0.00090 -0.00072
P1 -0.00207 0.00983 -0.00350
P2 -0.00101 -0.00243 0.00150
P3 0.00080 -0.00190 -0.00046
P4 0.00095 0.00129 -0.00137
P5 -0.00651 -0.01431 -0.00324
P6 -0.00127 -0.00252 -0.00117
P7 0.00318 0.00723 -0.01158
P8 0.00392 -0.00832 0.00467
P9 -0.00780 -0.00995 0.00941
P10 -0.00238 0.00514 -0.00156
P11 0.00123 -0.00082 0.00804
P12 -0.00096 0.00585 0.00216
O1 -0.00073 -0.00407 0.00137
O2 -0.00037 0.00118 0.00152
O3 0.00204 0.00007 0.00110
O4 0.00217 -0.00078 -0.00008
O5 0.00091 -0.00016 -0.00028
O6 0.00215 0.00053 0.00000
O7 -0.00044 0.00111 -0.00137
O8 -0.00256 0.00014 0.00013
O9 0.00140 -0.00337 0.00313
O10 0.00047 0.00079 0.00029
O11 -0.00090 0.00266 -0.00275
O12 -0.00005 -0.00077 -0.00119
O13 0.00093 0.00039 0.00229
O14 -0.00140 0.00128 0.00394
O15 0.00377 -0.00194 0.00307
O16 -0.00013 0.00660 0.00250
O17 0.00224 0.00463 -0.00143
O18 0.00053 0.00092 0.00066
O19 -0.00099 -0.00132 -0.00026
O20 -0.00136 0.00198 -0.00135
O21 0.00177 0.00492 -0.00055
O22 0.00003 0.00050 0.00022
O23 -0.00121 -0.00444 0.00109
O24 -0.00058 0.00131 -0.00191
O25 -0.00201 0.00570 -0.00549
O26 -0.00064 -0.00535 -0.00334
O27 -0.00179 0.00139 -0.00271
O28 0.00173 -0.00047 -0.00314
O29 0.00061 -0.00348 0.00024
O30 0.00205 -0.00096 0.00050
O31 -0.00087 -0.00697 0.00092
O32 -0.00247 -0.00372 0.00077
O33 0.00077 -0.00229 -0.00079
O34 -0.00020 0.00004 0.00243
O35 0.00076 -0.00380 0.00156
O36 0.00044 -0.00144 -0.00122

K4 moved by 0.00143 0.00108 0.01489
K1 0.00041 0.00027 0.00146
K2 -0.00123 -0.00196 -0.00070
K3 0.00047 -0.00010 -0.00273
K4 -0.00344 0.00095 -0.03980
Tl1 0.00030 -0.00002 -0.00297
Tl2 -0.00024 -0.00081 0.00103
Tl3 0.00173 -0.00244 0.00438
Tl4 0.00200 0.00117 -0.00047
Rb1 -0.00002 0.00154 0.00368
Rb2 0.00028 0.00013 0.00188
Rb3 0.00016 0.00119 -0.00036
Rb4 -0.00016 0.00043 0.00165
P1 0.00534 0.00433 -0.00667
P2 -0.00109 -0.00212 0.00367
P3 0.00045 0.00243 -0.00135
P4 0.00329 0.00458 0.00355
P5 0.00042 0.00510 -0.00152
P6 -0.00181 0.00288 0.00389
P7 -0.00330 0.00894 0.01451
P8 0.00247 -0.00106 0.00243
P9 -0.00320 -0.00278 -0.00665
P10 -0.00001 -0.00005 0.00799
P11 0.00241 -0.00425 0.00815
P12 -0.01217 -0.00404 0.00558
O1 0.00204 -0.00183 0.00231
O2 -0.00022 -0.00012 0.00075
O3 0.00291 -0.00160 0.00072
O4 -0.00037 -0.00153 -0.00069
O5 0.00100 0.00213 0.00389
O6 0.00208 0.00051 -0.00057
O7 0.00007 0.00206 -0.00124
O8 -0.00345 -0.00145 -0.00085
O9 -0.00141 -0.00190 0.00669
O10 0.00087 0.00044 -0.00134
O11 -0.00065 0.00035 -0.00084
O12 -0.00012 -0.00154 -0.00366
O13 -0.00221 -0.00185 0.00062
O14 -0.00018 -0.00284 -0.00266
O15 0.00020 0.00098 -0.00529
O16 -0.00001 -0.00107 -0.00085
O17 0.00096 0.00061 0.00144
O18 0.00023 -0.00029 -0.00092
O19 -0.00125 -0.00345 -0.00066
O20 -0.00118 0.00072 -0.00062
O21 0.00005 -0.00190 0.00273
O22 0.00074 -0.00021 -0.00275
O23 -0.00013 -0.00132 -0.00007
O24 -0.00035 0.00022 -0.00183
O25 -0.00001 0.00182 -0.00009
O26 -0.00122 -0.00324 -0.00374
O27 -0.00251 0.00214 -0.00354
O28 0.00241 0.00511 0.00263
O29 0.00256 0.00139 0.00373
O30 0.00120 -0.00022 -0.00196
O31 0.00157 -0.00367 -0.00421
O32 -0.00221 -0.00076 0.00768
O33 0.00099 -0.00046 0.00535
O34 0.00030 0.00068 -0.00217
O35 0.00153 -0.00179 0.00502
O36 0.00278 -0.00042 -0.00362

K4 moved by -0.00143 -0.00108 -0.01489
K1 0.00048 0.00061 -0.00108
K2 0.00128 0.00199 0.00084
K3 0.00073 -0.00039 0.00149
K4 0.00436 0.00009 0.03946
Tl1 0.00056 0.00030 0.00301
Tl2 -0.00043 -0.00056 -0.00075
Tl3 -0.00184 0.00086 -0.00371
Tl4 -0.00263 -0.00078 -0.00017
Rb1 0.00058 -0.00237 -0.00254
Rb2 0.00020 0.00018 -0.00165
Rb3 -0.00043 -0.00135 0.00059
Rb4 0.00028 0.00020 -0.00269
P1 -0.00359 -0.00457 0.00545
P2 -0.00160 0.00043 -0.00325
P3 0.00018 -0.00048 -0.00061
P4 0.00112 -0.00331 -0.00039
P5 -0.00340 -0.00480 0.00174
P6 -0.00086 -0.00405 -0.00525
P7 0.00602 -0.00712 -0.01714
P8 0.00220 0.00052 -0.00022
P9 0.00086 0.00217 0.00904
P10 -0.00408 0.00186 -0.00930
P11 -0.00221 0.00823 -0.00789
P12 0.01587 0.00538 -0.00547
O1 -0.00518 0.00045 -0.00237
O2 -0.00013 -0.00008 0.00194
O3 0.00254 -0.00031 0.00228
O4 0.00228 0.00415 0.00032
O5 0.00018 0.00060 -0.00278
O6 0.00247 -0.00012 0.00161
O7 -0.00095 -0.00275 0.00176
O8 -0.00210 0.00130 -0.00093
O9 -0.00012 0.00158 -0.00314
O10 0.00020 0.00022 0.00288
O11 -0.00079 0.00128 -0.00279
O12 0.00003 -0.00019 -0.00077
O13 -0.00096 0.00045 0.00022
O14 -0.00167 0.00469 0.00577
O15 0.00399 -0.00019 0.00596
O16 0.00022 0.00065 -0.00031
O17 0.00011 -0.00009 -0.00156
O18 0.00070 0.00114 0.00187
O19 -0.00118 -0.00116 -0.00007
O20 -0.00087 -0.00010 -0.00046
O21 0.00127 0.00202 -0.00186
O22 -0.00022 0.00018 0.00302
O23 -0.00122 0.00006 -0.00261
O24 -0.00075 -0.00045 0.00000
O25 -0.00231 -0.00040 -0.00198
O26 -0.00087 -0.00307 0.00223
O27 0.00199 -0.00158 0.00219
O28 -0.00062 -0.00303 -0.00335
O29 -0.00112 0.00194 -0.00397
O30 0.00308 0.00006 0.00206
O31 -0.00300 -0.00240 0.00460
O32 -0.00216 -0.00032 -0.00716
O33 0.00022 -0.00046 -0.00467
O34 -0.00095 0.00145 0.00628
O35 -0.00261 0.00205 -0.00556
O36 -0.00310 -0.00062 0.00187

Tl1 moved by 0.01500 0.00001 -0.00002
K1 0.00075 0.00056 -0.00003
K2 0.00540 0.00058 0.00216
K3 0.00200 -0.00187 -0.00098
K4 0.00180 -0.00281 -0.00007
Tl1 -0.03207 -0.00049 0.00222
Tl2 -0.00112 -0.00142 -0.00008
Tl3 0.00033 -0.00051 -0.00002
Tl4 -0.00165 0.00034 0.00053
Rb1 0.00008 -0.00098 0.00280
Rb2 0.00004 0.00008 0.00035
Rb3 -0.00008 0.00211 -0.00165
Rb4 0.00009 0.00039 -0.00078
P1 0.00139 0.01048 -0.01163
P2 -0.00229 0.00165 0.00077
P3 0.00000 -0.00365 0.00779
P4 0.00856 0.00227 -0.00878
P5 0.03330 0.01343 0.01033
P6 -0.00017 -0.00169 0.00040
P7 0.00244 0.00050 -0.00176
P8 0.00465 0.00493 0.00351
P9 -0.00210 0.00201 0.00177
P10 -0.00272 -0.00115 -0.00141
P11 -0.00395 0.00248 -0.01030
P12 -0.00062 0.00191 -0.00103
O1 0.00205 -0.00253 0.00245
O2 0.00064 -0.00143 -0.00134
O3 0.00081 0.00042 -0.00073
O4 -0.00050 0.00082 0.00237
O5 -0.00360 -0.00635 -0.00005
O6 0.00247 -0.00023 0.00023
O7 -0.00027 -0.00032 0.00330
O8 -0.00062 0.00024 -0.00039
O9 0.00165 -0.00253 0.00520
O10 0.00111 -0.00022 0.00050
O11 0.00221 0.00128 -0.00337
O12 -0.00156 -0.00061 -0.00028
O13 -0.01152 -0.00147 -0.00239
O14 -0.00128 0.00150 0.00177
O15 0.00171 0.00095 0.00028
O16 -0.00324 -0.00496 -0.00371
O17 0.00216 -0.00072 -0.00030
O18 -0.00021 0.00043 0.00046
O19 -0.00020 -0.00025 -0.00192
O20 -0.00278 -0.00064 -0.00068
O21 -0.00751 -0.00314 0.00025
O22 0.00010 0.00016 -0.00019
O23 -0.00129 -0.00040 -0.00106
O24 -0.00029 -0.00110 -0.00198
O25 -0.00055 -0.00043 -0.00102
O26 -0.00102 -0.00173 0.00172
O27 0.00299 -0.00120 0.00064
O28 0.00141 0.00002 -0.00078
O29 -0.00061 -0.00142 0.00202
O30 0.00278 0.00044 -0.00009
O31 -0.00123 -0.00310 0.00020
O32 -0.00094 0.00001 -0.00049
O33 0.00115 -0.00078 0.00050
O34 -0.00051 0.00159 0.00228
O35 0.00214 -0.00063 0.00312
O36 0.00035 -0.00088 -0.00065

Tl1 moved by -0.01500 -0.00001 0.00002
K1 0.00013 0.00032 0.00042
K2 -0.00536 -0.00056 -0.00213
K3 -0.00075 0.00138 -0.00027
K4 -0.00123 0.00380 -0.00001
Tl1 0.03280 0.00109 -0.00252
Tl2 0.00046 0.00004 0.00034
Tl3 -0.00047 -0.00105 0.00068
Tl4 0.00107 0.00005 -0.00119
Rb1 0.00046 0.00011 -0.00165
Rb2 0.00044 0.00023 -0.00011
Rb3 -0.00022 -0.00225 0.00185
Rb4 0.00004 0.00024 -0.00026
P1 0.00040 -0.01078 0.01056
P2 -0.00038 -0.00333 -0.00033
P3 0.00063 0.00556 -0.00969
P4 -0.00390 -0.00113 0.01227
P5 -0.03593 -0.01281 -0.00982
P6 -0.00250 0.00051 -0.00175
P7 0.00010 0.00152 -0.00073
P8 0.00002 -0.00532 -0.00124
P9 -0.00041 -0.00279 0.00069
P10 -0.00134 0.00293 0.00017
P11 0.00411 0.00144 0.01062
P12 0.00442 -0.00057 0.00109
O1 -0.00528 0.00118 -0.00259
O2 -0.00099 0.00123 0.00401
O3 0.00460 -0.00232 0.00370
O4 0.00240 0.00182 -0.00279
O5 0.00516 0.00874 0.00125
O6 0.00206 0.00062 0.00081
O7 -0.00057 -0.00036 -0.00278
O8 -0.00507 -0.00040 -0.00133
O9 -0.00347 0.00198 -0.00168
O10 -0.00004 0.00088 0.00103
O11 -0.00377 0.00051 -0.00046
O12 0.00142 -0.00111 -0.00421
O13 0.00809 0.00010 0.00319
O14 -0.00057 0.00033 0.00135
O15 0.00249 -0.00017 0.00033
O16 0.00348 0.00438 0.00244
O17 -0.00102 0.00138 0.00020
O18 0.00114 0.00041 0.00048
O19 -0.00223 -0.00435 0.00118
O20 0.00070 0.00121 -0.00043
O21 0.00883 0.00316 0.00063
O22 0.00042 -0.00019 0.00045
O23 -0.00014 -0.00073 -0.00138
O24 -0.00080 0.00084 0.00011
O25 -0.00170 0.00182 -0.00106
O26 -0.00107 -0.00457 -0.00325
O27 -0.00351 0.00175 -0.00199
O28 0.00037 0.00209 0.00006
O29 0.00190 0.00478 -0.00232
O30 0.00149 -0.00060 0.00019
O31 -0.00016 -0.00295 0.00018
O32 -0.00311 -0.00092 0.00017
O33 0.00011 -0.00009 0.00016
O34 -0.00014 0.00055 0.00181
O35 -0.00292 0.00052 -0.00333
O36 -0.00067 -0.00017 -0.00111

Tl1 moved by 0.00078 0.01498 -0.00001
K1 0.00036 -0.00030 0.00050
K2 0.00032 -0.00301 0.00133
K3 -0.00211 0.00371 -0.00067
K4 -0.00127 0.00443 -0.00032
Tl1 -0.00191 -0.02583 0.00199
Tl2 -0.00101 -0.00150 0.00404
Tl3 -0.00005 0.00102 -0.00045
Tl4 -0.00007 0.00510 0.00157
Rb1 -0.00008 -0.00130 -0.00054
Rb2 0.00034 0.00101 -0.00005
Rb3 0.00204 0.00187 -0.00283
Rb4 0.00006 0.00028 -0.00056
P1 0.00815 0.01304 -0.01456
P2 -0.00047 -0.00663 0.00187
P3 0.00040 0.00734 -0.01361
P4 0.00536 -0.00691 -0.00077
P5 -0.00043 -0.01457 0.00213
P6 -0.00197 0.00248 -0.00229
P7 0.00060 0.00505 -0.00094
P8 0.00444 -0.00095 0.00480
P9 0.00853 0.02136 0.00401
P10 -0.00207 0.00338 0.00056
P11 -0.00106 -0.00806 0.01455
P12 -0.00010 0.01173 -0.00565
O1 0.00023 -0.00648 0.00591
O2 -0.00104 0.00239 0.00486
O3 0.00493 -0.00312 0.00491
O4 -0.00018 0.00404 0.00438
O5 0.00171 0.00894 0.00055
O6 0.00214 0.00153 0.00008
O7 0.00046 0.00445 -0.00124
O8 -0.00264 0.00438 -0.00171
O9 -0.00136 -0.00151 0.00559
O10 0.00011 0.00187 -0.00017
O11 -0.00222 0.00117 0.00187
O12 -0.00080 0.00058 -0.00171
O13 -0.00154 0.00377 -0.00139
O14 -0.00056 -0.00141 0.00075
O15 0.00287 -0.00087 0.00034
O16 -0.00156 0.00270 -0.00036
O17 -0.00384 -0.00366 -0.00044
O18 0.00073 -0.00023 0.00115
O19 -0.00179 -0.00601 0.00170
O20 -0.00144 -0.00022 -0.00167
O21 0.00007 0.00454 -0.00146
O22 0.00051 -0.00108 0.00065
O23 -0.00082 -0.00274 -0.00086
O24 -0.00062 -0.00019 -0.00218
O25 -0.00503 -0.00100 -0.00306
O26 -0.00060 -0.00350 -0.00418
O27 -0.00295 0.00376 -0.00443
O28 0.00072 -0.00906 -0.00435
O29 -0.00123 -0.00363 0.00249
O30 0.00207 -0.00057 -0.00056
O31 -0.00095 -0.00459 -0.00036
O32 -0.00164 -0.00298 0.00114
O33 -0.00105 -0.00716 0.00247
O34 -0.00001 0.00042 0.00166
O35 -0.00052 0.00512 -0.00505
O36 -0.00015 -0.00241 0.00063

Tl1 moved by -0.00078 -0.01498 0.00001
K1 0.00052 0.00117 -0.00013
K2 -0.00028 0.00306 -0.00119
K3 0.00327 -0.00420 -0.00058
K4 0.00189 -0.00338 0.00027
Tl1 0.00301 0.02617 -0.00194
Tl2 0.00032 0.00007 -0.00371
Tl3 -0.00009 -0.00257 0.00110
Tl4 -0.00054 -0.00470 -0.00226
Rb1 0.00064 0.00046 0.00163
Rb2 0.00014 -0.00069 0.00029
Rb3 -0.00226 -0.00204 0.00301
Rb4 0.00006 0.00037 -0.00049
P1 -0.00663 -0.01326 0.01356
P2 -0.00221 0.00489 -0.00145
P3 0.00022 -0.00540 0.01157
P4 -0.00078 0.00830 0.00389
P5 -0.00264 0.01462 -0.00192
P6 -0.00071 -0.00364 0.00091
P7 0.00193 -0.00299 -0.00155
P8 0.00028 0.00026 -0.00252
P9 -0.01067 -0.02170 -0.00145
P10 -0.00197 -0.00158 -0.00183
P11 0.00130 0.01206 -0.01425
P12 0.00398 -0.01031 0.00581
O1 -0.00342 0.00509 -0.00607
O2 0.00068 -0.00255 -0.00214
O3 0.00052 0.00121 -0.00189
O4 0.00214 -0.00153 -0.00483
O5 -0.00037 -0.00631 0.00056
O6 0.00240 -0.00113 0.00096
O7 -0.00134 -0.00515 0.00173
O8 -0.00300 -0.00454 0.00004
O9 -0.00043 0.00087 -0.00207
O10 0.00096 -0.00119 0.00172
O11 0.00070 0.00054 -0.00557
O12 0.00067 -0.00231 -0.00268
O13 -0.00165 -0.00515 0.00223
O14 -0.00128 0.00323 0.00238
O15 0.00133 0.00164 0.00029
O16 0.00175 -0.00301 -0.00076
O17 0.00485 0.00452 0.00044
O18 0.00020 0.00108 -0.00020
O19 -0.00063 0.00140 -0.00241
O20 -0.00062 0.00086 0.00056
O21 0.00127 -0.00433 0.00231
O22 0.00000 0.00104 -0.00037
O23 -0.00061 0.00159 -0.00157
O24 -0.00049 -0.00001 0.00032
O25 0.00260 0.00243 0.00090
O26 -0.00149 -0.00281 0.00265
O27 0.00242 -0.00321 0.00309
O28 0.00103 0.01102 0.00353
O29 0.00255 0.00695 -0.00279
O30 0.00218 0.00040 0.00067
O31 -0.00043 -0.00149 0.00075
O32 -0.00245 0.00203 -0.00147
O33 0.00224 0.00619 -0.00178
O34 -0.00065 0.00171 0.00244
O35 -0.00022 -0.00540 0.00468
O36 -0.00016 0.00134 -0.00243

Tl1 moved by 0.00143 0.00108 0.01489
K1 0.00010 0.00053 0.00305
K2 0.00285 0.00097 0.00009
K3 0.00066 -0.00026 -0.00351
K4 -0.00013 0.00074 -0.00302
Tl1 -0.00033 0.00006 -0.03166
Tl2 -0.00031 0.00326 0.00553
Tl3 -0.00007 -0.00069 0.00152
Tl4 0.00042 0.00232 -0.00099
Rb1 0.00212 -0.00192 0.00461
Rb2 0.00030 0.00018 0.00199
Rb3 -0.00170 -0.00246 -0.00085
Rb4 0.00005 0.00009 0.00206
P1 -0.00191 -0.00235 -0.01373
P2 0.00104 -0.00162 0.01209
P3 0.00178 -0.00765 0.01261
P4 -0.02022 -0.00668 0.00610
P5 0.00278 0.00708 -0.00914
P6 -0.00116 -0.00229 0.00532
P7 0.00093 0.00256 -0.00091
P8 0.00321 0.00517 0.00339
P9 0.00213 0.00723 -0.00223
P10 -0.00200 0.00533 0.00477
P11 -0.00453 0.00580 0.01994
P12 0.00206 -0.00017 0.00102
O1 0.00007 0.00013 0.00200
O2 -0.00014 -0.00059 -0.00326
O3 -0.00051 0.00181 -0.00335
O4 0.00298 0.00730 0.00461
O5 0.00153 -0.00048 0.00553
O6 0.00090 -0.00003 -0.00261
O7 0.00161 -0.00009 -0.00381
O8 0.00340 -0.00013 0.00166
O9 -0.00135 -0.00189 0.00931
O10 0.00112 0.00025 -0.00505
O11 0.00096 0.00314 -0.00310
O12 0.00488 -0.00056 -0.00580
O13 0.00212 -0.00201 0.00454
O14 -0.00085 0.00058 0.00024
O15 0.00234 -0.00046 -0.00078
O16 -0.00138 -0.00375 -0.00065
O17 -0.00054 -0.00070 0.00278
O18 0.00016 0.00076 -0.00125
O19 -0.00025 0.00080 -0.00279
O20 -0.00160 -0.00147 -0.00083
O21 -0.00007 -0.00265 0.00681
O22 0.00125 -0.00040 -0.00361
O23 -0.00084 -0.00066 -0.00052
O24 -0.00073 -0.00113 -0.00269
O25 -0.00158 -0.00115 -0.00035
O26 -0.00020 -0.00734 -0.00651
O27 -0.00249 0.00158 -0.00759
O28 0.00060 -0.00063 -0.00046
O29 0.00116 0.00155 0.00250
O30 0.00166 -0.00105 -0.00151
O31 -0.00049 -0.00401 -0.00032
O32 -0.00234 0.00014 -0.00022
O33 -0.00004 -0.00316 0.00404
O34 0.00045 0.00043 -0.00110
O35 0.00019 0.00056 -0.00197
O36 -0.00004 0.00009 -0.00193

Tl1 moved by -0.00143 -0.00108 -0.01489
K1 0.00078 0.00036 -0.00268
K2 -0.00285 -0.00095 0.00006
K3 0.00056 -0.00027 0.00227
K4 0.00071 0.00033 0.00296
Tl1 0.00138 0.00035 0.03155
Tl2 -0.00037 -0.00457 -0.00522
Tl3 -0.00008 -0.00087 -0.00088
Tl4 -0.00103 -0.00193 0.00036
Rb1 -0.00152 0.00104 -0.00347
Rb2 0.00018 0.00014 -0.00175
Rb3 0.00144 0.00230 0.00110
Rb4 0.00006 0.00053 -0.00309
P1 0.00369 0.00224 0.01243
P2 -0.00377 -0.00003 -0.01174
P3 -0.00117 0.00969 -0.01463
P4 0.02423 0.00787 -0.00298
P5 -0.00579 -0.00687 0.00922
P6 -0.00152 0.00114 -0.00669
P7 0.00162 -0.00052 -0.00153
P8 0.00147 -0.00571 -0.00120
P9 -0.00452 -0.00792 0.00471
P10 -0.00206 -0.00359 -0.00602
P11 0.00494 -0.00203 -0.01985
P12 0.00175 0.00155 -0.00102
O1 -0.00325 -0.00152 -0.00207
O2 -0.00020 0.00037 0.00595
O3 0.00596 -0.00373 0.00637
O4 -0.00101 -0.00463 -0.00492
O5 -0.00020 0.00308 -0.00439
O6 0.00366 0.00042 0.00366
O7 -0.00251 -0.00059 0.00431
O8 -0.00901 -0.00009 -0.00291
O9 -0.00024 0.00150 -0.00575
O10 -0.00005 0.00041 0.00661
O11 -0.00257 -0.00136 -0.00072
O12 -0.00492 -0.00116 0.00139
O13 -0.00524 0.00058 -0.00358
O14 -0.00099 0.00124 0.00287
O15 0.00185 0.00126 0.00139
O16 0.00158 0.00335 -0.00045
O17 0.00162 0.00136 -0.00287
O18 0.00077 0.00008 0.00220
O19 -0.00218 -0.00544 0.00207
O20 -0.00045 0.00208 -0.00025
O21 0.00143 0.00279 -0.00591
O22 -0.00072 0.00035 0.00387
O23 -0.00059 -0.00047 -0.00195
O24 -0.00040 0.00090 0.00086
O25 -0.00072 0.00256 -0.00173
O26 -0.00190 0.00108 0.00501
O27 0.00195 -0.00104 0.00629
O28 0.00117 0.00270 -0.00027
O29 0.00013 0.00177 -0.00276
O30 0.00261 0.00091 0.00161
O31 -0.00090 -0.00204 0.00068
O32 -0.00172 -0.00107 -0.00007
O33 0.00127 0.00227 -0.00339
O34 -0.00111 0.00172 0.00519
O35 -0.00095 -0.00078 0.00159
O36 -0.00029 -0.00113 0.00020

Tl2 moved by 0.01500 0.00001 -0.00002
K1 0.00516 0.00066 -0.00118
K2 -0.00001 0.00001 0.00022
K3 0.00052 -0.00070 0.00111
K4 0.00055 0.00057 0.00003
Tl1 -0.00037 -0.00048 0.00018
Tl2 -0.02523 -0.00509 0.00244
Tl3 0.00170 -0.00418 0.00037
Tl4 -0.00057 0.00027 -0.00028
Rb1 0.00175 -0.00319 0.00005
Rb2 0.00023 0.00302 0.00235
Rb3 0.00016 -0.00005 -0.00006
Rb4 -0.00061 0.00042 -0.00109
P1 -0.00072 0.00056 0.00091
P2 -0.01045 -0.00012 0.00977
P3 -0.00241 0.00255 -0.00004
P4 0.00208 0.01107 0.00852
P5 0.00535 -0.00235 -0.00117
P6 0.00226 -0.00185 -0.00737
P7 0.00194 0.00019 -0.00209
P8 0.03833 0.00191 -0.01533
P9 0.00004 0.00465 -0.00486
P10 -0.00091 -0.00014 -0.00089
P11 0.00189 0.00134 0.00115
P12 0.00143 0.00443 0.00024
O1 -0.00066 -0.00171 0.00025
O2 0.00146 -0.00189 -0.00112
O3 0.00372 -0.00180 0.00327
O4 0.00162 -0.00046 -0.00195
O5 -0.00061 0.00170 0.00091
O6 0.00632 -0.00022 0.00047
O7 -0.00092 -0.00040 0.00007
O8 0.00032 -0.00071 -0.00159
O9 -0.00035 -0.00004 0.00107
O10 0.00532 -0.00003 -0.00276
O11 -0.00019 0.00059 -0.00229
O12 -0.00099 -0.00434 -0.00379
O13 -0.00471 -0.00089 -0.00173
O14 -0.00151 0.00233 0.00326
O15 0.00156 0.00078 0.00025
O16 -0.00618 0.00120 0.00354
O17 0.00329 -0.00022 -0.00082
O18 -0.00137 0.00050 0.00139
O19 -0.00074 -0.00268 -0.00065
O20 -0.01196 -0.00058 0.00353
O21 -0.00052 0.00030 0.00079
O22 0.00019 -0.00012 0.00161
O23 -0.00092 -0.00047 -0.00099
O24 -0.00689 -0.00011 0.00660
O25 -0.00599 0.00046 0.00086
O26 -0.00151 -0.00246 -0.00067
O27 -0.00025 0.00089 -0.00323
O28 0.00165 -0.00045 -0.00095
O29 0.00103 0.00177 -0.00072
O30 0.00179 0.00001 -0.00006
O31 -0.00068 -0.00269 0.00039
O32 -0.00253 -0.00094 -0.00016
O33 0.00020 -0.00131 0.00125
O34 -0.00111 0.00150 0.00262
O35 -0.00065 0.00022 -0.00042
O36 0.00072 -0.00125 -0.00116

Tl2 moved by -0.01500 -0.00001 0.00002
K1 -0.00427 0.00018 0.00164
K2 0.00006 0.00003 -0.00010
K3 0.00072 0.00020 -0.00238
K4 0.00004 0.00047 -0.00010
Tl1 0.00120 0.00079 -0.00011
Tl2 0.02413 0.00355 -0.00196
Tl3 -0.00182 0.00270 0.00030
Tl4 -0.00003 0.00013 -0.00038
Rb1 -0.00122 0.00231 0.00108
Rb2 0.00021 -0.00267 -0.00207
Rb3 -0.00042 -0.00011 0.00027
Rb4 0.00074 0.00022 0.00005
P1 0.00248 -0.00070 -0.00200
P2 0.00773 -0.00157 -0.00948
P3 0.00306 -0.00062 -0.00196
P4 0.00272 -0.00989 -0.00536
P5 -0.00824 0.00254 0.00128
P6 -0.00486 0.00069 0.00597
P7 0.00061 0.00185 -0.00039
P8 -0.03363 -0.00245 0.01718
P9 -0.00267 -0.00535 0.00726
P10 -0.00315 0.00192 -0.00035
P11 -0.00168 0.00258 -0.00089
P12 0.00236 -0.00305 -0.00019
O1 -0.00253 0.00034 -0.00038
O2 -0.00180 0.00172 0.00383
O3 0.00171 -0.00012 -0.00024
O4 0.00026 0.00303 0.00155
O5 0.00178 0.00094 0.00018
O6 -0.00178 0.00060 0.00061
O7 0.00005 -0.00027 0.00044
O8 -0.00599 0.00045 -0.00026
O9 -0.00121 -0.00029 0.00246
O10 -0.00413 0.00062 0.00445
O11 -0.00126 0.00104 -0.00133
O12 0.00079 0.00264 -0.00061
O13 0.00143 -0.00045 0.00253
O14 -0.00034 -0.00049 -0.00012
O15 0.00263 0.00000 0.00037
O16 0.00638 -0.00150 -0.00456
O17 -0.00213 0.00083 0.00060
O18 0.00226 0.00033 -0.00046
O19 -0.00169 -0.00193 -0.00008
O20 0.00964 0.00127 -0.00473
O21 0.00183 -0.00016 0.00012
O22 0.00031 0.00013 -0.00130
O23 -0.00050 -0.00067 -0.00145
O24 0.00630 0.00000 -0.00836
O25 0.00381 0.00089 -0.00280
O26 -0.00058 -0.00384 -0.00085
O27 -0.00026 -0.00035 0.00194
O28 0.00016 0.00252 0.00019
O29 0.00026 0.00156 0.00043
O30 0.00248 -0.00018 0.00016
O31 -0.00071 -0.00338 -0.00001
O32 -0.00151 0.00000 -0.00015
O33 0.00107 0.00042 -0.00058
O34 0.00047 0.00062 0.00146
O35 -0.00017 -0.00030 0.00025
O36 -0.00104 0.00019 -0.00060

Tl2 moved by 0.00078 0.01498 -0.00001
K1 0.00070 -0.00232 -0.00039
K2 0.00016 0.00006 0.00003
K3 0.00007 -0.00094 -0.00191
K4 0.00047 0.00173 -0.00026
Tl1 -0.00034 -0.00061 0.00406
Tl2 -0.00591 -0.03597 -0.00066
Tl3 -0.00260 0.00420 -0.00092
Tl4 -0.00040 0.00137 -0.00059
Rb1 -0.00262 0.00373 0.00052
Rb2 0.00298 0.00304 0.00364
Rb3 -0.00015 -0.00097 0.00020
Rb4 0.00038 0.00337 -0.00187
P1 -0.00159 0.00791 0.00289
P2 0.00002 -0.00649 -0.01268
P3 0.00317 -0.00294 -0.00001
P4 0.02641 0.01606 0.01224
P5 0.00417 -0.00398 0.00213
P6 -0.00650 0.00122 0.01156
P7 0.00025 0.00407 0.00035
P8 0.00288 -0.01028 -0.00463
P9 0.00432 -0.00096 -0.01153
P10 -0.00212 0.00427 -0.00102
P11 -0.00201 0.00297 -0.00056
P12 0.00311 0.01477 -0.00057
O1 0.00098 -0.00519 0.00185
O2 -0.00078 0.00492 0.00351
O3 0.00096 0.00105 -0.00243
O4 -0.00165 -0.00709 -0.00458
O5 -0.00017 0.00161 -0.00034
O6 0.00150 0.00147 0.00368
O7 0.00002 -0.00006 0.00041
O8 -0.00945 0.00433 -0.00132
O9 -0.00051 -0.00216 0.00115
O10 -0.00120 0.00402 0.00456
O11 -0.00137 0.00266 -0.00263
O12 -0.00541 -0.00284 -0.00224
O13 -0.00839 0.00136 -0.00465
O14 -0.00005 -0.00257 -0.00178
O15 0.00301 -0.00084 0.00077
O16 0.00047 0.00643 0.00171
O17 0.00036 0.00433 0.00159
O18 0.00258 0.00075 -0.00202
O19 -0.00135 -0.00128 -0.00105
O20 -0.00142 0.00316 -0.00001
O21 -0.00016 0.00209 -0.00074
O22 0.00240 0.00231 -0.00183
O23 -0.00061 -0.00121 -0.00147
O24 0.00000 0.00464 0.00059
O25 -0.00232 0.00205 0.00018
O26 -0.00083 -0.00494 -0.00103
O27 0.00080 -0.00035 0.00215
O28 -0.00080 -0.00185 0.00085
O29 0.00036 -0.00163 0.00040
O30 0.00214 -0.00161 0.00019
O31 -0.00084 -0.00455 0.00019
O32 -0.00305 -0.00390 0.00004
O33 0.00025 -0.00121 0.00344
O34 -0.00009 -0.00092 0.00191
O35 -0.00003 -0.00113 -0.00008
O36 -0.00018 -0.00517 -0.00098

Tl2 moved by -0.00078 -0.01498 0.00001
K1 0.00018 0.00323 0.00075
K2 -0.00012 -0.00002 0.00008
K3 0.00115 0.00041 0.00069
K4 0.00013 -0.00070 0.00019
Tl1 0.00120 0.00095 -0.00407
Tl2 0.00526 0.03523 0.00126
Tl3 0.00242 -0.00579 0.00156
Tl4 -0.00020 -0.00099 -0.00007
Rb1 0.00324 -0.00462 0.00061
Rb2 -0.00246 -0.00273 -0.00336
Rb3 -0.00012 0.00081 0.00002
Rb4 -0.00026 -0.00276 0.00087
P1 0.00332 -0.00814 -0.00408
P2 -0.00271 0.00487 0.01308
P3 -0.00252 0.00487 -0.00199
P4 -0.02249 -0.01506 -0.00929
P5 -0.00722 0.00441 -0.00186
P6 0.00381 -0.00239 -0.01292
P7 0.00230 -0.00205 -0.00282
P8 0.00182 0.00981 0.00703
P9 -0.00665 0.00002 0.01386
P10 -0.00194 -0.00250 -0.00020
P11 0.00224 0.00097 0.00083
P12 0.00076 -0.01336 0.00061
O1 -0.00417 0.00383 -0.00195
O2 0.00042 -0.00512 -0.00080
O3 0.00449 -0.00297 0.00545
O4 0.00362 0.00977 0.00424
O5 0.00134 0.00096 0.00142
O6 0.00305 -0.00111 -0.00264
O7 -0.00090 -0.00063 0.00011
O8 0.00394 -0.00512 -0.00072
O9 -0.00105 0.00183 0.00240
O10 0.00233 -0.00346 -0.00292
O11 -0.00007 -0.00104 -0.00098
O12 0.00541 0.00108 -0.00221
O13 0.00532 -0.00283 0.00556
O14 -0.00180 0.00443 0.00492
O15 0.00117 0.00163 -0.00017
O16 -0.00024 -0.00697 -0.00294
O17 0.00077 -0.00369 -0.00183
O18 -0.00164 0.00010 0.00297
O19 -0.00108 -0.00333 0.00032
O20 -0.00070 -0.00255 -0.00114
O21 0.00149 -0.00200 0.00162
O22 -0.00199 -0.00216 0.00233
O23 -0.00081 0.00008 -0.00098
O24 -0.00096 -0.00485 -0.00248
O25 -0.00005 -0.00058 -0.00233
O26 -0.00126 -0.00136 -0.00048
O27 -0.00131 0.00090 -0.00347
O28 0.00259 0.00411 -0.00163
O29 0.00095 0.00501 -0.00068
O30 0.00212 0.00145 -0.00010
O31 -0.00055 -0.00150 0.00018
O32 -0.00104 0.00298 -0.00035
O33 0.00098 0.00037 -0.00277
O34 -0.00057 0.00306 0.00217
O35 -0.00079 0.00106 -0.00009
O36 -0.00014 0.00411 -0.00078

Tl2 moved by 0.00143 0.00108 0.01489
K1 -0.00029 -0.00046 -0.00045
K2 -0.00017 -0.00014 0.00248
K3 0.00249 -0.00162 0.00306
K4 0.00008 0.00031 0.00090
Tl1 0.00010 0.00387 0.00544
Tl2 -0.00096 -0.00478 -0.03042
Tl3 -0.00089 -0.00059 -0.00418
Tl4 0.00016 -0.00002 0.00222
Rb1 0.00024 -0.00101 -0.00252
Rb2 0.00296 0.00419 0.00073
Rb3 -0.00044 0.00014 0.00302
Rb4 -0.00044 -0.00070 -0.00187
P1 0.00125 0.00101 0.00127
P2 -0.00013 -0.00552 0.02208
P3 0.00040 0.00395 0.01034
P4 0.01381 0.00953 -0.00348
P5 0.00118 0.00150 0.00350
P6 -0.00795 0.00424 0.01150
P7 0.00023 0.00248 0.00364
P8 0.00712 -0.00104 -0.01161
P9 -0.01514 -0.02167 0.00516
P10 -0.00131 -0.00048 -0.00105
P11 0.00409 -0.00087 0.00607
P12 0.00083 -0.00511 -0.00539
O1 -0.00176 -0.00016 0.00030
O2 0.00041 -0.00339 -0.00566
O3 0.00213 -0.00092 -0.00283
O4 -0.00059 -0.00098 -0.00058
O5 -0.00015 0.00027 0.00007
O6 0.00330 0.00246 -0.00410
O7 -0.00115 -0.00005 -0.00188
O8 -0.00543 0.00152 0.00323
O9 -0.00117 -0.00099 0.00041
O10 0.00200 0.00138 -0.00231
O11 -0.00098 0.00168 -0.00737
O12 -0.00266 -0.00081 0.00278
O13 -0.00452 -0.00224 0.00009
O14 0.00016 -0.00330 -0.00294
O15 0.00210 0.00038 -0.00057
O16 0.00020 -0.00002 0.00067
O17 0.00467 0.00592 0.00215
O18 0.00308 -0.00028 -0.00177
O19 -0.00202 -0.00402 -0.00314
O20 -0.00291 0.00060 0.00483
O21 0.00046 -0.00009 -0.00163
O22 0.00322 -0.00029 -0.00043
O23 -0.00038 -0.00010 -0.00391
O24 -0.00497 -0.00013 0.00796
O25 0.00245 0.00170 0.00220
O26 -0.00163 -0.00187 -0.00172
O27 -0.00381 0.00302 -0.00695
O28 0.00152 0.00724 0.00452
O29 -0.00001 0.00158 0.00019
O30 0.00205 0.00027 -0.00061
O31 -0.00108 -0.00338 -0.00112
O32 -0.00060 0.00081 0.00125
O33 0.00274 0.00526 -0.00351
O34 -0.00058 0.00116 0.00312
O35 -0.00046 0.00070 -0.00372
O36 -0.00080 -0.00014 0.00254

Tl2 moved by -0.00143 -0.00108 -0.01489
K1 0.00118 0.00134 0.00079
K2 0.00021 0.00017 -0.00235
K3 -0.00131 0.00114 -0.00432
K4 0.00052 0.00073 -0.00095
Tl1 0.00076 -0.00364 -0.00541
Tl2 0.00010 0.00334 0.03092
Tl3 0.00076 -0.00100 0.00482
Tl4 -0.00076 0.00043 -0.00288
Rb1 0.00031 0.00018 0.00364
Rb2 -0.00244 -0.00384 -0.00051
Rb3 0.00018 -0.00030 -0.00280
Rb4 0.00056 0.00134 0.00081
P1 0.00049 -0.00116 -0.00232
P2 -0.00248 0.00364 -0.02147
P3 0.00022 -0.00195 -0.01227
P4 -0.00932 -0.00828 0.00682
P5 -0.00415 -0.00116 -0.00318
P6 0.00521 -0.00534 -0.01281
P7 0.00231 -0.00043 -0.00611
P8 -0.00245 0.00049 0.01406
P9 0.01302 0.02135 -0.00264
P10 -0.00273 0.00224 -0.00024
P11 -0.00382 0.00477 -0.00581
P12 0.00300 0.00647 0.00547
O1 -0.00144 -0.00121 -0.00044
O2 -0.00076 0.00320 0.00832
O3 0.00333 -0.00101 0.00584
O4 0.00251 0.00355 0.00015
O5 0.00130 0.00232 0.00098
O6 0.00126 -0.00204 0.00515
O7 0.00026 -0.00063 0.00240
O8 -0.00018 -0.00188 -0.00513
O9 -0.00037 0.00068 0.00309
O10 -0.00082 -0.00080 0.00405
O11 -0.00046 -0.00005 0.00374
O12 0.00254 -0.00097 -0.00724
O13 0.00132 0.00086 0.00068
O14 -0.00200 0.00512 0.00606
O15 0.00210 0.00040 0.00120
O16 0.00001 -0.00046 -0.00191
O17 -0.00352 -0.00534 -0.00286
O18 -0.00212 0.00112 0.00272
O19 -0.00041 -0.00062 0.00241
O20 0.00075 0.00006 -0.00602
O21 0.00086 0.00022 0.00247
O22 -0.00277 0.00042 0.00088
O23 -0.00104 -0.00105 0.00146
O24 0.00393 -0.00008 -0.00983
O25 -0.00489 -0.00027 -0.00440
O26 -0.00047 -0.00440 0.00023
O27 0.00326 -0.00245 0.00562
O28 0.00026 -0.00522 -0.00538
O29 0.00131 0.00176 -0.00051
O30 0.00222 -0.00042 0.00072
O31 -0.00031 -0.00269 0.00150
O32 -0.00347 -0.00174 -0.00158
O33 -0.00155 -0.00621 0.00416
O34 -0.00009 0.00098 0.00101
O35 -0.00037 -0.00076 0.00355
O36 0.00048 -0.00092 -0.00430

Tl3 moved by 0.01500 0.00001 -0.00002
K1 -0.00015 0.00053 -0.00026
K2 -0.00014 0.00001 0.00012
K3 -0.00009 -0.00063 -0.00069
K4 0.00021 0.00004 0.00179
Tl1 0.00082 0.00015 -0.00002
Tl2 0.00140 -0.00329 -0.00066
Tl3 -0.02172 -0.00449 0.00319
Tl4 0.00006 0.00025 -0.00068
Rb1 0.00179 -0.00271 0.00044
Rb2 0.00541 0.00050 -0.00149
Rb3 -0.00013 -0.00005 0.00026
Rb4 -0.00019 0.00250 0.00143
P1 0.00246 0.00500 -0.00664
P2 -0.00039 -0.00163 0.00040
P3 0.00196 0.00063 0.00000
P4 0.00095 0.00391 0.00171
P5 -0.00301 0.00090 0.00104
P6 -0.01024 0.00016 0.00853
P7 -0.00127 0.00240 -0.00036
P8 0.00327 0.00916 0.00644
P9 0.00588 -0.00279 -0.00030
P10 0.00179 -0.00073 -0.00761
P11 0.00087 0.00106 -0.00076
P12 0.03576 0.00301 -0.01363
O1 -0.00634 -0.00075 0.00125
O2 -0.00060 0.00030 0.00132
O3 0.00283 -0.00042 -0.00090
O4 0.00185 0.00034 -0.00085
O5 0.00085 0.00144 0.00010
O6 0.00192 0.00029 0.00035
O7 -0.00045 0.00003 0.00043
O8 -0.00263 -0.00018 -0.00055
O9 -0.00129 -0.00101 0.00269
O10 -0.00015 0.00067 0.00077
O11 -0.00094 0.00102 -0.00214
O12 0.00092 -0.00142 -0.00249
O13 -0.00062 -0.00175 0.00092
O14 0.00057 -0.00086 -0.00078
O15 0.00306 -0.00038 0.00224
O16 0.00053 -0.00189 -0.00199
O17 -0.00083 0.00054 0.00049
O18 0.00431 0.00005 0.00041
O19 -0.00168 -0.00247 -0.00047
O20 0.00120 -0.00037 -0.00100
O21 0.00097 0.00003 -0.00004
O22 0.00508 -0.00083 -0.00180
O23 -0.00020 -0.00079 -0.00166
O24 -0.00192 -0.00318 -0.00192
O25 -0.00446 0.00043 -0.00276
O26 -0.00160 -0.00148 0.00101
O27 -0.00085 0.00071 -0.00086
O28 -0.00528 0.00178 0.00305
O29 0.00347 0.00109 -0.00163
O30 0.00023 0.00008 0.00113
O31 -0.00026 -0.00329 -0.00011
O32 -0.01317 -0.00153 0.00284
O33 -0.00063 -0.00034 0.00076
O34 -0.00039 0.00104 0.00432
O35 -0.00068 0.00010 0.00017
O36 -0.00811 -0.00090 0.00544

Tl3 moved by -0.01500 -0.00001 0.00002
K1 0.00104 0.00037 0.00063
K2 0.00018 0.00002 0.00000
K3 0.00129 0.00013 -0.00053
K4 0.00041 0.00101 -0.00188
Tl1 0.00002 0.00015 0.00005
Tl2 -0.00212 0.00191 0.00096
Tl3 0.02135 0.00279 -0.00242
Tl4 -0.00067 0.00015 0.00001
Rb1 -0.00121 0.00190 0.00069
Rb2 -0.00494 -0.00023 0.00182
Rb3 -0.00013 -0.00011 -0.00005
Rb4 0.00028 -0.00184 -0.00244
P1 -0.00099 -0.00525 0.00545
P2 -0.00231 -0.00005 0.00001
P3 -0.00136 0.00132 -0.00199
P4 0.00340 -0.00267 0.00144
P5 0.00006 -0.00053 -0.00077
P6 0.00755 -0.00131 -0.01002
P7 0.00383 -0.00039 -0.00213
P8 0.00179 -0.00975 -0.00420
P9 -0.00817 0.00200 0.00265
P10 -0.00580 0.00250 0.00634
P11 -0.00062 0.00287 0.00102
P12 -0.03198 -0.00161 0.01337
O1 0.00330 -0.00067 -0.00124
O2 0.00026 -0.00050 0.00137
O3 0.00263 -0.00151 0.00395
O4 0.00013 0.00230 0.00047
O5 0.00030 0.00113 0.00097
O6 0.00262 0.00010 0.00069
O7 -0.00043 -0.00071 0.00009
O8 -0.00288 0.00003 -0.00123
O9 -0.00022 0.00072 0.00083
O10 0.00122 -0.00001 0.00077
O11 -0.00050 0.00060 -0.00148
O12 -0.00100 -0.00031 -0.00194
O13 -0.00256 0.00033 -0.00009
O14 -0.00241 0.00271 0.00392
O15 0.00112 0.00117 -0.00162
O16 -0.00038 0.00141 0.00080
O17 0.00191 0.00004 -0.00062
O18 -0.00340 0.00078 0.00057
O19 -0.00073 -0.00214 -0.00026
O20 -0.00340 0.00085 -0.00013
O21 0.00034 0.00008 0.00091
O22 -0.00445 0.00069 0.00226
O23 -0.00124 -0.00034 -0.00079
O24 0.00071 0.00298 0.00010
O25 0.00204 0.00105 0.00063
O26 -0.00050 -0.00480 -0.00251
O27 0.00033 -0.00016 -0.00046
O28 0.00707 0.00040 -0.00367
O29 -0.00209 0.00235 0.00124
O30 0.00400 -0.00025 -0.00104
O31 -0.00112 -0.00276 0.00048
O32 0.00890 0.00070 -0.00324
O33 0.00185 -0.00055 -0.00005
O34 -0.00029 0.00114 -0.00019
O35 -0.00015 -0.00018 -0.00033
O36 0.00813 -0.00007 -0.00714

Tl3 moved by 0.00078 0.01498 -0.00001
K1 0.00069 0.00315 -0.00122
K2 -0.00004 0.00085 -0.00017
K3 0.00002 -0.00096 0.00223
K4 -0.00033 0.00004 -0.00150
Tl1 0.00071 0.00193 -0.00005
Tl2 -0.00366 0.00434 0.00028
Tl3 -0.00479 -0.03370 0.00199
Tl4 -0.00015 -0.00084 -0.00025
Rb1 -0.00176 0.00397 0.00033
Rb2 0.00065 -0.00278 -0.00049
Rb3 0.00006 -0.00017 0.00008
Rb4 0.00234 0.00300 0.00284
P1 0.00670 0.00155 -0.01429
P2 -0.00113 0.00175 -0.00150
P3 -0.00182 0.00122 -0.00236
P4 0.00528 0.01610 0.00179
P5 -0.00417 0.00814 0.00350
P6 -0.00026 -0.00610 -0.01391
P7 0.00393 -0.00239 -0.00127
P8 0.02640 0.01386 0.01093
P9 0.00448 -0.00609 0.00299
P10 -0.00649 0.00331 0.01049
P11 -0.00100 0.00500 0.00148
P12 0.00143 -0.00952 -0.00594
O1 -0.00250 0.00018 0.00152
O2 0.00003 -0.00113 0.00157
O3 0.00390 -0.00152 0.00450
O4 -0.00114 -0.00257 0.00037
O5 0.00066 -0.00201 0.00075
O6 0.00215 -0.00126 0.00091
O7 -0.00067 -0.00178 0.00032
O8 -0.00514 -0.00457 -0.00129
O9 -0.00143 -0.00166 0.00517
O10 0.00070 -0.00150 0.00196
O11 -0.00024 0.00017 -0.00139
O12 -0.00038 -0.00587 -0.00249
O13 0.00063 -0.00539 0.00229
O14 -0.00148 0.00587 0.00408
O15 0.00049 0.00201 -0.00314
O16 -0.00215 -0.00801 -0.00498
O17 0.00011 0.00094 -0.00131
O18 -0.00027 0.00176 0.00386
O19 -0.00070 -0.00152 0.00005
O20 -0.00762 0.00383 0.00049
O21 0.00082 -0.00185 -0.00032
O22 -0.00154 0.00342 0.00272
O23 -0.00108 0.00085 -0.00141
O24 -0.00612 -0.00207 -0.00076
O25 -0.00827 0.00334 -0.00583
O26 -0.00030 -0.00649 -0.00373
O27 0.00070 -0.00101 0.00025
O28 0.00142 0.00833 0.00200
O29 0.00020 0.00511 0.00147
O30 0.00419 0.00001 -0.00235
O31 -0.00085 -0.00202 -0.00019
O32 -0.00126 0.00298 0.00094
O33 -0.00031 0.00200 -0.00106
O34 0.00121 0.00296 -0.00111
O35 -0.00017 -0.00081 -0.00033
O36 -0.00064 0.00363 0.00054

Tl3 moved by -0.00078 -0.01498 0.00001
K1 0.00018 -0.00228 0.00164
K2 0.00008 -0.00082 0.00029
K3 0.00120 0.00048 -0.00350
K4 0.00093 0.00099 0.00145
Tl1 0.00013 -0.00164 0.00008
Tl2 0.00304 -0.00574 0.00003
Tl3 0.00468 0.03266 -0.00099
Tl4 -0.00045 0.00124 -0.00041
Rb1 0.00229 -0.00484 0.00080
Rb2 -0.00017 0.00313 0.00071
Rb3 -0.00033 0.00002 0.00013
Rb4 -0.00219 -0.00238 -0.00384
P1 -0.00493 -0.00203 0.01299
P2 -0.00156 -0.00344 0.00195
P3 0.00245 0.00076 0.00037
P4 -0.00082 -0.01481 0.00137
P5 0.00120 -0.00786 -0.00333
P6 -0.00240 0.00502 0.01251
P7 -0.00138 0.00442 -0.00122
P8 -0.02216 -0.01462 -0.00890
P9 -0.00691 0.00557 -0.00048
P10 0.00242 -0.00155 -0.01175
P11 0.00125 -0.00110 -0.00122
P12 0.00245 0.01095 0.00614
O1 -0.00074 -0.00149 -0.00168
O2 -0.00038 0.00092 0.00111
O3 0.00155 -0.00042 -0.00146
O4 0.00310 0.00540 -0.00078
O5 0.00051 0.00462 0.00034
O6 0.00238 0.00165 0.00012
O7 -0.00020 0.00111 0.00020
O8 -0.00042 0.00443 -0.00050
O9 -0.00012 0.00141 -0.00164
O10 0.00037 0.00218 -0.00044
O11 -0.00120 0.00144 -0.00222
O12 0.00028 0.00414 -0.00194
O13 -0.00381 0.00400 -0.00145
O14 -0.00037 -0.00405 -0.00094
O15 0.00370 -0.00123 0.00376
O16 0.00238 0.00763 0.00386
O17 0.00096 -0.00044 0.00118
O18 0.00120 -0.00095 -0.00290
O19 -0.00173 -0.00311 -0.00077
O20 0.00558 -0.00383 -0.00185
O21 0.00050 0.00198 0.00122
O22 0.00213 -0.00355 -0.00234
O23 -0.00035 -0.00199 -0.00103
O24 0.00510 0.00182 -0.00110
O25 0.00606 -0.00199 0.00380
O26 -0.00180 0.00024 0.00224
O27 -0.00123 0.00157 -0.00159
O28 0.00036 -0.00638 -0.00280
O29 0.00116 -0.00164 -0.00185
O30 0.00006 -0.00016 0.00246
O31 -0.00053 -0.00403 0.00057
O32 -0.00288 -0.00390 -0.00132
O33 0.00155 -0.00294 0.00173
O34 -0.00196 -0.00067 0.00539
O35 -0.00066 0.00075 0.00016
O36 0.00045 -0.00463 -0.00233

Tl3 moved by 0.00143 0.00108 0.01489
K1 -0.00004 -0.00077 -0.00113
K2 0.00025 -0.00035 0.00187
K3 0.00016 0.00249 0.00377
K4 0.00238 -0.00082 0.00395
Tl1 0.00014 -0.00047 0.00131
Tl2 -0.00040 -0.00179 -0.00434
Tl3 0.00022 -0.00222 -0.03263
Tl4 -0.00063 0.00071 0.00393
Rb1 0.00000 -0.00017 -0.00228
Rb2 -0.00084 -0.00077 -0.00054
Rb3 -0.00037 -0.00024 0.00255
Rb4 0.00245 0.00413 0.00011
P1 -0.01379 -0.02380 0.00396
P2 -0.00010 -0.00248 -0.00045
P3 0.00466 -0.00135 0.00460
P4 0.00034 -0.00548 -0.00435
P5 -0.00154 0.00029 0.00199
P6 -0.00022 -0.00486 0.02265
P7 0.00154 0.00442 0.00970
P8 0.01401 0.00821 -0.00451
P9 0.00160 0.00141 0.00512
P10 -0.00893 0.00592 0.01213
P11 -0.00098 0.00292 0.00536
P12 0.00722 -0.00049 -0.01266
O1 0.00241 0.00066 0.00314
O2 -0.00083 0.00115 0.00056
O3 -0.00089 0.00172 -0.00502
O4 0.00190 0.00824 0.00515
O5 0.00013 0.00197 0.00023
O6 0.00177 0.00047 0.00046
O7 -0.00045 -0.00058 -0.00118
O8 -0.00108 0.00186 0.00054
O9 0.00186 0.00576 -0.00253
O10 0.00039 0.00018 0.00200
O11 -0.00129 0.00213 -0.00496
O12 -0.00067 -0.00048 0.00131
O13 -0.00148 -0.00002 0.00085
O14 -0.00044 -0.00278 -0.00561
O15 0.00170 0.00030 -0.00416
O16 -0.00140 -0.00222 -0.00086
O17 -0.00033 -0.00133 -0.00002
O18 0.00172 0.00271 -0.00452
O19 -0.00220 -0.00252 -0.00238
O20 -0.00389 0.00110 0.00475
O21 0.00059 0.00008 -0.00111
O22 0.00188 0.00108 -0.00192
O23 -0.00084 -0.00017 -0.00648
O24 -0.00328 -0.00001 0.00413
O25 -0.00443 -0.00091 -0.00131
O26 -0.00008 -0.00729 -0.00516
O27 -0.00036 0.00044 -0.00157
O28 0.00085 0.00082 0.00080
O29 0.00505 0.00909 0.00300
O30 0.00544 -0.00061 -0.00338
O31 -0.00180 -0.00462 -0.00251
O32 -0.00499 -0.00036 0.00497
O33 0.00015 -0.00054 -0.00216
O34 0.00249 0.00029 -0.00017
O35 -0.00005 0.00043 -0.00304
O36 -0.00463 -0.00051 0.00811

Tl3 moved by -0.00143 -0.00108 -0.01489
K1 0.00092 0.00165 0.00148
K2 -0.00021 0.00039 -0.00175
K3 0.00106 -0.00305 -0.00503
K4 -0.00183 0.00188 -0.00403
Tl1 0.00071 0.00077 -0.00125
Tl2 -0.00029 0.00044 0.00461
Tl3 -0.00062 0.00062 0.03355
Tl4 0.00004 -0.00032 -0.00459
Rb1 0.00058 -0.00072 0.00339
Rb2 0.00133 0.00108 0.00073
Rb3 0.00011 0.00007 -0.00233
Rb4 -0.00230 -0.00346 -0.00116
P1 0.01577 0.02397 -0.00503
P2 -0.00258 0.00078 0.00082
P3 -0.00399 0.00328 -0.00657
P4 0.00406 0.00670 0.00753
P5 -0.00142 0.00006 -0.00168
P6 -0.00237 0.00352 -0.02376
P7 0.00098 -0.00233 -0.01212
P8 -0.00922 -0.00874 0.00690
P9 -0.00396 -0.00204 -0.00255
P10 0.00481 -0.00409 -0.01332
P11 0.00121 0.00102 -0.00509
P12 -0.00337 0.00186 0.01292
O1 -0.00572 -0.00202 -0.00335
O2 0.00047 -0.00132 0.00214
O3 0.00631 -0.00362 0.00802
O4 0.00006 -0.00566 -0.00565
O5 0.00103 0.00060 0.00083
O6 0.00276 -0.00008 0.00059
O7 -0.00043 -0.00010 0.00170
O8 -0.00446 -0.00200 -0.00234
O9 -0.00344 -0.00613 0.00605
O10 0.00067 0.00049 -0.00043
O11 -0.00015 -0.00049 0.00134
O12 0.00059 -0.00124 -0.00573
O13 -0.00171 -0.00138 -0.00004
O14 -0.00140 0.00460 0.00869
O15 0.00251 0.00046 0.00477
O16 0.00158 0.00173 -0.00035
O17 0.00140 0.00186 -0.00014
O18 -0.00077 -0.00184 0.00547
O19 -0.00024 -0.00209 0.00165
O20 0.00177 -0.00071 -0.00595
O21 0.00073 0.00004 0.00196
O22 -0.00123 -0.00125 0.00241
O23 -0.00058 -0.00097 0.00402
O24 0.00214 -0.00025 -0.00600
O25 0.00209 0.00235 -0.00085
O26 -0.00201 0.00099 0.00365
O27 -0.00016 0.00010 0.00026
O28 0.00092 0.00119 -0.00162
O29 -0.00365 -0.00570 -0.00394
O30 -0.00116 0.00044 0.00348
O31 0.00041 -0.00146 0.00288
O32 0.00081 -0.00052 -0.00537
O33 0.00107 -0.00035 0.00279
O34 -0.00321 0.00200 0.00443
O35 -0.00077 -0.00051 0.00287
O36 0.00438 -0.00052 -0.00988

Tl4 moved by 0.01500 0.00001 -0.00002
K1 0.00074 0.00061 0.00004
K2 0.00136 -0.00320 -0.00001
K3 0.00060 0.00166 -0.00233
K4 0.00571 0.00100 0.00179
Tl1 -0.00095 0.00046 0.00086
Tl2 -0.00060 -0.00077 0.00063
Tl3 0.00030 -0.00065 -0.00007
Tl4 -0.03537 0.00080 0.00182
Rb1 0.00032 -0.00033 0.00029
Rb2 -0.00029 -0.00032 -0.00006
Rb3 0.00134 -0.00182 -0.00028
Rb4 -0.00026 -0.00025 0.00183
P1 -0.00312 -0.00001 -0.00976
P2 -0.00375 0.00082 -0.00080
P3 -0.00008 0.00426 -0.00040
P4 0.00158 -0.00109 0.00099
P5 -0.00044 -0.00023 -0.00036
P6 0.00066 0.00444 0.00177
P7 0.03672 0.01379 0.00992
P8 0.00354 -0.00132 0.00228
P9 -0.00150 -0.00530 0.00985
P10 0.00608 0.00266 -0.01139
P11 0.00088 0.01157 -0.01009
P12 0.00117 0.00298 0.00076
O1 0.00141 -0.00194 0.00097
O2 0.00034 -0.00158 0.00074
O3 0.00318 -0.00211 0.00151
O4 0.00103 0.00252 0.00192
O5 0.00006 0.00119 0.00054
O6 0.00336 0.00049 0.00026
O7 -0.00167 -0.00299 0.00217
O8 -0.00221 0.00036 -0.00102
O9 0.00172 -0.00084 0.00423
O10 0.00105 -0.00009 0.00095
O11 -0.00028 0.00020 -0.00148
O12 -0.00020 -0.00044 -0.00208
O13 -0.00190 -0.00022 0.00037
O14 -0.00415 -0.00378 -0.00183
O15 -0.00844 -0.00009 -0.00260
O16 -0.00022 0.00027 -0.00043
O17 0.00163 0.00236 -0.00172
O18 -0.00122 -0.00045 0.00032
O19 0.00019 -0.00350 -0.00049
O20 -0.00165 0.00029 -0.00060
O21 0.00012 0.00019 0.00061
O22 0.00051 -0.00100 -0.00098
O23 -0.00870 -0.00362 -0.00172
O24 -0.00070 0.00004 -0.00132
O25 -0.00309 0.00216 -0.00320
O26 -0.00273 -0.00368 0.00150
O27 0.00308 -0.00166 0.00180
O28 0.00159 -0.00013 -0.00303
O29 0.00099 0.00177 0.00278
O30 0.00418 -0.00003 -0.00030
O31 -0.00386 -0.01045 0.00008
O32 -0.00198 -0.00085 -0.00052
O33 0.00392 -0.00042 -0.00042
O34 -0.00209 0.00138 0.00406
O35 0.00180 -0.00212 0.00289
O36 0.00036 -0.00102 -0.00124

Tl4 moved by -0.01500 -0.00001 0.00002
K1 0.00013 0.00027 0.00033
K2 -0.00130 0.00328 0.00015
K3 0.00065 -0.00218 0.00109
K4 -0.00511 0.00005 -0.00176
Tl1 0.00178 -0.00016 -0.00082
Tl2 -0.00007 -0.00060 -0.00035
Tl3 -0.00043 -0.00091 0.00071
Tl4 0.03503 -0.00066 -0.00207
Rb1 0.00025 -0.00053 0.00083
Rb2 0.00076 0.00064 0.00031
Rb3 -0.00164 0.00164 0.00050
Rb4 0.00041 0.00088 -0.00289
P1 0.00495 -0.00016 0.00860
P2 0.00109 -0.00247 0.00122
P3 0.00088 -0.00215 -0.00156
P4 0.00283 0.00233 0.00218
P5 -0.00252 0.00056 0.00062
P6 -0.00331 -0.00576 -0.00317
P7 -0.03455 -0.01205 -0.01269
P8 0.00113 0.00080 -0.00005
P9 -0.00084 0.00470 -0.00744
P10 -0.01042 -0.00080 0.00980
P11 -0.00069 -0.00754 0.01031
P12 0.00263 -0.00161 -0.00072
O1 -0.00460 0.00057 -0.00108
O2 -0.00070 0.00131 0.00192
O3 0.00219 0.00022 0.00148
O4 0.00090 0.00010 -0.00229
O5 0.00110 0.00139 0.00053
O6 0.00116 -0.00012 0.00078
O7 0.00080 0.00230 -0.00166
O8 -0.00334 -0.00050 -0.00077
O9 -0.00331 0.00055 -0.00067
O10 0.00002 0.00075 0.00059
O11 -0.00119 0.00138 -0.00212
O12 0.00012 -0.00128 -0.00234
O13 -0.00129 -0.00118 0.00046
O14 0.00228 0.00575 0.00506
O15 0.01287 0.00083 0.00325
O16 0.00043 -0.00073 -0.00074
O17 -0.00056 -0.00185 0.00160
O18 0.00216 0.00133 0.00063
O19 -0.00269 -0.00125 -0.00026
O20 -0.00040 0.00033 -0.00049
O21 0.00119 -0.00007 0.00026
O22 -0.00001 0.00099 0.00127
O23 0.00727 0.00258 -0.00073
O24 -0.00040 -0.00027 -0.00052
O25 0.00080 -0.00077 0.00114
O26 0.00068 -0.00263 -0.00297
O27 -0.00357 0.00220 -0.00311
O28 0.00017 0.00219 0.00230
O29 0.00027 0.00158 -0.00307
O30 0.00025 -0.00010 0.00030
O31 0.00203 0.00460 0.00014
O32 -0.00207 -0.00007 0.00020
O33 -0.00257 -0.00066 0.00132
O34 0.00149 0.00074 0.00009
O35 -0.00240 0.00224 -0.00306
O36 -0.00068 -0.00003 -0.00052

Tl4 moved by 0.00078 0.01498 -0.00001
K1 0.00051 0.00163 -0.00014
K2 -0.00157 0.00415 -0.00024
K3 0.00266 0.00147 -0.00358
K4 0.00066 -0.00243 0.00123
Tl1 0.00050 0.00506 0.00185
Tl2 -0.00029 0.00049 -0.00015
Tl3 0.00000 -0.00180 0.00089
Tl4 -0.00148 -0.02759 0.00135
Rb1 0.00025 -0.00041 0.00046
Rb2 -0.00036 -0.00015 0.00273
Rb3 -0.00308 0.00408 -0.00003
Rb4 -0.00034 -0.00053 -0.00172
P1 -0.00060 -0.00981 0.01323
P2 -0.00299 0.01077 -0.00483
P3 0.01072 0.02528 0.00225
P4 0.00246 0.00287 0.00272
P5 -0.00203 0.00410 0.00020
P6 0.00066 -0.00170 0.00373
P7 0.00314 -0.01462 0.00164
P8 0.00153 0.00254 -0.00030
P9 -0.00116 0.00557 -0.01083
P10 0.00221 -0.00652 -0.00294
P11 0.00672 0.01440 -0.01340
P12 0.00285 -0.00468 0.00128
O1 -0.00403 0.00252 -0.00342
O2 -0.00011 -0.01080 -0.00315
O3 -0.00167 -0.00284 -0.00105
O4 0.00140 0.00107 -0.00346
O5 0.00033 -0.00025 -0.00001
O6 0.00240 -0.00249 0.00168
O7 -0.00214 -0.00547 0.00259
O8 -0.00299 -0.00075 -0.00152
O9 -0.00108 0.00478 -0.00284
O10 0.00075 -0.00179 0.00221
O11 -0.00250 -0.00674 0.00065
O12 0.00014 -0.00150 -0.00246
O13 -0.00090 -0.00185 0.00043
O14 -0.00260 0.00414 0.00174
O15 0.00161 0.00512 -0.00167
O16 0.00042 -0.00231 -0.00124
O17 -0.00001 -0.00303 0.00224
O18 0.00018 0.00037 -0.00068
O19 -0.00582 -0.00571 0.00123
O20 -0.00068 -0.00012 0.00006
O21 0.00059 -0.00209 0.00101
O22 0.00016 0.00003 -0.00171
O23 -0.00191 0.00425 -0.00340
O24 -0.00052 -0.00081 -0.00057
O25 0.00099 -0.00132 0.00197
O26 -0.00212 -0.00063 0.00331
O27 0.00159 -0.00570 0.00525
O28 0.00009 0.00341 0.00304
O29 0.00161 0.00645 -0.00166
O30 0.00184 0.00443 -0.00116
O31 0.00053 0.00483 -0.00009
O32 -0.00223 0.00073 -0.00042
O33 -0.00135 0.00040 0.00303
O34 -0.00141 0.00242 0.00267
O35 -0.00114 -0.00165 0.00345
O36 -0.00038 0.00076 -0.00141

Tl4 moved by -0.00078 -0.01498 0.00001
K1 0.00037 -0.00075 0.00051
K2 0.00157 -0.00413 0.00036
K3 -0.00148 -0.00197 0.00238
K4 -0.00007 0.00344 -0.00132
Tl1 0.00035 -0.00476 -0.00177
Tl2 -0.00039 -0.00186 0.00044
Tl3 -0.00014 0.00026 -0.00024
Tl4 0.00068 0.02818 -0.00194
Rb1 0.00031 -0.00046 0.00068
Rb2 0.00085 0.00051 -0.00251
Rb3 0.00288 -0.00426 0.00025
Rb4 0.00047 0.00113 0.00072
P1 0.00234 0.00955 -0.01438
P2 0.00026 -0.01251 0.00514
P3 -0.01029 -0.02369 -0.00430
P4 0.00194 -0.00166 0.00047
P5 -0.00093 -0.00379 0.00007
P6 -0.00337 0.00069 -0.00515
P7 -0.00050 0.01695 -0.00408
P8 0.00316 -0.00308 0.00255
P9 -0.00117 -0.00620 0.01337
P10 -0.00647 0.00814 0.00173
P11 -0.00628 -0.01045 0.01354
P12 0.00097 0.00609 -0.00122
O1 0.00085 -0.00388 0.00330
O2 -0.00023 0.01070 0.00590
O3 0.00722 0.00091 0.00414
O4 0.00053 0.00157 0.00309
O5 0.00083 0.00285 0.00107
O6 0.00217 0.00290 -0.00061
O7 0.00125 0.00482 -0.00206
O8 -0.00255 0.00062 -0.00028
O9 -0.00055 -0.00490 0.00654
O10 0.00031 0.00248 -0.00063
O11 0.00109 0.00844 -0.00429
O12 -0.00022 -0.00021 -0.00198
O13 -0.00229 0.00046 0.00038
O14 0.00078 -0.00244 0.00133
O15 0.00259 -0.00437 0.00228
O16 -0.00022 0.00187 0.00006
O17 0.00107 0.00355 -0.00240
O18 0.00075 0.00044 0.00164
O19 0.00344 0.00064 -0.00219
O20 -0.00138 0.00073 -0.00116
O21 0.00073 0.00222 -0.00015
O22 0.00036 -0.00010 0.00200
O23 0.00046 -0.00549 0.00097
O24 -0.00060 0.00058 -0.00127
O25 -0.00332 0.00273 -0.00407
O26 0.00002 -0.00555 -0.00475
O27 -0.00212 0.00627 -0.00653
O28 0.00168 -0.00140 -0.00381
O29 -0.00031 -0.00308 0.00138
O30 0.00253 -0.00455 0.00115
O31 -0.00208 -0.01092 0.00042
O32 -0.00184 -0.00167 0.00011
O33 0.00266 -0.00137 -0.00227
O34 0.00082 -0.00028 0.00139
O35 0.00050 0.00186 -0.00360
O36 0.00006 -0.00182 -0.00036

Tl4 moved by 0.00143 0.00108 0.01489
K1 0.00039 0.00024 0.00117
K2 -0.00037 0.00010 -0.00290
K3 -0.00094 -0.00251 -0.00163
K4 0.00311 0.00153 -0.00025
Tl1 0.00116 0.00239 -0.00068
Tl2 -0.00030 -0.00087 0.00274
Tl3 -0.00037 -0.00075 0.00462
Tl4 -0.00185 -0.00028 -0.03623
Rb1 0.00027 -0.00070 0.00311
Rb2 -0.00017 0.00289 0.00408
Rb3 -0.00012 -0.00012 -0.00283
Rb4 0.00208 -0.00123 0.00396
P1 -0.00424 0.00413 0.01863
P2 -0.00138 -0.00168 0.00192
P3 0.00421 0.00993 -0.00369
P4 0.00248 0.00476 0.00663
P5 -0.00168 0.00172 -0.00005
P6 -0.00075 0.00515 0.00328
P7 0.00640 0.00917 -0.00999
P8 0.00343 -0.00219 0.00585
P9 -0.00007 -0.01023 0.01530
P10 -0.02816 -0.00633 0.00469
P11 -0.00208 -0.00084 -0.01333
P12 0.00451 0.00038 0.01119
O1 -0.00367 0.00037 -0.00641
O2 -0.00037 -0.00195 0.00079
O3 0.00187 -0.00282 0.00162
O4 0.00184 -0.00267 -0.00576
O5 0.00079 0.00033 0.00018
O6 0.00212 0.00086 0.00015
O7 -0.00007 -0.00031 0.00305
O8 -0.00339 -0.00115 -0.00236
O9 -0.00034 0.00033 -0.00002
O10 0.00062 0.00114 -0.00080
O11 -0.00143 -0.00236 0.00190
O12 0.00061 -0.00125 -0.00506
O13 -0.00143 -0.00153 -0.00060
O14 -0.00239 -0.00328 0.00083
O15 0.00627 -0.00138 0.00462
O16 -0.00001 -0.00016 -0.00141
O17 0.00190 0.00398 -0.00302
O18 0.00010 -0.00121 -0.00035
O19 -0.00258 -0.00302 0.00374
O20 -0.00180 0.00033 -0.00188
O21 0.00051 -0.00021 0.00137
O22 0.00036 -0.00108 -0.00285
O23 -0.00118 -0.00343 0.00541
O24 -0.00010 -0.00006 -0.00355
O25 -0.00465 0.00370 -0.00564
O26 0.00157 0.00335 0.00400
O27 0.00120 0.00127 0.00117
O28 0.00102 0.00062 -0.00505
O29 0.00312 0.00207 -0.00501
O30 0.00947 0.00128 0.00498
O31 0.00060 -0.00534 0.00549
O32 -0.00351 -0.00083 -0.00294
O33 0.00285 0.00179 -0.00081
O34 0.00555 0.00091 -0.00255
O35 -0.00135 -0.00194 0.00742
O36 0.00041 -0.00105 -0.00624

Tl4 moved by -0.00143 -0.00108 -0.01489
K1 0.00049 0.00065 -0.00078
K2 0.00043 -0.00010 0.00301
K3 0.00215 0.00201 0.00035
K4 -0.00247 -0.00048 0.00015
Tl1 -0.00030 -0.00209 0.00069
Tl2 -0.00037 -0.00051 -0.00244
Tl3 0.00023 -0.00082 -0.00396
Tl4 0.00100 0.00060 0.03592
Rb1 0.00030 -0.00015 -0.00199
Rb2 0.00066 -0.00262 -0.00386
Rb3 -0.00015 -0.00001 0.00304
Rb4 -0.00200 0.00189 -0.00501
P1 0.00582 -0.00415 -0.01958
P2 -0.00129 0.00000 -0.00145
P3 -0.00353 -0.00791 0.00173
P4 0.00192 -0.00349 -0.00346
P5 -0.00129 -0.00139 0.00026
P6 -0.00193 -0.00632 -0.00458
P7 -0.00380 -0.00701 0.00769
P8 0.00126 0.00163 -0.00361
P9 -0.00225 0.00948 -0.01275
P10 0.02452 0.00815 -0.00590
P11 0.00229 0.00471 0.01377
P12 -0.00064 0.00096 -0.01106
O1 0.00049 -0.00173 0.00627
O2 0.00002 0.00172 0.00187
O3 0.00356 0.00090 0.00137
O4 0.00011 0.00525 0.00537
O5 0.00038 0.00226 0.00090
O6 0.00242 -0.00048 0.00087
O7 -0.00080 -0.00036 -0.00257
O8 -0.00216 0.00100 0.00057
O9 -0.00127 -0.00054 0.00373
O10 0.00045 -0.00048 0.00231
O11 -0.00001 0.00397 -0.00551
O12 -0.00069 -0.00048 0.00063
O13 -0.00175 0.00012 0.00144
O14 0.00056 0.00507 0.00222
O15 -0.00216 0.00220 -0.00415
O16 0.00022 -0.00027 0.00026
O17 -0.00081 -0.00341 0.00288
O18 0.00083 0.00205 0.00128
O19 0.00014 -0.00178 -0.00452
O20 -0.00026 0.00029 0.00079
O21 0.00080 0.00032 -0.00047
O22 0.00016 0.00104 0.00309
O23 -0.00031 0.00228 -0.00789
O24 -0.00102 -0.00016 0.00170
O25 0.00231 -0.00227 0.00354
O26 -0.00371 -0.00971 -0.00558
O27 -0.00173 -0.00070 -0.00255
O28 0.00074 0.00145 0.00429
O29 -0.00180 0.00129 0.00473
O30 -0.00507 -0.00133 -0.00561
O31 -0.00220 -0.00072 -0.00520
O32 -0.00057 -0.00010 0.00262
O33 -0.00146 -0.00286 0.00168
O34 -0.00625 0.00122 0.00663
O35 0.00056 0.00193 -0.00761
O36 -0.00072 0.00000 0.00447

Rb1 moved by 0.01500 0.00001 -0.00002
K1 0.00070 0.00250 0.00203
K2 0.00025 0.00003 -0.00019
K3 0.00083 -0.00022 -0.00070
K4 -0.00022 0.00019 -0.00026
Tl1 0.00024 -0.00020 0.00188
Tl2 0.00115 -0.00367 0.00019
Tl3 0.00142 -0.00289 0.00005
Tl4 -0.00026 0.00017 -0.00036
Rb1 -0.03698 -0.00298 -0.00102
Rb2 -0.00031 0.00040 -0.00021
Rb3 -0.00030 -0.00007 0.00010
Rb4 0.00444 0.00050 -0.00165
P1 0.00629 -0.00232 -0.00230
P2 0.00059 -0.00237 -0.00439
P3 0.00078 0.00039 -0.00140
P4 0.02810 0.00256 -0.00424
P5 -0.00050 0.00356 -0.00568
P6 -0.00048 -0.00094 -0.00062
P7 0.00224 0.00088 -0.00091
P8 0.00168 0.00321 0.00116
P9 -0.00268 0.00017 0.00186
P10 -0.00746 0.00031 0.00476
P11 -0.00188 0.00315 0.00111
P12 0.00121 0.00976 0.00599
O1 -0.00427 -0.00088 -0.00168
O2 -0.00049 0.00084 0.00232
O3 0.00232 -0.00070 0.00137
O4 -0.00425 0.00232 0.00279
O5 0.00267 0.00140 0.00021
O6 0.00116 0.00044 0.00120
O7 -0.00004 -0.00056 -0.00004
O8 -0.00083 -0.00192 0.00232
O9 -0.00173 0.00001 0.00237
O10 0.00207 -0.00085 -0.00023
O11 -0.00099 0.00102 -0.00176
O12 0.00220 0.00109 0.00018
O13 -0.00464 -0.00075 0.00140
O14 -0.00125 0.00114 0.00166
O15 0.00213 0.00070 -0.00097
O16 0.00096 -0.00119 -0.00096
O17 0.00088 0.00036 -0.00040
O18 0.00016 0.00038 0.00035
O19 -0.00121 -0.00207 -0.00025
O20 -0.00135 0.00004 -0.00047
O21 0.00041 -0.00064 0.00134
O22 -0.00040 0.00035 0.00029
O23 -0.00085 -0.00050 -0.00128
O24 0.00032 -0.00088 -0.00119
O25 -0.00026 -0.00024 -0.00059
O26 0.00013 -0.00403 -0.00271
O27 0.00051 -0.00029 0.00054
O28 0.00154 -0.00018 -0.00162
O29 -0.00037 0.00197 0.00032
O30 0.00478 -0.00061 0.00045
O31 -0.00102 -0.00311 0.00028
O32 0.00045 -0.00009 -0.00050
O33 0.00091 -0.00047 0.00002
O34 0.00293 -0.00001 0.00264
O35 0.00006 -0.00027 -0.00057
O36 -0.00145 -0.00396 -0.00202

Rb1 moved by -0.01500 -0.00001 0.00002
K1 0.00016 -0.00160 -0.00163
K2 -0.00022 0.00001 0.00031
K3 0.00038 -0.00029 -0.00055
K4 0.00081 0.00085 0.00021
Tl1 0.00063 0.00050 -0.00186
Tl2 -0.00181 0.00234 0.00011
Tl3 -0.00158 0.00131 0.00061
Tl4 -0.00033 0.00023 -0.00031
Rb1 0.03739 0.00157 0.00239
Rb2 0.00080 -0.00008 0.00045
Rb3 0.00004 -0.00009 0.00012
Rb4 -0.00432 0.00010 0.00067
P1 -0.00452 0.00207 0.00109
P2 -0.00322 0.00068 0.00477
P3 -0.00014 0.00157 -0.00058
P4 -0.02361 -0.00120 0.00727
P5 -0.00260 -0.00324 0.00588
P6 -0.00220 -0.00022 -0.00074
P7 0.00028 0.00115 -0.00157
P8 0.00297 -0.00377 0.00106
P9 0.00034 -0.00080 0.00064
P10 0.00339 0.00147 -0.00612
P11 0.00212 0.00076 -0.00087
P12 0.00279 -0.00845 -0.00593
O1 0.00104 -0.00045 0.00156
O2 0.00012 -0.00102 0.00039
O3 0.00313 -0.00122 0.00164
O4 0.00618 0.00036 -0.00310
O5 -0.00147 0.00122 0.00081
O6 0.00336 -0.00005 -0.00016
O7 -0.00084 -0.00011 0.00056
O8 -0.00542 0.00198 -0.00440
O9 0.00017 -0.00034 0.00119
O10 -0.00101 0.00157 0.00182
O11 -0.00045 0.00061 -0.00185
O12 -0.00153 -0.00259 -0.00461
O13 0.00148 -0.00068 -0.00051
O14 -0.00059 0.00069 0.00145
O15 0.00207 0.00007 0.00161
O16 -0.00073 0.00078 -0.00022
O17 0.00019 0.00017 0.00027
O18 0.00078 0.00046 0.00060
O19 -0.00122 -0.00255 -0.00047
O20 -0.00069 0.00057 -0.00062
O21 0.00093 0.00076 -0.00047
O22 0.00092 -0.00040 -0.00003
O23 -0.00058 -0.00064 -0.00117
O24 -0.00143 0.00066 -0.00066
O25 -0.00207 0.00166 -0.00151
O26 -0.00222 -0.00225 0.00122
O27 -0.00104 0.00085 -0.00186
O28 0.00020 0.00221 0.00087
O29 0.00167 0.00141 -0.00061
O30 -0.00052 0.00044 -0.00033
O31 -0.00036 -0.00295 0.00010
O32 -0.00455 -0.00084 0.00019
O33 0.00031 -0.00044 0.00065
O34 -0.00353 0.00207 0.00159
O35 -0.00090 0.00021 0.00041
O36 0.00107 0.00292 0.00025

Rb1 moved by 0.00078 0.01498 -0.00001
K1 0.00247 0.00244 0.00293
K2 0.00003 -0.00054 0.00016
K3 0.00072 0.00064 -0.00076
K4 0.00000 0.00039 0.00195
Tl1 -0.00013 -0.00073 -0.00125
Tl2 -0.00303 0.00348 -0.00050
Tl3 -0.00228 0.00362 0.00048
Tl4 -0.00020 0.00022 -0.00062
Rb1 -0.00388 -0.04000 -0.00126
Rb2 0.00047 0.00276 -0.00082
Rb3 -0.00017 0.00055 -0.00004
Rb4 0.00065 -0.00175 -0.00133
P1 0.00454 -0.00347 0.00121
P2 -0.00453 0.00113 0.00835
P3 -0.00040 0.00337 -0.00022
P4 0.00303 -0.00675 -0.00184
P5 0.00242 -0.00231 -0.00973
P6 -0.00127 0.00156 -0.00152
P7 -0.00009 0.00146 -0.00195
P8 0.00517 0.01001 -0.00100
P9 -0.00301 0.00545 0.00280
P10 -0.00292 -0.00258 -0.01093
P11 0.00197 -0.00092 0.00028
P12 0.01460 0.01487 0.00956
O1 -0.00602 0.00041 -0.00336
O2 0.00037 -0.00246 -0.00065
O3 0.00336 -0.00192 0.00212
O4 0.00157 0.00613 0.00130
O5 0.00113 0.00493 0.00131
O6 0.00380 0.00038 -0.00121
O7 -0.00049 0.00052 -0.00016
O8 -0.00506 0.00245 -0.00094
O9 -0.00121 0.00165 0.00069
O10 -0.00003 0.00458 0.00340
O11 -0.00060 0.00017 -0.00181
O12 0.00255 0.00301 -0.00170
O13 -0.00251 0.00058 0.00127
O14 -0.00075 -0.00016 0.00146
O15 0.00306 0.00003 0.00233
O16 -0.00060 0.00024 -0.00040
O17 0.00037 -0.00193 0.00048
O18 0.00045 -0.00075 0.00067
O19 -0.00142 -0.00351 -0.00031
O20 -0.00257 -0.00293 -0.00048
O21 0.00036 0.00002 0.00248
O22 0.00058 -0.00166 0.00055
O23 -0.00048 -0.00108 -0.00105
O24 -0.00107 -0.00425 -0.00045
O25 0.00065 -0.00256 0.00075
O26 -0.00128 0.00079 0.00094
O27 -0.00137 0.00162 -0.00329
O28 0.00003 -0.00463 -0.00312
O29 0.00035 0.00213 -0.00097
O30 0.00154 0.00058 0.00326
O31 -0.00046 -0.00275 0.00041
O32 -0.00220 0.00661 0.00249
O33 0.00078 -0.00200 0.00013
O34 -0.00170 0.00478 0.00157
O35 -0.00073 0.00120 -0.00024
O36 -0.00451 -0.00309 -0.00138

Rb1 moved by -0.00078 -0.01498 0.00001
K1 -0.00156 -0.00157 -0.00252
K2 0.00001 0.00057 -0.00003
K3 0.00050 -0.00116 -0.00049
K4 0.00060 0.00067 -0.00202
Tl1 0.00099 0.00101 0.00131
Tl2 0.00231 -0.00485 0.00079
Tl3 0.00218 -0.00521 0.00017
Tl4 -0.00040 0.00018 -0.00005
Rb1 0.00448 0.03985 0.00260
Rb2 0.00000 -0.00246 0.00108
Rb3 -0.00009 -0.00071 0.00026
Rb4 -0.00052 0.00240 0.00028
P1 -0.00283 0.00336 -0.00231
P2 0.00184 -0.00283 -0.00792
P3 0.00104 -0.00143 -0.00175
P4 0.00138 0.00799 0.00508
P5 -0.00536 0.00252 0.00990
P6 -0.00140 -0.00271 0.00018
P7 0.00263 0.00060 -0.00052
P8 -0.00045 -0.01054 0.00315
P9 0.00066 -0.00610 -0.00034
P10 -0.00111 0.00440 0.00967
P11 -0.00172 0.00483 -0.00003
P12 -0.01095 -0.01372 -0.00969
O1 0.00288 -0.00181 0.00327
O2 -0.00073 0.00228 0.00336
O3 0.00208 0.00001 0.00089
O4 0.00038 -0.00357 -0.00172
O5 0.00005 -0.00230 -0.00025
O6 0.00074 0.00001 0.00225
O7 -0.00039 -0.00120 0.00067
O8 -0.00051 -0.00261 -0.00088
O9 -0.00034 -0.00199 0.00284
O10 0.00096 -0.00371 -0.00156
O11 -0.00084 0.00147 -0.00182
O12 -0.00253 -0.00472 -0.00274
O13 -0.00070 -0.00195 -0.00046
O14 -0.00110 0.00197 0.00166
O15 0.00114 0.00075 -0.00170
O16 0.00090 -0.00039 -0.00090
O17 0.00071 0.00247 -0.00061
O18 0.00048 0.00159 0.00027
O19 -0.00101 -0.00111 -0.00042
O20 0.00050 0.00355 -0.00060
O21 0.00096 0.00013 -0.00160
O22 -0.00006 0.00162 -0.00030
O23 -0.00095 -0.00006 -0.00140
O24 -0.00004 0.00399 -0.00138
O25 -0.00297 0.00398 -0.00283
O26 -0.00082 -0.00708 -0.00244
O27 0.00085 -0.00107 0.00196
O28 0.00173 0.00669 0.00239
O29 0.00095 0.00120 0.00068
O30 0.00273 -0.00076 -0.00316
O31 -0.00093 -0.00332 -0.00002
O32 -0.00201 -0.00827 -0.00316
O33 0.00045 0.00110 0.00055
O34 0.00114 -0.00276 0.00271
O35 -0.00010 -0.00127 0.00007
O36 0.00425 0.00202 -0.00040

Rb1 moved by 0.00143 0.00108 0.01489
K1 0.00241 0.00344 0.00071
K2 -0.00004 0.00023 0.00207
K3 0.00050 -0.00059 0.00000
K4 0.00010 0.00237 0.00307
Tl1 0.00257 -0.00113 0.00401
Tl2 -0.00090 -0.00069 -0.00293
Tl3 -0.00023 -0.00088 -0.00250
Tl4 -0.00056 0.00010 0.00224
Rb1 -0.00522 -0.00541 -0.03817
Rb2 -0.00012 -0.00062 -0.00079
Rb3 -0.00002 -0.00034 0.00129
Rb4 -0.00061 -0.00065 -0.00098
P1 0.00282 0.00130 0.00236
P2 -0.00548 0.00395 0.00871
P3 -0.00061 0.00154 0.00284
P4 0.00481 -0.00108 -0.00593
P5 -0.00918 -0.01069 0.00542
P6 -0.00034 -0.00149 -0.00148
P7 0.00363 -0.00040 0.00171
P8 0.00153 -0.00515 -0.00352
P9 -0.00103 -0.00009 0.00282
P10 0.00131 -0.00679 0.01353
P11 -0.00002 0.00443 0.00903
P12 0.00883 0.00937 -0.00282
O1 -0.00403 -0.00216 -0.00053
O2 0.00051 -0.00303 -0.00160
O3 0.00255 -0.00089 0.00087
O4 0.00133 0.00136 0.00039
O5 0.00032 0.00319 0.00353
O6 0.00405 -0.00052 -0.00116
O7 -0.00092 -0.00150 -0.00194
O8 0.00027 -0.00017 0.00298
O9 -0.00081 -0.00078 0.00008
O10 -0.00011 0.00332 0.00573
O11 -0.00075 0.00168 -0.00433
O12 -0.00121 -0.00025 0.00321
O13 0.00035 -0.00013 0.00256
O14 -0.00135 0.00178 0.00128
O15 -0.00030 0.00217 -0.00298
O16 0.00043 0.00355 0.00305
O17 0.00018 0.00056 0.00017
O18 0.00007 0.00047 0.00050
O19 -0.00120 -0.00245 -0.00128
O20 0.00012 0.00156 0.00057
O21 0.00178 0.00301 -0.00190
O22 0.00006 -0.00002 0.00127
O23 -0.00091 0.00014 -0.00296
O24 -0.00109 0.00005 0.00171
O25 -0.00135 0.00141 -0.00087
O26 -0.00082 -0.00457 -0.00654
O27 -0.00049 0.00019 -0.00380
O28 0.00006 -0.00054 -0.00064
O29 0.00004 0.00039 -0.00031
O30 0.00335 0.00247 -0.00430
O31 -0.00135 -0.00280 -0.00105
O32 -0.00209 0.00264 0.00427
O33 0.00037 -0.00037 -0.00096
O34 0.00110 0.00028 0.00580
O35 -0.00023 0.00015 -0.00426
O36 -0.00202 -0.00095 0.00275

Rb1 moved by -0.00143 -0.00108 -0.01489
K1 -0.00151 -0.00253 -0.00035
K2 0.00008 -0.00019 -0.00195
K3 0.00072 0.00008 -0.00124
K4 0.00050 -0.00136 -0.00315
Tl1 -0.00175 0.00145 -0.00399
Tl2 0.00024 -0.00070 0.00322
Tl3 0.00008 -0.00067 0.00314
Tl4 -0.00005 0.00029 -0.00289
Rb1 0.00570 0.00451 0.03927
Rb2 0.00060 0.00093 0.00102
Rb3 -0.00024 0.00018 -0.00107
Rb4 0.00074 0.00128 -0.00008
P1 -0.00110 -0.00146 -0.00343
P2 0.00275 -0.00558 -0.00829
P3 0.00124 0.00042 -0.00483
P4 -0.00043 0.00232 0.00922
P5 0.00631 0.01113 -0.00522
P6 -0.00233 0.00033 0.00009
P7 -0.00107 0.00242 -0.00419
P8 0.00316 0.00459 0.00577
P9 -0.00131 -0.00055 -0.00030
P10 -0.00526 0.00832 -0.01464
P11 0.00024 -0.00047 -0.00871
P12 -0.00496 -0.00803 0.00300
O1 0.00085 0.00081 0.00038
O2 -0.00086 0.00284 0.00431
O3 0.00290 -0.00103 0.00216
O4 0.00061 0.00123 -0.00083
O5 0.00103 -0.00049 -0.00298
O6 0.00050 0.00091 0.00220
O7 0.00004 0.00080 0.00245
O8 -0.00594 0.00008 -0.00481
O9 -0.00074 0.00046 0.00343
O10 0.00100 -0.00232 -0.00384
O11 -0.00069 -0.00006 0.00071
O12 0.00113 -0.00148 -0.00766
O13 -0.00358 -0.00127 -0.00178
O14 -0.00050 0.00005 0.00185
O15 0.00448 -0.00137 0.00361
O16 -0.00019 -0.00398 -0.00429
O17 0.00089 -0.00004 -0.00032
O18 0.00086 0.00037 0.00045
O19 -0.00123 -0.00217 0.00056
O20 -0.00218 -0.00095 -0.00167
O21 -0.00047 -0.00289 0.00277
O22 0.00045 -0.00002 -0.00098
O23 -0.00052 -0.00127 0.00050
O24 -0.00002 -0.00027 -0.00356
O25 -0.00099 0.00001 -0.00125
O26 -0.00128 -0.00171 0.00498
O27 -0.00001 0.00035 0.00247
O28 0.00169 0.00257 -0.00013
O29 0.00126 0.00296 0.00000
O30 0.00094 -0.00259 0.00438
O31 -0.00004 -0.00325 0.00143
O32 -0.00202 -0.00379 -0.00465
O33 0.00085 -0.00053 0.00161
O34 -0.00163 0.00167 -0.00143
O35 -0.00059 -0.00021 0.00408
O36 0.00169 -0.00013 -0.00454

Rb2 moved by 0.01500 0.00001 -0.00002
K1 0.00165 -0.00176 0.00020
K2 0.00023 0.00006 0.00002
K3 0.00086 -0.00033 -0.00085
K4 0.00022 0.00056 0.00001
Tl1 0.00022 0.00026 0.00009
Tl2 -0.00031 0.00202 0.00266
Tl3 0.00511 -0.00062 -0.00132
Tl4 -0.00082 -0.00039 -0.00067
Rb1 -0.00028 -0.00017 0.00023
Rb2 -0.04078 0.00007 -0.00154
Rb3 -0.00021 -0.00049 0.00168
Rb4 0.00143 -0.00169 -0.00071
P1 0.00231 0.00040 -0.00015
P2 -0.00186 0.00229 0.00039
P3 0.00218 0.00455 -0.00647
P4 0.00359 0.00056 0.00180
P5 -0.00095 -0.00042 -0.00034
P6 0.02530 0.00137 -0.00543
P7 0.00620 -0.00038 -0.00189
P8 0.00421 -0.00177 -0.00375
P9 -0.00336 0.00059 0.00191
P10 -0.00427 0.01041 0.00508
P11 -0.00133 0.00226 0.00082
P12 -0.00266 -0.00006 0.00556
O1 -0.00185 -0.00038 -0.00146
O2 0.00057 -0.00134 0.00112
O3 -0.00077 -0.00081 0.00197
O4 0.00048 0.00109 -0.00022
O5 0.00061 0.00151 0.00065
O6 0.00202 -0.00025 0.00058
O7 -0.00011 -0.00009 -0.00012
O8 -0.00337 -0.00065 -0.00124
O9 -0.00104 -0.00026 0.00177
O10 0.00137 -0.00016 0.00059
O11 -0.00113 0.00013 -0.00098
O12 -0.00062 -0.00076 -0.00209
O13 -0.00206 -0.00048 0.00025
O14 -0.00610 0.00118 0.00393
O15 -0.00001 -0.00035 -0.00135
O16 -0.00015 0.00085 0.00051
O17 0.00102 0.00026 -0.00052
O18 0.00348 -0.00319 0.00473
O19 0.00074 -0.00224 -0.00066
O20 -0.00205 0.00061 0.00013
O21 0.00046 0.00020 0.00055
O22 0.00432 0.00191 0.00119
O23 -0.00154 -0.00041 -0.00097
O24 0.00130 -0.00194 -0.00172
O25 -0.00031 0.00011 0.00033
O26 -0.00029 -0.00437 -0.00188
O27 0.00061 -0.00059 -0.00024
O28 0.00183 0.00008 -0.00219
O29 0.00011 0.00114 0.00049
O30 0.00518 -0.00016 -0.00042
O31 -0.00166 -0.00299 0.00048
O32 0.00012 -0.00075 -0.00007
O33 0.00109 -0.00056 -0.00004
O34 -0.00087 -0.00209 0.00118
O35 -0.00002 0.00002 -0.00047
O36 0.00200 -0.00159 -0.00115

Rb2 moved by -0.01500 -0.00001 0.00002
K1 -0.00078 0.00261 0.00017
K2 -0.00019 -0.00003 0.00010
K3 0.00036 -0.00018 -0.00040
K4 0.00036 0.00048 -0.00007
Tl1 0.00062 0.00004 -0.00005
Tl2 -0.00033 -0.00342 -0.00239
Tl3 -0.00523 -0.00090 0.00189
Tl4 0.00023 0.00078 -0.00001
Rb1 0.00084 -0.00070 0.00089
Rb2 0.04149 0.00085 0.00148
Rb3 -0.00007 0.00034 -0.00145
Rb4 -0.00128 0.00234 -0.00032
P1 -0.00054 -0.00057 -0.00096
P2 -0.00081 -0.00397 0.00002
P3 -0.00141 -0.00259 0.00454
P4 0.00081 0.00069 0.00137
P5 -0.00202 0.00075 0.00059
P6 -0.02802 -0.00263 0.00421
P7 -0.00368 0.00249 -0.00049
P8 0.00041 0.00123 0.00602
P9 0.00101 -0.00122 0.00059
P10 0.00005 -0.00859 -0.00634
P11 0.00156 0.00165 -0.00056
P12 0.00652 0.00141 -0.00540
O1 -0.00135 -0.00098 0.00132
O2 -0.00095 0.00113 0.00159
O3 0.00618 -0.00108 0.00098
O4 0.00145 0.00152 -0.00017
O5 0.00056 0.00109 0.00042
O6 0.00250 0.00064 0.00045
O7 -0.00076 -0.00059 0.00064
O8 -0.00218 0.00051 -0.00056
O9 -0.00052 -0.00007 0.00176
O10 -0.00031 0.00082 0.00095
O11 -0.00032 0.00149 -0.00264
O12 0.00054 -0.00096 -0.00234
O13 -0.00112 -0.00093 0.00058
O14 0.00428 0.00058 -0.00090
O15 0.00425 0.00110 0.00196
O16 0.00037 -0.00130 -0.00170
O17 0.00005 0.00027 0.00038
O18 -0.00179 0.00379 -0.00345
O19 -0.00321 -0.00241 -0.00002
O20 0.00002 0.00001 -0.00123
O21 0.00086 -0.00008 0.00033
O22 -0.00475 -0.00219 -0.00087
O23 0.00012 -0.00073 -0.00151
O24 -0.00241 0.00166 -0.00018
O25 -0.00201 0.00130 -0.00244
O26 -0.00179 -0.00191 0.00038
O27 -0.00113 0.00115 -0.00108
O28 -0.00007 0.00196 0.00142
O29 0.00118 0.00220 -0.00077
O30 -0.00088 0.00000 0.00052
O31 0.00027 -0.00309 -0.00011
O32 -0.00418 -0.00017 -0.00026
O33 0.00014 -0.00035 0.00070
O34 0.00029 0.00423 0.00292
O35 -0.00080 -0.00009 0.00029
O36 -0.00239 0.00062 -0.00074

Rb2 moved by 0.00078 0.01498 -0.00001
K1 -0.00151 0.00357 -0.00014
K2 0.00014 0.00087 -0.00010
K3 0.00062 -0.00091 -0.00047
K4 0.00038 0.00061 -0.00007
Tl1 0.00034 0.00101 -0.00002
Tl2 0.00248 0.00219 0.00382
Tl3 0.00056 -0.00376 -0.00050
Tl4 -0.00080 -0.00014 0.00250
Rb1 0.00050 0.00219 -0.00046
Rb2 -0.00231 -0.03954 -0.00307
Rb3 -0.00057 -0.00078 -0.00096
Rb4 -0.00203 0.00351 -0.00049
P1 -0.00060 0.00095 -0.00081
P2 0.00066 0.00884 -0.00154
P3 0.00419 -0.00176 -0.01036
P4 0.00298 0.00317 0.00128
P5 -0.00202 0.00223 0.00113
P6 -0.00208 -0.00752 -0.00321
P7 0.00527 -0.00168 0.00041
P8 -0.00126 0.00140 0.00958
P9 0.00059 -0.00380 0.00164
P10 0.01001 0.01603 0.00929
P11 -0.00179 0.00741 0.00189
P12 0.00065 -0.00242 -0.01005
O1 -0.00057 -0.00121 0.00189
O2 -0.00124 -0.00045 0.00231
O3 0.00199 0.00033 0.00211
O4 0.00103 -0.00006 -0.00057
O5 0.00044 0.00022 0.00054
O6 0.00091 -0.00216 0.00072
O7 -0.00045 -0.00262 0.00066
O8 -0.00315 -0.00196 -0.00103
O9 -0.00055 -0.00103 0.00178
O10 -0.00005 -0.00336 0.00106
O11 -0.00098 0.00080 0.00026
O12 -0.00020 -0.00230 -0.00202
O13 -0.00117 -0.00152 0.00070
O14 -0.00028 0.00557 0.00296
O15 -0.00230 0.00128 -0.00316
O16 0.00072 -0.00238 -0.00265
O17 0.00073 0.00142 -0.00087
O18 -0.00145 0.00375 0.00006
O19 -0.00074 0.00146 0.00031
O20 0.00042 0.00130 -0.00218
O21 0.00072 -0.00040 0.00028
O22 0.00418 0.00346 -0.00055
O23 -0.00126 0.00084 -0.00214
O24 -0.00235 0.00511 0.00154
O25 -0.00243 0.00230 -0.00393
O26 -0.00181 -0.00846 -0.00367
O27 0.00149 -0.00280 0.00102
O28 0.00056 0.00493 0.00125
O29 0.00091 0.00164 -0.00004
O30 0.00176 0.00635 0.00112
O31 -0.00127 -0.00293 -0.00050
O32 -0.00252 0.00010 0.00277
O33 0.00021 0.00102 -0.00025
O34 -0.00439 -0.00131 0.00183
O35 -0.00020 -0.00152 -0.00039
O36 -0.00106 0.00289 -0.00046

Rb2 moved by -0.00078 -0.01498 0.00001
K1 0.00242 -0.00269 0.00053
K2 -0.00010 -0.00083 0.00022
K3 0.00060 0.00040 -0.00078
K4 0.00022 0.00043 0.00000
Tl1 0.00051 -0.00071 0.00005
Tl2 -0.00320 -0.00357 -0.00357
Tl3 -0.00070 0.00217 0.00117
Tl4 0.00020 0.00052 -0.00314
Rb1 0.00008 -0.00304 0.00156
Rb2 0.00272 0.03920 0.00321
Rb3 0.00030 0.00063 0.00117
Rb4 0.00212 -0.00287 -0.00054
P1 0.00235 -0.00115 -0.00031
P2 -0.00339 -0.01054 0.00202
P3 -0.00357 0.00384 0.00844
P4 0.00142 -0.00193 0.00188
P5 -0.00095 -0.00189 -0.00089
P6 -0.00061 0.00634 0.00177
P7 -0.00268 0.00365 -0.00290
P8 0.00595 -0.00195 -0.00737
P9 -0.00294 0.00318 0.00086
P10 -0.01388 -0.01401 -0.01034
P11 0.00204 -0.00348 -0.00159
P12 0.00316 0.00375 0.01011
O1 -0.00263 -0.00015 -0.00203
O2 0.00081 0.00001 0.00049
O3 0.00349 -0.00227 0.00093
O4 0.00091 0.00269 0.00019
O5 0.00073 0.00237 0.00054
O6 0.00364 0.00255 0.00031
O7 -0.00044 0.00194 -0.00015
O8 -0.00239 0.00181 -0.00076
O9 -0.00100 0.00071 0.00175
O10 0.00114 0.00406 0.00047
O11 -0.00046 0.00079 -0.00387
O12 0.00011 0.00057 -0.00240
O13 -0.00201 0.00011 0.00013
O14 -0.00157 -0.00369 0.00020
O15 0.00644 -0.00046 0.00373
O16 -0.00051 0.00192 0.00147
O17 0.00034 -0.00089 0.00074
O18 0.00241 -0.00288 0.00091
O19 -0.00171 -0.00611 -0.00102
O20 -0.00247 -0.00069 0.00108
O21 0.00060 0.00051 0.00060
O22 -0.00373 -0.00349 0.00082
O23 -0.00017 -0.00196 -0.00031
O24 0.00140 -0.00558 -0.00371
O25 0.00011 -0.00088 0.00183
O26 -0.00028 0.00216 0.00214
O27 -0.00201 0.00335 -0.00236
O28 0.00120 -0.00288 -0.00202
O29 0.00039 0.00172 -0.00026
O30 0.00260 -0.00586 -0.00073
O31 -0.00012 -0.00312 0.00087
O32 -0.00155 -0.00101 -0.00308
O33 0.00101 -0.00193 0.00091
O34 0.00369 0.00348 0.00228
O35 -0.00063 0.00146 0.00021
O36 0.00066 -0.00384 -0.00145

Rb2 moved by 0.00143 0.00108 0.01489
K1 0.00038 0.00035 -0.00201
K2 -0.00004 -0.00012 0.00078
K3 0.00048 -0.00020 0.00140
K4 0.00018 0.00043 0.00175
Tl1 0.00063 0.00004 0.00188
Tl2 0.00205 0.00312 0.00081
Tl3 -0.00119 -0.00149 -0.00030
Tl4 -0.00057 0.00276 0.00365
Rb1 -0.00008 -0.00115 -0.00034
Rb2 -0.00525 -0.00572 -0.03748
Rb3 0.00136 -0.00130 0.00357
Rb4 0.00003 0.00020 -0.00277
P1 0.00298 -0.00180 0.00341
P2 -0.00177 -0.00579 -0.00470
P3 -0.00748 -0.01014 0.00467
P4 0.00321 0.00007 0.00168
P5 -0.00206 0.00100 0.00374
P6 0.00287 -0.00174 -0.00795
P7 0.00368 0.00219 0.00149
P8 -0.00144 0.00408 0.00913
P9 -0.00114 0.00206 0.00988
P10 0.00407 0.01009 -0.00430
P11 -0.00005 0.00199 0.00126
P12 0.00621 -0.00640 0.01380
O1 -0.00412 0.00110 -0.00345
O2 0.00028 0.00405 0.00458
O3 0.00446 -0.00030 0.00345
O4 0.00059 0.00182 -0.00105
O5 0.00034 0.00109 -0.00046
O6 0.00309 0.00124 0.00186
O7 -0.00059 0.00016 0.00002
O8 -0.00308 -0.00050 -0.00164
O9 -0.00076 0.00033 -0.00070
O10 0.00001 0.00060 0.00386
O11 0.00028 0.00395 -0.00462
O12 -0.00020 -0.00114 -0.00165
O13 -0.00183 -0.00066 -0.00041
O14 -0.00088 0.00093 0.00214
O15 -0.00027 -0.00146 -0.00005
O16 0.00067 -0.00288 -0.00343
O17 0.00001 -0.00088 -0.00204
O18 0.00372 -0.00074 0.00516
O19 -0.00119 -0.00143 0.00356
O20 0.00041 0.00010 -0.00218
O21 0.00081 0.00053 -0.00165
O22 -0.00078 0.00028 0.00547
O23 -0.00091 -0.00072 -0.00282
O24 -0.00236 0.00354 0.00361
O25 -0.00163 0.00069 -0.00413
O26 -0.00169 -0.00437 -0.00074
O27 -0.00034 0.00087 -0.00026
O28 0.00078 -0.00069 -0.00592
O29 0.00028 0.00197 -0.00172
O30 0.00211 0.00267 0.00358
O31 -0.00142 -0.00395 -0.00014
O32 -0.00141 0.00175 -0.00375
O33 0.00055 0.00021 -0.00384
O34 -0.00216 0.00064 0.00611
O35 -0.00053 -0.00044 -0.00118
O36 0.00072 -0.00090 0.00146

Rb2 moved by -0.00143 -0.00108 -0.01489
K1 0.00049 0.00055 0.00239
K2 0.00008 0.00016 -0.00067
K3 0.00073 -0.00031 -0.00264
K4 0.00042 0.00061 -0.00182
Tl1 0.00022 0.00025 -0.00184
Tl2 -0.00275 -0.00453 -0.00051
Tl3 0.00105 -0.00006 0.00099
Tl4 -0.00004 -0.00232 -0.00429
Rb1 0.00064 0.00029 0.00147
Rb2 0.00577 0.00618 0.03766
Rb3 -0.00160 0.00112 -0.00333
Rb4 0.00010 0.00041 0.00173
P1 -0.00125 0.00162 -0.00452
P2 -0.00092 0.00411 0.00510
P3 0.00802 0.01199 -0.00660
P4 0.00119 0.00117 0.00151
P5 -0.00091 -0.00068 -0.00349
P6 -0.00553 0.00057 0.00648
P7 -0.00111 -0.00016 -0.00399
P8 0.00616 -0.00468 -0.00688
P9 -0.00119 -0.00275 -0.00744
P10 -0.00816 -0.00829 0.00293
P11 0.00029 0.00192 -0.00102
P12 -0.00249 0.00799 -0.01387
O1 0.00095 -0.00248 0.00332
O2 -0.00065 -0.00425 -0.00182
O3 0.00104 -0.00162 -0.00039
O4 0.00135 0.00079 0.00066
O5 0.00083 0.00151 0.00153
O6 0.00145 -0.00085 -0.00082
O7 -0.00029 -0.00083 0.00051
O8 -0.00246 0.00036 -0.00016
O9 -0.00078 -0.00066 0.00422
O10 0.00106 0.00007 -0.00232
O11 -0.00172 -0.00232 0.00101
O12 0.00012 -0.00059 -0.00279
O13 -0.00136 -0.00074 0.00123
O14 -0.00096 0.00092 0.00103
O15 0.00445 0.00222 0.00068
O16 -0.00046 0.00243 0.00225
O17 0.00107 0.00144 0.00190
O18 -0.00263 0.00153 -0.00418
O19 -0.00143 -0.00330 -0.00374
O20 -0.00248 0.00051 0.00108
O21 0.00050 -0.00041 0.00253
O22 0.00132 -0.00031 -0.00519
O23 -0.00052 -0.00042 0.00038
O24 0.00143 -0.00410 -0.00577
O25 -0.00071 0.00075 0.00202
O26 -0.00039 -0.00189 -0.00074
O27 -0.00017 -0.00032 -0.00106
O28 0.00099 0.00273 0.00521
O29 0.00102 0.00139 0.00141
O30 0.00219 -0.00265 -0.00342
O31 0.00003 -0.00211 0.00053
O32 -0.00268 -0.00271 0.00344
O33 0.00067 -0.00111 0.00452
O34 0.00152 0.00152 -0.00200
O35 -0.00031 0.00036 0.00102
O36 -0.00113 -0.00001 -0.00344

Rb3 moved by 0.01500 0.00001 -0.00002
K1 -0.00007 0.00007 -0.00014
K2 0.00135 -0.00186 -0.00012
K3 0.00518 0.00030 0.00133
K4 -0.00029 0.00083 0.00030
Tl1 0.00050 0.00229 -0.00172
Tl2 -0.00005 -0.00072 -0.00020
Tl3 -0.00007 -0.00059 0.00006
Tl4 0.00120 -0.00284 -0.00023
Rb1 0.00011 -0.00046 0.00069
Rb2 0.00018 -0.00027 0.00164
Rb3 -0.04091 0.00052 -0.00285
Rb4 0.00029 0.00046 -0.00062
P1 0.00181 0.00025 -0.00126
P2 0.00046 0.00290 0.00182
P3 0.02798 0.00404 0.00721
P4 0.00341 -0.00004 0.00237
P5 -0.00122 -0.00394 0.00652
P6 0.00276 0.00136 -0.01013
P7 0.00217 0.00909 -0.00640
P8 0.00179 0.00107 0.00196
P9 -0.00434 -0.00176 -0.00550
P10 -0.00378 0.00181 -0.00141
P11 -0.00117 0.00329 0.00078
P12 0.00159 -0.00015 -0.00047
O1 -0.00191 -0.00056 0.00006
O2 -0.00326 -0.00288 -0.00074
O3 -0.00262 -0.00060 0.00002
O4 0.00068 0.00155 -0.00003
O5 0.00164 0.00302 -0.00060
O6 0.00079 -0.00034 0.00056
O7 0.00114 -0.00011 0.00032
O8 -0.00350 -0.00008 -0.00057
O9 -0.00154 -0.00025 0.00221
O10 0.00058 -0.00032 0.00014
O11 -0.00812 -0.00117 -0.00193
O12 -0.00029 -0.00074 -0.00242
O13 -0.00304 0.00030 -0.00107
O14 -0.00168 0.00012 0.00315
O15 0.00448 -0.00102 0.00210
O16 0.00068 -0.00085 -0.00259
O17 0.00048 0.00042 0.00264
O18 0.00284 0.00063 -0.00002
O19 0.00345 -0.00513 0.00174
O20 -0.00099 0.00008 -0.00094
O21 0.00480 -0.00247 0.00350
O22 -0.00086 0.00006 0.00188
O23 0.00360 0.00214 -0.00011
O24 -0.00016 -0.00042 -0.00127
O25 0.00104 -0.00012 -0.00068
O26 -0.00067 -0.00375 -0.00102
O27 0.00027 -0.00039 -0.00069
O28 0.00094 0.00183 0.00080
O29 0.00015 0.00129 -0.00009
O30 0.00297 0.00009 -0.00017
O31 -0.00188 -0.00491 0.00098
O32 -0.00168 -0.00026 -0.00010
O33 0.00283 -0.00122 0.00006
O34 0.00008 0.00080 0.00223
O35 0.00024 -0.00007 -0.00024
O36 -0.00032 -0.00032 -0.00072

Rb3 moved by -0.01500 -0.00001 0.00002
K1 0.00094 0.00081 0.00053
K2 -0.00133 0.00188 0.00025
K3 -0.00396 -0.00079 -0.00251
K4 0.00088 0.00020 -0.00037
Tl1 0.00037 -0.00202 0.00177
Tl2 -0.00063 -0.00066 0.00049
Tl3 -0.00007 -0.00097 0.00059
Tl4 -0.00179 0.00328 -0.00043
Rb1 0.00045 -0.00040 0.00043
Rb2 0.00032 0.00059 -0.00141
Rb3 0.04109 -0.00119 0.00341
Rb4 -0.00017 0.00018 -0.00041
P1 -0.00007 -0.00042 0.00015
P2 -0.00314 -0.00467 -0.00143
P3 -0.02769 -0.00209 -0.00946
P4 0.00099 0.00129 0.00081
P5 -0.00175 0.00428 -0.00630
P6 -0.00552 -0.00248 0.00860
P7 0.00035 -0.00700 0.00395
P8 0.00287 -0.00161 0.00026
P9 0.00205 0.00113 0.00795
P10 -0.00025 -0.00004 0.00017
P11 0.00150 0.00070 -0.00051
P12 0.00225 0.00152 0.00054
O1 -0.00129 -0.00081 -0.00019
O2 0.00290 0.00275 0.00350
O3 0.00830 -0.00135 0.00293
O4 0.00126 0.00106 -0.00036
O5 -0.00048 -0.00043 0.00168
O6 0.00376 0.00076 0.00049
O7 -0.00204 -0.00058 0.00020
O8 -0.00204 -0.00006 -0.00122
O9 -0.00001 -0.00008 0.00131
O10 0.00048 0.00101 0.00142
O11 0.00668 0.00286 -0.00170
O12 0.00021 -0.00099 -0.00201
O13 -0.00013 -0.00171 0.00192
O14 -0.00015 0.00168 -0.00001
O15 -0.00027 0.00181 -0.00149
O16 -0.00047 0.00042 0.00143
O17 0.00056 0.00011 -0.00278
O18 -0.00185 0.00022 0.00093
O19 -0.00657 0.00066 -0.00273
O20 -0.00106 0.00054 -0.00016
O21 -0.00338 0.00241 -0.00239
O22 0.00139 -0.00011 -0.00159
O23 -0.00480 -0.00296 -0.00234
O24 -0.00095 0.00019 -0.00058
O25 -0.00336 0.00154 -0.00141
O26 -0.00144 -0.00256 -0.00050
O27 -0.00083 0.00095 -0.00065
O28 0.00082 0.00022 -0.00154
O29 0.00115 0.00206 -0.00021
O30 0.00128 -0.00025 0.00027
O31 0.00050 -0.00115 -0.00061
O32 -0.00239 -0.00067 -0.00021
O33 -0.00162 0.00035 0.00065
O34 -0.00073 0.00134 0.00186
O35 -0.00109 -0.00002 0.00008
O36 0.00001 -0.00073 -0.00104

Rb3 moved by 0.00078 0.01498 -0.00001
K1 0.00003 0.00039 0.00231
K2 -0.00227 0.00336 0.00013
K3 0.00133 -0.00250 0.00046
K4 0.00047 0.00327 0.00106
Tl1 0.00258 0.00210 -0.00279
Tl2 -0.00029 -0.00158 0.00041
Tl3 -0.00004 -0.00087 0.00016
Tl4 -0.00197 0.00430 -0.00052
Rb1 0.00028 0.00020 0.00026
Rb2 -0.00018 -0.00056 -0.00092
Rb3 -0.00161 -0.03843 0.00050
Rb4 0.00009 0.00126 -0.00093
P1 0.00050 0.00303 -0.00050
P2 -0.00014 -0.00072 0.00298
P3 0.00299 -0.00997 0.00126
P4 0.00243 0.00269 0.00033
P5 -0.00241 0.00331 -0.00808
P6 0.00137 -0.00665 -0.00350
P7 0.00848 0.01100 -0.00909
P8 0.00292 -0.00473 0.00194
P9 -0.00322 -0.00602 0.01140
P10 -0.00342 0.00931 -0.00524
P11 0.00557 0.01814 0.00285
P12 0.00178 0.00244 0.00048
O1 -0.00113 -0.00173 0.00015
O2 -0.00188 0.00195 0.00112
O3 0.00178 0.00265 0.00019
O4 0.00114 -0.00034 -0.00072
O5 0.00057 -0.00025 0.00204
O6 0.00221 -0.00007 -0.00029
O7 -0.00217 0.00431 0.00276
O8 -0.00307 -0.00044 0.00031
O9 -0.00103 -0.00251 0.00170
O10 0.00047 0.00020 -0.00035
O11 -0.00170 0.00414 -0.00312
O12 -0.00020 -0.00131 -0.00177
O13 -0.00044 -0.00181 0.00248
O14 -0.00196 0.00304 0.00491
O15 0.00340 -0.00465 0.00502
O16 -0.00045 0.00193 0.00210
O17 0.00138 0.00399 -0.00128
O18 0.00098 0.00366 -0.00040
O19 -0.00239 0.00249 -0.00145
O20 -0.00111 0.00133 -0.00072
O21 -0.00233 0.00390 -0.00143
O22 -0.00036 0.00105 0.00066
O23 0.00182 0.00370 0.00046
O24 -0.00066 0.00093 -0.00131
O25 -0.00276 0.00321 -0.00385
O26 -0.00109 -0.01017 -0.00346
O27 -0.00284 -0.00126 -0.00201
O28 0.00135 0.00077 -0.00250
O29 0.00029 0.00029 -0.00051
O30 0.00234 -0.00188 0.00116
O31 -0.00166 -0.00664 0.00149
O32 -0.00208 -0.00099 -0.00042
O33 0.00063 0.00431 0.00034
O34 -0.00039 -0.00034 0.00348
O35 -0.00189 -0.00526 0.00119
O36 0.00001 -0.00097 -0.00091

Rb3 moved by -0.00078 -0.01498 0.00001
K1 0.00085 0.00051 -0.00194
K2 0.00235 -0.00334 -0.00001
K3 -0.00012 0.00197 -0.00172
K4 0.00013 -0.00222 -0.00110
Tl1 -0.00178 -0.00180 0.00287
Tl2 -0.00038 0.00021 -0.00012
Tl3 -0.00010 -0.00070 0.00050
Tl4 0.00134 -0.00390 -0.00014
Rb1 0.00029 -0.00106 0.00086
Rb2 0.00066 0.00086 0.00118
Rb3 0.00090 0.03866 -0.00039
Rb4 0.00004 -0.00063 -0.00011
P1 0.00125 -0.00322 -0.00060
P2 -0.00257 -0.00089 -0.00260
P3 -0.00229 0.01204 -0.00321
P4 0.00197 -0.00145 0.00285
P5 -0.00053 -0.00295 0.00834
P6 -0.00413 0.00538 0.00218
P7 -0.00576 -0.00890 0.00658
P8 0.00176 0.00420 0.00029
P9 0.00088 0.00533 -0.00895
P10 -0.00066 -0.00754 0.00392
P11 -0.00539 -0.01438 -0.00266
P12 0.00206 -0.00108 -0.00041
O1 -0.00207 0.00037 -0.00028
O2 0.00154 -0.00221 0.00155
O3 0.00368 -0.00458 0.00282
O4 0.00080 0.00295 0.00032
O5 0.00058 0.00283 -0.00098
O6 0.00234 0.00044 0.00134
O7 0.00126 -0.00579 -0.00256
O8 -0.00247 0.00030 -0.00211
O9 -0.00052 0.00219 0.00181
O10 0.00060 0.00045 0.00190
O11 0.00024 -0.00257 -0.00050
O12 0.00012 -0.00042 -0.00266
O13 -0.00273 0.00040 -0.00164
O14 0.00011 -0.00116 -0.00174
O15 0.00080 0.00543 -0.00437
O16 0.00066 -0.00239 -0.00327
O17 -0.00031 -0.00345 0.00116
O18 -0.00001 -0.00281 0.00131
O19 -0.00009 -0.00712 0.00072
O20 -0.00095 -0.00072 -0.00037
O21 0.00378 -0.00388 0.00250
O22 0.00090 -0.00108 -0.00041
O23 -0.00290 -0.00441 -0.00290
O24 -0.00045 -0.00116 -0.00054
O25 0.00043 -0.00178 0.00176
O26 -0.00101 0.00388 0.00197
O27 0.00236 0.00181 0.00071
O28 0.00041 0.00129 0.00176
O29 0.00101 0.00307 0.00020
O30 0.00194 0.00172 -0.00105
O31 0.00026 0.00060 -0.00112
O32 -0.00199 0.00007 0.00011
O33 0.00049 -0.00502 0.00057
O34 -0.00027 0.00248 0.00064
O35 0.00108 0.00521 -0.00136
O36 -0.00033 -0.00008 -0.00086

Rb3 moved by 0.00143 0.00108 0.01489
K1 -0.00004 0.00247 0.00347
K2 -0.00010 0.00005 -0.00208
K3 0.00308 0.00061 -0.00045
K4 0.00054 0.00165 -0.00050
Tl1 -0.00115 -0.00233 -0.00096
Tl2 -0.00047 -0.00066 0.00305
Tl3 0.00009 -0.00080 0.00272
Tl4 -0.00067 0.00008 -0.00322
Rb1 0.00026 -0.00054 0.00174
Rb2 0.00175 -0.00106 0.00355
Rb3 -0.00729 -0.00221 -0.04060
Rb4 0.00004 0.00027 0.00018
P1 0.00063 0.00023 -0.00061
P2 -0.00073 0.00390 0.00275
P3 0.00571 0.00399 -0.00773
P4 0.00266 -0.00061 0.00471
P5 0.00056 -0.00638 0.00839
P6 -0.01476 -0.00589 0.00533
P7 -0.00079 -0.00113 -0.00938
P8 0.00460 -0.00132 0.00942
P9 -0.00679 0.00658 0.01543
P10 -0.00147 0.00003 0.00094
P11 0.00229 0.00827 -0.00209
P12 0.00174 0.00348 0.00320
O1 -0.00140 -0.00115 -0.00060
O2 -0.00222 -0.00308 0.00087
O3 0.00536 -0.00155 0.00409
O4 0.00095 0.00146 -0.00073
O5 0.00134 0.00360 -0.00083
O6 0.00194 -0.00111 -0.00007
O7 -0.00078 0.00176 0.00392
O8 -0.00307 -0.00008 -0.00192
O9 -0.00058 0.00050 0.00237
O10 0.00051 -0.00039 -0.00117
O11 -0.00154 -0.00110 0.00324
O12 0.00028 -0.00080 -0.00399
O13 -0.00352 0.00087 -0.00228
O14 0.00036 0.00464 0.00449
O15 0.00319 0.00157 0.00137
O16 0.00001 -0.00026 -0.00352
O17 0.00303 0.00079 -0.00420
O18 0.00155 0.00075 0.00546
O19 0.00245 -0.00266 0.00400
O20 -0.00228 -0.00009 -0.00258
O21 0.00506 -0.00299 0.00621
O22 0.00308 0.00029 -0.00310
O23 -0.00009 -0.00025 0.00329
O24 -0.00009 -0.00025 -0.00473
O25 -0.00234 0.00124 -0.00652
O26 -0.00124 -0.00425 -0.00108
O27 -0.00076 -0.00117 -0.00034
O28 0.00161 -0.00190 -0.00363
O29 0.00081 0.00139 -0.00071
O30 0.00162 0.00024 0.00027
O31 -0.00005 -0.00302 0.00179
O32 -0.00236 -0.00111 -0.00122
O33 0.00064 0.00070 0.00376
O34 -0.00021 0.00137 0.00094
O35 -0.00120 -0.00185 0.00267
O36 0.00026 -0.00084 -0.00276

Rb3 moved by -0.00143 -0.00108 -0.01489
K1 0.00094 -0.00162 -0.00311
K2 0.00013 0.00000 0.00220
K3 -0.00184 -0.00111 -0.00082
K4 0.00005 -0.00060 0.00042
Tl1 0.00199 0.00262 0.00098
Tl2 -0.00021 -0.00072 -0.00276
Tl3 -0.00022 -0.00076 -0.00206
Tl4 0.00008 0.00029 0.00256
Rb1 0.00031 -0.00033 -0.00062
Rb2 -0.00130 0.00140 -0.00333
Rb3 0.00675 0.00205 0.04087
Rb4 0.00008 0.00037 -0.00121
P1 0.00111 -0.00040 -0.00052
P2 -0.00196 -0.00562 -0.00232
P3 -0.00509 -0.00198 0.00587
P4 0.00174 0.00185 -0.00154
P5 -0.00347 0.00664 -0.00815
P6 0.01224 0.00477 -0.00672
P7 0.00331 0.00312 0.00700
P8 0.00012 0.00074 -0.00713
P9 0.00427 -0.00703 -0.01279
P10 -0.00257 0.00174 -0.00216
P11 -0.00202 -0.00433 0.00237
P12 0.00209 -0.00208 -0.00314
O1 -0.00179 -0.00022 0.00048
O2 0.00189 0.00287 0.00179
O3 0.00007 -0.00036 -0.00115
O4 0.00099 0.00116 0.00035
O5 -0.00018 -0.00099 0.00191
O6 0.00261 0.00151 0.00110
O7 -0.00011 -0.00259 -0.00342
O8 -0.00248 -0.00006 0.00013
O9 -0.00098 -0.00083 0.00117
O10 0.00057 0.00106 0.00271
O11 0.00008 0.00271 -0.00688
O12 -0.00037 -0.00092 -0.00043
O13 0.00034 -0.00228 0.00313
O14 -0.00223 -0.00285 -0.00140
O15 0.00099 -0.00078 -0.00079
O16 0.00019 -0.00015 0.00236
O17 -0.00192 -0.00025 0.00406
O18 -0.00038 0.00021 -0.00515
O19 -0.00503 -0.00194 -0.00475
O20 0.00021 0.00070 0.00147
O21 -0.00346 0.00278 -0.00500
O22 -0.00256 -0.00034 0.00336
O23 -0.00133 -0.00087 -0.00576
O24 -0.00101 0.00003 0.00288
O25 0.00002 0.00017 0.00436
O26 -0.00087 -0.00204 -0.00044
O27 0.00022 0.00172 -0.00100
O28 0.00016 0.00392 0.00289
O29 0.00049 0.00196 0.00042
O30 0.00264 -0.00040 -0.00018
O31 -0.00133 -0.00303 -0.00143
O32 -0.00171 0.00018 0.00091
O33 0.00048 -0.00143 -0.00283
O34 -0.00045 0.00076 0.00314
O35 0.00036 0.00179 -0.00284
O36 -0.00058 -0.00022 0.00100

Rb4 moved by 0.01500 0.00001 -0.00002
K1 0.00153 -0.00164 0.00001
K2 -0.00054 -0.00031 -0.00023
K3 0.00043 -0.00025 -0.00057
K4 0.00055 0.00053 -0.00028
Tl1 0.00045 0.00015 0.00001
Tl2 -0.00102 -0.00034 -0.00032
Tl3 -0.00029 0.00149 0.00257
Tl4 -0.00064 -0.00019 0.00179
Rb1 0.00466 -0.00006 -0.00060
Rb2 0.00159 -0.00200 0.00011
Rb3 0.00010 -0.00006 0.00007
Rb4 -0.03450 0.00119 0.00073
P1 -0.00139 0.00089 0.00029
P2 -0.00221 0.00709 0.00487
P3 -0.00111 0.00126 -0.00051
P4 -0.00351 0.00012 0.00739
P5 -0.00053 0.00014 0.00058
P6 -0.00194 0.00275 -0.00038
P7 0.00259 0.00468 -0.00720
P8 0.00360 -0.00067 0.00124
P9 -0.00059 -0.00105 0.00081
P10 0.02326 0.00275 -0.00597
P11 0.00530 -0.00009 -0.00139
P12 0.00429 -0.00113 -0.00545
O1 -0.00070 -0.00128 0.00146
O2 0.00047 -0.00111 0.00038
O3 0.00357 -0.00184 0.00195
O4 0.00214 0.00022 -0.00210
O5 0.00026 0.00116 0.00060
O6 0.00494 0.00067 0.00046
O7 -0.00151 -0.00002 0.00070
O8 -0.00003 -0.00066 -0.00057
O9 -0.00026 -0.00036 0.00129
O10 -0.00046 -0.00282 -0.00010
O11 -0.00042 0.00084 -0.00209
O12 0.00337 -0.00206 -0.00229
O13 -0.00147 -0.00044 -0.00093
O14 -0.00007 -0.00008 0.00098
O15 -0.00105 0.00045 0.00096
O16 -0.00028 -0.00014 -0.00060
O17 0.00051 0.00055 0.00006
O18 0.00019 -0.00009 0.00046
O19 -0.00087 -0.00208 -0.00065
O20 -0.00147 -0.00018 -0.00077
O21 0.00052 0.00012 0.00034
O22 0.00112 -0.00054 -0.00013
O23 -0.00098 -0.00127 -0.00032
O24 -0.00105 0.00007 -0.00073
O25 -0.00171 0.00104 -0.00123
O26 -0.00639 -0.00280 0.00203
O27 -0.00271 -0.00009 -0.00206
O28 0.00058 0.00225 0.00078
O29 0.00119 0.00167 -0.00065
O30 0.00407 -0.00257 0.00321
O31 0.00154 -0.00284 -0.00087
O32 -0.00338 -0.00016 0.00067
O33 0.00032 -0.00021 0.00037
O34 -0.00070 0.00174 0.00382
O35 -0.00133 0.00011 0.00046
O36 0.00204 -0.00249 -0.00244

Rb4 moved by -0.01500 -0.00001 0.00002
K1 -0.00063 0.00254 0.00037
K2 0.00058 0.00034 0.00033
K3 0.00079 -0.00026 -0.00067
K4 0.00005 0.00051 0.00022
Tl1 0.00040 0.00016 0.00003
Tl2 0.00034 -0.00105 0.00061
Tl3 0.00018 -0.00307 -0.00194
Tl4 0.00002 0.00059 -0.00243
Rb1 -0.00410 -0.00078 0.00166
Rb2 -0.00112 0.00229 0.00012
Rb3 -0.00036 -0.00010 0.00015
Rb4 0.03465 -0.00003 -0.00200
P1 0.00313 -0.00106 -0.00139
P2 -0.00065 -0.00872 -0.00445
P3 0.00173 0.00068 -0.00147
P4 0.00793 0.00110 -0.00412
P5 -0.00242 0.00019 -0.00034
P6 -0.00070 -0.00389 -0.00098
P7 0.00008 -0.00264 0.00477
P8 0.00109 0.00013 0.00099
P9 -0.00176 0.00040 0.00168
P10 -0.02738 -0.00110 0.00486
P11 -0.00509 0.00408 0.00175
P12 -0.00050 0.00250 0.00554
O1 -0.00249 -0.00009 -0.00159
O2 -0.00080 0.00093 0.00232
O3 0.00188 -0.00008 0.00107
O4 -0.00021 0.00238 0.00170
O5 0.00090 0.00143 0.00048
O6 -0.00035 -0.00026 0.00058
O7 0.00062 -0.00068 -0.00020
O8 -0.00550 0.00053 -0.00125
O9 -0.00129 0.00003 0.00223
O10 0.00158 0.00346 0.00164
O11 -0.00101 0.00079 -0.00153
O12 -0.00352 0.00043 -0.00227
O13 -0.00173 -0.00096 0.00174
O14 -0.00180 0.00188 0.00214
O15 0.00521 0.00036 -0.00041
O16 0.00048 -0.00030 -0.00056
O17 0.00056 -0.00001 -0.00021
O18 0.00073 0.00093 0.00048
O19 -0.00155 -0.00253 -0.00008
O20 -0.00059 0.00080 -0.00032
O21 0.00079 0.00000 0.00053
O22 -0.00061 0.00049 0.00040
O23 -0.00046 0.00012 -0.00213
O24 -0.00006 -0.00030 -0.00112
O25 -0.00061 0.00038 -0.00087
O26 0.00431 -0.00355 -0.00361
O27 0.00223 0.00060 0.00073
O28 0.00119 -0.00021 -0.00155
O29 0.00011 0.00167 0.00035
O30 0.00087 0.00221 -0.00282
O31 -0.00295 -0.00325 0.00130
O32 -0.00067 -0.00076 -0.00098
O33 0.00090 -0.00069 0.00029
O34 -0.00058 0.00024 0.00029
O35 0.00050 -0.00018 -0.00066
O36 -0.00235 0.00137 0.00059

Rb4 moved by 0.00078 0.01498 -0.00001
K1 -0.00164 0.00395 0.00016
K2 -0.00028 -0.00003 0.00225
K3 0.00052 0.00038 -0.00071
K4 0.00034 -0.00006 0.00011
Tl1 0.00050 0.00010 -0.00021
Tl2 -0.00027 0.00240 -0.00115
Tl3 0.00207 0.00192 0.00384
Tl4 -0.00089 -0.00061 -0.00169
Rb1 0.00071 -0.00251 -0.00033
Rb2 -0.00169 0.00334 -0.00003
Rb3 0.00002 0.00086 -0.00002
Rb4 -0.00112 -0.03829 -0.00054
P1 0.00256 -0.00331 -0.00071
P2 0.01113 0.01210 0.00832
P3 -0.00177 0.00662 0.00051
P4 0.00161 -0.00265 -0.00937
P5 -0.00290 0.00068 -0.00054
P6 0.00066 0.00979 -0.00233
P7 0.00532 -0.00147 -0.01155
P8 0.00312 0.00212 0.00044
P9 -0.00135 0.00221 0.00208
P10 -0.00201 -0.00654 -0.00349
P11 0.00362 -0.00134 0.00221
P12 -0.00074 0.00289 0.00789
O1 -0.00281 0.00059 -0.00263
O2 -0.00094 -0.00549 -0.00150
O3 0.00451 -0.00421 0.00331
O4 0.00061 0.00525 0.00174
O5 0.00082 0.00157 0.00073
O6 0.00113 0.00686 0.00255
O7 -0.00066 -0.00009 -0.00067
O8 -0.00361 0.00018 0.00221
O9 -0.00105 0.00119 0.00156
O10 -0.00332 -0.00244 0.00078
O11 -0.00051 -0.00070 -0.00200
O12 -0.00180 0.00287 -0.00194
O13 -0.00063 -0.00111 0.00258
O14 -0.00146 0.00134 0.00169
O15 0.00114 0.00177 0.00099
O16 0.00013 -0.00140 -0.00072
O17 0.00010 -0.00102 0.00030
O18 -0.00079 -0.00204 0.00067
O19 -0.00115 -0.00452 0.00009
O20 -0.00131 -0.00153 -0.00059
O21 0.00092 -0.00047 0.00058
O22 -0.00015 -0.00403 0.00008
O23 -0.00096 -0.00058 0.00080
O24 -0.00097 -0.00148 -0.00064
O25 -0.00074 -0.00024 -0.00064
O26 -0.00009 0.00181 0.00034
O27 -0.00472 0.00129 -0.00384
O28 0.00122 -0.00148 -0.00216
O29 0.00086 0.00288 -0.00079
O30 0.00044 0.00296 0.00018
O31 0.00000 0.00073 0.00046
O32 -0.00102 -0.00020 -0.00186
O33 0.00065 -0.00115 0.00033
O34 0.00178 0.00449 0.00208
O35 -0.00083 0.00173 -0.00127
O36 -0.00225 0.00415 0.00211

Rb4 moved by -0.00078 -0.01498 0.00001
K1 0.00248 -0.00305 0.00022
K2 0.00032 0.00006 -0.00211
K3 0.00069 -0.00088 -0.00054
K4 0.00025 0.00110 -0.00017
Tl1 0.00034 0.00020 0.00025
Tl2 -0.00040 -0.00376 0.00141
Tl3 -0.00224 -0.00348 -0.00324
Tl4 0.00028 0.00103 0.00100
Rb1 -0.00015 0.00163 0.00147
Rb2 0.00220 -0.00303 0.00027
Rb3 -0.00028 -0.00102 0.00025
Rb4 0.00122 0.03830 -0.00061
P1 -0.00082 0.00314 -0.00039
P2 -0.01366 -0.01360 -0.00775
P3 0.00241 -0.00466 -0.00246
P4 0.00277 0.00384 0.01254
P5 -0.00006 -0.00037 0.00078
P6 -0.00337 -0.01096 0.00104
P7 -0.00280 0.00364 0.00915
P8 0.00156 -0.00266 0.00177
P9 -0.00100 -0.00283 0.00040
P10 -0.00206 0.00830 0.00217
P11 -0.00334 0.00519 -0.00196
P12 0.00459 -0.00150 -0.00783
O1 -0.00038 -0.00196 0.00251
O2 0.00059 0.00529 0.00418
O3 0.00094 0.00228 -0.00031
O4 0.00133 -0.00263 -0.00214
O5 0.00035 0.00104 0.00034
O6 0.00355 -0.00575 -0.00121
O7 -0.00022 -0.00057 0.00118
O8 -0.00193 -0.00030 -0.00400
O9 -0.00050 -0.00151 0.00197
O10 0.00433 0.00311 0.00077
O11 -0.00093 0.00233 -0.00163
O12 0.00162 -0.00448 -0.00265
O13 -0.00256 -0.00028 -0.00176
O14 -0.00049 0.00018 0.00157
O15 0.00308 -0.00101 -0.00036
O16 0.00008 0.00098 -0.00044
O17 0.00097 0.00154 -0.00043
O18 0.00174 0.00287 0.00027
O19 -0.00128 -0.00011 -0.00082
O20 -0.00075 0.00214 -0.00050
O21 0.00040 0.00059 0.00030
O22 0.00069 0.00402 0.00018
O23 -0.00046 -0.00058 -0.00325
O24 -0.00014 0.00125 -0.00120
O25 -0.00158 0.00165 -0.00145
O26 -0.00202 -0.00804 -0.00181
O27 0.00414 -0.00070 0.00247
O28 0.00055 0.00350 0.00140
O29 0.00044 0.00047 0.00049
O30 0.00386 -0.00310 -0.00005
O31 -0.00139 -0.00682 -0.00008
O32 -0.00304 -0.00073 0.00154
O33 0.00058 0.00023 0.00035
O34 -0.00252 -0.00236 0.00203
O35 0.00000 -0.00178 0.00109
O36 0.00209 -0.00537 -0.00417

Rb4 moved by 0.00143 0.00108 0.01489
K1 0.00038 0.00039 -0.00207
K2 -0.00016 0.00207 0.00332
K3 0.00067 -0.00053 0.00072
K4 0.00022 0.00069 0.00212
Tl1 0.00018 0.00013 0.00260
Tl2 -0.00096 -0.00177 -0.00117
Tl3 0.00197 0.00283 0.00101
Tl4 0.00200 -0.00124 0.00414
Rb1 -0.00044 -0.00128 0.00012
Rb2 0.00002 0.00023 -0.00212
Rb3 -0.00020 -0.00041 0.00083
Rb4 -0.00186 -0.00236 -0.04360
P1 0.00102 0.00209 0.00824
P2 0.00465 0.00666 -0.00346
P3 0.00009 0.00058 0.00030
P4 0.00527 -0.00689 0.01625
P5 0.00068 -0.00089 0.00364
P6 -0.00155 -0.00573 -0.00636
P7 -0.00668 -0.01077 0.00477
P8 0.00377 -0.00084 0.00136
P9 -0.00173 0.00026 0.00564
P10 0.00119 -0.00077 -0.00834
P11 0.00159 0.00310 0.00314
P12 -0.00200 0.00532 0.00930
O1 -0.00213 -0.00060 -0.00355
O2 -0.00078 -0.00132 0.00127
O3 0.00262 -0.00027 0.00196
O4 0.00112 -0.00042 -0.00585
O5 -0.00008 0.00138 -0.00081
O6 0.00192 0.00259 0.00463
O7 -0.00074 -0.00137 -0.00028
O8 -0.00134 0.00296 -0.00505
O9 -0.00066 0.00014 -0.00242
O10 -0.00125 -0.00013 0.00448
O11 -0.00088 0.00108 -0.00312
O12 0.00148 -0.00159 0.00061
O13 -0.00384 0.00091 -0.00302
O14 -0.00076 0.00522 0.00569
O15 0.00405 0.00113 0.00232
O16 -0.00035 0.00015 -0.00132
O17 0.00043 -0.00001 -0.00107
O18 0.00127 0.00147 0.00197
O19 -0.00133 -0.00157 -0.00048
O20 -0.00155 -0.00025 -0.00104
O21 0.00049 0.00073 -0.00152
O22 -0.00051 0.00031 0.00358
O23 0.00036 0.00248 -0.00377
O24 -0.00073 -0.00023 -0.00043
O25 -0.00163 0.00090 -0.00209
O26 -0.00070 -0.00318 -0.00023
O27 -0.00240 -0.00136 -0.00084
O28 0.00146 -0.00199 -0.00354
O29 0.00021 0.00067 -0.00231
O30 0.00501 -0.00060 0.00403
O31 -0.00222 -0.00177 0.00641
O32 -0.00044 -0.00097 -0.00215
O33 0.00050 0.00048 -0.00248
O34 -0.00177 0.00157 0.00770
O35 -0.00038 -0.00058 -0.00195
O36 -0.00251 0.00317 0.00434

Rb4 moved by -0.00143 -0.00108 -0.01489
K1 0.00051 0.00047 0.00245
K2 0.00019 -0.00200 -0.00318
K3 0.00055 0.00002 -0.00197
K4 0.00038 0.00035 -0.00219
Tl1 0.00067 0.00017 -0.00257
Tl2 0.00029 0.00039 0.00148
Tl3 -0.00214 -0.00443 -0.00035
Tl4 -0.00256 0.00161 -0.00478
Rb1 0.00100 0.00043 0.00103
Rb2 0.00045 0.00010 0.00237
Rb3 -0.00006 0.00025 -0.00062
Rb4 0.00207 0.00320 0.04249
P1 0.00074 -0.00232 -0.00941
P2 -0.00740 -0.00833 0.00378
P3 0.00054 0.00136 -0.00231
P4 -0.00098 0.00837 -0.01322
P5 -0.00365 0.00123 -0.00339
P6 -0.00112 0.00459 0.00499
P7 0.00912 0.01269 -0.00719
P8 0.00091 0.00030 0.00090
P9 -0.00062 -0.00091 -0.00315
P10 -0.00523 0.00254 0.00698
P11 -0.00133 0.00081 -0.00292
P12 0.00588 -0.00401 -0.00925
O1 -0.00108 -0.00075 0.00343
O2 0.00044 0.00115 0.00145
O3 0.00284 -0.00165 0.00107
O4 0.00083 0.00303 0.00551
O5 0.00125 0.00121 0.00188
O6 0.00267 -0.00202 -0.00354
O7 -0.00014 0.00069 0.00081
O8 -0.00422 -0.00314 0.00326
O9 -0.00090 -0.00047 0.00596
O10 0.00233 0.00083 -0.00292
O11 -0.00056 0.00054 -0.00049
O12 -0.00167 0.00005 -0.00530
O13 0.00067 -0.00233 0.00383
O14 -0.00111 -0.00340 -0.00250
O15 0.00019 -0.00034 -0.00166
O16 0.00056 -0.00059 0.00014
O17 0.00064 0.00055 0.00092
O18 -0.00034 -0.00063 -0.00103
O19 -0.00110 -0.00304 -0.00024
O20 -0.00051 0.00087 -0.00006
O21 0.00082 -0.00062 0.00240
O22 0.00103 -0.00036 -0.00332
O23 -0.00178 -0.00361 0.00133
O24 -0.00038 0.00001 -0.00143
O25 -0.00070 0.00052 -0.00002
O26 -0.00140 -0.00308 -0.00123
O27 0.00187 0.00189 -0.00046
O28 0.00031 0.00403 0.00278
O29 0.00110 0.00270 0.00202
O30 -0.00059 0.00039 -0.00388
O31 0.00058 -0.00444 -0.00536
O32 -0.00364 0.00004 0.00183
O33 0.00072 -0.00138 0.00314
O34 0.00111 0.00056 -0.00359
O35 -0.00046 0.00050 0.00179
O36 0.00244 -0.00459 -0.00650

P1 moved by 0.01500 0.00001 -0.00002
K1 0.00087 0.00006 -0.00052
K2 0.00005 -0.00092 0.00209
K3 -0.00023 0.00460 0.00094
K4 0.02502 0.00211 0.00189
Tl1 0.00089 0.00757 -0.00338
Tl2 -0.00194 -0.00307 0.00086
Tl3 0.00168 0.00497 -0.01520
Tl4 -0.00437 -0.00108 -0.00490
Rb1 0.00570 0.00298 0.00178
Rb2 0.00168 -0.00139 0.00223
Rb3 0.00081 -0.00050 -0.00019
Rb4 -0.00221 0.00213 -0.00031
P1 -0.74082 -0.20714 -0.01656
P2 -0.00200 -0.00083 0.00040
P3 -0.00098 0.00054 -0.00055
P4 -0.02275 -0.04769 -0.00704
P5 0.00540 -0.00913 0.00187
P6 -0.00202 0.00002 -0.00132
P7 0.00188 -0.00072 0.00305
P8 0.00974 -0.00686 0.00301
P9 0.00778 -0.02209 -0.01080
P10 0.00094 0.00067 -0.00047
P11 0.00043 0.00277 -0.00075
P12 0.07592 -0.08620 0.11143
O1 0.26119 -0.01379 0.02806
O2 0.00013 0.00007 0.00116
O3 0.00329 -0.00121 0.00177
O4 0.09210 -0.01040 -0.04815
O5 -0.00533 0.00578 0.00000
O6 0.00273 0.00014 0.00053
O7 -0.00084 -0.00072 0.00050
O8 0.01668 0.00527 -0.00229
O9 0.08441 0.01210 -0.00766
O10 0.00053 0.00022 0.00047
O11 0.00030 0.00041 -0.00180
O12 -0.00198 0.00962 0.00581
O13 -0.00415 0.00995 -0.00376
O14 -0.00048 0.00072 0.00048
O15 0.00081 0.00118 -0.00064
O16 -0.00200 0.00407 0.00145
O17 0.00269 0.00670 0.00140
O18 0.00031 0.00018 0.00100
O19 -0.00059 -0.00158 -0.00060
O20 -0.00384 -0.00006 -0.00020
O21 -0.00060 0.00199 -0.00146
O22 0.00225 -0.00041 0.00100
O23 -0.00215 -0.00069 -0.00468
O24 -0.00287 0.00185 -0.00104
O25 -0.00871 0.00594 -0.00303
O26 -0.00161 -0.00301 -0.00006
O27 -0.00006 0.00008 -0.00055
O28 -0.00269 0.03915 0.00073
O29 0.24359 0.26452 0.00664
O30 0.00035 -0.00054 -0.00054
O31 0.00043 -0.00274 -0.00106
O32 -0.03515 0.00756 -0.01313
O33 -0.00168 0.00732 0.00575
O34 -0.00221 0.00195 0.00304
O35 -0.00103 -0.00041 0.00096
O36 0.00478 0.00800 -0.03764

P1 moved by -0.01500 -0.00001 0.00002
K1 0.00002 0.00082 0.00089
K2 0.00000 0.00097 -0.00198
K3 0.00146 -0.00511 -0.00218
K4 -0.02467 -0.00115 -0.00211
Tl1 -0.00012 -0.00723 0.00340
Tl2 0.00125 0.00169 -0.00056
Tl3 -0.00174 -0.00651 0.01578
Tl4 0.00369 0.00151 0.00433
Rb1 -0.00511 -0.00383 -0.00062
Rb2 -0.00119 0.00170 -0.00197
Rb3 -0.00107 0.00034 0.00040
Rb4 0.00231 -0.00149 -0.00074
P1 0.71416 0.23191 -0.00128
P2 -0.00071 -0.00086 0.00001
P3 0.00162 0.00142 -0.00143
P4 0.02685 0.04844 0.01014
P5 -0.00813 0.00963 -0.00156
P6 -0.00067 -0.00117 -0.00006
P7 0.00067 0.00276 -0.00556
P8 -0.00498 0.00631 -0.00072
P9 -0.01011 0.02130 0.01322
P10 -0.00500 0.00108 -0.00081
P11 -0.00019 0.00117 0.00096
P12 -0.07071 0.08704 -0.11059
O1 -0.23435 0.00646 -0.01894
O2 -0.00048 -0.00027 0.00154
O3 0.00217 -0.00071 0.00125
O4 -0.08969 0.01398 0.04958
O5 0.00647 -0.00338 0.00107
O6 0.00182 0.00025 0.00051
O7 -0.00004 0.00003 0.00003
O8 -0.02204 -0.00543 0.00046
O9 -0.08625 -0.01608 0.01616
O10 0.00054 0.00045 0.00107
O11 -0.00173 0.00120 -0.00181
O12 0.00184 -0.01110 -0.01006
O13 0.00086 -0.01121 0.00451
O14 -0.00136 0.00111 0.00266
O15 0.00339 -0.00040 0.00127
O16 0.00218 -0.00455 -0.00265
O17 -0.00159 -0.00613 -0.00154
O18 0.00062 0.00066 -0.00005
O19 -0.00184 -0.00305 -0.00013
O20 0.00174 0.00066 -0.00090
O21 0.00188 -0.00191 0.00234
O22 -0.00171 0.00036 -0.00073
O23 0.00071 -0.00043 0.00225
O24 0.00175 -0.00208 -0.00082
O25 0.00635 -0.00449 0.00090
O26 -0.00049 -0.00326 -0.00142
O27 -0.00045 0.00046 -0.00077
O28 0.00439 -0.03691 -0.00147
O29 -0.24543 -0.27688 -0.00686
O30 0.00392 0.00039 0.00062
O31 -0.00182 -0.00332 0.00145
O32 0.03147 -0.00857 0.01298
O33 0.00293 -0.00814 -0.00506
O34 0.00155 0.00021 0.00107
O35 0.00022 0.00033 -0.00108
O36 -0.00512 -0.00898 0.03566

P1 moved by 0.00078 0.01498 -0.00001
K1 0.00002 0.00264 0.00086
K2 -0.00263 0.00295 -0.00660
K3 0.00194 0.01417 0.00339
K4 0.00520 -0.00956 0.00496
Tl1 0.01114 0.01319 -0.00443
Tl2 0.00020 0.00719 0.00065
Tl3 0.00509 0.00109 -0.02514
Tl4 -0.00045 -0.00951 0.00434
Rb1 -0.00161 -0.00357 0.00247
Rb2 0.00080 0.00111 -0.00161
Rb3 0.00025 0.00302 0.00014
Rb4 0.00092 -0.00287 0.00184
P1 -0.23626 -1.13061 0.24448
P2 -0.00069 0.00172 -0.00032
P3 -0.00157 0.00647 -0.00367
P4 0.00420 0.08870 0.05598
P5 -0.02040 0.02008 -0.00184
P6 -0.00176 0.00197 -0.00639
P7 0.00032 -0.00716 0.00615
P8 0.00444 0.01754 -0.00006
P9 -0.00733 0.01948 0.00275
P10 -0.00191 -0.00415 -0.00239
P11 0.00103 -0.00066 -0.00404
P12 -0.02446 0.00921 -0.02473
O1 -0.01037 0.07396 -0.01208
O2 0.00001 -0.00221 0.00138
O3 0.00499 -0.00336 0.00460
O4 -0.02428 0.11813 0.07008
O5 0.00733 -0.00199 0.00108
O6 0.00165 -0.00061 0.00096
O7 0.00017 0.00013 0.00161
O8 -0.01640 -0.01469 -0.00873
O9 0.01248 0.31691 -0.30739
O10 0.00037 -0.00054 0.00080
O11 0.00024 -0.00364 0.00057
O12 0.00441 -0.01144 -0.01368
O13 0.00865 -0.01569 0.00364
O14 -0.00032 0.00171 0.00078
O15 0.00058 0.00262 -0.00124
O16 0.00263 -0.01210 -0.00611
O17 -0.00013 -0.00999 -0.00017
O18 0.00060 -0.00103 0.00247
O19 -0.00105 -0.00313 0.00042
O20 -0.00284 -0.00669 0.00067
O21 0.00221 -0.00701 0.00327
O22 0.00202 -0.00339 0.00354
O23 -0.00202 0.00041 -0.00865
O24 -0.00175 -0.00441 -0.00053
O25 0.00148 -0.00633 0.00207
O26 -0.00131 0.00086 0.00196
O27 -0.00073 0.00036 0.00048
O28 0.00782 -0.00270 -0.00068
O29 0.26669 0.54419 -0.00132
O30 0.00223 0.00115 -0.00029
O31 0.00044 0.00174 -0.00009
O32 -0.00115 -0.00076 0.00240
O33 0.00337 -0.00605 -0.00193
O34 -0.00138 0.00551 0.00430
O35 -0.00170 0.00343 0.00209
O36 -0.00137 0.00426 0.00699

P1 moved by -0.00078 -0.01498 0.00001
K1 0.00086 -0.00176 -0.00047
K2 0.00265 -0.00293 0.00664
K3 -0.00078 -0.01472 -0.00466
K4 -0.00461 0.01062 -0.00499
Tl1 -0.01013 -0.01279 0.00439
Tl2 -0.00088 -0.00854 -0.00032
Tl3 -0.00526 -0.00254 0.02572
Tl4 -0.00022 0.01001 -0.00487
Rb1 0.00220 0.00267 -0.00134
Rb2 -0.00031 -0.00077 0.00185
Rb3 -0.00051 -0.00316 0.00006
Rb4 -0.00080 0.00348 -0.00289
P1 0.27689 1.16642 -0.23111
P2 -0.00201 -0.00342 0.00073
P3 0.00220 -0.00446 0.00163
P4 -0.00019 -0.08726 -0.05149
P5 0.01721 -0.01964 0.00209
P6 -0.00093 -0.00309 0.00499
P7 0.00223 0.00924 -0.00864
P8 0.00025 -0.01800 0.00235
P9 0.00510 -0.02013 -0.00027
P10 -0.00215 0.00588 0.00112
P11 -0.00079 0.00453 0.00427
P12 0.02842 -0.00722 0.02489
O1 0.00504 -0.07504 0.01127
O2 -0.00036 0.00201 0.00133
O3 0.00047 0.00141 -0.00155
O4 0.02351 -0.11270 -0.06474
O5 -0.00612 0.00461 -0.00003
O6 0.00289 0.00101 0.00009
O7 -0.00104 -0.00079 -0.00108
O8 0.01096 0.01458 0.00677
O9 -0.01409 -0.30910 0.28994
O10 0.00070 0.00122 0.00074
O11 -0.00167 0.00523 -0.00413
O12 -0.00449 0.01000 0.00934
O13 -0.01176 0.01432 -0.00294
O14 -0.00153 0.00009 0.00235
O15 0.00362 -0.00183 0.00186
O16 -0.00239 0.01160 0.00490
O17 0.00117 0.01049 0.00002
O18 0.00033 0.00186 -0.00151
O19 -0.00139 -0.00154 -0.00113
O20 0.00078 0.00726 -0.00180
O21 -0.00086 0.00711 -0.00238
O22 -0.00148 0.00332 -0.00325
O23 0.00060 -0.00158 0.00622
O24 0.00064 0.00417 -0.00134
O25 -0.00384 0.00773 -0.00419
O26 -0.00078 -0.00711 -0.00345
O27 0.00021 0.00021 -0.00180
O28 -0.00614 0.00461 -0.00014
O29 -0.29926 -0.58909 0.00117
O30 0.00204 -0.00129 0.00038
O31 -0.00184 -0.00781 0.00045
O32 -0.00276 -0.00027 -0.00261
O33 -0.00220 0.00512 0.00262
O34 0.00072 -0.00336 -0.00020
O35 0.00087 -0.00346 -0.00224
O36 0.00104 -0.00540 -0.00860

P1 moved by 0.00143 0.00108 0.01489
K1 -0.00022 0.00154 0.00400
K2 0.00408 -0.00746 0.00796
K3 0.00133 0.00329 -0.00286
K4 0.01109 0.00244 -0.00647
Tl1 -0.00986 -0.01174 -0.01165
Tl2 0.00100 0.00305 0.00165
Tl3 -0.00557 -0.01341 0.00309
Tl4 -0.00971 0.01356 0.01848
Rb1 -0.00103 0.00150 0.00372
Rb2 0.00082 -0.00019 0.00413
Rb3 -0.00072 0.00018 0.00011
Rb4 0.00076 0.00007 0.00844
P1 -0.09240 0.10999 -0.90380
P2 -0.00044 -0.00145 0.01099
P3 0.00284 0.00349 0.00424
P4 0.01688 0.12296 0.02853
P5 -0.01696 -0.00155 -0.01916
P6 -0.00149 0.00244 0.00859
P7 0.00506 0.00894 0.00647
P8 -0.00021 0.00140 -0.00260
P9 -0.00045 -0.00625 -0.01548
P10 -0.00611 0.00100 0.01126
P11 0.00015 -0.00092 0.00991
P12 0.04985 -0.03491 0.02738
O1 0.07106 -0.01212 0.08646
O2 -0.00021 -0.00254 -0.00256
O3 0.00072 -0.00065 -0.00213
O4 -0.05877 0.06919 0.19644
O5 0.00535 0.00231 0.01092
O6 0.00157 -0.00003 -0.00397
O7 -0.00074 0.00129 -0.00270
O8 -0.02301 -0.02568 -0.00106
O9 0.00822 -0.25862 0.45751
O10 0.00161 -0.00027 -0.00508
O11 -0.00097 0.00148 -0.00299
O12 0.00350 -0.01908 -0.01839
O13 0.01050 -0.02397 0.02552
O14 -0.00056 -0.00393 -0.00397
O15 0.00090 0.00074 -0.00493
O16 0.00225 -0.00006 0.00302
O17 0.00120 0.00469 0.00522
O18 -0.00002 -0.00042 -0.00229
O19 -0.00235 -0.00737 -0.00313
O20 0.00017 0.00061 0.00192
O21 0.00276 -0.00117 0.00807
O22 0.00193 -0.00073 -0.00567
O23 -0.00236 -0.00278 -0.00314
O24 -0.00119 0.00007 -0.00034
O25 -0.00004 0.00028 0.00309
O26 -0.00033 -0.00450 -0.00537
O27 -0.00184 0.00266 -0.00621
O28 -0.00046 0.01684 0.00729
O29 0.04380 0.05924 0.09490
O30 0.00473 0.00104 -0.00826
O31 -0.00409 -0.00676 -0.00572
O32 -0.00929 0.00158 -0.00015
O33 0.00147 -0.00167 0.00890
O34 0.00254 0.00137 -0.00477
O35 0.00175 0.00362 -0.00413
O36 -0.00842 0.00739 -0.00924

P1 moved by -0.00143 -0.00108 -0.01489
K1 0.00110 -0.00066 -0.00363
K2 -0.00403 0.00757 -0.00784
K3 -0.00011 -0.00384 0.00164
K4 -0.01060 -0.00137 0.00650
Tl1 0.01056 0.01186 0.01170
Tl2 -0.00168 -0.00442 -0.00138
Tl3 0.00534 0.01176 -0.00246
Tl4 0.00923 -0.01323 -0.01923
Rb1 0.00161 -0.00235 -0.00263
Rb2 -0.00034 0.00049 -0.00390
Rb3 0.00045 -0.00036 0.00013
Rb4 -0.00065 0.00059 -0.00947
P1 0.09578 -0.15597 0.91810
P2 -0.00224 -0.00023 -0.01058
P3 -0.00223 -0.00163 -0.00615
P4 -0.01293 -0.12078 -0.02488
P5 0.01391 0.00182 0.01932
P6 -0.00119 -0.00365 -0.00997
P7 -0.00255 -0.00699 -0.00897
P8 0.00485 -0.00195 0.00480
P9 -0.00197 0.00563 0.01804
P10 0.00214 0.00082 -0.01253
P11 0.00009 0.00490 -0.00959
P12 -0.04551 0.03603 -0.02807
O1 -0.07232 0.01063 -0.08707
O2 -0.00014 0.00236 0.00525
O3 0.00472 -0.00124 0.00513
O4 0.05331 -0.05515 -0.18207
O5 -0.00414 0.00026 -0.00982
O6 0.00298 0.00042 0.00502
O7 -0.00014 -0.00199 0.00320
O8 0.01745 0.02540 -0.00071
O9 -0.00832 0.28787 -0.48513
O10 -0.00054 0.00093 0.00663
O11 -0.00048 0.00019 -0.00068
O12 -0.00358 0.01756 0.01421
O13 -0.01360 0.02247 -0.02464
O14 -0.00129 0.00581 0.00712
O15 0.00329 0.00004 0.00556
O16 -0.00202 -0.00036 -0.00416
O17 -0.00013 -0.00411 -0.00535
O18 0.00096 0.00128 0.00323
O19 -0.00006 0.00284 0.00240
O20 -0.00221 0.00003 -0.00300
O21 -0.00141 0.00130 -0.00719
O22 -0.00140 0.00070 0.00595
O23 0.00096 0.00168 0.00069
O24 0.00008 -0.00029 -0.00148
O25 -0.00226 0.00114 -0.00519
O26 -0.00177 -0.00184 0.00384
O27 0.00131 -0.00212 0.00488
O28 0.00226 -0.01494 -0.00795
O29 -0.03999 -0.05131 -0.09430
O30 -0.00053 -0.00122 0.00842
O31 0.00276 0.00073 0.00613
O32 0.00541 -0.00257 0.00006
O33 -0.00023 0.00078 -0.00831
O34 -0.00321 0.00077 0.00888
O35 -0.00258 -0.00374 0.00391
O36 0.00789 -0.00834 0.00764

P2 moved by 0.01500 0.00001 -0.00002
K1 0.02490 -0.00101 0.00125
K2 0.00441 0.00288 -0.01484
K3 0.00036 -0.00031 -0.00095
K4 0.00109 0.00015 0.00018
Tl1 -0.00053 0.00107 0.00245
Tl2 -0.00943 0.00113 0.00212
Tl3 0.00089 -0.00061 0.00147
Tl4 -0.00271 -0.00128 -0.00004
Rb1 0.00219 -0.00375 -0.00357
Rb2 -0.00030 0.00222 -0.00041
Rb3 0.00167 0.00106 0.00049
Rb4 -0.00071 0.01275 0.00473
P1 0.00023 0.00061 0.00035
P2 -1.22404 -0.01899 0.22987
P3 -0.02434 -0.00531 0.00662
P4 -0.00258 0.00109 0.00888
P5 0.00091 0.00040 -0.00138
P6 0.00397 -0.00964 -0.00145
P7 0.00819 0.00270 -0.00265
P8 0.00401 -0.00065 -0.00025
P9 -0.00186 -0.00038 0.00158
P10 0.00195 -0.01486 -0.00307
P11 0.06328 -0.03113 0.04413
P12 0.00025 0.00119 0.00151
O1 -0.00093 -0.00087 -0.00041
O2 0.09049 0.04775 0.00251
O3 0.01482 0.00283 0.00278
O4 0.00160 0.00017 -0.00178
O5 -0.00059 0.00091 0.00120
O6 0.67830 0.08632 -0.00427
O7 -0.01748 -0.00088 -0.00622
O8 0.00012 0.00028 -0.00201
O9 0.00046 -0.00063 0.00195
O10 0.30845 -0.06165 -0.29617
O11 0.00671 0.00213 -0.00512
O12 -0.00139 -0.00203 -0.00880
O13 -0.00164 -0.00011 -0.00137
O14 -0.00255 0.00215 0.00292
O15 -0.00179 0.00343 -0.00159
O16 -0.00066 0.00017 0.00047
O17 0.00059 0.00025 -0.00067
O18 -0.00263 0.00156 0.00091
O19 -0.00088 -0.00528 -0.00357
O20 -0.00073 0.00006 -0.00037
O21 -0.00040 0.00043 0.00155
O22 0.00051 0.00411 -0.00130
O23 -0.00199 -0.00168 0.00008
O24 -0.00113 -0.00101 0.00094
O25 -0.00089 0.00047 -0.00029
O26 -0.00853 0.00799 0.00163
O27 0.09610 -0.03192 0.04417
O28 0.00116 0.00023 -0.00099
O29 0.00072 0.00140 -0.00055
O30 0.00361 0.00454 0.00080
O31 -0.00320 -0.00705 0.00250
O32 -0.00138 0.00009 -0.00036
O33 0.00062 -0.00035 0.00003
O34 -0.00361 0.00340 0.00387
O35 -0.00493 0.00495 -0.00677
O36 0.00135 -0.00144 -0.00269

P2 moved by -0.01500 -0.00001 0.00002
K1 -0.02385 0.00192 -0.00097
K2 -0.00437 -0.00289 0.01507
K3 0.00086 -0.00020 -0.00029
K4 -0.00050 0.00089 -0.00023
Tl1 0.00137 -0.00077 -0.00241
Tl2 0.00877 -0.00259 -0.00166
Tl3 -0.00102 -0.00095 -0.00083
Tl4 0.00212 0.00169 -0.00063
Rb1 -0.00163 0.00285 0.00463
Rb2 0.00075 -0.00190 0.00065
Rb3 -0.00194 -0.00118 -0.00024
Rb4 0.00086 -0.01215 -0.00577
P1 0.00152 -0.00079 -0.00146
P2 1.29072 0.03756 -0.21210
P3 0.02536 0.00708 -0.00865
P4 0.00704 0.00016 -0.00572
P5 -0.00387 -0.00008 0.00164
P6 -0.00659 0.00855 0.00002
P7 -0.00563 -0.00066 0.00020
P8 0.00070 0.00012 0.00244
P9 -0.00052 -0.00028 0.00092
P10 -0.00608 0.01646 0.00179
P11 -0.06335 0.03432 -0.04303
P12 0.00358 0.00017 -0.00145
O1 -0.00227 -0.00049 0.00028
O2 -0.09207 -0.04904 -0.00034
O3 -0.00946 -0.00480 0.00022
O4 0.00033 0.00245 0.00140
O5 0.00176 0.00169 -0.00013
O6 -0.74828 -0.09897 0.00456
O7 0.01668 0.00043 0.00650
O8 -0.00569 -0.00043 0.00019
O9 -0.00202 0.00031 0.00157
O10 -0.30136 0.05835 0.27897
O11 -0.00824 -0.00050 0.00161
O12 0.00127 0.00032 0.00440
O13 -0.00156 -0.00129 0.00220
O14 0.00070 -0.00035 0.00020
O15 0.00598 -0.00262 0.00220
O16 0.00086 -0.00061 -0.00163
O17 0.00050 0.00029 0.00050
O18 0.00353 -0.00075 0.00004
O19 -0.00154 0.00086 0.00294
O20 -0.00135 0.00055 -0.00072
O21 0.00172 -0.00031 -0.00070
O22 -0.00004 -0.00414 0.00160
O23 0.00056 0.00054 -0.00254
O24 0.00003 0.00077 -0.00275
O25 -0.00143 0.00095 -0.00180
O26 0.00655 -0.01418 -0.00321
O27 -0.09670 0.03103 -0.04367
O28 0.00061 0.00183 0.00023
O29 0.00057 0.00195 0.00025
O30 0.00071 -0.00470 -0.00070
O31 0.00180 0.00100 -0.00212
O32 -0.00268 -0.00102 0.00005
O33 0.00062 -0.00056 0.00063
O34 0.00295 -0.00123 0.00025
O35 0.00436 -0.00506 0.00671
O36 -0.00166 0.00039 0.00093

P2 moved by 0.00078 0.01498 -0.00001
K1 0.00355 -0.00668 -0.00051
K2 0.00202 -0.00526 -0.00571
K3 -0.00028 0.00160 0.00244
K4 -0.00018 0.00211 -0.00138
Tl1 0.00287 -0.00570 -0.00049
Tl2 -0.00008 -0.00635 -0.00399
Tl3 -0.00082 0.00186 -0.00139
Tl4 0.00122 0.01168 -0.00215
Rb1 -0.00113 0.00147 0.00512
Rb2 0.00334 0.00981 -0.00589
Rb3 0.00374 -0.00014 0.00457
Rb4 0.00783 0.01332 0.00557
P1 0.00085 0.00253 -0.00133
P2 -0.09976 -0.65354 -0.08660
P3 -0.06009 0.09764 0.11086
P4 0.00157 0.00062 0.00685
P5 -0.00125 -0.00361 0.00257
P6 -0.01500 0.02191 -0.01328
P7 -0.00485 0.01773 0.00114
P8 0.00268 -0.00253 0.00073
P9 -0.00076 0.00142 0.00307
P10 -0.00927 0.02366 0.00166
P11 -0.08450 0.01507 -0.02817
P12 0.00192 0.00328 -0.00057
O1 -0.00097 -0.00164 0.00071
O2 0.06402 0.25015 0.04188
O3 0.03378 -0.01831 0.00434
O4 0.00109 0.00005 -0.00090
O5 0.00057 0.00306 0.00017
O6 0.13457 0.11119 0.00582
O7 0.01756 0.01773 0.00183
O8 -0.00253 0.00132 -0.00261
O9 -0.00037 -0.00121 0.00293
O10 -0.04307 0.10175 0.07009
O11 0.00988 0.00583 -0.03958
O12 0.00023 -0.00040 -0.00558
O13 -0.00276 0.00062 -0.00186
O14 0.00152 -0.01253 -0.00257
O15 0.00781 -0.00711 0.00421
O16 0.00001 0.00164 -0.00065
O17 -0.00013 0.00015 -0.00120
O18 0.00390 -0.00202 0.00325
O19 -0.00243 -0.03441 -0.01588
O20 -0.00133 0.00071 -0.00083
O21 0.00162 0.00292 -0.00140
O22 0.00603 -0.00633 0.00785
O23 0.00043 -0.00673 -0.00078
O24 -0.00071 0.00219 0.00002
O25 -0.00141 0.00074 -0.00129
O26 0.01028 -0.01748 -0.00600
O27 -0.00638 0.11021 -0.06767
O28 0.00109 -0.00037 -0.00128
O29 0.00018 0.00000 0.00057
O30 0.00485 -0.01129 0.00017
O31 -0.00135 -0.01020 0.00152
O32 -0.00186 -0.00166 0.00006
O33 0.00077 -0.00232 -0.00019
O34 0.00148 -0.00427 -0.00131
O35 0.00990 -0.01080 0.01397
O36 0.00016 -0.00304 -0.00094

P2 moved by -0.00078 -0.01498 0.00001
K1 -0.00267 0.00754 0.00089
K2 -0.00195 0.00533 0.00580
K3 0.00150 -0.00210 -0.00367
K4 0.00077 -0.00106 0.00131
Tl1 -0.00201 0.00598 0.00050
Tl2 -0.00056 0.00488 0.00438
Tl3 0.00068 -0.00343 0.00201
Tl4 -0.00180 -0.01129 0.00152
Rb1 0.00170 -0.00230 -0.00402
Rb2 -0.00283 -0.00946 0.00611
Rb3 -0.00401 -0.00003 -0.00433
Rb4 -0.00787 -0.01285 -0.00673
P1 0.00089 -0.00268 0.00020
P2 0.08706 0.61870 0.06531
P3 0.06096 -0.09423 -0.11194
P4 0.00284 0.00066 -0.00367
P5 -0.00172 0.00393 -0.00231
P6 0.01220 -0.02298 0.01185
P7 0.00739 -0.01567 -0.00356
P8 0.00200 0.00197 0.00152
P9 -0.00160 -0.00210 -0.00058
P10 0.00545 -0.02181 -0.00286
P11 0.08450 -0.01102 0.02879
P12 0.00192 -0.00192 0.00058
O1 -0.00221 0.00027 -0.00082
O2 -0.05817 -0.22138 -0.02862
O3 -0.02824 0.01629 -0.00134
O4 0.00085 0.00254 0.00052
O5 0.00060 -0.00046 0.00091
O6 -0.12762 -0.10783 -0.00459
O7 -0.01840 -0.01830 -0.00132
O8 -0.00302 -0.00147 0.00081
O9 -0.00118 0.00087 0.00061
O10 0.04199 -0.09866 -0.06510
O11 -0.01128 -0.00429 0.03581
O12 -0.00032 -0.00135 0.00114
O13 -0.00042 -0.00202 0.00269
O14 -0.00335 0.01433 0.00567
O15 -0.00365 0.00788 -0.00362
O16 0.00020 -0.00208 -0.00053
O17 0.00121 0.00040 0.00103
O18 -0.00294 0.00288 -0.00230
O19 -0.00004 0.03018 0.01536
O20 -0.00074 -0.00008 -0.00028
O21 -0.00029 -0.00279 0.00226
O22 -0.00544 0.00625 -0.00752
O23 -0.00185 0.00560 -0.00169
O24 -0.00039 -0.00238 -0.00187
O25 -0.00093 0.00069 -0.00082
O26 -0.01234 0.01104 0.00439
O27 0.00907 -0.11240 0.07261
O28 0.00068 0.00245 0.00054
O29 0.00112 0.00334 -0.00086
O30 -0.00072 0.01121 -0.00010
O31 -0.00002 0.00414 -0.00117
O32 -0.00221 0.00073 -0.00036
O33 0.00045 0.00143 0.00084
O34 -0.00216 0.00639 0.00541
O35 -0.01050 0.01052 -0.01396
O36 -0.00049 0.00200 -0.00079

P2 moved by 0.00143 0.00108 0.01489
K1 -0.00318 -0.00270 -0.00621
K2 -0.00838 -0.00216 0.00469
K3 0.00017 0.00032 0.00372
K4 0.00097 -0.00071 0.00338
Tl1 0.00108 0.00143 0.01195
Tl2 0.00844 -0.01416 0.02180
Tl3 0.00016 -0.00229 -0.00021
Tl4 -0.00141 -0.00401 0.00169
Rb1 -0.00417 0.00773 0.00885
Rb2 0.00059 -0.00075 -0.00513
Rb3 0.00193 0.00272 0.00263
Rb4 0.00517 0.01012 -0.00419
P1 0.00102 -0.00037 0.01027
P2 0.07366 -0.12945 -0.91660
P3 -0.01927 0.05956 0.03068
P4 0.00687 0.00531 0.01329
P5 -0.00022 0.00248 0.01299
P6 -0.00425 0.00260 -0.01810
P7 0.00207 -0.00076 -0.00409
P8 0.00175 0.00035 0.01244
P9 -0.00113 -0.00495 0.01030
P10 -0.00501 -0.00912 -0.01610
P11 0.11018 -0.03578 0.02270
P12 0.00321 -0.00140 0.00385
O1 -0.00330 0.00069 -0.00381
O2 0.01992 0.08334 0.09413
O3 0.01670 -0.00798 0.00897
O4 0.00064 -0.00324 -0.00600
O5 -0.00130 0.00027 -0.00436
O6 0.07489 0.02055 0.09991
O7 -0.02770 -0.00587 0.00089
O8 -0.00504 -0.00255 -0.00926
O9 -0.00003 0.00176 -0.00421
O10 -0.25041 0.08732 0.46298
O11 0.00284 -0.00928 -0.01216
O12 0.00062 -0.00316 -0.00699
O13 -0.00472 0.00010 -0.00579
O14 -0.00098 0.00143 0.00559
O15 0.00250 0.00165 0.00313
O16 0.00113 -0.00334 -0.00709
O17 0.00211 0.00123 -0.00802
O18 0.00155 0.00118 0.00535
O19 -0.00293 -0.01057 -0.00215
O20 -0.00354 0.00162 -0.00430
O21 0.00098 0.00092 -0.00603
O22 -0.00084 0.00206 0.00904
O23 -0.00052 -0.00112 -0.00118
O24 0.00327 0.00360 -0.00634
O25 -0.00406 0.00295 -0.00667
O26 -0.01734 0.01521 0.02210
O27 0.03728 -0.07975 0.19135
O28 0.00157 0.00255 -0.00386
O29 0.00051 0.00190 -0.00323
O30 0.00359 0.00158 0.00737
O31 -0.00080 -0.00176 0.00234
O32 -0.00234 -0.00112 -0.00186
O33 0.00039 0.00251 -0.00538
O34 -0.00216 0.00210 0.00956
O35 -0.01282 0.01076 -0.01657
O36 0.00011 -0.00156 -0.00204

P2 moved by -0.00143 -0.00108 -0.01489
K1 0.00401 0.00360 0.00662
K2 0.00828 0.00214 -0.00448
K3 0.00104 -0.00081 -0.00497
K4 -0.00038 0.00175 -0.00345
Tl1 -0.00022 -0.00116 -0.01190
Tl2 -0.00912 0.01289 -0.02158
Tl3 -0.00030 0.00074 0.00088
Tl4 0.00081 0.00440 -0.00238
Rb1 0.00477 -0.00860 -0.00772
Rb2 -0.00011 0.00104 0.00541
Rb3 -0.00219 -0.00287 -0.00245
Rb4 -0.00506 -0.00955 0.00321
P1 0.00072 0.00016 -0.01140
P2 -0.11854 0.14288 0.93419
P3 0.01987 -0.05698 -0.03338
P4 -0.00256 -0.00410 -0.01012
P5 -0.00275 -0.00216 -0.01274
P6 0.00160 -0.00385 0.01680
P7 0.00048 0.00278 0.00158
P8 0.00291 -0.00089 -0.01017
P9 -0.00118 0.00439 -0.00782
P10 0.00090 0.01088 0.01483
P11 -0.10937 0.03899 -0.02209
P12 0.00063 0.00280 -0.00374
O1 0.00011 -0.00206 0.00368
O2 -0.01943 -0.08041 -0.09158
O3 -0.01137 0.00615 -0.00587
O4 0.00131 0.00588 0.00562
O5 0.00246 0.00234 0.00543
O6 -0.06524 -0.01948 -0.09782
O7 0.02674 0.00523 -0.00033
O8 -0.00045 0.00245 0.00748
O9 -0.00153 -0.00206 0.00774
O10 0.28024 -0.09471 -0.49313
O11 -0.00428 0.01065 0.00869
O12 -0.00066 0.00144 0.00255
O13 0.00155 -0.00151 0.00662
O14 -0.00087 0.00042 -0.00246
O15 0.00169 -0.00087 -0.00251
O16 -0.00093 0.00290 0.00591
O17 -0.00108 -0.00075 0.00792
O18 -0.00062 -0.00032 -0.00442
O19 0.00051 0.00615 0.00166
O20 0.00151 -0.00102 0.00319
O21 0.00034 -0.00080 0.00691
O22 0.00136 -0.00209 -0.00883
O23 -0.00091 -0.00002 -0.00126
O24 -0.00440 -0.00383 0.00446
O25 0.00172 -0.00154 0.00455
O26 0.01521 -0.02142 -0.02359
O27 -0.03066 0.06951 -0.17955
O28 0.00019 -0.00054 0.00310
O29 0.00080 0.00146 0.00293
O30 0.00068 -0.00175 -0.00726
O31 -0.00059 -0.00429 -0.00195
O32 -0.00174 0.00019 0.00154
O33 0.00083 -0.00344 0.00607
O34 0.00152 0.00004 -0.00548
O35 0.01219 -0.01089 0.01664
O36 -0.00043 0.00050 0.00026

P3 moved by 0.01500 0.00001 -0.00002
K1 0.00563 0.00439 0.00163
K2 0.00029 0.00676 -0.00229
K3 -0.00250 -0.00180 -0.00467
K4 0.00130 -0.00001 0.00005
Tl1 0.00008 0.00029 0.00149
Tl2 -0.00306 0.00229 0.00028
Tl3 0.00159 -0.00300 0.00466
Tl4 -0.00080 0.01069 0.00283
Rb1 0.00074 -0.00117 -0.00036
Rb2 0.00200 0.00396 -0.00816
Rb3 0.02784 0.00115 0.00287
Rb4 -0.00135 -0.00169 -0.00046
P1 -0.00042 -0.00190 0.00223
P2 -0.02605 -0.06008 -0.01278
P3 -0.72323 -0.24163 0.02023
P4 0.00199 0.00040 0.00153
P5 -0.00155 0.00121 -0.00085
P6 0.05826 -0.09104 0.11030
P7 0.01084 -0.02044 -0.01390
P8 0.00461 -0.00019 0.00180
P9 -0.00011 -0.00141 0.00632
P10 0.00577 -0.00613 -0.00035
P11 0.01044 -0.00507 0.00152
P12 0.00212 0.00148 0.00159
O1 -0.00176 -0.00048 -0.00102
O2 0.10160 -0.01886 -0.05574
O3 0.23686 -0.00023 0.03270
O4 0.00134 0.00169 -0.00111
O5 0.00052 0.00076 0.00077
O6 0.02380 0.00676 -0.00063
O7 -0.00707 0.00180 0.00006
O8 -0.00265 -0.00041 -0.00087
O9 0.00045 -0.00034 -0.00048
O10 -0.00219 0.01228 0.01132
O11 0.08920 0.03100 -0.04045
O12 -0.00005 -0.00093 -0.00219
O13 -0.00119 -0.00091 0.00052
O14 -0.00350 0.03864 0.00473
O15 -0.00524 0.00514 -0.00122
O16 -0.00034 -0.00037 -0.00017
O17 0.00067 0.00063 -0.00169
O18 -0.03062 0.00879 -0.01442
O19 0.24115 0.27672 -0.00208
O20 -0.00193 -0.00043 -0.00096
O21 0.00013 -0.00061 0.00143
O22 0.00819 0.01031 -0.03648
O23 -0.00313 0.00699 0.00359
O24 -0.00167 -0.00016 -0.00064
O25 -0.00272 0.00135 -0.00217
O26 -0.00336 0.00120 0.00128
O27 -0.00522 0.01274 -0.00541
O28 0.00114 0.00022 -0.00191
O29 0.00185 0.00275 -0.00174
O30 -0.00106 0.00007 0.00136
O31 0.00174 0.00382 0.00248
O32 -0.00300 -0.00037 -0.00061
O33 -0.00087 -0.00032 -0.00306
O34 -0.00311 0.00357 0.00262
O35 -0.00332 0.00036 -0.00185
O36 0.00100 -0.00025 -0.00144

P3 moved by -0.01500 -0.00001 0.00002
K1 -0.00476 -0.00352 -0.00129
K2 -0.00022 -0.00682 0.00243
K3 0.00379 0.00130 0.00342
K4 -0.00071 0.00105 -0.00011
Tl1 0.00073 0.00002 -0.00148
Tl2 0.00241 -0.00368 0.00003
Tl3 -0.00174 0.00144 -0.00403
Tl4 0.00016 -0.01041 -0.00354
Rb1 -0.00018 0.00032 0.00149
Rb2 -0.00157 -0.00363 0.00838
Rb3 -0.02782 -0.00123 -0.00250
Rb4 0.00149 0.00233 -0.00057
P1 0.00217 0.00173 -0.00338
P2 0.02365 0.05880 0.01324
P3 0.74976 0.22180 -0.00216
P4 0.00242 0.00083 0.00165
P5 -0.00141 -0.00094 0.00116
P6 -0.06214 0.09034 -0.11246
P7 -0.00831 0.02263 0.01147
P8 0.00008 -0.00034 0.00045
P9 -0.00227 0.00075 -0.00381
P10 -0.00990 0.00793 -0.00094
P11 -0.01040 0.00885 -0.00126
P12 0.00171 -0.00009 -0.00153
O1 -0.00143 -0.00090 0.00091
O2 -0.10173 0.01669 0.05538
O3 -0.26005 0.00318 -0.04083
O4 0.00059 0.00093 0.00073
O5 0.00066 0.00185 0.00029
O6 -0.01944 -0.00632 0.00171
O7 0.00624 -0.00232 0.00046
O8 -0.00290 0.00027 -0.00092
O9 -0.00202 0.00003 0.00404
O10 0.00332 -0.01185 -0.00997
O11 -0.08952 -0.02609 0.03194
O12 -0.00004 -0.00080 -0.00224
O13 -0.00202 -0.00048 0.00029
O14 0.00171 -0.03700 -0.00161
O15 0.00947 -0.00440 0.00186
O16 0.00056 -0.00007 -0.00102
O17 0.00042 -0.00008 0.00155
O18 0.03118 -0.00785 0.01517
O19 -0.24104 -0.26611 0.00121
O20 -0.00014 0.00104 -0.00013
O21 0.00118 0.00077 -0.00063
O22 -0.00766 -0.01043 0.03695
O23 0.00167 -0.00823 -0.00605
O24 0.00057 -0.00007 -0.00121
O25 0.00040 0.00006 0.00006
O26 0.00129 -0.00747 -0.00278
O27 0.00479 -0.01229 0.00413
O28 0.00063 0.00182 0.00115
O29 -0.00056 0.00060 0.00146
O30 0.00537 -0.00022 -0.00128
O31 -0.00316 -0.00993 -0.00211
O32 -0.00106 -0.00057 0.00030
O33 0.00213 -0.00061 0.00371
O34 0.00248 -0.00144 0.00148
O35 0.00256 -0.00038 0.00165
O36 -0.00132 -0.00080 -0.00031

P3 moved by 0.00078 0.01498 -0.00001
K1 -0.00099 -0.00206 0.00166
K2 0.00666 0.01019 -0.00371
K3 -0.00093 -0.00669 0.00666
K4 0.00037 0.00337 0.00123
Tl1 -0.00421 0.00679 -0.00865
Tl2 0.00111 -0.00451 0.00325
Tl3 -0.00033 -0.00066 -0.00176
Tl4 0.00290 0.02503 0.00674
Rb1 -0.00028 0.00196 0.00095
Rb2 0.00390 -0.00265 -0.01158
Rb3 0.00435 -0.01119 0.00376
Rb4 0.00027 0.00583 -0.00135
P1 0.00036 0.00529 0.00182
P2 -0.00852 0.09217 0.05109
P3 -0.28852 -1.17881 0.22958
P4 0.00369 0.00531 0.00202
P5 -0.00099 -0.00067 -0.00349
P6 -0.02988 0.00192 -0.02729
P7 -0.00617 0.01834 -0.00137
P8 0.00248 -0.00508 0.00214
P9 -0.00260 -0.01014 0.01057
P10 0.00140 0.01804 -0.00473
P11 -0.01977 0.02268 -0.00587
P12 0.00207 0.00188 -0.00172
O1 -0.00105 -0.00234 0.00046
O2 -0.02932 0.11596 0.06436
O3 0.00287 0.07438 -0.00841
O4 0.00110 -0.00244 -0.00217
O5 0.00234 0.00058 0.00147
O6 -0.00867 -0.01436 -0.00840
O7 0.00484 -0.00446 0.00246
O8 -0.00425 -0.00115 0.00047
O9 -0.00011 -0.00546 -0.00004
O10 0.00630 -0.01082 -0.01157
O11 0.03467 0.29870 -0.28829
O12 -0.00053 -0.00212 -0.00276
O13 -0.00174 -0.00140 0.00136
O14 0.00696 0.00117 0.00329
O15 0.00512 -0.00618 0.00451
O16 -0.00008 0.00255 0.00134
O17 0.00297 0.00574 -0.00138
O18 0.00203 0.00118 0.00296
O19 0.30250 0.60666 -0.01533
O20 -0.00136 0.00211 -0.00077
O21 -0.00257 0.00186 0.00222
O22 -0.00001 0.00503 0.00907
O23 0.00391 -0.00651 -0.00246
O24 -0.00030 0.00270 -0.00109
O25 -0.00288 0.00376 -0.00399
O26 0.00109 -0.01502 -0.00470
O27 0.01314 -0.01719 0.00462
O28 0.00144 0.00246 -0.00184
O29 0.00017 -0.00067 -0.00082
O30 -0.00049 -0.00694 0.00313
O31 -0.00028 -0.01053 0.00103
O32 -0.00199 -0.00135 0.00020
O33 -0.00038 0.00199 -0.00744
O34 -0.00130 -0.00249 0.00395
O35 -0.00052 -0.00987 0.00404
O36 0.00006 -0.00186 0.00058

P3 moved by -0.00078 -0.01498 0.00001
K1 0.00185 0.00298 -0.00129
K2 -0.00675 -0.01028 0.00390
K3 0.00212 0.00617 -0.00786
K4 0.00021 -0.00234 -0.00128
Tl1 0.00507 -0.00644 0.00873
Tl2 -0.00178 0.00315 -0.00295
Tl3 0.00019 -0.00092 0.00242
Tl4 -0.00346 -0.02471 -0.00739
Rb1 0.00085 -0.00282 0.00017
Rb2 -0.00339 0.00293 0.01179
Rb3 -0.00466 0.01102 -0.00357
Rb4 -0.00015 -0.00521 0.00030
P1 0.00138 -0.00550 -0.00290
P2 0.00641 -0.09405 -0.05191
P3 0.24997 1.14075 -0.24416
P4 0.00071 -0.00406 0.00114
P5 -0.00197 0.00104 0.00375
P6 0.02707 -0.00373 0.02588
P7 0.00861 -0.01626 -0.00109
P8 0.00220 0.00456 0.00009
P9 0.00024 0.00947 -0.00811
P10 -0.00545 -0.01633 0.00345
P11 0.02022 -0.01883 0.00616
P12 0.00177 -0.00053 0.00180
O1 -0.00216 0.00098 -0.00060
O2 0.03236 -0.11932 -0.06748
O3 0.00486 -0.07649 0.01228
O4 0.00084 0.00506 0.00177
O5 -0.00118 0.00200 -0.00041
O6 0.01306 0.01474 0.00965
O7 -0.00575 0.00375 -0.00193
O8 -0.00129 0.00100 -0.00227
O9 -0.00146 0.00516 0.00353
O10 -0.00524 0.01120 0.01299
O11 -0.03710 -0.30324 0.30389
O12 0.00044 0.00039 -0.00166
O13 -0.00144 -0.00002 -0.00053
O14 -0.00872 0.00079 -0.00013
O15 -0.00090 0.00698 -0.00389
O16 0.00029 -0.00300 -0.00252
O17 -0.00188 -0.00521 0.00127
O18 -0.00126 -0.00023 -0.00214
O19 -0.27052 -0.56072 0.01411
O20 -0.00070 -0.00150 -0.00032
O21 0.00389 -0.00178 -0.00135
O22 0.00059 -0.00497 -0.00895
O23 -0.00528 0.00538 -0.00001
O24 -0.00081 -0.00293 -0.00076
O25 0.00056 -0.00234 0.00189
O26 -0.00322 0.00878 0.00322
O27 -0.01378 0.01773 -0.00584
O28 0.00032 -0.00039 0.00110
O29 0.00113 0.00404 0.00051
O30 0.00474 0.00680 -0.00302
O31 -0.00110 0.00449 -0.00066
O32 -0.00209 0.00043 -0.00052
O33 0.00162 -0.00286 0.00812
O34 0.00065 0.00464 0.00016
O35 -0.00033 0.00981 -0.00423
O36 -0.00038 0.00082 -0.00234

P3 moved by 0.00143 0.00108 0.01489
K1 -0.00007 0.00262 0.00348
K2 -0.00468 -0.00628 -0.00760
K3 -0.00630 0.00931 0.01421
K4 0.00031 0.00015 -0.00026
Tl1 0.00874 -0.01232 0.01319
Tl2 0.00049 0.00024 0.01152
Tl3 0.00106 -0.00237 0.00616
Tl4 0.00045 0.00620 -0.00255
Rb1 -0.00012 0.00047 0.00432
Rb2 -0.00472 -0.00870 0.00529
Rb3 0.01106 0.00099 -0.00715
Rb4 0.00042 0.00198 0.00058
P1 0.00117 -0.00249 0.00520
P2 0.00363 0.11042 0.02587
P3 -0.07550 0.15244 -0.95674
P4 0.00204 -0.00114 0.01202
P5 -0.00141 -0.00122 0.01311
P6 0.04545 -0.04177 0.03674
P7 0.00396 -0.00363 -0.01913
P8 0.00192 0.00288 0.01343
P9 0.00317 0.00628 0.00926
P10 -0.00111 0.00376 -0.00313
P11 -0.01231 0.00625 -0.01535
P12 0.00286 0.00186 0.00778
O1 -0.00313 0.00076 -0.00360
O2 -0.05933 0.05876 0.17756
O3 0.08688 -0.00925 0.09684
O4 0.00103 0.00093 -0.00354
O5 -0.00216 0.00305 -0.00290
O6 -0.01229 -0.02207 -0.00117
O7 0.00273 -0.00124 0.00834
O8 -0.00205 -0.00108 -0.00743
O9 0.00029 0.00340 -0.00042
O10 0.00512 -0.01517 -0.01574
O11 -0.02920 -0.27842 0.51349
O12 0.00151 -0.00164 -0.00792
O13 -0.00384 0.00144 -0.00602
O14 -0.00210 0.01856 0.00911
O15 0.00190 -0.00004 0.00410
O16 0.00068 -0.00407 -0.00737
O17 -0.00241 -0.00264 -0.00829
O18 -0.00739 0.00314 -0.00155
O19 0.03698 0.04868 0.09486
O20 -0.00170 -0.00055 -0.00572
O21 0.00527 0.00317 -0.00605
O22 -0.00692 0.00792 -0.01267
O23 0.00047 -0.00354 0.00692
O24 0.00163 -0.00047 -0.00756
O25 -0.00374 0.00081 -0.00585
O26 -0.00003 -0.00509 0.00150
O27 0.01130 -0.02256 0.02104
O28 0.00118 -0.00246 -0.00510
O29 0.00137 0.00173 -0.00340
O30 0.00143 -0.00171 0.00272
O31 0.00011 -0.00140 0.00463
O32 -0.00317 -0.00069 -0.00256
O33 -0.00085 -0.00239 -0.00192
O34 -0.00110 0.00127 0.00224
O35 0.00030 -0.00262 0.00836
O36 0.00075 -0.00046 -0.00514

P3 moved by -0.00143 -0.00108 -0.01489
K1 0.00093 -0.00174 -0.00308
K2 0.00474 0.00634 0.00771
K3 0.00738 -0.00972 -0.01525
K4 0.00028 0.00091 0.00019
Tl1 -0.00795 0.01261 -0.01328
Tl2 -0.00116 -0.00165 -0.01124
Tl3 -0.00121 0.00083 -0.00552
Tl4 -0.00106 -0.00578 0.00185
Rb1 0.00068 -0.00132 -0.00320
Rb2 0.00532 0.00912 -0.00514
Rb3 -0.01123 -0.00119 0.00728
Rb4 -0.00030 -0.00135 -0.00161
P1 0.00058 0.00237 -0.00635
P2 -0.00583 -0.11291 -0.02574
P3 0.07876 -0.10594 0.93365
P4 0.00236 0.00238 -0.00886
P5 -0.00156 0.00149 -0.01289
P6 -0.04879 0.04092 -0.03747
P7 -0.00137 0.00561 0.01659
P8 0.00274 -0.00347 -0.01120
P9 -0.00547 -0.00686 -0.00674
P10 -0.00293 -0.00199 0.00191
P11 0.01259 -0.00225 0.01566
P12 0.00097 -0.00044 -0.00773
O1 -0.00005 -0.00216 0.00350
O2 0.06676 -0.06926 -0.18696
O3 -0.08512 0.00770 -0.09374
O4 0.00091 0.00167 0.00316
O5 0.00336 -0.00044 0.00398
O6 0.01682 0.02257 0.00217
O7 -0.00361 0.00054 -0.00785
O8 -0.00350 0.00095 0.00567
O9 -0.00184 -0.00376 0.00398
O10 -0.00407 0.01567 0.01704
O11 0.02383 0.25043 -0.48273
O12 -0.00160 -0.00008 0.00349
O13 0.00066 -0.00284 0.00686
O14 0.00023 -0.01660 -0.00607
O15 0.00228 0.00083 -0.00349
O16 -0.00047 0.00367 0.00623
O17 0.00343 0.00317 0.00812
O18 0.00816 -0.00225 0.00225
O19 -0.04205 -0.05802 -0.09635
O20 -0.00034 0.00118 0.00461
O21 -0.00393 -0.00301 0.00694
O22 0.00768 -0.00806 0.01284
O23 -0.00190 0.00240 -0.00931
O24 -0.00274 0.00025 0.00572
O25 0.00140 0.00061 0.00374
O26 -0.00207 -0.00122 -0.00302
O27 -0.01188 0.02317 -0.02241
O28 0.00058 0.00448 0.00434
O29 -0.00008 0.00158 0.00312
O30 0.00283 0.00155 -0.00263
O31 -0.00149 -0.00466 -0.00424
O32 -0.00090 -0.00026 0.00225
O33 0.00205 0.00146 0.00259
O34 0.00044 0.00087 0.00184
O35 -0.00114 0.00253 -0.00853
O36 -0.00107 -0.00061 0.00339

P4 moved by 0.01500 0.00001 -0.00002
K1 0.00270 -0.00349 -0.00477
K2 -0.00067 0.00027 0.00222
K3 -0.00098 -0.00162 0.00026
K4 0.00210 0.00167 0.00079
Tl1 0.00661 0.00289 -0.02317
Tl2 -0.00071 0.02376 0.01004
Tl3 -0.00128 0.00234 -0.00166
Tl4 -0.00093 0.00049 -0.00001
Rb1 0.02606 -0.00097 0.00080
Rb2 0.00163 0.00086 0.00096
Rb3 0.00108 0.00009 0.00044
Rb4 -0.00567 0.00004 0.00319
P1 -0.02408 0.00346 0.01663
P2 -0.00619 -0.00122 0.00545
P3 0.00010 0.00248 -0.00125
P4 -1.23482 -0.01061 0.20962
P5 0.06337 -0.03034 0.04760
P6 -0.00445 0.00041 0.00215
P7 0.00074 0.00185 -0.00015
P8 0.00880 -0.01806 -0.00318
P9 0.00684 0.00129 -0.00020
P10 0.00052 0.00032 -0.00336
P11 0.00280 0.00105 -0.00362
P12 0.00685 -0.00480 -0.00462
O1 0.01290 -0.00021 0.00122
O2 0.00054 -0.00053 0.00023
O3 0.00368 -0.00133 0.00132
O4 0.08797 0.04608 -0.00225
O5 -0.01599 -0.00051 -0.00760
O6 0.00562 0.00115 0.00052
O7 -0.00195 -0.00028 0.00167
O8 0.71277 0.06617 -0.00586
O9 0.00664 -0.00058 -0.00538
O10 -0.00094 -0.00009 -0.00368
O11 0.00178 -0.00115 -0.00051
O12 0.27947 -0.06415 -0.27746
O13 0.09219 -0.03375 0.04547
O14 -0.00023 -0.00098 -0.00010
O15 0.00219 0.00023 0.00100
O16 -0.00812 0.01148 0.00202
O17 -0.00206 -0.00317 0.00144
O18 0.00191 0.00087 0.00020
O19 -0.00152 -0.00314 -0.00053
O20 0.00000 0.00633 0.00136
O21 -0.00563 0.00585 -0.00741
O22 0.00383 -0.00308 -0.00381
O23 -0.00072 -0.00072 -0.00197
O24 -0.00614 0.00283 0.00216
O25 -0.00558 0.00420 -0.00275
O26 -0.00217 -0.00224 0.00132
O27 -0.00022 0.00085 -0.00125
O28 -0.00126 0.00056 0.00201
O29 0.00005 -0.00374 -0.00405
O30 0.00120 0.00007 0.00009
O31 -0.00068 -0.00350 -0.00007
O32 -0.00479 -0.00028 0.00094
O33 -0.00087 -0.00156 0.00141
O34 -0.00229 0.00002 0.00409
O35 -0.00221 0.00204 0.00229
O36 0.00027 0.00407 -0.00022

P4 moved by -0.01500 -0.00001 0.00002
K1 -0.00181 0.00442 0.00521
K2 0.00072 -0.00023 -0.00210
K3 0.00219 0.00110 -0.00150
K4 -0.00150 -0.00065 -0.00088
Tl1 -0.00581 -0.00256 0.02322
Tl2 -0.00006 -0.02523 -0.00979
Tl3 0.00117 -0.00391 0.00230
Tl4 0.00032 -0.00009 -0.00064
Rb1 -0.02566 0.00008 0.00041
Rb2 -0.00115 -0.00056 -0.00071
Rb3 -0.00134 -0.00025 -0.00022
Rb4 0.00577 0.00057 -0.00419
P1 0.02549 -0.00349 -0.01773
P2 0.00344 -0.00045 -0.00501
P3 0.00053 -0.00053 -0.00072
P4 1.16943 -0.00528 -0.22162
P5 -0.06601 0.03131 -0.04816
P6 0.00178 -0.00158 -0.00352
P7 0.00183 0.00018 -0.00232
P8 -0.00404 0.01769 0.00545
P9 -0.00922 -0.00199 0.00266
P10 -0.00458 0.00144 0.00217
P11 -0.00257 0.00292 0.00391
P12 -0.00304 0.00604 0.00467
O1 -0.01599 -0.00110 -0.00131
O2 -0.00088 0.00033 0.00246
O3 0.00177 -0.00059 0.00170
O4 -0.08478 -0.04262 0.00235
O5 0.01708 0.00290 0.00888
O6 -0.00105 -0.00076 0.00054
O7 0.00108 -0.00042 -0.00116
O8 -0.64543 -0.05583 0.00403
O9 -0.00814 0.00022 0.00879
O10 0.00205 0.00072 0.00519
O11 -0.00323 0.00278 -0.00310
O12 -0.28377 0.06649 0.28999
O13 -0.09499 0.03364 -0.04623
O14 -0.00162 0.00282 0.00323
O15 0.00199 0.00056 -0.00040
O16 0.00822 -0.01201 -0.00311
O17 0.00315 0.00374 -0.00160
O18 -0.00098 -0.00003 0.00075
O19 -0.00091 -0.00148 -0.00020
O20 -0.00211 -0.00572 -0.00246
O21 0.00671 -0.00569 0.00815
O22 -0.00331 0.00305 0.00409
O23 -0.00071 -0.00041 -0.00048
O24 0.00504 -0.00309 -0.00402
O25 0.00325 -0.00280 0.00066
O26 0.00007 -0.00407 -0.00285
O27 -0.00029 -0.00030 -0.00009
O28 0.00304 0.00156 -0.00275
O29 0.00122 0.00691 0.00365
O30 0.00308 -0.00022 -0.00001
O31 -0.00071 -0.00257 0.00045
O32 0.00073 -0.00059 -0.00125
O33 0.00210 0.00067 -0.00074
O34 0.00163 0.00215 -0.00004
O35 0.00139 -0.00212 -0.00246
O36 -0.00056 -0.00506 -0.00154

P4 moved by 0.00078 0.01498 -0.00001
K1 -0.00080 0.00239 0.00417
K2 0.00118 -0.00393 -0.00048
K3 0.00144 0.00725 -0.00192
K4 0.00337 -0.00026 0.00375
Tl1 0.00241 -0.00743 -0.00806
Tl2 0.01017 0.01564 0.00758
Tl3 0.00313 0.01467 -0.00733
Tl4 -0.00203 0.00257 0.00382
Rb1 0.00352 -0.00791 -0.00077
Rb2 0.00025 0.00275 -0.00056
Rb3 -0.00073 0.00202 -0.00120
Rb4 -0.00073 -0.00288 -0.00772
P1 -0.04845 0.08988 0.12048
P2 -0.00114 -0.00093 0.00517
P3 0.00009 0.00573 -0.00308
P4 -0.05672 -0.62055 -0.06294
P5 -0.08402 0.00483 -0.03058
P6 -0.00112 0.00305 -0.00267
P7 0.00182 0.00259 0.00033
P8 -0.00315 0.02223 0.00251
P9 -0.00687 0.01697 0.00322
P10 -0.00288 -0.00318 -0.00209
P11 0.00055 -0.00227 0.00029
P12 -0.01326 0.02290 -0.00972
O1 0.02907 -0.01762 -0.00076
O2 -0.00012 -0.00185 0.00064
O3 0.00369 -0.00281 0.00334
O4 0.05891 0.22198 0.02717
O5 0.01747 0.02165 0.00212
O6 0.00185 0.00078 -0.00146
O7 -0.00005 0.00150 0.00037
O8 0.10449 0.09539 0.00373
O9 0.00893 0.00832 -0.03754
O10 0.00046 0.00130 -0.00236
O11 -0.00090 -0.00123 0.00061
O12 -0.05110 0.10289 0.08049
O13 -0.01629 0.12061 -0.08291
O14 -0.00084 -0.00122 0.00054
O15 0.00204 0.00068 0.00011
O16 0.01240 -0.01368 -0.00578
O17 -0.00095 -0.00633 0.00165
O18 0.00037 -0.00124 0.00125
O19 -0.00169 -0.00557 -0.00007
O20 -0.00015 -0.01316 -0.00277
O21 0.01240 -0.00840 0.01284
O22 0.00193 -0.00384 0.00133
O23 -0.00114 -0.00216 -0.00228
O24 -0.00083 -0.00549 -0.00327
O25 0.00440 -0.00712 0.00286
O26 -0.00101 0.00009 0.00031
O27 -0.00114 0.00185 -0.00258
O28 0.00300 -0.01305 -0.00414
O29 -0.00167 -0.02684 -0.01461
O30 0.00299 0.00112 -0.00048
O31 -0.00160 -0.00339 -0.00068
O32 0.00199 -0.00250 0.00154
O33 0.00174 -0.00641 0.00091
O34 -0.00076 0.00340 0.00347
O35 -0.00030 0.00352 -0.00003
O36 0.00642 -0.00736 0.00427

P4 moved by -0.00078 -0.01498 0.00001
K1 0.00168 -0.00155 -0.00377
K2 -0.00115 0.00398 0.00062
K3 -0.00023 -0.00776 0.00064
K4 -0.00276 0.00132 -0.00382
Tl1 -0.00164 0.00768 0.00820
Tl2 -0.01072 -0.01693 -0.00718
Tl3 -0.00328 -0.01620 0.00796
Tl4 0.00143 -0.00217 -0.00450
Rb1 -0.00294 0.00708 0.00189
Rb2 0.00024 -0.00243 0.00082
Rb3 0.00048 -0.00220 0.00142
Rb4 0.00087 0.00358 0.00671
P1 0.04984 -0.09156 -0.12248
P2 -0.00157 -0.00079 -0.00474
P3 0.00055 -0.00382 0.00114
P4 0.07332 0.65512 0.08756
P5 0.08135 -0.00460 0.03051
P6 -0.00158 -0.00420 0.00139
P7 0.00072 -0.00053 -0.00280
P8 0.00760 -0.02288 -0.00037
P9 0.00452 -0.01763 -0.00080
P10 -0.00117 0.00497 0.00082
P11 -0.00030 0.00620 -0.00001
P12 0.01724 -0.02161 0.00981
O1 -0.03234 0.01636 0.00067
O2 -0.00023 0.00167 0.00204
O3 0.00174 0.00091 -0.00035
O4 -0.06389 -0.24846 -0.03784
O5 -0.01633 -0.01919 -0.00103
O6 0.00271 -0.00036 0.00250
O7 -0.00083 -0.00218 0.00014
O8 -0.11313 -0.09824 -0.00580
O9 -0.01051 -0.00856 0.04125
O10 0.00061 -0.00058 0.00388
O11 -0.00055 0.00288 -0.00425
O12 0.05263 -0.10736 -0.08788
O13 0.00975 -0.11924 0.07692
O14 -0.00100 0.00302 0.00256
O15 0.00216 0.00009 0.00051
O16 -0.01223 0.01340 0.00472
O17 0.00201 0.00688 -0.00174
O18 0.00057 0.00208 -0.00032
O19 -0.00074 0.00096 -0.00067
O20 -0.00178 0.01372 0.00169
O21 -0.01130 0.00871 -0.01216
O22 -0.00139 0.00379 -0.00112
O23 -0.00029 0.00102 -0.00017
O24 -0.00029 0.00529 0.00144
O25 -0.00669 0.00855 -0.00492
O26 -0.00110 -0.00639 -0.00181
O27 0.00062 -0.00129 0.00124
O28 -0.00125 0.01513 0.00342
O29 0.00300 0.02983 0.01407
O30 0.00127 -0.00130 0.00059
O31 0.00022 -0.00268 0.00106
O32 -0.00610 0.00155 -0.00185
O33 -0.00052 0.00550 -0.00021
O34 0.00010 -0.00130 0.00063
O35 -0.00053 -0.00361 -0.00015
O36 -0.00682 0.00635 -0.00606

P4 moved by 0.00143 0.00108 0.01489
K1 -0.00411 0.00850 0.00898
K2 0.00026 0.00073 0.00810
K3 -0.00034 -0.00406 0.00088
K4 0.00209 0.00344 0.00195
Tl1 -0.00924 -0.00189 0.00297
Tl2 0.00722 0.01307 -0.00502
Tl3 0.00018 0.00085 -0.00640
Tl4 -0.00106 0.00155 0.00502
Rb1 -0.00279 -0.00417 -0.00633
Rb2 0.00058 0.00010 0.00022
Rb3 0.00072 -0.00120 0.00319
Rb4 0.00524 -0.01120 0.01439
P1 -0.01345 0.06031 0.03374
P2 0.00554 0.00400 0.01170
P3 0.00023 0.00192 0.00925
P4 0.12147 -0.14139 -0.97342
P5 0.10683 -0.03364 0.03061
P6 -0.00022 -0.00114 0.00243
P7 0.00232 -0.00067 0.00614
P8 0.00002 -0.01160 -0.01797
P9 0.00075 -0.00119 -0.00126
P10 -0.00397 -0.00077 0.00855
P11 0.00146 0.00215 0.01218
P12 -0.00161 0.00468 -0.01603
O1 0.01209 -0.00820 0.00630
O2 -0.00052 -0.00531 -0.00443
O3 0.00133 -0.00035 -0.00168
O4 0.01906 0.07801 0.09270
O5 -0.02615 -0.00563 -0.00184
O6 -0.00213 -0.00267 -0.00646
O7 -0.00119 -0.00093 -0.00454
O8 0.05204 0.01359 0.09632
O9 0.00366 -0.01132 -0.00867
O10 0.00078 -0.00182 -0.00343
O11 0.00041 0.00234 -0.00745
O12 -0.27534 0.10516 0.51856
O13 0.03783 -0.08295 0.19314
O14 -0.00062 0.00108 -0.00140
O15 0.00003 0.00206 -0.00432
O16 -0.01830 0.01928 0.02281
O17 0.00006 0.00126 0.00388
O18 0.00013 -0.00062 -0.00087
O19 -0.00167 -0.00303 -0.00301
O20 0.00023 0.00286 0.00784
O21 -0.01225 0.01070 -0.01498
O22 0.00138 -0.00160 -0.00072
O23 -0.00090 0.00102 -0.00515
O24 -0.00439 0.00002 0.00705
O25 -0.00122 0.00246 0.00167
O26 0.00020 -0.00427 -0.00626
O27 -0.00365 0.00167 -0.00637
O28 0.00047 0.00029 0.00355
O29 -0.00168 -0.00740 -0.00087
O30 0.00223 0.00128 -0.00411
O31 -0.00096 -0.00264 -0.00439
O32 -0.00118 -0.00003 0.00423
O33 0.00020 -0.00100 0.00047
O34 0.00293 0.00506 -0.00195
O35 -0.00054 0.00106 -0.00655
O36 -0.00046 0.00220 0.00706

P4 moved by -0.00143 -0.00108 -0.01489
K1 0.00494 -0.00760 -0.00860
K2 -0.00023 -0.00068 -0.00800
K3 0.00155 0.00356 -0.00212
K4 -0.00150 -0.00242 -0.00199
Tl1 0.01021 0.00224 -0.00294
Tl2 -0.00798 -0.01446 0.00522
Tl3 -0.00031 -0.00235 0.00701
Tl4 0.00047 -0.00117 -0.00568
Rb1 0.00343 0.00330 0.00742
Rb2 -0.00010 0.00021 0.00000
Rb3 -0.00098 0.00104 -0.00297
Rb4 -0.00508 0.01167 -0.01524
P1 0.01526 -0.06124 -0.03419
P2 -0.00814 -0.00565 -0.01129
P3 0.00040 0.00005 -0.01123
P4 -0.07425 0.12464 0.95749
P5 -0.11043 0.03478 -0.03077
P6 -0.00246 -0.00004 -0.00384
P7 0.00021 0.00266 -0.00861
P8 0.00473 0.01106 0.02027
P9 -0.00309 0.00057 0.00377
P10 -0.00007 0.00253 -0.00983
P11 -0.00121 0.00179 -0.01192
P12 0.00542 -0.00322 0.01605
O1 -0.01516 0.00676 -0.00652
O2 0.00016 0.00510 0.00712
O3 0.00413 -0.00157 0.00471
O4 -0.01798 -0.07825 -0.09283
O5 0.02741 0.00818 0.00290
O6 0.00662 0.00302 0.00747
O7 0.00031 0.00024 0.00506
O8 -0.06272 -0.01433 -0.09888
O9 -0.00524 0.01125 0.01208
O10 0.00025 0.00247 0.00499
O11 -0.00185 -0.00073 0.00384
O12 0.24633 -0.09719 -0.48859
O13 -0.04847 0.09336 -0.20664
O14 -0.00122 0.00077 0.00454
O15 0.00416 -0.00127 0.00495
O16 0.01855 -0.01982 -0.02402
O17 0.00100 -0.00074 -0.00402
O18 0.00081 0.00147 0.00183
O19 -0.00076 -0.00159 0.00228
O20 -0.00229 -0.00223 -0.00897
O21 0.01340 -0.01055 0.01561
O22 -0.00086 0.00156 0.00102
O23 -0.00053 -0.00214 0.00268
O24 0.00326 -0.00024 -0.00890
O25 -0.00112 -0.00105 -0.00379
O26 -0.00230 -0.00201 0.00476
O27 0.00311 -0.00111 0.00504
O28 0.00129 0.00173 -0.00431
O29 0.00296 0.01059 0.00034
O30 0.00201 -0.00143 0.00421
O31 -0.00041 -0.00339 0.00475
O32 -0.00289 -0.00091 -0.00454
O33 0.00102 0.00009 0.00018
O34 -0.00357 -0.00291 0.00607
O35 -0.00029 -0.00113 0.00639
O36 0.00014 -0.00326 -0.00877

P5 moved by 0.01500 0.00001 -0.00002
K1 -0.00145 0.00235 0.00038
K2 -0.00249 -0.00176 -0.00369
K3 0.00117 0.00582 -0.00294
K4 0.00025 0.00559 0.00154
Tl1 0.03495 -0.00057 0.00106
Tl2 0.00647 0.00466 0.00179
Tl3 -0.00161 -0.00340 0.00060
Tl4 0.00074 -0.00041 -0.00059
Rb1 0.00135 0.00342 -0.00764
Rb2 0.00078 -0.00041 -0.00048
Rb3 0.00014 -0.00102 0.00217
Rb4 0.00101 -0.00115 0.00168
P1 0.00762 -0.01935 -0.01533
P2 0.00105 -0.00074 0.00121
P3 0.00024 0.00150 -0.00100
P4 0.06766 -0.08558 0.11134
P5 -0.72439 -0.22262 0.00092
P6 -0.00197 -0.00075 -0.00020
P7 0.00079 0.00079 0.00011
P8 -0.02514 -0.06084 -0.01356
P9 0.00968 -0.00705 0.00354
P10 -0.00214 0.00136 0.00038
P11 0.00080 0.00107 0.00447
P12 0.00900 -0.00507 0.00058
O1 -0.00812 0.00352 -0.00105
O2 -0.00062 -0.00031 0.00138
O3 0.00271 -0.00091 0.00117
O4 -0.00109 0.03875 0.00231
O5 0.22292 0.26424 0.00487
O6 0.00087 -0.00034 -0.00028
O7 -0.00035 0.00000 -0.00091
O8 -0.03497 0.00608 -0.01319
O9 -0.00376 0.00553 0.00801
O10 -0.00068 0.00041 0.00086
O11 -0.00142 0.00150 -0.00243
O12 0.00570 0.00734 -0.03713
O13 0.24746 -0.00264 0.04625
O14 -0.00066 0.00099 0.00102
O15 0.00195 0.00042 -0.00015
O16 0.10362 -0.01454 -0.05577
O17 -0.00523 0.00185 -0.00008
O18 0.00092 0.00049 0.00050
O19 -0.00128 -0.00236 -0.00031
O20 0.01962 0.00726 -0.00190
O21 0.08799 0.03148 -0.03811
O22 0.00056 -0.00024 -0.00048
O23 -0.00015 -0.00064 -0.00190
O24 -0.00462 0.01280 0.01046
O25 -0.00622 0.01409 -0.00597
O26 -0.00070 -0.00365 -0.00216
O27 -0.00159 0.00091 -0.00188
O28 -0.00157 0.00445 0.00151
O29 0.00279 0.00719 0.00201
O30 0.00179 -0.00011 -0.00007
O31 -0.00031 -0.00280 -0.00056
O32 -0.00484 -0.00084 0.00093
O33 -0.00140 0.00090 -0.00159
O34 0.00069 0.00133 0.00181
O35 -0.00200 0.00024 -0.00286
O36 -0.00245 0.00176 -0.00060

P5 moved by -0.01500 -0.00001 0.00002
K1 0.00232 -0.00146 -0.00001
K2 0.00246 0.00179 0.00383
K3 0.00001 -0.00625 0.00168
K4 0.00036 -0.00455 -0.00159
Tl1 -0.03426 0.00084 -0.00104
Tl2 -0.00712 -0.00603 -0.00148
Tl3 0.00146 0.00183 0.00005
Tl4 -0.00134 0.00079 -0.00008
Rb1 -0.00074 -0.00428 0.00876
Rb2 -0.00029 0.00072 0.00071
Rb3 -0.00038 0.00086 -0.00195
Rb4 -0.00088 0.00178 -0.00270
P1 -0.00588 0.01901 0.01421
P2 -0.00374 -0.00096 -0.00083
P3 0.00039 0.00050 -0.00105
P4 -0.06198 0.08645 -0.10740
P5 0.69539 0.24307 -0.02120
P6 -0.00071 -0.00040 -0.00118
P7 0.00176 0.00124 -0.00256
P8 0.02952 0.05979 0.01572
P9 -0.01182 0.00649 -0.00101
P10 -0.00191 0.00039 -0.00164
P11 -0.00052 0.00288 -0.00425
P12 -0.00510 0.00641 -0.00047
O1 0.00489 -0.00485 0.00090
O2 0.00026 0.00012 0.00134
O3 0.00276 -0.00103 0.00187
O4 0.00297 -0.03595 -0.00270
O5 -0.22332 -0.27573 -0.00394
O6 0.00368 0.00073 0.00132
O7 -0.00056 -0.00070 0.00143
O8 0.02980 -0.00636 0.01160
O9 0.00227 -0.00573 -0.00449
O10 0.00174 0.00026 0.00070
O11 0.00001 0.00008 -0.00112
O12 -0.00581 -0.00900 0.03250
O13 -0.22287 -0.00316 -0.03386
O14 -0.00118 0.00084 0.00210
O15 0.00224 0.00037 0.00076
O16 -0.10369 0.01622 0.05794
O17 0.00626 -0.00142 -0.00008
O18 0.00003 0.00035 0.00045
O19 -0.00116 -0.00228 -0.00040
O20 -0.02149 -0.00666 0.00076
O21 -0.08781 -0.03478 0.04390
O22 -0.00004 0.00020 0.00076
O23 -0.00127 -0.00049 -0.00056
O24 0.00345 -0.01276 -0.01208
O25 0.00380 -0.01253 0.00381
O26 -0.00140 -0.00264 0.00067
O27 0.00107 -0.00036 0.00057
O28 0.00330 -0.00240 -0.00227
O29 -0.00146 -0.00379 -0.00232
O30 0.00248 -0.00005 0.00017
O31 -0.00108 -0.00326 0.00093
O32 0.00074 -0.00009 -0.00124
O33 0.00259 -0.00182 0.00225
O34 -0.00134 0.00082 0.00229
O35 0.00112 -0.00028 0.00274
O36 0.00212 -0.00281 -0.00117

P5 moved by 0.00078 0.01498 -0.00001
K1 0.00120 -0.00192 0.00242
K2 -0.00133 -0.00639 0.00758
K3 0.00800 0.00929 -0.00432
K4 0.00276 0.01518 0.00372
Tl1 0.01547 -0.01515 0.00699
Tl2 -0.00240 -0.00451 0.00210
Tl3 0.00056 0.00705 -0.00018
Tl4 -0.00064 0.00414 0.00096
Rb1 0.00370 -0.00280 -0.01096
Rb2 -0.00032 0.00221 0.00084
Rb3 -0.00426 0.00321 -0.00622
Rb4 0.00009 0.00077 -0.00151
P1 -0.00809 0.01923 -0.00359
P2 -0.00097 -0.00463 0.00285
P3 0.00139 0.00006 -0.00239
P4 -0.02523 0.00282 -0.02462
P5 -0.25147 -1.15460 0.24925
P6 -0.00029 0.00251 -0.00016
P7 0.00098 0.00681 -0.00119
P8 -0.00168 0.08882 0.05642
P9 -0.02220 0.01706 -0.00234
P10 -0.00209 0.00292 -0.00162
P11 -0.00093 -0.00594 0.00971
P12 0.00427 0.01592 -0.00389
O1 0.00215 -0.00702 0.00427
O2 -0.00031 0.00184 0.00208
O3 0.00137 -0.00100 0.00152
O4 0.00863 0.00144 0.00233
O5 0.25458 0.57321 -0.00079
O6 0.00209 0.00146 -0.00013
O7 0.00163 0.00429 -0.00062
O8 -0.00095 0.00130 0.00151
O9 0.00590 -0.00812 0.00109
O10 0.00051 0.00298 -0.00038
O11 -0.00539 0.00477 -0.00292
O12 -0.00098 0.00463 0.00495
O13 -0.00420 0.07119 -0.01022
O14 -0.00087 -0.00194 0.00041
O15 0.00304 -0.00121 0.00108
O16 -0.03163 0.11487 0.06408
O17 0.00689 -0.00051 0.00154
O18 -0.00050 -0.00064 0.00062
O19 -0.00051 -0.00333 -0.00020
O20 -0.01327 -0.01544 -0.01062
O21 0.04019 0.32702 -0.32108
O22 0.00020 -0.00120 -0.00014
O23 -0.00073 -0.00458 -0.00039
O24 0.00546 -0.01079 -0.01270
O25 0.01196 -0.01514 0.00255
O26 -0.00062 -0.00284 -0.00256
O27 -0.00190 0.00288 -0.00409
O28 0.00342 -0.00926 -0.00417
O29 0.00030 -0.00693 0.00161
O30 0.00221 -0.00081 0.00007
O31 -0.00095 -0.00552 -0.00053
O32 -0.00374 -0.00711 0.00240
O33 0.00311 -0.00711 0.00376
O34 0.00031 -0.00063 0.00266
O35 -0.00254 0.00100 -0.00763
O36 -0.00134 -0.00380 0.00079

P5 moved by -0.00078 -0.01498 0.00001
K1 -0.00033 0.00279 -0.00204
K2 0.00141 0.00645 -0.00752
K3 -0.00664 -0.00969 0.00300
K4 -0.00223 -0.01418 -0.00382
Tl1 -0.01435 0.01547 -0.00686
Tl2 0.00177 0.00307 -0.00180
Tl3 -0.00069 -0.00860 0.00086
Tl4 0.00004 -0.00373 -0.00164
Rb1 -0.00318 0.00199 0.01212
Rb2 0.00080 -0.00191 -0.00059
Rb3 0.00396 -0.00339 0.00636
Rb4 0.00004 -0.00012 0.00047
P1 0.00998 -0.01948 0.00246
P2 -0.00172 0.00292 -0.00241
P3 -0.00074 0.00183 0.00043
P4 0.02978 -0.00088 0.02784
P5 0.28651 1.19536 -0.23213
P6 -0.00238 -0.00369 -0.00118
P7 0.00156 -0.00474 -0.00134
P8 0.00580 -0.08923 -0.05297
P9 0.01962 -0.01767 0.00480
P10 -0.00197 -0.00111 0.00037
P11 0.00118 0.00992 -0.00940
P12 -0.00046 -0.01450 0.00398
O1 -0.00538 0.00564 -0.00440
O2 -0.00005 -0.00202 0.00061
O3 0.00406 -0.00089 0.00147
O4 -0.00680 0.00103 -0.00277
O5 -0.28719 -0.62240 0.00056
O6 0.00245 -0.00106 0.00116
O7 -0.00252 -0.00498 0.00110
O8 -0.00444 -0.00155 -0.00316
O9 -0.00759 0.00777 0.00247
O10 0.00056 -0.00231 0.00191
O11 0.00393 -0.00308 -0.00074
O12 0.00084 -0.00646 -0.00922
O13 -0.00136 -0.07245 0.01014
O14 -0.00098 0.00377 0.00273
O15 0.00117 0.00198 -0.00045
O16 0.02870 -0.11262 -0.06000
O17 -0.00577 0.00111 -0.00169
O18 0.00143 0.00149 0.00032
O19 -0.00191 -0.00126 -0.00053
O20 0.01135 0.01607 0.00930
O21 -0.03760 -0.31925 0.30089
O22 0.00031 0.00118 0.00040
O23 -0.00070 0.00342 -0.00201
O24 -0.00654 0.01084 0.01098
O25 -0.01417 0.01658 -0.00475
O26 -0.00147 -0.00348 0.00103
O27 0.00137 -0.00233 0.00275
O28 -0.00163 0.01129 0.00339
O29 0.00097 0.01026 -0.00190
O30 0.00206 0.00064 0.00004
O31 -0.00043 -0.00056 0.00093
O32 -0.00030 0.00618 -0.00274
O33 -0.00185 0.00620 -0.00308
O34 -0.00096 0.00275 0.00142
O35 0.00172 -0.00112 0.00743
O36 0.00102 0.00274 -0.00257

P5 moved by 0.00143 0.00108 0.01489
K1 0.00085 0.00081 0.00808
K2 -0.00715 0.00968 0.01564
K3 -0.00440 -0.00701 -0.00793
K4 0.00125 0.00536 -0.00155
Tl1 0.01467 0.00051 -0.00956
Tl2 -0.00106 0.00158 0.00373
Tl3 0.00073 0.00290 0.00181
Tl4 -0.00072 0.00051 -0.00037
Rb1 -0.00516 -0.00976 0.00558
Rb2 -0.00021 0.00129 0.00370
Rb3 0.00597 -0.00838 0.00812
Rb4 0.00062 -0.00047 0.00313
P1 0.00249 -0.00248 -0.02135
P2 -0.00257 0.00143 0.01331
P3 -0.00059 -0.00256 0.01228
P4 0.05413 -0.04014 0.03795
P5 -0.07777 0.10994 -0.94128
P6 -0.00112 -0.00232 0.01129
P7 0.00238 0.00105 0.00473
P8 0.01057 0.11127 0.02921
P9 -0.01365 0.00276 -0.01435
P10 -0.00171 0.00295 0.00776
P11 0.00572 0.01040 0.00812
P12 0.00196 0.00365 -0.00377
O1 -0.00106 -0.00184 0.00460
O2 0.00056 -0.00315 -0.00518
O3 0.00097 0.00180 -0.00518
O4 -0.00012 0.01867 0.00822
O5 0.04413 0.07049 0.09906
O6 0.00260 -0.00018 -0.00516
O7 -0.00494 -0.00465 -0.00618
O8 -0.01352 0.00163 0.00006
O9 0.00027 -0.00494 0.01127
O10 0.00284 0.00027 -0.00668
O11 0.00440 0.00429 -0.00872
O12 -0.00921 0.00699 -0.01199
O13 0.08696 -0.01015 0.09902
O14 -0.00080 -0.00044 -0.00229
O15 0.00038 0.00114 -0.00325
O16 -0.06999 0.06643 0.18865
O17 0.00406 0.00024 0.00765
O18 0.00012 0.00046 -0.00440
O19 -0.00163 0.00016 -0.00371
O20 -0.01690 -0.02301 -0.00171
O21 -0.02696 -0.26375 0.48173
O22 0.00194 -0.00084 -0.00630
O23 -0.00048 0.00196 -0.00335
O24 0.00384 -0.01536 -0.01585
O25 0.01047 -0.02280 0.02001
O26 -0.00092 -0.00762 -0.00590
O27 -0.00301 0.00046 -0.00597
O28 0.00205 -0.00066 0.00204
O29 0.00096 0.00227 0.00504
O30 0.00172 -0.00061 -0.00260
O31 -0.00059 -0.00453 -0.00225
O32 -0.00205 -0.00190 0.00213
O33 0.00170 -0.00248 0.00794
O34 0.00108 0.00068 -0.00300
O35 -0.00279 -0.00171 -0.00192
O36 -0.00128 -0.00027 -0.00010

P5 moved by -0.00143 -0.00108 -0.01489
K1 0.00003 0.00010 -0.00768
K2 0.00733 -0.00975 -0.01573
K3 0.00560 0.00647 0.00670
K4 -0.00065 -0.00436 0.00151
Tl1 -0.01382 -0.00012 0.00974
Tl2 0.00041 -0.00296 -0.00347
Tl3 -0.00087 -0.00446 -0.00117
Tl4 0.00012 -0.00013 -0.00028
Rb1 0.00561 0.00879 -0.00436
Rb2 0.00069 -0.00097 -0.00346
Rb3 -0.00624 0.00828 -0.00790
Rb4 -0.00049 0.00109 -0.00417
P1 -0.00080 0.00236 0.02030
P2 -0.00010 -0.00308 -0.01291
P3 0.00122 0.00455 -0.01423
P4 -0.04902 0.04105 -0.03536
P5 0.07185 -0.15361 0.95927
P6 -0.00155 0.00116 -0.01266
P7 0.00016 0.00094 -0.00716
P8 -0.00638 -0.11096 -0.02668
P9 0.01127 -0.00348 0.01679
P10 -0.00236 -0.00122 -0.00901
P11 -0.00553 -0.00654 -0.00786
P12 0.00186 -0.00228 0.00382
O1 -0.00212 0.00047 -0.00473
O2 -0.00091 0.00293 0.00785
O3 0.00447 -0.00373 0.00819
O4 0.00208 -0.01618 -0.00852
O5 -0.04065 -0.06364 -0.09679
O6 0.00192 0.00056 0.00621
O7 0.00411 0.00400 0.00674
O8 0.00817 -0.00183 -0.00162
O9 -0.00182 0.00462 -0.00781
O10 -0.00176 0.00039 0.00822
O11 -0.00586 -0.00269 0.00507
O12 0.00890 -0.00861 0.00767
O13 -0.08591 0.00833 -0.09793
O14 -0.00105 0.00228 0.00540
O15 0.00380 -0.00034 0.00385
O16 0.06215 -0.05682 -0.17737
O17 -0.00299 0.00031 -0.00777
O18 0.00082 0.00038 0.00535
O19 -0.00081 -0.00478 0.00297
O20 0.01485 0.02352 0.00066
O21 0.03244 0.29366 -0.51301
O22 -0.00142 0.00079 0.00658
O23 -0.00094 -0.00307 0.00087
O24 -0.00491 0.01527 0.01424
O25 -0.01275 0.02418 -0.02208
O26 -0.00117 0.00137 0.00440
O27 0.00250 0.00009 0.00465
O28 -0.00028 0.00272 -0.00277
O29 0.00033 0.00108 -0.00534
O30 0.00256 0.00047 0.00269
O31 -0.00079 -0.00150 0.00263
O32 -0.00201 0.00097 -0.00243
O33 -0.00047 0.00160 -0.00728
O34 -0.00174 0.00147 0.00709
O35 0.00199 0.00167 0.00174
O36 0.00096 -0.00078 -0.00165

P6 moved by 0.01500 0.00001 -0.00002
K1 -0.00083 0.01334 0.00517
K2 -0.00148 -0.00128 0.00032
K3 -0.00008 0.00031 0.00095
K4 0.00014 0.00046 -0.00049
Tl1 0.00159 -0.00054 0.00013
Tl2 0.00321 -0.00605 -0.00645
Tl3 -0.00897 0.00073 0.00219
Tl4 0.00167 0.00213 -0.00005
Rb1 0.00115 -0.00041 0.00147
Rb2 0.02699 -0.00196 0.00190
Rb3 0.00401 0.00242 -0.01404
Rb4 -0.00057 0.00238 -0.00082
P1 0.00018 -0.00047 -0.00062
P2 0.00390 -0.01479 -0.00224
P3 0.06021 -0.03093 0.04330
P4 -0.00092 0.00101 0.00298
P5 -0.00211 0.00125 0.00031
P6 -1.23087 -0.04172 0.21228
P7 -0.01931 -0.00445 0.00441
P8 -0.00147 0.00030 0.00809
P9 0.00182 0.00047 -0.00023
P10 0.00472 -0.00866 -0.00359
P11 0.00760 0.00439 -0.00170
P12 0.00284 0.00014 -0.00075
O1 -0.00120 -0.00076 0.00054
O2 -0.00784 0.00978 0.00348
O3 0.09869 -0.03556 0.04885
O4 0.00148 0.00094 -0.00056
O5 0.00034 0.00091 0.00040
O6 0.00298 0.00460 0.00156
O7 -0.00314 -0.00464 0.00277
O8 -0.00115 0.00156 -0.00067
O9 -0.00063 -0.00012 0.00156
O10 -0.00313 0.00212 0.00206
O11 -0.00556 0.00572 -0.00784
O12 0.00170 -0.00170 -0.00399
O13 -0.00074 -0.00103 0.00043
O14 0.08490 0.04625 0.00517
O15 0.01379 0.00374 0.00182
O16 0.00057 -0.00154 -0.00212
O17 -0.00094 -0.00079 0.00159
O18 0.67902 0.10250 0.01255
O19 -0.01657 -0.00379 -0.00739
O20 0.00125 0.00067 -0.00143
O21 0.00206 -0.00070 0.00089
O22 0.31386 -0.04921 -0.29917
O23 0.00561 -0.00028 -0.00457
O24 -0.00306 -0.00159 -0.00746
O25 -0.00163 0.00137 -0.00266
O26 -0.00268 -0.00164 0.00076
O27 -0.00435 0.00315 -0.00234
O28 0.00028 0.00131 0.00053
O29 0.00066 0.00204 -0.00051
O30 -0.00134 0.00080 0.00115
O31 -0.00080 -0.00561 -0.00261
O32 -0.00137 -0.00063 0.00002
O33 -0.00059 -0.00015 0.00156
O34 -0.00081 0.00660 0.00126
O35 -0.00224 -0.00144 0.00163
O36 -0.00081 -0.00097 0.00024

P6 moved by -0.01500 -0.00001 0.00002
K1 0.00174 -0.01251 -0.00481
K2 0.00153 0.00132 -0.00020
K3 0.00128 -0.00082 -0.00219
K4 0.00046 0.00057 0.00043
Tl1 -0.00074 0.00084 -0.00009
Tl2 -0.00392 0.00469 0.00673
Tl3 0.00884 -0.00238 -0.00138
Tl4 -0.00229 -0.00169 -0.00057
Rb1 -0.00058 -0.00045 -0.00036
Rb2 -0.02635 0.00229 -0.00176
Rb3 -0.00426 -0.00262 0.01435
Rb4 0.00067 -0.00174 -0.00022
P1 0.00153 0.00028 -0.00048
P2 -0.00666 0.01294 0.00260
P3 -0.05991 0.03218 -0.04449
P4 0.00532 0.00022 0.00019
P5 -0.00085 -0.00092 -0.00005
P6 1.29633 0.06230 -0.19215
P7 0.02224 0.00632 -0.00692
P8 0.00621 -0.00084 -0.00586
P9 -0.00416 -0.00114 0.00275
P10 -0.00874 0.01051 0.00230
P11 -0.00735 -0.00046 0.00199
P12 0.00101 0.00124 0.00078
O1 -0.00199 -0.00061 -0.00066
O2 0.00760 -0.00988 -0.00085
O3 -0.09360 0.03233 -0.04436
O4 0.00047 0.00169 0.00016
O5 0.00082 0.00168 0.00066
O6 0.00162 -0.00421 -0.00052
O7 0.00225 0.00397 -0.00225
O8 -0.00440 -0.00171 -0.00113
O9 -0.00092 -0.00021 0.00196
O10 0.00421 -0.00143 -0.00049
O11 0.00436 -0.00414 0.00436
O12 -0.00178 -0.00003 -0.00044
O13 -0.00245 -0.00037 0.00039
O14 -0.08794 -0.04562 -0.00267
O15 -0.00968 -0.00301 -0.00123
O16 -0.00037 0.00110 0.00095
O17 0.00202 0.00134 -0.00174
O18 -0.75215 -0.11683 -0.01495
O19 0.01423 -0.00063 0.00643
O20 -0.00333 -0.00007 0.00031
O21 -0.00075 0.00082 -0.00002
O22 -0.30628 0.04576 0.27959
O23 -0.00712 -0.00084 0.00223
O24 0.00193 0.00138 0.00565
O25 -0.00071 0.00005 0.00055
O26 0.00057 -0.00467 -0.00227
O27 0.00382 -0.00258 0.00101
O28 0.00148 0.00074 -0.00128
O29 0.00066 0.00133 0.00017
O30 0.00559 -0.00100 -0.00106
O31 -0.00057 -0.00026 0.00309
O32 -0.00273 -0.00030 -0.00033
O33 0.00181 -0.00075 -0.00091
O34 0.00012 -0.00448 0.00286
O35 0.00141 0.00136 -0.00181
O36 0.00050 -0.00009 -0.00196

P6 moved by 0.00078 0.01498 -0.00001
K1 0.00832 0.01369 0.00618
K2 0.00100 0.00811 -0.00151
K3 0.00193 -0.00465 -0.00124
K4 -0.00078 0.00253 0.00339
Tl1 -0.00063 0.00324 -0.00183
Tl2 -0.00141 0.00092 0.00459
Tl3 0.00020 -0.00633 -0.00343
Tl4 0.00489 -0.00118 0.00507
Rb1 -0.00003 0.00172 -0.00044
Rb2 0.00363 -0.00699 -0.00062
Rb3 0.00202 -0.00604 -0.00575
Rb4 0.00334 0.01064 -0.00679
P1 0.00143 0.00238 0.00225
P2 -0.01005 0.02141 0.00257
P3 -0.08739 0.00690 -0.03198
P4 0.00304 0.00420 0.00072
P5 -0.00170 0.00333 -0.00185
P6 -0.12282 -0.64843 -0.06913
P7 -0.05515 0.09240 0.11200
P8 0.00164 -0.00115 0.00637
P9 -0.00143 -0.00554 0.00395
P10 -0.01726 0.02313 -0.01244
P11 -0.00625 0.02045 0.00197
P12 0.00211 -0.00181 -0.00032
O1 -0.00216 -0.00076 -0.00056
O2 0.01279 -0.01366 -0.00394
O3 -0.00367 0.11913 -0.07192
O4 0.00109 -0.00090 -0.00170
O5 0.00084 -0.00077 0.00089
O6 0.00602 -0.01116 -0.00066
O7 -0.00225 -0.00845 0.00187
O8 -0.00343 -0.00168 -0.00031
O9 -0.00135 -0.00241 0.00022
O10 0.00277 -0.00451 -0.00246
O11 0.01254 -0.00897 0.01280
O12 0.00017 -0.00359 -0.00191
O13 -0.00081 -0.00199 0.00159
O14 0.05834 0.24369 0.04741
O15 0.03403 -0.01681 0.00222
O16 0.00029 -0.00097 -0.00084
O17 0.00137 0.00260 -0.00090
O18 0.14758 0.11713 0.01051
O19 0.01701 0.01932 0.00176
O20 -0.00082 0.00194 -0.00201
O21 0.00028 -0.00122 0.00269
O22 -0.03184 0.09404 0.04989
O23 0.00863 0.00510 -0.03818
O24 -0.00051 0.00042 -0.00417
O25 -0.00231 0.00266 -0.00361
O26 0.00124 -0.01690 -0.00488
O27 0.00584 -0.00774 0.00347
O28 0.00088 0.00332 -0.00051
O29 -0.00013 0.00065 -0.00195
O30 0.00641 -0.00235 0.00176
O31 -0.00320 -0.03145 -0.01516
O32 -0.00228 0.00017 -0.00037
O33 0.00110 0.00345 -0.00225
O34 0.00649 -0.00456 0.00873
O35 0.00090 -0.00727 0.00045
O36 -0.00045 0.00155 0.00030

P6 moved by -0.00078 -0.01498 0.00001
K1 -0.00761 -0.01300 -0.00593
K2 -0.00095 -0.00808 0.00167
K3 -0.00071 0.00412 -0.00002
K4 0.00138 -0.00148 -0.00344
Tl1 0.00146 -0.00292 0.00186
Tl2 0.00074 -0.00225 -0.00431
Tl3 -0.00032 0.00468 0.00418
Tl4 -0.00551 0.00155 -0.00572
Rb1 0.00060 -0.00259 0.00154
Rb2 -0.00315 0.00729 0.00086
Rb3 -0.00225 0.00592 0.00594
Rb4 -0.00319 -0.00997 0.00574
P1 0.00031 -0.00259 -0.00336
P2 0.00759 -0.02301 -0.00212
P3 0.08779 -0.00489 0.03032
P4 0.00138 -0.00298 0.00240
P5 -0.00127 -0.00299 0.00208
P6 0.11185 0.61636 0.04374
P7 0.05799 -0.08895 -0.11362
P8 0.00305 0.00063 -0.00413
P9 -0.00091 0.00490 -0.00145
P10 0.01307 -0.02128 0.01115
P11 0.00648 -0.01654 -0.00165
P12 0.00173 0.00318 0.00040
O1 -0.00104 -0.00060 0.00043
O2 -0.01311 0.01332 0.00654
O3 0.01260 -0.12440 0.08202
O4 0.00085 0.00354 0.00133
O5 0.00033 0.00336 0.00018
O6 -0.00163 0.01162 0.00169
O7 0.00139 0.00778 -0.00139
O8 -0.00212 0.00153 -0.00147
O9 -0.00021 0.00209 0.00330
O10 -0.00172 0.00516 0.00403
O11 -0.01375 0.01040 -0.01621
O12 -0.00027 0.00187 -0.00248
O13 -0.00237 0.00058 -0.00074
O14 -0.05451 -0.21406 -0.03291
O15 -0.02974 0.01749 -0.00163
O16 -0.00008 0.00052 -0.00033
O17 -0.00030 -0.00206 0.00077
O18 -0.14513 -0.11315 -0.00933
O19 -0.01942 -0.02381 -0.00250
O20 -0.00124 -0.00133 0.00091
O21 0.00104 0.00132 -0.00181
O22 0.02966 -0.09218 -0.04553
O23 -0.01004 -0.00632 0.03558
O24 -0.00060 -0.00068 0.00232
O25 -0.00002 -0.00124 0.00150
O26 -0.00332 0.01059 0.00334
O27 -0.00639 0.00828 -0.00483
O28 0.00088 -0.00127 -0.00025
O29 0.00144 0.00271 0.00162
O30 -0.00210 0.00221 -0.00166
O31 0.00176 0.02574 0.01574
O32 -0.00181 -0.00109 0.00005
O33 0.00013 -0.00434 0.00291
O34 -0.00705 0.00666 -0.00459
O35 -0.00172 0.00721 -0.00066
O36 0.00014 -0.00257 -0.00206

P6 moved by 0.00143 0.00108 0.01489
K1 0.00479 0.01012 -0.00442
K2 -0.00056 -0.00351 0.00237
K3 0.00133 0.00048 0.00831
K4 0.00002 0.00116 0.00472
Tl1 0.00153 -0.00133 0.00591
Tl2 -0.00670 0.01148 0.01180
Tl3 0.00837 -0.01457 0.02345
Tl4 0.00271 0.00458 0.00345
Rb1 0.00039 -0.00112 -0.00015
Rb2 -0.00189 -0.00278 -0.00635
Rb3 -0.00896 -0.00264 0.00552
Rb4 0.00053 -0.00046 -0.00656
P1 0.00026 -0.00552 0.00939
P2 -0.00227 -0.01299 -0.01634
P3 0.11046 -0.03406 0.02975
P4 0.00481 -0.00123 0.00470
P5 -0.00105 0.00097 0.01190
P6 0.05312 -0.11187 -0.92221
P7 -0.01939 0.06285 0.03708
P8 0.00845 0.00493 0.01271
P9 -0.00098 -0.00127 0.01456
P10 -0.00557 0.00384 -0.02012
P11 0.00073 0.00052 -0.00193
P12 0.00242 0.00049 0.00994
O1 -0.00424 0.00153 -0.00544
O2 -0.01862 0.01864 0.02243
O3 0.04163 -0.08971 0.19421
O4 0.00136 0.00269 -0.00392
O5 -0.00053 0.00123 -0.00263
O6 0.00333 0.00280 0.00831
O7 -0.00001 0.00090 0.00209
O8 -0.00374 -0.00293 -0.00401
O9 -0.00029 0.00249 -0.00441
O10 -0.00167 0.00138 0.00948
O11 -0.01412 0.01210 -0.01885
O12 0.00012 -0.00198 -0.00272
O13 -0.00378 0.00035 -0.00365
O14 0.02001 0.08546 0.09617
O15 0.01787 -0.00755 0.00796
O16 0.00004 -0.00537 -0.00688
O17 0.00057 0.00078 -0.00685
O18 0.09323 0.02634 0.10128
O19 -0.02829 -0.00977 -0.00185
O20 -0.00460 -0.00282 -0.00637
O21 0.00166 0.00217 -0.00632
O22 -0.25148 0.06690 0.45079
O23 0.00333 -0.01158 -0.01249
O24 -0.00031 -0.00198 -0.00500
O25 -0.00445 0.00193 -0.00692
O26 -0.00094 -0.00254 0.00321
O27 -0.00026 0.00189 0.00204
O28 0.00184 -0.00112 -0.00625
O29 0.00266 0.00408 -0.00863
O30 0.00302 0.00073 0.00531
O31 -0.00314 -0.01310 -0.00278
O32 -0.00497 0.00085 -0.00382
O33 0.00103 0.00170 -0.00735
O34 -0.00119 0.00407 0.01197
O35 -0.00056 -0.00148 -0.00053
O36 0.00299 0.00283 -0.00504

P6 moved by -0.00143 -0.00108 -0.01489
K1 -0.00391 -0.00929 0.00486
K2 0.00061 0.00354 -0.00226
K3 -0.00010 -0.00100 -0.00953
K4 0.00056 -0.00011 -0.00479
Tl1 -0.00069 0.00164 -0.00588
Tl2 0.00603 -0.01282 -0.01140
Tl3 -0.00853 0.01313 -0.02293
Tl4 -0.00331 -0.00416 -0.00414
Rb1 0.00017 0.00026 0.00128
Rb2 0.00231 0.00312 0.00662
Rb3 0.00855 0.00242 -0.00521
Rb4 -0.00041 0.00106 0.00556
P1 0.00153 0.00543 -0.01051
P2 -0.00048 0.01129 0.01672
P3 -0.10923 0.03523 -0.03140
P4 -0.00038 0.00250 -0.00148
P5 -0.00191 -0.00067 -0.01164
P6 -0.09723 0.12346 0.93644
P7 0.02189 -0.06009 -0.04019
P8 -0.00383 -0.00550 -0.01049
P9 -0.00139 0.00060 -0.01207
P10 0.00155 -0.00216 0.01891
P11 -0.00048 0.00339 0.00216
P12 0.00139 0.00088 -0.00985
O1 0.00105 -0.00291 0.00531
O2 0.01824 -0.01876 -0.01972
O3 -0.02935 0.07654 -0.17830
O4 0.00057 -0.00012 0.00353
O5 0.00170 0.00137 0.00370
O6 0.00122 -0.00241 -0.00725
O7 -0.00087 -0.00157 -0.00156
O8 -0.00182 0.00276 0.00221
O9 -0.00128 -0.00284 0.00795
O10 0.00275 -0.00071 -0.00795
O11 0.01284 -0.01052 0.01549
O12 -0.00021 0.00025 -0.00173
O13 0.00059 -0.00175 0.00446
O14 -0.02087 -0.07972 -0.09281
O15 -0.01379 0.00841 -0.00726
O16 0.00018 0.00495 0.00571
O17 0.00051 -0.00023 0.00669
O18 -0.08773 -0.02476 -0.09878
O19 0.02577 0.00521 0.00115
O20 0.00256 0.00347 0.00529
O21 -0.00034 -0.00203 0.00718
O22 0.28077 -0.07314 -0.48137
O23 -0.00474 0.01019 0.01017
O24 -0.00076 0.00177 0.00316
O25 0.00214 -0.00051 0.00481
O26 -0.00116 -0.00372 -0.00471
O27 -0.00026 -0.00134 -0.00336
O28 -0.00007 0.00317 0.00549
O29 -0.00140 -0.00079 0.00837
O30 0.00124 -0.00088 -0.00521
O31 0.00177 0.00722 0.00340
O32 0.00094 -0.00178 0.00350
O33 0.00021 -0.00260 0.00801
O34 0.00054 -0.00192 -0.00794
O35 -0.00027 0.00141 0.00038
O36 -0.00332 -0.00389 0.00325

P7 moved by 0.01500 0.00001 -0.00002
K1 -0.00086 -0.00143 0.00039
K2 -0.00009 0.00484 0.00149
K3 0.00088 -0.00101 0.00124
K4 -0.00234 -0.00127 -0.00436
Tl1 0.00160 -0.00057 -0.00038
Tl2 0.00033 -0.00174 -0.00089
Tl3 -0.00261 0.00200 0.00065
Tl4 0.03542 0.00016 0.00141
Rb1 0.00126 -0.00184 0.00293
Rb2 0.00517 0.00387 0.00177
Rb3 0.00080 0.00698 -0.00254
Rb4 0.00129 0.00433 -0.00890
P1 0.00146 -0.00110 0.00331
P2 0.00554 -0.00731 0.00080
P3 0.00980 -0.00697 0.00134
P4 0.00166 0.00120 0.00265
P5 -0.00197 -0.00010 0.00129
P6 -0.02198 -0.05602 -0.01540
P7 -0.68655 -0.22083 0.00804
P8 0.00240 -0.00059 0.00129
P9 -0.00127 0.00041 0.00129
P10 0.06506 -0.08675 0.10884
P11 0.00732 -0.01738 -0.01505
P12 0.00393 0.00085 0.00122
O1 -0.00279 -0.00011 -0.00118
O2 -0.00249 0.00404 0.00329
O3 -0.00186 0.01122 -0.00290
O4 0.00130 0.00079 -0.00145
O5 0.00099 0.00155 -0.00011
O6 -0.00056 0.00022 0.00139
O7 0.00166 0.00508 0.00276
O8 -0.00289 0.00019 -0.00091
O9 -0.00215 0.00007 -0.00082
O10 -0.00205 0.00279 0.00088
O11 -0.00244 0.00250 -0.00387
O12 0.00120 -0.00063 -0.00268
O13 -0.00168 -0.00070 -0.00001
O14 0.09517 -0.01488 -0.05377
O15 0.22511 0.00295 0.02655
O16 0.00020 -0.00006 -0.00100
O17 0.00035 0.00009 0.00015
O18 0.01973 0.00737 0.00016
O19 -0.00712 0.00020 -0.00099
O20 -0.00108 -0.00007 -0.00067
O21 0.00132 -0.00002 -0.00007
O22 -0.00326 0.01067 0.01056
O23 0.08466 0.01645 -0.02100
O24 -0.00057 -0.00022 -0.00110
O25 -0.00128 0.00081 -0.00140
O26 -0.00286 0.03362 0.00164
O27 -0.00677 0.00482 -0.00178
O28 0.00061 0.00073 -0.00041
O29 0.00070 0.00216 -0.00135
O30 -0.03086 0.00814 -0.01097
O31 0.21673 0.26699 -0.00198
O32 -0.00294 -0.00102 -0.00085
O33 -0.00028 0.00021 -0.00029
O34 0.00490 0.00947 -0.03361
O35 -0.00371 0.00533 0.00626
O36 -0.00123 -0.00049 -0.00088

P7 moved by -0.01500 -0.00001 0.00002
K1 0.00175 0.00232 -0.00001
K2 0.00011 -0.00481 -0.00138
K3 0.00031 0.00050 -0.00248
K4 0.00301 0.00231 0.00429
Tl1 -0.00075 0.00088 0.00043
Tl2 -0.00101 0.00038 0.00120
Tl3 0.00249 -0.00358 0.00003
Tl4 -0.03582 0.00025 -0.00204
Rb1 -0.00071 0.00098 -0.00181
Rb2 -0.00471 -0.00357 -0.00156
Rb3 -0.00103 -0.00722 0.00278
Rb4 -0.00121 -0.00369 0.00786
P1 0.00025 0.00090 -0.00437
P2 -0.00830 0.00565 -0.00043
P3 -0.00938 0.00881 -0.00337
P4 0.00275 0.00005 0.00053
P5 -0.00100 0.00043 -0.00106
P6 0.01957 0.05537 0.01413
P7 0.71791 0.20267 0.00876
P8 0.00229 0.00005 0.00096
P9 -0.00108 -0.00110 0.00127
P10 -0.07044 0.08895 -0.11084
P11 -0.00708 0.02145 0.01534
P12 -0.00009 0.00053 -0.00113
O1 -0.00040 -0.00125 0.00104
O2 0.00217 -0.00422 -0.00058
O3 0.00741 -0.01329 0.00598
O4 0.00064 0.00182 0.00105
O5 0.00018 0.00105 0.00119
O6 0.00514 0.00017 -0.00035
O7 -0.00257 -0.00581 -0.00224
O8 -0.00265 -0.00034 -0.00089
O9 0.00064 -0.00042 0.00430
O10 0.00314 -0.00213 0.00068
O11 0.00105 -0.00085 0.00025
O12 -0.00129 -0.00110 -0.00176
O13 -0.00150 -0.00071 0.00084
O14 -0.09720 0.01505 0.05420
O15 -0.24979 0.00238 -0.03637
O16 0.00000 -0.00038 -0.00017
O17 0.00074 0.00047 -0.00030
O18 -0.01899 -0.00653 0.00081
O19 0.00474 -0.00469 0.00027
O20 -0.00099 0.00068 -0.00043
O21 0.00000 0.00013 0.00096
O22 0.00386 -0.01096 -0.01051
O23 -0.08575 -0.01408 0.01339
O24 -0.00054 -0.00001 -0.00075
O25 -0.00108 0.00062 -0.00073
O26 0.00081 -0.04009 -0.00315
O27 0.00629 -0.00431 0.00049
O28 0.00115 0.00131 -0.00036
O29 0.00063 0.00121 0.00105
O30 0.03474 -0.00817 0.01086
O31 -0.21691 -0.25962 0.00218
O32 -0.00114 0.00009 0.00053
O33 0.00147 -0.00107 0.00088
O34 -0.00552 -0.00741 0.03790
O35 0.00282 -0.00551 -0.00642
O36 0.00091 -0.00057 -0.00090

P7 moved by 0.00078 0.01498 -0.00001
K1 0.00077 0.00569 -0.00029
K2 0.00259 0.01467 0.00383
K3 -0.00297 0.00313 -0.00674
K4 -0.00106 -0.00571 0.00840
Tl1 -0.00003 0.00415 0.00131
Tl2 -0.00113 0.00237 0.00140
Tl3 0.00120 -0.00410 0.00384
Tl4 0.01433 -0.01626 0.00781
Rb1 0.00020 -0.00008 -0.00075
Rb2 -0.00095 -0.00222 0.00171
Rb3 0.00787 0.00977 -0.00359
Rb4 0.00379 -0.00225 -0.01293
P1 -0.00082 -0.00828 0.00838
P2 0.00069 0.01540 -0.00293
P3 -0.02058 0.01896 -0.00476
P4 0.00300 0.00214 -0.00023
P5 -0.00173 0.00592 -0.00014
P6 -0.00753 0.08738 0.05365
P7 -0.26541 -1.18436 0.23128
P8 0.00288 0.00283 0.00189
P9 0.00002 -0.00210 0.00026
P10 -0.02883 0.00123 -0.02484
P11 -0.00917 0.02071 -0.00110
P12 0.00269 -0.00268 0.00181
O1 -0.00297 0.00167 -0.00298
O2 0.00250 -0.01083 -0.00278
O3 0.01570 -0.01671 0.00534
O4 0.00140 0.00216 -0.00181
O5 0.00029 -0.00118 -0.00020
O6 0.00034 -0.00671 0.00259
O7 -0.00032 -0.00899 0.00100
O8 -0.00321 -0.00141 -0.00080
O9 -0.00267 0.00101 -0.00542
O10 0.00023 -0.00324 0.00247
O11 0.00171 -0.00608 0.00182
O12 0.00001 -0.00230 -0.00062
O13 -0.00075 -0.00215 0.00138
O14 -0.02730 0.11619 0.06524
O15 0.00125 0.07460 -0.00968
O16 0.00022 -0.00296 -0.00162
O17 0.00116 -0.00015 0.00001
O18 -0.00994 -0.01306 -0.00856
O19 0.00611 -0.00319 0.00200
O20 -0.00158 -0.00050 -0.00026
O21 0.00076 -0.00401 0.00142
O22 0.00655 -0.01073 -0.01362
O23 0.02004 0.30682 -0.29548
O24 -0.00085 -0.00111 -0.00181
O25 -0.00262 0.00087 -0.00124
O26 0.00719 -0.00279 0.00064
O27 0.00352 -0.00635 0.00358
O28 0.00071 0.00294 0.00029
O29 0.00320 0.00660 -0.00139
O30 0.00281 0.00066 0.00152
O31 0.27894 0.61859 -0.01311
O32 -0.00279 0.00072 -0.00068
O33 -0.00372 0.00396 -0.00149
O34 -0.00136 0.00676 0.00941
O35 0.00576 -0.00739 -0.00136
O36 -0.00009 0.00194 -0.00107

P7 moved by -0.00078 -0.01498 0.00001
K1 0.00011 -0.00482 0.00064
K2 -0.00249 -0.01460 -0.00368
K3 0.00422 -0.00362 0.00557
K4 0.00162 0.00672 -0.00840
Tl1 0.00087 -0.00387 -0.00125
Tl2 0.00045 -0.00373 -0.00111
Tl3 -0.00133 0.00256 -0.00319
Tl4 -0.01520 0.01665 -0.00857
Rb1 0.00037 -0.00080 0.00187
Rb2 0.00140 0.00257 -0.00147
Rb3 -0.00829 -0.01004 0.00388
Rb4 -0.00362 0.00283 0.01185
P1 0.00256 0.00804 -0.00954
P2 -0.00336 -0.01714 0.00331
P3 0.02145 -0.01705 0.00280
P4 0.00140 -0.00095 0.00340
P5 -0.00123 -0.00563 0.00044
P6 0.00533 -0.08863 -0.05622
P7 0.22960 1.14473 -0.24743
P8 0.00181 -0.00335 0.00033
P9 -0.00238 0.00151 0.00222
P10 0.02460 -0.00015 0.02352
P11 0.00926 -0.01674 0.00139
P12 0.00114 0.00407 -0.00176
O1 -0.00021 -0.00304 0.00287
O2 -0.00288 0.01066 0.00549
O3 -0.01036 0.01475 -0.00220
O4 0.00053 0.00049 0.00145
O5 0.00088 0.00379 0.00125
O6 0.00418 0.00712 -0.00153
O7 -0.00052 0.00835 -0.00049
O8 -0.00233 0.00128 -0.00100
O9 0.00111 -0.00129 0.00896
O10 0.00084 0.00392 -0.00089
O11 -0.00319 0.00772 -0.00546
O12 -0.00009 0.00059 -0.00380
O13 -0.00245 0.00077 -0.00058
O14 0.02846 -0.11721 -0.06778
O15 0.00532 -0.07396 0.01111
O16 -0.00001 0.00251 0.00043
O17 -0.00009 0.00066 -0.00015
O18 0.01074 0.01386 0.00967
O19 -0.00859 -0.00150 -0.00272
O20 -0.00048 0.00110 -0.00084
O21 0.00056 0.00416 -0.00059
O22 -0.00602 0.01040 0.01376
O23 -0.02160 -0.31457 0.31287
O24 -0.00026 0.00088 -0.00003
O25 0.00031 0.00053 -0.00084
O26 -0.00917 -0.00335 -0.00210
O27 -0.00401 0.00691 -0.00490
O28 0.00106 -0.00091 -0.00104
O29 -0.00189 -0.00323 0.00114
O30 0.00132 -0.00070 -0.00156
O31 -0.24717 -0.57249 0.01334
O32 -0.00128 -0.00165 0.00037
O33 0.00497 -0.00493 0.00219
O34 0.00076 -0.00452 -0.00547
O35 -0.00648 0.00734 0.00116
O36 -0.00023 -0.00300 -0.00068

P7 moved by 0.00143 0.00108 0.01489
K1 0.00083 0.00246 0.00091
K2 0.00094 0.00448 -0.00138
K3 0.00617 -0.00830 0.00799
K4 -0.00717 0.01065 0.01601
Tl1 -0.00001 0.00071 0.00040
Tl2 -0.00117 0.00107 0.00499
Tl3 0.00069 -0.00084 0.01143
Tl4 0.01524 0.00121 -0.00974
Rb1 0.00069 -0.00125 0.00365
Rb2 -0.00009 0.00201 0.00308
Rb3 -0.00460 -0.00621 -0.00756
Rb4 -0.00542 -0.00942 0.00504
P1 0.00511 0.00640 0.00724
P2 -0.00197 0.00215 -0.00282
P3 -0.01292 0.00209 -0.01769
P4 0.00330 0.00231 0.00871
P5 -0.00021 0.00059 0.00600
P6 0.00215 0.11215 0.03170
P7 -0.08278 0.15769 -0.96824
P8 0.00412 -0.00154 0.01138
P9 -0.00275 -0.00456 0.01361
P10 0.04778 -0.03634 0.03043
P11 0.00133 -0.00091 -0.01853
P12 0.00088 0.00253 0.01146
O1 -0.00419 -0.00049 -0.00483
O2 0.00130 -0.00145 0.00372
O3 0.01510 -0.02431 0.02343
O4 0.00113 -0.00243 -0.00506
O5 0.00055 -0.00036 -0.00182
O6 0.00264 -0.00111 0.00229
O7 -0.00009 0.00075 0.00503
O8 -0.00365 -0.00122 -0.00337
O9 -0.00277 -0.00134 -0.00050
O10 -0.00018 0.00063 0.00123
O11 0.00052 -0.00074 0.00552
O12 0.00082 -0.00089 -0.00612
O13 -0.00344 -0.00012 -0.00297
O14 -0.05937 0.06111 0.18511
O15 0.07921 -0.00815 0.09425
O16 0.00005 -0.00164 -0.00406
O17 0.00088 0.00311 -0.00419
O18 -0.01398 -0.02219 -0.00318
O19 0.00233 -0.00161 0.00838
O20 -0.00220 -0.00064 -0.00479
O21 0.00079 0.00231 -0.00169
O22 0.00598 -0.01578 -0.01832
O23 -0.00866 -0.29104 0.52111
O24 0.00032 -0.00073 -0.00603
O25 -0.00284 0.00334 -0.00709
O26 -0.00172 0.01268 0.00658
O27 0.00036 -0.00074 0.00357
O28 0.00168 -0.00139 -0.00616
O29 -0.00265 -0.00129 -0.00857
O30 -0.00746 0.00189 0.00237
O31 0.03339 0.04923 0.09566
O32 -0.00213 -0.00058 -0.00547
O33 0.00535 0.00329 -0.00630
O34 -0.00936 0.00800 -0.00703
O35 0.00029 -0.00443 0.00831
O36 0.00189 -0.00076 -0.00709

P7 moved by -0.00143 -0.00108 -0.01489
K1 0.00005 -0.00158 -0.00052
K2 -0.00090 -0.00441 0.00148
K3 -0.00495 0.00774 -0.00924
K4 0.00762 -0.00949 -0.01586
Tl1 0.00086 -0.00040 -0.00038
Tl2 0.00049 -0.00243 -0.00468
Tl3 -0.00082 -0.00075 -0.01079
Tl4 -0.01586 -0.00090 0.00893
Rb1 -0.00014 0.00041 -0.00253
Rb2 0.00056 -0.00170 -0.00282
Rb3 0.00436 0.00611 0.00776
Rb4 0.00567 0.01017 -0.00618
P1 -0.00331 -0.00651 -0.00835
P2 -0.00070 -0.00383 0.00326
P3 0.01360 -0.00006 0.01578
P4 0.00112 -0.00103 -0.00555
P5 -0.00275 -0.00022 -0.00580
P6 -0.00432 -0.11416 -0.03344
P7 0.08509 -0.10976 0.94652
P8 0.00055 0.00100 -0.00916
P9 0.00040 0.00388 -0.01116
P10 -0.05245 0.03842 -0.03102
P11 -0.00104 0.00478 0.01873
P12 0.00293 -0.00119 -0.01139
O1 0.00099 -0.00088 0.00470
O2 -0.00166 0.00124 -0.00105
O3 -0.00972 0.02245 -0.02047
O4 0.00080 0.00501 0.00467
O5 0.00061 0.00292 0.00289
O6 0.00189 0.00150 -0.00126
O7 -0.00079 -0.00143 -0.00451
O8 -0.00190 0.00107 0.00158
O9 0.00118 0.00099 0.00404
O10 0.00125 0.00004 0.00030
O11 -0.00197 0.00234 -0.00914
O12 -0.00091 -0.00085 0.00169
O13 0.00026 -0.00130 0.00381
O14 0.06546 -0.07024 -0.19577
O15 -0.07813 0.00916 -0.09348
O16 0.00016 0.00120 0.00291
O17 0.00020 -0.00256 0.00407
O18 0.01490 0.02314 0.00410
O19 -0.00475 -0.00303 -0.00913
O20 0.00015 0.00127 0.00370
O21 0.00052 -0.00222 0.00260
O22 -0.00545 0.01557 0.01833
O23 0.00526 0.25971 -0.48936
O24 -0.00143 0.00051 0.00419
O25 0.00052 -0.00191 0.00499
O26 -0.00040 -0.01884 -0.00818
O27 -0.00090 0.00129 -0.00490
O28 0.00009 0.00347 0.00543
O29 0.00389 0.00461 0.00824
O30 0.01153 -0.00199 -0.00250
O31 -0.03724 -0.05994 -0.09611
O32 -0.00192 -0.00034 0.00514
O33 -0.00411 -0.00417 0.00699
O34 0.00893 -0.00596 0.01101
O35 -0.00112 0.00437 -0.00842
O36 -0.00221 -0.00029 0.00533

P8 moved by 0.01500 0.00001 -0.00002
K1 -0.00430 0.00038 0.00355
K2 -0.00018 0.00012 0.00007
K3 0.00421 0.00245 -0.01362
K4 -0.00122 -0.00096 0.00036
Tl1 0.00275 0.00208 0.00052
Tl2 0.03550 -0.00203 0.00163
Tl3 0.00063 0.02344 0.01018
Tl4 0.00091 -0.00068 0.00071
Rb1 -0.00035 0.00242 -0.00040
Rb2 0.00215 -0.00354 -0.00360
Rb3 -0.00066 0.00053 0.00236
Rb4 0.00132 0.00102 0.00075
P1 0.00821 0.00161 -0.00393
P2 0.00031 -0.00059 -0.00055
P3 0.00257 0.00101 -0.00164
P4 0.00861 -0.00516 -0.00095
P5 -0.02901 -0.00212 0.01150
P6 -0.00520 -0.00108 0.00589
P7 0.00133 0.00156 0.00050
P8 -1.23043 -0.04920 0.21916
P9 0.07021 -0.03340 0.04280
P10 -0.00465 0.00168 0.00336
P11 -0.00026 0.00289 0.00159
P12 0.00622 -0.01559 -0.00483
O1 -0.00540 0.00221 -0.00102
O2 -0.00104 -0.00005 0.00199
O3 0.00241 -0.00035 -0.00006
O4 -0.00135 0.00116 0.00251
O5 0.00066 -0.00375 -0.00363
O6 0.00132 0.00003 0.00048
O7 -0.00048 -0.00095 0.00000
O8 -0.00543 -0.00010 0.00010
O9 -0.00245 -0.00174 0.00371
O10 -0.00176 -0.00007 0.00086
O11 -0.00164 0.00131 -0.00126
O12 -0.00060 0.00325 -0.00223
O13 0.01162 0.00168 0.00275
O14 -0.00035 0.00050 -0.00002
O15 0.00223 0.00054 -0.00102
O16 0.09009 0.04688 0.00105
O17 -0.01783 -0.00257 -0.00426
O18 0.00332 0.00146 -0.00014
O19 -0.00227 -0.00257 -0.00004
O20 0.71529 0.09170 -0.03344
O21 0.00865 0.00101 -0.00405
O22 -0.00087 0.00050 -0.00445
O23 0.00046 -0.00073 -0.00162
O24 0.26114 -0.04411 -0.27139
O25 0.09348 -0.03645 0.04505
O26 -0.00051 -0.00493 -0.00259
O27 -0.00023 0.00010 -0.00061
O28 -0.00767 0.01314 0.00362
O29 -0.00192 -0.00172 0.00242
O30 0.00361 0.00040 -0.00093
O31 -0.00113 -0.00326 -0.00042
O32 -0.00068 0.00452 0.00222
O33 -0.00667 0.00570 -0.00759
O34 0.00304 -0.00132 -0.00263
O35 -0.00034 -0.00018 -0.00091
O36 -0.00530 0.00195 0.00218

P8 moved by -0.01500 -0.00001 0.00002
K1 0.00516 0.00048 -0.00314
K2 0.00021 -0.00009 0.00005
K3 -0.00298 -0.00291 0.01226
K4 0.00181 0.00199 -0.00042
Tl1 -0.00188 -0.00183 -0.00051
Tl2 -0.03651 0.00065 -0.00131
Tl3 -0.00085 -0.02511 -0.00957
Tl4 -0.00150 0.00107 -0.00137
Rb1 0.00094 -0.00329 0.00152
Rb2 -0.00166 0.00390 0.00389
Rb3 0.00041 -0.00068 -0.00214
Rb4 -0.00120 -0.00041 -0.00178
P1 -0.00648 -0.00184 0.00282
P2 -0.00300 -0.00110 0.00101
P3 -0.00195 0.00097 -0.00035
P4 -0.00422 0.00625 0.00416
P5 0.02563 0.00257 -0.01122
P6 0.00248 -0.00007 -0.00726
P7 0.00121 0.00048 -0.00298
P8 1.16462 0.02921 -0.22764
P9 -0.07229 0.03349 -0.04107
P10 0.00060 0.00007 -0.00464
P11 0.00052 0.00102 -0.00134
P12 -0.00231 0.01709 0.00493
O1 0.00220 -0.00359 0.00090
O2 0.00068 -0.00015 0.00070
O3 0.00305 -0.00158 0.00309
O4 0.00331 0.00153 -0.00290
O5 0.00050 0.00617 0.00460
O6 0.00323 0.00037 0.00055
O7 -0.00041 0.00027 0.00053
O8 -0.00011 0.00001 -0.00188
O9 0.00091 0.00144 -0.00019
O10 0.00282 0.00075 0.00066
O11 0.00021 0.00031 -0.00234
O12 0.00054 -0.00493 -0.00222
O13 -0.01472 -0.00300 -0.00190
O14 -0.00149 0.00132 0.00315
O15 0.00197 0.00025 0.00164
O16 -0.08860 -0.04640 -0.00177
O17 0.01883 0.00291 0.00428
O18 -0.00236 -0.00062 0.00111
O19 -0.00016 -0.00206 -0.00068
O20 -0.64451 -0.07764 0.02996
O21 -0.00723 -0.00089 0.00483
O22 0.00143 -0.00057 0.00471
O23 -0.00188 -0.00041 -0.00083
O24 -0.26522 0.04656 0.28524
O25 -0.09580 0.03973 -0.04937
O26 -0.00159 -0.00134 0.00109
O27 -0.00030 0.00046 -0.00073
O28 0.00934 -0.01117 -0.00433
O29 0.00324 0.00509 -0.00274
O30 0.00065 -0.00055 0.00103
O31 -0.00026 -0.00280 0.00080
O32 -0.00344 -0.00544 -0.00254
O33 0.00766 -0.00654 0.00811
O34 -0.00371 0.00347 0.00675
O35 -0.00050 0.00012 0.00074
O36 0.00500 -0.00302 -0.00396

P8 moved by 0.00078 0.01498 -0.00001
K1 -0.00022 -0.00286 -0.00457
K2 -0.00103 0.00199 0.00342
K3 0.00279 -0.00566 -0.00625
K4 0.00129 0.00844 -0.00151
Tl1 0.00568 -0.00060 0.00508
Tl2 0.00375 -0.01089 -0.00003
Tl3 0.00946 0.01427 0.00751
Tl4 -0.00130 0.00301 -0.00230
Rb1 0.00371 0.00979 -0.00545
Rb2 -0.00115 0.00170 0.00435
Rb3 0.00118 -0.00458 -0.00060
Rb4 -0.00027 0.00277 -0.00115
P1 -0.00533 0.01812 0.00024
P2 -0.00164 -0.00305 0.00096
P3 0.00053 -0.00384 0.00249
P4 -0.01525 0.02376 -0.00989
P5 -0.06315 0.09156 0.11108
P6 -0.00098 -0.00154 0.00491
P7 0.00095 0.00415 -0.00262
P8 -0.09344 -0.62230 -0.04050
P9 -0.08845 0.01251 -0.02765
P10 -0.00151 0.00491 -0.00068
P11 0.00095 0.00415 0.00307
P12 -0.00440 0.02236 0.00070
O1 0.00423 -0.00843 0.00413
O2 -0.00015 0.00186 0.00095
O3 0.00126 0.00104 -0.00147
O4 0.00341 -0.01271 -0.00386
O5 -0.00123 -0.02754 -0.01491
O6 0.00258 0.00086 0.00021
O7 -0.00139 -0.00103 -0.00121
O8 0.00276 -0.00070 0.00183
O9 0.00052 -0.00766 0.00263
O10 -0.00026 0.00291 0.00057
O11 -0.00008 0.00459 -0.00470
O12 0.00780 -0.00746 0.00349
O13 0.03068 -0.01737 0.00397
O14 -0.00098 0.00004 0.00108
O15 0.00289 -0.00091 0.00120
O16 0.06021 0.22020 0.03430
O17 0.02042 0.01949 0.00187
O18 -0.00002 0.00102 -0.00160
O19 -0.00073 -0.00024 -0.00101
O20 0.12956 0.10369 -0.00229
O21 0.01185 0.00576 -0.03538
O22 -0.00015 0.00132 -0.00289
O23 -0.00104 -0.00165 0.00084
O24 -0.02954 0.09292 0.05187
O25 -0.01951 0.12513 -0.08272
O26 -0.00109 -0.00588 -0.00231
O27 -0.00082 0.00030 -0.00159
O28 0.01336 -0.01297 -0.00596
O29 -0.00090 -0.00633 0.00175
O30 0.00170 -0.00144 0.00046
O31 -0.00038 -0.00510 0.00049
O32 -0.00005 -0.01087 -0.00092
O33 0.01318 -0.01086 0.01420
O34 0.00050 -0.00208 0.00152
O35 -0.00094 -0.00223 -0.00190
O36 0.00019 -0.00581 -0.00322

P8 moved by -0.00078 -0.01498 0.00001
K1 0.00112 0.00380 0.00494
K2 0.00108 -0.00196 -0.00331
K3 -0.00160 0.00512 0.00503
K4 -0.00071 -0.00740 0.00142
Tl1 -0.00480 0.00093 -0.00505
Tl2 -0.00439 0.00956 0.00028
Tl3 -0.00949 -0.01574 -0.00676
Tl4 0.00071 -0.00263 0.00166
Rb1 -0.00317 -0.01068 0.00658
Rb2 0.00162 -0.00141 -0.00409
Rb3 -0.00145 0.00443 0.00084
Rb4 0.00040 -0.00213 0.00014
P1 0.00709 -0.01829 -0.00142
P2 -0.00105 0.00137 -0.00058
P3 0.00012 0.00580 -0.00448
P4 0.01983 -0.02260 0.01310
P5 0.05990 -0.09263 -0.11176
P6 -0.00172 0.00035 -0.00627
P7 0.00160 -0.00212 0.00016
P8 0.10889 0.65279 0.06688
P9 0.08631 -0.01325 0.02977
P10 -0.00256 -0.00314 -0.00051
P11 -0.00072 -0.00021 -0.00280
P12 0.00805 -0.02107 -0.00070
O1 -0.00740 0.00707 -0.00422
O2 -0.00021 -0.00205 0.00176
O3 0.00419 -0.00296 0.00448
O4 -0.00149 0.01535 0.00350
O5 0.00247 0.02977 0.01578
O6 0.00196 -0.00048 0.00084
O7 0.00051 0.00034 0.00174
O8 -0.00837 0.00052 -0.00363
O9 -0.00208 0.00733 0.00093
O10 0.00133 -0.00228 0.00100
O11 -0.00137 -0.00297 0.00109
O12 -0.00800 0.00578 -0.00796
O13 -0.03397 0.01607 -0.00312
O14 -0.00086 0.00180 0.00204
O15 0.00129 0.00171 -0.00061
O16 -0.06669 -0.24872 -0.04667
O17 -0.01939 -0.01905 -0.00200
O18 0.00097 -0.00015 0.00255
O19 -0.00171 -0.00438 0.00028
O20 -0.13358 -0.10610 0.00104
O21 -0.01056 -0.00557 0.03641
O22 0.00067 -0.00132 0.00315
O23 -0.00038 0.00053 -0.00330
O24 0.03074 -0.09520 -0.05802
O25 0.01314 -0.12012 0.07345
O26 -0.00101 -0.00043 0.00079
O27 0.00031 0.00025 0.00028
O28 -0.01164 0.01516 0.00530
O29 0.00218 0.00967 -0.00201
O30 0.00257 0.00128 -0.00038
O31 -0.00102 -0.00096 -0.00012
O32 -0.00393 0.00990 0.00062
O33 -0.01217 0.01018 -0.01375
O34 -0.00113 0.00420 0.00252
O35 0.00011 0.00215 0.00173
O36 -0.00051 0.00477 0.00147

P8 moved by 0.00143 0.00108 0.01489
K1 0.00512 -0.00857 0.01419
K2 -0.00054 0.00083 0.00378
K3 -0.00762 -0.00265 0.00345
K4 -0.00046 -0.00250 0.00155
Tl1 0.00338 0.00378 0.00227
Tl2 -0.01277 -0.00649 -0.01067
Tl3 0.00592 0.01210 -0.00520
Tl4 0.00091 -0.00115 0.00435
Rb1 0.00051 -0.00148 -0.00447
Rb2 -0.00455 0.00863 0.00793
Rb3 0.00076 0.00044 0.00839
Rb4 0.00028 -0.00010 -0.00019
P1 0.00295 0.00011 -0.00457
P2 -0.00254 -0.00130 0.01162
P3 0.00124 0.00162 0.01137
P4 -0.00278 0.00346 -0.01831
P5 -0.02294 0.06138 0.03488
P6 0.00534 0.00419 0.01089
P7 0.00143 0.00209 0.00901
P8 0.12755 -0.12216 -0.97231
P9 0.10414 -0.03400 0.02680
P10 -0.00158 0.00067 0.00358
P11 0.00184 -0.00043 0.00853
P12 0.00100 -0.01073 -0.01484
O1 -0.00189 0.00081 0.00242
O2 0.00103 -0.00226 -0.00461
O3 -0.00064 0.00034 -0.00441
O4 0.00094 0.00145 0.00473
O5 -0.00154 -0.00818 -0.00201
O6 0.00210 0.00107 -0.00314
O7 -0.00064 -0.00002 -0.00441
O8 -0.00149 0.00299 0.00514
O9 -0.00124 -0.00232 0.00268
O10 0.00479 0.00372 -0.00488
O11 -0.00042 0.00230 -0.00832
O12 -0.00091 0.00331 0.00673
O13 0.01473 -0.00859 0.00918
O14 -0.00133 -0.00420 -0.00441
O15 0.00066 0.00098 -0.00316
O16 0.02217 0.08315 0.09629
O17 -0.02738 -0.00770 0.00151
O18 -0.00389 -0.00272 -0.00670
O19 -0.00197 -0.00306 -0.00502
O20 0.04582 0.01316 0.09362
O21 0.00507 -0.01091 -0.00946
O22 0.00025 -0.00211 -0.00368
O23 0.00020 0.00129 -0.00692
O24 -0.26152 0.07721 0.53843
O25 0.03725 -0.07739 0.17624
O26 -0.00095 -0.00322 -0.00385
O27 -0.00291 0.00232 -0.00620
O28 -0.01654 0.01953 0.01995
O29 0.00001 0.00173 0.00390
O30 0.00244 -0.00093 -0.00267
O31 -0.00162 -0.00322 -0.00258
O32 -0.00116 0.00239 0.00672
O33 -0.01262 0.00979 -0.01495
O34 0.00054 -0.00022 0.00031
O35 -0.00039 0.00136 -0.00480
O36 -0.00349 0.00042 0.00632

P8 moved by -0.00143 -0.00108 -0.01489
K1 -0.00418 0.00932 -0.01364
K2 0.00059 -0.00081 -0.00366
K3 0.00898 0.00220 -0.00480
K4 0.00105 0.00355 -0.00160
Tl1 -0.00253 -0.00350 -0.00219
Tl2 0.01234 0.00516 0.01092
Tl3 -0.00612 -0.01368 0.00577
Tl4 -0.00150 0.00155 -0.00501
Rb1 0.00005 0.00065 0.00557
Rb2 0.00498 -0.00828 -0.00768
Rb3 -0.00105 -0.00059 -0.00820
Rb4 -0.00015 0.00074 -0.00086
P1 -0.00120 -0.00025 0.00350
P2 -0.00016 -0.00040 -0.01126
P3 -0.00058 0.00032 -0.01337
P4 0.00719 -0.00211 0.02147
P5 0.02004 -0.06183 -0.03399
P6 -0.00790 -0.00532 -0.01228
P7 0.00111 -0.00002 -0.01150
P8 -0.07923 0.10842 0.94910
P9 -0.10707 0.03406 -0.02459
P10 -0.00249 0.00109 -0.00487
P11 -0.00163 0.00432 -0.00826
P12 0.00288 0.01212 0.01493
O1 -0.00131 -0.00219 -0.00256
O2 -0.00138 0.00209 0.00733
O3 0.00606 -0.00226 0.00744
O4 0.00099 0.00113 -0.00513
O5 0.00271 0.01061 0.00284
O6 0.00243 -0.00067 0.00421
O7 -0.00022 -0.00063 0.00492
O8 -0.00405 -0.00317 -0.00695
O9 -0.00031 0.00200 0.00083
O10 -0.00369 -0.00305 0.00647
O11 -0.00103 -0.00067 0.00471
O12 0.00080 -0.00505 -0.01112
O13 -0.01782 0.00713 -0.00846
O14 -0.00053 0.00601 0.00753
O15 0.00354 -0.00021 0.00379
O16 -0.02303 -0.08733 -0.09746
O17 0.02853 0.00819 -0.00169
O18 0.00475 0.00352 0.00761
O19 -0.00046 -0.00156 0.00430
O20 -0.05360 -0.01340 -0.09503
O21 -0.00377 0.01132 0.01021
O22 0.00022 0.00207 0.00399
O23 -0.00163 -0.00245 0.00449
O24 0.23093 -0.07045 -0.50250
O25 -0.04677 0.08965 -0.18997
O26 -0.00114 -0.00305 0.00236
O27 0.00240 -0.00176 0.00489
O28 0.01833 -0.01754 -0.02073
O29 0.00128 0.00160 -0.00420
O30 0.00183 0.00078 0.00277
O31 0.00022 -0.00285 0.00297
O32 -0.00291 -0.00332 -0.00705
O33 0.01370 -0.01064 0.01537
O34 -0.00120 0.00236 0.00381
O35 -0.00043 -0.00142 0.00462
O36 0.00316 -0.00148 -0.00808

P9 moved by 0.01500 0.00001 -0.00002
K1 0.00185 -0.00098 0.00248
K2 0.00099 -0.00044 -0.00028
K3 0.02544 0.00109 0.00127
K4 0.00079 0.00711 -0.00260
Tl1 -0.00040 0.00987 0.00277
Tl2 0.00103 0.00474 -0.01461
Tl3 0.00696 0.00456 0.00207
Tl4 -0.00062 0.00024 0.00078
Rb1 -0.00123 -0.00219 0.00097
Rb2 -0.00196 0.00204 0.00020
Rb3 -0.00335 -0.00200 -0.00504
Rb4 0.00065 0.00011 -0.00112
P1 0.00994 -0.00669 -0.00014
P2 -0.00203 -0.00039 0.00025
P3 0.00141 -0.00052 0.00334
P4 0.01028 -0.00550 0.00322
P5 0.00928 -0.02141 -0.01190
P6 0.00166 -0.00101 -0.00076
P7 0.00117 0.00225 -0.00296
P8 0.07437 -0.09160 0.10756
P9 -0.75524 -0.21841 0.01421
P10 -0.00272 0.00153 -0.00028
P11 -0.00120 0.00095 0.00229
P12 -0.02345 -0.05168 -0.00770
O1 -0.00556 0.00987 -0.00425
O2 0.00024 -0.00027 0.00030
O3 0.00107 -0.00017 0.00053
O4 -0.00136 0.00483 0.00196
O5 0.00297 0.00827 0.00293
O6 0.00222 -0.00008 0.00087
O7 0.00036 0.00043 -0.00027
O8 -0.00617 -0.00034 -0.00037
O9 -0.00362 0.00012 0.00050
O10 0.00266 0.00009 0.00105
O11 -0.00236 0.00081 -0.00498
O12 -0.00297 0.00119 -0.00241
O13 -0.00918 0.00416 -0.00166
O14 -0.00155 0.00119 0.00251
O15 0.00267 -0.00002 0.00057
O16 -0.00449 0.03798 0.00241
O17 0.25697 0.26509 0.00378
O18 -0.00115 -0.00012 -0.00008
O19 -0.00090 -0.00193 -0.00171
O20 -0.03464 0.00659 -0.01427
O21 -0.00246 0.00800 0.00528
O22 -0.00157 0.00128 0.00102
O23 -0.00150 -0.00155 0.00054
O24 0.00431 0.01069 -0.03676
O25 0.25586 -0.01406 0.03629
O26 -0.00068 -0.00343 -0.00161
O27 0.00000 0.00021 -0.00102
O28 0.09689 -0.01632 -0.05244
O29 -0.00562 0.00411 0.00031
O30 0.00254 -0.00023 0.00014
O31 -0.00071 -0.00372 0.00067
O32 0.01741 0.00487 -0.00307
O33 0.08935 0.02973 -0.03840
O34 0.00003 0.00073 0.00155
O35 0.00089 -0.00065 -0.00198
O36 -0.00353 0.01097 0.00807

P9 moved by -0.01500 -0.00001 0.00002
K1 -0.00095 0.00186 -0.00208
K2 -0.00094 0.00047 0.00039
K3 -0.02445 -0.00167 -0.00267
K4 -0.00022 -0.00598 0.00251
Tl1 0.00128 -0.00946 -0.00269
Tl2 -0.00164 -0.00611 0.01484
Tl3 -0.00708 -0.00611 -0.00138
Tl4 0.00007 0.00015 -0.00142
Rb1 0.00178 0.00133 0.00015
Rb2 0.00242 -0.00172 0.00003
Rb3 0.00303 0.00182 0.00524
Rb4 -0.00052 0.00052 0.00008
P1 -0.00798 0.00667 -0.00097
P2 -0.00068 -0.00130 0.00016
P3 -0.00075 0.00247 -0.00535
P4 -0.00579 0.00672 0.00000
P5 -0.01220 0.02158 0.01210
P6 -0.00432 -0.00016 -0.00062
P7 0.00137 -0.00016 0.00041
P8 -0.06839 0.09053 -0.10457
P9 0.72876 0.24427 -0.02991
P10 -0.00135 0.00025 -0.00097
P11 0.00143 0.00296 -0.00200
P12 0.02698 0.05260 0.00769
O1 0.00227 -0.01112 0.00408
O2 -0.00059 0.00008 0.00241
O3 0.00438 -0.00175 0.00249
O4 0.00326 -0.00224 -0.00236
O5 -0.00178 -0.00563 -0.00185
O6 0.00233 0.00047 0.00017
O7 -0.00123 -0.00111 0.00078
O8 0.00058 0.00019 -0.00141
O9 0.00200 -0.00050 0.00305
O10 -0.00157 0.00058 0.00049
O11 0.00089 0.00084 0.00138
O12 0.00286 -0.00292 -0.00204
O13 0.00595 -0.00553 0.00245
O14 -0.00030 0.00064 0.00064
O15 0.00154 0.00079 0.00006
O16 0.00463 -0.03823 -0.00357
O17 -0.26059 -0.28206 -0.00372
O18 0.00208 0.00097 0.00102
O19 -0.00155 -0.00270 0.00098
O20 0.03297 -0.00607 0.01333
O21 0.00380 -0.00778 -0.00439
O22 0.00207 -0.00130 -0.00073
O23 0.00008 0.00038 -0.00292
O24 -0.00545 -0.01084 0.03472
O25 -0.22963 0.00907 -0.02811
O26 -0.00141 -0.00286 0.00009
O27 -0.00053 0.00034 -0.00032
O28 -0.09487 0.01969 0.05392
O29 0.00688 -0.00092 -0.00061
O30 0.00173 0.00007 -0.00004
O31 -0.00070 -0.00236 -0.00028
O32 -0.02129 -0.00583 0.00270
O33 -0.08942 -0.03405 0.04397
O34 -0.00068 0.00141 0.00254
O35 -0.00170 0.00057 0.00178
O36 0.00316 -0.01178 -0.00965

P9 moved by 0.00078 0.01498 -0.00001
K1 0.00072 0.00096 -0.00147
K2 0.00021 0.00280 0.00087
K3 0.00501 -0.01021 0.00394
K4 0.00698 0.01018 -0.00400
Tl1 0.00275 0.02208 0.00599
Tl2 0.00468 -0.00111 -0.02272
Tl3 -0.00207 -0.00624 0.00280
Tl4 -0.00534 0.00632 -0.01018
Rb1 0.00069 0.00524 0.00036
Rb2 0.00103 -0.00329 0.00270
Rb3 -0.00171 -0.00577 0.00719
Rb4 -0.00063 0.00287 -0.00008
P1 -0.02046 0.02052 -0.00594
P2 -0.00144 0.00095 -0.00464
P3 -0.00069 -0.00884 0.00664
P4 0.00425 0.01755 -0.00060
P5 -0.00764 0.01676 0.00201
P6 -0.00037 -0.00588 -0.00134
P7 0.00202 -0.00078 -0.00552
P8 -0.02736 0.00992 -0.02539
P9 -0.25121 -1.11375 0.25283
P10 -0.00010 0.00557 -0.00024
P11 -0.00139 0.00726 0.00130
P12 -0.00300 0.09740 0.05190
O1 0.01215 -0.01838 0.00533
O2 0.00021 0.00147 0.00094
O3 0.00119 0.00190 -0.00082
O4 0.00371 -0.01024 -0.00487
O5 0.00073 -0.00618 0.00085
O6 0.00220 -0.00118 0.00211
O7 -0.00061 -0.00226 -0.00005
O8 -0.00466 -0.00615 0.00111
O9 -0.00060 -0.00977 0.00587
O10 0.00159 -0.00229 0.00409
O11 -0.00166 0.00279 -0.00888
O12 -0.00075 -0.00508 -0.00145
O13 0.00119 -0.00701 0.00392
O14 -0.00138 0.00474 0.00443
O15 0.00179 -0.00009 0.00143
O16 0.00745 -0.00239 -0.00041
O17 0.27325 0.52119 -0.00680
O18 0.00005 0.00215 0.00047
O19 0.00081 0.00333 -0.00078
O20 0.00169 0.00125 0.00270
O21 0.00360 -0.00527 -0.00118
O22 -0.00120 0.00499 0.00149
O23 -0.00332 0.00143 0.00094
O24 -0.00073 0.00389 0.00741
O25 -0.01373 0.07552 -0.01471
O26 -0.00085 -0.00695 -0.00248
O27 0.00111 -0.00189 0.00117
O28 -0.02914 0.12296 0.07151
O29 0.00670 -0.00242 0.00089
O30 0.00026 -0.00147 0.00162
O31 0.00133 -0.00338 0.00142
O32 -0.01389 -0.01589 -0.00876
O33 0.04079 0.30776 -0.31223
O34 -0.00109 -0.00019 0.00162
O35 0.00046 -0.00530 -0.00143
O36 0.00641 -0.01212 -0.01285

P9 moved by -0.00078 -0.01498 0.00001
K1 0.00016 -0.00007 0.00184
K2 -0.00017 -0.00276 -0.00077
K3 -0.00380 0.00972 -0.00516
K4 -0.00626 -0.00904 0.00386
Tl1 -0.00194 -0.02174 -0.00597
Tl2 -0.00539 -0.00015 0.02294
Tl3 0.00197 0.00461 -0.00214
Tl4 0.00474 -0.00598 0.00948
Rb1 -0.00012 -0.00608 0.00078
Rb2 -0.00056 0.00359 -0.00247
Rb3 0.00147 0.00563 -0.00703
Rb4 0.00076 -0.00223 -0.00096
P1 0.02196 -0.02063 0.00482
P2 -0.00126 -0.00261 0.00501
P3 0.00133 0.01082 -0.00863
P4 0.00016 -0.01624 0.00382
P5 0.00478 -0.01645 -0.00177
P6 -0.00230 0.00470 -0.00004
P7 0.00053 0.00278 0.00303
P8 0.03221 -0.00985 0.02776
P9 0.28709 1.14679 -0.23766
P10 -0.00395 -0.00381 -0.00101
P11 0.00162 -0.00330 -0.00109
P12 0.00629 -0.09569 -0.05050
O1 -0.01522 0.01702 -0.00555
O2 -0.00056 -0.00167 0.00177
O3 0.00425 -0.00382 0.00384
O4 -0.00174 0.01280 0.00445
O5 0.00042 0.00874 0.00022
O6 0.00234 0.00156 -0.00105
O7 -0.00028 0.00156 0.00059
O8 -0.00088 0.00597 -0.00292
O9 -0.00092 0.00944 -0.00233
O10 -0.00050 0.00294 -0.00252
O11 0.00022 -0.00120 0.00528
O12 0.00066 0.00334 -0.00300
O13 -0.00440 0.00559 -0.00311
O14 -0.00046 -0.00290 -0.00129
O15 0.00240 0.00088 -0.00082
O16 -0.00732 0.00182 -0.00082
O17 -0.30644 -0.56592 0.00725
O18 0.00088 -0.00130 0.00048
O19 -0.00325 -0.00795 0.00003
O20 -0.00356 -0.00074 -0.00369
O21 -0.00233 0.00537 0.00207
O22 0.00171 -0.00501 -0.00122
O23 0.00189 -0.00254 -0.00338
O24 -0.00040 -0.00421 -0.00912
O25 0.00947 -0.07373 0.01192
O26 -0.00124 0.00066 0.00099
O27 -0.00161 0.00243 -0.00246
O28 0.02762 -0.11749 -0.06598
O29 -0.00535 0.00581 -0.00120
O30 0.00400 0.00131 -0.00152
O31 -0.00271 -0.00267 -0.00103
O32 0.00994 0.01494 0.00821
O33 -0.03833 -0.30194 0.29284
O34 0.00043 0.00233 0.00247
O35 -0.00128 0.00521 0.00130
O36 -0.00669 0.01135 0.01118

P9 moved by 0.00143 0.00108 0.01489
K1 0.00093 -0.00033 0.00393
K2 -0.00005 -0.00025 -0.00050
K3 0.01114 0.00156 -0.00726
K4 -0.00458 -0.00603 -0.00730
Tl1 0.00105 0.00529 -0.00300
Tl2 -0.00590 -0.01257 0.00252
Tl3 -0.00102 0.00112 0.00449
Tl4 0.00794 -0.01181 0.01322
Rb1 0.00078 0.00135 0.00197
Rb2 0.00077 0.00045 0.00890
Rb3 -0.00713 0.00976 0.01404
Rb4 -0.00036 0.00134 0.00383
P1 -0.01181 0.00286 -0.01669
P2 -0.00108 0.00111 0.00876
P3 0.00536 0.00914 0.00680
P4 0.00164 0.00335 -0.00096
P5 0.00127 -0.00427 -0.01632
P6 -0.00244 0.00180 0.01252
P7 0.00135 0.00006 0.01076
P8 0.04871 -0.03874 0.03254
P9 -0.06930 0.11607 -0.93667
P10 -0.00378 -0.00056 0.01095
P11 0.00126 0.00117 0.00537
P12 0.01071 0.11546 0.01935
O1 0.01023 -0.02291 0.02263
O2 0.00008 -0.00415 -0.00349
O3 0.00031 -0.00082 -0.00372
O4 0.00219 0.00006 0.00271
O5 0.00144 0.00302 0.00490
O6 0.00167 -0.00039 -0.00203
O7 -0.00049 -0.00163 -0.00185
O8 -0.00276 -0.00035 0.00212
O9 0.00015 -0.00263 0.01028
O10 0.00180 0.00021 -0.00443
O11 -0.00232 -0.00194 -0.00344
O12 -0.00072 -0.00045 -0.00215
O13 -0.00149 -0.00117 0.00423
O14 -0.00041 -0.00260 -0.00488
O15 0.00024 0.00250 -0.00598
O16 -0.00160 0.01597 0.00651
O17 0.04220 0.05097 0.09765
O18 0.00046 0.00015 -0.00522
O19 -0.00489 -0.00638 -0.00643
O20 -0.00939 0.00189 -0.00199
O21 0.00133 -0.00219 0.00831
O22 0.00222 0.00061 -0.00688
O23 0.00296 0.00214 -0.00685
O24 -0.00697 0.00782 -0.00962
O25 0.07960 -0.01217 0.09017
O26 -0.00086 -0.00413 -0.00419
O27 -0.00177 0.00146 -0.00427
O28 -0.06276 0.07551 0.19746
O29 0.00356 0.00163 0.00808
O30 0.00388 0.00006 -0.00689
O31 -0.00356 -0.00148 -0.00328
O32 -0.01791 -0.02279 0.00112
O33 -0.02835 -0.25851 0.48297
O34 0.00192 -0.00021 -0.00494
O35 0.00039 0.00297 -0.00165
O36 0.00423 -0.01739 -0.01618

P9 moved by -0.00143 -0.00108 -0.01489
K1 -0.00004 0.00120 -0.00355
K2 0.00009 0.00027 0.00062
K3 -0.01002 -0.00203 0.00609
K4 0.00516 0.00704 0.00725
Tl1 -0.00020 -0.00502 0.00307
Tl2 0.00514 0.01111 -0.00223
Tl3 0.00090 -0.00268 -0.00387
Tl4 -0.00850 0.01222 -0.01377
Rb1 -0.00021 -0.00221 -0.00085
Rb2 -0.00029 -0.00011 -0.00863
Rb3 0.00700 -0.01002 -0.01402
Rb4 0.00049 -0.00071 -0.00487
P1 0.01351 -0.00310 0.01554
P2 -0.00162 -0.00284 -0.00835
P3 -0.00476 -0.00724 -0.00882
P4 0.00273 -0.00211 0.00412
P5 -0.00428 0.00465 0.01665
P6 -0.00021 -0.00291 -0.01390
P7 0.00120 0.00203 -0.01321
P8 -0.04349 0.03794 -0.03095
P9 0.06439 -0.16212 0.95879
P10 -0.00029 0.00233 -0.01220
P11 -0.00103 0.00270 -0.00507
P12 -0.00731 -0.11322 -0.01895
O1 -0.01335 0.02147 -0.02272
O2 -0.00043 0.00399 0.00620
O3 0.00515 -0.00110 0.00675
O4 -0.00024 0.00256 -0.00308
O5 -0.00028 -0.00043 -0.00383
O6 0.00288 0.00079 0.00308
O7 -0.00038 0.00099 0.00237
O8 -0.00278 0.00022 -0.00390
O9 -0.00169 0.00232 -0.00676
O10 -0.00073 0.00048 0.00597
O11 0.00091 0.00359 -0.00017
O12 0.00064 -0.00127 -0.00228
O13 -0.00168 -0.00025 -0.00340
O14 -0.00144 0.00439 0.00799
O15 0.00395 -0.00173 0.00659
O16 0.00184 -0.01656 -0.00762
O17 -0.03843 -0.04599 -0.09707
O18 0.00045 0.00068 0.00618
O19 0.00250 0.00176 0.00573
O20 0.00754 -0.00134 0.00111
O21 -0.00001 0.00231 -0.00749
O22 -0.00170 -0.00066 0.00716
O23 -0.00440 -0.00331 0.00438
O24 0.00568 -0.00795 0.00791
O25 -0.07911 0.01321 -0.09258
O26 -0.00123 -0.00215 0.00268
O27 0.00124 -0.00088 0.00292
O28 0.05699 -0.06231 -0.18499
O29 -0.00226 0.00174 -0.00836
O30 0.00039 -0.00023 0.00697
O31 0.00214 -0.00459 0.00365
O32 0.01384 0.02175 -0.00140
O33 0.03396 0.28746 -0.51601
O34 -0.00257 0.00234 0.00903
O35 -0.00122 -0.00301 0.00146
O36 -0.00452 0.01652 0.01464

P10 moved by 0.01500 0.00001 -0.00002
K1 0.00025 0.00238 -0.00066
K2 0.00198 0.00080 0.00075
K3 0.00189 0.00006 -0.00073
K4 -0.00038 0.00090 0.00204
Tl1 -0.00026 0.00013 0.00011
Tl2 0.00079 -0.00083 0.00076
Tl3 0.00371 -0.00546 -0.00665
Tl4 0.00795 0.00408 -0.02797
Rb1 -0.00514 -0.00102 0.00440
Rb2 -0.00190 0.01221 0.00562
Rb3 -0.00189 -0.00135 0.00092
Rb4 0.02547 -0.00096 0.00034
P1 0.00384 -0.00015 -0.00503
P2 0.00268 -0.00838 -0.00258
P3 0.00816 0.00402 -0.00102
P4 0.00476 -0.00037 -0.00060
P5 -0.00160 0.00011 0.00044
P6 0.00537 -0.01616 -0.00377
P7 0.06875 -0.02951 0.04528
P8 -0.00029 0.00040 0.00176
P9 -0.00186 0.00165 -0.00063
P10 -1.18443 -0.00208 0.23385
P11 -0.02552 0.00384 0.01661
P12 -0.00313 0.00146 0.00447
O1 -0.00141 -0.00040 -0.00041
O2 -0.00165 0.00039 0.00228
O3 -0.00186 0.00214 -0.00074
O4 -0.00007 0.00220 0.00188
O5 0.00062 0.00121 0.00044
O6 -0.00032 0.00124 0.00122
O7 -0.00076 -0.00485 -0.00393
O8 -0.00369 0.00023 -0.00093
O9 -0.00265 0.00184 0.00469
O10 0.00132 0.00467 0.00081
O11 -0.00223 -0.00055 -0.00096
O12 -0.00203 -0.00148 -0.00034
O13 -0.00181 -0.00056 0.00102
O14 -0.00949 0.01152 0.00427
O15 0.09722 -0.03333 0.04592
O16 0.00061 -0.00075 -0.00099
O17 0.00037 -0.00055 0.00018
O18 0.00077 0.00555 0.00168
O19 -0.00414 -0.00706 0.00086
O20 0.00026 0.00164 -0.00027
O21 0.00056 0.00008 0.00001
O22 -0.00356 0.00196 0.00210
O23 -0.00737 0.00461 -0.00870
O24 0.00089 -0.00109 -0.00224
O25 0.00036 -0.00011 -0.00020
O26 0.09016 0.04926 -0.00181
O27 0.01374 0.00172 0.00018
O28 0.00137 0.00013 -0.00102
O29 -0.00138 0.00095 0.00280
O30 0.66475 0.06683 -0.01351
O31 -0.01851 -0.00501 -0.00768
O32 0.00100 0.00000 -0.00010
O33 0.00350 -0.00302 0.00262
O34 0.27086 -0.06352 -0.28403
O35 0.00732 0.00029 -0.00679
O36 -0.00185 -0.00194 -0.00597

P10 moved by -0.01500 -0.00001 0.00002
K1 0.00061 -0.00149 0.00105
K2 -0.00194 -0.00075 -0.00061
K3 -0.00067 -0.00056 -0.00052
K4 0.00097 0.00013 -0.00211
Tl1 0.00112 0.00016 -0.00008
Tl2 -0.00146 -0.00054 -0.00048
Tl3 -0.00389 0.00390 0.00728
Tl4 -0.00850 -0.00370 0.02726
Rb1 0.00572 0.00018 -0.00330
Rb2 0.00242 -0.01193 -0.00537
Rb3 0.00163 0.00121 -0.00071
Rb4 -0.02519 0.00163 -0.00145
P1 -0.00209 -0.00008 0.00387
P2 -0.00534 0.00676 0.00300
P3 -0.00750 -0.00205 -0.00092
P4 -0.00034 0.00161 0.00371
P5 -0.00137 0.00021 -0.00021
P6 -0.00810 0.01485 0.00238
P7 -0.06648 0.03087 -0.04690
P8 0.00497 -0.00094 0.00046
P9 -0.00049 -0.00228 0.00309
P10 1.25274 0.02071 -0.22386
P11 0.02606 -0.00011 -0.01638
P12 0.00701 -0.00010 -0.00446
O1 -0.00178 -0.00096 0.00031
O2 0.00128 -0.00062 0.00039
O3 0.00730 -0.00403 0.00374
O4 0.00201 0.00043 -0.00224
O5 0.00055 0.00139 0.00064
O6 0.00484 -0.00089 -0.00018
O7 -0.00008 0.00436 0.00454
O8 -0.00187 -0.00038 -0.00084
O9 0.00108 -0.00214 -0.00116
O10 -0.00028 -0.00402 0.00074
O11 0.00079 0.00217 -0.00268
O12 0.00194 -0.00026 -0.00405
O13 -0.00137 -0.00085 -0.00017
O14 0.00776 -0.00963 -0.00123
O15 -0.09312 0.03256 -0.04337
O16 -0.00039 0.00032 -0.00017
O17 0.00070 0.00108 -0.00031
O18 0.00021 -0.00470 -0.00074
O19 0.00170 0.00242 -0.00159
O20 -0.00231 -0.00103 -0.00082
O21 0.00077 0.00003 0.00087
O22 0.00409 -0.00198 -0.00181
O23 0.00619 -0.00579 0.00637
O24 -0.00200 0.00086 0.00040
O25 -0.00268 0.00152 -0.00189
O26 -0.09354 -0.05609 -0.00007
O27 -0.01436 -0.00119 -0.00154
O28 0.00039 0.00193 0.00028
O29 0.00267 0.00242 -0.00308
O30 -0.73509 -0.07747 0.01586
O31 0.01718 -0.00085 0.00783
O32 -0.00509 -0.00093 -0.00022
O33 -0.00227 0.00210 -0.00194
O34 -0.26840 0.06190 0.27243
O35 -0.00819 -0.00031 0.00674
O36 0.00151 0.00091 0.00427

P10 moved by 0.00078 0.01498 -0.00001
K1 0.00369 0.01072 -0.00553
K2 0.00335 -0.00063 0.00411
K3 -0.00005 0.00195 -0.00194
K4 0.00158 -0.00381 -0.00071
Tl1 -0.00164 0.00273 0.00452
Tl2 -0.00131 0.00274 -0.00135
Tl3 -0.00148 0.00152 0.00496
Tl4 0.00189 -0.00699 -0.00872
Rb1 -0.00060 -0.00395 -0.00656
Rb2 0.00951 0.01519 0.00760
Rb3 0.00070 0.00824 -0.00139
Rb4 0.00330 -0.00728 -0.00177
P1 0.00082 -0.00510 -0.00033
P2 -0.01688 0.02235 -0.01020
P3 -0.00631 0.01870 0.00133
P4 0.00177 -0.00349 0.00016
P5 -0.00100 0.00214 0.00204
P6 -0.01045 0.02138 0.00149
P7 -0.08321 0.00474 -0.02823
P8 0.00301 0.00374 0.00054
P9 -0.00058 0.00445 -0.00073
P10 -0.08320 -0.66209 -0.09539
P11 -0.05029 0.09745 0.12102
P12 0.00244 0.00057 0.00461
O1 -0.00236 0.00089 -0.00180
O2 0.00258 -0.01437 -0.00317
O3 0.00866 -0.00883 0.00567
O4 0.00098 0.00460 0.00084
O5 -0.00042 0.00082 -0.00055
O6 0.00639 -0.00230 0.00266
O7 -0.00228 -0.02899 -0.01594
O8 -0.00222 0.00080 -0.00155
O9 -0.00051 0.00365 0.00147
O10 0.00838 -0.00778 0.00725
O11 0.00056 -0.00527 -0.00125
O12 -0.00084 0.00124 -0.00028
O13 -0.00162 -0.00044 0.00023
O14 0.01203 -0.01223 -0.00425
O15 -0.00698 0.11555 -0.06904
O16 0.00008 -0.00266 -0.00183
O17 -0.00033 -0.00302 0.00057
O18 0.00415 -0.01045 -0.00067
O19 -0.00253 -0.00911 0.00109
O20 -0.00122 -0.00164 -0.00044
O21 0.00038 -0.00168 -0.00063
O22 0.00248 -0.00477 -0.00326
O23 0.01183 -0.00908 0.01103
O24 -0.00051 -0.00297 -0.00087
O25 -0.00047 -0.00103 0.00023
O26 0.06961 0.25358 0.03462
O27 0.03046 -0.01765 -0.00030
O28 0.00073 -0.00075 -0.00085
O29 0.00134 0.00406 -0.00035
O30 0.11412 0.10308 0.00377
O31 0.01605 0.01819 0.00081
O32 -0.00256 0.00022 -0.00187
O33 0.00037 -0.00253 0.00269
O34 -0.05105 0.10846 0.09038
O35 0.01013 0.00691 -0.04032
O36 -0.00041 0.00022 -0.00359

P10 moved by -0.00078 -0.01498 0.00001
K1 -0.00278 -0.00980 0.00589
K2 -0.00332 0.00065 -0.00398
K3 0.00126 -0.00244 0.00069
K4 -0.00098 0.00483 0.00063
Tl1 0.00249 -0.00244 -0.00447
Tl2 0.00063 -0.00412 0.00162
Tl3 0.00133 -0.00301 -0.00431
Tl4 -0.00242 0.00745 0.00797
Rb1 0.00115 0.00303 0.00765
Rb2 -0.00923 -0.01511 -0.00753
Rb3 -0.00095 -0.00839 0.00164
Rb4 -0.00319 0.00789 0.00073
P1 0.00092 0.00491 -0.00080
P2 0.01404 -0.02394 0.01059
P3 0.00693 -0.01673 -0.00325
P4 0.00262 0.00470 0.00303
P5 -0.00196 -0.00183 -0.00179
P6 0.00801 -0.02244 -0.00280
P7 0.08550 -0.00263 0.02608
P8 0.00169 -0.00429 0.00164
P9 -0.00177 -0.00506 0.00318
P10 0.06605 0.63026 0.07377
P11 0.05090 -0.09204 -0.11987
P12 0.00141 0.00084 -0.00453
O1 -0.00083 -0.00226 0.00168
O2 -0.00291 0.01414 0.00583
O3 -0.00324 0.00690 -0.00268
O4 0.00096 -0.00198 -0.00122
O5 0.00159 0.00178 0.00161
O6 -0.00180 0.00271 -0.00162
O7 0.00138 0.02867 0.01668
O8 -0.00332 -0.00093 -0.00025
O9 -0.00105 -0.00396 0.00206
O10 -0.00720 0.00838 -0.00567
O11 -0.00199 0.00690 -0.00240
O12 0.00076 -0.00293 -0.00415
O13 -0.00157 -0.00096 0.00059
O14 -0.01383 0.01391 0.00727
O15 0.01452 -0.11759 0.07609
O16 0.00013 0.00223 0.00068
O17 0.00140 0.00354 -0.00070
O18 -0.00336 0.01136 0.00161
O19 0.00012 0.00448 -0.00185
O20 -0.00084 0.00225 -0.00064
O21 0.00094 0.00180 0.00150
O22 -0.00198 0.00470 0.00354
O23 -0.01303 0.00776 -0.01330
O24 -0.00061 0.00275 -0.00094
O25 -0.00185 0.00244 -0.00231
O26 -0.06413 -0.23032 -0.02627
O27 -0.03091 0.01810 -0.00105
O28 0.00103 0.00277 0.00010
O29 -0.00005 -0.00070 0.00007
O30 -0.10652 -0.10062 -0.00353
O31 -0.01742 -0.02412 -0.00045
O32 -0.00152 -0.00117 0.00155
O33 0.00086 0.00160 -0.00200
O34 0.04887 -0.10358 -0.08337
O35 -0.01094 -0.00706 0.03998
O36 0.00008 -0.00130 0.00183

P10 moved by 0.00143 0.00108 0.01489
K1 0.00087 0.00068 -0.00484
K2 0.00191 0.00272 0.00222
K3 0.00136 -0.00119 0.00319
K4 0.00080 0.00115 0.00866
Tl1 -0.00057 0.00157 0.00573
Tl2 -0.00057 -0.00084 -0.00024
Tl3 -0.00674 0.01040 0.01264
Tl4 -0.00996 -0.00176 0.00297
Rb1 0.00514 -0.01117 0.01464
Rb2 0.00637 0.01177 -0.00365
Rb3 -0.00101 -0.00411 0.00202
Rb4 -0.00280 -0.00288 -0.00747
P1 0.00131 -0.00222 0.01106
P2 -0.00452 0.00245 -0.01618
P3 0.00085 -0.00156 -0.00309
P4 -0.00033 -0.00106 0.01084
P5 -0.00043 -0.00071 0.00865
P6 -0.00436 -0.01202 -0.01922
P7 0.11081 -0.03158 0.02360
P8 0.00614 -0.00019 0.00502
P9 -0.00083 0.00057 0.01245
P10 0.08515 -0.13447 -0.94977
P11 -0.01392 0.06146 0.03208
P12 0.00762 0.00513 0.01216
O1 -0.00463 0.00091 -0.00575
O2 -0.00022 0.00016 0.00501
O3 0.00318 0.00058 0.00475
O4 0.00214 0.00046 -0.00543
O5 0.00011 0.00132 -0.00407
O6 0.00319 0.00084 0.00506
O7 -0.00220 -0.00793 -0.00141
O8 -0.00237 0.00149 -0.00482
O9 -0.00064 0.00185 -0.00493
O10 -0.00004 0.00252 0.00925
O11 -0.00085 0.00093 -0.00225
O12 0.00378 0.00252 -0.00650
O13 -0.00363 0.00083 -0.00457
O14 -0.01871 0.02009 0.02592
O15 0.04490 -0.08435 0.19469
O16 -0.00008 -0.00103 -0.00418
O17 0.00012 -0.00053 -0.00305
O18 0.00243 0.00145 0.00874
O19 -0.00095 -0.00032 0.00169
O20 -0.00294 -0.00300 -0.00275
O21 0.00045 0.00160 -0.00403
O22 -0.00207 0.00088 0.00877
O23 -0.01419 0.00964 -0.01628
O24 -0.00070 -0.00134 -0.00196
O25 -0.00322 0.00148 -0.00473
O26 0.01916 0.07613 0.09013
O27 0.01268 -0.00704 0.00594
O28 0.00090 -0.00399 -0.00627
O29 0.00075 0.00285 -0.00680
O30 0.04895 0.01478 0.09871
O31 -0.02760 -0.01018 -0.00073
O32 -0.00535 -0.00268 -0.00676
O33 0.00174 0.00116 -0.00594
O34 -0.23995 0.09909 0.49713
O35 0.00411 -0.01111 -0.01043
O36 -0.00050 -0.00221 -0.00560

P10 moved by -0.00143 -0.00108 -0.01489
K1 0.00001 0.00018 0.00525
K2 -0.00187 -0.00267 -0.00212
K3 -0.00015 0.00068 -0.00443
K4 -0.00019 -0.00013 -0.00869
Tl1 0.00141 -0.00126 -0.00570
Tl2 -0.00010 -0.00052 0.00055
Tl3 0.00659 -0.01192 -0.01187
Tl4 0.00923 0.00210 -0.00361
Rb1 -0.00460 0.01047 -0.01370
Rb2 -0.00590 -0.01155 0.00394
Rb3 0.00075 0.00395 -0.00181
Rb4 0.00285 0.00353 0.00646
P1 0.00041 0.00201 -0.01217
P2 0.00185 -0.00422 0.01664
P3 -0.00022 0.00349 0.00109
P4 0.00472 0.00230 -0.00765
P5 -0.00251 0.00108 -0.00841
P6 0.00162 0.01085 0.01781
P7 -0.10765 0.03285 -0.02571
P8 -0.00143 -0.00032 -0.00275
P9 -0.00151 -0.00123 -0.00995
P10 -0.13246 0.15434 0.97185
P11 0.01412 -0.05684 -0.03252
P12 -0.00385 -0.00379 -0.01211
O1 0.00146 -0.00228 0.00563
O2 -0.00014 -0.00032 -0.00230
O3 0.00228 -0.00250 -0.00172
O4 -0.00020 0.00216 0.00504
O5 0.00104 0.00125 0.00516
O6 0.00135 -0.00043 -0.00403
O7 0.00135 0.00742 0.00216
O8 -0.00315 -0.00164 0.00302
O9 -0.00090 -0.00216 0.00844
O10 0.00111 -0.00184 -0.00775
O11 -0.00059 0.00069 -0.00135
O12 -0.00388 -0.00425 0.00205
O13 0.00045 -0.00224 0.00539
O14 0.01682 -0.01817 -0.02275
O15 -0.03342 0.07415 -0.18092
O16 0.00028 0.00056 0.00300
O17 0.00096 0.00107 0.00291
O18 -0.00150 -0.00062 -0.00777
O19 -0.00147 -0.00428 -0.00240
O20 0.00086 0.00359 0.00164
O21 0.00087 -0.00150 0.00491
O22 0.00261 -0.00092 -0.00850
O23 0.01294 -0.01081 0.01406
O24 -0.00041 0.00111 0.00010
O25 0.00087 -0.00006 0.00261
O26 -0.02045 -0.07999 -0.09214
O27 -0.01332 0.00767 -0.00717
O28 0.00088 0.00606 0.00552
O29 0.00056 0.00052 0.00648
O30 -0.03896 -0.01433 -0.09830
O31 0.02612 0.00415 0.00114
O32 0.00131 0.00179 0.00647
O33 -0.00051 -0.00205 0.00659
O34 0.26844 -0.10712 -0.52977
O35 -0.00492 0.01078 0.01039
O36 0.00022 0.00117 0.00385

P11 moved by 0.01500 0.00001 -0.00002
K1 0.00213 0.00449 -0.00905
K2 0.02598 0.00162 0.00222
K3 0.00162 -0.00075 -0.00064
K4 0.00033 -0.00059 0.00236
Tl1 -0.00355 -0.00087 -0.00437
Tl2 0.00145 -0.00290 0.00410
Tl3 0.00067 -0.00194 -0.00076
Tl4 0.00053 0.00667 -0.00305
Rb1 -0.00171 0.00152 0.00047
Rb2 -0.00119 -0.00168 0.00021
Rb3 -0.00147 0.00549 0.00201
Rb4 0.00525 0.00352 0.00020
P1 0.00118 0.00080 -0.00062
P2 0.06147 -0.08833 0.11062
P3 0.01071 -0.01952 -0.01297
P4 0.00490 0.00091 0.00264
P5 -0.00083 -0.00094 0.00581
P6 0.00611 -0.00732 -0.00032
P7 0.00838 -0.00865 -0.00003
P8 0.00195 0.00058 0.00283
P9 -0.00249 -0.00176 0.00262
P10 -0.02767 -0.04833 -0.00863
P11 -0.73411 -0.25417 0.02051
P12 0.00139 0.00006 0.00005
O1 -0.00155 -0.00074 -0.00016
O2 -0.00378 0.03726 0.00317
O3 -0.00464 0.00365 -0.00014
O4 0.00050 0.00096 -0.00011
O5 0.00151 0.00135 -0.00109
O6 -0.02965 0.00838 -0.01357
O7 0.27062 0.29771 -0.00688
O8 -0.00431 -0.00079 -0.00161
O9 -0.00138 -0.00046 0.00230
O10 0.00757 0.00976 -0.03507
O11 -0.00341 0.00775 0.00341
O12 -0.00137 -0.00105 -0.00193
O13 -0.00299 -0.00002 -0.00096
O14 -0.00307 0.00573 0.00411
O15 -0.00070 0.01122 -0.00372
O16 0.00064 -0.00108 -0.00242
O17 0.00151 0.00129 -0.00128
O18 -0.00244 0.00016 0.00155
O19 0.00041 0.00400 0.00164
O20 -0.00164 0.00066 -0.00099
O21 -0.00091 -0.00014 -0.00355
O22 -0.00235 0.00238 0.00062
O23 -0.00230 0.00138 -0.00314
O24 0.00080 0.00027 -0.00162
O25 -0.00103 0.00084 -0.00170
O26 0.09126 -0.01544 -0.05085
O27 0.23034 -0.00769 0.01816
O28 0.00122 0.00176 -0.00078
O29 0.00022 0.00121 0.00002
O30 0.02165 0.00481 -0.00175
O31 -0.00665 0.00186 -0.00015
O32 -0.00164 -0.00038 -0.00017
O33 0.00167 -0.00045 -0.00042
O34 -0.00241 0.01217 0.01089
O35 0.08749 0.02434 -0.02703
O36 -0.00013 -0.00057 -0.00095

P11 moved by -0.01500 -0.00001 0.00002
K1 -0.00129 -0.00360 0.00941
K2 -0.02570 -0.00150 -0.00195
K3 -0.00041 0.00024 -0.00060
K4 0.00026 0.00163 -0.00241
Tl1 0.00449 0.00114 0.00431
Tl2 -0.00213 0.00153 -0.00383
Tl3 -0.00082 0.00039 0.00143
Tl4 -0.00106 -0.00631 0.00241
Rb1 0.00229 -0.00239 0.00066
Rb2 0.00169 0.00201 0.00002
Rb3 0.00119 -0.00564 -0.00179
Rb4 -0.00514 -0.00290 -0.00127
P1 0.00056 -0.00100 -0.00046
P2 -0.06543 0.08720 -0.11097
P3 -0.01010 0.02159 0.01106
P4 -0.00048 0.00034 0.00054
P5 -0.00215 0.00126 -0.00554
P6 -0.00885 0.00618 -0.00108
P7 -0.00607 0.01053 -0.00248
P8 0.00273 -0.00112 -0.00060
P9 0.00014 0.00111 -0.00013
P10 0.02393 0.05059 0.00747
P11 0.75989 0.23094 -0.00306
P12 0.00245 0.00132 0.00002
O1 -0.00166 -0.00062 0.00003
O2 0.00349 -0.03764 -0.00048
O3 0.01012 -0.00560 0.00318
O4 0.00144 0.00164 -0.00029
O5 -0.00033 0.00125 0.00216
O6 0.03381 -0.00791 0.01443
O7 -0.26698 -0.28059 0.00689
O8 -0.00124 0.00064 -0.00016
O9 -0.00019 0.00015 0.00119
O10 -0.00650 -0.00917 0.03683
O11 0.00195 -0.00620 -0.00706
O12 0.00129 -0.00067 -0.00250
O13 -0.00021 -0.00138 0.00179
O14 0.00126 -0.00387 -0.00097
O15 0.00499 -0.01057 0.00441
O16 -0.00043 0.00064 0.00125
O17 -0.00044 -0.00074 0.00115
O18 0.00341 0.00069 -0.00061
O19 -0.00286 -0.00865 -0.00237
O20 -0.00041 -0.00005 -0.00011
O21 0.00225 0.00025 0.00441
O22 0.00288 -0.00243 -0.00033
O23 0.00092 -0.00247 0.00068
O24 -0.00192 -0.00050 -0.00022
O25 -0.00129 0.00058 -0.00040
O26 -0.09383 0.00819 0.04758
O27 -0.25993 0.01449 -0.02876
O28 0.00055 0.00028 0.00003
O29 0.00109 0.00215 -0.00034
O30 -0.01758 -0.00495 0.00189
O31 0.00528 -0.00773 0.00053
O32 -0.00244 -0.00055 -0.00014
O33 -0.00045 -0.00045 0.00108
O34 0.00181 -0.01028 -0.00699
O35 -0.08764 -0.02098 0.02192
O36 -0.00019 -0.00049 -0.00081

P11 moved by 0.00078 0.01498 -0.00001
K1 0.00418 -0.00108 -0.01336
K2 0.00549 -0.01003 0.00541
K3 0.00097 0.00267 -0.00008
K4 -0.00231 0.00337 -0.00611
Tl1 0.00079 -0.01005 0.00432
Tl2 -0.00087 0.00022 -0.00250
Tl3 -0.00093 0.00226 0.00108
Tl4 0.00921 0.01243 -0.00500
Rb1 0.00138 -0.00326 0.00311
Rb2 0.00046 0.00549 -0.00028
Rb3 0.00111 0.01642 0.00526
Rb4 -0.00175 -0.00265 0.00110
P1 0.00169 -0.00265 -0.00337
P2 -0.03091 0.00901 -0.02959
P3 -0.00616 0.02102 0.00183
P4 0.00142 -0.00353 0.00220
P5 -0.00234 -0.00781 0.00958
P6 0.00147 0.01740 -0.00370
P7 -0.01763 0.02021 -0.00360
P8 0.00325 0.00187 -0.00143
P9 -0.00226 0.00491 0.00028
P10 -0.00117 0.09278 0.05070
P11 -0.30036 -1.16423 0.23078
P12 0.00252 0.00333 0.00021
O1 -0.00206 -0.00055 0.00059
O2 0.00779 -0.00398 0.00070
O3 0.00505 -0.00826 0.00507
O4 0.00084 0.00410 0.00141
O5 0.00179 0.00587 -0.00011
O6 0.00415 -0.00025 0.00459
O7 0.32124 0.59189 -0.02374
O8 -0.00223 0.00119 -0.00152
O9 -0.00188 0.00334 0.00300
O10 0.00015 0.00510 0.01139
O11 0.00181 -0.00477 -0.00454
O12 0.00034 0.00174 -0.00230
O13 -0.00332 0.00160 -0.00205
O14 0.00155 -0.01096 -0.00367
O15 0.01318 -0.01542 0.00468
O16 0.00057 0.00019 -0.00223
O17 0.00026 -0.00065 0.00063
O18 -0.00190 -0.00727 0.00253
O19 -0.00171 -0.01295 -0.00104
O20 -0.00138 -0.00126 -0.00014
O21 -0.00054 0.00134 -0.00771
O22 -0.00032 -0.00382 0.00188
O23 0.00048 -0.00789 0.00171
O24 -0.00060 -0.00168 0.00108
O25 0.00032 -0.00123 0.00062
O26 -0.02580 0.11813 0.07034
O27 -0.00660 0.07547 -0.01063
O28 0.00098 -0.00127 -0.00073
O29 0.00112 0.00229 0.00091
O30 -0.01082 -0.01348 -0.00602
O31 0.00594 -0.00617 0.00112
O32 -0.00253 -0.00120 0.00017
O33 0.00161 -0.00476 0.00173
O34 0.00466 -0.01062 -0.01005
O35 0.02120 0.29950 -0.28306
O36 -0.00054 -0.00136 -0.00146

P11 moved by -0.00078 -0.01498 0.00001
K1 -0.00325 0.00193 0.01368
K2 -0.00546 0.01005 -0.00531
K3 0.00024 -0.00320 -0.00115
K4 0.00294 -0.00232 0.00613
Tl1 0.00013 0.01025 -0.00444
Tl2 0.00020 -0.00162 0.00280
Tl3 0.00079 -0.00381 -0.00043
Tl4 -0.00995 -0.01212 0.00442
Rb1 -0.00081 0.00241 -0.00199
Rb2 0.00002 -0.00518 0.00049
Rb3 -0.00133 -0.01655 -0.00501
Rb4 0.00186 0.00333 -0.00214
P1 0.00006 0.00253 0.00227
P2 0.02804 -0.01135 0.02996
P3 0.00668 -0.01909 -0.00377
P4 0.00299 0.00481 0.00096
P5 -0.00063 0.00808 -0.00935
P6 -0.00412 -0.01863 0.00229
P7 0.02039 -0.01826 0.00111
P8 0.00144 -0.00246 0.00367
P9 -0.00010 -0.00561 0.00227
P10 -0.00246 -0.09125 -0.05326
P11 0.26084 1.13339 -0.24127
P12 0.00132 -0.00194 -0.00014
O1 -0.00112 -0.00083 -0.00071
O2 -0.00805 0.00393 0.00205
O3 0.00042 0.00637 -0.00205
O4 0.00110 -0.00152 -0.00181
O5 -0.00060 -0.00326 0.00122
O6 0.00024 0.00076 -0.00369
O7 -0.28697 -0.54618 0.02267
O8 -0.00332 -0.00135 -0.00025
O9 0.00032 -0.00371 0.00053
O10 0.00099 -0.00433 -0.00999
O11 -0.00320 0.00644 0.00088
O12 -0.00043 -0.00347 -0.00214
O13 0.00013 -0.00301 0.00288
O14 -0.00342 0.01284 0.00683
O15 -0.00907 0.01617 -0.00395
O16 -0.00036 -0.00059 0.00108
O17 0.00083 0.00124 -0.00078
O18 0.00281 0.00812 -0.00156
O19 -0.00069 0.00839 0.00032
O20 -0.00068 0.00189 -0.00096
O21 0.00186 -0.00119 0.00857
O22 0.00083 0.00380 -0.00158
O23 -0.00194 0.00677 -0.00417
O24 -0.00051 0.00147 -0.00292
O25 -0.00266 0.00267 -0.00275
O26 0.02675 -0.12790 -0.07833
O27 0.00793 -0.07520 0.00988
O28 0.00079 0.00332 -0.00003
O29 0.00017 0.00104 -0.00122
O30 0.01498 0.01330 0.00628
O31 -0.00737 0.00007 -0.00071
O32 -0.00154 0.00027 -0.00049
O33 -0.00038 0.00390 -0.00112
O34 -0.00533 0.01247 0.01403
O35 -0.02249 -0.30638 0.30252
O36 0.00022 0.00031 -0.00029

P11 moved by 0.00143 0.00108 0.01489
K1 -0.00479 -0.00904 0.00493
K2 0.01072 0.00162 -0.00670
K3 0.00014 0.00016 -0.00043
K4 0.00470 -0.00752 0.00792
Tl1 -0.01035 0.01423 0.01979
Tl2 0.00081 -0.00155 0.00622
Tl3 -0.00094 0.00073 0.00549
Tl4 -0.00960 -0.01110 -0.01257
Rb1 0.00118 -0.00036 0.00949
Rb2 0.00081 0.00207 0.00106
Rb3 0.00046 0.00435 -0.00184
Rb4 -0.00115 0.00255 0.00270
P1 0.00013 -0.00430 0.00933
P2 0.04539 -0.03858 0.02908
P3 0.00220 -0.00553 -0.01712
P4 -0.00136 0.00067 0.01411
P5 0.00287 0.00881 0.00824
P6 -0.00227 0.00200 -0.00285
P7 -0.01451 0.00109 -0.01840
P8 0.00384 0.00284 0.00913
P9 0.00077 0.00105 0.00620
P10 0.01220 0.12147 0.02429
P11 -0.07810 0.15320 -0.93296
P12 0.00273 -0.00015 0.01006
O1 -0.00295 0.00179 -0.00542
O2 -0.00198 0.01693 0.00908
O3 0.00315 -0.00121 0.00516
O4 0.00164 -0.00010 -0.00506
O5 -0.00325 -0.00277 -0.00573
O6 -0.00480 0.00263 0.00006
O7 0.03662 0.04384 0.09382
O8 -0.00050 0.00046 -0.00900
O9 0.00157 0.00417 -0.00257
O10 -0.00922 0.00950 -0.00918
O11 -0.00001 -0.00039 0.00639
O12 0.00331 -0.00093 -0.00966
O13 -0.00307 -0.00024 -0.00550
O14 0.00092 -0.00017 0.00411
O15 0.01465 -0.02288 0.02392
O16 0.00014 -0.00517 -0.00601
O17 0.00012 -0.00382 -0.00372
O18 0.00097 -0.00085 0.00195
O19 -0.00056 0.00250 0.00462
O20 -0.00259 -0.00122 -0.00309
O21 -0.00100 -0.00236 -0.00156
O22 -0.00024 -0.00004 -0.00006
O23 0.00162 -0.00218 0.00604
O24 0.00042 -0.00028 -0.00522
O25 -0.00313 0.00098 -0.00417
O26 -0.05510 0.05713 0.18274
O27 0.06969 -0.01075 0.08760
O28 0.00099 -0.00082 -0.00400
O29 0.00089 0.00421 -0.00401
O30 -0.01702 -0.02395 0.00177
O31 0.00459 -0.00278 0.01016
O32 -0.00262 -0.00058 -0.00443
O33 0.00063 0.00053 -0.00104
O34 0.00361 -0.01770 -0.01514
O35 -0.00410 -0.28082 0.49829
O36 0.00076 -0.00136 -0.00626

P11 moved by -0.00143 -0.00108 -0.01489
K1 0.00579 0.01004 -0.00463
K2 -0.01057 -0.00161 0.00673
K3 0.00108 -0.00064 -0.00084
K4 -0.00411 0.00848 -0.00798
Tl1 0.01107 -0.01387 -0.01967
Tl2 -0.00149 0.00020 -0.00592
Tl3 0.00080 -0.00228 -0.00483
Tl4 0.00915 0.01168 0.01190
Rb1 -0.00061 -0.00053 -0.00839
Rb2 -0.00033 -0.00176 -0.00080
Rb3 -0.00074 -0.00446 0.00204
Rb4 0.00127 -0.00192 -0.00371
P1 0.00162 0.00406 -0.01050
P2 -0.04865 0.03718 -0.02787
P3 -0.00150 0.00747 0.01508
P4 0.00570 0.00051 -0.01094
P5 -0.00580 -0.00840 -0.00797
P6 -0.00038 -0.00315 0.00153
P7 0.01713 0.00100 0.01600
P8 0.00085 -0.00333 -0.00690
P9 -0.00311 -0.00161 -0.00378
P10 -0.01584 -0.12060 -0.02592
P11 0.07858 -0.10296 0.91488
P12 0.00110 0.00152 -0.01000
O1 -0.00023 -0.00315 0.00530
O2 0.00160 -0.01699 -0.00648
O3 0.00227 -0.00071 -0.00215
O4 0.00030 0.00276 0.00470
O5 0.00437 0.00533 0.00677
O6 0.00918 -0.00220 0.00074
O7 -0.04045 -0.04953 -0.09389
O8 -0.00500 -0.00059 0.00717
O9 -0.00312 -0.00445 0.00615
O10 0.01057 -0.00896 0.01057
O11 -0.00144 0.00200 -0.00994
O12 -0.00339 -0.00079 0.00522
O13 -0.00011 -0.00116 0.00631
O14 -0.00277 0.00198 -0.00101
O15 -0.01053 0.02374 -0.02336
O16 0.00006 0.00469 0.00483
O17 0.00093 0.00429 0.00359
O18 -0.00005 0.00169 -0.00102
O19 -0.00187 -0.00716 -0.00536
O20 0.00052 0.00181 0.00200
O21 0.00230 0.00244 0.00244
O22 0.00076 0.00000 0.00031
O23 -0.00308 0.00103 -0.00850
O24 -0.00153 0.00003 0.00338
O25 0.00081 0.00041 0.00209
O26 0.06027 -0.07508 -0.19826
O27 -0.07235 0.01149 -0.08849
O28 0.00077 0.00285 0.00326
O29 0.00041 -0.00084 0.00373
O30 0.02130 0.02390 -0.00172
O31 -0.00602 -0.00326 -0.00982
O32 -0.00145 -0.00035 0.00412
O33 0.00060 -0.00148 0.00176
O34 -0.00428 0.01964 0.01897
O35 0.00073 0.25124 -0.46543
O36 -0.00108 0.00031 0.00450

P12 moved by 0.01500 0.00001 -0.00002
K1 0.00117 0.00047 0.00080
K2 0.00082 -0.00037 0.00033
K3 0.00226 0.00056 -0.00042
K4 0.00440 0.00324 -0.01481
Tl1 -0.00210 -0.00175 0.00056
Tl2 -0.00079 0.00053 -0.00099
Tl3 0.03366 -0.00306 0.00258
Tl4 -0.00102 0.00118 0.00225
Rb1 -0.00052 0.01242 0.00666
Rb2 -0.00436 -0.00085 0.00500
Rb3 -0.00047 -0.00020 -0.00003
Rb4 0.00246 -0.00248 -0.00450
P1 0.07414 -0.02995 0.04213
P2 -0.00301 -0.00075 0.00165
P3 0.00053 0.00112 -0.00007
P4 0.00719 -0.01481 -0.00127
P5 0.00556 0.00218 -0.00066
P6 -0.00042 -0.00044 -0.00026
P7 0.00328 0.00169 -0.00253
P8 0.00659 -0.00674 0.00026
P9 -0.02655 -0.00357 0.01307
P10 -0.00712 0.00166 0.00558
P11 -0.00041 0.00259 0.00095
P12 -1.26614 -0.02755 0.23037
O1 0.09555 -0.03392 0.04738
O2 0.00014 -0.00067 0.00060
O3 0.00244 -0.00084 0.00117
O4 -0.00805 0.01192 0.00358
O5 -0.00207 -0.00310 0.00278
O6 0.00307 0.00069 0.00037
O7 -0.00046 -0.00057 -0.00003
O8 -0.00178 0.00511 0.00004
O9 -0.00723 0.00510 -0.00561
O10 0.00218 -0.00060 -0.00088
O11 -0.00096 0.00099 -0.00235
O12 -0.00358 0.00133 -0.00018
O13 -0.00552 0.00224 -0.00159
O14 -0.00161 0.00074 0.00207
O15 0.00225 0.00067 -0.00111
O16 -0.00131 0.00065 0.00054
O17 0.00023 -0.00329 -0.00338
O18 -0.00006 0.00048 0.00025
O19 -0.00128 -0.00285 -0.00075
O20 -0.00250 0.00100 -0.00001
O21 -0.00069 -0.00115 0.00154
O22 -0.00153 0.00022 -0.00097
O23 -0.00174 -0.00025 -0.00017
O24 -0.00030 0.00299 -0.00140
O25 0.01155 0.00305 -0.00045
O26 -0.00040 -0.00402 -0.00212
O27 0.00033 0.00019 -0.00102
O28 0.09244 0.05296 -0.00014
O29 -0.01763 -0.00162 -0.00390
O30 0.00534 0.00037 -0.00072
O31 -0.00193 -0.00357 0.00082
O32 0.74526 0.09316 -0.04397
O33 0.00874 0.00100 -0.00364
O34 -0.00112 0.00041 -0.00334
O35 0.00093 -0.00061 0.00006
O36 0.26217 -0.06329 -0.27008

P12 moved by -0.01500 -0.00001 0.00002
K1 -0.00030 0.00041 -0.00041
K2 -0.00078 0.00040 -0.00021
K3 -0.00104 -0.00109 -0.00084
K4 -0.00379 -0.00217 0.01464
Tl1 0.00294 0.00203 -0.00051
Tl2 0.00014 -0.00189 0.00127
Tl3 -0.03413 0.00148 -0.00193
Tl4 0.00043 -0.00078 -0.00290
Rb1 0.00106 -0.01324 -0.00553
Rb2 0.00482 0.00115 -0.00474
Rb3 0.00020 0.00004 0.00025
Rb4 -0.00234 0.00314 0.00352
P1 -0.07221 0.03046 -0.04411
P2 0.00032 -0.00094 -0.00124
P3 0.00012 0.00083 -0.00190
P4 -0.00272 0.01620 0.00446
P5 -0.00853 -0.00186 0.00088
P6 -0.00225 -0.00072 -0.00107
P7 -0.00074 0.00036 0.00005
P8 -0.00195 0.00615 0.00201
P9 0.02387 0.00312 -0.01050
P10 0.00302 0.00011 -0.00681
P11 0.00065 0.00133 -0.00068
P12 1.19684 0.00984 -0.23790
O1 -0.09895 0.03445 -0.05008
O2 -0.00049 0.00047 0.00210
O3 0.00300 -0.00107 0.00184
O4 0.00988 -0.00937 -0.00390
O5 0.00324 0.00568 -0.00170
O6 0.00147 -0.00030 0.00067
O7 -0.00042 -0.00011 0.00055
O8 -0.00381 -0.00525 -0.00182
O9 0.00543 -0.00536 0.00902
O10 -0.00110 0.00127 0.00243
O11 -0.00048 0.00064 -0.00127
O12 0.00349 -0.00307 -0.00426
O13 0.00234 -0.00366 0.00243
O14 -0.00023 0.00108 0.00105
O15 0.00195 0.00011 0.00173
O16 0.00153 -0.00107 -0.00171
O17 0.00081 0.00364 0.00314
O18 0.00100 0.00037 0.00068
O19 -0.00116 -0.00177 0.00003
O20 0.00046 -0.00034 -0.00109
O21 0.00201 0.00127 -0.00066
O22 0.00203 -0.00025 0.00122
O23 0.00032 -0.00089 -0.00226
O24 -0.00079 -0.00321 -0.00045
O25 -0.01380 -0.00160 -0.00164
O26 -0.00170 -0.00227 0.00061
O27 -0.00085 0.00036 -0.00031
O28 -0.08938 -0.05018 -0.00027
O29 0.01886 0.00480 0.00376
O30 -0.00105 -0.00052 0.00083
O31 0.00054 -0.00250 -0.00044
O32 -0.67396 -0.08197 0.03929
O33 -0.00744 -0.00191 0.00419
O34 0.00049 0.00172 0.00741
O35 -0.00175 0.00054 -0.00023
O36 -0.26507 0.06589 0.28336

P12 moved by 0.00078 0.01498 -0.00001
K1 0.00029 0.00229 -0.00060
K2 -0.00035 0.00149 -0.00125
K3 0.00380 -0.00044 0.00306
K4 0.00200 -0.00456 -0.00529
Tl1 0.00152 0.01101 -0.00175
Tl2 0.00335 0.01325 -0.00710
Tl3 0.00404 -0.01122 -0.00021
Tl4 0.00195 -0.00524 -0.00031
Rb1 0.00943 0.01416 0.00783
Rb2 -0.00074 -0.00291 -0.00657
Rb3 -0.00098 0.00172 0.00284
Rb4 -0.00162 0.00244 0.00398
P1 -0.08184 0.01099 -0.02676
P2 -0.00094 0.00174 -0.00205
P3 0.00111 0.00216 0.00004
P4 -0.00308 0.02231 0.00428
P5 -0.00685 0.01577 0.00247
P6 -0.00183 -0.00303 -0.00065
P7 0.00154 -0.00233 0.00078
P8 -0.01371 0.02191 -0.01043
P9 -0.05457 0.09801 0.11419
P10 -0.00151 0.00073 0.00410
P11 -0.00053 0.00465 -0.00080
P12 -0.07464 -0.62071 -0.07107
O1 -0.01461 0.10782 -0.07171
O2 -0.00024 -0.00128 0.00104
O3 0.00257 -0.00079 0.00113
O4 0.01229 -0.01228 -0.00610
O5 -0.00027 -0.00545 0.00173
O6 0.00202 -0.00120 0.00126
O7 -0.00060 -0.00199 0.00065
O8 -0.00102 -0.01344 -0.00254
O9 0.00909 -0.01014 0.01443
O10 0.00151 -0.00272 0.00238
O11 -0.00066 -0.00092 -0.00208
O12 0.00109 -0.00624 -0.00535
O13 0.00328 -0.00748 0.00389
O14 -0.00087 0.00287 0.00161
O15 0.00091 0.00171 -0.00174
O16 0.00284 -0.01288 -0.00449
O17 -0.00258 -0.03231 -0.01390
O18 0.00090 0.00124 0.00034
O19 -0.00194 -0.00204 -0.00104
O20 0.00404 0.00003 0.00245
O21 0.00161 -0.00560 0.00078
O22 -0.00058 0.00283 -0.00014
O23 0.00011 0.00190 -0.00270
O24 0.00470 -0.00638 0.00414
O25 0.02972 -0.01783 0.00055
O26 -0.00098 -0.00434 -0.00148
O27 0.00062 -0.00097 0.00078
O28 0.06029 0.22289 0.02253
O29 0.01830 0.01964 0.00099
O30 0.00170 0.00028 -0.00195
O31 -0.00083 -0.00146 -0.00027
O32 0.11917 0.10388 -0.00273
O33 0.01024 0.00430 -0.03690
O34 -0.00072 0.00186 -0.00046
O35 0.00004 -0.00109 0.00112
O36 -0.04691 0.10336 0.08513

P12 moved by -0.00078 -0.01498 0.00001
K1 0.00059 -0.00140 0.00100
K2 0.00039 -0.00147 0.00138
K3 -0.00257 -0.00006 -0.00432
K4 -0.00143 0.00556 0.00525
Tl1 -0.00068 -0.01071 0.00176
Tl2 -0.00403 -0.01460 0.00738
Tl3 -0.00414 0.00972 0.00083
Tl4 -0.00256 0.00566 -0.00033
Rb1 -0.00866 -0.01481 -0.00655
Rb2 0.00123 0.00328 0.00683
Rb3 0.00072 -0.00188 -0.00264
Rb4 0.00174 -0.00184 -0.00500
P1 0.08384 -0.01131 0.02533
P2 -0.00177 -0.00342 0.00251
P3 -0.00048 -0.00018 -0.00203
P4 0.00723 -0.02117 -0.00116
P5 0.00389 -0.01546 -0.00227
P6 -0.00083 0.00189 -0.00075
P7 0.00101 0.00437 -0.00327
P8 0.01854 -0.02253 0.01275
P9 0.05194 -0.10027 -0.11259
P10 -0.00255 0.00100 -0.00537
P11 0.00078 -0.00075 0.00108
P12 0.09047 0.65685 0.09011
O1 0.00817 -0.10691 0.06582
O2 -0.00011 0.00107 0.00165
O3 0.00289 -0.00114 0.00190
O4 -0.01039 0.01505 0.00582
O5 0.00143 0.00804 -0.00062
O6 0.00253 0.00159 -0.00023
O7 -0.00028 0.00132 -0.00014
O8 -0.00437 0.01322 0.00077
O9 -0.01086 0.01003 -0.01108
O10 -0.00043 0.00339 -0.00088
O11 -0.00077 0.00254 -0.00153
O12 -0.00115 0.00453 0.00091
O13 -0.00643 0.00608 -0.00302
O14 -0.00098 -0.00104 0.00153
O15 0.00329 -0.00092 0.00235
O16 -0.00265 0.01246 0.00335
O17 0.00367 0.03248 0.01351
O18 0.00003 -0.00041 0.00062
O19 -0.00049 -0.00260 0.00033
O20 -0.00615 0.00055 -0.00357
O21 -0.00030 0.00572 0.00012
O22 0.00110 -0.00292 0.00043
O23 -0.00154 -0.00304 0.00026
O24 -0.00588 0.00618 -0.00602
O25 -0.03216 0.01937 -0.00265
O26 -0.00112 -0.00192 -0.00002
O27 -0.00115 0.00153 -0.00212
O28 -0.06562 -0.25066 -0.03245
O29 -0.01704 -0.01640 -0.00128
O30 0.00258 -0.00042 0.00206
O31 -0.00056 -0.00460 0.00064
O32 -0.12612 -0.10771 0.00241
O33 -0.00905 -0.00512 0.03776
O34 0.00007 0.00031 0.00456
O35 -0.00087 0.00103 -0.00130
O36 0.04806 -0.10718 -0.08982

P12 moved by 0.00143 0.00108 0.01489
K1 0.00063 0.00001 0.00027
K2 0.00069 -0.00101 0.00305
K3 0.00232 0.00199 0.00075
K4 -0.00798 -0.00124 0.00468
Tl1 -0.00078 -0.00488 0.00149
Tl2 0.00009 -0.00014 -0.00591
Tl3 -0.00996 -0.00704 -0.01064
Tl4 0.00054 0.00112 0.01086
Rb1 0.00678 0.01110 -0.00254
Rb2 0.00524 -0.01054 0.01423
Rb3 -0.00071 0.00050 0.00348
Rb4 -0.00531 0.00833 0.00865
P1 0.11157 -0.03210 0.02067
P2 0.00000 -0.00130 0.00385
P3 0.00194 -0.00077 0.00691
P4 -0.00232 -0.00871 -0.01337
P5 -0.00070 -0.00245 -0.00332
P6 -0.00203 -0.00106 0.00932
P7 0.00267 0.00256 0.00997
P8 -0.00330 0.00174 -0.01430
P9 -0.01495 0.05753 0.02706
P10 0.00204 0.00529 0.01168
P11 0.00005 0.00241 0.01015
P12 0.13619 -0.14932 -0.96539
O1 0.03583 -0.06997 0.18192
O2 0.00004 -0.00018 -0.00168
O3 0.00005 0.00085 -0.00361
O4 -0.01519 0.01878 0.02328
O5 0.00071 0.00282 0.00277
O6 0.00170 -0.00094 -0.00093
O7 -0.00059 -0.00048 -0.00245
O8 -0.00061 0.00072 0.00658
O9 -0.01401 0.00990 -0.01385
O10 0.00121 -0.00121 -0.00026
O11 -0.00132 0.00268 -0.00622
O12 -0.00175 -0.00010 0.00427
O13 -0.00084 0.00069 0.00344
O14 -0.00004 -0.00107 -0.00399
O15 -0.00083 0.00146 -0.00550
O16 0.00046 0.00078 0.00346
O17 -0.00188 -0.00679 0.00055
O18 -0.00045 0.00136 -0.00292
O19 -0.00143 -0.00296 -0.00487
O20 0.00100 0.00344 0.00422
O21 0.00078 -0.00013 0.00091
O22 0.00377 0.00369 -0.00396
O23 -0.00063 0.00028 -0.00680
O24 -0.00055 0.00258 0.00595
O25 0.01184 -0.00621 0.00563
O26 -0.00124 -0.00773 -0.00625
O27 -0.00158 0.00111 -0.00391
O28 0.01857 0.07420 0.08960
O29 -0.02757 -0.00675 0.00175
O30 0.00014 -0.00190 -0.00908
O31 -0.00240 -0.00370 -0.00449
O32 0.03083 0.01193 0.09546
O33 0.00334 -0.01147 -0.00791
O34 -0.00064 -0.00089 -0.00317
O35 0.00035 0.00162 -0.00556
O36 -0.25973 0.11160 0.53603

P12 moved by -0.00143 -0.00108 -0.01489
K1 0.00026 0.00088 0.00010
K2 -0.00064 0.00105 -0.00293
K3 -0.00111 -0.00251 -0.00197
K4 0.00873 0.00233 -0.00485
Tl1 0.00162 0.00518 -0.00142
Tl2 -0.00076 -0.00117 0.00616
Tl3 0.01005 0.00553 0.01125
Tl4 -0.00116 -0.00070 -0.01155
Rb1 -0.00619 -0.01187 0.00361
Rb2 -0.00471 0.01069 -0.01382
Rb3 0.00046 -0.00068 -0.00326
Rb4 0.00538 -0.00768 -0.00968
P1 -0.11045 0.03262 -0.02214
P2 -0.00271 -0.00040 -0.00348
P3 -0.00133 0.00268 -0.00889
P4 0.00677 0.00996 0.01658
P5 -0.00226 0.00281 0.00359
P6 -0.00063 -0.00011 -0.01074
P7 -0.00010 -0.00053 -0.01246
P8 0.00799 -0.00216 0.01651
P9 0.01267 -0.05884 -0.02380
P10 -0.00599 -0.00348 -0.01294
P11 0.00018 0.00154 -0.00989
P12 -0.08832 0.13236 0.94086
O1 -0.04693 0.07922 -0.19515
O2 -0.00039 0.00000 0.00439
O3 0.00540 -0.00277 0.00664
O4 0.01718 -0.01624 -0.02372
O5 0.00045 -0.00024 -0.00171
O6 0.00286 0.00134 0.00198
O7 -0.00029 -0.00021 0.00297
O8 -0.00492 -0.00086 -0.00839
O9 0.01227 -0.01015 0.01714
O10 -0.00014 0.00187 0.00183
O11 -0.00011 -0.00104 0.00259
O12 0.00165 -0.00163 -0.00870
O13 -0.00234 -0.00210 -0.00262
O14 -0.00181 0.00292 0.00714
O15 0.00500 -0.00067 0.00612
O16 -0.00025 -0.00127 -0.00464
O17 0.00292 0.00716 -0.00093
O18 0.00136 -0.00051 0.00389
O19 -0.00098 -0.00163 0.00413
O20 -0.00305 -0.00287 -0.00533
O21 0.00054 0.00025 -0.00005
O22 -0.00323 -0.00374 0.00428
O23 -0.00080 -0.00141 0.00436
O24 -0.00057 -0.00283 -0.00776
O25 -0.01408 0.00755 -0.00784
O26 -0.00087 0.00143 0.00475
O27 0.00107 -0.00057 0.00260
O28 -0.01751 -0.07413 -0.08973
O29 0.02896 0.01006 -0.00209
O30 0.00407 0.00170 0.00914
O31 0.00102 -0.00237 0.00488
O32 -0.04107 -0.01360 -0.09570
O33 -0.00212 0.01085 0.00843
O34 -0.00008 0.00303 0.00729
O35 -0.00118 -0.00172 0.00539
O36 0.23029 -0.10237 -0.50040

O1 moved by 0.01500 0.00001 -0.00002
K1 0.00010 0.00099 0.00011
K2 -0.00101 0.00154 -0.00218
K3 0.00102 -0.00266 -0.00083
K4 -0.00752 0.00006 0.00437
Tl1 0.00406 0.00175 0.00121
Tl2 0.00058 0.00181 -0.00028
Tl3 -0.00492 -0.00139 0.00485
Tl4 0.00267 -0.00237 -0.00250
Rb1 -0.00235 -0.00473 -0.00134
Rb2 0.00001 0.00118 -0.00245
Rb3 -0.00044 0.00040 0.00030
Rb4 0.00093 -0.00092 -0.00102
P1 0.23463 -0.01794 0.04489
P2 -0.00068 -0.00027 -0.00160
P3 0.00015 0.00153 -0.00254
P4 0.01647 0.03034 0.01161
P5 -0.00793 0.00421 0.00097
P6 -0.00095 -0.00116 -0.00331
P7 0.00009 -0.00028 -0.00359
P8 -0.00142 0.00569 0.00076
P9 -0.00496 0.01342 0.01222
P10 -0.00183 0.00012 -0.00362
P11 0.00017 0.00149 -0.00117
P12 0.09975 -0.01679 0.03469
O1 -0.46647 0.11299 -0.15603
O2 -0.00034 -0.00015 0.00208
O3 0.00316 -0.00129 0.00262
O4 0.03323 -0.03647 -0.02077
O5 0.00368 0.00122 -0.00026
O6 0.00184 0.00000 0.00121
O7 -0.00005 -0.00032 0.00070
O8 -0.01047 -0.00290 -0.00239
O9 0.01932 -0.01698 0.02502
O10 0.00016 0.00038 0.00195
O11 -0.00106 0.00027 -0.00124
O12 0.00000 -0.00643 -0.00761
O13 0.00068 -0.00621 0.00171
O14 -0.00108 0.00202 0.00301
O15 0.00271 0.00021 0.00162
O16 0.00151 -0.00339 -0.00246
O17 -0.00084 -0.00480 -0.00189
O18 0.00064 0.00043 0.00108
O19 -0.00133 -0.00192 0.00039
O20 0.00018 -0.00063 -0.00118
O21 0.00189 -0.00087 0.00032
O22 -0.00051 -0.00048 0.00174
O23 0.00034 -0.00028 0.00004
O24 0.00049 -0.00217 -0.00079
O25 0.00199 -0.00306 -0.00085
O26 -0.00101 -0.00234 0.00008
O27 -0.00037 0.00006 0.00020
O28 -0.00604 -0.02268 -0.00050
O29 0.05122 0.01691 0.00914
O30 0.00195 0.00010 0.00186
O31 -0.00015 -0.00200 0.00142
O32 0.05623 -0.02912 0.04824
O33 0.00054 -0.00523 -0.00493
O34 0.00001 0.00153 0.00376
O35 -0.00085 0.00007 0.00008
O36 -0.01776 -0.00246 0.00308

O1 moved by -0.01500 -0.00001 0.00002
K1 0.00079 -0.00011 0.00027
K2 0.00107 -0.00153 0.00234
K3 0.00017 0.00220 -0.00041
K4 0.00832 0.00098 -0.00448
Tl1 -0.00326 -0.00150 -0.00119
Tl2 -0.00128 -0.00324 0.00059
Tl3 0.00470 -0.00013 -0.00435
Tl4 -0.00333 0.00282 0.00188
Rb1 0.00296 0.00390 0.00244
Rb2 0.00051 -0.00090 0.00274
Rb3 0.00018 -0.00057 -0.00009
Rb4 -0.00085 0.00160 0.00002
P1 -0.26098 0.02327 -0.05490
P2 -0.00201 -0.00144 0.00204
P3 0.00048 0.00040 0.00060
P4 -0.01241 -0.02966 -0.00866
P5 0.00507 -0.00399 -0.00075
P6 -0.00173 0.00001 0.00199
P7 0.00247 0.00234 0.00119
P8 0.00618 -0.00634 0.00149
P9 0.00282 -0.01437 -0.01016
P10 -0.00219 0.00166 0.00241
P11 0.00007 0.00244 0.00148
P12 -0.09467 0.01571 -0.03143
O1 0.49309 -0.11858 0.16238
O2 -0.00001 -0.00004 0.00060
O3 0.00228 -0.00063 0.00037
O4 -0.03260 0.04041 0.02131
O5 -0.00255 0.00141 0.00134
O6 0.00271 0.00039 -0.00018
O7 -0.00083 -0.00035 -0.00019
O8 0.00510 0.00276 0.00061
O9 -0.02164 0.01752 -0.02268
O10 0.00091 0.00030 -0.00042
O11 -0.00037 0.00137 -0.00240
O12 -0.00008 0.00483 0.00331
O13 -0.00389 0.00492 -0.00090
O14 -0.00076 -0.00022 0.00007
O15 0.00147 0.00058 -0.00103
O16 -0.00133 0.00302 0.00133
O17 0.00194 0.00547 0.00182
O18 0.00029 0.00042 -0.00015
O19 -0.00110 -0.00270 -0.00113
O20 -0.00226 0.00126 0.00009
O21 -0.00059 0.00102 0.00056
O22 0.00106 0.00045 -0.00149
O23 -0.00178 -0.00086 -0.00253
O24 -0.00163 0.00198 -0.00105
O25 -0.00444 0.00455 -0.00126
O26 -0.00109 -0.00396 -0.00160
O27 -0.00015 0.00050 -0.00155
O28 0.00745 0.02557 -0.00022
O29 -0.05200 -0.01465 -0.00986
O30 0.00230 -0.00027 -0.00180
O31 -0.00124 -0.00408 -0.00108
O32 -0.05863 0.02753 -0.04733
O33 0.00063 0.00437 0.00571
O34 -0.00068 0.00061 0.00033
O35 0.00003 -0.00013 -0.00027
O36 0.01736 0.00170 -0.00573

O1 moved by 0.00078 0.01498 -0.00001
K1 0.00060 -0.00031 0.00030
K2 0.00072 -0.00097 0.00181
K3 0.00011 -0.00181 -0.00180
K4 0.00038 0.00386 -0.00124
Tl1 -0.00122 -0.00545 0.00151
Tl2 -0.00130 -0.00500 0.00106
Tl3 -0.00037 0.00001 0.00187
Tl4 -0.00138 0.00332 0.00049
Rb1 -0.00008 0.00047 -0.00109
Rb2 0.00053 -0.00034 0.00180
Rb3 -0.00003 -0.00111 -0.00028
Rb4 -0.00049 0.00157 -0.00050
P1 0.00448 0.07392 -0.01387
P2 -0.00149 -0.00176 0.00157
P3 0.00052 -0.00067 0.00051
P4 0.00348 -0.01473 -0.00418
P5 0.00235 -0.00616 -0.00092
P6 -0.00139 -0.00069 0.00143
P7 0.00177 0.00327 -0.00139
P8 0.00502 -0.00784 0.00289
P9 0.00902 -0.01780 -0.02002
P10 -0.00173 0.00241 0.00068
P11 0.00007 0.00209 0.00255
P12 -0.02578 0.10828 -0.07536
O1 0.08707 -0.22058 0.13278
O2 -0.00014 0.00042 0.00092
O3 0.00203 -0.00029 0.00036
O4 -0.02932 0.01276 0.01218
O5 -0.00002 0.00309 0.00071
O6 0.00242 0.00045 -0.00002
O7 -0.00057 -0.00011 -0.00047
O8 -0.00423 0.00885 0.00375
O9 -0.03295 0.00571 -0.02471
O10 0.00055 0.00080 0.00004
O11 -0.00103 0.00248 -0.00303
O12 -0.00160 0.00199 0.00153
O13 -0.00431 0.00282 -0.00081
O14 -0.00091 0.00021 0.00101
O15 0.00213 -0.00007 0.00012
O16 -0.00086 0.00438 0.00151
O17 0.00203 0.00824 0.00340
O18 0.00028 0.00059 -0.00012
O19 -0.00102 -0.00212 -0.00083
O20 -0.00168 0.00190 -0.00088
O21 0.00017 0.00231 0.00021
O22 0.00050 0.00048 -0.00097
O23 -0.00096 -0.00119 -0.00046
O24 -0.00138 0.00200 -0.00171
O25 -0.00655 0.00517 -0.00171
O26 -0.00102 -0.00428 -0.00191
O27 -0.00050 0.00061 -0.00169
O28 -0.01623 0.05390 -0.01354
O29 0.02968 -0.00691 0.00919
O30 0.00195 -0.00054 -0.00079
O31 -0.00106 -0.00436 -0.00034
O32 -0.01147 -0.00725 -0.00779
O33 -0.00188 0.00417 0.00683
O34 -0.00025 0.00009 0.00125
O35 -0.00015 -0.00027 -0.00139
O36 -0.00248 -0.01005 -0.01041

O1 moved by -0.00078 -0.01498 0.00001
K1 0.00028 0.00119 0.00008
K2 -0.00069 0.00102 -0.00171
K3 0.00111 0.00127 0.00055
K4 0.00017 -0.00282 0.00119
Tl1 0.00209 0.00577 -0.00145
Tl2 0.00064 0.00365 -0.00080
Tl3 0.00021 -0.00159 -0.00118
Tl4 0.00081 -0.00294 -0.00117
Rb1 0.00063 -0.00133 0.00221
Rb2 -0.00005 0.00064 -0.00157
Rb3 -0.00024 0.00095 0.00050
Rb4 0.00061 -0.00092 -0.00053
P1 -0.00109 -0.07399 0.01296
P2 -0.00119 0.00007 -0.00118
P3 0.00011 0.00261 -0.00248
P4 0.00109 0.01618 0.00743
P5 -0.00534 0.00652 0.00118
P6 -0.00128 -0.00048 -0.00280
P7 0.00076 -0.00124 -0.00109
P8 -0.00039 0.00735 -0.00068
P9 -0.01150 0.01729 0.02286
P10 -0.00231 -0.00064 -0.00194
P11 0.00017 0.00185 -0.00228
P12 0.03287 -0.10831 0.08064
O1 -0.09510 0.22235 -0.13919
O2 -0.00021 -0.00061 0.00178
O3 0.00342 -0.00162 0.00266
O4 0.03092 -0.01043 -0.01243
O5 0.00120 -0.00051 0.00036
O6 0.00212 -0.00006 0.00107
O7 -0.00031 -0.00058 0.00098
O8 -0.00143 -0.00884 -0.00545
O9 0.03101 -0.00608 0.02773
O10 0.00052 -0.00013 0.00152
O11 -0.00042 -0.00085 -0.00060
O12 0.00148 -0.00376 -0.00598
O13 0.00112 -0.00427 0.00164
O14 -0.00093 0.00162 0.00212
O15 0.00207 0.00085 0.00050
O16 0.00108 -0.00485 -0.00270
O17 -0.00099 -0.00779 -0.00360
O18 0.00065 0.00026 0.00106
O19 -0.00141 -0.00249 0.00010
O20 -0.00036 -0.00128 -0.00021
O21 0.00116 -0.00220 0.00066
O22 0.00001 -0.00051 0.00125
O23 -0.00046 0.00006 -0.00198
O24 0.00029 -0.00224 -0.00013
O25 0.00432 -0.00379 -0.00040
O26 -0.00108 -0.00201 0.00040
O27 -0.00002 -0.00006 0.00038
O28 0.01846 -0.05404 0.01353
O29 -0.02847 0.01035 -0.00955
O30 0.00232 0.00038 0.00089
O31 -0.00033 -0.00170 0.00073
O32 0.00782 0.00641 0.00766
O33 0.00316 -0.00517 -0.00629
O34 -0.00040 0.00204 0.00285
O35 -0.00068 0.00020 0.00121
O36 0.00205 0.00923 0.00870

O1 moved by 0.00143 0.00108 0.01489
K1 0.00039 0.00078 -0.00059
K2 -0.00112 0.00200 -0.00280
K3 0.00053 -0.00172 -0.00008
K4 -0.00086 -0.00068 0.00277
Tl1 0.00315 0.00573 0.00159
Tl2 -0.00001 0.00112 0.00039
Tl3 0.00071 0.00075 0.00390
Tl4 0.00091 -0.00321 -0.00667
Rb1 -0.00161 -0.00400 0.00021
Rb2 -0.00116 0.00225 -0.00341
Rb3 -0.00003 0.00010 -0.00047
Rb4 0.00163 -0.00237 -0.00402
P1 0.04601 -0.00900 0.08849
P2 -0.00164 -0.00008 -0.00364
P3 -0.00065 0.00149 -0.00454
P4 0.00493 0.00169 0.00851
P5 -0.00279 0.00447 0.00456
P6 -0.00071 -0.00117 -0.00619
P7 0.00009 -0.00179 -0.00594
P8 0.00122 0.00397 0.00350
P9 -0.00490 0.00537 0.02342
P10 -0.00237 -0.00081 -0.00636
P11 0.00002 0.00257 -0.00523
P12 0.06134 -0.06900 0.19250
O1 -0.20062 0.14243 -0.34285
O2 -0.00025 0.00015 0.00306
O3 0.00399 -0.00171 0.00402
O4 -0.01137 0.00539 -0.01309
O5 0.00093 -0.00009 -0.00193
O6 0.00240 0.00034 0.00207
O7 -0.00023 -0.00084 0.00179
O8 -0.00571 0.00211 -0.00333
O9 0.04396 -0.02702 0.02907
O10 0.00015 0.00052 0.00273
O11 -0.00056 -0.00039 -0.00011
O12 0.00034 -0.00127 -0.00405
O13 -0.00202 -0.00131 -0.00297
O14 -0.00134 0.00280 0.00452
O15 0.00312 0.00025 0.00289
O16 0.00057 -0.00325 -0.00335
O17 0.00018 -0.00354 -0.00462
O18 0.00075 0.00035 0.00207
O19 -0.00105 -0.00123 0.00146
O20 -0.00093 -0.00100 -0.00187
O21 0.00094 -0.00079 -0.00085
O22 -0.00132 -0.00110 0.00303
O23 -0.00021 -0.00008 0.00064
O24 0.00034 -0.00200 -0.00194
O25 -0.00006 -0.00129 -0.00392
O26 -0.00111 -0.00136 0.00195
O27 0.00055 -0.00064 0.00178
O28 0.00370 -0.02052 -0.01423
O29 0.02970 0.01150 -0.01348
O30 0.00224 0.00039 0.00420
O31 0.00063 -0.00162 0.00269
O32 0.02723 -0.01581 0.00877
O33 -0.00107 0.00684 -0.00506
O34 -0.00077 0.00184 0.00492
O35 -0.00094 -0.00128 0.00260
O36 0.00481 -0.02525 0.05352

O1 moved by -0.00143 -0.00108 -0.01489
K1 0.00049 0.00011 0.00097
K2 0.00116 -0.00195 0.00290
K3 0.00069 0.00119 -0.00117
K4 0.00144 0.00172 -0.00284
Tl1 -0.00229 -0.00541 -0.00158
Tl2 -0.00066 -0.00246 -0.00008
Tl3 -0.00084 -0.00230 -0.00319
Tl4 -0.00150 0.00361 0.00599
Rb1 0.00214 0.00309 0.00092
Rb2 0.00162 -0.00190 0.00362
Rb3 -0.00023 -0.00025 0.00068
Rb4 -0.00147 0.00296 0.00296
P1 -0.04644 0.00955 -0.08964
P2 -0.00105 -0.00160 0.00404
P3 0.00128 0.00048 0.00254
P4 -0.00042 -0.00004 -0.00521
P5 -0.00023 -0.00409 -0.00433
P6 -0.00195 0.00001 0.00478
P7 0.00245 0.00383 0.00342
P8 0.00344 -0.00445 -0.00125
P9 0.00254 -0.00593 -0.02086
P10 -0.00171 0.00255 0.00507
P11 0.00022 0.00134 0.00546
P12 -0.04992 0.06000 -0.18036
O1 0.19149 -0.13332 0.32866
O2 -0.00010 -0.00035 -0.00035
O3 0.00147 -0.00022 -0.00098
O4 0.01364 -0.00312 0.01241
O5 0.00025 0.00267 0.00300
O6 0.00215 0.00006 -0.00102
O7 -0.00065 0.00016 -0.00126
O8 0.00010 -0.00231 0.00148
O9 -0.04649 0.02755 -0.02614
O10 0.00091 0.00015 -0.00118
O11 -0.00088 0.00201 -0.00350
O12 -0.00041 -0.00053 -0.00047
O13 -0.00113 -0.00015 0.00383
O14 -0.00051 -0.00097 -0.00137
O15 0.00109 0.00053 -0.00225
O16 -0.00035 0.00277 0.00216
O17 0.00088 0.00403 0.00446
O18 0.00018 0.00049 -0.00111
O19 -0.00138 -0.00340 -0.00217
O20 -0.00112 0.00160 0.00076
O21 0.00038 0.00089 0.00174
O22 0.00182 0.00104 -0.00274
O23 -0.00121 -0.00106 -0.00305
O24 -0.00145 0.00175 0.00008
O25 -0.00224 0.00268 0.00181
O26 -0.00098 -0.00491 -0.00344
O27 -0.00107 0.00119 -0.00310
O28 -0.00202 0.02235 0.01322
O29 -0.02822 -0.00817 0.01357
O30 0.00205 -0.00054 -0.00407
O31 -0.00203 -0.00444 -0.00230
O32 -0.03016 0.01452 -0.00883
O33 0.00233 -0.00779 0.00569
O34 0.00012 0.00030 -0.00082
O35 0.00011 0.00122 -0.00276
O36 -0.00529 0.02330 -0.05281

O2 moved by 0.01500 0.00001 -0.00002
K1 -0.00482 0.00145 0.00089
K2 -0.00069 -0.00091 0.00151
K3 0.00054 0.00024 0.00012
K4 0.00007 0.00073 -0.00007
Tl1 0.00125 -0.00076 0.00005
Tl2 0.00129 -0.00136 0.00063
Tl3 -0.00050 -0.00056 -0.00029
Tl4 0.00022 0.00022 -0.00058
Rb1 -0.00002 0.00014 0.00124
Rb2 0.00100 -0.00091 0.00059
Rb3 -0.00321 -0.00163 -0.00156
Rb4 0.00070 -0.00049 -0.00114
P1 0.00117 0.00007 -0.00063
P2 0.09085 0.05592 0.00708
P3 0.10237 -0.03417 -0.07051
P4 0.00291 0.00064 0.00118
P5 -0.00192 0.00006 0.00092
P6 -0.00910 0.01272 -0.01936
P7 -0.00105 0.00381 0.00025
P8 0.00148 -0.00018 0.00242
P9 -0.00075 0.00005 0.00143
P10 -0.00349 0.00368 -0.00074
P11 -0.00337 0.01012 -0.00189
P12 0.00223 0.00061 0.00024
O1 -0.00176 -0.00064 -0.00013
O2 -0.20077 0.00256 0.08667
O3 0.03739 -0.03360 -0.00803
O4 0.00083 0.00128 -0.00010
O5 0.00057 0.00144 0.00028
O6 0.01489 0.04039 0.01483
O7 0.00456 -0.00644 0.00329
O8 -0.00319 -0.00016 -0.00107
O9 -0.00097 -0.00006 0.00185
O10 -0.00857 -0.02329 -0.01883
O11 -0.01056 -0.00424 -0.01335
O12 0.00023 -0.00087 -0.00162
O13 -0.00168 -0.00070 0.00037
O14 -0.00009 -0.00361 0.00143
O15 0.00363 -0.00072 0.00095
O16 0.00034 -0.00049 -0.00119
O17 0.00027 0.00011 -0.00040
O18 0.00657 0.00011 0.00361
O19 -0.01235 0.00981 0.00702
O20 -0.00077 0.00048 -0.00087
O21 0.00113 0.00027 0.00004
O22 0.00135 -0.00302 0.00481
O23 -0.00017 -0.00161 -0.00196
O24 -0.00009 -0.00005 -0.00197
O25 -0.00129 0.00081 -0.00155
O26 -0.00030 -0.00574 -0.00195
O27 -0.00743 -0.01717 0.00404
O28 0.00080 0.00101 -0.00048
O29 0.00049 0.00150 -0.00005
O30 0.00225 -0.00060 0.00009
O31 -0.00057 -0.00348 -0.00035
O32 -0.00205 -0.00059 -0.00024
O33 0.00059 -0.00054 0.00039
O34 0.00051 0.00050 0.00188
O35 -0.00032 -0.00175 0.00173
O36 -0.00060 -0.00035 -0.00088

O2 moved by -0.01500 -0.00001 0.00002
K1 0.00569 -0.00054 -0.00049
K2 0.00072 0.00094 -0.00139
K3 0.00067 -0.00074 -0.00136
K4 0.00053 0.00031 0.00000
Tl1 -0.00039 0.00106 -0.00001
Tl2 -0.00197 0.00001 -0.00035
Tl3 0.00036 -0.00100 0.00096
Tl4 -0.00082 0.00016 -0.00008
Rb1 0.00059 -0.00101 -0.00013
Rb2 -0.00052 0.00123 -0.00035
Rb3 0.00295 0.00147 0.00175
Rb4 -0.00058 0.00110 0.00010
P1 0.00057 -0.00026 -0.00049
P2 -0.09171 -0.05684 -0.00657
P3 -0.10094 0.03834 0.07107
P4 0.00149 0.00060 0.00200
P5 -0.00104 0.00027 -0.00068
P6 0.00642 -0.01399 0.01826
P7 0.00361 -0.00183 -0.00275
P8 0.00320 -0.00035 -0.00017
P9 -0.00159 -0.00068 0.00105
P10 -0.00055 -0.00196 -0.00052
P11 0.00389 -0.00611 0.00222
P12 0.00160 0.00077 -0.00016
O1 -0.00143 -0.00073 0.00000
O2 0.19963 -0.00608 -0.08690
O3 -0.03335 0.03276 0.01149
O4 0.00111 0.00134 -0.00028
O5 0.00060 0.00115 0.00079
O6 -0.01086 -0.04092 -0.01410
O7 -0.00537 0.00560 -0.00271
O8 -0.00236 0.00002 -0.00072
O9 -0.00059 -0.00026 0.00168
O10 0.00955 0.02388 0.02013
O11 0.00929 0.00572 0.00986
O12 -0.00031 -0.00086 -0.00282
O13 -0.00151 -0.00071 0.00046
O14 -0.00175 0.00552 0.00169
O15 0.00055 0.00152 -0.00034
O16 -0.00013 0.00005 0.00002
O17 0.00080 0.00042 0.00027
O18 -0.00567 0.00074 -0.00272
O19 0.00995 -0.01416 -0.00769
O20 -0.00128 0.00013 -0.00023
O21 0.00019 -0.00016 0.00084
O22 -0.00083 0.00301 -0.00461
O23 -0.00125 0.00050 -0.00048
O24 -0.00102 -0.00018 0.00012
O25 -0.00104 0.00061 -0.00055
O26 -0.00183 -0.00053 0.00045
O27 0.00665 0.01792 -0.00535
O28 0.00096 0.00103 -0.00028
O29 0.00081 0.00186 -0.00025
O30 0.00202 0.00046 0.00001
O31 -0.00081 -0.00256 0.00073
O32 -0.00202 -0.00033 -0.00007
O33 0.00063 -0.00037 0.00029
O34 -0.00117 0.00165 0.00222
O35 -0.00056 0.00168 -0.00192
O36 0.00029 -0.00070 -0.00089

O2 moved by 0.00078 0.01498 -0.00001
K1 0.00060 0.00511 -0.00028
K2 -0.00054 0.00152 0.00411
K3 0.00141 -0.00047 -0.00389
K4 0.00045 -0.00075 0.00002
Tl1 -0.00084 0.00259 -0.00049
Tl2 -0.00205 0.00435 -0.00331
Tl3 0.00031 -0.00180 0.00157
Tl4 -0.00171 -0.01046 -0.00129
Rb1 0.00119 -0.00281 -0.00225
Rb2 -0.00092 0.00004 0.00438
Rb3 -0.00310 0.00207 -0.00285
Rb4 -0.00091 -0.00503 -0.00130
P1 0.00105 -0.00220 -0.00287
P2 0.04865 0.22176 0.05636
P3 -0.01395 0.11947 0.05573
P4 0.00181 -0.00112 -0.00345
P5 -0.00173 0.00208 -0.00297
P6 0.00806 -0.01376 0.01704
P7 0.00525 -0.00972 -0.00211
P8 0.00234 0.00168 -0.00112
P9 -0.00133 0.00129 -0.00292
P10 -0.00161 -0.01316 0.00059
P11 0.03699 -0.00353 0.01378
P12 0.00137 -0.00045 0.00010
O1 -0.00166 -0.00016 0.00015
O2 -0.00151 -0.50520 -0.19895
O3 -0.03291 0.01034 0.00437
O4 0.00089 0.00353 0.00175
O5 0.00062 0.00052 0.00142
O6 0.02991 0.02752 0.01078
O7 -0.00695 -0.00400 -0.00333
O8 -0.00230 0.00008 0.00114
O9 -0.00144 0.00116 0.00289
O10 -0.00501 0.03130 0.03184
O11 -0.00575 -0.01781 0.00345
O12 -0.00048 -0.00023 0.00079
O13 -0.00050 -0.00142 0.00262
O14 -0.00325 0.00805 0.00233
O15 -0.00082 0.00509 -0.00253
O16 -0.00005 -0.00111 0.00041
O17 0.00028 -0.00084 0.00229
O18 -0.00286 0.00092 -0.00339
O19 -0.00742 0.06175 0.05135
O20 -0.00053 -0.00048 0.00038
O21 0.00026 -0.00202 0.00232
O22 -0.00319 0.00209 -0.00781
O23 -0.00197 0.00354 -0.00121
O24 -0.00115 -0.00220 -0.00026
O25 -0.00016 -0.00027 0.00066
O26 -0.00506 0.00516 0.00098
O27 -0.02480 0.05529 -0.02198
O28 0.00064 0.00124 0.00092
O29 0.00091 0.00290 0.00023
O30 0.00259 0.00576 -0.00114
O31 -0.00080 0.00174 -0.00094
O32 -0.00192 0.00052 -0.00006
O33 0.00086 -0.00055 0.00295
O34 -0.00038 0.00452 0.00218
O35 -0.00446 0.00552 -0.00812
O36 -0.00041 0.00106 -0.00104

O2 moved by -0.00078 -0.01498 0.00001
K1 0.00029 -0.00430 0.00066
K2 0.00058 -0.00155 -0.00406
K3 -0.00021 0.00000 0.00270
K4 0.00013 0.00180 -0.00009
Tl1 0.00173 -0.00238 0.00057
Tl2 0.00140 -0.00579 0.00365
Tl3 -0.00045 0.00026 -0.00093
Tl4 0.00112 0.01088 0.00059
Rb1 -0.00063 0.00197 0.00341
Rb2 0.00146 0.00048 -0.00427
Rb3 0.00285 -0.00222 0.00309
Rb4 0.00105 0.00573 0.00028
P1 0.00069 0.00203 0.00177
P2 -0.05767 -0.25063 -0.06605
P3 0.01088 -0.11386 -0.05130
P4 0.00260 0.00236 0.00671
P5 -0.00124 -0.00179 0.00329
P6 -0.01083 0.01281 -0.01871
P7 -0.00276 0.01190 -0.00035
P8 0.00234 -0.00223 0.00340
P9 -0.00101 -0.00190 0.00544
P10 -0.00248 0.01510 -0.00185
P11 -0.03747 0.00740 -0.01376
P12 0.00247 0.00185 -0.00002
O1 -0.00153 -0.00121 -0.00028
O2 0.01110 0.53125 0.20572
O3 0.03845 -0.01273 -0.00114
O4 0.00105 -0.00093 -0.00215
O5 0.00054 0.00210 -0.00037
O6 -0.02656 -0.02780 -0.01008
O7 0.00615 0.00348 0.00389
O8 -0.00325 -0.00022 -0.00298
O9 -0.00011 -0.00148 0.00064
O10 0.00649 -0.03178 -0.03178
O11 0.00463 0.01923 -0.00792
O12 0.00040 -0.00150 -0.00527
O13 -0.00270 0.00004 -0.00184
O14 0.00142 -0.00635 0.00078
O15 0.00506 -0.00437 0.00319
O16 0.00027 0.00067 -0.00161
O17 0.00078 0.00137 -0.00247
O18 0.00384 -0.00010 0.00440
O19 0.00511 -0.06445 -0.05065
O20 -0.00153 0.00110 -0.00150
O21 0.00109 0.00218 -0.00149
O22 0.00369 -0.00216 0.00814
O23 0.00056 -0.00474 -0.00123
O24 0.00005 0.00200 -0.00160
O25 -0.00217 0.00169 -0.00278
O26 0.00305 -0.01155 -0.00252
O27 0.02496 -0.05706 0.02167
O28 0.00112 0.00079 -0.00170
O29 0.00038 0.00044 -0.00053
O30 0.00168 -0.00599 0.00124
O31 -0.00059 -0.00786 0.00133
O32 -0.00215 -0.00147 -0.00026
O33 0.00036 -0.00037 -0.00229
O34 -0.00027 -0.00242 0.00190
O35 0.00375 -0.00565 0.00811
O36 0.00009 -0.00213 -0.00073

O2 moved by 0.00143 0.00108 0.01489
K1 0.00252 0.00201 0.00035
K2 0.00131 0.00278 0.00329
K3 0.00189 -0.00253 -0.00459
K4 0.00027 0.00028 -0.00060
Tl1 -0.00229 0.00390 -0.00465
Tl2 -0.00278 0.00189 -0.00698
Tl3 -0.00011 -0.00061 -0.00045
Tl4 -0.00094 -0.00509 -0.00058
Rb1 0.00127 -0.00260 -0.00249
Rb2 0.00000 0.00098 0.00363
Rb3 -0.00275 -0.00016 -0.00050
Rb4 -0.00091 -0.00293 -0.00044
P1 0.00072 -0.00019 -0.00462
P2 0.01225 0.05454 0.09532
P3 -0.05007 0.07977 0.18456
P4 0.00112 -0.00014 -0.00447
P5 -0.00153 0.00103 -0.00662
P6 0.00084 -0.00562 0.02014
P7 0.00329 -0.00374 0.00135
P8 0.00289 -0.00057 -0.00494
P9 -0.00221 -0.00055 -0.00377
P10 -0.00118 -0.00444 0.00334
P11 0.00450 0.00150 0.00866
P12 0.00115 0.00033 -0.00290
O1 -0.00087 -0.00111 0.00162
O2 0.07124 -0.24666 -0.33797
O3 -0.01319 0.00703 -0.01359
O4 0.00103 0.00283 0.00223
O5 0.00152 0.00065 0.00260
O6 0.02102 0.02385 -0.01042
O7 -0.00033 -0.00340 -0.00302
O8 -0.00222 0.00070 0.00256
O9 -0.00142 -0.00067 0.00375
O10 -0.00723 0.05242 0.03041
O11 -0.02565 0.01240 0.05029
O12 -0.00076 -0.00016 0.00083
O13 -0.00013 -0.00168 0.00382
O14 -0.00226 0.00287 -0.00120
O15 0.00029 0.00263 -0.00239
O16 -0.00037 0.00106 0.00274
O17 0.00093 0.00040 0.00381
O18 -0.00182 0.00051 -0.00423
O19 -0.00678 0.03410 0.01169
O20 -0.00052 0.00004 0.00169
O21 -0.00098 -0.00179 0.00399
O22 0.00600 -0.00426 -0.00479
O23 -0.00159 0.00223 -0.00249
O24 -0.00204 -0.00108 0.00211
O25 0.00026 -0.00005 0.00180
O26 -0.00133 -0.00141 -0.00373
O27 -0.00301 -0.00978 -0.01531
O28 0.00066 0.00181 0.00190
O29 0.00064 0.00210 0.00131
O30 0.00217 0.00204 -0.00248
O31 -0.00088 -0.00108 -0.00138
O32 -0.00165 0.00008 0.00088
O33 0.00098 -0.00060 0.00287
O34 -0.00017 0.00231 0.00075
O35 -0.00040 0.00178 -0.00319
O36 -0.00032 0.00005 0.00052

O2 moved by -0.00143 -0.00108 -0.01489
K1 -0.00165 -0.00110 0.00001
K2 -0.00126 -0.00271 -0.00312
K3 -0.00066 0.00199 0.00331
K4 0.00033 0.00076 0.00055
Tl1 0.00308 -0.00353 0.00465
Tl2 0.00211 -0.00325 0.00727
Tl3 -0.00003 -0.00096 0.00109
Tl4 0.00033 0.00539 -0.00008
Rb1 -0.00071 0.00173 0.00359
Rb2 0.00049 -0.00063 -0.00339
Rb3 0.00245 0.00001 0.00073
Rb4 0.00103 0.00353 -0.00061
P1 0.00103 0.00001 0.00349
P2 -0.01527 -0.05967 -0.09514
P3 0.04310 -0.06778 -0.17536
P4 0.00329 0.00139 0.00759
P5 -0.00143 -0.00068 0.00682
P6 -0.00347 0.00445 -0.02149
P7 -0.00072 0.00572 -0.00381
P8 0.00179 0.00002 0.00715
P9 -0.00016 -0.00012 0.00623
P10 -0.00287 0.00611 -0.00461
P11 -0.00387 0.00232 -0.00827
P12 0.00268 0.00104 0.00295
O1 -0.00232 -0.00026 -0.00173
O2 -0.06288 0.23921 0.32802
O3 0.01855 -0.00902 0.01633
O4 0.00091 -0.00022 -0.00260
O5 -0.00035 0.00193 -0.00152
O6 -0.01650 -0.02338 0.01188
O7 -0.00062 0.00271 0.00348
O8 -0.00333 -0.00085 -0.00433
O9 -0.00014 0.00034 -0.00022
O10 0.00876 -0.05304 -0.02960
O11 0.02314 -0.01068 -0.05165
O12 0.00067 -0.00157 -0.00522
O13 -0.00305 0.00026 -0.00296
O14 0.00040 -0.00102 0.00432
O15 0.00388 -0.00182 0.00298
O16 0.00058 -0.00149 -0.00389
O17 0.00015 0.00014 -0.00393
O18 0.00273 0.00033 0.00516
O19 0.00438 -0.03742 -0.01211
O20 -0.00154 0.00058 -0.00277
O21 0.00228 0.00189 -0.00309
O22 -0.00551 0.00426 0.00504
O23 0.00015 -0.00334 0.00002
O24 0.00092 0.00085 -0.00393
O25 -0.00258 0.00146 -0.00390
O26 -0.00080 -0.00480 0.00226
O27 0.00229 0.01082 0.01373
O28 0.00110 0.00025 -0.00263
O29 0.00066 0.00126 -0.00160
O30 0.00209 -0.00215 0.00257
O31 -0.00051 -0.00496 0.00175
O32 -0.00242 -0.00100 -0.00119
O33 0.00025 -0.00029 -0.00220
O34 -0.00049 -0.00015 0.00336
O35 -0.00047 -0.00179 0.00291
O36 0.00000 -0.00110 -0.00227

O3 moved by 0.01500 0.00001 -0.00002
K1 -0.00189 -0.00426 -0.00170
K2 0.00235 0.00067 0.00096
K3 0.00273 -0.00193 -0.00214
K4 -0.00016 0.00123 0.00015
Tl1 -0.00150 0.00248 -0.00326
Tl2 0.00069 -0.00254 -0.00044
Tl3 0.00001 0.00040 -0.00343
Tl4 0.00020 -0.00432 -0.00091
Rb1 -0.00012 0.00024 0.00037
Rb2 -0.00323 -0.00042 0.00225
Rb3 -0.00573 -0.00074 0.00339
Rb4 0.00091 0.00208 -0.00084
P1 0.00143 0.00217 -0.00282
P2 0.01095 0.02988 0.01107
P3 0.26215 -0.01515 0.06815
P4 0.00316 0.00155 0.00001
P5 -0.00151 -0.00119 -0.00156
P6 0.09442 -0.01257 0.02525
P7 -0.00345 0.01444 0.01092
P8 0.00200 -0.00173 -0.00213
P9 -0.00284 -0.00178 -0.00096
P10 -0.00666 0.00712 -0.00018
P11 -0.00731 0.00471 0.00109
P12 0.00163 0.00053 -0.00265
O1 -0.00114 -0.00141 0.00123
O2 0.03594 -0.03839 -0.01569
O3 -0.48109 0.10281 -0.17360
O4 0.00072 0.00068 0.00063
O5 0.00181 0.00147 0.00113
O6 -0.00517 -0.00261 -0.00113
O7 0.00295 0.00033 -0.00043
O8 -0.00355 -0.00006 0.00043
O9 -0.00157 -0.00127 0.00323
O10 0.00102 -0.00499 -0.00502
O11 0.01786 -0.01448 0.02223
O12 -0.00064 -0.00079 -0.00124
O13 -0.00158 -0.00080 0.00134
O14 -0.00808 -0.02399 0.00059
O15 0.00536 -0.00320 0.00028
O16 0.00014 0.00124 0.00078
O17 0.00143 0.00134 0.00133
O18 0.05257 -0.02823 0.05111
O19 0.04754 0.01484 0.01466
O20 -0.00090 0.00106 0.00063
O21 -0.00018 0.00042 0.00083
O22 -0.01857 -0.00053 0.00025
O23 -0.00080 -0.00430 -0.00607
O24 -0.00002 0.00076 0.00105
O25 -0.00022 0.00066 0.00011
O26 0.00047 -0.00621 -0.00255
O27 0.00302 -0.00543 0.00063
O28 0.00085 0.00203 0.00086
O29 -0.00014 0.00072 0.00128
O30 0.00403 -0.00093 -0.00102
O31 -0.00224 -0.00782 -0.00215
O32 -0.00153 -0.00067 0.00060
O33 0.00168 -0.00032 0.00124
O34 0.00119 -0.00148 0.00202
O35 0.00146 -0.00039 -0.00062
O36 -0.00083 -0.00098 0.00049

O3 moved by -0.01500 -0.00001 0.00002
K1 0.00273 0.00512 0.00210
K2 -0.00227 -0.00061 -0.00083
K3 -0.00148 0.00139 0.00087
K4 0.00074 -0.00018 -0.00021
Tl1 0.00230 -0.00212 0.00321
Tl2 -0.00132 0.00109 0.00069
Tl3 -0.00020 -0.00192 0.00399
Tl4 -0.00078 0.00462 0.00024
Rb1 0.00069 -0.00108 0.00075
Rb2 0.00372 0.00071 -0.00194
Rb3 0.00517 0.00059 -0.00308
Rb4 -0.00077 -0.00140 -0.00020
P1 0.00032 -0.00229 0.00164
P2 -0.01332 -0.03095 -0.01041
P3 -0.23483 0.01262 -0.05939
P4 0.00125 -0.00028 0.00314
P5 -0.00146 0.00150 0.00174
P6 -0.09776 0.01325 -0.02875
P7 0.00577 -0.01212 -0.01295
P8 0.00265 0.00116 0.00432
P9 0.00047 0.00110 0.00337
P10 0.00251 -0.00524 -0.00107
P11 0.00744 -0.00069 -0.00081
P12 0.00220 0.00083 0.00265
O1 -0.00203 0.00002 -0.00132
O2 -0.03478 0.03680 0.01758
O3 0.45775 -0.10095 0.16711
O4 0.00121 0.00191 -0.00100
O5 -0.00063 0.00112 -0.00004
O6 0.00954 0.00300 0.00215
O7 -0.00380 -0.00104 0.00094
O8 -0.00200 -0.00007 -0.00219
O9 0.00000 0.00092 0.00033
O10 0.00006 0.00554 0.00642
O11 -0.01864 0.01536 -0.02462
O12 0.00055 -0.00094 -0.00318
O13 -0.00159 -0.00062 -0.00048
O14 0.00658 0.02498 0.00247
O15 -0.00105 0.00392 0.00033
O16 0.00007 -0.00165 -0.00192
O17 -0.00035 -0.00079 -0.00142
O18 -0.05307 0.02970 -0.05148
O19 -0.04806 -0.01832 -0.01481
O20 -0.00114 -0.00042 -0.00170
O21 0.00149 -0.00031 0.00007
O22 0.01906 0.00014 0.00090
O23 -0.00059 0.00313 0.00351
O24 -0.00109 -0.00097 -0.00288
O25 -0.00208 0.00076 -0.00219
O26 -0.00254 -0.00016 0.00100
O27 -0.00349 0.00586 -0.00193
O28 0.00091 0.00005 -0.00157
O29 0.00141 0.00261 -0.00153
O30 0.00027 0.00076 0.00110
O31 0.00082 0.00164 0.00244
O32 -0.00252 -0.00027 -0.00089
O33 -0.00044 -0.00058 -0.00054
O34 -0.00180 0.00358 0.00206
O35 -0.00226 0.00029 0.00045
O36 0.00049 -0.00009 -0.00222

O3 moved by 0.00078 0.01498 -0.00001
K1 -0.00042 0.00110 -0.00185
K2 -0.00103 -0.00506 0.00191
K3 -0.00007 0.00213 -0.00013
K4 0.00062 -0.00049 -0.00063
Tl1 0.00171 -0.00197 0.00268
Tl2 -0.00113 0.00128 0.00010
Tl3 0.00049 -0.00129 0.00282
Tl4 -0.00144 -0.00182 -0.00199
Rb1 0.00052 -0.00137 0.00067
Rb2 0.00020 0.00143 0.00078
Rb3 -0.00002 0.00348 -0.00063
Rb4 -0.00078 -0.00280 0.00049
P1 0.00065 -0.00235 -0.00017
P2 0.00300 -0.01688 -0.00548
P3 0.01055 0.07564 -0.01186
P4 0.00188 -0.00117 0.00230
P5 -0.00142 0.00004 0.00282
P6 -0.03227 0.12344 -0.09191
P7 0.01333 -0.01476 -0.02435
P8 0.00294 0.00163 0.00207
P9 -0.00047 0.00243 0.00100
P10 0.00085 -0.00685 0.00124
P11 0.00438 -0.00547 0.00002
P12 0.00202 0.00085 0.00171
O1 -0.00191 -0.00004 -0.00077
O2 -0.03128 0.01135 0.01074
O3 0.08321 -0.24067 0.15524
O4 0.00100 0.00260 -0.00008
O5 -0.00019 0.00180 -0.00017
O6 -0.00104 0.00925 0.00522
O7 -0.00037 0.00215 -0.00008
O8 -0.00235 0.00008 -0.00187
O9 -0.00056 0.00164 0.00155
O10 -0.00163 0.00293 0.00496
O11 -0.03262 0.00477 -0.03073
O12 0.00016 -0.00031 -0.00244
O13 -0.00202 -0.00022 -0.00059
O14 -0.01793 0.05792 -0.01039
O15 -0.00364 0.00447 -0.00041
O16 0.00015 -0.00143 -0.00191
O17 -0.00017 -0.00121 -0.00062
O18 -0.00818 -0.00715 -0.00772
O19 0.02820 -0.01047 0.01105
O20 -0.00131 -0.00061 -0.00108
O21 0.00140 0.00011 -0.00119
O22 -0.00161 -0.00829 -0.01334
O23 -0.00312 0.00255 0.00516
O24 -0.00070 -0.00105 -0.00136
O25 -0.00119 -0.00001 -0.00097
O26 -0.00197 0.00190 0.00121
O27 -0.00380 0.00456 -0.00249
O28 0.00087 0.00004 -0.00088
O29 0.00122 0.00262 -0.00063
O30 0.00142 0.00164 -0.00020
O31 0.00032 0.00384 0.00416
O32 -0.00244 -0.00026 -0.00061
O33 0.00041 -0.00149 0.00112
O34 -0.00172 0.00316 0.00108
O35 -0.00088 0.00294 -0.00067
O36 0.00020 -0.00025 -0.00187

O3 moved by -0.00078 -0.01498 0.00001
K1 0.00131 -0.00021 0.00224
K2 0.00106 0.00509 -0.00181
K3 0.00128 -0.00262 -0.00109
K4 -0.00002 0.00153 0.00056
Tl1 -0.00085 0.00226 -0.00263
Tl2 0.00045 -0.00265 0.00020
Tl3 -0.00063 -0.00026 -0.00216
Tl4 0.00083 0.00227 0.00132
Rb1 0.00005 0.00051 0.00045
Rb2 0.00029 -0.00110 -0.00055
Rb3 -0.00019 -0.00364 0.00083
Rb4 0.00089 0.00342 -0.00150
P1 0.00109 0.00217 -0.00094
P2 -0.00587 0.01497 0.00581
P3 -0.01183 -0.07397 0.00940
P4 0.00251 0.00241 0.00090
P5 -0.00154 0.00029 -0.00257
P6 0.02609 -0.12227 0.08403
P7 -0.01062 0.01664 0.02145
P8 0.00175 -0.00217 0.00018
P9 -0.00188 -0.00306 0.00150
P10 -0.00485 0.00856 -0.00247
P11 -0.00410 0.00936 0.00022
P12 0.00181 0.00053 -0.00163
O1 -0.00129 -0.00133 0.00064
O2 0.03127 -0.01127 -0.00815
O3 -0.07243 0.23458 -0.14434
O4 0.00094 0.00002 -0.00031
O5 0.00135 0.00080 0.00124
O6 0.00573 -0.00903 -0.00428
O7 -0.00053 -0.00282 0.00061
O8 -0.00319 -0.00022 0.00006
O9 -0.00099 -0.00197 0.00198
O10 0.00273 -0.00222 -0.00340
O11 0.03145 -0.00305 0.02763
O12 -0.00024 -0.00141 -0.00201
O13 -0.00117 -0.00118 0.00141
O14 0.01560 -0.05368 0.01288
O15 0.00773 -0.00364 0.00104
O16 0.00006 0.00099 0.00074
O17 0.00124 0.00175 0.00047
O18 0.00872 0.00791 0.00843
O19 -0.03049 0.00576 -0.01171
O20 -0.00075 0.00123 -0.00002
O21 -0.00008 0.00001 0.00206
O22 0.00225 0.00801 0.01348
O23 0.00166 -0.00363 -0.00749
O24 -0.00041 0.00082 -0.00050
O25 -0.00114 0.00143 -0.00114
O26 -0.00014 -0.00816 -0.00270
O27 0.00328 -0.00397 0.00118
O28 0.00089 0.00200 0.00012
O29 0.00008 0.00073 0.00033
O30 0.00283 -0.00180 0.00030
O31 -0.00168 -0.00980 -0.00370
O32 -0.00163 -0.00067 0.00030
O33 0.00081 0.00057 -0.00046
O34 0.00104 -0.00101 0.00299
O35 0.00004 -0.00301 0.00051
O36 -0.00051 -0.00081 0.00010

O3 moved by 0.00143 0.00108 0.01489
K1 -0.00118 -0.00320 0.00008
K2 0.00174 0.00425 0.00064
K3 0.00122 -0.00306 -0.00605
K4 0.00011 0.00093 -0.00085
Tl1 -0.00187 0.00370 -0.00499
Tl2 0.00142 -0.00469 -0.00411
Tl3 -0.00241 0.00234 -0.00630
Tl4 -0.00032 -0.00292 -0.00019
Rb1 0.00013 0.00017 -0.00013
Rb2 0.00041 0.00076 0.00217
Rb3 -0.00207 -0.00111 0.00321
Rb4 0.00051 0.00202 -0.00021
P1 0.00116 0.00298 -0.00459
P2 0.00134 0.00337 0.00781
P3 0.06231 -0.00744 0.09693
P4 0.00207 0.00241 -0.00182
P5 -0.00184 0.00007 -0.00647
P6 0.04874 -0.06627 0.17702
P7 -0.00266 0.00508 0.02028
P8 0.00080 -0.00313 -0.00466
P9 -0.00225 -0.00252 -0.00392
P10 -0.00445 0.00514 0.00267
P11 -0.00186 0.00528 0.00376
P12 0.00156 0.00032 -0.00513
O1 -0.00046 -0.00190 0.00247
O2 -0.00911 0.00067 -0.01364
O3 -0.20287 0.14327 -0.33792
O4 0.00078 0.00036 0.00144
O5 0.00205 0.00076 0.00236
O6 -0.00116 0.00189 -0.00200
O7 -0.00017 -0.00147 -0.00174
O8 -0.00310 0.00064 0.00182
O9 -0.00143 -0.00230 0.00399
O10 0.00105 -0.00050 -0.00186
O11 0.04854 -0.02771 0.03153
O12 -0.00059 -0.00075 -0.00062
O13 -0.00035 -0.00162 0.00324
O14 0.00087 -0.01797 -0.01328
O15 0.00331 -0.00127 -0.00275
O16 0.00000 0.00240 0.00292
O17 0.00132 0.00145 0.00317
O18 0.03146 -0.01747 0.01419
O19 0.02837 0.00831 -0.01130
O20 -0.00002 0.00174 0.00192
O21 -0.00047 -0.00115 0.00399
O22 0.00067 -0.02677 0.05231
O23 -0.00253 0.00732 -0.00599
O24 -0.00079 0.00093 0.00173
O25 0.00013 0.00073 0.00136
O26 -0.00038 -0.00606 -0.00339
O27 -0.00004 -0.00077 -0.00350
O28 0.00056 0.00285 0.00242
O29 -0.00034 0.00053 0.00289
O30 0.00298 -0.00082 -0.00172
O31 -0.00097 -0.00560 -0.00405
O32 -0.00074 -0.00086 0.00156
O33 0.00089 -0.00011 0.00261
O34 0.00111 -0.00119 0.00047
O35 0.00031 -0.00052 -0.00146
O36 -0.00140 -0.00154 0.00169

O3 moved by -0.00143 -0.00108 -0.01489
K1 0.00209 0.00413 0.00028
K2 -0.00170 -0.00423 -0.00049
K3 -0.00002 0.00255 0.00480
K4 0.00049 0.00011 0.00079
Tl1 0.00271 -0.00339 0.00503
Tl2 -0.00213 0.00338 0.00443
Tl3 0.00233 -0.00396 0.00704
Tl4 -0.00028 0.00335 -0.00046
Rb1 0.00044 -0.00105 0.00124
Rb2 0.00006 -0.00044 -0.00197
Rb3 0.00180 0.00095 -0.00299
Rb4 -0.00039 -0.00141 -0.00084
P1 0.00058 -0.00319 0.00352
P2 -0.00409 -0.00545 -0.00753
P3 -0.05783 0.00848 -0.09857
P4 0.00233 -0.00118 0.00500
P5 -0.00112 0.00026 0.00675
P6 -0.05809 0.07610 -0.19031
P7 0.00520 -0.00308 -0.02277
P8 0.00391 0.00262 0.00693
P9 -0.00009 0.00188 0.00646
P10 0.00042 -0.00343 -0.00396
P11 0.00216 -0.00141 -0.00349
P12 0.00228 0.00106 0.00525
O1 -0.00274 0.00054 -0.00261
O2 0.00835 -0.00051 0.01657
O3 0.21140 -0.15617 0.35417
O4 0.00116 0.00226 -0.00184
O5 -0.00088 0.00184 -0.00130
O6 0.00574 -0.00144 0.00310
O7 -0.00072 0.00080 0.00225
O8 -0.00245 -0.00079 -0.00363
O9 -0.00012 0.00199 -0.00049
O10 0.00000 0.00123 0.00350
O11 -0.04888 0.02836 -0.03423
O12 0.00051 -0.00097 -0.00381
O13 -0.00285 0.00021 -0.00242
O14 -0.00262 0.01985 0.01669
O15 0.00087 0.00208 0.00337
O16 0.00021 -0.00286 -0.00411
O17 -0.00024 -0.00092 -0.00333
O18 -0.03176 0.01877 -0.01365
O19 -0.03086 -0.01289 0.01017
O20 -0.00205 -0.00114 -0.00303
O21 0.00179 0.00127 -0.00314
O22 0.00019 0.02776 -0.05431
O23 0.00107 -0.00840 0.00357
O24 -0.00032 -0.00117 -0.00359
O25 -0.00247 0.00069 -0.00348
O26 -0.00173 -0.00018 0.00191
O27 -0.00052 0.00139 0.00214
O28 0.00121 -0.00081 -0.00320
O29 0.00164 0.00284 -0.00321
O30 0.00128 0.00067 0.00184
O31 -0.00041 -0.00043 0.00444
O32 -0.00334 -0.00007 -0.00189
O33 0.00033 -0.00080 -0.00198
O34 -0.00177 0.00335 0.00365
O35 -0.00115 0.00046 0.00128
O36 0.00110 0.00051 -0.00348

O4 moved by 0.01500 0.00001 -0.00002
K1 0.00012 0.00098 0.00088
K2 0.00044 -0.00043 -0.00010
K3 0.00094 -0.00023 -0.00091
K4 -0.00223 -0.00055 -0.00103
Tl1 -0.00102 -0.00094 0.00224
Tl2 0.00035 -0.00337 -0.00129
Tl3 0.00080 -0.00292 0.00131
Tl4 -0.00023 0.00063 0.00051
Rb1 -0.00494 0.00043 0.00136
Rb2 -0.00025 0.00025 -0.00022
Rb3 -0.00042 0.00011 0.00010
Rb4 0.00124 -0.00011 -0.00045
P1 0.09109 -0.02947 -0.06445
P2 -0.00070 -0.00076 -0.00020
P3 0.00069 0.00109 -0.00097
P4 0.08768 0.05729 0.00771
P5 -0.00363 0.00795 -0.00140
P6 -0.00083 -0.00049 -0.00035
P7 0.00160 0.00144 -0.00113
P8 0.00000 0.00232 0.00112
P9 -0.00349 0.00255 0.00249
P10 -0.00306 0.00094 0.00064
P11 -0.00035 0.00185 0.00087
P12 -0.00708 0.01253 -0.01638
O1 0.03193 -0.03309 -0.01377
O2 -0.00031 -0.00018 0.00143
O3 0.00248 -0.00091 0.00134
O4 -0.18456 -0.00948 0.07301
O5 0.00634 -0.00551 0.00493
O6 0.00180 0.00006 0.00038
O7 -0.00023 -0.00023 0.00002
O8 0.01518 0.04281 0.01301
O9 -0.01218 -0.00358 -0.00608
O10 0.00081 0.00021 0.00117
O11 -0.00108 0.00094 -0.00182
O12 -0.00901 -0.02136 -0.01867
O13 -0.00953 -0.01553 0.00474
O14 -0.00107 0.00090 0.00156
O15 0.00207 0.00043 -0.00012
O16 0.00096 -0.00252 -0.00176
O17 0.00059 -0.00023 -0.00037
O18 0.00025 0.00035 0.00025
O19 -0.00134 -0.00259 -0.00040
O20 -0.00050 0.00053 -0.00042
O21 0.00070 -0.00175 0.00190
O22 -0.00078 0.00072 0.00009
O23 -0.00068 -0.00068 -0.00110
O24 0.00069 -0.00064 -0.00123
O25 0.00053 -0.00051 -0.00037
O26 -0.00080 -0.00332 -0.00129
O27 -0.00025 0.00030 -0.00074
O28 0.00175 -0.00313 -0.00070
O29 -0.00948 0.01563 0.00890
O30 0.00268 0.00005 -0.00026
O31 -0.00100 -0.00321 -0.00003
O32 0.00382 -0.00082 0.00233
O33 0.00110 -0.00170 -0.00038
O34 0.00033 0.00111 0.00117
O35 -0.00005 0.00003 -0.00052
O36 0.00215 -0.00420 0.00347

O4 moved by -0.01500 -0.00001 0.00002
K1 0.00075 -0.00009 -0.00049
K2 -0.00040 0.00047 0.00021
K3 0.00027 -0.00028 -0.00034
K4 0.00282 0.00160 0.00100
Tl1 0.00189 0.00124 -0.00220
Tl2 -0.00101 0.00199 0.00157
Tl3 -0.00093 0.00142 -0.00068
Tl4 -0.00036 -0.00025 -0.00118
Rb1 0.00550 -0.00131 -0.00025
Rb2 0.00073 0.00007 0.00045
Rb3 0.00016 -0.00026 0.00012
Rb4 -0.00111 0.00073 -0.00059
P1 -0.09068 0.02800 0.06203
P2 -0.00198 -0.00093 0.00060
P3 -0.00006 0.00087 -0.00101
P4 -0.08508 -0.05656 -0.00447
P5 0.00040 -0.00771 0.00158
P6 -0.00184 -0.00067 -0.00104
P7 0.00094 0.00059 -0.00135
P8 0.00467 -0.00282 0.00112
P9 0.00113 -0.00315 0.00002
P10 -0.00099 0.00081 -0.00192
P11 0.00059 0.00207 -0.00061
P12 0.01091 -0.01109 0.01627
O1 -0.03392 0.03073 0.01308
O2 -0.00004 -0.00002 0.00127
O3 0.00297 -0.00101 0.00169
O4 0.18791 0.01405 -0.07183
O5 -0.00529 0.00828 -0.00396
O6 0.00274 0.00033 0.00066
O7 -0.00065 -0.00045 0.00050
O8 -0.02010 -0.04195 -0.01449
O9 0.01047 0.00339 0.00962
O10 0.00026 0.00046 0.00039
O11 -0.00036 0.00069 -0.00180
O12 0.00899 0.01972 0.01448
O13 0.00656 0.01392 -0.00393
O14 -0.00078 0.00094 0.00157
O15 0.00213 0.00036 0.00074
O16 -0.00072 0.00207 0.00059
O17 0.00047 0.00075 0.00022
O18 0.00069 0.00049 0.00070
O19 -0.00109 -0.00203 -0.00032
O20 -0.00155 0.00005 -0.00069
O21 0.00067 0.00188 -0.00101
O22 0.00130 -0.00076 0.00020
O23 -0.00074 -0.00046 -0.00135
O24 -0.00179 0.00040 -0.00062
O25 -0.00285 0.00192 -0.00173
O26 -0.00130 -0.00295 -0.00021
O27 -0.00027 0.00025 -0.00059
O28 0.00001 0.00511 -0.00005
O29 0.01076 -0.01254 -0.00928
O30 0.00158 -0.00021 0.00037
O31 -0.00039 -0.00284 0.00041
O32 -0.00786 -0.00012 -0.00261
O33 0.00012 0.00077 0.00103
O34 -0.00099 0.00103 0.00294
O35 -0.00078 -0.00010 0.00034
O36 -0.00243 0.00310 -0.00517

O4 moved by 0.00078 0.01498 -0.00001
K1 0.00152 -0.00211 -0.00271
K2 -0.00057 0.00201 -0.00002
K3 0.00001 -0.00691 -0.00105
K4 -0.00236 0.00270 -0.00287
Tl1 -0.00014 0.00295 0.00602
Tl2 -0.00206 -0.00922 -0.00145
Tl3 -0.00101 -0.00491 0.00779
Tl4 0.00092 -0.00012 -0.00439
Rb1 0.00099 0.00444 0.00023
Rb2 0.00000 -0.00121 0.00074
Rb3 0.00010 -0.00174 0.00036
Rb4 -0.00097 0.00432 -0.00243
P1 -0.00510 0.11271 0.04787
P2 -0.00246 -0.00203 -0.00424
P3 0.00071 -0.00281 -0.00112
P4 0.05455 0.25015 0.06431
P5 0.03609 -0.00109 0.01424
P6 -0.00169 -0.00279 0.00094
P7 0.00076 0.00188 -0.00499
P8 0.00206 -0.01423 0.00232
P9 0.00226 -0.01194 0.00056
P10 -0.00119 0.00415 -0.00174
P11 -0.00025 0.00480 -0.00145
P12 0.01217 -0.01300 0.01693
O1 -0.03827 0.01148 0.00613
O2 -0.00022 0.00214 0.00274
O3 0.00209 0.00037 0.00051
O4 -0.02569 -0.52297 -0.20022
O5 -0.00648 -0.00389 -0.00301
O6 0.00327 0.00056 0.00254
O7 -0.00072 -0.00143 0.00078
O8 0.03012 0.02948 0.00780
O9 -0.00652 -0.01902 0.00758
O10 0.00028 0.00073 0.00312
O11 -0.00093 0.00256 -0.00265
O12 -0.00346 0.03242 0.02837
O13 -0.02357 0.05641 -0.02415
O14 -0.00113 0.00194 0.00294
O15 0.00288 -0.00054 0.00180
O16 -0.00420 0.00749 0.00155
O17 0.00130 0.00509 -0.00140
O18 0.00058 0.00177 -0.00011
O19 -0.00089 -0.00010 -0.00015
O20 -0.00017 0.00805 -0.00016
O21 -0.00487 0.00353 -0.00647
O22 -0.00133 0.00297 -0.00097
O23 -0.00007 -0.00022 0.00157
O24 0.00043 0.00356 -0.00095
O25 -0.00392 0.00566 -0.00374
O26 -0.00127 -0.00527 -0.00069
O27 0.00073 -0.00081 0.00112
O28 -0.00107 0.00923 0.00025
O29 -0.00130 0.05703 0.04686
O30 0.00156 -0.00124 0.00145
O31 -0.00027 -0.00368 0.00176
O32 -0.00549 -0.00006 -0.00347
O33 -0.00030 0.00366 0.00039
O34 -0.00059 -0.00156 0.00209
O35 -0.00046 -0.00289 0.00064
O36 -0.00436 0.00152 -0.00768

O4 moved by -0.00078 -0.01498 0.00001
K1 -0.00063 0.00296 0.00305
K2 0.00059 -0.00192 0.00011
K3 0.00119 0.00634 -0.00018
K4 0.00295 -0.00167 0.00279
Tl1 0.00100 -0.00257 -0.00589
Tl2 0.00135 0.00773 0.00171
Tl3 0.00083 0.00318 -0.00704
Tl4 -0.00150 0.00046 0.00367
Rb1 -0.00042 -0.00524 0.00090
Rb2 0.00048 0.00151 -0.00051
Rb3 -0.00036 0.00156 -0.00014
Rb4 0.00108 -0.00363 0.00138
P1 0.00973 -0.11636 -0.05547
P2 -0.00024 0.00034 0.00457
P3 -0.00009 0.00472 -0.00087
P4 -0.04320 -0.22162 -0.05131
P5 -0.03834 0.00155 -0.01371
P6 -0.00100 0.00159 -0.00233
P7 0.00177 0.00011 0.00249
P8 0.00266 0.01353 -0.00007
P9 -0.00456 0.01116 0.00193
P10 -0.00284 -0.00235 0.00046
P11 0.00049 -0.00084 0.00168
P12 -0.00822 0.01417 -0.01657
O1 0.03502 -0.01238 -0.00647
O2 -0.00014 -0.00231 -0.00002
O3 0.00336 -0.00228 0.00251
O4 0.01758 0.49877 0.19625
O5 0.00758 0.00630 0.00405
O6 0.00129 -0.00017 -0.00146
O7 -0.00016 0.00073 -0.00025
O8 -0.03448 -0.02897 -0.00933
O9 0.00467 0.01885 -0.00314
O10 0.00078 -0.00005 -0.00153
O11 -0.00051 -0.00092 -0.00099
O12 0.00306 -0.03293 -0.03138
O13 0.01979 -0.05547 0.02389
O14 -0.00071 -0.00008 0.00021
O15 0.00132 0.00132 -0.00117
O16 0.00431 -0.00785 -0.00270
O17 -0.00022 -0.00451 0.00124
O18 0.00036 -0.00091 0.00106
O19 -0.00153 -0.00448 -0.00057
O20 -0.00189 -0.00737 -0.00093
O21 0.00608 -0.00338 0.00720
O22 0.00185 -0.00299 0.00126
O23 -0.00136 -0.00090 -0.00401
O24 -0.00155 -0.00375 -0.00090
O25 0.00154 -0.00419 0.00159
O26 -0.00083 -0.00104 -0.00080
O27 -0.00123 0.00134 -0.00241
O28 0.00282 -0.00707 -0.00100
O29 0.00242 -0.05532 -0.04862
O30 0.00269 0.00107 -0.00132
O31 -0.00110 -0.00236 -0.00136
O32 0.00137 -0.00085 0.00310
O33 0.00151 -0.00450 0.00026
O34 -0.00008 0.00368 0.00201
O35 -0.00038 0.00278 -0.00079
O36 0.00407 -0.00254 0.00587

O4 moved by 0.00143 0.00108 0.01489
K1 0.00163 -0.00176 -0.00315
K2 -0.00156 0.00268 -0.00298
K3 0.00026 -0.00340 -0.00049
K4 -0.00210 0.00057 -0.00064
Tl1 0.00279 0.00466 0.00481
Tl2 -0.00213 -0.00581 0.00002
Tl3 -0.00070 -0.00066 0.00635
Tl4 0.00186 -0.00311 -0.00602
Rb1 0.00278 0.00134 0.00086
Rb2 0.00015 -0.00030 -0.00069
Rb3 0.00002 -0.00070 -0.00040
Rb4 -0.00180 0.00258 -0.00630
P1 -0.03605 0.06983 0.17943
P2 -0.00295 -0.00156 -0.00574
P3 -0.00053 -0.00119 -0.00412
P4 0.01173 0.05686 0.09709
P5 0.00331 0.00323 0.00887
P6 -0.00168 -0.00221 -0.00410
P7 0.00003 -0.00043 -0.00611
P8 0.00479 -0.00478 0.00615
P9 0.00099 -0.00560 0.00433
P10 -0.00003 0.00203 -0.00607
P11 0.00013 0.00373 -0.00490
P12 0.00555 -0.00529 0.02329
O1 -0.02200 0.01055 -0.01242
O2 -0.00010 0.00199 0.00371
O3 0.00347 -0.00079 0.00297
O4 0.04974 -0.23353 -0.34395
O5 0.00133 -0.00370 -0.00206
O6 0.00349 0.00070 0.00333
O7 -0.00040 -0.00113 0.00199
O8 0.01930 0.02473 -0.01307
O9 -0.02281 0.00833 0.05677
O10 -0.00001 0.00082 0.00362
O11 -0.00085 0.00102 -0.00088
O12 -0.00606 0.05399 0.02683
O13 -0.00428 -0.01185 -0.01450
O14 -0.00112 0.00277 0.00426
O15 0.00298 -0.00031 0.00314
O16 -0.00051 0.00013 -0.00401
O17 0.00075 0.00173 -0.00227
O18 0.00073 0.00126 0.00158
O19 -0.00062 0.00011 0.00098
O20 -0.00188 0.00145 -0.00314
O21 -0.00016 0.00045 -0.00198
O22 -0.00049 0.00118 0.00222
O23 -0.00007 -0.00021 0.00118
O24 0.00001 0.00116 -0.00246
O25 -0.00342 0.00314 -0.00403
O26 -0.00159 -0.00322 0.00150
O27 0.00088 -0.00097 0.00232
O28 -0.00024 0.00373 -0.00356
O29 -0.00279 0.03509 0.01208
O30 0.00105 -0.00094 0.00337
O31 0.00041 -0.00232 0.00288
O32 -0.00438 -0.00004 -0.00516
O33 -0.00012 0.00232 -0.00134
O34 -0.00185 -0.00021 0.00471
O35 -0.00105 -0.00226 0.00225
O36 0.00623 -0.00589 -0.00631

O4 moved by -0.00143 -0.00108 -0.01489
K1 -0.00075 0.00265 0.00356
K2 0.00162 -0.00269 0.00312
K3 0.00096 0.00295 -0.00076
K4 0.00273 0.00046 0.00058
Tl1 -0.00199 -0.00443 -0.00485
Tl2 0.00146 0.00449 0.00029
Tl3 0.00057 -0.00089 -0.00575
Tl4 -0.00250 0.00359 0.00544
Rb1 -0.00221 -0.00222 0.00029
Rb2 0.00033 0.00063 0.00094
Rb3 -0.00029 0.00055 0.00061
Rb4 0.00192 -0.00196 0.00526
P1 0.04509 -0.08114 -0.19416
P2 0.00026 -0.00014 0.00620
P3 0.00117 0.00317 0.00215
P4 -0.00688 -0.05235 -0.09364
P5 -0.00670 -0.00285 -0.00879
P6 -0.00100 0.00107 0.00277
P7 0.00253 0.00249 0.00367
P8 -0.00012 0.00434 -0.00391
P9 -0.00338 0.00503 -0.00187
P10 -0.00403 -0.00028 0.00485
P11 0.00011 0.00016 0.00520
P12 -0.00178 0.00671 -0.02331
O1 0.01907 -0.01193 0.01255
O2 -0.00025 -0.00219 -0.00103
O3 0.00198 -0.00113 0.00004
O4 -0.05617 0.24469 0.35906
O5 -0.00008 0.00633 0.00320
O6 0.00106 -0.00030 -0.00231
O7 -0.00048 0.00046 -0.00148
O8 -0.02490 -0.02503 0.01086
O9 0.02220 -0.00867 -0.05574
O10 0.00108 -0.00015 -0.00212
O11 -0.00059 0.00059 -0.00273
O12 0.00556 -0.05439 -0.03055
O13 0.00129 0.00992 0.01563
O14 -0.00072 -0.00097 -0.00117
O15 0.00121 0.00109 -0.00254
O16 0.00077 -0.00064 0.00281
O17 0.00032 -0.00122 0.00215
O18 0.00020 -0.00042 -0.00064
O19 -0.00182 -0.00476 -0.00171
O20 -0.00017 -0.00088 0.00204
O21 0.00155 -0.00038 0.00295
O22 0.00102 -0.00124 -0.00197
O23 -0.00136 -0.00094 -0.00364
O24 -0.00113 -0.00141 0.00061
O25 0.00113 -0.00177 0.00196
O26 -0.00050 -0.00306 -0.00301
O27 -0.00141 0.00154 -0.00367
O28 0.00202 -0.00172 0.00281
O29 0.00401 -0.03303 -0.01279
O30 0.00323 0.00079 -0.00329
O31 -0.00181 -0.00376 -0.00252
O32 0.00035 -0.00089 0.00487
O33 0.00136 -0.00325 0.00203
O34 0.00120 0.00236 -0.00063
O35 0.00023 0.00222 -0.00244
O36 -0.00652 0.00479 0.00459

O5 moved by 0.01500 0.00001 -0.00002
K1 0.00078 0.00032 -0.00056
K2 -0.00093 0.00026 0.00232
K3 -0.00059 -0.00115 0.00013
K4 0.00187 0.00016 0.00024
Tl1 -0.00408 0.00146 0.00119
Tl2 -0.00154 -0.00139 -0.00042
Tl3 0.00021 -0.00071 -0.00016
Tl4 -0.00082 -0.00001 -0.00006
Rb1 0.00234 -0.00001 0.00000
Rb2 0.00026 0.00001 -0.00011
Rb3 0.00092 -0.00014 0.00077
Rb4 -0.00026 0.00057 -0.00117
P1 -0.00501 0.00698 0.00425
P2 -0.00252 -0.00080 -0.00155
P3 0.00024 0.00272 -0.00386
P4 -0.01435 0.01851 -0.02519
P5 0.22255 0.26636 0.00256
P6 -0.00157 -0.00031 -0.00179
P7 0.00168 0.00071 -0.00129
P8 0.00247 -0.00197 -0.00085
P9 0.00115 -0.00029 0.00186
P10 -0.00199 -0.00012 -0.00102
P11 0.00102 0.00310 -0.00385
P12 -0.00075 -0.00001 0.00046
O1 0.00153 -0.00147 0.00005
O2 -0.00019 -0.00005 0.00227
O3 0.00393 -0.00178 0.00291
O4 0.00681 -0.00608 0.00052
O5 -0.25143 -0.31160 -0.01020
O6 0.00301 0.00035 0.00096
O7 -0.00126 -0.00099 0.00102
O8 0.00659 -0.00228 0.00113
O9 0.00503 -0.00039 -0.00101
O10 0.00079 -0.00005 0.00136
O11 0.00142 -0.00267 0.00222
O12 0.00003 -0.00226 0.00402
O13 0.04945 0.02699 0.02573
O14 -0.00095 0.00094 0.00180
O15 0.00189 0.00068 0.00029
O16 -0.01040 -0.00620 -0.00436
O17 -0.00016 -0.00143 -0.00111
O18 0.00069 0.00045 0.00074
O19 -0.00170 -0.00316 0.00021
O20 -0.00266 0.00087 0.00008
O21 -0.01057 0.01642 -0.00141
O22 0.00020 0.00003 0.00080
O23 -0.00085 -0.00019 -0.00130
O24 -0.00065 0.00004 -0.00041
O25 -0.00265 0.00173 -0.00122
O26 -0.00136 -0.00261 0.00048
O27 0.00040 -0.00021 0.00079
O28 0.00102 0.00107 -0.00059
O29 0.00066 0.00060 -0.00112
O30 0.00230 0.00020 0.00009
O31 -0.00086 -0.00300 0.00025
O32 -0.00113 0.00093 -0.00087
O33 0.00035 -0.00017 0.00008
O34 -0.00082 0.00145 0.00221
O35 -0.00028 0.00045 0.00272
O36 0.00081 -0.00085 -0.00103

O5 moved by -0.01500 -0.00001 0.00002
K1 0.00011 0.00056 0.00095
K2 0.00101 -0.00023 -0.00221
K3 0.00184 0.00065 -0.00138
K4 -0.00128 0.00088 -0.00031
Tl1 0.00469 -0.00109 -0.00119
Tl2 0.00085 0.00000 0.00070
Tl3 -0.00034 -0.00083 0.00081
Tl4 0.00022 0.00042 -0.00060
Rb1 -0.00180 -0.00087 0.00118
Rb2 0.00022 0.00031 0.00036
Rb3 -0.00121 -0.00001 -0.00057
Rb4 0.00039 0.00006 0.00013
P1 0.00678 -0.00711 -0.00539
P2 -0.00016 -0.00089 0.00199
P3 0.00040 -0.00080 0.00192
P4 0.01880 -0.01703 0.02815
P5 -0.22372 -0.25259 -0.00189
P6 -0.00109 -0.00085 0.00043
P7 0.00086 0.00134 -0.00119
P8 0.00231 0.00174 0.00318
P9 -0.00360 -0.00034 0.00060
P10 -0.00207 0.00190 -0.00023
P11 -0.00081 0.00080 0.00415
P12 0.00457 0.00143 -0.00041
O1 -0.00471 0.00008 -0.00016
O2 -0.00016 -0.00014 0.00040
O3 0.00149 -0.00012 0.00008
O4 -0.00481 0.00861 -0.00085
O5 0.24991 0.30024 0.01053
O6 0.00153 0.00004 0.00008
O7 0.00040 0.00032 -0.00050
O8 -0.01210 0.00210 -0.00287
O9 -0.00659 -0.00001 0.00454
O10 0.00029 0.00072 0.00017
O11 -0.00290 0.00436 -0.00591
O12 -0.00017 0.00052 -0.00840
O13 -0.05111 -0.02735 -0.02419
O14 -0.00089 0.00088 0.00132
O15 0.00231 0.00010 0.00033
O16 0.01048 0.00507 0.00290
O17 0.00127 0.00200 0.00099
O18 0.00023 0.00040 0.00020
O19 -0.00072 -0.00145 -0.00095
O20 0.00053 -0.00030 -0.00119
O21 0.01147 -0.01643 0.00228
O22 0.00032 -0.00007 -0.00053
O23 -0.00058 -0.00095 -0.00115
O24 -0.00044 -0.00033 -0.00150
O25 0.00038 -0.00039 -0.00085
O26 -0.00073 -0.00368 -0.00200
O27 -0.00093 0.00077 -0.00214
O28 0.00076 0.00097 -0.00016
O29 0.00062 0.00272 0.00083
O30 0.00197 -0.00036 0.00001
O31 -0.00053 -0.00306 0.00013
O32 -0.00293 -0.00187 0.00056
O33 0.00089 -0.00074 0.00059
O34 0.00017 0.00068 0.00188
O35 -0.00053 -0.00053 -0.00293
O36 -0.00112 -0.00021 -0.00073

O5 moved by 0.00078 0.01498 -0.00001
K1 0.00032 0.00116 -0.00092
K2 0.00049 0.00384 -0.00064
K3 -0.00145 -0.00390 -0.00015
K4 0.00024 0.00197 0.00050
Tl1 -0.00738 0.00820 -0.00159
Tl2 -0.00002 -0.00041 -0.00097
Tl3 0.00010 -0.00411 0.00121
Tl4 -0.00042 -0.00136 -0.00117
Rb1 0.00048 0.00319 0.00212
Rb2 0.00045 -0.00094 -0.00005
Rb3 0.00166 -0.00171 0.00242
Rb4 -0.00009 0.00060 -0.00047
P1 0.00514 -0.00332 0.00054
P2 -0.00180 0.00094 -0.00102
P3 -0.00023 0.00040 0.00071
P4 -0.00032 0.02199 -0.00799
P5 0.29626 0.62281 -0.00003
P6 -0.00173 -0.00261 -0.00062
P7 0.00154 -0.00151 -0.00271
P8 -0.00265 -0.02887 -0.00589
P9 0.00593 -0.00814 0.00291
P10 -0.00211 0.00035 -0.00056
P11 0.00021 0.00657 -0.00449
P12 -0.00258 -0.00588 0.00248
O1 -0.00155 0.00109 -0.00157
O2 -0.00003 -0.00090 0.00080
O3 0.00296 -0.00052 0.00099
O4 -0.00561 -0.00378 -0.00417
O5 -0.33483 -0.70855 -0.01974
O6 0.00255 -0.00033 0.00092
O7 -0.00129 -0.00265 0.00077
O8 0.00061 -0.00407 0.00075
O9 -0.00514 -0.00022 0.00249
O10 0.00071 -0.00092 0.00124
O11 0.00116 0.00009 -0.00238
O12 0.00000 -0.00460 -0.00016
O13 0.01781 -0.00761 0.01193
O14 -0.00105 0.00253 0.00255
O15 0.00191 0.00094 0.00035
O16 0.01082 0.05662 0.02895
O17 -0.00087 0.00130 -0.00090
O18 0.00087 0.00108 0.00037
O19 -0.00139 -0.00134 -0.00059
O20 0.00398 0.00665 0.00159
O21 0.02177 0.02939 -0.01040
O22 0.00014 0.00081 0.00011
O23 -0.00105 0.00162 -0.00063
O24 -0.00264 0.00579 0.00470
O25 -0.00606 0.00805 -0.00380
O26 -0.00126 -0.00356 0.00016
O27 0.00094 -0.00124 0.00107
O28 0.00057 0.00582 0.00109
O29 -0.00048 0.00409 -0.00093
O30 0.00219 0.00016 0.00016
O31 -0.00069 -0.00205 0.00096
O32 0.00049 0.00358 -0.00283
O33 0.00033 0.00318 -0.00107
O34 -0.00071 0.00155 0.00184
O35 0.00160 -0.00171 0.00399
O36 0.00125 0.00044 -0.00224

O5 moved by -0.00078 -0.01498 0.00001
K1 0.00056 -0.00027 0.00129
K2 -0.00044 -0.00380 0.00071
K3 0.00264 0.00340 -0.00110
K4 0.00025 -0.00159 -0.00082
Tl1 0.00815 -0.00796 0.00159
Tl2 -0.00064 -0.00094 0.00127
Tl3 -0.00025 0.00253 -0.00057
Tl4 -0.00017 0.00175 0.00051
Rb1 0.00008 -0.00407 -0.00097
Rb2 0.00003 0.00125 0.00028
Rb3 -0.00191 0.00156 -0.00218
Rb4 0.00021 0.00003 -0.00056
P1 -0.00340 0.00302 -0.00163
P2 -0.00089 -0.00262 0.00142
P3 0.00086 0.00157 -0.00271
P4 0.00484 -0.02085 0.01132
P5 -0.26644 -0.57167 0.00163
P6 -0.00094 0.00145 -0.00075
P7 0.00100 0.00352 0.00027
P8 0.00724 0.02810 0.00813
P9 -0.00821 0.00750 -0.00042
P10 -0.00194 0.00140 -0.00068
P11 0.00003 -0.00267 0.00474
P12 0.00646 0.00723 -0.00243
O1 -0.00168 -0.00244 0.00143
O2 -0.00032 0.00070 0.00190
O3 0.00250 -0.00141 0.00204
O4 0.00758 0.00646 0.00383
O5 0.30247 0.65926 0.01920
O6 0.00199 0.00072 0.00012
O7 0.00041 0.00197 -0.00024
O8 -0.00616 0.00395 -0.00256
O9 0.00360 -0.00001 0.00101
O10 0.00036 0.00158 0.00031
O11 -0.00258 0.00150 -0.00121
O12 -0.00009 0.00287 -0.00431
O13 -0.02111 0.00588 -0.01120
O14 -0.00079 -0.00071 0.00056
O15 0.00228 -0.00014 0.00025
O16 -0.01036 -0.05559 -0.02911
O17 0.00192 -0.00079 0.00076
O18 0.00007 -0.00024 0.00057
O19 -0.00104 -0.00329 -0.00013
O20 -0.00596 -0.00599 -0.00267
O21 -0.01975 -0.02851 0.01070
O22 0.00038 -0.00085 0.00016
O23 -0.00037 -0.00275 -0.00184
O24 0.00150 -0.00593 -0.00645
O25 0.00370 -0.00658 0.00167
O26 -0.00084 -0.00271 -0.00166
O27 -0.00146 0.00179 -0.00239
O28 0.00118 -0.00376 -0.00184
O29 0.00180 -0.00070 0.00063
O30 0.00208 -0.00032 -0.00007
O31 -0.00069 -0.00400 -0.00059
O32 -0.00458 -0.00452 0.00254
O33 0.00087 -0.00409 0.00174
O34 0.00005 0.00060 0.00225
O35 -0.00244 0.00167 -0.00417
O36 -0.00158 -0.00148 0.00048

O5 moved by 0.00143 0.00108 0.01489
K1 0.00024 0.00014 -0.00186
K2 0.00273 -0.00049 -0.00430
K3 0.00132 0.00079 0.00096
K4 0.00035 0.00150 0.00331
Tl1 -0.00117 0.00087 0.00504
Tl2 -0.00006 -0.00163 -0.00040
Tl3 -0.00046 -0.00078 0.00007
Tl4 -0.00035 -0.00047 -0.00069
Rb1 0.00012 0.00063 0.00407
Rb2 0.00037 0.00006 -0.00092
Rb3 -0.00105 0.00136 -0.00105
Rb4 0.00008 0.00055 -0.00194
P1 0.00013 0.00090 0.01035
P2 -0.00083 -0.00113 -0.00498
P3 0.00051 0.00202 -0.00468
P4 -0.00768 0.00570 -0.00317
P5 0.04274 0.06422 0.09717
P6 -0.00152 -0.00034 -0.00397
P7 0.00068 0.00013 -0.00359
P8 -0.00210 -0.01747 -0.00050
P9 0.00193 -0.00067 0.00555
P10 -0.00214 -0.00031 -0.00519
P11 -0.00140 0.00180 -0.00660
P12 0.00359 0.00121 0.00220
O1 -0.00210 -0.00041 -0.00257
O2 -0.00042 0.00076 0.00342
O3 0.00344 -0.00174 0.00344
O4 0.00546 -0.00347 -0.00321
O5 -0.05469 -0.09341 -0.09492
O6 0.00213 0.00027 0.00242
O7 0.00041 -0.00018 0.00250
O8 -0.00055 -0.00015 -0.00241
O9 -0.00198 0.00284 -0.00226
O10 -0.00057 0.00109 0.00384
O11 -0.00119 -0.00081 0.00063
O12 0.00276 -0.00117 -0.00050
O13 0.02086 0.01293 -0.00853
O14 -0.00095 0.00158 0.00295
O15 0.00279 0.00026 0.00196
O16 0.00739 0.05341 0.00980
O17 -0.00051 -0.00056 -0.00206
O18 0.00069 0.00043 0.00170
O19 -0.00126 -0.00279 0.00064
O20 0.00229 0.00399 -0.00084
O21 -0.01476 -0.03670 -0.00604
O22 -0.00017 0.00014 0.00193
O23 -0.00076 -0.00074 -0.00039
O24 -0.00127 0.00342 0.00212
O25 -0.00392 0.00562 -0.00551
O26 -0.00131 -0.00140 0.00209
O27 0.00121 -0.00053 0.00213
O28 0.00033 0.00045 -0.00169
O29 0.00037 0.00157 -0.00247
O30 0.00224 0.00006 0.00151
O31 -0.00070 -0.00220 0.00131
O32 -0.00289 -0.00151 -0.00126
O33 0.00049 0.00035 -0.00172
O34 -0.00053 0.00080 0.00462
O35 0.00191 0.00027 0.00382
O36 -0.00022 -0.00108 -0.00132

O5 moved by -0.00143 -0.00108 -0.01489
K1 0.00064 0.00074 0.00225
K2 -0.00271 0.00050 0.00442
K3 -0.00009 -0.00127 -0.00221
K4 0.00023 -0.00055 -0.00338
Tl1 0.00204 -0.00060 -0.00499
Tl2 -0.00061 0.00025 0.00071
Tl3 0.00032 -0.00076 0.00058
Tl4 -0.00025 0.00088 0.00002
Rb1 0.00031 -0.00156 -0.00250
Rb2 0.00011 0.00026 0.00116
Rb3 0.00077 -0.00151 0.00125
Rb4 0.00005 0.00008 0.00091
P1 0.00162 -0.00110 -0.01146
P2 -0.00185 -0.00059 0.00538
P3 0.00014 -0.00006 0.00267
P4 0.01211 -0.00464 0.00658
P5 -0.04789 -0.06798 -0.09826
P6 -0.00115 -0.00081 0.00259
P7 0.00186 0.00193 0.00112
P8 0.00677 0.01708 0.00276
P9 -0.00428 0.00006 -0.00306
P10 -0.00192 0.00209 0.00392
P11 0.00166 0.00209 0.00691
P12 0.00027 0.00019 -0.00212
O1 -0.00110 -0.00096 0.00244
O2 0.00006 -0.00094 -0.00071
O3 0.00201 -0.00019 -0.00041
O4 -0.00348 0.00610 0.00281
O5 0.05816 0.09928 0.09700
O6 0.00241 0.00013 -0.00138
O7 -0.00130 -0.00048 -0.00199
O8 -0.00505 0.00004 0.00058
O9 0.00043 -0.00316 0.00579
O10 0.00164 -0.00041 -0.00229
O11 -0.00025 0.00243 -0.00423
O12 -0.00281 -0.00053 -0.00398
O13 -0.02399 -0.01427 0.00897
O14 -0.00089 0.00023 0.00017
O15 0.00141 0.00052 -0.00134
O16 -0.00728 -0.05314 -0.01088
O17 0.00158 0.00109 0.00192
O18 0.00024 0.00041 -0.00075
O19 -0.00117 -0.00184 -0.00136
O20 -0.00434 -0.00340 -0.00027
O21 0.01612 0.03703 0.00694
O22 0.00069 -0.00018 -0.00165
O23 -0.00067 -0.00041 -0.00205
O24 0.00016 -0.00366 -0.00397
O25 0.00160 -0.00418 0.00339
O26 -0.00078 -0.00488 -0.00360
O27 -0.00174 0.00110 -0.00347
O28 0.00144 0.00158 0.00093
O29 0.00093 0.00178 0.00217
O30 0.00203 -0.00022 -0.00141
O31 -0.00069 -0.00388 -0.00094
O32 -0.00119 0.00056 0.00094
O33 0.00074 -0.00127 0.00239
O34 -0.00012 0.00133 -0.00051
O35 -0.00279 -0.00035 -0.00404
O36 -0.00010 0.00002 -0.00045

O6 moved by 0.01500 0.00001 -0.00002
K1 -0.00421 0.00057 -0.00011
K2 0.00246 0.00007 0.00182
K3 0.00091 -0.00035 -0.00086
K4 -0.00016 0.00067 -0.00019
Tl1 0.00063 0.00000 -0.00138
Tl2 0.00373 -0.00168 0.00085
Tl3 -0.00042 -0.00088 -0.00014
Tl4 0.00081 0.00026 -0.00059
Rb1 -0.00082 0.00117 0.00235
Rb2 0.00001 -0.00120 0.00107
Rb3 -0.00161 -0.00007 -0.00009
Rb4 0.00270 -0.00104 -0.00106
P1 0.00133 -0.00074 -0.00126
P2 0.74839 0.10001 -0.00439
P3 0.02200 -0.01101 -0.01689
P4 0.00551 0.00002 -0.00309
P5 -0.00289 0.00006 0.00062
P6 -0.00070 0.00322 0.00002
P7 -0.00160 -0.00076 -0.00045
P8 0.00138 0.00009 0.00104
P9 -0.00122 -0.00039 0.00065
P10 -0.00459 0.00516 0.00024
P11 -0.03167 0.00557 -0.00411
P12 0.00272 0.00039 -0.00061
O1 -0.00203 -0.00051 0.00009
O2 0.01275 0.02776 0.01712
O3 -0.00463 -0.00399 -0.00103
O4 0.00050 0.00232 0.00100
O5 0.00132 0.00154 0.00030
O6 -0.85053 -0.11438 -0.01232
O7 0.01051 0.00252 -0.00033
O8 -0.00457 -0.00035 -0.00013
O9 -0.00154 0.00024 0.00174
O10 0.03725 0.00498 -0.01215
O11 -0.00441 0.00073 0.00210
O12 0.00015 0.00029 0.00229
O13 -0.00152 -0.00108 0.00174
O14 -0.00065 0.00083 0.00111
O15 0.00367 -0.00036 0.00077
O16 0.00056 -0.00036 -0.00095
O17 0.00067 0.00040 0.00034
O18 0.00101 -0.00099 0.00003
O19 -0.00338 0.00251 0.00269
O20 -0.00105 0.00026 -0.00036
O21 0.00107 -0.00034 -0.00006
O22 -0.00097 -0.00129 0.00039
O23 -0.00023 0.00034 -0.00198
O24 0.00013 0.00011 -0.00125
O25 -0.00103 0.00065 -0.00104
O26 0.00453 -0.00706 -0.00305
O27 0.05271 -0.01200 0.02478
O28 0.00074 0.00142 0.00004
O29 0.00065 0.00197 0.00012
O30 0.00230 -0.00143 -0.00034
O31 0.00021 -0.00050 -0.00108
O32 -0.00237 -0.00073 -0.00005
O33 0.00071 -0.00050 0.00067
O34 0.00122 0.00052 0.00139
O35 0.00454 -0.00273 0.00409
O36 -0.00094 0.00002 -0.00004

O6 moved by -0.01500 -0.00001 0.00002
K1 0.00461 0.00044 0.00030
K2 -0.00246 -0.00005 -0.00160
K3 0.00030 -0.00016 -0.00039
K4 0.00075 0.00038 0.00013
Tl1 0.00023 0.00028 0.00141
Tl2 -0.00437 0.00030 -0.00059
Tl3 0.00028 -0.00068 0.00078
Tl4 -0.00139 0.00014 -0.00007
Rb1 0.00139 -0.00202 -0.00121
Rb2 0.00048 0.00150 -0.00083
Rb3 0.00135 -0.00010 0.00030
Rb4 -0.00259 0.00166 0.00002
P1 0.00041 0.00056 0.00014
P2 -0.67812 -0.08903 0.00557
P3 -0.02121 0.01303 0.01487
P4 -0.00114 0.00122 0.00626
P5 -0.00008 0.00027 -0.00037
P6 -0.00206 -0.00436 -0.00140
P7 0.00411 0.00280 -0.00201
P8 0.00329 -0.00063 0.00123
P9 -0.00111 -0.00025 0.00184
P10 0.00056 -0.00330 -0.00148
P11 0.03176 -0.00162 0.00438
P12 0.00112 0.00099 0.00067
O1 -0.00116 -0.00086 -0.00021
O2 -0.01300 -0.02747 -0.01424
O3 0.01008 0.00203 0.00405
O4 0.00144 0.00029 -0.00139
O5 -0.00015 0.00106 0.00077
O6 0.78046 0.10172 0.01232
O7 -0.01137 -0.00318 0.00088
O8 -0.00097 0.00021 -0.00166
O9 -0.00001 -0.00057 0.00179
O10 -0.03524 -0.00422 0.01315
O11 0.00294 0.00087 -0.00573
O12 -0.00022 -0.00203 -0.00673
O13 -0.00166 -0.00033 -0.00092
O14 -0.00118 0.00099 0.00201
O15 0.00054 0.00113 -0.00015
O16 -0.00034 -0.00008 -0.00023
O17 0.00040 0.00013 -0.00047
O18 -0.00005 0.00185 0.00092
O19 0.00094 -0.00711 -0.00339
O20 -0.00100 0.00036 -0.00074
O21 0.00025 0.00046 0.00093
O22 0.00151 0.00123 -0.00011
O23 -0.00119 -0.00147 -0.00047
O24 -0.00125 -0.00032 -0.00062
O25 -0.00130 0.00077 -0.00107
O26 -0.00662 0.00071 0.00152
O27 -0.05218 0.01224 -0.02538
O28 0.00102 0.00062 -0.00079
O29 0.00065 0.00138 -0.00041
O30 0.00194 0.00125 0.00043
O31 -0.00158 -0.00556 0.00145
O32 -0.00171 -0.00021 -0.00026
O33 0.00051 -0.00041 0.00000
O34 -0.00187 0.00160 0.00270
O35 -0.00532 0.00259 -0.00418
O36 0.00061 -0.00107 -0.00171

O6 moved by 0.00078 0.01498 -0.00001
K1 -0.00067 0.00371 0.00022
K2 0.00042 0.00338 0.00025
K3 0.00086 -0.00078 -0.00131
K4 0.00025 0.00020 0.00030
Tl1 0.00001 0.00150 -0.00033
Tl2 -0.00055 0.00059 0.00238
Tl3 0.00001 -0.00224 0.00068
Tl4 0.00006 -0.00252 0.00049
Rb1 0.00047 -0.00019 -0.00011
Rb2 -0.00022 -0.00224 0.00144
Rb3 -0.00076 -0.00030 -0.00115
Rb4 0.00062 0.00620 0.00113
P1 0.00084 -0.00094 -0.00075
P2 0.12657 0.10739 0.00351
P3 0.00796 -0.01455 -0.02384
P4 0.00332 0.00110 -0.00163
P5 -0.00208 0.00144 -0.00026
P6 0.00313 -0.01200 0.00240
P7 0.00117 -0.00599 -0.00202
P8 0.00212 0.00044 0.00195
P9 -0.00146 -0.00168 0.00074
P10 -0.00110 -0.00151 0.00012
P11 0.00676 0.00119 0.00166
P12 0.00244 -0.00074 -0.00107
O1 -0.00182 -0.00040 0.00008
O2 0.04167 0.02725 0.02037
O3 -0.00045 0.00825 0.00269
O4 0.00081 0.00173 0.00035
O5 0.00077 0.00077 0.00061
O6 -0.14664 -0.11606 -0.00470
O7 -0.00279 -0.00398 0.00019
O8 -0.00343 -0.00103 -0.00004
O9 -0.00106 0.00004 0.00153
O10 -0.00356 -0.01942 0.00364
O11 -0.00144 -0.00025 0.00455
O12 0.00023 -0.00159 0.00014
O13 -0.00116 -0.00133 0.00155
O14 -0.00132 0.00701 0.00313
O15 0.00128 0.00211 -0.00047
O16 0.00029 -0.00096 -0.00082
O17 0.00100 0.00080 -0.00037
O18 -0.00076 0.00207 -0.00009
O19 -0.00098 0.00445 0.00307
O20 -0.00114 0.00039 -0.00071
O21 0.00064 -0.00085 0.00080
O22 -0.00073 0.00371 -0.00190
O23 -0.00071 0.00210 -0.00169
O24 -0.00023 -0.00034 -0.00143
O25 -0.00121 0.00089 -0.00120
O26 -0.00108 -0.00261 -0.00077
O27 -0.02579 -0.00561 -0.01269
O28 0.00081 0.00226 0.00025
O29 0.00082 0.00222 -0.00029
O30 0.00092 0.00157 -0.00060
O31 0.00055 0.00098 -0.00135
O32 -0.00237 -0.00009 0.00007
O33 0.00058 0.00036 0.00033
O34 0.00032 0.00221 0.00234
O35 -0.00130 0.00092 -0.00181
O36 -0.00088 0.00097 0.00046

O6 moved by -0.00078 -0.01498 0.00001
K1 0.00157 -0.00283 0.00016
K2 -0.00039 -0.00334 -0.00012
K3 0.00035 0.00028 0.00006
K4 0.00035 0.00083 -0.00036
Tl1 0.00084 -0.00119 0.00037
Tl2 -0.00015 -0.00193 -0.00211
Tl3 -0.00014 0.00069 -0.00001
Tl4 -0.00067 0.00290 -0.00117
Rb1 0.00010 -0.00070 0.00121
Rb2 0.00069 0.00256 -0.00119
Rb3 0.00050 0.00015 0.00136
Rb4 -0.00058 -0.00622 -0.00245
P1 0.00090 0.00075 -0.00036
P2 -0.13185 -0.11183 -0.00305
P3 -0.00730 0.01650 0.02179
P4 0.00107 0.00012 0.00483
P5 -0.00087 -0.00112 0.00050
P6 -0.00576 0.01083 -0.00375
P7 0.00141 0.00803 -0.00047
P8 0.00257 -0.00097 0.00027
P9 -0.00090 0.00105 0.00174
P10 -0.00296 0.00318 -0.00140
P11 -0.00624 0.00268 -0.00133
P12 0.00138 0.00213 0.00117
O1 -0.00138 -0.00096 -0.00021
O2 -0.04086 -0.02674 -0.01725
O3 0.00591 -0.01000 0.00041
O4 0.00113 0.00089 -0.00074
O5 0.00039 0.00182 0.00046
O6 0.15318 0.11887 0.00556
O7 0.00187 0.00328 0.00031
O8 -0.00210 0.00089 -0.00176
O9 -0.00049 -0.00036 0.00199
O10 0.00433 0.02001 -0.00210
O11 -0.00001 0.00185 -0.00814
O12 -0.00033 -0.00012 -0.00459
O13 -0.00202 -0.00007 -0.00073
O14 -0.00054 -0.00518 0.00000
O15 0.00290 -0.00131 0.00108
O16 -0.00009 0.00052 -0.00035
O17 0.00007 -0.00027 0.00023
O18 0.00168 -0.00123 0.00104
O19 -0.00144 -0.00905 -0.00379
O20 -0.00092 0.00022 -0.00038
O21 0.00067 0.00096 0.00008
O22 0.00124 -0.00373 0.00216
O23 -0.00072 -0.00324 -0.00075
O24 -0.00089 0.00010 -0.00041
O25 -0.00112 0.00053 -0.00090
O26 -0.00106 -0.00360 -0.00071
O27 0.02491 0.00636 0.01133
O28 0.00096 -0.00023 -0.00101
O29 0.00048 0.00114 -0.00001
O30 0.00337 -0.00171 0.00071
O31 -0.00195 -0.00706 0.00175
O32 -0.00169 -0.00084 -0.00039
O33 0.00064 -0.00127 0.00034
O34 -0.00099 -0.00006 0.00176
O35 0.00044 -0.00095 0.00159
O36 0.00058 -0.00204 -0.00225

O6 moved by 0.00143 0.00108 0.01489
K1 0.00148 0.00118 0.00404
K2 0.00012 -0.00018 0.00479
K3 0.00065 -0.00052 -0.00202
K4 0.00030 0.00103 -0.00115
Tl1 0.00012 -0.00020 -0.00321
Tl2 -0.00008 0.00245 -0.00447
Tl3 -0.00026 -0.00050 0.00023
Tl4 -0.00043 0.00116 -0.00071
Rb1 0.00087 -0.00203 -0.00095
Rb2 0.00025 0.00006 0.00162
Rb3 -0.00027 -0.00091 -0.00053
Rb4 0.00028 0.00244 0.00351
P1 0.00091 0.00023 -0.00517
P2 0.06671 0.02089 0.09829
P3 0.00161 -0.01013 -0.00488
P4 0.00256 -0.00137 -0.00588
P5 -0.00245 -0.00036 -0.00543
P6 0.00009 -0.00226 0.00737
P7 0.00187 0.00236 0.00033
P8 0.00220 -0.00050 -0.00248
P9 -0.00086 0.00112 -0.00155
P10 -0.00149 0.00319 0.00383
P11 -0.01614 0.00705 0.00051
P12 0.00188 0.00131 -0.00161
O1 -0.00095 -0.00123 0.00149
O2 0.01833 0.01400 -0.00927
O3 0.00021 0.00424 -0.00139
O4 0.00078 0.00342 0.00264
O5 0.00110 0.00166 0.00236
O6 -0.09359 -0.02211 -0.09718
O7 0.00280 0.00097 -0.00074
O8 -0.00292 0.00056 0.00193
O9 -0.00050 -0.00135 0.00454
O10 -0.03899 -0.00271 -0.00435
O11 0.00046 0.00391 0.00052
O12 0.00027 0.00071 0.00250
O13 -0.00028 -0.00136 0.00357
O14 -0.00095 0.00098 -0.00044
O15 0.00144 0.00018 -0.00094
O16 -0.00012 0.00081 0.00173
O17 0.00002 -0.00016 0.00254
O18 -0.00007 0.00012 -0.00140
O19 -0.00086 0.00035 -0.00022
O20 -0.00043 -0.00002 0.00067
O21 0.00034 0.00010 0.00331
O22 0.00079 -0.00122 -0.00299
O23 -0.00097 -0.00063 -0.00124
O24 -0.00173 -0.00102 0.00047
O25 -0.00046 0.00013 0.00053
O26 0.00206 -0.00733 -0.00590
O27 0.05196 -0.01219 0.00810
O28 0.00060 0.00065 0.00084
O29 0.00067 0.00154 0.00109
O30 0.00158 -0.00042 -0.00177
O31 -0.00102 -0.00478 -0.00087
O32 -0.00208 -0.00040 0.00047
O33 0.00058 -0.00137 0.00208
O34 0.00062 0.00094 -0.00011
O35 0.00201 -0.00246 0.00301
O36 -0.00055 -0.00003 -0.00004

O6 moved by -0.00143 -0.00108 -0.01489
K1 -0.00065 -0.00027 -0.00367
K2 -0.00027 0.00011 -0.00410
K3 0.00056 0.00001 0.00078
K4 0.00030 0.00002 0.00109
Tl1 0.00072 0.00049 0.00325
Tl2 -0.00063 -0.00384 0.00477
Tl3 0.00013 -0.00106 0.00042
Tl4 -0.00017 -0.00075 0.00006
Rb1 -0.00030 0.00115 0.00205
Rb2 0.00023 0.00026 -0.00139
Rb3 0.00002 0.00075 0.00076
Rb4 -0.00018 -0.00195 -0.00456
P1 0.00083 -0.00039 0.00405
P2 -0.07428 -0.02328 -0.09906
P3 -0.00115 0.01215 0.00316
P4 0.00183 0.00262 0.00909
P5 -0.00050 0.00068 0.00566
P6 -0.00277 0.00112 -0.00875
P7 0.00068 -0.00031 -0.00279
P8 0.00249 -0.00004 0.00471
P9 -0.00150 -0.00177 0.00404
P10 -0.00255 -0.00143 -0.00509
P11 0.01655 -0.00318 -0.00022
P12 0.00195 0.00007 0.00167
O1 -0.00223 -0.00015 -0.00161
O2 -0.01867 -0.01420 0.01159
O3 0.00528 -0.00614 0.00440
O4 0.00116 -0.00082 -0.00303
O5 0.00006 0.00094 -0.00128
O6 0.10240 0.02376 0.09895
O7 -0.00370 -0.00163 0.00126
O8 -0.00262 -0.00070 -0.00373
O9 -0.00104 0.00102 -0.00100
O10 0.04029 0.00331 0.00594
O11 -0.00186 -0.00224 -0.00418
O12 -0.00038 -0.00245 -0.00698
O13 -0.00291 -0.00004 -0.00275
O14 -0.00090 0.00084 0.00356
O15 0.00275 0.00061 0.00155
O16 0.00032 -0.00124 -0.00289
O17 0.00106 0.00070 -0.00269
O18 0.00100 0.00072 0.00235
O19 -0.00156 -0.00502 -0.00055
O20 -0.00163 0.00064 -0.00177
O21 0.00097 0.00003 -0.00242
O22 -0.00027 0.00117 0.00328
O23 -0.00046 -0.00051 -0.00122
O24 0.00063 0.00079 -0.00231
O25 -0.00187 0.00129 -0.00263
O26 -0.00414 0.00103 0.00437
O27 -0.05188 0.01244 -0.00935
O28 0.00117 0.00140 -0.00159
O29 0.00063 0.00181 -0.00138
O30 0.00268 0.00027 0.00186
O31 -0.00037 -0.00130 0.00125
O32 -0.00198 -0.00053 -0.00079
O33 0.00064 0.00046 -0.00142
O34 -0.00128 0.00120 0.00421
O35 -0.00285 0.00239 -0.00319
O36 0.00024 -0.00103 -0.00172

O7 moved by 0.01500 0.00001 -0.00002
K1 0.00278 0.00064 0.00094
K2 0.00170 -0.00017 0.00170
K3 0.00014 -0.00059 -0.00063
K4 0.00104 0.00048 0.00042
Tl1 0.00055 0.00106 0.00203
Tl2 -0.00082 -0.00020 -0.00054
Tl3 -0.00007 -0.00102 0.00033
Tl4 -0.00156 -0.00144 0.00027
Rb1 0.00068 -0.00050 0.00005
Rb2 0.00056 0.00013 -0.00006
Rb3 0.00147 -0.00190 -0.00026
Rb4 -0.00100 0.00017 -0.00070
P1 0.00047 0.00054 -0.00086
P2 -0.01848 0.01788 -0.02679
P3 -0.00634 0.00658 0.00241
P4 0.00068 0.00109 0.00095
P5 -0.00138 0.00224 -0.00461
P6 -0.00403 -0.00230 0.00014
P7 0.00343 0.00100 -0.00109
P8 0.00231 -0.00122 0.00099
P9 -0.00038 -0.00053 0.00113
P10 -0.00240 -0.00106 -0.00228
P11 0.26670 0.28381 -0.00802
P12 0.00190 0.00052 -0.00010
O1 -0.00120 -0.00083 0.00012
O2 0.00477 -0.00686 0.00150
O3 0.00610 -0.00104 0.00146
O4 0.00118 0.00101 -0.00016
O5 -0.00025 0.00048 0.00154
O6 0.01320 -0.00268 0.00292
O7 -0.29656 -0.32623 0.00397
O8 -0.00184 0.00005 -0.00107
O9 0.00019 -0.00102 0.00247
O10 0.00116 -0.00131 0.00720
O11 0.00210 -0.00015 -0.00314
O12 0.00046 -0.00132 -0.00236
O13 -0.00047 -0.00143 0.00151
O14 -0.00080 0.00143 0.00163
O15 0.00089 0.00152 0.00009
O16 -0.00025 0.00014 0.00069
O17 0.00021 -0.00002 0.00005
O18 0.00142 0.00212 -0.00020
O19 -0.00105 -0.00308 -0.00089
O20 -0.00073 0.00059 -0.00046
O21 0.00112 0.00034 0.00425
O22 0.00123 -0.00011 -0.00035
O23 -0.00079 -0.00025 -0.00117
O24 -0.00105 0.00018 -0.00102
O25 -0.00155 0.00104 -0.00116
O26 -0.01173 -0.00446 -0.00344
O27 0.04947 0.02476 0.02000
O28 0.00076 0.00109 -0.00023
O29 0.00061 0.00148 -0.00017
O30 0.00045 0.00033 0.00041
O31 -0.00063 -0.00452 -0.00002
O32 -0.00201 -0.00038 -0.00014
O33 0.00022 0.00004 0.00041
O34 -0.00061 0.00147 0.00275
O35 -0.01181 0.01280 -0.00167
O36 -0.00009 -0.00044 -0.00076

O7 moved by -0.01500 -0.00001 0.00002
K1 -0.00188 0.00026 -0.00060
K2 -0.00105 0.00003 -0.00135
K3 0.00108 0.00007 -0.00062
K4 -0.00043 0.00055 -0.00047
Tl1 0.00026 -0.00074 -0.00198
Tl2 0.00015 -0.00118 0.00085
Tl3 -0.00006 -0.00055 0.00031
Tl4 0.00092 0.00183 -0.00094
Rb1 -0.00012 -0.00036 0.00107
Rb2 -0.00009 0.00018 0.00030
Rb3 -0.00172 0.00171 0.00046
Rb4 0.00114 0.00049 -0.00032
P1 0.00127 -0.00071 -0.00026
P2 0.01576 -0.01988 0.02750
P3 0.00696 -0.00471 -0.00441
P4 0.00372 0.00016 0.00222
P5 -0.00157 -0.00190 0.00482
P6 0.00137 0.00108 -0.00149
P7 -0.00081 0.00103 -0.00138
P8 0.00238 0.00067 0.00125
P9 -0.00197 -0.00012 0.00136
P10 -0.00173 0.00255 0.00098
P11 -0.27091 -0.29702 0.00862
P12 0.00193 0.00085 0.00017
O1 -0.00198 -0.00054 -0.00024
O2 -0.00516 0.00677 0.00118
O3 -0.00066 -0.00085 0.00154
O4 0.00076 0.00160 -0.00023
O5 0.00141 0.00211 -0.00046
O6 -0.00870 0.00312 -0.00195
O7 0.30080 0.34342 -0.00378
O8 -0.00370 -0.00019 -0.00073
O9 -0.00173 0.00068 0.00108
O10 -0.00003 0.00200 -0.00573
O11 -0.00352 0.00181 -0.00047
O12 -0.00055 -0.00041 -0.00207
O13 -0.00271 0.00002 -0.00068
O14 -0.00105 0.00042 0.00150
O15 0.00326 -0.00068 0.00050
O16 0.00046 -0.00058 -0.00186
O17 0.00086 0.00056 -0.00019
O18 -0.00050 -0.00126 0.00114
O19 -0.00137 -0.00151 0.00017
O20 -0.00133 0.00003 -0.00064
O21 0.00019 -0.00022 -0.00335
O22 -0.00071 0.00008 0.00061
O23 -0.00065 -0.00088 -0.00128
O24 -0.00006 -0.00040 -0.00083
O25 -0.00079 0.00038 -0.00095
O26 0.00985 -0.00117 0.00220
O27 -0.05185 -0.02525 -0.02192
O28 0.00101 0.00096 -0.00053
O29 0.00069 0.00186 -0.00013
O30 0.00389 -0.00045 -0.00031
O31 -0.00078 -0.00158 0.00040
O32 -0.00205 -0.00055 -0.00017
O33 0.00100 -0.00094 0.00025
O34 -0.00006 0.00073 0.00140
O35 0.01141 -0.01277 0.00147
O36 -0.00022 -0.00062 -0.00101

O7 moved by 0.00078 0.01498 -0.00001
K1 0.00039 0.00406 0.00209
K2 -0.00262 0.00534 -0.00058
K3 0.00015 -0.00151 -0.00114
K4 0.00159 -0.00100 0.00239
Tl1 0.00044 0.00499 0.00004
Tl2 -0.00043 -0.00037 0.00038
Tl3 0.00030 -0.00225 0.00017
Tl4 -0.00298 -0.00489 0.00034
Rb1 0.00008 0.00043 -0.00066
Rb2 0.00051 -0.00213 0.00076
Rb3 0.00021 0.00524 0.00204
Rb4 0.00033 0.00052 -0.00162
P1 0.00048 0.00041 0.00108
P2 -0.00296 0.01826 -0.00812
P3 0.00202 -0.00289 -0.00160
P4 0.00219 0.00247 0.00083
P5 -0.00113 0.00490 -0.00483
P6 -0.00579 -0.00855 0.00159
P7 0.00679 -0.00795 -0.00001
P8 0.00173 -0.00096 0.00152
P9 -0.00036 -0.00227 -0.00003
P10 -0.00660 -0.02768 -0.00593
P11 0.28577 0.54826 -0.02077
P12 0.00169 -0.00096 0.00004
O1 -0.00157 -0.00045 -0.00058
O2 -0.00596 -0.00391 -0.00091
O3 0.00360 0.00148 0.00012
O4 0.00109 0.00021 -0.00092
O5 -0.00012 -0.00102 0.00096
O6 0.00569 -0.00375 0.00197
O7 -0.33281 -0.63179 0.00458
O8 -0.00275 -0.00061 -0.00040
O9 -0.00050 -0.00117 0.00081
O10 0.00024 -0.00343 0.00222
O11 -0.00168 0.00081 -0.00100
O12 -0.00004 -0.00201 -0.00200
O13 -0.00050 -0.00206 0.00198
O14 -0.00124 0.00637 0.00364
O15 -0.00191 0.00737 -0.00247
O16 -0.00014 -0.00054 0.00047
O17 0.00040 0.00049 0.00030
O18 0.00312 0.00478 -0.00178
O19 -0.00200 0.00145 -0.00020
O20 -0.00062 0.00095 -0.00051
O21 0.00178 -0.00159 0.00504
O22 0.00146 0.00127 -0.00136
O23 -0.00013 0.00372 -0.00257
O24 -0.00076 0.00031 -0.00157
O25 -0.00157 0.00134 -0.00124
O26 0.01424 0.05452 0.02643
O27 0.01511 -0.00896 0.00776
O28 0.00070 0.00227 0.00036
O29 0.00053 0.00175 -0.00068
O30 0.00712 0.00547 0.00113
O31 -0.00172 -0.00056 -0.00022
O32 -0.00182 0.00002 -0.00028
O33 -0.00035 0.00188 0.00091
O34 -0.00217 0.00720 0.00753
O35 0.02354 0.02668 -0.01481
O36 -0.00006 0.00003 -0.00068

O7 moved by -0.00078 -0.01498 0.00001
K1 0.00052 -0.00315 -0.00177
K2 0.00269 -0.00528 0.00073
K3 0.00106 0.00101 -0.00011
K4 -0.00101 0.00203 -0.00246
Tl1 0.00040 -0.00470 0.00002
Tl2 -0.00025 -0.00099 -0.00010
Tl3 -0.00044 0.00070 0.00049
Tl4 0.00242 0.00530 -0.00100
Rb1 0.00049 -0.00131 0.00179
Rb2 -0.00003 0.00245 -0.00051
Rb3 -0.00043 -0.00464 -0.00151
Rb4 -0.00021 0.00009 0.00058
P1 0.00127 -0.00062 -0.00219
P2 0.00016 -0.01978 0.00837
P3 -0.00140 0.00494 -0.00036
P4 0.00221 -0.00124 0.00234
P5 -0.00183 -0.00455 0.00509
P6 0.00308 0.00741 -0.00294
P7 -0.00431 0.00996 -0.00246
P8 0.00296 0.00044 0.00070
P9 -0.00198 0.00165 0.00248
P10 0.00261 0.02967 0.00464
P11 -0.31986 -0.58991 0.02244
P12 0.00215 0.00234 0.00004
O1 -0.00163 -0.00091 0.00045
O2 0.00556 0.00364 0.00356
O3 0.00188 -0.00341 0.00290
O4 0.00085 0.00242 0.00054
O5 0.00128 0.00362 0.00010
O6 -0.00114 0.00411 -0.00090
O7 0.36711 0.67761 -0.00525
O8 -0.00279 0.00047 -0.00140
O9 -0.00106 0.00087 0.00272
O10 0.00084 0.00409 -0.00061
O11 0.00023 0.00078 -0.00262
O12 -0.00005 0.00030 -0.00243
O13 -0.00268 0.00066 -0.00115
O14 -0.00059 -0.00455 -0.00053
O15 0.00613 -0.00663 0.00311
O16 0.00035 0.00009 -0.00164
O17 0.00067 0.00003 -0.00043
O18 -0.00217 -0.00393 0.00270
O19 -0.00045 -0.00611 -0.00053
O20 -0.00144 -0.00034 -0.00058
O21 -0.00046 0.00168 -0.00416
O22 -0.00093 -0.00132 0.00163
O23 -0.00128 -0.00483 0.00012
O24 -0.00035 -0.00055 -0.00027
O25 -0.00075 0.00006 -0.00085
O26 -0.01677 -0.06238 -0.02899
O27 -0.01535 0.00986 -0.00896
O28 0.00107 -0.00023 -0.00110
O29 0.00077 0.00161 0.00038
O30 -0.00294 -0.00567 -0.00102
O31 0.00035 -0.00547 0.00060
O32 -0.00225 -0.00095 -0.00004
O33 0.00156 -0.00279 -0.00022
O34 0.00155 -0.00515 -0.00352
O35 -0.02507 -0.02742 0.01526
O36 -0.00026 -0.00108 -0.00109

O7 moved by 0.00143 0.00108 0.01489
K1 0.00056 0.00147 0.00388
K2 0.00100 -0.00034 0.00475
K3 0.00049 -0.00071 -0.00089
K4 -0.00046 0.00207 -0.00134
Tl1 0.00347 -0.00104 -0.00403
Tl2 -0.00057 -0.00047 -0.00203
Tl3 0.00012 -0.00086 -0.00114
Tl4 0.00129 0.00188 0.00224
Rb1 0.00000 -0.00077 -0.00171
Rb2 -0.00009 0.00041 -0.00009
Rb3 0.00010 0.00281 0.00368
Rb4 0.00043 -0.00063 -0.00114
P1 0.00103 0.00133 -0.00353
P2 -0.00936 0.00426 -0.00194
P3 -0.00037 0.00342 0.00724
P4 0.00346 0.00085 -0.00347
P5 -0.00262 -0.00009 -0.00698
P6 0.00058 0.00016 0.00102
P7 0.00436 0.00096 0.00335
P8 0.00202 -0.00187 -0.00339
P9 -0.00156 -0.00078 -0.00089
P10 -0.00659 -0.01744 -0.00139
P11 0.04141 0.04945 0.09437
P12 0.00160 0.00095 -0.00269
O1 -0.00111 -0.00142 0.00145
O2 0.00283 -0.00476 -0.00206
O3 0.00242 -0.00110 -0.00050
O4 0.00077 0.00172 0.00147
O5 0.00121 0.00151 0.00280
O6 0.00295 -0.00040 -0.00007
O7 -0.05100 -0.07572 -0.09583
O8 -0.00353 -0.00011 0.00190
O9 -0.00128 -0.00192 0.00306
O10 0.00414 -0.00015 0.00310
O11 -0.00100 0.00185 -0.00501
O12 -0.00142 -0.00017 0.00094
O13 -0.00044 -0.00153 0.00341
O14 -0.00153 0.00030 0.00025
O15 -0.00054 0.00500 -0.00451
O16 -0.00026 0.00176 0.00247
O17 0.00049 0.00113 0.00129
O18 -0.00052 -0.00082 -0.00050
O19 -0.00177 -0.00360 -0.00233
O20 -0.00057 0.00075 0.00077
O21 0.00220 0.00080 0.00475
O22 0.00010 -0.00041 0.00009
O23 -0.00084 0.00033 -0.00317
O24 -0.00072 -0.00034 0.00153
O25 -0.00055 0.00063 0.00047
O26 0.00954 0.05218 0.00883
O27 0.01707 0.01044 -0.01254
O28 0.00081 0.00150 0.00084
O29 0.00047 0.00093 0.00103
O30 0.00611 0.00385 -0.00077
O31 -0.00188 -0.00317 -0.00196
O32 -0.00180 -0.00047 0.00092
O33 0.00046 -0.00047 0.00117
O34 -0.00090 0.00502 0.00517
O35 -0.01974 -0.03778 -0.00285
O36 -0.00043 -0.00039 0.00053

O7 moved by -0.00143 -0.00108 -0.01489
K1 0.00049 -0.00047 -0.00407
K2 -0.00084 0.00036 -0.00460
K3 0.00072 0.00019 -0.00035
K4 0.00107 -0.00104 0.00130
Tl1 -0.00259 0.00137 0.00406
Tl2 -0.00010 -0.00091 0.00232
Tl3 -0.00026 -0.00071 0.00179
Tl4 -0.00190 -0.00151 -0.00290
Rb1 0.00057 -0.00008 0.00283
Rb2 0.00057 -0.00010 0.00033
Rb3 -0.00036 -0.00286 -0.00346
Rb4 -0.00031 0.00126 0.00010
P1 0.00070 -0.00150 0.00243
P2 0.00665 -0.00575 0.00208
P3 0.00098 -0.00145 -0.00920
P4 0.00094 0.00042 0.00664
P5 -0.00034 0.00044 0.00718
P6 -0.00328 -0.00135 -0.00240
P7 -0.00182 0.00103 -0.00583
P8 0.00266 0.00131 0.00564
P9 -0.00078 0.00012 0.00339
P10 0.00254 0.01903 0.00011
P11 -0.03833 -0.04083 -0.09330
P12 0.00223 0.00042 0.00276
O1 -0.00208 0.00006 -0.00158
O2 -0.00320 0.00454 0.00476
O3 0.00304 -0.00082 0.00352
O4 0.00118 0.00088 -0.00187
O5 -0.00005 0.00107 -0.00173
O6 0.00165 0.00076 0.00116
O7 0.04696 0.07116 0.09596
O8 -0.00201 -0.00004 -0.00368
O9 -0.00028 0.00158 0.00046
O10 -0.00313 0.00079 -0.00152
O11 -0.00044 -0.00023 0.00138
O12 0.00134 -0.00157 -0.00538
O13 -0.00274 0.00012 -0.00257
O14 -0.00031 0.00155 0.00288
O15 0.00474 -0.00423 0.00515
O16 0.00046 -0.00220 -0.00363
O17 0.00058 -0.00059 -0.00143
O18 0.00147 0.00168 0.00145
O19 -0.00067 -0.00101 0.00160
O20 -0.00149 -0.00012 -0.00187
O21 -0.00086 -0.00067 -0.00383
O22 0.00042 0.00037 0.00019
O23 -0.00059 -0.00145 0.00071
O24 -0.00040 0.00012 -0.00339
O25 -0.00179 0.00080 -0.00258
O26 -0.01160 -0.05916 -0.01041
O27 -0.01751 -0.00987 0.01157
O28 0.00096 0.00055 -0.00159
O29 0.00082 0.00242 -0.00133
O30 -0.00186 -0.00399 0.00088
O31 0.00049 -0.00287 0.00234
O32 -0.00227 -0.00046 -0.00124
O33 0.00076 -0.00042 -0.00051
O34 0.00024 -0.00286 -0.00107
O35 0.01886 0.03739 0.00265
O36 0.00012 -0.00066 -0.00230

O8 moved by 0.01500 0.00001 -0.00002
K1 -0.00063 0.00245 0.00261
K2 0.00035 0.00012 -0.00103
K3 0.00138 -0.00003 -0.00117
K4 -0.00100 0.00038 -0.00057
Tl1 0.00270 0.00022 0.00605
Tl2 0.00287 -0.00756 -0.00231
Tl3 0.00005 -0.00314 0.00219
Tl4 0.00027 -0.00005 -0.00098
Rb1 0.00293 -0.00292 0.00377
Rb2 -0.00035 -0.00019 -0.00011
Rb3 -0.00086 -0.00034 -0.00010
Rb4 0.00278 -0.00068 0.00077
P1 0.02012 -0.01482 -0.02170
P2 0.00157 -0.00076 -0.00237
P3 0.00045 -0.00051 -0.00014
P4 0.64564 0.06950 -0.01145
P5 -0.03376 0.00358 -0.00791
P6 0.00028 -0.00132 -0.00173
P7 0.00114 0.00058 -0.00207
P8 -0.00032 0.00537 0.00221
P9 -0.00453 -0.00205 0.00168
P10 -0.00293 0.00149 -0.00020
P11 -0.00141 0.00259 0.00251
P12 0.00298 0.00230 0.00197
O1 -0.00937 -0.00166 -0.00216
O2 -0.00059 0.00040 0.00190
O3 0.00194 -0.00049 0.00121
O4 0.01850 0.03245 0.01801
O5 0.00990 0.00419 0.00168
O6 0.00047 -0.00038 0.00058
O7 0.00048 -0.00037 -0.00060
O8 -0.76012 -0.07287 -0.01247
O9 -0.00447 -0.00016 0.00761
O10 0.00083 0.00117 0.00321
O11 -0.00246 0.00269 -0.00328
O12 0.03999 0.00098 -0.01609
O13 0.05264 -0.01344 0.02953
O14 -0.00123 0.00199 0.00245
O15 0.00222 0.00029 0.00038
O16 0.00626 -0.00489 -0.00314
O17 0.00174 0.00247 -0.00054
O18 -0.00030 0.00026 0.00049
O19 -0.00092 -0.00148 -0.00039
O20 -0.00161 -0.00136 -0.00139
O21 0.00598 -0.00303 0.00575
O22 -0.00158 0.00184 0.00202
O23 -0.00062 -0.00047 -0.00066
O24 0.00122 -0.00117 -0.00193
O25 0.00050 -0.00029 -0.00053
O26 -0.00046 -0.00372 -0.00187
O27 -0.00035 -0.00005 -0.00047
O28 0.00144 0.00199 -0.00113
O29 -0.00078 0.00723 0.00318
O30 0.00228 -0.00035 0.00032
O31 -0.00050 -0.00275 0.00034
O32 -0.00175 -0.00130 -0.00078
O33 0.00118 0.00031 -0.00011
O34 0.00089 0.00100 0.00187
O35 0.00064 -0.00165 -0.00161
O36 -0.00164 -0.00159 -0.00123

O8 moved by -0.01500 -0.00001 0.00002
K1 0.00151 -0.00159 -0.00225
K2 -0.00031 -0.00008 0.00116
K3 -0.00018 -0.00048 -0.00007
K4 0.00160 0.00067 0.00052
Tl1 -0.00176 0.00007 -0.00601
Tl2 -0.00345 0.00617 0.00259
Tl3 -0.00021 0.00160 -0.00155
Tl4 -0.00086 0.00045 0.00032
Rb1 -0.00166 0.00187 -0.00238
Rb2 0.00084 0.00051 0.00036
Rb3 0.00061 0.00018 0.00032
Rb4 -0.00269 0.00130 -0.00176
P1 -0.01856 0.01463 0.02066
P2 -0.00424 -0.00094 0.00281
P3 0.00019 0.00246 -0.00182
P4 -0.71246 -0.07834 0.01452
P5 0.03099 -0.00327 0.00819
P6 -0.00297 0.00016 0.00040
P7 0.00139 0.00146 -0.00039
P8 0.00501 -0.00604 -0.00003
P9 0.00222 0.00140 0.00077
P10 -0.00111 0.00029 -0.00109
P11 0.00166 0.00133 -0.00225
P12 0.00095 -0.00093 -0.00192
O1 0.00620 0.00033 0.00205
O2 0.00024 -0.00059 0.00079
O3 0.00350 -0.00142 0.00179
O4 -0.01679 -0.03044 -0.01860
O5 -0.00878 -0.00161 -0.00064
O6 0.00408 0.00077 0.00046
O7 -0.00137 -0.00031 0.00112
O8 0.82736 0.08326 0.01085
O9 0.00295 -0.00017 -0.00410
O10 0.00022 -0.00047 -0.00167
O11 0.00103 -0.00106 -0.00035
O12 -0.04107 -0.00276 0.01227
O13 -0.05693 0.01239 -0.02946
O14 -0.00061 -0.00017 0.00066
O15 0.00198 0.00049 0.00025
O16 -0.00607 0.00453 0.00200
O17 -0.00068 -0.00193 0.00042
O18 0.00125 0.00059 0.00045
O19 -0.00151 -0.00314 -0.00034
O20 -0.00044 0.00201 0.00031
O21 -0.00472 0.00320 -0.00496
O22 0.00213 -0.00191 -0.00178
O23 -0.00081 -0.00066 -0.00179
O24 -0.00239 0.00096 0.00012
O25 -0.00285 0.00173 -0.00157
O26 -0.00164 -0.00256 0.00038
O27 -0.00017 0.00061 -0.00086
O28 0.00030 0.00006 0.00040
O29 0.00209 -0.00392 -0.00350
O30 0.00198 0.00019 -0.00022
O31 -0.00088 -0.00331 0.00004
O32 -0.00235 0.00035 0.00047
O33 0.00004 -0.00122 0.00079
O34 -0.00154 0.00112 0.00226
O35 -0.00147 0.00158 0.00145
O36 0.00130 0.00058 -0.00053

O8 moved by 0.00078 0.01498 -0.00001
K1 0.00061 0.00122 0.00003
K2 -0.00012 0.00087 -0.00044
K3 0.00078 -0.00167 -0.00030
K4 -0.00029 0.00033 -0.00137
Tl1 0.00086 0.00460 -0.00003
Tl2 -0.00074 0.00394 0.00153
Tl3 -0.00015 -0.00540 0.00270
Tl4 0.00016 -0.00053 -0.00143
Rb1 -0.00156 0.00208 0.00059
Rb2 -0.00038 -0.00172 -0.00015
Rb3 -0.00018 -0.00046 0.00011
Rb4 -0.00038 0.00052 0.00267
P1 0.00720 -0.01581 -0.02676
P2 -0.00084 0.00055 -0.00259
P3 -0.00002 -0.00015 -0.00187
P4 0.09968 0.09926 0.00217
P5 0.00291 0.00145 0.00072
P6 0.00039 -0.00232 -0.00367
P7 0.00153 -0.00037 -0.00236
P8 0.00215 -0.00052 0.00435
P9 -0.00163 -0.00645 0.00146
P10 -0.00177 0.00175 0.00088
P11 -0.00068 0.00330 0.00076
P12 0.00713 -0.01283 0.00141
O1 -0.00484 0.00819 0.00163
O2 -0.00029 0.00008 0.00216
O3 0.00269 -0.00079 0.00221
O4 0.04365 0.02968 0.01958
O5 -0.00110 -0.00243 0.00100
O6 0.00190 -0.00079 0.00126
O7 -0.00027 -0.00089 0.00021
O8 -0.12298 -0.10539 -0.00373
O9 -0.00201 -0.00173 0.00897
O10 0.00109 -0.00141 0.00238
O11 -0.00088 0.00115 -0.00172
O12 -0.00215 -0.02045 -0.00005
O13 -0.02434 -0.00724 -0.01055
O14 -0.00134 0.00319 0.00332
O15 0.00177 0.00062 0.00006
O16 0.00008 -0.00120 -0.00109
O17 0.00188 0.00276 -0.00176
O18 -0.00038 0.00083 0.00100
O19 -0.00093 -0.00137 -0.00008
O20 -0.00184 0.00158 -0.00160
O21 -0.00018 0.00013 -0.00028
O22 -0.00275 0.00371 0.00382
O23 -0.00069 0.00001 -0.00065
O24 0.00269 0.00041 -0.00215
O25 -0.00200 0.00223 -0.00225
O26 -0.00086 -0.00423 -0.00151
O27 0.00021 -0.00046 0.00025
O28 0.00114 0.00830 0.00026
O29 0.00124 0.00820 0.00300
O30 0.00174 -0.00016 -0.00022
O31 -0.00036 -0.00248 0.00032
O32 -0.00353 0.00154 -0.00039
O33 0.00061 0.00186 -0.00016
O34 -0.00018 0.00109 0.00116
O35 0.00003 -0.00143 -0.00059
O36 -0.00144 0.00522 -0.00223

O8 moved by -0.00078 -0.01498 0.00001
K1 0.00026 -0.00030 0.00037
K2 0.00017 -0.00084 0.00055
K3 0.00044 0.00118 -0.00094
K4 0.00088 0.00070 0.00132
Tl1 -0.00001 -0.00430 0.00010
Tl2 0.00009 -0.00485 -0.00105
Tl3 0.00004 0.00383 -0.00205
Tl4 -0.00076 0.00092 0.00077
Rb1 0.00211 -0.00293 0.00053
Rb2 0.00084 0.00202 0.00036
Rb3 -0.00009 0.00031 0.00010
Rb4 0.00052 0.00008 -0.00369
P1 -0.00544 0.01557 0.02567
P2 -0.00184 -0.00221 0.00296
P3 0.00065 0.00212 -0.00015
P4 -0.09209 -0.09572 0.00093
P5 -0.00618 -0.00110 -0.00056
P6 -0.00303 0.00115 0.00223
P7 0.00102 0.00239 -0.00012
P8 0.00253 0.00010 -0.00205
P9 -0.00076 0.00582 0.00106
P10 -0.00230 -0.00001 -0.00213
P11 0.00091 0.00062 -0.00050
P12 -0.00334 0.01419 -0.00134
O1 0.00162 -0.00969 -0.00185
O2 -0.00007 -0.00028 0.00055
O3 0.00276 -0.00114 0.00084
O4 -0.04283 -0.02767 -0.02032
O5 0.00231 0.00505 0.00008
O6 0.00263 0.00117 -0.00021
O7 -0.00061 0.00021 0.00031
O8 0.11480 0.10344 0.00211
O9 0.00045 0.00144 -0.00545
O10 -0.00001 0.00205 -0.00081
O11 -0.00055 0.00045 -0.00187
O12 0.00241 0.01876 -0.00439
O13 0.02153 0.00563 0.01147
O14 -0.00051 -0.00133 -0.00016
O15 0.00242 0.00017 0.00055
O16 0.00018 0.00066 -0.00012
O17 -0.00078 -0.00222 0.00159
O18 0.00129 0.00000 -0.00004
O19 -0.00150 -0.00326 -0.00063
O20 -0.00023 -0.00101 0.00048
O21 0.00155 -0.00005 0.00120
O22 0.00322 -0.00371 -0.00347
O23 -0.00074 -0.00115 -0.00180
O24 -0.00374 -0.00066 0.00027
O25 -0.00031 -0.00083 0.00014
O26 -0.00123 -0.00205 0.00000
O27 -0.00072 0.00100 -0.00156
O28 0.00065 -0.00624 -0.00105
O29 0.00005 -0.00486 -0.00330
O30 0.00253 0.00001 0.00031
O31 -0.00103 -0.00358 0.00006
O32 -0.00052 -0.00246 0.00007
O33 0.00062 -0.00276 0.00081
O34 -0.00047 0.00107 0.00293
O35 -0.00085 0.00136 0.00042
O36 0.00113 -0.00630 0.00048

O8 moved by 0.00143 0.00108 0.01489
K1 0.00105 -0.00097 -0.00185
K2 -0.00020 -0.00035 -0.00199
K3 0.00060 0.00071 -0.00034
K4 0.00020 -0.00053 -0.00008
Tl1 0.00118 -0.00037 0.00268
Tl2 -0.00072 -0.00124 0.00428
Tl3 0.00027 -0.00175 0.00211
Tl4 -0.00034 -0.00049 -0.00188
Rb1 0.00374 -0.00069 0.00443
Rb2 -0.00020 -0.00013 -0.00061
Rb3 0.00011 0.00104 -0.00105
Rb4 0.00062 0.00331 -0.00458
P1 0.00183 -0.01026 -0.00404
P2 -0.00213 -0.00240 -0.00838
P3 0.00032 0.00210 -0.00761
P4 0.06899 0.01982 0.09862
P5 -0.01653 0.00357 0.00121
P6 -0.00084 -0.00021 -0.00415
P7 0.00126 0.00098 -0.00387
P8 0.00306 0.00291 0.00720
P9 -0.00101 0.00104 0.00411
P10 -0.00215 0.00037 -0.00433
P11 -0.00082 0.00153 -0.00755
P12 0.00333 -0.00185 0.00783
O1 -0.00406 0.00451 -0.00273
O2 -0.00039 0.00203 0.00477
O3 0.00395 -0.00192 0.00420
O4 0.01936 0.01409 -0.01072
O5 0.00332 0.00283 -0.00111
O6 0.00283 0.00089 0.00327
O7 -0.00050 0.00012 0.00293
O8 -0.09790 -0.01767 -0.09594
O9 -0.00022 0.00279 0.00264
O10 0.00065 0.00180 0.00524
O11 0.00064 -0.00209 0.00266
O12 -0.04139 -0.00150 -0.00667
O13 0.04868 -0.01233 0.01029
O14 -0.00121 0.00147 0.00327
O15 0.00261 0.00016 0.00190
O16 0.00365 -0.00509 -0.00658
O17 0.00062 -0.00162 -0.00315
O18 0.00026 0.00052 0.00156
O19 -0.00123 -0.00261 0.00118
O20 -0.00216 -0.00026 -0.00288
O21 0.00268 -0.00204 0.00219
O22 -0.00131 0.00134 0.00275
O23 -0.00073 -0.00105 -0.00004
O24 0.00168 -0.00028 -0.00336
O25 -0.00189 0.00047 -0.00266
O26 -0.00132 -0.00187 0.00226
O27 0.00152 -0.00066 0.00311
O28 0.00133 0.00167 -0.00320
O29 0.00108 0.00455 -0.00059
O30 0.00243 -0.00030 0.00173
O31 -0.00066 -0.00288 0.00169
O32 -0.00242 -0.00054 -0.00198
O33 0.00057 -0.00031 -0.00042
O34 -0.00097 0.00037 0.00371
O35 -0.00123 0.00150 0.00432
O36 0.00017 -0.00222 -0.00380

O8 moved by -0.00143 -0.00108 -0.01489
K1 -0.00017 0.00187 0.00226
K2 0.00025 0.00039 0.00210
K3 0.00062 -0.00123 -0.00091
K4 0.00038 0.00158 0.00000
Tl1 -0.00022 0.00076 -0.00304
Tl2 0.00007 -0.00009 -0.00398
Tl3 -0.00041 0.00017 -0.00144
Tl4 -0.00025 0.00089 0.00121
Rb1 -0.00310 -0.00021 -0.00331
Rb2 0.00068 0.00044 0.00086
Rb3 -0.00038 -0.00122 0.00127
Rb4 -0.00047 -0.00267 0.00356
P1 0.00008 0.00998 0.00262
P2 -0.00053 0.00069 0.00879
P3 0.00032 -0.00017 0.00566
P4 -0.05987 -0.01800 -0.09450
P5 0.01337 -0.00318 -0.00102
P6 -0.00183 -0.00095 0.00281
P7 0.00128 0.00106 0.00140
P8 0.00159 -0.00344 -0.00498
P9 -0.00136 -0.00171 -0.00164
P10 -0.00192 0.00142 0.00310
P11 0.00105 0.00242 0.00787
P12 0.00052 0.00319 -0.00776
O1 0.00083 -0.00590 0.00261
O2 0.00004 -0.00221 -0.00207
O3 0.00149 0.00001 -0.00120
O4 -0.01739 -0.01141 0.01073
O5 -0.00212 -0.00025 0.00221
O6 0.00170 -0.00050 -0.00224
O7 -0.00037 -0.00081 -0.00244
O8 0.08832 0.01648 0.09342
O9 -0.00138 -0.00316 0.00095
O10 0.00044 -0.00111 -0.00367
O11 -0.00211 0.00375 -0.00631
O12 0.04105 -0.00017 0.00221
O13 -0.05244 0.01124 -0.00951
O14 -0.00063 0.00035 -0.00015
O15 0.00158 0.00062 -0.00129
O16 -0.00345 0.00466 0.00543
O17 0.00046 0.00218 0.00302
O18 0.00067 0.00033 -0.00063
O19 -0.00120 -0.00200 -0.00191
O20 0.00011 0.00086 0.00179
O21 -0.00133 0.00215 -0.00129
O22 0.00183 -0.00138 -0.00249
O23 -0.00069 -0.00009 -0.00241
O24 -0.00278 0.00005 0.00152
O25 -0.00042 0.00095 0.00056
O26 -0.00077 -0.00443 -0.00379
O27 -0.00204 0.00121 -0.00444
O28 0.00044 0.00040 0.00245
O29 0.00020 -0.00114 0.00034
O30 0.00184 0.00014 -0.00164
O31 -0.00073 -0.00319 -0.00131
O32 -0.00165 -0.00038 0.00166
O33 0.00065 -0.00058 0.00109
O34 0.00032 0.00177 0.00037
O35 0.00042 -0.00160 -0.00452
O36 -0.00050 0.00118 0.00203

O9 moved by 0.01500 0.00001 -0.00002
K1 0.00027 0.00056 0.00043
K2 0.00256 -0.00095 0.00169
K3 0.00119 -0.00161 -0.00130
K4 -0.00679 -0.00126 0.00011
Tl1 0.00305 -0.00040 -0.00076
Tl2 0.00010 -0.00044 -0.00031
Tl3 -0.00060 -0.00143 0.00313
Tl4 0.00220 -0.00017 -0.00007
Rb1 -0.00067 -0.00081 0.00064
Rb2 -0.00002 0.00040 0.00015
Rb3 -0.00090 -0.00031 0.00040
Rb4 0.00058 0.00002 -0.00041
P1 0.08629 0.01120 -0.00443
P2 -0.00010 -0.00051 0.00084
P3 0.00156 0.00158 -0.00006
P4 0.00964 0.01019 0.00471
P5 -0.00455 0.00705 0.00090
P6 -0.00119 -0.00116 -0.00013
P7 -0.00011 -0.00077 -0.00295
P8 0.00065 0.00110 0.00070
P9 -0.00399 -0.00005 0.00239
P10 -0.00389 0.00126 -0.00031
P11 -0.00046 0.00089 0.00267
P12 -0.00441 0.01093 -0.01326
O1 0.01910 -0.03392 0.04620
O2 -0.00037 -0.00075 0.00076
O3 0.00193 -0.00070 0.00089
O4 -0.01030 -0.00376 -0.02155
O5 0.00637 -0.00336 -0.00086
O6 0.00151 -0.00005 0.00087
O7 0.00052 -0.00010 -0.00037
O8 -0.00651 -0.00114 0.00012
O9 -0.08958 -0.00137 0.00233
O10 0.00040 0.00027 0.00057
O11 -0.00218 0.00085 -0.00274
O12 -0.00021 -0.00271 -0.00378
O13 -0.00165 -0.00390 -0.00152
O14 -0.00105 0.00170 0.00215
O15 0.00332 0.00025 0.00059
O16 0.00088 -0.00202 -0.00157
O17 0.00072 0.00268 0.00084
O18 0.00054 0.00056 0.00018
O19 -0.00174 -0.00390 -0.00082
O20 -0.00049 0.00034 -0.00069
O21 0.00181 -0.00152 0.00105
O22 -0.00012 0.00024 -0.00020
O23 -0.00043 0.00017 -0.00032
O24 -0.00002 -0.00049 -0.00103
O25 0.00068 0.00002 -0.00043
O26 -0.00064 -0.00337 -0.00159
O27 -0.00071 0.00054 -0.00119
O28 0.00113 -0.00336 0.00003
O29 -0.01100 0.02673 -0.01954
O30 0.00324 0.00031 -0.00093
O31 -0.00073 -0.00118 0.00205
O32 0.00318 -0.00155 0.00178
O33 0.00139 -0.00049 -0.00010
O34 0.00047 0.00074 0.00145
O35 0.00154 0.00025 -0.00193
O36 -0.00134 -0.00133 0.00452

O9 moved by -0.01500 -0.00001 0.00002
K1 0.00061 0.00032 -0.00003
K2 -0.00254 0.00106 -0.00168
K3 0.00003 0.00108 0.00003
K4 0.00739 0.00235 -0.00020
Tl1 -0.00206 0.00081 0.00079
Tl2 -0.00076 -0.00093 0.00061
Tl3 0.00046 -0.00016 -0.00243
Tl4 -0.00281 0.00059 -0.00059
Rb1 0.00123 -0.00004 0.00048
Rb2 0.00050 -0.00008 0.00010
Rb3 0.00063 0.00013 -0.00018
Rb4 -0.00045 0.00062 -0.00061
P1 -0.08442 -0.00777 -0.00160
P2 -0.00259 -0.00119 -0.00040
P3 -0.00092 0.00035 -0.00189
P4 -0.00516 -0.00864 -0.00148
P5 0.00149 -0.00678 -0.00075
P6 -0.00148 0.00000 -0.00120
P7 0.00267 0.00285 0.00049
P8 0.00401 -0.00166 0.00152
P9 0.00163 -0.00064 0.00006
P10 -0.00016 0.00052 -0.00091
P11 0.00072 0.00303 -0.00234
P12 0.00828 -0.00964 0.01342
O1 -0.02195 0.03210 -0.04565
O2 0.00002 0.00056 0.00193
O3 0.00351 -0.00121 0.00211
O4 0.01239 0.00635 0.02101
O5 -0.00525 0.00601 0.00199
O6 0.00304 0.00044 0.00016
O7 -0.00140 -0.00057 0.00087
O8 0.00092 0.00096 -0.00191
O9 0.08712 -0.00225 0.00555
O10 0.00067 0.00040 0.00096
O11 0.00073 0.00079 -0.00090
O12 0.00013 0.00093 -0.00068
O13 -0.00148 0.00246 0.00242
O14 -0.00080 0.00012 0.00095
O15 0.00086 0.00053 0.00001
O16 -0.00065 0.00161 0.00043
O17 0.00036 -0.00209 -0.00096
O18 0.00040 0.00029 0.00075
O19 -0.00068 -0.00072 0.00009
O20 -0.00156 0.00030 -0.00040
O21 -0.00047 0.00165 -0.00015
O22 0.00064 -0.00028 0.00045
O23 -0.00100 -0.00131 -0.00212
O24 -0.00108 0.00027 -0.00081
O25 -0.00300 0.00141 -0.00167
O26 -0.00145 -0.00294 0.00006
O27 0.00018 0.00002 -0.00015
O28 0.00063 0.00540 -0.00077
O29 0.01248 -0.02358 0.01917
O30 0.00102 -0.00047 0.00103
O31 -0.00067 -0.00491 -0.00170
O32 -0.00723 0.00062 -0.00209
O33 -0.00018 -0.00041 0.00077
O34 -0.00112 0.00139 0.00262
O35 -0.00235 -0.00031 0.00171
O36 0.00100 0.00028 -0.00625

O9 moved by 0.00078 0.01498 -0.00001
K1 0.00048 -0.00006 0.00053
K2 -0.00173 0.00355 -0.00159
K3 0.00054 -0.00517 -0.00196
K4 -0.00212 0.00376 -0.00182
Tl1 -0.00165 -0.00090 -0.00146
Tl2 -0.00019 -0.00268 -0.00059
Tl3 -0.00095 -0.00232 0.00661
Tl4 -0.00083 0.00500 -0.00024
Rb1 0.00040 0.00137 -0.00020
Rb2 0.00013 -0.00070 0.00069
Rb3 -0.00026 -0.00244 0.00098
Rb4 -0.00011 0.00166 -0.00027
P1 0.01885 0.30848 -0.28926
P2 -0.00175 -0.00184 0.00230
P3 0.00020 -0.00431 0.00308
P4 0.00222 0.00985 -0.01017
P5 0.00398 -0.00769 -0.00462
P6 -0.00128 -0.00287 0.00219
P7 0.00144 0.00205 -0.00261
P8 0.00067 -0.00762 -0.00039
P9 -0.00101 -0.00997 -0.00053
P10 -0.00014 0.00461 0.00095
P11 -0.00021 0.00547 0.00438
P12 0.00687 -0.00918 0.00975
O1 -0.01779 0.00455 -0.02395
O2 -0.00009 0.00118 0.00070
O3 0.00158 0.00092 -0.00072
O4 -0.00305 -0.01774 0.00854
O5 0.00072 0.00093 0.00352
O6 0.00264 0.00036 -0.00071
O7 -0.00124 -0.00131 -0.00139
O8 -0.00298 -0.00175 0.00228
O9 -0.00406 -0.33614 0.33921
O10 0.00090 0.00036 -0.00004
O11 -0.00113 0.00422 -0.00480
O12 -0.00077 -0.00263 -0.00014
O13 -0.00435 0.00385 0.01105
O14 -0.00105 0.00148 0.00172
O15 0.00163 -0.00034 0.00059
O16 -0.00064 0.00500 0.00307
O17 0.00121 0.00732 0.00148
O18 0.00042 0.00132 -0.00056
O19 -0.00050 0.00116 -0.00097
O20 0.00013 0.00341 -0.00026
O21 0.00068 0.00276 0.00116
O22 -0.00022 0.00148 -0.00152
O23 -0.00027 -0.00022 0.00024
O24 -0.00034 0.00170 -0.00034
O25 -0.00155 0.00360 -0.00155
O26 -0.00097 -0.00646 -0.00326
O27 -0.00023 0.00009 -0.00215
O28 -0.00057 0.00648 0.00105
O29 0.01236 0.03325 -0.04268
O30 0.00060 -0.00155 0.00165
O31 -0.00024 -0.00469 0.00050
O32 -0.00436 0.00036 -0.00176
O33 0.00024 0.00246 0.00028
O34 -0.00026 -0.00053 0.00091
O35 0.00013 -0.00285 -0.00223
O36 -0.00007 -0.00006 -0.00462

O9 moved by -0.00078 -0.01498 0.00001
K1 0.00040 0.00095 -0.00015
K2 0.00166 -0.00342 0.00150
K3 0.00067 0.00467 0.00072
K4 0.00269 -0.00274 0.00176
Tl1 0.00259 0.00131 0.00146
Tl2 -0.00049 0.00131 0.00088
Tl3 0.00081 0.00073 -0.00602
Tl4 0.00031 -0.00471 -0.00056
Rb1 0.00016 -0.00222 0.00133
Rb2 0.00035 0.00101 -0.00045
Rb3 -0.00001 0.00227 -0.00075
Rb4 0.00023 -0.00103 -0.00074
P1 -0.01694 -0.31704 0.30901
P2 -0.00094 0.00015 -0.00186
P3 0.00043 0.00623 -0.00503
P4 0.00228 -0.00809 0.01335
P5 -0.00693 0.00807 0.00481
P6 -0.00140 0.00169 -0.00356
P7 0.00109 -0.00005 0.00013
P8 0.00402 0.00707 0.00261
P9 -0.00134 0.00926 0.00300
P10 -0.00391 -0.00283 -0.00220
P11 0.00045 -0.00151 -0.00409
P12 -0.00297 0.01047 -0.00955
O1 0.01465 -0.00560 0.02386
O2 -0.00027 -0.00137 0.00199
O3 0.00386 -0.00283 0.00372
O4 0.00503 0.02029 -0.00963
O5 0.00048 0.00160 -0.00242
O6 0.00191 0.00003 0.00174
O7 0.00036 0.00062 0.00189
O8 -0.00262 0.00154 -0.00404
O9 0.00282 0.34455 -0.35717
O10 0.00018 0.00031 0.00157
O11 -0.00031 -0.00258 0.00116
O12 0.00069 0.00081 -0.00431
O13 0.00109 -0.00514 -0.00996
O14 -0.00079 0.00036 0.00141
O15 0.00256 0.00113 0.00002
O16 0.00084 -0.00543 -0.00422
O17 -0.00014 -0.00674 -0.00160
O18 0.00052 -0.00047 0.00151
O19 -0.00193 -0.00576 0.00024
O20 -0.00219 -0.00279 -0.00083
O21 0.00065 -0.00265 -0.00026
O22 0.00074 -0.00152 0.00179
O23 -0.00115 -0.00090 -0.00269
O24 -0.00078 -0.00192 -0.00150
O25 -0.00078 -0.00218 -0.00055
O26 -0.00112 0.00016 0.00175
O27 -0.00029 0.00046 0.00081
O28 0.00234 -0.00435 -0.00179
O29 -0.01174 -0.03104 0.04370
O30 0.00366 0.00138 -0.00155
O31 -0.00113 -0.00136 -0.00010
O32 0.00027 -0.00127 0.00143
O33 0.00099 -0.00334 0.00038
O34 -0.00040 0.00268 0.00319
O35 -0.00095 0.00276 0.00205
O36 -0.00025 -0.00097 0.00283

O9 moved by 0.00143 0.00108 0.01489
K1 0.00065 0.00028 -0.00189
K2 0.00243 -0.00128 0.00484
K3 0.00049 0.00046 0.00182
K4 -0.00103 -0.00075 0.00490
Tl1 0.00393 0.00367 0.00675
Tl2 -0.00098 -0.00140 -0.00117
Tl3 0.00073 0.00240 -0.00356
Tl4 0.00233 -0.00428 -0.00208
Rb1 0.00080 -0.00144 -0.00113
Rb2 0.00021 0.00013 -0.00230
Rb3 0.00024 -0.00034 0.00075
Rb4 -0.00037 0.00021 -0.00463
P1 -0.00161 -0.28703 0.48689
P2 -0.00109 0.00024 -0.00566
P3 -0.00182 -0.00101 -0.00249
P4 -0.00419 -0.03691 -0.00580
P5 0.00486 -0.00073 0.00888
P6 -0.00152 -0.00232 -0.00647
P7 -0.00137 -0.00606 -0.00302
P8 0.00400 0.00007 0.00167
P9 -0.00267 0.00317 0.00956
P10 0.00083 0.00073 -0.00741
P11 0.00058 0.00331 -0.00384
P12 -0.00559 0.01397 -0.01626
O1 0.02310 -0.03093 0.02988
O2 -0.00010 0.00105 0.00314
O3 0.00401 -0.00109 0.00341
O4 -0.00839 0.00520 0.05610
O5 -0.00162 0.00170 -0.00322
O6 0.00221 -0.00003 0.00325
O7 0.00028 -0.00137 0.00139
O8 0.00271 0.00661 -0.00079
O9 -0.01096 0.33577 -0.56261
O10 -0.00022 0.00039 0.00406
O11 -0.00099 0.00073 -0.00262
O12 -0.00127 0.00608 0.00266
O13 -0.00703 0.00695 -0.00426
O14 -0.00091 0.00426 0.00443
O15 0.00216 0.00060 0.00286
O16 -0.00099 -0.00034 -0.00206
O17 0.00038 -0.00175 -0.00218
O18 0.00079 0.00080 0.00218
O19 -0.00008 0.00213 0.00120
O20 -0.00182 -0.00026 -0.00095
O21 0.00025 0.00042 -0.00355
O22 -0.00021 -0.00001 0.00378
O23 0.00005 0.00121 -0.00227
O24 -0.00068 -0.00045 -0.00049
O25 -0.00174 0.00048 -0.00265
O26 -0.00149 -0.00231 0.00150
O27 0.00000 -0.00095 0.00212
O28 0.00235 -0.00683 -0.00280
O29 -0.00098 -0.00837 -0.00688
O30 0.00030 -0.00091 0.00480
O31 0.00176 0.00077 0.00357
O32 0.00250 -0.00212 0.00205
O33 0.00039 0.00025 -0.00504
O34 -0.00222 0.00167 0.00628
O35 -0.00189 -0.00187 0.00104
O36 0.00057 -0.00258 0.00431

O9 moved by -0.00143 -0.00108 -0.01489
K1 0.00023 0.00059 0.00227
K2 -0.00263 0.00164 -0.00509
K3 0.00072 -0.00099 -0.00308
K4 0.00157 0.00178 -0.00498
Tl1 -0.00308 -0.00333 -0.00677
Tl2 0.00031 0.00002 0.00148
Tl3 -0.00087 -0.00393 0.00426
Tl4 -0.00292 0.00467 0.00136
Rb1 -0.00022 0.00058 0.00226
Rb2 0.00027 0.00019 0.00254
Rb3 -0.00050 0.00019 -0.00055
Rb4 0.00049 0.00043 0.00359
P1 0.00203 0.25827 -0.45760
P2 -0.00161 -0.00195 0.00608
P3 0.00246 0.00297 0.00049
P4 0.00851 0.03770 0.00908
P5 -0.00781 0.00114 -0.00861
P6 -0.00115 0.00117 0.00513
P7 0.00393 0.00815 0.00052
P8 0.00068 -0.00061 0.00059
P9 0.00034 -0.00380 -0.00708
P10 -0.00489 0.00103 0.00618
P11 -0.00035 0.00061 0.00409
P12 0.00945 -0.01259 0.01629
O1 -0.02581 0.02896 -0.02972
O2 -0.00026 -0.00124 -0.00044
O3 0.00144 -0.00084 -0.00039
O4 0.00972 -0.00269 -0.05447
O5 0.00281 0.00085 0.00426
O6 0.00234 0.00043 -0.00222
O7 -0.00117 0.00070 -0.00087
O8 -0.00820 -0.00669 -0.00102
O9 0.01098 -0.30711 0.53454
O10 0.00129 0.00029 -0.00253
O11 -0.00044 0.00088 -0.00097
O12 0.00117 -0.00771 -0.00706
O13 0.00382 -0.00831 0.00500
O14 -0.00093 -0.00245 -0.00132
O15 0.00204 0.00018 -0.00225
O16 0.00119 -0.00012 0.00088
O17 0.00069 0.00226 0.00202
O18 0.00014 0.00004 -0.00124
O19 -0.00236 -0.00678 -0.00193
O20 -0.00024 0.00088 -0.00016
O21 0.00106 -0.00031 0.00443
O22 0.00073 -0.00002 -0.00352
O23 -0.00148 -0.00236 -0.00016
O24 -0.00042 0.00023 -0.00137
O25 -0.00058 0.00094 0.00054
O26 -0.00061 -0.00398 -0.00301
O27 -0.00051 0.00150 -0.00345
O28 -0.00060 0.00882 0.00204
O29 0.00238 0.01203 0.00600
O30 0.00396 0.00075 -0.00471
O31 -0.00317 -0.00687 -0.00323
O32 -0.00652 0.00118 -0.00235
O33 0.00083 -0.00117 0.00573
O34 0.00157 0.00046 -0.00219
O35 0.00109 0.00180 -0.00120
O36 -0.00088 0.00151 -0.00609

O10 moved by 0.01500 0.00001 -0.00002
K1 -0.00271 0.00127 -0.00149
K2 -0.00108 -0.00065 0.00325
K3 0.00036 -0.00007 -0.00020
K4 0.00020 0.00059 0.00032
Tl1 0.00100 -0.00031 0.00060
Tl2 0.00438 -0.00267 0.00122
Tl3 -0.00075 -0.00058 0.00024
Tl4 0.00022 0.00038 -0.00030
Rb1 0.00183 -0.00103 -0.00014
Rb2 0.00109 -0.00049 -0.00045
Rb3 -0.00008 -0.00015 0.00008
Rb4 -0.00098 -0.00345 -0.00195
P1 0.00086 -0.00026 0.00055
P2 0.30040 -0.05768 -0.28325
P3 -0.00252 0.00696 0.00356
P4 0.00070 0.00063 0.00202
P5 -0.00269 0.00021 0.00257
P6 -0.00504 0.00185 -0.00277
P7 -0.00132 0.00084 -0.00170
P8 0.00005 -0.00095 0.00570
P9 0.00095 0.00061 0.00226
P10 -0.00119 0.00865 -0.00186
P11 0.00741 0.00113 -0.01045
P12 0.00356 0.00157 0.00050
O1 -0.00197 -0.00064 -0.00042
O2 -0.00905 -0.00558 -0.00566
O3 0.00325 -0.00318 0.00216
O4 0.00125 0.00104 -0.00076
O5 0.00083 0.00146 -0.00062
O6 0.03773 -0.00567 -0.04176
O7 0.00012 -0.00068 0.00392
O8 -0.00247 0.00047 -0.00087
O9 -0.00091 0.00020 0.00098
O10 -0.31689 0.07413 0.32679
O11 -0.00087 0.00011 -0.00357
O12 0.00212 -0.00119 -0.00236
O13 -0.00127 -0.00073 0.00003
O14 -0.00002 0.00055 0.00161
O15 0.00351 -0.00133 0.00178
O16 0.00077 -0.00050 -0.00226
O17 -0.00056 -0.00049 0.00089
O18 0.00225 0.00106 0.00127
O19 -0.00147 -0.00458 -0.00090
O20 0.00069 0.00047 -0.00126
O21 0.00114 0.00027 -0.00078
O22 0.00094 -0.00094 0.00090
O23 -0.00021 -0.00058 -0.00128
O24 0.00033 0.00252 -0.00487
O25 -0.00200 0.00126 -0.00289
O26 0.00069 -0.00873 0.00658
O27 -0.01924 -0.00076 0.00322
O28 0.00024 0.00023 -0.00052
O29 0.00069 0.00168 -0.00047
O30 0.00050 -0.00131 0.00076
O31 0.00025 -0.00204 -0.00002
O32 -0.00280 -0.00146 -0.00057
O33 0.00024 -0.00069 0.00000
O34 0.00039 -0.00041 0.00244
O35 -0.00214 0.00021 0.00089
O36 -0.00066 -0.00058 -0.00064

O10 moved by -0.01500 -0.00001 0.00002
K1 0.00409 -0.00025 0.00190
K2 0.00110 0.00069 -0.00315
K3 0.00085 -0.00044 -0.00104
K4 0.00040 0.00045 -0.00037
Tl1 -0.00015 0.00060 -0.00055
Tl2 -0.00509 0.00136 -0.00101
Tl3 0.00061 -0.00098 0.00042
Tl4 -0.00082 0.00001 -0.00035
Rb1 -0.00126 0.00013 0.00120
Rb2 -0.00059 0.00080 0.00068
Rb3 -0.00017 -0.00002 0.00014
Rb4 0.00107 0.00411 0.00092
P1 0.00087 0.00008 -0.00165
P2 -0.30939 0.06002 0.30226
P3 0.00301 -0.00491 -0.00539
P4 0.00367 0.00062 0.00119
P5 -0.00028 0.00013 -0.00231
P6 0.00232 -0.00302 0.00136
P7 0.00387 0.00120 -0.00078
P8 0.00461 0.00039 -0.00341
P9 -0.00328 -0.00125 0.00024
P10 -0.00279 -0.00685 0.00060
P11 -0.00674 0.00275 0.01068
P12 0.00028 -0.00019 -0.00042
O1 -0.00122 -0.00072 0.00029
O2 0.00906 0.00507 0.00795
O3 0.00227 0.00125 0.00088
O4 0.00070 0.00157 0.00036
O5 0.00034 0.00114 0.00169
O6 -0.03470 0.00612 0.04422
O7 -0.00107 -0.00002 -0.00333
O8 -0.00306 -0.00060 -0.00093
O9 -0.00064 -0.00053 0.00254
O10 0.32462 -0.07746 -0.34440
O11 -0.00054 0.00151 -0.00010
O12 -0.00219 -0.00055 -0.00210
O13 -0.00191 -0.00067 0.00079
O14 -0.00182 0.00128 0.00151
O15 0.00068 0.00211 -0.00116
O16 -0.00056 0.00006 0.00107
O17 0.00162 0.00102 -0.00103
O18 -0.00130 -0.00019 -0.00031
O19 -0.00095 -0.00009 0.00015
O20 -0.00273 0.00015 0.00015
O21 0.00018 -0.00015 0.00165
O22 -0.00040 0.00090 -0.00062
O23 -0.00122 -0.00056 -0.00117
O24 -0.00143 -0.00270 0.00299
O25 -0.00033 0.00017 0.00077
O26 -0.00278 0.00233 -0.00795
O27 0.01876 0.00139 -0.00511
O28 0.00152 0.00181 -0.00024
O29 0.00061 0.00167 0.00017
O30 0.00374 0.00117 -0.00066
O31 -0.00164 -0.00404 0.00041
O32 -0.00127 0.00052 0.00025
O33 0.00098 -0.00021 0.00066
O34 -0.00106 0.00255 0.00167
O35 0.00124 -0.00026 -0.00108
O36 0.00035 -0.00047 -0.00112

O10 moved by 0.00078 0.01498 -0.00001
K1 0.00052 0.00403 0.00005
K2 0.00005 0.00091 0.00063
K3 0.00088 -0.00076 -0.00072
K4 0.00037 0.00006 0.00013
Tl1 -0.00010 0.00169 -0.00007
Tl2 -0.00042 0.00296 0.00105
Tl3 0.00023 -0.00263 0.00026
Tl4 -0.00069 -0.00191 0.00068
Rb1 -0.00079 0.00368 0.00305
Rb2 -0.00020 -0.00357 0.00067
Rb3 -0.00079 -0.00017 -0.00055
Rb4 -0.00311 -0.00250 -0.00060
P1 0.00076 -0.00098 -0.00101
P2 -0.04387 0.09822 0.07244
P3 0.01221 -0.01034 -0.01653
P4 0.00173 0.00159 -0.00057
P5 -0.00147 0.00281 0.00001
P6 0.00025 -0.00536 0.00043
P7 0.00359 -0.00271 -0.00094
P8 0.00181 0.00232 0.00462
P9 -0.00131 -0.00288 0.00139
P10 0.00232 -0.00703 0.00164
P11 0.01013 0.00607 0.00767
P12 0.00107 -0.00227 -0.00117
O1 -0.00158 -0.00022 0.00006
O2 -0.02427 0.03275 0.05443
O3 -0.00252 0.00177 0.00098
O4 0.00086 0.00168 0.00024
O5 0.00021 0.00008 0.00134
O6 0.00882 -0.02009 -0.00385
O7 -0.00208 -0.00403 0.00039
O8 -0.00194 -0.00182 0.00060
O9 -0.00085 -0.00011 0.00176
O10 0.05787 -0.10802 -0.08993
O11 -0.00268 -0.00045 0.00497
O12 -0.00056 -0.00200 -0.00134
O13 -0.00091 -0.00163 0.00132
O14 -0.00141 0.00416 0.00258
O15 -0.00031 0.00277 -0.00176
O16 0.00015 -0.00246 -0.00152
O17 0.00151 0.00115 -0.00157
O18 0.00029 0.00154 0.00035
O19 -0.00113 0.00395 0.00271
O20 -0.00199 0.00056 -0.00145
O21 0.00047 -0.00097 0.00079
O22 -0.00059 0.00139 -0.00039
O23 -0.00111 0.00089 -0.00172
O24 0.00097 0.00071 -0.00415
O25 -0.00170 0.00122 -0.00234
O26 -0.00464 0.00001 -0.00604
O27 -0.00225 -0.00861 -0.02611
O28 0.00114 0.00316 0.00014
O29 0.00079 0.00227 -0.00023
O30 0.00111 0.00431 -0.00203
O31 -0.00101 -0.00178 -0.00046
O32 -0.00158 0.00110 0.00031
O33 0.00059 0.00077 -0.00013
O34 -0.00132 0.00312 0.00233
O35 -0.00147 0.00067 -0.00263
O36 0.00002 0.00093 -0.00019

O10 moved by -0.00078 -0.01498 0.00001
K1 0.00039 -0.00314 0.00029
K2 -0.00002 -0.00088 -0.00046
K3 0.00034 0.00025 -0.00052
K4 0.00023 0.00097 -0.00018
Tl1 0.00094 -0.00138 0.00014
Tl2 -0.00027 -0.00433 -0.00079
Tl3 -0.00037 0.00107 0.00038
Tl4 0.00009 0.00229 -0.00134
Rb1 0.00145 -0.00467 -0.00216
Rb2 0.00068 0.00387 -0.00043
Rb3 0.00053 0.00002 0.00077
Rb4 0.00327 0.00312 -0.00046
P1 0.00099 0.00079 -0.00008
P2 0.04348 -0.10233 -0.07553
P3 -0.01154 0.01232 0.01461
P4 0.00270 -0.00034 0.00376
P5 -0.00149 -0.00248 0.00026
P6 -0.00292 0.00423 -0.00182
P7 -0.00106 0.00473 -0.00155
P8 0.00287 -0.00285 -0.00237
P9 -0.00104 0.00223 0.00112
P10 -0.00645 0.00878 -0.00297
P11 -0.00959 -0.00228 -0.00737
P12 0.00277 0.00365 0.00126
O1 -0.00162 -0.00115 -0.00020
O2 0.02362 -0.03227 -0.05064
O3 0.00794 -0.00369 0.00205
O4 0.00108 0.00092 -0.00064
O5 0.00095 0.00252 -0.00029
O6 -0.00416 0.02045 0.00465
O7 0.00117 0.00335 0.00011
O8 -0.00361 0.00167 -0.00242
O9 -0.00071 -0.00021 0.00175
O10 -0.05924 0.11051 0.09431
O11 0.00121 0.00205 -0.00853
O12 0.00048 0.00029 -0.00309
O13 -0.00229 0.00023 -0.00051
O14 -0.00043 -0.00234 0.00056
O15 0.00452 -0.00199 0.00240
O16 0.00007 0.00202 0.00033
O17 -0.00043 -0.00061 0.00142
O18 0.00064 -0.00070 0.00060
O19 -0.00130 -0.00853 -0.00342
O20 -0.00007 0.00005 0.00035
O21 0.00085 0.00108 0.00007
O22 0.00110 -0.00144 0.00068
O23 -0.00032 -0.00202 -0.00073
O24 -0.00205 -0.00092 0.00227
O25 -0.00063 0.00020 0.00022
O26 0.00259 -0.00625 0.00467
O27 0.00173 0.00934 0.02468
O28 0.00063 -0.00111 -0.00090
O29 0.00051 0.00109 -0.00008
O30 0.00319 -0.00451 0.00218
O31 -0.00037 -0.00426 0.00085
O32 -0.00249 -0.00204 -0.00064
O33 0.00063 -0.00168 0.00078
O34 0.00067 -0.00098 0.00179
O35 0.00060 -0.00070 0.00242
O36 -0.00034 -0.00199 -0.00158

O10 moved by 0.00143 0.00108 0.01489
K1 0.00215 0.00061 0.00598
K2 0.00145 0.00038 -0.00278
K3 0.00066 -0.00025 -0.00320
K4 0.00008 0.00098 -0.00211
Tl1 0.00017 -0.00072 -0.00568
Tl2 -0.00351 0.00331 -0.00284
Tl3 -0.00011 0.00029 0.00143
Tl4 -0.00010 0.00148 -0.00192
Rb1 -0.00058 0.00219 0.00523
Rb2 0.00011 0.00014 0.00319
Rb3 -0.00082 -0.00118 -0.00174
Rb4 -0.00114 -0.00021 0.00311
P1 0.00056 -0.00013 -0.00631
P2 -0.27551 0.08757 0.49374
P3 0.01148 -0.01204 -0.01819
P4 -0.00236 -0.00218 -0.00212
P5 -0.00152 -0.00080 -0.00703
P6 -0.00027 -0.00398 0.00804
P7 0.00130 0.00239 -0.00091
P8 0.00219 -0.00037 -0.00388
P9 -0.00072 0.00284 -0.00411
P10 -0.00157 0.00742 0.00746
P11 -0.03444 0.01470 -0.00757
P12 0.00037 0.00225 -0.00103
O1 -0.00045 -0.00144 0.00181
O2 -0.02228 0.03479 0.03420
O3 -0.00332 0.00348 -0.00093
O4 0.00137 0.00360 0.00245
O5 0.00118 0.00166 0.00346
O6 -0.00633 0.00168 -0.00822
O7 0.00595 0.00045 0.00220
O8 -0.00027 0.00131 0.00332
O9 -0.00099 -0.00091 0.00506
O10 0.32220 -0.11408 -0.56968
O11 -0.00226 0.00205 0.00431
O12 -0.00027 -0.00007 -0.00214
O13 0.00020 -0.00093 0.00313
O14 -0.00090 0.00078 -0.00012
O15 0.00213 -0.00069 -0.00079
O16 -0.00051 0.00118 0.00273
O17 -0.00080 -0.00055 0.00463
O18 0.00005 0.00088 -0.00189
O19 -0.00078 0.00359 0.00237
O20 0.00177 -0.00068 0.00139
O21 0.00040 -0.00050 0.00416
O22 0.00119 -0.00036 -0.00552
O23 -0.00095 -0.00067 -0.00048
O24 -0.00279 -0.00283 0.00123
O25 0.00058 -0.00064 0.00192
O26 0.00323 -0.01177 -0.00560
O27 -0.00177 -0.01305 0.05354
O28 0.00039 -0.00049 0.00150
O29 0.00084 0.00164 0.00139
O30 0.00176 -0.00149 -0.00270
O31 -0.00066 -0.00427 -0.00012
O32 -0.00155 0.00039 0.00065
O33 0.00066 -0.00232 0.00380
O34 0.00044 0.00046 -0.00239
O35 0.00452 -0.00464 0.00580
O36 0.00019 -0.00026 -0.00122

O10 moved by -0.00143 -0.00108 -0.01489
K1 -0.00125 0.00028 -0.00564
K2 -0.00139 -0.00035 0.00294
K3 0.00056 -0.00026 0.00197
K4 0.00051 0.00006 0.00206
Tl1 0.00068 0.00101 0.00571
Tl2 0.00281 -0.00465 0.00306
Tl3 -0.00003 -0.00186 -0.00080
Tl4 -0.00049 -0.00106 0.00128
Rb1 0.00132 -0.00337 -0.00442
Rb2 0.00037 0.00019 -0.00296
Rb3 0.00055 0.00102 0.00197
Rb4 0.00123 0.00079 -0.00417
P1 0.00119 -0.00005 0.00521
P2 0.24495 -0.08142 -0.46233
P3 -0.01083 0.01405 0.01619
P4 0.00680 0.00343 0.00527
P5 -0.00144 0.00111 0.00729
P6 -0.00238 0.00283 -0.00941
P7 0.00125 -0.00037 -0.00154
P8 0.00251 -0.00017 0.00611
P9 -0.00163 -0.00349 0.00662
P10 -0.00244 -0.00572 -0.00871
P11 0.03426 -0.01071 0.00798
P12 0.00348 -0.00089 0.00108
O1 -0.00275 0.00008 -0.00193
O2 0.02149 -0.03426 -0.03113
O3 0.00872 -0.00541 0.00395
O4 0.00056 -0.00099 -0.00284
O5 -0.00001 0.00094 -0.00240
O6 0.01120 -0.00132 0.00867
O7 -0.00676 -0.00111 -0.00172
O8 -0.00530 -0.00146 -0.00514
O9 -0.00057 0.00059 -0.00154
O10 -0.29268 0.10698 0.53899
O11 0.00082 -0.00042 -0.00795
O12 0.00018 -0.00165 -0.00226
O13 -0.00340 -0.00048 -0.00230
O14 -0.00095 0.00105 0.00324
O15 0.00205 0.00149 0.00139
O16 0.00071 -0.00162 -0.00390
O17 0.00188 0.00108 -0.00478
O18 0.00087 -0.00005 0.00283
O19 -0.00164 -0.00818 -0.00308
O20 -0.00385 0.00129 -0.00249
O21 0.00092 0.00062 -0.00330
O22 -0.00068 0.00032 0.00582
O23 -0.00048 -0.00045 -0.00199
O24 0.00169 0.00263 -0.00307
O25 -0.00292 0.00206 -0.00402
O26 -0.00530 0.00549 0.00401
O27 0.00091 0.01298 -0.05298
O28 0.00138 0.00255 -0.00226
O29 0.00046 0.00171 -0.00169
O30 0.00250 0.00137 0.00278
O31 -0.00073 -0.00178 0.00048
O32 -0.00253 -0.00132 -0.00097
O33 0.00056 0.00142 -0.00314
O34 -0.00110 0.00169 0.00650
O35 -0.00527 0.00453 -0.00595
O36 -0.00051 -0.00079 -0.00053

O11 moved by 0.01500 0.00001 -0.00002
K1 -0.00043 -0.00019 -0.00007
K2 0.00232 -0.00051 0.00019
K3 0.00284 0.00046 0.00014
K4 -0.00021 0.00073 0.00007
Tl1 0.00341 -0.00149 0.00165
Tl2 0.00020 -0.00137 -0.00012
Tl3 -0.00029 -0.00029 -0.00026
Tl4 0.00015 -0.00161 -0.00095
Rb1 0.00001 -0.00030 0.00054
Rb2 -0.00016 -0.00007 0.00117
Rb3 -0.00752 -0.00068 0.00005
Rb4 0.00035 0.00051 -0.00072
P1 0.00188 0.00082 -0.00097
P2 0.00611 0.00929 0.00231
P3 0.08915 0.03116 -0.03703
P4 0.00471 0.00032 0.00250
P5 -0.00219 -0.00446 0.00568
P6 -0.00634 0.01285 -0.01479
P7 -0.00047 0.00357 0.00000
P8 0.00142 0.00042 0.00146
P9 -0.00280 -0.00119 -0.00017
P10 -0.00353 0.00224 -0.00071
P11 -0.00253 0.00464 0.00093
P12 0.00168 0.00076 -0.00056
O1 -0.00194 -0.00097 0.00015
O2 -0.01021 -0.00482 -0.02199
O3 0.02092 -0.03375 0.05085
O4 0.00061 0.00111 -0.00028
O5 0.00274 0.00305 -0.00027
O6 -0.00139 -0.00032 0.00208
O7 0.00237 -0.00146 -0.00023
O8 -0.00452 -0.00014 0.00067
O9 -0.00223 -0.00051 0.00165
O10 0.00037 -0.00159 -0.00061
O11 -0.09172 -0.02184 0.02912
O12 -0.00064 -0.00070 -0.00225
O13 -0.00277 0.00038 -0.00080
O14 -0.00087 -0.00465 0.00111
O15 0.00355 -0.00041 0.00079
O16 0.00059 -0.00030 -0.00228
O17 0.00087 0.00124 0.00125
O18 0.00548 -0.00115 0.00298
O19 -0.01362 0.02035 -0.01792
O20 -0.00075 0.00035 -0.00098
O21 0.00526 0.00228 -0.00475
O22 -0.00151 -0.00156 0.00631
O23 -0.00002 -0.00170 -0.00142
O24 -0.00010 -0.00026 -0.00113
O25 -0.00010 0.00038 -0.00078
O26 -0.00053 -0.00414 -0.00142
O27 -0.00005 -0.00224 -0.00206
O28 0.00096 0.00141 0.00009
O29 0.00022 0.00092 0.00003
O30 0.00274 -0.00011 -0.00018
O31 -0.00100 -0.00331 0.00010
O32 -0.00175 -0.00054 -0.00003
O33 0.00108 -0.00018 0.00097
O34 0.00019 0.00058 0.00194
O35 0.00041 -0.00041 -0.00035
O36 -0.00038 -0.00061 -0.00063

O11 moved by -0.01500 -0.00001 0.00002
K1 0.00132 0.00107 0.00045
K2 -0.00242 0.00034 -0.00007
K3 -0.00163 -0.00095 -0.00133
K4 0.00080 0.00032 -0.00013
Tl1 -0.00258 0.00175 -0.00157
Tl2 -0.00087 -0.00001 0.00039
Tl3 0.00015 -0.00127 0.00090
Tl4 -0.00075 0.00205 0.00032
Rb1 0.00056 -0.00056 0.00056
Rb2 0.00065 0.00040 -0.00096
Rb3 0.00728 0.00048 0.00019
Rb4 -0.00023 0.00013 -0.00032
P1 -0.00014 -0.00098 -0.00015
P2 -0.00884 -0.01124 -0.00195
P3 -0.08957 -0.03252 0.03987
P4 -0.00030 0.00094 0.00064
P5 -0.00079 0.00479 -0.00549
P6 0.00362 -0.01391 0.01328
P7 0.00301 -0.00151 -0.00244
P8 0.00327 -0.00099 0.00075
P9 0.00044 0.00051 0.00265
P10 -0.00051 -0.00046 -0.00055
P11 0.00283 -0.00067 -0.00062
P12 0.00215 0.00062 0.00061
O1 -0.00125 -0.00041 -0.00026
O2 0.00968 0.00463 0.02467
O3 -0.01569 0.03213 -0.04841
O4 0.00133 0.00149 -0.00011
O5 -0.00156 -0.00047 0.00136
O6 0.00597 0.00075 -0.00104
O7 -0.00325 0.00075 0.00071
O8 -0.00104 0.00000 -0.00243
O9 0.00067 0.00016 0.00187
O10 0.00069 0.00231 0.00219
O11 0.09214 0.02651 -0.03695
O12 0.00055 -0.00103 -0.00217
O13 -0.00040 -0.00179 0.00165
O14 -0.00097 0.00648 0.00201
O15 0.00064 0.00119 -0.00018
O16 -0.00038 -0.00012 0.00115
O17 0.00021 -0.00068 -0.00136
O18 -0.00455 0.00199 -0.00203
O19 0.01099 -0.02472 0.01725
O20 -0.00131 0.00027 -0.00011
O21 -0.00400 -0.00218 0.00570
O22 0.00204 0.00152 -0.00605
O23 -0.00139 0.00057 -0.00105
O24 -0.00101 0.00004 -0.00069
O25 -0.00223 0.00104 -0.00131
O26 -0.00158 -0.00216 -0.00010
O27 -0.00052 0.00282 0.00068
O28 0.00081 0.00065 -0.00083
O29 0.00107 0.00242 -0.00032
O30 0.00151 -0.00006 0.00028
O31 -0.00039 -0.00277 0.00027
O32 -0.00232 -0.00039 -0.00027
O33 0.00014 -0.00072 -0.00031
O34 -0.00085 0.00156 0.00217
O35 -0.00125 0.00033 0.00015
O36 0.00006 -0.00044 -0.00112

O11 moved by 0.00078 0.01498 -0.00001
K1 0.00053 0.00187 0.00019
K2 0.00078 0.00158 -0.00019
K3 0.00074 0.00340 -0.00172
K4 0.00036 -0.00132 -0.00037
Tl1 0.00097 0.00036 0.00231
Tl2 -0.00053 0.00114 0.00088
Tl3 0.00013 -0.00139 0.00163
Tl4 -0.00086 -0.00747 -0.00295
Rb1 0.00048 -0.00109 0.00146
Rb2 -0.00046 0.00020 0.00340
Rb3 -0.00253 0.00336 -0.00187
Rb4 0.00011 -0.00119 -0.00015
P1 0.00054 -0.00445 0.00042
P2 0.00030 0.00445 -0.01018
P3 0.03337 0.30529 -0.30315
P4 0.00037 -0.00135 0.00350
P5 -0.00081 0.00380 0.00357
P6 0.00333 -0.00977 0.01015
P7 0.00286 -0.00582 -0.00237
P8 0.00279 0.00351 0.00230
P9 -0.00128 0.00164 -0.00175
P10 -0.00347 -0.00506 0.00006
P11 0.00693 -0.00388 -0.00126
P12 0.00208 -0.00104 0.00198
O1 -0.00216 0.00099 -0.00132
O2 -0.00566 -0.01855 0.01383
O3 -0.01130 0.00183 -0.02302
O4 0.00108 0.00303 -0.00012
O5 -0.00281 0.00087 -0.00076
O6 0.00204 -0.00085 0.00376
O7 -0.00127 -0.00032 0.00137
O8 -0.00100 0.00018 -0.00394
O9 -0.00082 0.00322 0.00144
O10 -0.00018 -0.00094 0.00211
O11 -0.02957 -0.32212 0.35196
O12 0.00085 -0.00074 -0.00334
O13 -0.00196 -0.00077 -0.00097
O14 -0.00268 0.00426 0.00199
O15 0.00126 0.00278 -0.00071
O16 0.00019 -0.00313 -0.00288
O17 0.00084 -0.00216 0.00093
O18 -0.00201 0.00120 -0.00172
O19 0.01363 0.02866 -0.04396
O20 -0.00150 -0.00086 -0.00046
O21 0.00226 -0.00225 -0.00101
O22 0.00073 0.00038 -0.00486
O23 -0.00174 0.00194 -0.00098
O24 -0.00048 -0.00130 -0.00183
O25 -0.00069 -0.00040 -0.00036
O26 -0.00198 0.00100 0.00148
O27 -0.00454 0.00412 0.00615
O28 0.00072 0.00116 -0.00004
O29 0.00126 0.00398 -0.00044
O30 0.00307 0.00231 -0.00054
O31 -0.00051 0.00064 0.00051
O32 -0.00220 0.00020 -0.00070
O33 0.00097 -0.00077 0.00253
O34 -0.00008 0.00245 0.00156
O35 -0.00035 0.00294 0.00047
O36 -0.00011 0.00024 -0.00202

O11 moved by -0.00078 -0.01498 0.00001
K1 0.00036 -0.00099 0.00018
K2 -0.00104 -0.00188 0.00029
K3 0.00040 -0.00379 0.00063
K4 0.00023 0.00237 0.00031
Tl1 -0.00013 -0.00005 -0.00226
Tl2 -0.00015 -0.00252 -0.00062
Tl3 -0.00027 -0.00016 -0.00100
Tl4 0.00026 0.00784 0.00227
Rb1 0.00009 0.00022 -0.00035
Rb2 0.00094 0.00014 -0.00315
Rb3 0.00227 -0.00350 0.00210
Rb4 0.00002 0.00182 -0.00088
P1 0.00121 0.00429 -0.00156
P2 -0.00307 -0.00665 0.01060
P3 -0.03182 -0.29700 0.28212
P4 0.00403 0.00259 -0.00035
P5 -0.00215 -0.00351 -0.00334
P6 -0.00605 0.00872 -0.01166
P7 -0.00032 0.00790 -0.00007
P8 0.00189 -0.00407 -0.00009
P9 -0.00107 -0.00227 0.00424
P10 -0.00060 0.00683 -0.00131
P11 -0.00671 0.00777 0.00156
P12 0.00175 0.00243 -0.00192
O1 -0.00102 -0.00237 0.00121
O2 0.00523 0.01846 -0.01047
O3 0.01672 -0.00412 0.02607
O4 0.00086 -0.00042 -0.00026
O5 0.00400 0.00173 0.00184
O6 0.00255 0.00131 -0.00275
O7 0.00038 -0.00033 -0.00087
O8 -0.00455 -0.00031 0.00217
O9 -0.00073 -0.00355 0.00210
O10 0.00124 0.00170 -0.00053
O11 0.02699 0.31717 -0.33580
O12 -0.00094 -0.00098 -0.00108
O13 -0.00122 -0.00064 0.00181
O14 0.00083 -0.00251 0.00111
O15 0.00294 -0.00200 0.00132
O16 0.00002 0.00271 0.00173
O17 0.00023 0.00270 -0.00107
O18 0.00297 -0.00037 0.00269
O19 -0.01533 -0.03220 0.04196
O20 -0.00056 0.00148 -0.00063
O21 -0.00096 0.00239 0.00188
O22 -0.00021 -0.00044 0.00518
O23 0.00031 -0.00309 -0.00148
O24 -0.00064 0.00108 -0.00001
O25 -0.00164 0.00182 -0.00174
O26 -0.00011 -0.00729 -0.00300
O27 0.00408 -0.00362 -0.00766
O28 0.00105 0.00088 -0.00071
O29 0.00003 -0.00064 0.00015
O30 0.00120 -0.00247 0.00063
O31 -0.00089 -0.00673 -0.00015
O32 -0.00186 -0.00113 0.00039
O33 0.00026 -0.00014 -0.00186
O34 -0.00057 -0.00032 0.00253
O35 -0.00048 -0.00300 -0.00066
O36 -0.00021 -0.00130 0.00026

O11 moved by 0.00143 0.00108 0.01489
K1 0.00068 -0.00065 -0.00172
K2 0.00074 0.00118 0.00497
K3 0.00146 -0.00186 0.00104
K4 0.00018 0.00135 0.00087
Tl1 -0.00070 0.00376 -0.00097
Tl2 -0.00078 -0.00142 -0.00527
Tl3 -0.00040 -0.00035 -0.00278
Tl4 0.00002 0.00195 0.00293
Rb1 0.00031 -0.00046 -0.00190
Rb2 0.00097 0.00214 -0.00260
Rb3 -0.00106 -0.00117 0.00513
Rb4 -0.00019 0.00006 -0.00179
P1 0.00095 0.00201 -0.00184
P2 -0.00383 -0.03661 -0.00779
P3 -0.02230 -0.25230 0.48038
P4 0.00358 0.00280 -0.00413
P5 -0.00216 -0.00107 -0.00586
P6 -0.00757 0.01470 -0.01882
P7 -0.00081 0.00449 0.00604
P8 0.00282 -0.00285 -0.00511
P9 -0.00450 -0.00716 0.00008
P10 -0.00141 0.00111 -0.00117
P11 0.00558 -0.00120 0.00798
P12 0.00136 0.00032 -0.00422
O1 -0.00109 -0.00183 0.00160
O2 -0.01257 0.00445 0.05082
O3 0.02643 -0.03360 0.03688
O4 0.00094 0.00059 0.00079
O5 0.00459 0.00064 0.00246
O6 0.00578 0.00615 0.00244
O7 -0.00157 0.00044 -0.00283
O8 -0.00425 0.00009 0.00364
O9 -0.00183 -0.00287 0.00120
O10 -0.00125 0.00682 0.00653
O11 0.01871 0.30060 -0.55658
O12 -0.00131 -0.00072 0.00110
O13 -0.00038 -0.00164 0.00367
O14 0.00047 -0.00668 -0.00047
O15 0.00231 -0.00015 -0.00061
O16 -0.00004 0.00250 0.00302
O17 0.00330 0.00370 0.00431
O18 0.00501 -0.00156 0.00357
O19 -0.00312 -0.01169 -0.00805
O20 -0.00085 0.00109 0.00211
O21 -0.00311 -0.00090 0.00275
O22 0.00023 -0.00213 0.00706
O23 -0.00044 -0.00013 -0.00505
O24 -0.00164 0.00051 0.00261
O25 -0.00006 0.00147 0.00065
O26 -0.00176 -0.00261 -0.00193
O27 -0.00565 0.00712 -0.00535
O28 0.00093 0.00335 0.00164
O29 0.00025 0.00140 0.00099
O30 0.00190 -0.00016 -0.00030
O31 -0.00092 -0.00414 -0.00154
O32 -0.00147 -0.00048 0.00109
O33 0.00126 0.00142 -0.00091
O34 -0.00043 0.00076 0.00306
O35 -0.00068 0.00008 -0.00539
O36 -0.00056 -0.00063 0.00160

O11 moved by -0.00143 -0.00108 -0.01489
K1 0.00020 0.00154 0.00209
K2 -0.00071 -0.00118 -0.00482
K3 -0.00036 0.00157 -0.00205
K4 0.00041 -0.00031 -0.00092
Tl1 0.00157 -0.00352 0.00106
Tl2 0.00011 0.00004 0.00557
Tl3 0.00027 -0.00121 0.00343
Tl4 -0.00062 -0.00150 -0.00356
Rb1 0.00025 -0.00039 0.00301
Rb2 -0.00049 -0.00184 0.00281
Rb3 0.00085 0.00102 -0.00490
Rb4 0.00031 0.00058 0.00075
P1 0.00080 -0.00219 0.00074
P2 0.00122 0.03533 0.00810
P3 0.02672 0.28297 -0.51590
P4 0.00083 -0.00154 0.00730
P5 -0.00081 0.00137 0.00613
P6 0.00485 -0.01587 0.01749
P7 0.00335 -0.00245 -0.00854
P8 0.00187 0.00230 0.00735
P9 0.00213 0.00646 0.00244
P10 -0.00263 0.00067 -0.00012
P11 -0.00534 0.00507 -0.00772
P12 0.00247 0.00105 0.00428
O1 -0.00210 0.00045 -0.00172
O2 0.01294 -0.00460 -0.04990
O3 -0.02157 0.03242 -0.03436
O4 0.00100 0.00202 -0.00118
O5 -0.00339 0.00196 -0.00139
O6 -0.00128 -0.00581 -0.00138
O7 0.00069 -0.00110 0.00336
O8 -0.00130 -0.00023 -0.00542
O9 0.00027 0.00253 0.00231
O10 0.00233 -0.00624 -0.00501
O11 -0.02390 -0.32863 0.58781
O12 0.00122 -0.00101 -0.00553
O13 -0.00282 0.00024 -0.00284
O14 -0.00230 0.00856 0.00361
O15 0.00189 0.00093 0.00124
O16 0.00026 -0.00293 -0.00419
O17 -0.00219 -0.00312 -0.00440
O18 -0.00412 0.00241 -0.00264
O19 0.00058 0.00676 0.00793
O20 -0.00121 -0.00047 -0.00321
O21 0.00441 0.00103 -0.00191
O22 0.00028 0.00211 -0.00678
O23 -0.00098 -0.00101 0.00260
O24 0.00053 -0.00074 -0.00446
O25 -0.00226 -0.00004 -0.00276
O26 -0.00034 -0.00367 0.00043
O27 0.00514 -0.00659 0.00411
O28 0.00084 -0.00129 -0.00240
O29 0.00105 0.00195 -0.00129
O30 0.00236 -0.00001 0.00041
O31 -0.00046 -0.00192 0.00193
O32 -0.00260 -0.00045 -0.00140
O33 -0.00003 -0.00231 0.00154
O34 -0.00024 0.00138 0.00106
O35 -0.00015 -0.00016 0.00520
O36 0.00024 -0.00042 -0.00336

O12 moved by 0.01500 0.00001 -0.00002
K1 0.00188 0.00085 0.00088
K2 0.00042 -0.00004 0.00046
K3 0.00098 -0.00028 -0.00069
K4 0.00026 0.00053 -0.00011
Tl1 -0.00105 -0.00051 0.00519
Tl2 -0.00121 -0.00607 -0.00201
Tl3 0.00088 -0.00117 -0.00037
Tl4 -0.00046 0.00039 0.00032
Rb1 0.00180 0.00191 -0.00100
Rb2 -0.00034 0.00003 0.00003
Rb3 -0.00038 -0.00023 0.00047
Rb4 0.00352 -0.00161 0.00091
P1 -0.00098 0.00442 0.00277
P2 -0.00265 -0.00050 0.00094
P3 0.00032 0.00049 0.00062
P4 0.28613 -0.06842 -0.29226
P5 0.00410 -0.00104 -0.00945
P6 0.00040 -0.00045 -0.00070
P7 0.00252 0.00100 -0.00049
P8 0.00174 0.00763 -0.00027
P9 -0.00409 -0.00088 0.00088
P10 -0.00400 0.00020 0.00346
P11 -0.00121 0.00242 0.00361
P12 -0.00160 0.00200 -0.00141
O1 -0.00159 -0.00222 0.00042
O2 0.00009 -0.00055 0.00064
O3 0.00212 -0.00073 0.00099
O4 -0.00818 -0.00134 -0.00476
O5 0.00071 0.00134 0.00331
O6 0.00244 0.00046 0.00081
O7 0.00006 -0.00036 -0.00118
O8 0.03850 -0.00457 -0.04673
O9 -0.00096 -0.00089 0.00064
O10 0.00268 -0.00029 0.00039
O11 -0.00132 0.00175 -0.00310
O12 -0.30776 0.08011 0.33274
O13 -0.01935 -0.00230 0.00547
O14 -0.00144 0.00094 0.00159
O15 0.00148 0.00087 -0.00120
O16 0.00168 -0.00427 0.00613
O17 0.00154 0.00138 -0.00028
O18 -0.00036 -0.00024 0.00018
O19 -0.00115 -0.00218 -0.00074
O20 -0.00216 -0.00142 0.00006
O21 -0.00050 0.00027 0.00150
O22 -0.00062 0.00046 0.00093
O23 -0.00091 -0.00046 -0.00155
O24 0.00126 -0.00180 -0.00071
O25 0.00042 -0.00086 0.00029
O26 -0.00027 -0.00354 -0.00277
O27 0.00008 0.00015 -0.00130
O28 0.00184 0.00126 -0.00048
O29 0.00033 -0.00009 -0.00034
O30 0.00340 0.00012 -0.00086
O31 -0.00118 -0.00317 0.00014
O32 -0.00051 0.00046 0.00056
O33 0.00114 -0.00028 0.00026
O34 0.00066 0.00301 -0.00058
O35 0.00025 -0.00040 -0.00187
O36 0.00062 -0.00126 -0.00034

O12 moved by -0.01500 -0.00001 0.00002
K1 -0.00101 0.00007 -0.00044
K2 -0.00038 0.00008 -0.00036
K3 0.00024 -0.00023 -0.00056
K4 0.00033 0.00051 0.00004
Tl1 0.00192 0.00080 -0.00508
Tl2 0.00058 0.00467 0.00229
Tl3 -0.00103 -0.00040 0.00104
Tl4 -0.00014 0.00001 -0.00100
Rb1 -0.00192 -0.00299 0.00209
Rb2 0.00082 0.00028 0.00021
Rb3 0.00012 0.00007 -0.00026
Rb4 -0.00337 0.00217 -0.00186
P1 0.00286 -0.00472 -0.00409
P2 -0.00001 -0.00120 -0.00056
P3 0.00032 0.00145 -0.00261
P4 -0.27710 0.06558 0.27850
P5 -0.00750 0.00142 0.00969
P6 -0.00308 -0.00071 -0.00067
P7 0.00001 0.00104 -0.00200
P8 0.00288 -0.00821 0.00253
P9 0.00174 0.00024 0.00161
P10 -0.00004 0.00159 -0.00476
P11 0.00145 0.00150 -0.00336
P12 0.00548 -0.00061 0.00153
O1 -0.00169 0.00088 -0.00056
O2 -0.00045 0.00037 0.00207
O3 0.00332 -0.00119 0.00203
O4 0.00980 0.00432 0.00482
O5 0.00053 0.00128 -0.00227
O6 0.00209 -0.00007 0.00024
O7 -0.00094 -0.00032 0.00171
O8 -0.04249 0.00433 0.04347
O9 -0.00062 0.00057 0.00296
O10 -0.00163 0.00098 0.00118
O11 -0.00013 -0.00011 -0.00052
O12 0.30276 -0.07768 -0.31972
O13 0.01614 0.00083 -0.00405
O14 -0.00041 0.00089 0.00154
O15 0.00272 -0.00009 0.00183
O16 -0.00147 0.00390 -0.00744
O17 -0.00047 -0.00083 0.00014
O18 0.00130 0.00109 0.00076
O19 -0.00128 -0.00243 0.00002
O20 0.00013 0.00202 -0.00116
O21 0.00189 -0.00018 -0.00060
O22 0.00113 -0.00050 -0.00065
O23 -0.00051 -0.00067 -0.00089
O24 -0.00237 0.00158 -0.00115
O25 -0.00274 0.00229 -0.00240
O26 -0.00183 -0.00275 0.00127
O27 -0.00060 0.00040 -0.00002
O28 -0.00009 0.00079 -0.00028
O29 0.00097 0.00350 0.00007
O30 0.00086 -0.00028 0.00097
O31 -0.00021 -0.00290 0.00024
O32 -0.00357 -0.00141 -0.00089
O33 0.00008 -0.00062 0.00041
O34 -0.00132 -0.00090 0.00470
O35 -0.00108 0.00032 0.00170
O36 -0.00096 0.00019 -0.00144

O12 moved by 0.00078 0.01498 -0.00001
K1 0.00003 0.00354 0.00091
K2 -0.00021 0.00094 -0.00017
K3 0.00039 -0.00156 -0.00006
K4 -0.00026 0.00046 -0.00066
Tl1 0.00060 0.00155 0.00043
Tl2 -0.00389 -0.00273 0.00060
Tl3 -0.00057 -0.00577 0.00108
Tl4 0.00011 -0.00046 -0.00067
Rb1 0.00218 0.00347 0.00066
Rb2 0.00031 -0.00129 -0.00007
Rb3 -0.00002 -0.00053 0.00021
Rb4 -0.00097 0.00392 -0.00135
P1 0.01107 -0.01113 -0.01898
P2 -0.00260 -0.00029 -0.00200
P3 0.00025 -0.00030 -0.00161
P4 -0.04888 0.10700 0.08776
P5 0.00686 0.00527 0.00629
P6 -0.00209 -0.00326 -0.00154
P7 0.00157 -0.00044 -0.00114
P8 0.00644 -0.00667 0.00540
P9 0.00073 -0.00466 0.00176
P10 -0.00274 0.00296 0.00289
P11 -0.00014 0.00460 0.00006
P12 0.00393 -0.00475 0.00091
O1 -0.00719 0.00240 -0.00010
O2 -0.00017 0.00051 0.00198
O3 0.00278 -0.00040 0.00155
O4 -0.01981 0.03457 0.05298
O5 -0.00079 -0.00236 0.00077
O6 0.00344 -0.00059 0.00207
O7 -0.00087 -0.00147 0.00102
O8 0.00113 -0.01998 -0.00252
O9 -0.00258 -0.00180 0.00889
O10 0.00033 -0.00083 0.00166
O11 -0.00058 0.00096 -0.00175
O12 0.06340 -0.11656 -0.10854
O13 -0.00357 -0.01042 -0.02376
O14 -0.00079 0.00269 0.00214
O15 0.00162 0.00068 -0.00071
O16 -0.00255 0.00098 -0.00534
O17 0.00067 0.00158 -0.00146
O18 0.00089 0.00185 0.00083
O19 -0.00107 -0.00142 -0.00023
O20 -0.00158 0.00542 -0.00234
O21 -0.00052 0.00028 -0.00145
O22 -0.00006 0.00148 0.00041
O23 -0.00068 0.00018 -0.00128
O24 -0.00031 0.00188 -0.00151
O25 -0.00349 0.00300 -0.00321
O26 -0.00096 -0.00516 -0.00172
O27 0.00061 -0.00068 0.00038
O28 0.00052 0.00479 0.00043
O29 0.00109 0.00742 0.00277
O30 0.00197 -0.00030 -0.00074
O31 -0.00039 -0.00263 -0.00027
O32 -0.00249 0.00065 -0.00020
O33 0.00024 0.00120 -0.00032
O34 0.00125 0.00195 -0.00037
O35 -0.00044 -0.00104 0.00020
O36 -0.00113 0.00130 -0.00101

O12 moved by -0.00078 -0.01498 0.00001
K1 0.00077 -0.00254 -0.00035
K2 0.00025 -0.00092 0.00027
K3 0.00082 0.00107 -0.00119
K4 0.00086 0.00057 0.00060
Tl1 0.00026 -0.00125 -0.00045
Tl2 0.00316 0.00139 -0.00026
Tl3 0.00043 0.00422 -0.00043
Tl4 -0.00071 0.00085 0.00001
Rb1 -0.00167 -0.00433 0.00049
Rb2 0.00017 0.00160 0.00030
Rb3 -0.00024 0.00038 0.00000
Rb4 0.00118 -0.00336 0.00046
P1 -0.00936 0.01091 0.01783
P2 -0.00012 -0.00140 0.00239
P3 0.00038 0.00226 -0.00041
P4 0.05149 -0.10310 -0.08157
P5 -0.01013 -0.00485 -0.00610
P6 -0.00060 0.00210 0.00015
P7 0.00097 0.00248 -0.00135
P8 -0.00168 0.00618 -0.00306
P9 -0.00307 0.00403 0.00074
P10 -0.00131 -0.00121 -0.00417
P11 0.00038 -0.00068 0.00017
P12 -0.00010 0.00610 -0.00083
O1 0.00404 -0.00377 -0.00003
O2 -0.00019 -0.00070 0.00073
O3 0.00268 -0.00152 0.00148
O4 0.02201 -0.03267 -0.05450
O5 0.00199 0.00497 0.00032
O6 0.00112 0.00098 -0.00101
O7 -0.00002 0.00079 -0.00048
O8 -0.00686 0.01988 0.00100
O9 0.00105 0.00152 -0.00543
O10 0.00074 0.00149 -0.00011
O11 -0.00085 0.00065 -0.00184
O12 -0.06152 0.11288 0.10169
O13 0.00038 0.00887 0.02474
O14 -0.00105 -0.00087 0.00099
O15 0.00257 0.00011 0.00133
O16 0.00274 -0.00148 0.00406
O17 0.00040 -0.00106 0.00130
O18 0.00005 -0.00100 0.00012
O19 -0.00136 -0.00321 -0.00049
O20 -0.00050 -0.00476 0.00118
O21 0.00189 -0.00020 0.00236
O22 0.00058 -0.00152 -0.00013
O23 -0.00075 -0.00132 -0.00117
O24 -0.00078 -0.00211 -0.00036
O25 0.00114 -0.00159 0.00108
O26 -0.00115 -0.00112 0.00023
O27 -0.00112 0.00123 -0.00169
O28 0.00125 -0.00274 -0.00120
O29 0.00021 -0.00410 -0.00309
O30 0.00230 0.00014 0.00084
O31 -0.00100 -0.00343 0.00066
O32 -0.00158 -0.00157 -0.00012
O33 0.00098 -0.00211 0.00098
O34 -0.00193 0.00018 0.00449
O35 -0.00039 0.00098 -0.00035
O36 0.00083 -0.00234 -0.00077

O12 moved by 0.00143 0.00108 0.01489
K1 0.00101 0.00039 0.00233
K2 -0.00017 -0.00038 -0.00369
K3 0.00087 0.00090 -0.00149
K4 -0.00030 -0.00048 -0.00141
Tl1 0.00223 0.00057 -0.00331
Tl2 -0.00224 -0.00123 0.00516
Tl3 -0.00028 -0.00143 0.00388
Tl4 -0.00016 -0.00008 -0.00314
Rb1 0.00299 0.00047 0.00562
Rb2 0.00031 0.00023 0.00065
Rb3 -0.00035 0.00033 -0.00164
Rb4 0.00037 0.00065 0.00258
P1 0.00928 -0.01235 -0.01774
P2 -0.00814 -0.00378 -0.00380
P3 0.00033 0.00028 -0.00656
P4 -0.24277 0.09634 0.48823
P5 -0.03469 0.00922 -0.00748
P6 -0.00300 -0.00039 -0.00109
P7 0.00095 0.00252 -0.00514
P8 0.00257 0.00571 0.00980
P9 -0.00149 0.00010 0.00126
P10 -0.00043 0.00280 -0.00458
P11 0.00026 0.00210 -0.00702
P12 0.00377 -0.00280 0.00647
O1 -0.00739 0.00341 -0.00157
O2 0.00045 0.00289 0.00408
O3 0.00364 -0.00116 0.00298
O4 -0.01760 0.03370 0.03110
O5 0.00662 0.00276 0.00184
O6 0.00688 0.00230 0.00483
O7 -0.00057 -0.00020 0.00335
O8 -0.01302 0.00096 -0.00816
O9 -0.00245 0.00180 0.00703
O10 0.00059 0.00107 0.00080
O11 -0.00079 -0.00021 0.00148
O12 0.28540 -0.11915 -0.56298
O13 -0.00283 -0.01011 0.05130
O14 -0.00097 0.00036 0.00276
O15 0.00317 -0.00062 0.00257
O16 0.00455 -0.00790 -0.00550
O17 0.00074 -0.00034 -0.00144
O18 0.00110 0.00154 0.00099
O19 -0.00098 -0.00197 0.00096
O20 -0.00145 -0.00108 -0.00356
O21 0.00595 -0.00418 0.00519
O22 0.00052 0.00037 -0.00071
O23 -0.00066 -0.00154 0.00097
O24 0.00061 -0.00002 -0.00490
O25 -0.00103 -0.00025 -0.00212
O26 -0.00213 -0.00313 0.00226
O27 0.00186 -0.00042 0.00210
O28 0.00090 0.00174 -0.00147
O29 0.00158 0.00745 0.00188
O30 0.00215 -0.00093 0.00183
O31 -0.00065 -0.00363 0.00262
O32 -0.00263 -0.00009 -0.00190
O33 0.00068 -0.00043 0.00101
O34 -0.00252 -0.00162 0.00328
O35 -0.00070 -0.00052 0.00383
O36 0.00010 -0.00053 -0.00460

O12 moved by -0.00143 -0.00108 -0.01489
K1 -0.00028 0.00076 -0.00167
K2 0.00021 0.00042 0.00381
K3 0.00034 -0.00142 0.00024
K4 0.00090 0.00152 0.00134
Tl1 -0.00141 -0.00027 0.00330
Tl2 0.00158 -0.00009 -0.00483
Tl3 0.00015 -0.00013 -0.00323
Tl4 -0.00044 0.00048 0.00247
Rb1 -0.00241 -0.00134 -0.00446
Rb2 0.00017 0.00009 -0.00040
Rb3 0.00009 -0.00049 0.00186
Rb4 -0.00010 -0.00024 -0.00339
P1 -0.00757 0.01214 0.01668
P2 0.00540 0.00208 0.00423
P3 0.00030 0.00167 0.00457
P4 0.27531 -0.10455 -0.51867
P5 0.03219 -0.00897 0.00766
P6 0.00031 -0.00078 -0.00026
P7 0.00160 -0.00048 0.00266
P8 0.00208 -0.00622 -0.00758
P9 -0.00086 -0.00073 0.00120
P10 -0.00363 -0.00102 0.00334
P11 0.00000 0.00183 0.00727
P12 0.00005 0.00417 -0.00643
O1 0.00426 -0.00478 0.00146
O2 -0.00080 -0.00308 -0.00138
O3 0.00181 -0.00076 0.00003
O4 0.01995 -0.03183 -0.03189
O5 -0.00553 -0.00020 -0.00075
O6 -0.00229 -0.00189 -0.00376
O7 -0.00032 -0.00048 -0.00281
O8 0.00714 -0.00111 0.00697
O9 0.00091 -0.00214 -0.00350
O10 0.00049 -0.00040 0.00072
O11 -0.00064 0.00183 -0.00509
O12 -0.31432 0.12709 0.59329
O13 -0.00003 0.00925 -0.05240
O14 -0.00088 0.00146 0.00036
O15 0.00102 0.00141 -0.00196
O16 -0.00438 0.00748 0.00442
O17 0.00033 0.00087 0.00131
O18 -0.00016 -0.00069 -0.00005
O19 -0.00145 -0.00265 -0.00169
O20 -0.00060 0.00167 0.00248
O21 -0.00472 0.00435 -0.00435
O22 0.00000 -0.00041 0.00097
O23 -0.00076 0.00041 -0.00342
O24 -0.00173 -0.00021 0.00305
O25 -0.00129 0.00167 0.00002
O26 0.00003 -0.00316 -0.00376
O27 -0.00237 0.00097 -0.00342
O28 0.00086 0.00031 0.00072
O29 -0.00029 -0.00414 -0.00220
O30 0.00212 0.00077 -0.00174
O31 -0.00074 -0.00243 -0.00224
O32 -0.00144 -0.00084 0.00160
O33 0.00054 -0.00048 -0.00033
O34 0.00186 0.00374 0.00080
O35 -0.00013 0.00045 -0.00399
O36 -0.00041 -0.00051 0.00283

O13 moved by 0.01500 0.00001 -0.00002
K1 0.00108 -0.00054 -0.00012
K2 0.00174 -0.00167 -0.00198
K3 0.00279 0.00095 0.00015
K4 0.00024 -0.00200 -0.00048
Tl1 -0.00923 0.00072 0.00461
Tl2 -0.00337 -0.00737 -0.00203
Tl3 0.00089 0.00135 0.00020
Tl4 -0.00060 0.00090 -0.00019
Rb1 -0.00279 -0.00116 0.00285
Rb2 -0.00023 0.00060 -0.00010
Rb3 -0.00157 0.00112 -0.00176
Rb4 0.00020 0.00125 -0.00284
P1 -0.00151 0.01013 0.01077
P2 -0.00137 -0.00200 -0.00283
P3 0.00073 0.00079 -0.00324
P4 0.09615 -0.01796 0.03799
P5 0.22080 -0.01140 0.06002
P6 -0.00049 0.00014 -0.00299
P7 0.00118 0.00187 -0.00312
P8 0.01533 0.03110 0.01378
P9 -0.00868 0.00281 0.00182
P10 -0.00225 0.00087 -0.00262
P11 -0.00126 0.00033 -0.00105
P12 -0.00197 0.00569 0.00079
O1 0.00063 -0.00349 -0.00051
O2 -0.00026 0.00100 0.00273
O3 0.00273 -0.00137 0.00278
O4 -0.00724 -0.01947 -0.00064
O5 0.04993 0.01764 0.01677
O6 0.00233 0.00061 0.00179
O7 0.00067 0.00068 0.00121
O8 0.05277 -0.02618 0.04727
O9 -0.00090 -0.00290 -0.00341
O10 0.00086 0.00100 0.00250
O11 -0.00189 0.00051 -0.00047
O12 -0.01782 -0.00173 -0.00234
O13 -0.44736 0.10036 -0.17428
O14 -0.00113 0.00087 0.00248
O15 0.00269 -0.00006 0.00130
O16 0.03812 -0.03916 -0.01907
O17 0.00334 0.00055 -0.00078
O18 -0.00004 0.00015 0.00124
O19 -0.00094 -0.00269 0.00023
O20 -0.00828 -0.00349 -0.00275
O21 0.01921 -0.01372 0.02281
O22 -0.00057 0.00036 0.00184
O23 -0.00101 -0.00144 -0.00026
O24 0.00079 -0.00541 -0.00704
O25 0.00198 -0.00538 0.00015
O26 -0.00105 -0.00238 0.00014
O27 0.00042 0.00024 0.00038
O28 0.00250 -0.00142 -0.00228
O29 -0.00049 -0.00188 -0.00206
O30 0.00241 -0.00020 0.00066
O31 -0.00089 -0.00316 0.00098
O32 -0.00050 -0.00097 -0.00109
O33 0.00211 -0.00121 0.00029
O34 -0.00073 0.00068 0.00303
O35 0.00094 -0.00060 -0.00009
O36 0.00091 -0.00288 -0.00110

O13 moved by -0.01500 -0.00001 0.00002
K1 -0.00023 0.00148 0.00053
K2 -0.00174 0.00174 0.00214
K3 -0.00161 -0.00148 -0.00141
K4 0.00034 0.00308 0.00041
Tl1 0.01035 -0.00043 -0.00459
Tl2 0.00276 0.00603 0.00229
Tl3 -0.00105 -0.00297 0.00047
Tl4 0.00001 -0.00052 -0.00047
Rb1 0.00333 0.00033 -0.00180
Rb2 0.00071 -0.00029 0.00034
Rb3 0.00133 -0.00131 0.00201
Rb4 -0.00005 -0.00065 0.00186
P1 0.00345 -0.01057 -0.01237
P2 -0.00128 0.00033 0.00329
P3 -0.00009 0.00115 0.00132
P4 -0.09096 0.01736 -0.03256
P5 -0.24960 0.01582 -0.07089
P6 -0.00219 -0.00132 0.00167
P7 0.00136 0.00015 0.00069
P8 -0.01101 -0.03227 -0.01183
P9 0.00645 -0.00356 0.00065
P10 -0.00181 0.00091 0.00143
P11 0.00152 0.00363 0.00141
P12 0.00589 -0.00442 -0.00073
O1 -0.00394 0.00218 0.00040
O2 -0.00010 -0.00121 -0.00006
O3 0.00271 -0.00053 0.00021
O4 0.00885 0.02297 0.00030
O5 -0.05062 -0.01611 -0.01632
O6 0.00219 -0.00024 -0.00078
O7 -0.00157 -0.00138 -0.00073
O8 -0.05689 0.02534 -0.04774
O9 -0.00072 0.00259 0.00707
O10 0.00021 -0.00034 -0.00096
O11 0.00047 0.00113 -0.00319
O12 0.01768 0.00031 -0.00294
O13 0.47222 -0.10512 0.18479
O14 -0.00071 0.00097 0.00062
O15 0.00149 0.00086 -0.00072
O16 -0.03956 0.04016 0.01878
O17 -0.00230 0.00001 0.00065
O18 0.00098 0.00070 -0.00031
O19 -0.00150 -0.00192 -0.00097
O20 0.00640 0.00411 0.00168
O21 -0.01851 0.01453 -0.02307
O22 0.00109 -0.00039 -0.00159
O23 -0.00041 0.00033 -0.00221
O24 -0.00191 0.00530 0.00533
O25 -0.00434 0.00693 -0.00228
O26 -0.00103 -0.00394 -0.00169
O27 -0.00097 0.00032 -0.00174
O28 -0.00077 0.00353 0.00157
O29 0.00181 0.00534 0.00184
O30 0.00185 0.00004 -0.00058
O31 -0.00049 -0.00290 -0.00063
O32 -0.00360 0.00004 0.00080
O33 -0.00091 0.00033 0.00037
O34 0.00010 0.00147 0.00103
O35 -0.00179 0.00051 -0.00013
O36 -0.00127 0.00187 -0.00065

O13 moved by 0.00078 0.01498 -0.00001
K1 -0.00007 0.00157 0.00019
K2 -0.00067 0.00220 0.00061
K3 -0.00057 -0.00494 0.00101
K4 -0.00035 -0.00068 -0.00107
Tl1 -0.00091 0.00469 -0.00128
Tl2 -0.00073 0.00107 -0.00166
Tl3 -0.00105 -0.00530 0.00143
Tl4 0.00016 -0.00095 -0.00111
Rb1 0.00008 0.00079 0.00117
Rb2 0.00044 -0.00065 0.00019
Rb3 0.00080 -0.00117 0.00157
Rb4 0.00034 -0.00007 0.00099
P1 0.01122 -0.01508 -0.02301
P2 -0.00076 0.00039 0.00070
P3 0.00013 0.00029 0.00111
P4 -0.02519 0.12047 -0.08777
P5 0.01193 0.07139 -0.01087
P6 -0.00162 -0.00181 0.00037
P7 0.00127 -0.00040 -0.00063
P8 0.00544 -0.01535 -0.00507
P9 0.00325 -0.00669 0.00083
P10 -0.00190 0.00113 0.00077
P11 0.00073 0.00414 0.00030
P12 0.00464 -0.00596 0.00168
O1 -0.00700 0.00299 -0.00042
O2 -0.00018 -0.00077 0.00050
O3 0.00263 -0.00050 0.00063
O4 -0.01401 0.05574 -0.01349
O5 0.03024 -0.00595 0.01302
O6 0.00190 -0.00039 0.00001
O7 -0.00110 -0.00161 -0.00035
O8 -0.01265 -0.00714 -0.00852
O9 -0.00392 0.00430 0.00906
O10 0.00052 -0.00056 0.00071
O11 0.00030 0.00067 -0.00278
O12 -0.00260 -0.01035 -0.01110
O13 0.07502 -0.23437 0.14529
O14 -0.00089 0.00169 0.00151
O15 0.00169 0.00078 -0.00028
O16 -0.03115 0.01058 0.00979
O17 0.00013 0.00177 -0.00009
O18 0.00070 0.00081 0.00001
O19 -0.00133 -0.00148 -0.00080
O20 -0.00368 0.01140 0.00537
O21 -0.03066 0.00373 -0.02790
O22 0.00026 0.00057 -0.00054
O23 -0.00059 0.00065 -0.00162
O24 -0.00266 0.00240 0.00290
O25 -0.00459 0.00472 -0.00266
O26 -0.00099 -0.00398 -0.00141
O27 -0.00040 -0.00021 -0.00061
O28 -0.00011 0.00529 0.00140
O29 0.00178 0.00809 0.00306
O30 0.00186 -0.00009 -0.00017
O31 -0.00044 -0.00256 0.00001
O32 -0.00271 0.00097 -0.00046
O33 -0.00013 0.00178 -0.00021
O34 -0.00012 0.00132 0.00133
O35 -0.00045 -0.00086 0.00012
O36 -0.00126 0.00150 -0.00177

O13 moved by -0.00078 -0.01498 0.00001
K1 0.00095 -0.00068 0.00019
K2 0.00072 -0.00218 -0.00051
K3 0.00180 0.00444 -0.00223
K4 0.00095 0.00169 0.00101
Tl1 0.00167 -0.00438 0.00135
Tl2 0.00004 -0.00245 0.00195
Tl3 0.00092 0.00377 -0.00081
Tl4 -0.00077 0.00135 0.00046
Rb1 0.00048 -0.00167 -0.00004
Rb2 0.00004 0.00096 0.00004
Rb3 -0.00107 0.00102 -0.00137
Rb4 -0.00021 0.00069 -0.00204
P1 -0.00960 0.01501 0.02230
P2 -0.00193 -0.00207 -0.00031
P3 0.00050 0.00167 -0.00311
P4 0.03293 -0.12105 0.09720
P5 -0.01298 -0.07080 0.01159
P6 -0.00105 0.00066 -0.00177
P7 0.00127 0.00243 -0.00185
P8 -0.00059 0.01506 0.00741
P9 -0.00564 0.00609 0.00167
P10 -0.00216 0.00062 -0.00204
P11 -0.00049 -0.00023 -0.00005
P12 -0.00086 0.00738 -0.00163
O1 0.00390 -0.00439 0.00028
O2 -0.00018 0.00058 0.00220
O3 0.00282 -0.00143 0.00240
O4 0.01635 -0.05549 0.01385
O5 -0.02924 0.00861 -0.01203
O6 0.00265 0.00078 0.00104
O7 0.00023 0.00093 0.00088
O8 0.00753 0.00707 0.00694
O9 0.00242 -0.00472 -0.00569
O10 0.00055 0.00123 0.00084
O11 -0.00174 0.00095 -0.00083
O12 0.00240 0.00885 0.00673
O13 -0.08335 0.23663 -0.15208
O14 -0.00096 0.00014 0.00162
O15 0.00250 0.00001 0.00089
O16 0.03108 -0.01134 -0.01088
O17 0.00096 -0.00124 -0.00005
O18 0.00023 0.00003 0.00094
O19 -0.00110 -0.00315 0.00008
O20 0.00148 -0.01058 -0.00636
O21 0.03170 -0.00369 0.02827
O22 0.00026 -0.00061 0.00083
O23 -0.00084 -0.00179 -0.00083
O24 0.00153 -0.00267 -0.00477
O25 0.00227 -0.00334 0.00055
O26 -0.00110 -0.00229 -0.00009
O27 -0.00012 0.00076 -0.00071
O28 0.00189 -0.00327 -0.00217
O29 -0.00050 -0.00482 -0.00343
O30 0.00241 -0.00007 0.00027
O31 -0.00095 -0.00350 0.00037
O32 -0.00134 -0.00189 0.00014
O33 0.00136 -0.00270 0.00087
O34 -0.00053 0.00082 0.00277
O35 -0.00037 0.00080 -0.00029
O36 0.00097 -0.00257 0.00002

O13 moved by 0.00143 0.00108 0.01489
K1 0.00189 -0.00245 -0.00317
K2 0.00086 -0.00267 -0.00520
K3 0.00253 0.00411 0.00013
K4 0.00018 -0.00169 0.00019
Tl1 -0.00333 -0.00113 0.00480
Tl2 -0.00278 -0.00618 0.00009
Tl3 0.00045 0.00094 0.00067
Tl4 -0.00034 0.00021 -0.00140
Rb1 0.00095 0.00040 0.00286
Rb2 0.00004 0.00044 -0.00072
Rb3 -0.00169 0.00208 -0.00268
Rb4 -0.00125 0.00261 -0.00410
P1 -0.00267 0.00329 0.02412
P2 -0.00310 -0.00305 -0.00594
P3 0.00045 0.00184 -0.00758
P4 0.05827 -0.07980 0.20629
P5 0.05852 -0.00755 0.10053
P6 -0.00127 0.00055 -0.00497
P7 0.00083 0.00199 -0.00480
P8 0.00613 0.00515 0.01027
P9 -0.00362 0.00314 0.00501
P10 -0.00145 0.00069 -0.00575
P11 -0.00134 -0.00042 -0.00560
P12 -0.00025 0.00424 0.00320
O1 -0.00048 -0.00198 -0.00357
O2 -0.00022 0.00219 0.00466
O3 0.00363 -0.00200 0.00439
O4 0.00338 -0.02080 -0.01510
O5 0.03212 0.01249 -0.00870
O6 0.00359 0.00126 0.00357
O7 0.00070 0.00117 0.00309
O8 0.03147 -0.01564 0.01106
O9 -0.00296 0.01043 -0.00342
O10 0.00019 0.00127 0.00361
O11 -0.00197 -0.00055 0.00173
O12 0.00282 -0.02643 0.05153
O13 -0.21849 0.15436 -0.37424
O14 -0.00109 0.00088 0.00330
O15 0.00313 -0.00036 0.00262
O16 -0.00844 -0.00099 -0.01741
O17 0.00105 -0.00094 -0.00266
O18 0.00038 0.00042 0.00217
O19 -0.00087 -0.00302 0.00129
O20 -0.00487 0.00190 -0.00354
O21 0.04793 -0.02619 0.03143
O22 -0.00052 0.00031 0.00249
O23 -0.00089 -0.00201 0.00041
O24 0.00054 -0.00105 -0.00387
O25 -0.00101 -0.00051 -0.00394
O26 -0.00155 -0.00146 0.00240
O27 0.00130 0.00000 0.00212
O28 0.00174 -0.00137 -0.00312
O29 0.00054 -0.00040 -0.00488
O30 0.00225 -0.00030 0.00189
O31 -0.00075 -0.00305 0.00199
O32 -0.00139 -0.00098 -0.00168
O33 0.00130 -0.00115 -0.00089
O34 -0.00176 0.00001 0.00466
O35 0.00012 0.00047 0.00260
O36 0.00109 -0.00276 -0.00222

O13 moved by -0.00143 -0.00108 -0.01489
K1 -0.00098 0.00329 0.00352
K2 -0.00081 0.00270 0.00533
K3 -0.00131 -0.00460 -0.00139
K4 0.00042 0.00270 -0.00026
Tl1 0.00417 0.00142 -0.00475
Tl2 0.00207 0.00473 0.00022
Tl3 -0.00058 -0.00247 0.00000
Tl4 -0.00026 0.00019 0.00073
Rb1 -0.00036 -0.00127 -0.00170
Rb2 0.00043 -0.00011 0.00097
Rb3 0.00143 -0.00223 0.00288
Rb4 0.00135 -0.00195 0.00303
P1 0.00442 -0.00344 -0.02518
P2 0.00038 0.00134 0.00631
P3 0.00019 0.00011 0.00557
P4 -0.04668 0.06952 -0.18974
P5 -0.06589 0.00886 -0.10094
P6 -0.00141 -0.00171 0.00359
P7 0.00171 0.00006 0.00230
P8 -0.00137 -0.00530 -0.00788
P9 0.00120 -0.00373 -0.00253
P10 -0.00259 0.00108 0.00445
P11 0.00158 0.00434 0.00580
P12 0.00406 -0.00281 -0.00311
O1 -0.00270 0.00059 0.00343
O2 -0.00013 -0.00236 -0.00194
O3 0.00182 0.00008 -0.00136
O4 -0.00153 0.02329 0.01441
O5 -0.03093 -0.00995 0.01020
O6 0.00098 -0.00086 -0.00251
O7 -0.00158 -0.00184 -0.00255
O8 -0.03576 0.01506 -0.01253
O9 0.00145 -0.01081 0.00690
O10 0.00088 -0.00059 -0.00206
O11 0.00052 0.00216 -0.00532
O12 -0.00318 0.02378 -0.05357
O13 0.21212 -0.14430 0.36056
O14 -0.00076 0.00094 -0.00017
O15 0.00107 0.00114 -0.00199
O16 0.00910 0.00016 0.01598
O17 0.00004 0.00146 0.00252
O18 0.00056 0.00042 -0.00122
O19 -0.00156 -0.00160 -0.00200
O20 0.00276 -0.00136 0.00237
O21 -0.04771 0.02725 -0.03143
O22 0.00103 -0.00035 -0.00221
O23 -0.00054 0.00087 -0.00285
O24 -0.00162 0.00077 0.00193
O25 -0.00128 0.00185 0.00187
O26 -0.00055 -0.00482 -0.00388
O27 -0.00181 0.00055 -0.00343
O28 0.00004 0.00339 0.00234
O29 0.00075 0.00372 0.00457
O30 0.00202 0.00014 -0.00178
O31 -0.00064 -0.00301 -0.00159
O32 -0.00267 0.00004 0.00135
O33 -0.00006 0.00023 0.00157
O34 0.00109 0.00211 -0.00055
O35 -0.00094 -0.00053 -0.00274
O36 -0.00140 0.00168 0.00044

O14 moved by 0.01500 0.00001 -0.00002
K1 0.00109 -0.00062 -0.00046
K2 0.00033 0.00022 -0.00008
K3 0.00115 -0.00086 -0.00062
K4 0.00018 0.00102 0.00070
Tl1 0.00007 0.00053 0.00010
Tl2 -0.00092 0.00022 0.00123
Tl3 0.00142 -0.00141 0.00071
Tl4 -0.00350 -0.00133 -0.00142
Rb1 -0.00005 -0.00024 0.00016
Rb2 -0.00496 0.00109 0.00060
Rb3 -0.00090 -0.00108 0.00156
Rb4 0.00092 -0.00021 -0.00039
P1 0.00132 0.00050 -0.00027
P2 -0.00296 0.00165 0.00012
P3 -0.00214 0.00900 -0.00245
P4 0.00289 0.00067 0.00183
P5 -0.00122 0.00020 0.00022
P6 0.08596 0.05183 0.00777
P7 0.09799 -0.03106 -0.07004
P8 0.00291 -0.00036 0.00067
P9 -0.00180 -0.00075 0.00186
P10 -0.01069 0.01423 -0.01857
P11 -0.00203 0.00454 0.00199
P12 0.00123 0.00078 0.00100
O1 -0.00176 -0.00067 -0.00047
O2 0.00063 -0.00247 0.00010
O3 -0.00473 -0.01721 0.00518
O4 0.00082 0.00110 -0.00037
O5 0.00055 0.00117 0.00051
O6 0.00254 -0.00019 0.00050
O7 -0.00032 -0.00066 -0.00034
O8 -0.00308 -0.00047 -0.00113
O9 -0.00090 -0.00029 0.00180
O10 0.00143 -0.00020 0.00075
O11 -0.00070 -0.00095 -0.00030
O12 -0.00056 -0.00071 -0.00223
O13 -0.00181 -0.00065 0.00026
O14 -0.19421 0.00743 0.08365
O15 0.03944 -0.03298 -0.01155
O16 0.00003 -0.00016 -0.00050
O17 0.00079 0.00058 -0.00050
O18 0.01069 0.03786 0.01587
O19 0.00430 -0.00877 0.00343
O20 -0.00137 0.00028 -0.00063
O21 0.00044 0.00017 0.00039
O22 -0.00754 -0.02297 -0.02056
O23 -0.01118 -0.00496 -0.01037
O24 -0.00012 -0.00002 -0.00024
O25 -0.00108 0.00074 -0.00106
O26 -0.00031 -0.00771 -0.00100
O27 0.00123 -0.00083 -0.00011
O28 0.00107 0.00088 -0.00081
O29 0.00036 0.00135 -0.00056
O30 0.00846 -0.00065 0.00279
O31 -0.01085 0.00772 0.00775
O32 -0.00180 -0.00035 -0.00040
O33 0.00106 -0.00027 0.00002
O34 0.00161 -0.00222 0.00671
O35 0.00034 -0.00092 -0.00113
O36 0.00030 -0.00056 -0.00166

O14 moved by -0.01500 -0.00001 0.00002
K1 -0.00022 0.00148 0.00084
K2 -0.00029 -0.00019 0.00020
K3 0.00007 0.00035 -0.00062
K4 0.00041 0.00003 -0.00077
Tl1 0.00078 -0.00024 -0.00006
Tl2 0.00025 -0.00161 -0.00094
Tl3 -0.00157 -0.00013 -0.00008
Tl4 0.00292 0.00172 0.00071
Rb1 0.00062 -0.00062 0.00097
Rb2 0.00543 -0.00075 -0.00034
Rb3 0.00063 0.00092 -0.00134
Rb4 -0.00080 0.00085 -0.00065
P1 0.00043 -0.00067 -0.00085
P2 0.00029 -0.00339 0.00029
P3 0.00305 -0.00696 0.00056
P4 0.00150 0.00057 0.00136
P5 -0.00174 0.00012 0.00002
P6 -0.08688 -0.05208 -0.00899
P7 -0.09436 0.03496 0.06969
P8 0.00177 -0.00018 0.00157
P9 -0.00055 0.00011 0.00062
P10 0.00663 -0.01254 0.01755
P11 0.00230 -0.00067 -0.00175
P12 0.00260 0.00060 -0.00092
O1 -0.00143 -0.00070 0.00034
O2 -0.00102 0.00229 0.00259
O3 0.00993 0.01548 -0.00215
O4 0.00112 0.00151 -0.00002
O5 0.00061 0.00143 0.00056
O6 0.00200 0.00061 0.00054
O7 -0.00056 0.00000 0.00086
O8 -0.00246 0.00033 -0.00066
O9 -0.00065 -0.00004 0.00174
O10 -0.00037 0.00088 0.00080
O11 -0.00079 0.00256 -0.00334
O12 0.00047 -0.00101 -0.00221
O13 -0.00138 -0.00075 0.00056
O14 0.19132 -0.00878 -0.08312
O15 -0.03670 0.03485 0.01271
O16 0.00018 -0.00027 -0.00067
O17 0.00028 -0.00004 0.00036
O18 -0.01020 -0.03784 -0.01525
O19 -0.00663 0.00397 -0.00406
O20 -0.00069 0.00033 -0.00047
O21 0.00088 -0.00005 0.00048
O22 0.00799 0.02285 0.02057
O23 0.00991 0.00368 0.00799
O24 -0.00098 -0.00021 -0.00161
O25 -0.00124 0.00068 -0.00104
O26 -0.00178 0.00149 -0.00051
O27 -0.00177 0.00140 -0.00122
O28 0.00070 0.00116 0.00006
O29 0.00093 0.00200 0.00026
O30 -0.00423 0.00050 -0.00273
O31 0.00949 -0.01353 -0.00730
O32 -0.00227 -0.00059 0.00008
O33 0.00017 -0.00064 0.00066
O34 -0.00228 0.00439 -0.00269
O35 -0.00116 0.00088 0.00097
O36 -0.00061 -0.00050 -0.00011

O14 moved by 0.00078 0.01498 -0.00001
K1 -0.00049 -0.00497 -0.00052
K2 -0.00100 -0.00685 -0.00037
K3 -0.00005 0.00185 -0.00100
K4 0.00121 0.00014 -0.00381
Tl1 0.00098 -0.00217 -0.00019
Tl2 0.00102 -0.00418 -0.00386
Tl3 -0.00177 0.00420 -0.00352
Tl4 -0.00522 0.00366 -0.00437
Rb1 0.00049 -0.00149 0.00147
Rb2 0.00027 0.00479 -0.00022
Rb3 -0.00095 0.00198 0.00384
Rb4 -0.00083 0.00106 0.00378
P1 0.00070 0.00078 -0.00546
P2 -0.00019 -0.01412 0.00156
P3 0.03760 -0.00044 0.01296
P4 0.00035 -0.00138 0.00210
P5 -0.00139 -0.00268 -0.00103
P6 0.04618 0.21561 0.05667
P7 -0.01024 0.11848 0.05691
P8 0.00196 -0.00114 -0.00389
P9 -0.00095 0.00343 -0.00250
P10 0.00806 -0.01191 0.01746
P11 0.00478 -0.00997 -0.00043
P12 0.00171 0.00265 -0.00203
O1 -0.00049 -0.00145 0.00175
O2 -0.00465 0.00717 0.00313
O3 -0.02182 0.05405 -0.01862
O4 0.00094 0.00229 0.00159
O5 0.00061 0.00290 0.00109
O6 0.00220 0.00624 0.00015
O7 0.00006 0.00504 -0.00083
O8 -0.00172 0.00210 -0.00061
O9 0.00001 0.00034 0.00501
O10 0.00022 0.00356 0.00043
O11 -0.00623 0.00437 -0.00905
O12 -0.00005 0.00091 -0.00290
O13 -0.00166 0.00008 0.00032
O14 0.00138 -0.49050 -0.20639
O15 -0.03476 0.01100 0.00413
O16 -0.00008 0.00159 0.00092
O17 -0.00019 -0.00133 0.00176
O18 0.02531 0.02669 0.01237
O19 -0.00849 -0.00802 -0.00420
O20 -0.00048 0.00022 0.00107
O21 0.00069 0.00107 0.00034
O22 -0.00685 0.02902 0.03329
O23 -0.00563 -0.01940 0.00313
O24 -0.00088 0.00023 0.00184
O25 0.00010 -0.00063 0.00143
O26 -0.00345 0.00411 0.00002
O27 -0.00347 0.00525 -0.00370
O28 0.00072 -0.00019 0.00065
O29 0.00045 0.00104 0.00267
O30 -0.00145 0.00052 -0.00333
O31 -0.00477 0.05455 0.05106
O32 -0.00146 -0.00124 0.00077
O33 0.00057 -0.00374 0.00342
O34 -0.00422 0.00234 -0.00578
O35 -0.00215 0.00496 0.00010
O36 -0.00053 -0.00247 -0.00057

O14 moved by -0.00078 -0.01498 0.00001
K1 0.00139 0.00591 0.00091
K2 0.00105 0.00695 0.00048
K3 0.00130 -0.00242 -0.00022
K4 -0.00063 0.00095 0.00380
Tl1 -0.00015 0.00249 0.00022
Tl2 -0.00172 0.00287 0.00424
Tl3 0.00166 -0.00583 0.00423
Tl4 0.00464 -0.00325 0.00373
Rb1 0.00007 0.00065 -0.00035
Rb2 0.00022 -0.00453 0.00045
Rb3 0.00068 -0.00220 -0.00368
Rb4 0.00103 -0.00016 -0.00499
P1 0.00106 -0.00092 0.00439
P2 -0.00254 0.01260 -0.00116
P3 -0.03771 0.00226 -0.01521
P4 0.00407 0.00265 0.00110
P5 -0.00157 0.00303 0.00129
P6 -0.05471 -0.24279 -0.06880
P7 0.00954 -0.11302 -0.05313
P8 0.00273 0.00059 0.00621
P9 -0.00141 -0.00413 0.00506
P10 -0.01223 0.01390 -0.01904
P11 -0.00459 0.01404 0.00070
P12 0.00212 -0.00128 0.00213
O1 -0.00272 0.00008 -0.00189
O2 0.00439 -0.00745 -0.00046
O3 0.02797 -0.05838 0.02262
O4 0.00099 0.00029 -0.00201
O5 0.00055 -0.00032 -0.00002
O6 0.00235 -0.00591 0.00088
O7 -0.00095 -0.00578 0.00137
O8 -0.00384 -0.00227 -0.00119
O9 -0.00156 -0.00068 -0.00150
O10 0.00086 -0.00292 0.00111
O11 0.00491 -0.00279 0.00558
O12 -0.00004 -0.00266 -0.00154
O13 -0.00153 -0.00149 0.00050
O14 0.00567 0.51776 0.21459
O15 0.03909 -0.01074 -0.00330
O16 0.00029 -0.00204 -0.00211
O17 0.00127 0.00189 -0.00193
O18 -0.02549 -0.02652 -0.01182
O19 0.00614 0.00359 0.00351
O20 -0.00159 0.00040 -0.00220
O21 0.00062 -0.00095 0.00054
O22 0.00785 -0.03009 -0.03453
O23 0.00449 0.01806 -0.00644
O24 -0.00022 -0.00045 -0.00373
O25 -0.00244 0.00208 -0.00358
O26 0.00136 -0.01052 -0.00153
O27 0.00300 -0.00476 0.00241
O28 0.00105 0.00224 -0.00143
O29 0.00083 0.00229 -0.00302
O30 0.00578 -0.00070 0.00349
O31 0.00345 -0.05890 -0.04927
O32 -0.00262 0.00031 -0.00111
O33 0.00068 0.00288 -0.00281
O34 0.00356 -0.00024 0.00994
O35 0.00133 -0.00511 -0.00026
O36 0.00022 0.00144 -0.00120

O14 moved by 0.00143 0.00108 0.01489
K1 -0.00045 -0.00301 0.00044
K2 -0.00058 -0.00352 -0.00018
K3 -0.00141 0.00269 -0.00402
K4 0.00177 -0.00193 -0.00443
Tl1 0.00064 -0.00082 -0.00126
Tl2 0.00138 -0.00427 -0.00446
Tl3 -0.00240 0.00214 -0.00704
Tl4 -0.00440 0.00071 -0.00110
Rb1 0.00037 -0.00060 0.00030
Rb2 0.00216 0.00184 0.00036
Rb3 0.00132 0.00323 0.00310
Rb4 -0.00049 0.00043 0.00396
P1 -0.00020 -0.00072 -0.00629
P2 -0.00004 -0.00579 0.00449
P3 0.00617 0.00312 0.00714
P4 0.00047 -0.00045 -0.00111
P5 -0.00199 -0.00117 -0.00367
P6 0.01400 0.05821 0.09555
P7 -0.04797 0.08090 0.19332
P8 0.00079 -0.00074 -0.00511
P9 -0.00029 0.00272 -0.00573
P10 0.00070 -0.00467 0.02356
P11 0.00281 -0.00405 0.00298
P12 0.00234 0.00085 -0.00566
O1 -0.00006 -0.00136 0.00289
O2 -0.00058 0.00102 -0.00143
O3 -0.00081 -0.00965 -0.01383
O4 0.00095 0.00273 0.00255
O5 0.00082 0.00239 0.00187
O6 0.00184 0.00220 -0.00158
O7 -0.00033 0.00211 -0.00136
O8 -0.00183 0.00174 0.00061
O9 -0.00013 -0.00001 0.00481
O10 0.00064 0.00153 -0.00100
O11 -0.00160 0.00139 -0.00428
O12 -0.00006 -0.00014 -0.00111
O13 -0.00069 -0.00075 0.00205
O14 0.06825 -0.25214 -0.35911
O15 -0.01781 0.01074 -0.01501
O16 0.00008 0.00147 0.00179
O17 0.00001 -0.00137 0.00298
O18 0.01894 0.02533 -0.00772
O19 -0.00097 -0.00722 -0.00340
O20 0.00009 0.00093 0.00197
O21 0.00052 -0.00040 0.00194
O22 -0.00981 0.05226 0.03407
O23 -0.02395 0.01059 0.05194
O24 -0.00115 0.00031 0.00190
O25 0.00016 -0.00079 0.00245
O26 -0.00254 -0.00074 -0.00365
O27 -0.00236 0.00284 -0.00358
O28 0.00037 0.00162 0.00262
O29 0.00120 0.00199 0.00420
O30 -0.00011 0.00027 -0.00563
O31 -0.00452 0.03165 0.01341
O32 -0.00160 -0.00088 0.00215
O33 -0.00090 -0.00322 0.00463
O34 0.00624 -0.00383 -0.00387
O35 -0.00150 0.00372 -0.00123
O36 -0.00146 -0.00142 0.00182

O14 moved by -0.00143 -0.00108 -0.01489
K1 0.00133 0.00386 -0.00008
K2 0.00061 0.00350 0.00031
K3 0.00259 -0.00315 0.00275
K4 -0.00116 0.00293 0.00433
Tl1 0.00021 0.00110 0.00130
Tl2 -0.00206 0.00291 0.00475
Tl3 0.00227 -0.00369 0.00768
Tl4 0.00375 -0.00028 0.00046
Rb1 0.00020 -0.00027 0.00081
Rb2 -0.00169 -0.00150 -0.00014
Rb3 -0.00156 -0.00335 -0.00283
Rb4 0.00062 0.00025 -0.00498
P1 0.00193 0.00051 0.00514
P2 -0.00263 0.00400 -0.00409
P3 -0.00511 -0.00124 -0.00896
P4 0.00393 0.00168 0.00426
P5 -0.00097 0.00149 0.00390
P6 -0.01719 -0.06367 -0.09752
P7 0.04272 -0.06819 -0.18298
P8 0.00390 0.00021 0.00728
P9 -0.00204 -0.00333 0.00816
P10 -0.00472 0.00642 -0.02476
P11 -0.00253 0.00790 -0.00269
P12 0.00150 0.00053 0.00569
O1 -0.00312 0.00000 -0.00300
O2 0.00018 -0.00115 0.00416
O3 0.00603 0.00828 0.01659
O4 0.00099 -0.00009 -0.00292
O5 0.00034 0.00022 -0.00079
O6 0.00270 -0.00176 0.00262
O7 -0.00055 -0.00275 0.00186
O8 -0.00370 -0.00187 -0.00240
O9 -0.00142 -0.00031 -0.00127
O10 0.00043 -0.00084 0.00256
O11 0.00010 0.00028 0.00056
O12 -0.00002 -0.00157 -0.00331
O13 -0.00249 -0.00066 -0.00122
O14 -0.06105 0.24694 0.34827
O15 0.02185 -0.01000 0.01532
O16 0.00013 -0.00190 -0.00294
O17 0.00105 0.00188 -0.00311
O18 -0.01808 -0.02448 0.00908
O19 -0.00154 0.00257 0.00260
O20 -0.00215 -0.00033 -0.00305
O21 0.00080 0.00052 -0.00107
O22 0.01087 -0.05362 -0.03465
O23 0.02154 -0.01165 -0.05205
O24 0.00004 -0.00053 -0.00371
O25 -0.00248 0.00219 -0.00452
O26 0.00042 -0.00551 0.00214
O27 0.00182 -0.00225 0.00223
O28 0.00139 0.00043 -0.00335
O29 0.00011 0.00137 -0.00447
O30 0.00435 -0.00043 0.00570
O31 0.00315 -0.03644 -0.01268
O32 -0.00247 -0.00005 -0.00244
O33 0.00210 0.00229 -0.00393
O34 -0.00693 0.00601 0.00793
O35 0.00066 -0.00376 0.00104
O36 0.00113 0.00036 -0.00356

O15 moved by 0.01500 0.00001 -0.00002
K1 0.00124 0.00215 -0.00002
K2 0.00000 -0.00237 -0.00033
K3 -0.00085 0.00111 -0.00277
K4 0.00216 -0.00126 -0.00199
Tl1 0.00003 0.00095 0.00024
Tl2 -0.00088 0.00027 0.00013
Tl3 0.00092 -0.00246 -0.00008
Tl4 -0.01108 0.00028 0.00493
Rb1 0.00030 0.00054 -0.00194
Rb2 -0.00191 -0.00411 -0.00173
Rb3 0.00226 0.00111 0.00091
Rb4 -0.00305 -0.00051 0.00182
P1 -0.00043 -0.00156 -0.00156
P2 -0.00527 0.00514 0.00056
P3 -0.00709 0.00442 -0.00072
P4 0.00230 0.00055 -0.00052
P5 -0.00163 0.00111 -0.00167
P6 0.01056 0.03105 0.01198
P7 0.25221 -0.01546 0.06126
P8 0.00246 0.00053 -0.00041
P9 -0.00061 -0.00065 -0.00068
P10 0.09260 -0.01356 0.02907
P11 -0.00280 0.01338 0.01245
P12 0.00205 -0.00052 -0.00285
O1 -0.00097 -0.00069 0.00091
O2 0.00138 -0.00315 -0.00041
O3 0.00595 -0.00688 0.00287
O4 0.00094 0.00210 0.00066
O5 0.00037 0.00113 0.00127
O6 0.00385 -0.00070 -0.00023
O7 -0.00164 -0.00436 -0.00203
O8 -0.00265 -0.00041 -0.00036
O9 0.00046 -0.00069 0.00176
O10 0.00197 -0.00217 0.00086
O11 0.00074 -0.00012 -0.00167
O12 -0.00067 -0.00131 -0.00103
O13 -0.00099 -0.00114 0.00144
O14 0.03792 -0.03878 -0.01970
O15 -0.47944 0.10266 -0.16759
O16 0.00004 -0.00047 0.00009
O17 0.00071 -0.00003 0.00047
O18 -0.00654 -0.00254 -0.00138
O19 0.00189 -0.00207 -0.00075
O20 -0.00108 0.00036 0.00015
O21 0.00036 -0.00084 0.00135
O22 0.00116 -0.00549 -0.00648
O23 0.02055 -0.01511 0.02189
O24 -0.00090 -0.00004 -0.00009
O25 -0.00119 0.00037 -0.00005
O26 -0.00882 -0.02481 -0.00147
O27 0.00231 -0.00309 -0.00086
O28 0.00074 0.00212 0.00087
O29 0.00175 0.00259 0.00086
O30 0.05651 -0.02845 0.04423
O31 0.05277 0.01563 0.01481
O32 -0.00218 0.00000 0.00103
O33 -0.00045 -0.00068 0.00153
O34 -0.01830 -0.00070 0.00536
O35 -0.00023 -0.00267 -0.00531
O36 0.00025 0.00026 0.00091

O15 moved by -0.01500 -0.00001 0.00002
K1 -0.00034 -0.00122 0.00040
K2 0.00006 0.00236 0.00045
K3 0.00205 -0.00159 0.00148
K4 -0.00153 0.00227 0.00190
Tl1 0.00081 -0.00064 -0.00021
Tl2 0.00019 -0.00163 0.00016
Tl3 -0.00102 0.00084 0.00068
Tl4 0.01021 0.00013 -0.00558
Rb1 0.00024 -0.00137 0.00301
Rb2 0.00235 0.00440 0.00199
Rb3 -0.00248 -0.00124 -0.00068
Rb4 0.00320 0.00111 -0.00278
P1 0.00215 0.00136 0.00036
P2 0.00249 -0.00672 -0.00014
P3 0.00761 -0.00236 -0.00125
P4 0.00211 0.00068 0.00363
P5 -0.00133 -0.00077 0.00187
P6 -0.01291 -0.03159 -0.01306
P7 -0.22276 0.01325 -0.05368
P8 0.00220 -0.00105 0.00261
P9 -0.00173 0.00001 0.00311
P10 -0.09766 0.01741 -0.03288
P11 0.00284 -0.00919 -0.01171
P12 0.00175 0.00188 0.00287
O1 -0.00220 -0.00068 -0.00101
O2 -0.00170 0.00288 0.00306
O3 -0.00046 0.00483 0.00017
O4 0.00099 0.00054 -0.00101
O5 0.00079 0.00147 -0.00018
O6 0.00073 0.00109 0.00125
O7 0.00074 0.00356 0.00246
O8 -0.00290 0.00026 -0.00142
O9 -0.00200 0.00037 0.00182
O10 -0.00085 0.00280 0.00069
O11 -0.00216 0.00171 -0.00194
O12 0.00056 -0.00043 -0.00337
O13 -0.00219 -0.00027 -0.00058
O14 -0.03819 0.03919 0.02187
O15 0.45463 -0.09871 0.15999
O16 0.00017 0.00003 -0.00124
O17 0.00037 0.00056 -0.00059
O18 0.00731 0.00338 0.00230
O19 -0.00429 -0.00258 0.00001
O20 -0.00097 0.00026 -0.00123
O21 0.00095 0.00094 -0.00045
O22 -0.00063 0.00534 0.00659
O23 -0.02122 0.01327 -0.02318
O24 -0.00021 -0.00019 -0.00174
O25 -0.00113 0.00104 -0.00203
O26 0.00705 0.01767 -0.00006
O27 -0.00272 0.00358 -0.00047
O28 0.00103 -0.00005 -0.00160
O29 -0.00044 0.00077 -0.00110
O30 -0.05372 0.02901 -0.04543
O31 -0.05222 -0.02058 -0.01389
O32 -0.00187 -0.00092 -0.00132
O33 0.00166 -0.00024 -0.00083
O34 0.01773 0.00252 -0.00040
O35 -0.00054 0.00259 0.00501
O36 -0.00056 -0.00131 -0.00266

O15 moved by 0.00078 0.01498 -0.00001
K1 -0.00042 -0.00260 0.00111
K2 -0.00067 -0.00128 -0.00104
K3 0.00155 -0.00144 0.00106
K4 -0.00046 0.00281 0.00038
Tl1 0.00096 -0.00110 -0.00080
Tl2 0.00003 -0.00190 0.00019
Tl3 -0.00080 0.00080 0.00018
Tl4 -0.00127 0.00497 -0.00218
Rb1 0.00060 -0.00075 0.00221
Rb2 -0.00059 0.00084 -0.00182
Rb3 -0.00142 -0.00500 0.00182
Rb4 -0.00005 0.00167 0.00023
P1 0.00160 0.00202 -0.00048
P2 0.00151 -0.00822 0.00176
P3 0.00472 -0.00570 -0.00138
P4 0.00204 0.00093 0.00316
P5 -0.00146 -0.00138 0.00089
P6 0.00255 -0.01640 -0.00717
P7 0.01293 0.07439 -0.01267
P8 0.00250 -0.00155 0.00174
P9 -0.00155 -0.00081 0.00335
P10 -0.03191 0.11928 -0.08714
P11 0.01090 -0.01391 -0.02276
P12 0.00221 0.00193 0.00084
O1 -0.00175 -0.00113 -0.00011
O2 -0.00122 0.00455 0.00326
O3 -0.00067 0.00300 -0.00006
O4 0.00100 0.00041 -0.00080
O5 0.00087 0.00181 0.00037
O6 0.00160 0.00190 0.00021
O7 0.00061 0.00645 0.00421
O8 -0.00287 0.00014 -0.00111
O9 -0.00085 -0.00092 0.00203
O10 -0.00113 0.00268 -0.00034
O11 -0.00145 0.00320 -0.00244
O12 0.00040 -0.00063 -0.00324
O13 -0.00202 -0.00032 -0.00028
O14 -0.03263 0.01169 0.01322
O15 0.08138 -0.22907 0.14295
O16 0.00008 0.00058 -0.00063
O17 0.00054 0.00098 -0.00060
O18 -0.00216 0.00810 0.00511
O19 -0.00166 -0.00078 -0.00077
O20 -0.00110 0.00041 -0.00097
O21 0.00068 0.00140 -0.00012
O22 -0.00196 0.00255 0.00457
O23 -0.03195 0.00243 -0.02699
O24 -0.00044 0.00037 -0.00105
O25 -0.00123 0.00110 -0.00177
O26 -0.01642 0.05096 -0.01435
O27 -0.00578 0.00433 -0.00123
O28 0.00098 0.00031 -0.00129
O29 -0.00008 0.00044 -0.00078
O30 -0.00804 -0.00680 -0.00734
O31 0.03089 -0.01004 0.01172
O32 -0.00213 -0.00102 -0.00069
O33 0.00167 -0.00072 -0.00058
O34 -0.00281 -0.00875 -0.00729
O35 -0.00356 0.00411 0.00706
O36 -0.00026 -0.00132 -0.00134

O15 moved by -0.00078 -0.01498 0.00001
K1 0.00129 0.00347 -0.00070
K2 0.00071 0.00135 0.00116
K3 -0.00033 0.00092 -0.00229
K4 0.00104 -0.00176 -0.00042
Tl1 -0.00011 0.00139 0.00082
Tl2 -0.00070 0.00052 0.00011
Tl3 0.00065 -0.00236 0.00047
Tl4 0.00076 -0.00459 0.00149
Rb1 -0.00004 -0.00010 -0.00108
Rb2 0.00108 -0.00053 0.00207
Rb3 0.00115 0.00481 -0.00162
Rb4 0.00018 -0.00102 -0.00128
P1 0.00015 -0.00219 -0.00062
P2 -0.00415 0.00647 -0.00133
P3 -0.00405 0.00761 -0.00061
P4 0.00236 0.00033 0.00003
P5 -0.00150 0.00171 -0.00065
P6 -0.00540 0.01500 0.00572
P7 -0.01229 -0.07265 0.00981
P8 0.00218 0.00100 0.00052
P9 -0.00081 0.00015 -0.00086
P10 0.02451 -0.11567 0.08001
P11 -0.01052 0.01770 0.02263
P12 0.00163 -0.00055 -0.00077
O1 -0.00144 -0.00023 -0.00002
O2 0.00086 -0.00472 -0.00055
O3 0.00611 -0.00487 0.00308
O4 0.00094 0.00220 0.00040
O5 0.00030 0.00078 0.00070
O6 0.00293 -0.00151 0.00083
O7 -0.00146 -0.00705 -0.00362
O8 -0.00268 -0.00029 -0.00069
O9 -0.00071 0.00059 0.00149
O10 0.00217 -0.00200 0.00187
O11 0.00000 -0.00157 -0.00117
O12 -0.00049 -0.00110 -0.00119
O13 -0.00116 -0.00109 0.00110
O14 0.03108 -0.00953 -0.01020
O15 -0.07206 0.22625 -0.13521
O16 0.00013 -0.00102 -0.00054
O17 0.00053 -0.00043 0.00046
O18 0.00322 -0.00738 -0.00425
O19 -0.00079 -0.00383 0.00005
O20 -0.00096 0.00021 -0.00014
O21 0.00064 -0.00128 0.00100
O22 0.00250 -0.00255 -0.00428
O23 0.03081 -0.00347 0.02501
O24 -0.00067 -0.00060 -0.00081
O25 -0.00110 0.00032 -0.00034
O26 0.01392 -0.05499 0.01212
O27 0.00516 -0.00374 -0.00009
O28 0.00078 0.00174 0.00053
O29 0.00137 0.00291 0.00047
O30 0.01188 0.00659 0.00724
O31 -0.03210 0.00392 -0.01126
O32 -0.00194 0.00010 0.00038
O33 -0.00044 -0.00017 0.00124
O34 0.00228 0.01065 0.01132
O35 0.00269 -0.00410 -0.00709
O36 -0.00006 0.00027 -0.00043

O15 moved by 0.00143 0.00108 0.01489
K1 0.00090 0.00184 0.00044
K2 -0.00011 -0.00188 0.00028
K3 -0.00090 0.00193 -0.00383
K4 0.00097 -0.00226 -0.00567
Tl1 0.00040 0.00016 -0.00110
Tl2 -0.00042 -0.00022 -0.00077
Tl3 0.00186 -0.00432 -0.00409
Tl4 -0.00423 -0.00126 0.00480
Rb1 -0.00097 0.00169 -0.00285
Rb2 -0.00164 -0.00350 -0.00016
Rb3 0.00177 0.00424 0.00089
Rb4 0.00044 0.00098 0.00160
P1 -0.00015 -0.00157 -0.00566
P2 -0.00337 0.00313 0.00305
P3 -0.00154 0.00503 0.00265
P4 0.00288 0.00039 -0.00315
P5 -0.00195 0.00092 -0.00353
P6 0.00152 0.00280 0.00726
P7 0.05681 -0.00725 0.09511
P8 0.00105 0.00067 -0.00239
P9 -0.00091 0.00071 -0.00515
P10 0.04591 -0.06110 0.17906
P11 -0.00337 0.00635 0.02327
P12 0.00055 -0.00129 -0.00568
O1 -0.00024 -0.00097 0.00248
O2 0.00052 -0.00290 -0.00120
O3 0.00273 -0.00190 -0.00150
O4 0.00055 0.00281 0.00260
O5 0.00057 0.00137 0.00223
O6 0.00282 -0.00055 -0.00080
O7 -0.00068 -0.00297 -0.00427
O8 -0.00270 -0.00033 0.00073
O9 -0.00038 0.00001 0.00427
O10 0.00200 -0.00186 -0.00036
O11 -0.00016 -0.00013 -0.00275
O12 -0.00156 -0.00181 0.00028
O13 -0.00057 -0.00134 0.00270
O14 -0.01200 0.00259 -0.01367
O15 -0.19629 0.13435 -0.33545
O16 0.00017 -0.00011 0.00106
O17 0.00060 -0.00049 0.00179
O18 -0.00288 0.00222 -0.00181
O19 -0.00077 -0.00378 -0.00250
O20 -0.00030 0.00124 0.00113
O21 0.00055 -0.00131 0.00216
O22 0.00082 -0.00066 -0.00244
O23 0.04744 -0.02626 0.02759
O24 -0.00079 0.00006 0.00059
O25 -0.00014 -0.00030 0.00156
O26 0.00105 -0.02363 -0.01468
O27 0.00090 -0.00134 -0.00377
O28 0.00068 0.00304 0.00271
O29 0.00141 0.00248 0.00331
O30 0.03262 -0.01615 0.00866
O31 0.02901 0.00793 -0.01162
O32 -0.00112 0.00041 0.00262
O33 -0.00061 -0.00184 0.00386
O34 0.00384 -0.02346 0.05356
O35 -0.00226 0.00910 -0.00525
O36 -0.00032 0.00030 0.00181

O15 moved by -0.00143 -0.00108 -0.01489
K1 -0.00003 -0.00098 -0.00007
K2 0.00015 0.00194 -0.00015
K3 0.00212 -0.00245 0.00260
K4 -0.00039 0.00330 0.00559
Tl1 0.00045 0.00014 0.00115
Tl2 -0.00025 -0.00116 0.00105
Tl3 -0.00204 0.00283 0.00478
Tl4 0.00366 0.00166 -0.00549
Rb1 0.00155 -0.00258 0.00401
Rb2 0.00215 0.00387 0.00039
Rb3 -0.00204 -0.00441 -0.00065
Rb4 -0.00033 -0.00034 -0.00268
P1 0.00189 0.00139 0.00459
P2 0.00070 -0.00488 -0.00267
P3 0.00223 -0.00314 -0.00461
P4 0.00151 0.00084 0.00637
P5 -0.00101 -0.00060 0.00381
P6 -0.00426 -0.00436 -0.00878
P7 -0.05098 0.00849 -0.09728
P8 0.00365 -0.00122 0.00464
P9 -0.00144 -0.00135 0.00767
P10 -0.05700 0.07355 -0.19246
P11 0.00361 -0.00248 -0.02307
P12 0.00331 0.00268 0.00579
O1 -0.00297 -0.00039 -0.00262
O2 -0.00089 0.00274 0.00391
O3 0.00268 0.00005 0.00449
O4 0.00140 -0.00021 -0.00301
O5 0.00060 0.00123 -0.00117
O6 0.00171 0.00096 0.00185
O7 -0.00019 0.00232 0.00480
O8 -0.00284 0.00019 -0.00254
O9 -0.00118 -0.00033 -0.00078
O10 -0.00094 0.00255 0.00193
O11 -0.00129 0.00177 -0.00089
O12 0.00149 0.00010 -0.00474
O13 -0.00263 -0.00006 -0.00189
O14 0.00975 -0.00040 0.01708
O15 0.20465 -0.14436 0.34974
O16 0.00004 -0.00033 -0.00224
O17 0.00048 0.00103 -0.00194
O18 0.00387 -0.00133 0.00282
O19 -0.00168 -0.00082 0.00177
O20 -0.00176 -0.00063 -0.00223
O21 0.00076 0.00144 -0.00130
O22 -0.00033 0.00069 0.00282
O23 -0.04780 0.02427 -0.02928
O24 -0.00032 -0.00028 -0.00244
O25 -0.00219 0.00172 -0.00368
O26 -0.00306 0.01749 0.01345
O27 -0.00144 0.00192 0.00245
O28 0.00108 -0.00101 -0.00348
O29 -0.00011 0.00087 -0.00363
O30 -0.02953 0.01642 -0.00883
O31 -0.03052 -0.01397 0.01159
O32 -0.00296 -0.00135 -0.00296
O33 0.00184 0.00094 -0.00322
O34 -0.00428 0.02651 -0.05187
O35 0.00139 -0.00912 0.00511
O36 0.00000 -0.00136 -0.00359

O16 moved by 0.01500 0.00001 -0.00002
K1 0.00139 -0.00003 0.00045
K2 -0.00015 0.00053 0.00071
K3 -0.00005 -0.00113 0.00058
K4 0.00061 0.00074 -0.00020
Tl1 -0.00294 -0.00133 -0.00103
Tl2 -0.00662 -0.00002 0.00078
Tl3 0.00039 -0.00307 -0.00106
Tl4 -0.00063 0.00054 -0.00044
Rb1 0.00113 -0.00123 0.00085
Rb2 -0.00002 0.00079 0.00067
Rb3 0.00044 -0.00067 0.00001
Rb4 -0.00032 0.00036 -0.00094
P1 -0.00123 0.00257 0.00161
P2 -0.00211 -0.00090 0.00132
P3 -0.00013 0.00081 -0.00035
P4 -0.00600 0.01340 -0.01726
P5 0.10182 -0.03668 -0.07536
P6 -0.00086 -0.00041 -0.00081
P7 0.00137 0.00113 -0.00131
P8 0.09076 0.05827 0.01087
P9 -0.00587 0.00727 -0.00065
P10 -0.00153 0.00083 -0.00085
P11 0.00065 0.00240 0.00010
P12 0.00048 0.00353 0.00032
O1 -0.00016 -0.00174 0.00034
O2 0.00006 -0.00027 0.00086
O3 0.00276 -0.00092 0.00139
O4 0.00181 -0.00304 -0.00060
O5 -0.00986 0.01233 0.00811
O6 0.00272 0.00037 0.00024
O7 -0.00080 -0.00057 -0.00006
O8 0.00342 -0.00044 0.00214
O9 -0.00001 -0.00096 0.00065
O10 0.00120 0.00034 0.00009
O11 -0.00024 0.00088 -0.00202
O12 0.00153 -0.00359 0.00236
O13 0.03802 -0.03446 -0.00997
O14 -0.00100 0.00072 0.00155
O15 0.00203 0.00037 0.00038
O16 -0.20614 0.00299 0.08957
O17 0.00538 -0.00482 0.00228
O18 0.00005 0.00022 0.00026
O19 -0.00111 -0.00221 -0.00055
O20 0.01462 0.04103 0.01429
O21 -0.00892 -0.00479 -0.01128
O22 0.00064 -0.00045 0.00023
O23 -0.00088 -0.00050 -0.00118
O24 -0.00889 -0.02100 -0.02006
O25 -0.00718 -0.01796 0.00357
O26 -0.00120 -0.00306 -0.00063
O27 -0.00041 0.00034 -0.00103
O28 0.00170 -0.00154 -0.00169
O29 0.00076 0.00121 -0.00068
O30 0.00190 -0.00017 0.00006
O31 -0.00068 -0.00318 0.00024
O32 -0.00196 -0.00097 -0.00041
O33 0.00107 -0.00214 0.00207
O34 -0.00110 0.00154 0.00254
O35 -0.00059 -0.00011 0.00012
O36 0.00091 -0.00115 -0.00121

O16 moved by -0.01500 -0.00001 0.00002
K1 -0.00050 0.00090 -0.00006
K2 0.00020 -0.00051 -0.00059
K3 0.00127 0.00062 -0.00183
K4 -0.00001 0.00030 0.00013
Tl1 0.00377 0.00164 0.00110
Tl2 0.00594 -0.00139 -0.00051
Tl3 -0.00052 0.00151 0.00170
Tl4 0.00003 -0.00014 -0.00022
Rb1 -0.00056 0.00036 0.00028
Rb2 0.00050 -0.00047 -0.00042
Rb3 -0.00071 0.00051 0.00020
Rb4 0.00044 0.00027 -0.00010
P1 0.00295 -0.00269 -0.00270
P2 -0.00058 -0.00080 -0.00092
P3 0.00077 0.00113 -0.00163
P4 0.01041 -0.01208 0.02018
P5 -0.10547 0.03470 0.07279
P6 -0.00180 -0.00074 -0.00056
P7 0.00117 0.00092 -0.00117
P8 -0.08794 -0.05938 -0.00868
P9 0.00323 -0.00799 0.00306
P10 -0.00253 0.00094 -0.00041
P11 -0.00042 0.00152 0.00018
P12 0.00333 -0.00211 -0.00025
O1 -0.00301 0.00035 -0.00046
O2 -0.00041 0.00008 0.00184
O3 0.00269 -0.00100 0.00163
O4 0.00012 0.00558 0.00021
O5 0.01101 -0.00996 -0.00709
O6 0.00182 0.00003 0.00080
O7 -0.00008 -0.00011 0.00058
O8 -0.00892 0.00030 -0.00389
O9 -0.00154 0.00061 0.00287
O10 -0.00013 0.00033 0.00146
O11 -0.00121 0.00076 -0.00161
O12 -0.00161 0.00184 -0.00673
O13 -0.03968 0.03195 0.01031
O14 -0.00084 0.00110 0.00157
O15 0.00216 0.00041 0.00024
O16 0.20685 -0.00015 -0.08751
O17 -0.00438 0.00552 -0.00248
O18 0.00088 0.00062 0.00069
O19 -0.00132 -0.00241 -0.00018
O20 -0.01613 -0.03949 -0.01509
O21 0.01007 0.00505 0.01205
O22 -0.00013 0.00041 0.00005
O23 -0.00055 -0.00063 -0.00127
O24 0.00791 0.02079 0.01843
O25 0.00512 0.01919 -0.00569
O26 -0.00090 -0.00322 -0.00088
O27 -0.00011 0.00021 -0.00030
O28 0.00010 0.00358 0.00093
O29 0.00053 0.00212 0.00038
O30 0.00236 0.00001 0.00004
O31 -0.00071 -0.00288 0.00014
O32 -0.00210 0.00002 0.00009
O33 0.00021 0.00124 -0.00138
O34 0.00044 0.00060 0.00156
O35 -0.00023 0.00004 -0.00031
O36 -0.00122 0.00008 -0.00055

O16 moved by 0.00078 0.01498 -0.00001
K1 -0.00043 0.00381 -0.00173
K2 0.00101 -0.00037 -0.00345
K3 -0.00003 0.00171 0.00312
K4 -0.00068 -0.00627 -0.00031
Tl1 -0.00442 0.00316 -0.00340
Tl2 0.00068 0.00603 -0.00021
Tl3 -0.00171 -0.00868 -0.00103
Tl4 0.00019 -0.00191 -0.00017
Rb1 -0.00069 -0.00022 0.00451
Rb2 0.00130 -0.00203 -0.00248
Rb3 -0.00075 0.00211 -0.00006
Rb4 0.00012 -0.00088 -0.00009
P1 0.00509 -0.01209 0.00017
P2 -0.00099 0.00099 -0.00307
P3 0.00014 0.00377 -0.00507
P4 0.01359 -0.01295 0.02032
P5 -0.00972 0.11121 0.04822
P6 -0.00265 -0.00124 -0.00574
P7 0.00144 -0.00173 -0.00249
P8 0.05698 0.24800 0.07147
P9 0.03704 -0.00397 0.01426
P10 -0.00254 -0.00155 -0.00122
P11 -0.00073 0.00239 -0.00479
P12 0.00273 -0.01196 0.00192
O1 -0.00475 0.00407 -0.00312
O2 -0.00043 -0.00098 0.00271
O3 0.00418 -0.00225 0.00412
O4 -0.00129 0.00893 -0.00017
O5 -0.00555 0.05743 0.05023
O6 0.00216 -0.00053 0.00162
O7 -0.00009 -0.00067 0.00224
O8 -0.00720 -0.00078 -0.00517
O9 -0.00256 0.00514 0.00138
O10 0.00030 -0.00190 0.00234
O11 -0.00079 -0.00212 0.00115
O12 -0.00406 0.00045 -0.00945
O13 -0.03922 0.01084 0.00208
O14 -0.00087 0.00272 0.00313
O15 0.00185 0.00121 0.00039
O16 -0.01430 -0.51975 -0.20790
O17 -0.00659 -0.00472 -0.00326
O18 0.00159 0.00081 0.00269
O19 -0.00152 -0.00326 0.00081
O20 0.02882 0.02872 0.01047
O21 -0.00433 -0.01870 0.00407
O22 0.00011 0.00012 0.00237
O23 -0.00070 0.00034 -0.00137
O24 -0.00577 0.03010 0.03092
O25 -0.02578 0.05934 -0.02112
O26 -0.00110 -0.00161 0.00109
O27 0.00093 -0.00058 0.00157
O28 -0.00364 0.00825 0.00163
O29 0.00130 0.00709 -0.00183
O30 0.00238 0.00101 0.00029
O31 -0.00075 -0.00146 0.00071
O32 -0.00204 0.00522 -0.00090
O33 -0.00502 0.00355 -0.00706
O34 -0.00117 0.00332 0.00266
O35 0.00048 0.00065 0.00315
O36 0.00047 0.00268 -0.00112

O16 moved by -0.00078 -0.01498 0.00001
K1 0.00130 -0.00288 0.00209
K2 -0.00095 0.00036 0.00352
K3 0.00125 -0.00215 -0.00431
K4 0.00126 0.00724 0.00026
Tl1 0.00526 -0.00288 0.00341
Tl2 -0.00135 -0.00731 0.00050
Tl3 0.00154 0.00701 0.00165
Tl4 -0.00078 0.00229 -0.00048
Rb1 0.00118 -0.00089 -0.00322
Rb2 -0.00081 0.00232 0.00268
Rb3 0.00046 -0.00221 0.00025
Rb4 0.00000 0.00150 -0.00095
P1 -0.00330 0.01176 -0.00127
P2 -0.00169 -0.00267 0.00342
P3 0.00050 -0.00177 0.00300
P4 -0.00907 0.01398 -0.01681
P5 0.01012 -0.11413 -0.05379
P6 -0.00005 0.00009 0.00429
P7 0.00110 0.00374 0.00000
P8 -0.04567 -0.22222 -0.05852
P9 -0.03863 0.00339 -0.01152
P10 -0.00153 0.00329 -0.00006
P11 0.00095 0.00149 0.00501
P12 0.00114 0.01317 -0.00184
O1 0.00151 -0.00537 0.00296
O2 0.00007 0.00078 0.00002
O3 0.00128 0.00030 -0.00106
O4 0.00321 -0.00620 -0.00021
O5 0.00669 -0.05657 -0.05060
O6 0.00238 0.00092 -0.00055
O7 -0.00077 0.00001 -0.00169
O8 0.00158 0.00064 0.00330
O9 0.00099 -0.00539 0.00214
O10 0.00077 0.00255 -0.00077
O11 -0.00068 0.00370 -0.00472
O12 0.00397 -0.00215 0.00496
O13 0.03590 -0.01174 -0.00148
O14 -0.00097 -0.00088 0.00001
O15 0.00235 -0.00042 0.00023
O16 0.00451 0.49342 0.20138
O17 0.00756 0.00510 0.00309
O18 -0.00064 0.00004 -0.00171
O19 -0.00091 -0.00139 -0.00151
O20 -0.02972 -0.02744 -0.01124
O21 0.00532 0.01901 -0.00236
O22 0.00041 -0.00017 -0.00206
O23 -0.00072 -0.00147 -0.00109
O24 0.00435 -0.02929 -0.03129
O25 0.02273 -0.05546 0.01807
O26 -0.00099 -0.00464 -0.00257
O27 -0.00144 0.00114 -0.00287
O28 0.00531 -0.00611 -0.00235
O29 0.00001 -0.00368 0.00151
O30 0.00189 -0.00116 -0.00019
O31 -0.00064 -0.00458 -0.00032
O32 -0.00204 -0.00609 0.00059
O33 0.00613 -0.00440 0.00756
O34 0.00051 -0.00116 0.00146
O35 -0.00131 -0.00070 -0.00330
O36 -0.00079 -0.00369 -0.00063

O16 moved by 0.00143 0.00108 0.01489
K1 -0.00119 0.00223 -0.00483
K2 0.00146 -0.00239 -0.00400
K3 0.00198 0.00287 0.00250
K4 -0.00023 -0.00298 -0.00007
Tl1 -0.00327 0.00058 -0.00017
Tl2 0.00319 0.00194 0.00095
Tl3 -0.00153 -0.00586 0.00030
Tl4 -0.00014 -0.00057 -0.00114
Rb1 -0.00007 -0.00023 0.00454
Rb2 0.00139 -0.00204 -0.00280
Rb3 -0.00211 0.00277 -0.00285
Rb4 0.00001 0.00010 -0.00124
P1 0.00301 -0.00625 0.00348
P2 -0.00036 -0.00084 -0.00650
P3 0.00067 0.00304 -0.00817
P4 0.00483 -0.00451 0.02476
P5 -0.04508 0.06502 0.17498
P6 -0.00292 -0.00080 -0.00716
P7 0.00088 -0.00016 -0.00470
P8 0.01608 0.06424 0.10075
P9 0.00392 0.00020 0.00872
P10 -0.00243 -0.00052 -0.00414
P11 -0.00171 0.00049 -0.00534
P12 0.00297 -0.00387 0.00443
O1 -0.00357 0.00173 -0.00297
O2 -0.00077 0.00086 0.00468
O3 0.00417 -0.00242 0.00516
O4 -0.00028 0.00361 -0.00368
O5 -0.00442 0.03486 0.01327
O6 0.00195 -0.00005 0.00293
O7 0.00081 0.00059 0.00322
O8 -0.00507 -0.00051 -0.00665
O9 -0.00182 0.00381 0.00000
O10 -0.00107 -0.00065 0.00434
O11 -0.00236 -0.00158 0.00230
O12 0.00657 -0.00607 -0.00755
O13 -0.01951 0.00835 -0.01594
O14 -0.00084 0.00253 0.00391
O15 0.00273 0.00037 0.00191
O16 0.06348 -0.24182 -0.33720
O17 0.00050 -0.00324 -0.00328
O18 0.00172 0.00091 0.00346
O19 -0.00120 -0.00327 0.00174
O20 0.01734 0.02350 -0.01145
O21 -0.02427 0.01083 0.04901
O22 -0.00035 0.00043 0.00303
O23 -0.00086 -0.00107 0.00003
O24 -0.00905 0.05540 0.03219
O25 -0.00399 -0.00785 -0.01638
O26 -0.00112 -0.00134 0.00192
O27 0.00126 -0.00042 0.00253
O28 0.00051 0.00221 -0.00295
O29 0.00098 0.00431 -0.00235
O30 0.00228 0.00061 0.00144
O31 -0.00054 -0.00202 0.00143
O32 -0.00232 0.00132 -0.00236
O33 -0.00013 0.00055 -0.00235
O34 -0.00094 0.00203 0.00412
O35 0.00036 0.00044 0.00265
O36 0.00051 0.00061 -0.00241

O16 moved by -0.00143 -0.00108 -0.01489
K1 0.00206 -0.00136 0.00520
K2 -0.00144 0.00246 0.00416
K3 -0.00078 -0.00342 -0.00379
K4 0.00083 0.00406 0.00000
Tl1 0.00416 -0.00031 0.00018
Tl2 -0.00384 -0.00334 -0.00062
Tl3 0.00139 0.00435 0.00037
Tl4 -0.00046 0.00098 0.00047
Rb1 0.00063 -0.00068 -0.00343
Rb2 -0.00091 0.00236 0.00306
Rb3 0.00188 -0.00298 0.00309
Rb4 0.00011 0.00054 0.00021
P1 -0.00130 0.00614 -0.00463
P2 -0.00234 -0.00085 0.00695
P3 -0.00004 -0.00112 0.00625
P4 -0.00047 0.00576 -0.02160
P5 0.04994 -0.07450 -0.18629
P6 0.00024 -0.00038 0.00586
P7 0.00167 0.00221 0.00224
P8 -0.01080 -0.06067 -0.09809
P9 -0.00666 -0.00078 -0.00636
P10 -0.00163 0.00230 0.00291
P11 0.00197 0.00346 0.00564
P12 0.00086 0.00533 -0.00436
O1 0.00040 -0.00313 0.00287
O2 0.00041 -0.00105 -0.00201
O3 0.00127 0.00052 -0.00217
O4 0.00223 -0.00103 0.00331
O5 0.00560 -0.03355 -0.01256
O6 0.00259 0.00045 -0.00190
O7 -0.00171 -0.00129 -0.00272
O8 -0.00045 0.00037 0.00487
O9 0.00028 -0.00416 0.00355
O10 0.00214 0.00133 -0.00283
O11 0.00095 0.00323 -0.00595
O12 -0.00661 0.00430 0.00315
O13 0.01640 -0.00967 0.01707
O14 -0.00101 -0.00071 -0.00080
O15 0.00146 0.00042 -0.00131
O16 -0.07250 0.24766 0.34869
O17 0.00065 0.00380 0.00319
O18 -0.00078 -0.00006 -0.00254
O19 -0.00123 -0.00134 -0.00248
O20 -0.01943 -0.02300 0.00997
O21 0.02670 -0.01076 -0.05035
O22 0.00088 -0.00047 -0.00279
O23 -0.00056 -0.00006 -0.00249
O24 0.00750 -0.05421 -0.03310
O25 0.00187 0.00873 0.01450
O26 -0.00098 -0.00497 -0.00345
O27 -0.00179 0.00097 -0.00388
O28 0.00130 -0.00022 0.00216
O29 0.00032 -0.00099 0.00207
O30 0.00199 -0.00077 -0.00134
O31 -0.00084 -0.00406 -0.00106
O32 -0.00175 -0.00229 0.00205
O33 0.00141 -0.00150 0.00311
O34 0.00029 0.00010 -0.00005
O35 -0.00120 -0.00052 -0.00283
O36 -0.00083 -0.00168 0.00064

O17 moved by 0.01500 0.00001 -0.00002
K1 -0.00004 0.00073 -0.00026
K2 -0.00034 -0.00027 0.00028
K3 0.00217 -0.00053 0.00123
K4 -0.00048 -0.00114 0.00059
Tl1 0.00200 -0.00424 -0.00088
Tl2 0.00236 -0.00104 0.00401
Tl3 -0.00145 -0.00115 -0.00040
Tl4 0.00079 -0.00039 0.00097
Rb1 0.00063 -0.00061 0.00018
Rb2 0.00073 0.00032 -0.00047
Rb3 -0.00016 0.00077 0.00255
Rb4 0.00003 -0.00012 -0.00059
P1 0.00297 -0.00085 -0.00005
P2 -0.00129 -0.00151 0.00186
P3 0.00043 0.00338 -0.00410
P4 -0.00041 -0.00070 0.00145
P5 -0.00722 0.00683 0.00374
P6 -0.00282 0.00033 -0.00056
P7 0.00108 0.00165 -0.00091
P8 -0.01605 0.02074 -0.02693
P9 0.25986 0.28467 -0.00328
P10 -0.00219 0.00003 -0.00097
P11 0.00110 0.00163 -0.00034
P12 0.00166 -0.00228 -0.00211
O1 -0.00296 0.00087 -0.00038
O2 -0.00044 -0.00034 0.00178
O3 0.00361 -0.00171 0.00226
O4 0.00104 0.00206 -0.00004
O5 -0.00013 -0.00008 -0.00035
O6 0.00240 0.00066 -0.00005
O7 -0.00076 -0.00046 0.00025
O8 -0.00156 0.00119 -0.00101
O9 -0.00059 0.00050 0.00155
O10 -0.00056 0.00136 -0.00055
O11 -0.00039 0.00110 0.00088
O12 0.00096 -0.00078 -0.00210
O13 0.00123 -0.00127 0.00070
O14 -0.00067 0.00016 0.00106
O15 0.00226 0.00039 0.00035
O16 0.00501 -0.00760 -0.00059
O17 -0.29096 -0.32992 -0.00454
O18 0.00129 0.00037 0.00046
O19 -0.00190 -0.00343 0.00021
O20 0.00953 -0.00243 0.00231
O21 0.00336 -0.00145 -0.00091
O22 0.00125 -0.00151 -0.00045
O23 0.00027 -0.00124 -0.00103
O24 -0.00078 -0.00222 0.00602
O25 0.05144 0.02521 0.02246
O26 -0.00122 -0.00253 -0.00031
O27 -0.00077 0.00077 -0.00124
O28 -0.00977 -0.00037 -0.00286
O29 0.00068 0.00093 -0.00055
O30 0.00238 0.00021 -0.00013
O31 -0.00121 -0.00310 -0.00001
O32 -0.00349 0.00019 0.00067
O33 -0.01025 0.01601 -0.00182
O34 -0.00031 0.00131 0.00234
O35 -0.00095 0.00088 0.00061
O36 -0.00036 0.00003 0.00002

O17 moved by -0.01500 -0.00001 0.00002
K1 0.00092 0.00016 0.00063
K2 0.00038 0.00032 -0.00016
K3 -0.00154 0.00020 -0.00271
K4 0.00110 0.00219 -0.00066
Tl1 -0.00119 0.00463 0.00096
Tl2 -0.00307 -0.00035 -0.00377
Tl3 0.00129 -0.00045 0.00103
Tl4 -0.00141 0.00081 -0.00165
Rb1 -0.00006 -0.00023 0.00094
Rb2 -0.00024 -0.00002 0.00071
Rb3 -0.00007 -0.00094 -0.00234
Rb4 0.00008 0.00076 -0.00045
P1 -0.00131 0.00069 -0.00107
P2 -0.00139 -0.00017 -0.00146
P3 0.00019 -0.00146 0.00215
P4 0.00481 0.00199 0.00171
P5 0.00427 -0.00644 -0.00348
P6 0.00015 -0.00150 -0.00079
P7 0.00147 0.00037 -0.00156
P8 0.02071 -0.02100 0.02890
P9 -0.25768 -0.26860 0.00583
P10 -0.00185 0.00175 -0.00029
P11 -0.00086 0.00230 0.00061
P12 0.00223 0.00395 0.00222
O1 -0.00018 -0.00230 0.00028
O2 0.00009 0.00015 0.00091
O3 0.00183 -0.00020 0.00075
O4 0.00092 0.00054 -0.00036
O5 0.00129 0.00265 0.00142
O6 0.00214 -0.00027 0.00109
O7 -0.00012 -0.00022 0.00026
O8 -0.00398 -0.00135 -0.00077
O9 -0.00095 -0.00083 0.00199
O10 0.00163 -0.00070 0.00210
O11 -0.00104 0.00053 -0.00453
O12 -0.00104 -0.00095 -0.00232
O13 -0.00441 -0.00016 0.00014
O14 -0.00117 0.00167 0.00206
O15 0.00193 0.00040 0.00027
O16 -0.00475 0.00708 -0.00056
O17 0.28692 0.31294 0.00438
O18 -0.00035 0.00048 0.00049
O19 -0.00052 -0.00118 -0.00094
O20 -0.01154 0.00300 -0.00333
O21 -0.00205 0.00153 0.00178
O22 -0.00073 0.00147 0.00072
O23 -0.00171 0.00013 -0.00144
O24 -0.00037 0.00198 -0.00780
O25 -0.05196 -0.02278 -0.02391
O26 -0.00088 -0.00376 -0.00120
O27 0.00025 -0.00023 -0.00008
O28 0.01134 0.00174 0.00182
O29 0.00064 0.00244 0.00025
O30 0.00188 -0.00037 0.00024
O31 -0.00017 -0.00296 0.00039
O32 -0.00065 -0.00117 -0.00099
O33 0.01104 -0.01698 0.00247
O34 -0.00035 0.00083 0.00176
O35 0.00013 -0.00097 -0.00079
O36 0.00006 -0.00114 -0.00184

O17 moved by 0.00078 0.01498 -0.00001
K1 0.00005 0.00071 0.00026
K2 -0.00046 -0.00097 -0.00060
K3 -0.00113 0.00443 -0.00072
K4 -0.00136 -0.00384 0.00082
Tl1 -0.00054 -0.00424 -0.00072
Tl2 -0.00072 0.00330 0.00577
Tl3 0.00011 -0.00010 -0.00139
Tl4 0.00188 -0.00322 0.00352
Rb1 0.00040 -0.00265 0.00099
Rb2 0.00026 0.00133 -0.00116
Rb3 0.00003 0.00367 0.00046
Rb4 0.00034 -0.00100 -0.00073
P1 0.00743 -0.01068 0.00403
P2 -0.00136 -0.00101 0.00132
P3 0.00067 0.00655 -0.00451
P4 -0.00136 -0.00589 0.00337
P5 -0.00013 -0.00044 0.00017
P6 -0.00248 0.00186 -0.00023
P7 0.00107 0.00068 0.00168
P8 -0.00131 0.02012 -0.00938
P9 0.30229 0.56563 -0.01522
P10 -0.00285 -0.00240 -0.00113
P11 0.00118 0.00092 -0.00396
P12 -0.00158 -0.03178 -0.00440
O1 -0.00682 0.00769 -0.00400
O2 -0.00035 -0.00121 0.00159
O3 0.00383 -0.00253 0.00275
O4 0.00048 0.00618 0.00100
O5 -0.00116 0.00238 -0.00025
O6 0.00241 0.00075 0.00000
O7 -0.00075 -0.00010 0.00112
O8 -0.00053 0.00237 -0.00318
O9 0.00158 0.00675 -0.00099
O10 -0.00028 0.00132 -0.00013
O11 0.00026 -0.00164 0.00184
O12 0.00111 0.00042 -0.00301
O13 -0.00120 0.00076 -0.00091
O14 -0.00060 -0.00076 -0.00002
O15 0.00181 0.00111 -0.00048
O16 -0.00479 -0.00521 -0.00327
O17 -0.35273 -0.64774 -0.00748
O18 0.00108 -0.00025 0.00055
O19 -0.00224 -0.00503 -0.00017
O20 0.00298 -0.00374 0.00170
O21 -0.00023 -0.00077 0.00075
O22 0.00145 -0.00279 -0.00089
O23 0.00045 -0.00059 -0.00313
O24 -0.00105 -0.00382 0.00177
O25 0.01678 -0.00916 0.00917
O26 -0.00134 -0.00082 0.00131
O27 -0.00040 0.00077 -0.00041
O28 0.01551 0.06326 0.03020
O29 -0.00042 0.00532 -0.00114
O30 0.00302 0.00083 -0.00051
O31 -0.00169 -0.00228 -0.00048
O32 0.00305 0.00609 0.00128
O33 0.02515 0.02970 -0.01380
O34 -0.00019 0.00200 0.00246
O35 -0.00205 0.00346 0.00377
O36 -0.00257 0.00629 0.00477

O17 moved by -0.00078 -0.01498 0.00001
K1 0.00083 0.00016 0.00013
K2 0.00050 0.00099 0.00073
K3 0.00231 -0.00496 -0.00055
K4 0.00193 0.00490 -0.00088
Tl1 0.00138 0.00430 0.00066
Tl2 0.00004 -0.00475 -0.00547
Tl3 -0.00024 -0.00142 0.00205
Tl4 -0.00245 0.00364 -0.00415
Rb1 0.00016 0.00178 0.00012
Rb2 0.00022 -0.00100 0.00140
Rb3 -0.00027 -0.00383 -0.00029
Rb4 -0.00021 0.00163 -0.00030
P1 -0.00562 0.01054 -0.00517
P2 -0.00133 -0.00070 -0.00087
P3 -0.00004 -0.00461 0.00251
P4 0.00580 0.00710 -0.00022
P5 -0.00280 0.00066 0.00007
P6 -0.00019 -0.00300 -0.00113
P7 0.00147 0.00139 -0.00416
P8 0.00612 -0.02085 0.01180
P9 -0.27119 -0.52175 0.01737
P10 -0.00121 0.00417 -0.00012
P11 -0.00094 0.00297 0.00429
P12 0.00535 0.03296 0.00451
O1 0.00360 -0.00903 0.00385
O2 -0.00001 0.00102 0.00110
O3 0.00162 0.00061 0.00027
O4 0.00145 -0.00356 -0.00138
O5 0.00234 0.00026 0.00133
O6 0.00213 -0.00035 0.00103
O7 -0.00013 -0.00057 -0.00062
O8 -0.00504 -0.00252 0.00142
O9 -0.00318 -0.00711 0.00453
O10 0.00134 -0.00063 0.00165
O11 -0.00170 0.00329 -0.00546
O12 -0.00120 -0.00212 -0.00141
O13 -0.00202 -0.00216 0.00174
O14 -0.00124 0.00257 0.00313
O15 0.00239 -0.00033 0.00109
O16 0.00504 0.00484 0.00214
O17 0.31946 0.60244 0.00730
O18 -0.00014 0.00108 0.00040
O19 -0.00019 0.00040 -0.00055
O20 -0.00505 0.00438 -0.00283
O21 0.00154 0.00093 0.00013
O22 -0.00093 0.00274 0.00116
O23 -0.00187 -0.00056 0.00069
O24 -0.00005 0.00360 -0.00367
O25 -0.01942 0.01021 -0.01142
O26 -0.00076 -0.00547 -0.00283
O27 -0.00013 -0.00020 -0.00095
O28 -0.01337 -0.05969 -0.02991
O29 0.00169 -0.00201 0.00085
O30 0.00126 -0.00099 0.00060
O31 0.00030 -0.00379 0.00086
O32 -0.00704 -0.00698 -0.00160
O33 -0.02321 -0.02996 0.01385
O34 -0.00047 0.00014 0.00164
O35 0.00124 -0.00354 -0.00399
O36 0.00221 -0.00726 -0.00644

O17 moved by 0.00143 0.00108 0.01489
K1 0.00090 0.00075 -0.00135
K2 -0.00015 -0.00020 -0.00052
K3 0.00093 -0.00058 0.00336
K4 0.00132 0.00136 0.00137
Tl1 0.00026 -0.00098 0.00278
Tl2 -0.00087 0.00127 0.00356
Tl3 0.00037 -0.00203 0.00025
Tl4 -0.00170 0.00229 -0.00292
Rb1 -0.00001 -0.00004 0.00079
Rb2 -0.00017 -0.00053 -0.00189
Rb3 0.00255 -0.00110 -0.00394
Rb4 0.00021 0.00054 -0.00157
P1 0.00300 -0.00106 0.00498
P2 -0.00194 -0.00199 -0.00742
P3 -0.00126 0.00034 -0.00948
P4 0.00323 0.00165 0.00541
P5 -0.00189 0.00233 0.00804
P6 0.00010 -0.00126 -0.00751
P7 0.00146 0.00111 -0.00517
P8 -0.00381 0.00516 -0.00022
P9 0.04592 0.05516 0.09669
P10 -0.00186 0.00120 -0.00375
P11 -0.00094 0.00263 -0.00381
P12 -0.00160 -0.01529 0.00156
O1 -0.00395 0.00364 -0.00501
O2 -0.00054 0.00219 0.00513
O3 0.00425 -0.00174 0.00483
O4 0.00064 0.00042 -0.00219
O5 -0.00066 0.00048 -0.00143
O6 0.00270 -0.00004 0.00304
O7 -0.00037 0.00002 0.00164
O8 -0.00298 -0.00143 -0.00400
O9 0.00030 0.00187 -0.00075
O10 0.00135 -0.00104 0.00533
O11 0.00067 0.00159 0.00284
O12 -0.00008 -0.00214 -0.00353
O13 -0.00203 -0.00063 -0.00218
O14 -0.00130 0.00260 0.00436
O15 0.00262 -0.00011 0.00211
O16 0.00256 -0.00451 -0.00401
O17 -0.05344 -0.07997 -0.09235
O18 -0.00001 0.00056 0.00269
O19 -0.00040 -0.00186 0.00232
O20 -0.00047 -0.00004 -0.00184
O21 0.00023 0.00128 -0.00241
O22 -0.00186 0.00232 0.00458
O23 -0.00123 -0.00160 0.00067
O24 0.00152 -0.00047 -0.00046
O25 0.01638 0.01153 -0.01287
O26 -0.00106 -0.00283 0.00096
O27 0.00107 -0.00051 0.00230
O28 0.00997 0.05328 0.00765
O29 0.00029 0.00178 -0.00242
O30 0.00190 -0.00018 0.00176
O31 -0.00014 -0.00324 0.00140
O32 0.00097 0.00283 -0.00119
O33 -0.01847 -0.03868 -0.00351
O34 -0.00090 0.00133 0.00375
O35 -0.00093 -0.00037 0.00226
O36 -0.00063 0.00296 0.00128

O17 moved by -0.00143 -0.00108 -0.01489
K1 -0.00001 0.00013 0.00173
K2 0.00019 0.00024 0.00063
K3 0.00016 0.00009 -0.00464
K4 -0.00071 -0.00028 -0.00144
Tl1 0.00059 0.00130 -0.00271
Tl2 0.00009 -0.00273 -0.00285
Tl3 -0.00050 0.00047 0.00043
Tl4 0.00109 -0.00187 0.00222
Rb1 0.00057 -0.00080 0.00033
Rb2 0.00064 0.00083 0.00214
Rb3 -0.00283 0.00091 0.00414
Rb4 -0.00009 0.00011 0.00054
P1 -0.00127 0.00095 -0.00610
P2 -0.00077 0.00032 0.00778
P3 0.00191 0.00157 0.00753
P4 0.00120 -0.00038 -0.00220
P5 -0.00105 -0.00203 -0.00782
P6 -0.00275 0.00007 0.00613
P7 0.00109 0.00092 0.00266
P8 0.00857 -0.00593 0.00274
P9 -0.05075 -0.05996 -0.09516
P10 -0.00219 0.00059 0.00249
P11 0.00116 0.00132 0.00406
P12 0.00542 0.01687 -0.00146
O1 0.00076 -0.00500 0.00487
O2 0.00019 -0.00238 -0.00243
O3 0.00119 -0.00016 -0.00182
O4 0.00130 0.00217 0.00179
O5 0.00182 0.00212 0.00251
O6 0.00185 0.00042 -0.00197
O7 -0.00051 -0.00071 -0.00112
O8 -0.00257 0.00127 0.00220
O9 -0.00186 -0.00222 0.00428
O10 -0.00025 0.00169 -0.00376
O11 -0.00214 0.00003 -0.00651
O12 -0.00002 0.00039 -0.00092
O13 -0.00118 -0.00077 0.00300
O14 -0.00055 -0.00075 -0.00122
O15 0.00157 0.00089 -0.00149
O16 -0.00234 0.00413 0.00284
O17 0.05726 0.08373 0.09292
O18 0.00093 0.00029 -0.00174
O19 -0.00202 -0.00273 -0.00305
O20 -0.00165 0.00069 0.00068
O21 0.00108 -0.00115 0.00330
O22 0.00236 -0.00232 -0.00429
O23 -0.00021 0.00047 -0.00310
O24 -0.00259 0.00028 -0.00145
O25 -0.01879 -0.01010 0.01037
O26 -0.00104 -0.00348 -0.00247
O27 -0.00157 0.00105 -0.00360
O28 -0.00825 -0.05056 -0.00836
O29 0.00101 0.00155 0.00212
O30 0.00236 0.00001 -0.00166
O31 -0.00124 -0.00282 -0.00101
O32 -0.00503 -0.00379 0.00086
O33 0.01973 0.03801 0.00421
O34 0.00025 0.00080 0.00035
O35 0.00011 0.00028 -0.00243
O36 0.00032 -0.00403 -0.00306

O18 moved by 0.01500 0.00001 -0.00002
K1 0.00343 -0.00162 -0.00050
K2 0.00067 0.00026 -0.00016
K3 0.00078 -0.00035 -0.00155
K4 0.00055 0.00044 -0.00028
Tl1 -0.00026 0.00045 -0.00025
Tl2 -0.00215 0.00154 0.00280
Tl3 0.00380 -0.00171 0.00126
Tl4 -0.00199 0.00000 -0.00053
Rb1 -0.00003 -0.00043 0.00019
Rb2 0.00251 -0.00180 0.00306
Rb3 0.00220 0.00029 0.00086
Rb4 -0.00020 -0.00094 0.00041
P1 0.00072 0.00005 -0.00104
P2 -0.00442 0.00278 0.00134
P3 -0.03064 0.00423 -0.00608
P4 0.00366 0.00044 0.00112
P5 -0.00104 -0.00083 -0.00020
P6 0.75050 0.11651 0.01531
P7 0.02069 -0.01032 -0.01683
P8 0.00516 -0.00091 -0.00345
P9 -0.00280 -0.00065 0.00144
P10 -0.00180 0.00464 0.00104
P11 -0.00282 -0.00025 0.00109
P12 0.00138 0.00115 -0.00083
O1 -0.00143 -0.00087 0.00021
O2 0.00594 -0.00379 -0.00127
O3 0.05602 -0.01229 0.02944
O4 0.00075 0.00143 0.00009
O5 0.00081 0.00168 0.00071
O6 0.00279 -0.00106 0.00002
O7 0.00053 0.00226 -0.00103
O8 -0.00355 -0.00087 -0.00097
O9 -0.00071 -0.00022 0.00209
O10 0.00232 0.00006 0.00021
O11 0.00433 -0.00196 0.00254
O12 -0.00088 -0.00040 -0.00153
O13 -0.00210 -0.00044 0.00035
O14 0.00955 0.02601 0.01750
O15 -0.00482 -0.00196 -0.00225
O16 -0.00031 0.00092 0.00062
O17 0.00136 0.00084 -0.00067
O18 -0.86190 -0.12763 -0.03740
O19 0.00821 0.00054 -0.00036
O20 -0.00247 0.00006 0.00008
O21 -0.00019 0.00062 0.00023
O22 0.04130 0.00610 -0.01426
O23 -0.00390 -0.00040 0.00262
O24 0.00015 0.00121 0.00349
O25 -0.00089 0.00027 0.00021
O26 -0.00080 -0.00325 -0.00124
O27 0.00131 -0.00039 -0.00034
O28 0.00123 0.00100 -0.00048
O29 0.00081 0.00165 0.00021
O30 0.00273 -0.00128 -0.00078
O31 -0.00233 0.00131 0.00314
O32 -0.00224 -0.00059 0.00014
O33 0.00115 -0.00092 0.00002
O34 -0.00143 -0.00081 0.00200
O35 0.00025 0.00102 -0.00098
O36 0.00057 -0.00081 -0.00050

O18 moved by -0.01500 -0.00001 0.00002
K1 -0.00257 0.00247 0.00087
K2 -0.00062 -0.00022 0.00029
K3 0.00044 -0.00017 0.00030
K4 0.00004 0.00060 0.00022
Tl1 0.00109 -0.00015 0.00028
Tl2 0.00148 -0.00289 -0.00247
Tl3 -0.00391 0.00016 -0.00065
Tl4 0.00139 0.00039 -0.00014
Rb1 0.00059 -0.00043 0.00093
Rb2 -0.00276 0.00233 -0.00312
Rb3 -0.00250 -0.00046 -0.00057
Rb4 0.00034 0.00156 -0.00144
P1 0.00104 -0.00022 -0.00007
P2 0.00175 -0.00438 -0.00091
P3 0.03113 -0.00227 0.00409
P4 0.00077 0.00080 0.00205
P5 -0.00193 0.00115 0.00044
P6 -0.68061 -0.10295 -0.01331
P7 -0.01801 0.01242 0.01434
P8 -0.00050 0.00037 0.00568
P9 0.00044 0.00001 0.00106
P10 -0.00235 -0.00285 -0.00230
P11 0.00303 0.00417 -0.00081
P12 0.00245 0.00022 0.00094
O1 -0.00177 -0.00049 -0.00035
O2 -0.00628 0.00354 0.00395
O3 -0.04951 0.01006 -0.02564
O4 0.00119 0.00118 -0.00047
O5 0.00036 0.00091 0.00036
O6 0.00172 0.00144 0.00101
O7 -0.00139 -0.00294 0.00154
O8 -0.00200 0.00072 -0.00082
O9 -0.00085 -0.00011 0.00145
O10 -0.00124 0.00060 0.00133
O11 -0.00571 0.00353 -0.00608
O12 0.00078 -0.00132 -0.00289
O13 -0.00108 -0.00097 0.00048
O14 -0.01135 -0.02379 -0.01421
O15 0.00902 0.00271 0.00287
O16 0.00052 -0.00136 -0.00180
O17 -0.00028 -0.00030 0.00052
O18 0.78883 0.11335 0.03483
O19 -0.01061 -0.00513 -0.00034
O20 0.00042 0.00056 -0.00117
O21 0.00151 -0.00051 0.00065
O22 -0.03973 -0.00601 0.01394
O23 0.00244 -0.00075 -0.00507
O24 -0.00124 -0.00145 -0.00535
O25 -0.00143 0.00114 -0.00231
O26 -0.00128 -0.00304 -0.00028
O27 -0.00182 0.00093 -0.00098
O28 0.00054 0.00105 -0.00029
O29 0.00048 0.00169 -0.00049
O30 0.00158 0.00114 0.00088
O31 0.00093 -0.00736 -0.00274
O32 -0.00182 -0.00034 -0.00047
O33 0.00008 0.00001 0.00064
O34 0.00080 0.00292 0.00210
O35 -0.00107 -0.00109 0.00080
O36 -0.00090 -0.00022 -0.00129

O18 moved by 0.00078 0.01498 -0.00001
K1 0.00039 0.00355 0.00039
K2 0.00024 -0.00182 0.00067
K3 0.00042 0.00074 -0.00080
K4 0.00058 0.00000 -0.00076
Tl1 0.00040 -0.00049 0.00039
Tl2 -0.00034 -0.00027 -0.00046
Tl3 -0.00025 0.00056 0.00259
Tl4 -0.00128 0.00020 -0.00190
Rb1 0.00023 -0.00159 0.00069
Rb2 -0.00311 0.00353 -0.00078
Rb3 0.00020 0.00316 0.00015
Rb4 -0.00046 -0.00217 0.00081
P1 0.00062 -0.00152 -0.00131
P2 -0.00035 -0.00322 0.00107
P3 0.00717 0.00140 0.00068
P4 0.00271 -0.00107 0.00061
P5 -0.00139 -0.00096 0.00022
P6 0.14404 0.11309 0.00718
P7 0.00921 -0.01341 -0.02455
P8 0.00352 0.00022 -0.00237
P9 -0.00180 0.00142 0.00091
P10 0.00314 -0.01010 0.00081
P11 -0.00027 -0.00583 -0.00052
P12 0.00195 0.00154 0.00086
O1 -0.00158 -0.00053 -0.00013
O2 -0.00020 0.00028 0.00131
O3 -0.02371 -0.00747 -0.01210
O4 0.00089 0.00266 0.00057
O5 0.00062 0.00198 0.00050
O6 0.00089 0.00186 0.00021
O7 0.00128 0.00405 -0.00152
O8 -0.00297 0.00031 -0.00082
O9 -0.00064 0.00072 0.00208
O10 0.00124 0.00142 0.00107
O11 -0.00205 0.00155 -0.00352
O12 -0.00074 0.00062 -0.00112
O13 -0.00189 -0.00028 0.00040
O14 0.03797 0.02720 0.02226
O15 -0.00122 0.00822 0.00171
O16 -0.00011 0.00023 -0.00005
O17 0.00052 -0.00037 0.00009
O18 -0.16169 -0.11649 -0.00551
O19 -0.00362 -0.00641 -0.00049
O20 -0.00163 -0.00065 0.00021
O21 0.00054 0.00040 -0.00003
O22 -0.00161 -0.02057 0.00248
O23 -0.00159 -0.00192 0.00470
O24 0.00002 -0.00072 0.00176
O25 -0.00066 -0.00015 0.00020
O26 -0.00138 0.00291 0.00110
O27 -0.00108 0.00215 -0.00156
O28 0.00103 0.00005 -0.00067
O29 0.00111 0.00237 -0.00031
O30 0.00058 0.00132 0.00000
O31 -0.00033 0.00287 0.00358
O32 -0.00226 -0.00058 -0.00040
O33 0.00077 -0.00168 0.00080
O34 -0.00182 0.00543 0.00067
O35 -0.00030 0.00295 -0.00063
O36 0.00007 -0.00071 -0.00142

O18 moved by -0.00078 -0.01498 0.00001
K1 0.00044 -0.00330 -0.00025
K2 -0.00021 0.00185 -0.00056
K3 0.00080 -0.00124 -0.00044
K4 0.00001 0.00104 0.00069
Tl1 0.00045 0.00078 -0.00035
Tl2 -0.00032 -0.00114 0.00073
Tl3 0.00008 -0.00209 -0.00196
Tl4 0.00068 0.00021 0.00123
Rb1 0.00034 0.00074 0.00044
Rb2 0.00360 -0.00325 0.00102
Rb3 -0.00046 -0.00332 0.00006
Rb4 0.00058 0.00281 -0.00184
P1 0.00112 0.00135 0.00019
P2 -0.00234 0.00144 -0.00069
P3 -0.00626 0.00052 -0.00258
P4 0.00166 0.00232 0.00260
P5 -0.00157 0.00128 0.00003
P6 -0.14850 -0.11721 -0.00855
P7 -0.00663 0.01544 0.02198
P8 0.00116 -0.00077 0.00464
P9 -0.00054 -0.00206 0.00157
P10 -0.00714 0.01185 -0.00206
P11 0.00056 0.00976 0.00077
P12 0.00189 -0.00016 -0.00080
O1 -0.00161 -0.00084 0.00001
O2 -0.00020 -0.00040 0.00142
O3 0.02878 0.00575 0.01505
O4 0.00105 -0.00005 -0.00097
O5 0.00055 0.00062 0.00057
O6 0.00367 -0.00145 0.00084
O7 -0.00218 -0.00475 0.00207
O8 -0.00256 -0.00045 -0.00098
O9 -0.00092 -0.00105 0.00145
O10 -0.00019 -0.00073 0.00048
O11 0.00057 0.00010 -0.00015
O12 0.00067 -0.00235 -0.00335
O13 -0.00129 -0.00112 0.00042
O14 -0.03872 -0.02468 -0.01865
O15 0.00542 -0.00732 -0.00102
O16 0.00032 -0.00067 -0.00113
O17 0.00055 0.00090 -0.00023
O18 0.16388 0.12006 0.00626
O19 0.00115 0.00177 -0.00025
O20 -0.00042 0.00127 -0.00131
O21 0.00078 -0.00027 0.00090
O22 0.00181 0.02041 -0.00221
O23 0.00015 0.00075 -0.00713
O24 -0.00114 0.00050 -0.00363
O25 -0.00167 0.00157 -0.00231
O26 -0.00073 -0.00920 -0.00260
O27 0.00054 -0.00158 0.00023
O28 0.00073 0.00200 -0.00008
O29 0.00019 0.00097 0.00001
O30 0.00367 -0.00149 0.00010
O31 -0.00106 -0.00891 -0.00319
O32 -0.00181 -0.00036 0.00009
O33 0.00045 0.00077 -0.00012
O34 0.00115 -0.00325 0.00341
O35 -0.00054 -0.00303 0.00047
O36 -0.00039 -0.00035 -0.00034

O18 moved by 0.00143 0.00108 0.01489
K1 0.00047 0.00087 0.00402
K2 -0.00009 0.00082 -0.00036
K3 0.00034 -0.00052 -0.00296
K4 0.00028 0.00029 -0.00148
Tl1 0.00035 0.00080 -0.00175
Tl2 0.00042 -0.00299 -0.00182
Tl3 0.00017 0.00258 -0.00465
Tl4 -0.00067 -0.00097 -0.00117
Rb1 0.00012 -0.00031 0.00056
Rb2 0.00426 -0.00039 0.00467
Rb3 -0.00045 -0.00068 0.00586
Rb4 0.00000 0.00023 0.00114
P1 0.00135 0.00176 -0.00361
P2 -0.00111 0.00206 0.00502
P3 -0.01665 0.00458 -0.00205
P4 0.00209 0.00127 0.00008
P5 -0.00142 0.00014 -0.00479
P6 0.08647 0.02670 0.09842
P7 0.00323 -0.01009 -0.00719
P8 0.00205 -0.00232 -0.00649
P9 -0.00191 -0.00021 -0.00442
P10 -0.00042 -0.00074 0.00785
P11 0.00090 0.00318 0.00142
P12 0.00165 0.00066 -0.00336
O1 -0.00096 -0.00130 0.00154
O2 0.00353 -0.00446 -0.00361
O3 0.05697 -0.01331 0.01291
O4 0.00072 0.00085 0.00106
O5 0.00088 0.00127 0.00176
O6 0.00177 -0.00034 -0.00134
O7 -0.00089 -0.00198 -0.00074
O8 -0.00283 0.00040 0.00016
O9 -0.00104 -0.00112 0.00363
O10 0.00153 0.00022 -0.00168
O11 0.00213 -0.00170 0.00150
O12 -0.00046 -0.00034 -0.00155
O13 -0.00089 -0.00115 0.00207
O14 0.01828 0.01631 -0.00639
O15 -0.00059 0.00549 -0.00232
O16 -0.00016 0.00211 0.00242
O17 0.00060 0.00035 0.00211
O18 -0.12117 -0.02264 -0.10196
O19 0.00235 -0.00036 -0.00109
O20 -0.00069 0.00108 0.00166
O21 0.00092 -0.00123 0.00339
O22 -0.03917 -0.00380 -0.00514
O23 -0.00010 0.00213 0.00081
O24 0.00036 0.00142 0.00373
O25 0.00024 -0.00009 0.00203
O26 -0.00118 -0.00331 -0.00268
O27 -0.00084 0.00000 -0.00187
O28 0.00066 0.00187 0.00179
O29 -0.00001 0.00076 0.00263
O30 0.00164 -0.00043 -0.00192
O31 -0.00029 -0.00014 0.00071
O32 -0.00138 -0.00081 0.00106
O33 0.00028 -0.00057 0.00343
O34 0.00016 -0.00058 -0.00140
O35 -0.00063 0.00015 0.00001
O36 -0.00111 -0.00145 0.00041

O18 moved by -0.00143 -0.00108 -0.01489
K1 0.00039 -0.00010 -0.00366
K2 0.00013 -0.00078 0.00048
K3 0.00088 0.00001 0.00171
K4 0.00031 0.00075 0.00142
Tl1 0.00050 -0.00050 0.00179
Tl2 -0.00108 0.00160 0.00208
Tl3 -0.00035 -0.00415 0.00531
Tl4 0.00008 0.00137 0.00052
Rb1 0.00044 -0.00055 0.00056
Rb2 -0.00387 0.00076 -0.00442
Rb3 0.00001 0.00042 -0.00509
Rb4 0.00013 0.00042 -0.00219
P1 0.00038 -0.00195 0.00250
P2 -0.00156 -0.00375 -0.00461
P3 0.01744 -0.00269 0.00010
P4 0.00230 -0.00003 0.00308
P5 -0.00155 0.00020 0.00503
P6 -0.09337 -0.02856 -0.10145
P7 -0.00084 0.01219 0.00494
P8 0.00262 0.00180 0.00876
P9 -0.00042 -0.00043 0.00689
P10 -0.00365 0.00253 -0.00912
P11 -0.00065 0.00075 -0.00114
P12 0.00219 0.00071 0.00343
O1 -0.00223 -0.00006 -0.00166
O2 -0.00387 0.00425 0.00628
O3 -0.05085 0.01105 -0.00978
O4 0.00122 0.00177 -0.00145
O5 0.00029 0.00132 -0.00068
O6 0.00277 0.00073 0.00238
O7 0.00001 0.00129 0.00126
O8 -0.00270 -0.00054 -0.00195
O9 -0.00052 0.00079 -0.00010
O10 -0.00046 0.00045 0.00323
O11 -0.00358 0.00333 -0.00512
O12 0.00038 -0.00138 -0.00287
O13 -0.00229 -0.00026 -0.00124
O14 -0.02004 -0.01443 0.00915
O15 0.00482 -0.00469 0.00293
O16 0.00037 -0.00256 -0.00360
O17 0.00047 0.00018 -0.00223
O18 0.12566 0.02469 0.10413
O19 -0.00480 -0.00424 0.00036
O20 -0.00136 -0.00046 -0.00277
O21 0.00041 0.00133 -0.00250
O22 0.03985 0.00371 0.00548
O23 -0.00130 -0.00323 -0.00331
O24 -0.00150 -0.00167 -0.00562
O25 -0.00258 0.00151 -0.00414
O26 -0.00092 -0.00298 0.00117
O27 0.00031 0.00056 0.00054
O28 0.00110 0.00018 -0.00254
O29 0.00132 0.00260 -0.00295
O30 0.00263 0.00027 0.00202
O31 -0.00109 -0.00596 -0.00036
O32 -0.00269 -0.00012 -0.00138
O33 0.00094 -0.00032 -0.00275
O34 -0.00081 0.00272 0.00551
O35 -0.00020 -0.00022 -0.00019
O36 0.00080 0.00040 -0.00216

O19 moved by 0.01500 0.00001 -0.00002
K1 -0.00059 -0.00007 -0.00028
K2 -0.00068 -0.00154 0.00064
K3 0.00050 0.00034 0.00151
K4 -0.00007 0.00031 -0.00002
Tl1 0.00146 -0.00050 0.00096
Tl2 0.00013 -0.00085 -0.00070
Tl3 -0.00055 -0.00024 -0.00065
Tl4 0.00116 -0.00458 -0.00153
Rb1 0.00029 -0.00064 0.00059
Rb2 0.00223 0.00055 0.00000
Rb3 0.00521 -0.00159 0.00362
Rb4 0.00040 0.00036 -0.00067
P1 0.00150 0.00004 -0.00178
P2 -0.00105 -0.00221 -0.00150
P3 0.24017 0.26793 -0.00452
P4 0.00189 0.00015 0.00119
P5 -0.00154 0.00087 -0.00034
P6 -0.01679 0.01832 -0.02768
P7 -0.00466 0.00866 0.00233
P8 0.00128 0.00028 0.00042
P9 -0.00084 0.00171 -0.00267
P10 -0.00495 -0.00033 0.00001
P11 0.00180 0.00135 0.00068
P12 0.00186 -0.00004 -0.00012
O1 -0.00171 -0.00048 0.00010
O2 -0.01126 -0.00548 -0.00263
O3 0.04971 0.02540 0.02446
O4 0.00084 0.00164 0.00040
O5 0.00008 0.00115 0.00055
O6 0.00014 0.00056 0.00107
O7 -0.00029 -0.00113 -0.00025
O8 -0.00247 0.00020 -0.00097
O9 -0.00131 0.00059 0.00291
O10 0.00027 0.00046 0.00125
O11 -0.01278 0.01608 -0.00359
O12 0.00002 -0.00072 -0.00200
O13 -0.00131 -0.00084 0.00074
O14 0.00451 -0.00665 0.00186
O15 0.00518 -0.00019 0.00051
O16 0.00021 -0.00054 -0.00056
O17 -0.00016 -0.00073 0.00088
O18 0.00986 -0.00244 0.00334
O19 -0.27045 -0.30885 -0.00340
O20 -0.00046 0.00035 -0.00043
O21 0.00178 -0.00099 0.00133
O22 0.00011 -0.00172 0.00696
O23 0.00245 -0.00243 -0.00260
O24 -0.00025 -0.00063 -0.00090
O25 -0.00033 0.00003 -0.00005
O26 -0.00088 -0.00265 -0.00076
O27 -0.00138 0.00146 -0.00089
O28 0.00060 0.00118 0.00061
O29 0.00026 0.00148 0.00029
O30 0.00330 0.00133 -0.00062
O31 -0.00160 -0.00460 -0.00076
O32 -0.00173 -0.00025 -0.00009
O33 0.00089 -0.00027 0.00320
O34 0.00073 0.00089 0.00172
O35 -0.00007 0.00070 -0.00024
O36 -0.00063 -0.00022 -0.00092

O19 moved by -0.01500 -0.00001 0.00002
K1 0.00148 0.00097 0.00067
K2 0.00069 0.00156 -0.00052
K3 0.00069 -0.00083 -0.00274
K4 0.00066 0.00073 -0.00005
Tl1 -0.00059 0.00078 -0.00090
Tl2 -0.00081 -0.00052 0.00098
Tl3 0.00041 -0.00132 0.00131
Tl4 -0.00172 0.00486 0.00082
Rb1 0.00028 -0.00023 0.00053
Rb2 -0.00173 -0.00021 0.00020
Rb3 -0.00481 0.00122 -0.00314
Rb4 -0.00028 0.00026 -0.00037
P1 0.00025 -0.00023 0.00066
P2 -0.00171 0.00021 0.00185
P3 -0.24202 -0.28047 0.00244
P4 0.00250 0.00108 0.00198
P5 -0.00142 -0.00053 0.00057
P6 0.01408 -0.01974 0.02657
P7 0.00719 -0.00668 -0.00481
P8 0.00340 -0.00081 0.00181
P9 -0.00149 -0.00233 0.00511
P10 0.00090 0.00204 -0.00125
P11 -0.00147 0.00255 -0.00040
P12 0.00197 0.00141 0.00019
O1 -0.00148 -0.00089 -0.00022
O2 0.01105 0.00600 0.00562
O3 -0.04592 -0.02841 -0.02213
O4 0.00110 0.00099 -0.00078
O5 0.00107 0.00144 0.00052
O6 0.00447 -0.00012 -0.00001
O7 -0.00062 0.00043 0.00077
O8 -0.00307 -0.00034 -0.00083
O9 -0.00025 -0.00090 0.00063
O10 0.00079 0.00027 0.00035
O11 0.01177 -0.01434 -0.00002
O12 -0.00011 -0.00100 -0.00243
O13 -0.00187 -0.00057 0.00009
O14 -0.00642 0.00856 0.00122
O15 -0.00100 0.00100 0.00010
O16 0.00000 0.00009 -0.00061
O17 0.00122 0.00125 -0.00102
O18 -0.00897 0.00332 -0.00246
O19 0.27100 0.31955 0.00287
O20 -0.00160 0.00026 -0.00067
O21 -0.00043 0.00109 -0.00043
O22 0.00046 0.00170 -0.00675
O23 -0.00387 0.00133 0.00015
O24 -0.00086 0.00039 -0.00094
O25 -0.00200 0.00138 -0.00205
O26 -0.00123 -0.00361 -0.00074
O27 0.00081 -0.00084 -0.00047
O28 0.00116 0.00086 -0.00135
O29 0.00104 0.00187 -0.00059
O30 0.00097 -0.00147 0.00071
O31 0.00022 -0.00143 0.00114
O32 -0.00235 -0.00067 -0.00022
O33 0.00033 -0.00064 -0.00249
O34 -0.00139 0.00126 0.00237
O35 -0.00077 -0.00076 0.00006
O36 0.00031 -0.00083 -0.00085

O19 moved by 0.00078 0.01498 -0.00001
K1 0.00056 0.00027 -0.00085
K2 -0.00151 -0.00462 0.00080
K3 0.00089 0.00362 -0.00074
K4 -0.00019 -0.00046 -0.00107
Tl1 0.00252 -0.00370 0.00328
Tl2 -0.00068 0.00033 -0.00164
Tl3 -0.00026 0.00006 0.00001
Tl4 -0.00133 -0.00301 -0.00062
Rb1 0.00052 -0.00165 0.00049
Rb2 0.00043 0.00397 0.00075
Rb3 -0.00276 0.00481 -0.00015
Rb4 0.00031 -0.00190 0.00036
P1 0.00163 -0.00091 -0.00579
P2 -0.00435 -0.03295 -0.00567
P3 0.26724 0.55989 -0.01490
P4 0.00136 -0.00263 0.00116
P5 -0.00152 -0.00085 0.00267
P6 -0.00380 0.02214 -0.01114
P7 0.00339 0.00051 -0.00050
P8 0.00203 0.00183 0.00020
P9 -0.00078 0.00541 -0.00348
P10 -0.00693 -0.00571 0.00234
P11 0.00650 -0.00909 0.00522
P12 0.00137 0.00097 -0.00063
O1 -0.00121 -0.00051 0.00100
O2 0.01108 0.06129 0.03088
O3 0.02188 -0.00836 0.01252
O4 0.00069 0.00353 0.00216
O5 -0.00029 0.00231 0.00006
O6 0.00692 0.00669 0.00231
O7 -0.00121 0.00346 -0.00127
O8 -0.00193 0.00085 -0.00135
O9 -0.00240 0.00343 0.00622
O10 -0.00170 0.00666 0.00642
O11 0.02080 0.03056 -0.01518
O12 0.00008 0.00004 -0.00194
O13 -0.00197 0.00015 -0.00031
O14 -0.00702 -0.00500 -0.00236
O15 0.00253 0.00186 -0.00130
O16 0.00021 -0.00117 -0.00149
O17 -0.00062 -0.00244 0.00071
O18 0.00380 -0.00398 0.00262
O19 -0.31198 -0.64718 -0.00469
O20 -0.00072 -0.00044 -0.00034
O21 0.00207 0.00023 -0.00129
O22 -0.00005 -0.00404 0.00255
O23 -0.00264 -0.00136 -0.00088
O24 -0.00055 -0.00135 -0.00058
O25 0.00014 -0.00104 0.00070
O26 -0.00121 0.00199 0.00025
O27 -0.00559 0.00905 -0.00480
O28 0.00068 -0.00001 0.00052
O29 0.00029 0.00195 0.00134
O30 0.00506 0.00322 -0.00295
O31 -0.00268 -0.00211 -0.00084
O32 -0.00169 -0.00026 0.00006
O33 0.00171 -0.00337 0.00456
O34 0.00111 0.00198 0.00045
O35 0.00224 0.00736 -0.00288
O36 -0.00042 -0.00033 -0.00096

O19 moved by -0.00078 -0.01498 0.00001
K1 0.00031 0.00059 0.00122
K2 0.00157 0.00464 -0.00067
K3 0.00030 -0.00412 -0.00045
K4 0.00077 0.00151 0.00100
Tl1 -0.00169 0.00398 -0.00327
Tl2 0.00002 -0.00173 0.00194
Tl3 0.00012 -0.00160 0.00062
Tl4 0.00076 0.00373 0.00009
Rb1 0.00004 0.00079 0.00064
Rb2 0.00007 -0.00363 -0.00055
Rb3 0.00251 -0.00495 0.00039
Rb4 -0.00018 0.00254 -0.00139
P1 0.00012 0.00076 0.00462
P2 0.00173 0.03143 0.00605
P3 -0.30017 -0.60775 0.01321
P4 0.00304 0.00386 0.00201
P5 -0.00144 0.00114 -0.00242
P6 0.00099 -0.02312 0.00959
P7 -0.00088 0.00166 -0.00196
P8 0.00265 -0.00239 0.00203
P9 -0.00157 -0.00603 0.00599
P10 0.00283 0.00751 -0.00358
P11 -0.00633 0.01297 -0.00493
P12 0.00246 0.00043 0.00066
O1 -0.00197 -0.00087 -0.00110
O2 -0.01171 -0.06303 -0.02922
O3 -0.01620 0.00681 -0.00937
O4 0.00125 -0.00091 -0.00253
O5 0.00147 0.00030 0.00101
O6 -0.00246 -0.00634 -0.00128
O7 0.00035 -0.00410 0.00179
O8 -0.00361 -0.00099 -0.00044
O9 0.00082 -0.00374 -0.00264
O10 0.00280 -0.00607 -0.00497
O11 -0.02290 -0.02958 0.01216
O12 -0.00017 -0.00176 -0.00249
O13 -0.00122 -0.00154 0.00113
O14 0.00514 0.00674 0.00543
O15 0.00171 -0.00110 0.00192
O16 0.00000 0.00075 0.00033
O17 0.00169 0.00297 -0.00086
O18 -0.00285 0.00479 -0.00165
O19 0.34391 0.69369 0.00403
O20 -0.00134 0.00106 -0.00076
O21 -0.00077 -0.00008 0.00215
O22 0.00058 0.00399 -0.00221
O23 0.00121 0.00017 -0.00157
O24 -0.00056 0.00114 -0.00126
O25 -0.00246 0.00246 -0.00280
O26 -0.00087 -0.00828 -0.00176
O27 0.00509 -0.00853 0.00349
O28 0.00109 0.00205 -0.00128
O29 0.00100 0.00138 -0.00162
O30 -0.00076 -0.00336 0.00302
O31 0.00127 -0.00400 0.00121
O32 -0.00237 -0.00068 -0.00037
O33 -0.00048 0.00244 -0.00388
O34 -0.00175 0.00014 0.00363
O35 -0.00302 -0.00739 0.00271
O36 0.00010 -0.00074 -0.00079

O19 moved by 0.00143 0.00108 0.01489
K1 0.00064 -0.00047 -0.00033
K2 0.00090 0.00057 0.00161
K3 0.00328 -0.00090 -0.00461
K4 0.00007 0.00033 -0.00038
Tl1 -0.00086 0.00192 -0.00208
Tl2 -0.00061 -0.00129 -0.00276
Tl3 -0.00023 -0.00026 -0.00183
Tl4 -0.00035 0.00122 0.00353
Rb1 0.00041 -0.00049 -0.00037
Rb2 0.00020 0.00119 0.00355
Rb3 0.00242 -0.00105 0.00466
Rb4 -0.00017 0.00062 -0.00059
P1 0.00075 0.00064 -0.00384
P2 -0.00475 -0.01874 -0.00086
P3 0.04268 0.05609 0.09498
P4 0.00194 0.00064 -0.00113
P5 -0.00146 0.00031 -0.00308
P6 -0.00980 0.00538 -0.00507
P7 0.00026 0.00408 0.00780
P8 0.00253 -0.00072 -0.00365
P9 -0.00246 -0.00004 -0.00541
P10 -0.00145 0.00168 0.00147
P11 0.00274 0.00031 0.00540
P12 0.00148 -0.00003 -0.00444
O1 -0.00083 -0.00114 0.00180
O2 0.00696 0.05388 0.01066
O3 0.02309 0.01149 -0.00829
O4 0.00090 0.00171 0.00137
O5 0.00105 0.00110 0.00147
O6 0.00542 0.00396 0.00034
O7 -0.00101 0.00006 -0.00183
O8 -0.00270 0.00030 0.00059
O9 -0.00139 -0.00041 0.00384
O10 -0.00018 0.00389 0.00379
O11 -0.01773 -0.03755 -0.00624
O12 -0.00040 -0.00063 -0.00082
O13 -0.00100 -0.00112 0.00201
O14 0.00284 -0.00426 -0.00175
O15 0.00204 0.00005 -0.00186
O16 -0.00006 0.00084 0.00139
O17 0.00096 0.00013 0.00270
O18 0.00158 -0.00030 0.00020
O19 -0.05436 -0.08562 -0.09459
O20 -0.00089 0.00052 0.00114
O21 0.00010 -0.00082 0.00202
O22 0.00311 -0.00032 0.00312
O23 -0.00152 0.00073 -0.00440
O24 -0.00147 0.00069 0.00185
O25 0.00027 -0.00005 0.00144
O26 -0.00146 -0.00354 -0.00214
O27 -0.00291 0.00540 -0.00554
O28 0.00060 0.00241 0.00229
O29 0.00032 0.00165 0.00138
O30 0.00209 -0.00110 -0.00214
O31 -0.00197 -0.00408 -0.00189
O32 -0.00164 -0.00042 0.00118
O33 0.00185 -0.00007 0.00399
O34 -0.00015 0.00045 0.00154
O35 0.00062 0.00209 -0.00261
O36 -0.00025 -0.00091 0.00146

O19 moved by -0.00143 -0.00108 -0.01489
K1 0.00023 0.00136 0.00070
K2 -0.00087 -0.00057 -0.00148
K3 -0.00204 0.00041 0.00335
K4 0.00052 0.00070 0.00032
Tl1 0.00173 -0.00165 0.00215
Tl2 -0.00007 -0.00007 0.00305
Tl3 0.00009 -0.00130 0.00247
Tl4 -0.00025 -0.00084 -0.00424
Rb1 0.00016 -0.00038 0.00150
Rb2 0.00043 -0.00079 -0.00379
Rb3 -0.00257 0.00088 -0.00443
Rb4 0.00030 0.00000 -0.00044
P1 0.00100 -0.00084 0.00272
P2 0.00207 0.01686 0.00125
P3 -0.03959 -0.04964 -0.09599
P4 0.00246 0.00059 0.00431
P5 -0.00151 0.00002 0.00335
P6 0.00711 -0.00633 0.00345
P7 0.00227 -0.00202 -0.01025
P8 0.00215 0.00020 0.00590
P9 0.00011 -0.00056 0.00784
P10 -0.00264 0.00005 -0.00273
P11 -0.00249 0.00356 -0.00513
P12 0.00236 0.00139 0.00452
O1 -0.00237 -0.00021 -0.00193
O2 -0.00721 -0.05471 -0.00800
O3 -0.01765 -0.01344 0.01168
O4 0.00104 0.00091 -0.00175
O5 0.00011 0.00150 -0.00040
O6 -0.00089 -0.00355 0.00071
O7 0.00013 -0.00072 0.00234
O8 -0.00284 -0.00044 -0.00239
O9 -0.00017 0.00010 -0.00031
O10 0.00124 -0.00320 -0.00223
O11 0.01625 0.03892 0.00260
O12 0.00032 -0.00109 -0.00361
O13 -0.00219 -0.00028 -0.00119
O14 -0.00472 0.00605 0.00488
O15 0.00217 0.00073 0.00247
O16 0.00027 -0.00129 -0.00257
O17 0.00011 0.00038 -0.00283
O18 -0.00060 0.00110 0.00079
O19 0.04919 0.07742 0.09323
O20 -0.00117 0.00009 -0.00223
O21 0.00123 0.00094 -0.00116
O22 -0.00265 0.00025 -0.00281
O23 0.00009 -0.00187 0.00194
O24 0.00037 -0.00093 -0.00370
O25 -0.00259 0.00145 -0.00353
O26 -0.00064 -0.00272 0.00065
O27 0.00239 -0.00486 0.00423
O28 0.00116 -0.00037 -0.00304
O29 0.00097 0.00171 -0.00168
O30 0.00219 0.00096 0.00223
O31 0.00057 -0.00198 0.00227
O32 -0.00243 -0.00050 -0.00150
O33 -0.00059 -0.00083 -0.00327
O34 -0.00050 0.00170 0.00256
O35 -0.00144 -0.00214 0.00243
O36 -0.00007 -0.00013 -0.00324

O20 moved by 0.01500 0.00001 -0.00002
K1 0.00246 -0.00018 0.00097
K2 0.00030 -0.00017 -0.00048
K3 0.00314 0.00030 -0.00077
K4 0.00091 0.00081 -0.00027
Tl1 -0.00132 -0.00016 -0.00036
Tl2 -0.01106 -0.00047 -0.00067
Tl3 0.00229 -0.00751 -0.00226
Tl4 -0.00092 0.00058 -0.00107
Rb1 -0.00005 -0.00194 0.00186
Rb2 -0.00080 0.00165 0.00156
Rb3 -0.00010 -0.00016 -0.00114
Rb4 -0.00038 0.00006 -0.00097
P1 -0.00189 -0.00176 0.00101
P2 -0.00102 -0.00116 -0.00237
P3 -0.00057 0.00068 -0.00157
P4 0.00331 0.00137 0.00270
P5 0.01897 -0.01328 -0.01686
P6 0.00096 -0.00049 -0.00451
P7 0.00123 0.00047 -0.00237
P8 0.64657 0.08995 -0.02027
P9 -0.03489 0.00404 -0.00434
P10 -0.00075 0.00063 -0.00263
P11 -0.00050 0.00164 -0.00135
P12 0.00043 0.00581 0.00180
O1 -0.00039 -0.00140 -0.00003
O2 0.00008 0.00039 0.00181
O3 0.00284 -0.00125 0.00253
O4 0.00148 0.00214 -0.00115
O5 -0.00100 0.00635 0.00365
O6 0.00224 0.00009 0.00114
O7 -0.00014 0.00006 0.00066
O8 -0.00339 -0.00086 -0.00193
O9 -0.00025 0.00097 0.00085
O10 0.00225 -0.00073 0.00354
O11 -0.00044 0.00033 -0.00162
O12 -0.00120 -0.00133 -0.00250
O13 -0.00894 -0.00288 -0.00256
O14 -0.00127 0.00149 0.00268
O15 0.00204 0.00033 0.00105
O16 0.01541 0.02805 0.01432
O17 0.01105 0.00372 -0.00075
O18 -0.00098 -0.00011 0.00098
O19 -0.00065 -0.00203 -0.00029
O20 -0.75153 -0.09536 0.01299
O21 -0.00285 0.00042 0.00463
O22 -0.00009 0.00053 0.00277
O23 -0.00135 -0.00041 -0.00095
O24 0.04186 0.00500 -0.01726
O25 0.05858 -0.01418 0.02566
O26 -0.00120 -0.00231 0.00033
O27 0.00010 0.00001 0.00047
O28 0.00642 -0.00381 -0.00341
O29 0.00167 0.00368 -0.00127
O30 0.00136 -0.00038 0.00064
O31 -0.00036 -0.00278 0.00061
O32 -0.00283 -0.00188 -0.00136
O33 0.00602 -0.00356 0.00501
O34 -0.00202 0.00247 0.00449
O35 -0.00028 -0.00006 0.00066
O36 0.00147 -0.00143 -0.00202

O20 moved by -0.01500 -0.00001 0.00002
K1 -0.00160 0.00105 -0.00054
K2 -0.00026 0.00020 0.00059
K3 -0.00188 -0.00078 -0.00058
K4 -0.00032 0.00023 0.00020
Tl1 0.00217 0.00047 0.00041
Tl2 0.01054 -0.00088 0.00098
Tl3 -0.00232 0.00596 0.00292
Tl4 0.00033 -0.00019 0.00041
Rb1 0.00060 0.00110 -0.00074
Rb2 0.00127 -0.00136 -0.00133
Rb3 -0.00017 0.00001 0.00136
Rb4 0.00051 0.00058 -0.00005
P1 0.00368 0.00158 -0.00215
P2 -0.00164 -0.00054 0.00271
P3 0.00122 0.00126 -0.00043
P4 0.00120 -0.00014 0.00050
P5 -0.02212 0.01353 0.01715
P6 -0.00361 -0.00068 0.00315
P7 0.00132 0.00157 -0.00010
P8 -0.71317 -0.10351 0.02472
P9 0.03269 -0.00472 0.00683
P10 -0.00332 0.00115 0.00140
P11 0.00073 0.00229 0.00161
P12 0.00340 -0.00455 -0.00179
O1 -0.00283 0.00004 -0.00010
O2 -0.00044 -0.00057 0.00091
O3 0.00260 -0.00067 0.00048
O4 0.00043 0.00046 0.00078
O5 0.00218 -0.00378 -0.00261
O6 0.00229 0.00030 -0.00008
O7 -0.00074 -0.00074 -0.00014
O8 -0.00221 0.00069 0.00013
O9 -0.00132 -0.00130 0.00270
O10 -0.00118 0.00136 -0.00193
O11 -0.00101 0.00130 -0.00199
O12 0.00109 -0.00037 -0.00194
O13 0.00574 0.00153 0.00338
O14 -0.00058 0.00034 0.00045
O15 0.00215 0.00046 -0.00044
O16 -0.01535 -0.02899 -0.01566
O17 -0.01000 -0.00321 0.00058
O18 0.00191 0.00095 -0.00004
O19 -0.00179 -0.00259 -0.00043
O20 0.82276 0.10917 -0.01591
O21 0.00421 -0.00027 -0.00374
O22 0.00059 -0.00053 -0.00248
O23 -0.00008 -0.00073 -0.00150
O24 -0.04379 -0.00535 0.01599
O25 -0.06213 0.01600 -0.02854
O26 -0.00089 -0.00399 -0.00184
O27 -0.00061 0.00054 -0.00177
O28 -0.00467 0.00594 0.00269
O29 -0.00039 -0.00033 0.00098
O30 0.00292 0.00022 -0.00055
O31 -0.00103 -0.00329 -0.00023
O32 -0.00123 0.00097 0.00106
O33 -0.00485 0.00273 -0.00443
O34 0.00139 -0.00034 -0.00043
O35 -0.00054 -0.00001 -0.00084
O36 -0.00185 0.00039 0.00028

O20 moved by 0.00078 0.01498 -0.00001
K1 0.00032 0.00072 0.00277
K2 0.00027 -0.00066 -0.00087
K3 0.00134 0.00324 -0.00184
K4 0.00051 -0.00114 0.00048
Tl1 -0.00059 -0.00037 -0.00166
Tl2 -0.00187 0.00224 0.00025
Tl3 -0.00055 0.00294 0.00096
Tl4 -0.00036 -0.00020 -0.00032
Rb1 0.00001 -0.00375 0.00215
Rb2 0.00048 0.00123 -0.00010
Rb3 -0.00036 0.00095 -0.00041
Rb4 -0.00045 -0.00152 -0.00094
P1 0.00035 -0.00713 0.00037
P2 -0.00158 -0.00046 0.00141
P3 -0.00047 0.00280 -0.00195
P4 0.00825 -0.01311 0.00461
P5 0.00652 -0.01669 -0.02363
P6 -0.00085 0.00106 -0.00421
P7 0.00089 0.00021 -0.00217
P8 0.12292 0.10658 -0.00225
P9 0.00324 0.00060 0.00188
P10 -0.00061 -0.00116 -0.00406
P11 0.00045 0.00034 -0.00139
P12 0.00251 0.00073 0.00329
O1 -0.00247 0.00091 -0.00140
O2 0.00002 -0.00087 0.00114
O3 0.00347 -0.00193 0.00301
O4 0.00125 0.00906 0.00033
O5 0.00108 0.00785 0.00390
O6 0.00223 0.00028 0.00021
O7 -0.00014 0.00032 0.00064
O8 -0.00448 0.00129 -0.00145
O9 -0.00073 0.00300 0.00091
O10 0.00079 0.00054 -0.00012
O11 -0.00066 -0.00038 -0.00094
O12 -0.00182 0.00428 -0.00382
O13 -0.00578 0.01027 0.00139
O14 -0.00096 0.00085 0.00227
O15 0.00215 0.00049 0.00129
O16 0.04055 0.02696 0.01764
O17 -0.00160 -0.00346 0.00008
O18 0.00014 -0.00056 0.00137
O19 -0.00114 -0.00305 -0.00009
O20 -0.14450 -0.11239 0.00302
O21 -0.00013 -0.00048 0.00693
O22 0.00108 -0.00216 0.00204
O23 -0.00078 -0.00058 -0.00121
O24 0.00023 -0.01980 0.00055
O25 -0.02568 -0.00573 -0.01152
O26 -0.00137 -0.00076 0.00106
O27 -0.00048 0.00064 -0.00083
O28 0.00076 -0.00033 -0.00079
O29 0.00214 0.00524 -0.00198
O30 0.00126 0.00028 0.00086
O31 -0.00054 -0.00241 0.00046
O32 -0.00336 0.00032 -0.00153
O33 -0.00026 -0.00030 -0.00062
O34 -0.00292 0.00412 0.00615
O35 -0.00043 0.00082 0.00072
O36 0.00275 0.00023 -0.00201

O20 moved by -0.00078 -0.01498 0.00001
K1 0.00058 0.00014 -0.00237
K2 -0.00023 0.00069 0.00099
K3 -0.00011 -0.00375 0.00056
K4 0.00009 0.00219 -0.00053
Tl1 0.00144 0.00065 0.00170
Tl2 0.00111 -0.00359 0.00003
Tl3 0.00043 -0.00407 -0.00013
Tl4 -0.00025 0.00061 -0.00036
Rb1 0.00056 0.00286 -0.00103
Rb2 -0.00001 -0.00088 0.00036
Rb3 0.00010 -0.00112 0.00062
Rb4 0.00056 0.00213 -0.00012
P1 0.00135 0.00695 -0.00145
P2 -0.00112 -0.00125 -0.00098
P3 0.00109 -0.00085 -0.00003
P4 -0.00391 0.01431 -0.00145
P5 -0.00948 0.01696 0.02392
P6 -0.00181 -0.00218 0.00281
P7 0.00165 0.00183 -0.00033
P8 -0.11613 -0.10447 0.00440
P9 -0.00592 -0.00118 0.00052
P10 -0.00341 0.00291 0.00274
P11 -0.00020 0.00356 0.00164
P12 0.00132 0.00077 -0.00315
O1 -0.00070 -0.00229 0.00127
O2 -0.00036 0.00068 0.00156
O3 0.00198 0.00001 0.00002
O4 0.00072 -0.00642 -0.00075
O5 0.00008 -0.00526 -0.00283
O6 0.00232 0.00012 0.00082
O7 -0.00074 -0.00099 -0.00012
O8 -0.00105 -0.00140 -0.00034
O9 -0.00082 -0.00331 0.00260
O10 0.00029 0.00015 0.00165
O11 -0.00078 0.00201 -0.00268
O12 0.00175 -0.00602 -0.00060
O13 0.00258 -0.01187 -0.00068
O14 -0.00088 0.00097 0.00087
O15 0.00205 0.00029 -0.00064
O16 -0.04146 -0.02801 -0.01919
O17 0.00272 0.00402 -0.00021
O18 0.00078 0.00139 -0.00042
O19 -0.00129 -0.00157 -0.00063
O20 0.14085 0.11085 -0.00376
O21 0.00145 0.00064 -0.00606
O22 -0.00056 0.00209 -0.00174
O23 -0.00064 -0.00056 -0.00122
O24 -0.00097 0.01968 -0.00242
O25 0.02378 0.00690 0.00949
O26 -0.00073 -0.00549 -0.00254
O27 -0.00005 -0.00008 -0.00050
O28 0.00106 0.00227 -0.00001
O29 -0.00083 -0.00187 0.00165
O30 0.00299 -0.00044 -0.00074
O31 -0.00085 -0.00366 -0.00007
O32 -0.00072 -0.00128 0.00119
O33 0.00153 -0.00065 0.00134
O34 0.00222 -0.00195 -0.00198
O35 -0.00040 -0.00089 -0.00089
O36 -0.00301 -0.00130 0.00021

O20 moved by 0.00143 0.00108 0.01489
K1 0.00077 0.00287 -0.00339
K2 0.00016 -0.00039 -0.00115
K3 0.00088 -0.00037 0.00400
K4 0.00026 0.00122 -0.00015
Tl1 0.00006 -0.00102 -0.00035
Tl2 0.00265 -0.00011 0.00506
Tl3 -0.00031 0.00006 0.00543
Tl4 -0.00042 0.00081 -0.00177
Rb1 0.00031 -0.00076 0.00191
Rb2 0.00083 -0.00128 -0.00133
Rb3 -0.00053 -0.00017 -0.00202
Rb4 -0.00024 0.00013 -0.00105
P1 0.00092 0.00045 0.00199
P2 -0.00117 -0.00113 -0.00368
P3 -0.00025 0.00087 -0.00621
P4 0.00466 -0.00263 0.01030
P5 -0.00024 -0.01215 -0.00363
P6 -0.00196 -0.00187 -0.00694
P7 0.00111 0.00119 -0.00566
P8 0.04467 0.01670 0.09641
P9 -0.01776 0.00407 0.00025
P10 -0.00154 0.00079 -0.00328
P11 -0.00035 0.00224 -0.00265
P12 0.00236 0.00413 0.00494
O1 -0.00217 -0.00094 -0.00139
O2 -0.00045 0.00084 0.00356
O3 0.00395 -0.00164 0.00412
O4 0.00117 0.00233 -0.00288
O5 0.00110 0.00435 0.00059
O6 0.00246 0.00002 0.00177
O7 -0.00030 -0.00023 0.00163
O8 -0.00380 -0.00104 -0.00322
O9 -0.00087 0.00046 0.00122
O10 0.00002 -0.00060 0.00303
O11 -0.00111 0.00079 0.00096
O12 0.00032 -0.00232 -0.00531
O13 -0.00480 0.00582 -0.00296
O14 -0.00103 0.00260 0.00412
O15 0.00278 -0.00005 0.00209
O16 0.01904 0.01442 -0.01054
O17 0.00417 0.00242 -0.00180
O18 0.00093 0.00103 0.00269
O19 -0.00103 -0.00213 0.00132
O20 -0.07170 -0.01522 -0.09501
O21 0.00184 0.00395 0.00255
O22 0.00029 0.00084 0.00289
O23 -0.00048 -0.00186 0.00143
O24 -0.04186 -0.00252 -0.00450
O25 0.05105 -0.01256 0.00680
O26 -0.00118 -0.00260 0.00068
O27 0.00045 -0.00021 0.00111
O28 0.00425 -0.00378 -0.00529
O29 0.00071 0.00033 -0.00250
O30 0.00170 0.00003 0.00126
O31 -0.00045 -0.00312 0.00133
O32 -0.00296 -0.00118 -0.00219
O33 0.00336 -0.00277 0.00305
O34 -0.00148 0.00207 0.00414
O35 -0.00046 -0.00041 0.00137
O36 0.00173 -0.00083 -0.00313

O20 moved by -0.00143 -0.00108 -0.01489
K1 0.00013 -0.00198 0.00377
K2 -0.00012 0.00043 0.00126
K3 0.00053 -0.00001 -0.00584
K4 0.00033 -0.00018 0.00008
Tl1 0.00077 0.00132 0.00037
Tl2 -0.00336 -0.00128 -0.00481
Tl3 0.00019 -0.00158 -0.00478
Tl4 -0.00018 -0.00042 0.00111
Rb1 0.00026 -0.00012 -0.00078
Rb2 -0.00036 0.00161 0.00159
Rb3 0.00027 0.00001 0.00224
Rb4 0.00036 0.00050 0.00002
P1 0.00081 -0.00065 -0.00311
P2 -0.00153 -0.00056 0.00410
P3 0.00087 0.00108 0.00425
P4 -0.00024 0.00383 -0.00712
P5 -0.00254 0.01241 0.00361
P6 -0.00070 0.00070 0.00555
P7 0.00144 0.00083 0.00319
P8 -0.03472 -0.01643 -0.09369
P9 0.01520 -0.00465 0.00221
P10 -0.00251 0.00097 0.00203
P11 0.00060 0.00168 0.00291
P12 0.00146 -0.00275 -0.00487
O1 -0.00101 -0.00043 0.00127
O2 0.00011 -0.00104 -0.00087
O3 0.00150 -0.00028 -0.00110
O4 0.00078 0.00030 0.00249
O5 0.00005 -0.00170 0.00053
O6 0.00209 0.00037 -0.00073
O7 -0.00058 -0.00046 -0.00111
O8 -0.00175 0.00090 0.00142
O9 -0.00069 -0.00078 0.00231
O10 0.00106 0.00127 -0.00149
O11 -0.00032 0.00083 -0.00459
O12 -0.00042 0.00060 0.00087
O13 0.00157 -0.00726 0.00379
O14 -0.00081 -0.00076 -0.00099
O15 0.00140 0.00084 -0.00148
O16 -0.01883 -0.01484 0.00973
O17 -0.00305 -0.00189 0.00166
O18 0.00000 -0.00019 -0.00174
O19 -0.00140 -0.00249 -0.00205
O20 0.06501 0.01458 0.09386
O21 -0.00058 -0.00388 -0.00164
O22 0.00024 -0.00087 -0.00259
O23 -0.00096 0.00074 -0.00389
O24 0.04043 0.00232 0.00264
O25 -0.05383 0.01425 -0.00888
O26 -0.00092 -0.00369 -0.00218
O27 -0.00097 0.00076 -0.00243
O28 -0.00249 0.00583 0.00456
O29 0.00060 0.00304 0.00219
O30 0.00257 -0.00019 -0.00117
O31 -0.00093 -0.00294 -0.00095
O32 -0.00111 0.00025 0.00187
O33 -0.00211 0.00185 -0.00238
O34 0.00083 0.00007 -0.00005
O35 -0.00037 0.00034 -0.00154
O36 -0.00204 -0.00022 0.00137

O21 moved by 0.01500 0.00001 -0.00002
K1 0.00085 0.00015 0.00018
K2 0.00218 0.00062 0.00045
K3 0.00321 -0.00021 -0.00057
K4 0.00050 -0.00062 -0.00060
Tl1 -0.00775 0.00002 0.00003
Tl2 -0.00152 -0.00144 0.00012
Tl3 0.00025 -0.00064 0.00022
Tl4 -0.00083 0.00016 -0.00043
Rb1 0.00002 -0.00072 0.00176
Rb2 0.00004 0.00023 0.00030
Rb3 0.00393 -0.00328 0.00414
Rb4 -0.00007 0.00058 -0.00068
P1 -0.00036 0.00150 0.00151
P2 -0.00241 0.00018 0.00058
P3 -0.00019 -0.00224 0.00396
P4 -0.00396 0.01273 -0.01152
P5 0.08700 0.03684 -0.04404
P6 0.00007 -0.00104 0.00025
P7 0.00193 0.00107 -0.00116
P8 0.01031 0.01071 0.00405
P9 -0.00433 0.00279 0.00195
P10 -0.00213 0.00061 -0.00079
P11 -0.00145 0.00087 -0.00129
P12 0.00056 0.00170 0.00020
O1 -0.00035 -0.00124 0.00015
O2 0.00029 -0.00055 -0.00033
O3 0.00188 -0.00017 0.00038
O4 0.00098 -0.00417 -0.00065
O5 -0.01035 0.02255 -0.01554
O6 0.00268 0.00016 0.00016
O7 0.00001 0.00074 0.00166
O8 0.00257 -0.00121 0.00069
O9 0.00035 -0.00022 0.00126
O10 0.00102 0.00012 0.00047
O11 0.00394 0.00219 -0.00618
O12 -0.00124 -0.00200 0.00336
O13 0.01742 -0.03296 0.04932
O14 -0.00114 0.00096 0.00143
O15 0.00180 0.00043 0.00022
O16 -0.00932 -0.00459 -0.02505
O17 0.00324 -0.00075 -0.00066
O18 -0.00038 0.00035 0.00081
O19 -0.00012 -0.00093 -0.00115
O20 -0.00458 -0.00033 0.00105
O21 -0.09460 -0.02917 0.03678
O22 0.00003 0.00010 -0.00012
O23 -0.00152 -0.00039 -0.00154
O24 -0.00047 -0.00235 -0.00266
O25 -0.00078 -0.00193 -0.00245
O26 -0.00100 -0.00261 -0.00022
O27 0.00083 -0.00009 -0.00030
O28 0.00146 0.00015 -0.00101
O29 0.00050 0.00183 -0.00029
O30 0.00228 -0.00004 0.00003
O31 -0.00084 -0.00338 0.00021
O32 -0.00152 -0.00035 -0.00049
O33 0.00134 -0.00118 0.00052
O34 -0.00051 0.00110 0.00209
O35 -0.00002 0.00029 0.00059
O36 0.00031 -0.00092 -0.00112

O21 moved by -0.01500 -0.00001 0.00002
K1 0.00004 0.00074 0.00021
K2 -0.00213 -0.00061 -0.00038
K3 -0.00185 -0.00009 -0.00068
K4 0.00009 0.00164 0.00052
Tl1 0.00859 0.00035 -0.00003
Tl2 0.00084 0.00007 0.00017
Tl3 -0.00038 -0.00092 0.00044
Tl4 0.00024 0.00024 -0.00024
Rb1 0.00054 -0.00015 -0.00061
Rb2 0.00044 0.00009 -0.00005
Rb3 -0.00426 0.00325 -0.00411
Rb4 0.00020 0.00005 -0.00034
P1 0.00211 -0.00169 -0.00267
P2 -0.00029 -0.00186 -0.00014
P3 0.00085 0.00418 -0.00590
P4 0.00841 -0.01158 0.01483
P5 -0.08880 -0.03308 0.03947
P6 -0.00275 -0.00013 -0.00159
P7 0.00061 0.00095 -0.00130
P8 -0.00558 -0.01102 -0.00176
P9 0.00193 -0.00348 0.00048
P10 -0.00192 0.00115 -0.00044
P11 0.00170 0.00308 0.00157
P12 0.00326 -0.00034 -0.00014
O1 -0.00283 -0.00012 -0.00026
O2 -0.00064 0.00034 0.00299
O3 0.00356 -0.00174 0.00262
O4 0.00095 0.00678 0.00027
O5 0.01174 -0.02020 0.01657
O6 0.00186 0.00023 0.00087
O7 -0.00090 -0.00145 -0.00116
O8 -0.00811 0.00107 -0.00247
O9 -0.00192 -0.00012 0.00228
O10 0.00006 0.00055 0.00106
O11 -0.00532 -0.00055 0.00249
O12 0.00113 0.00028 -0.00777
O13 -0.02040 0.03127 -0.04792
O14 -0.00070 0.00087 0.00168
O15 0.00239 0.00036 0.00038
O16 0.00971 0.00416 0.02394
O17 -0.00217 0.00131 0.00055
O18 0.00132 0.00050 0.00012
O19 -0.00232 -0.00367 0.00041
O20 0.00249 0.00091 -0.00215
O21 0.09399 0.02598 -0.03158
O22 0.00049 -0.00014 0.00038
O23 0.00009 -0.00073 -0.00091
O24 -0.00064 0.00207 0.00079
O25 -0.00150 0.00332 0.00041
O26 -0.00110 -0.00368 -0.00130
O27 -0.00136 0.00064 -0.00103
O28 0.00031 0.00191 0.00027
O29 0.00079 0.00153 0.00000
O30 0.00199 -0.00012 0.00006
O31 -0.00055 -0.00268 0.00017
O32 -0.00254 -0.00057 0.00017
O33 -0.00011 0.00028 0.00016
O34 -0.00015 0.00104 0.00199
O35 -0.00080 -0.00036 -0.00076
O36 -0.00062 -0.00013 -0.00065

O21 moved by 0.00078 0.01498 -0.00001
K1 0.00034 0.00147 0.00056
K2 0.00007 0.00373 -0.00094
K3 0.00095 0.00158 -0.00078
K4 -0.00016 -0.00438 -0.00163
Tl1 -0.00314 0.00472 -0.00275
Tl2 -0.00017 0.00131 -0.00018
Tl3 -0.00008 -0.00268 0.00048
Tl4 -0.00020 -0.00197 -0.00046
Rb1 -0.00043 -0.00047 0.00366
Rb2 0.00037 -0.00030 0.00063
Rb3 -0.00243 0.00381 -0.00274
Rb4 0.00012 -0.00020 0.00019
P1 0.00276 -0.00719 -0.00138
P2 -0.00104 0.00205 0.00086
P3 -0.00040 0.00268 0.00232
P4 0.00769 -0.00765 0.01175
P5 0.03498 0.31949 -0.29869
P6 -0.00202 -0.00184 0.00166
P7 0.00124 -0.00307 0.00136
P8 0.00373 0.00617 -0.01041
P9 0.00656 -0.00587 -0.00135
P10 -0.00200 -0.00088 0.00106
P11 -0.00016 0.00318 -0.00243
P12 0.00065 -0.00486 0.00037
O1 -0.00248 0.00159 -0.00097
O2 0.00006 -0.00224 -0.00046
O3 0.00305 -0.00089 0.00019
O4 -0.00084 0.00461 0.00013
O5 0.01597 0.02990 -0.04036
O6 0.00189 -0.00069 0.00064
O7 -0.00013 -0.00194 0.00116
O8 -0.00562 0.00013 -0.00265
O9 -0.00229 0.00263 0.00206
O10 0.00078 -0.00071 0.00024
O11 0.00176 -0.00156 -0.00305
O12 0.00011 -0.00068 -0.00627
O13 -0.01476 0.00224 -0.02292
O14 -0.00082 0.00192 0.00100
O15 0.00119 0.00179 -0.00110
O16 -0.00523 -0.01907 0.01045
O17 -0.00080 -0.00057 0.00134
O18 0.00098 0.00072 -0.00088
O19 -0.00220 -0.00203 -0.00121
O20 -0.00089 -0.00033 0.00350
O21 -0.03034 -0.34225 0.35229
O22 0.00076 0.00013 -0.00105
O23 -0.00056 0.00265 -0.00311
O24 -0.00144 -0.00155 0.00060
O25 -0.00537 0.00378 0.00639
O26 -0.00113 -0.00269 -0.00039
O27 0.00015 -0.00053 0.00001
O28 -0.00019 0.00492 0.00197
O29 0.00107 0.00559 0.00011
O30 0.00213 0.00042 -0.00048
O31 -0.00032 -0.00085 -0.00017
O32 -0.00121 0.00206 -0.00070
O33 -0.00055 0.00185 0.00077
O34 -0.00035 0.00186 0.00113
O35 0.00034 0.00019 0.00184
O36 0.00011 0.00077 -0.00115

O21 moved by -0.00078 -0.01498 0.00001
K1 0.00055 -0.00059 -0.00017
K2 0.00005 -0.00381 0.00090
K3 0.00057 -0.00175 -0.00044
K4 0.00076 0.00543 0.00158
Tl1 0.00401 -0.00446 0.00279
Tl2 -0.00051 -0.00267 0.00048
Tl3 -0.00006 0.00113 0.00017
Tl4 -0.00040 0.00236 -0.00020
Rb1 0.00099 -0.00041 -0.00254
Rb2 0.00011 0.00062 -0.00038
Rb3 0.00203 -0.00389 0.00277
Rb4 0.00001 0.00083 -0.00122
P1 -0.00102 0.00697 0.00024
P2 -0.00166 -0.00373 -0.00044
P3 0.00102 -0.00070 -0.00428
P4 -0.00324 0.00880 -0.00846
P5 -0.03915 -0.32696 0.31979
P6 -0.00065 0.00067 -0.00299
P7 0.00131 0.00509 -0.00381
P8 0.00104 -0.00623 0.01263
P9 -0.00887 0.00526 0.00380
P10 -0.00205 0.00263 -0.00230
P11 0.00040 0.00073 0.00269
P12 0.00320 0.00623 -0.00031
O1 -0.00072 -0.00295 0.00085
O2 -0.00041 0.00203 0.00315
O3 0.00241 -0.00103 0.00282
O4 0.00278 -0.00193 -0.00050
O5 -0.01555 -0.02847 0.04271
O6 0.00265 0.00108 0.00040
O7 -0.00074 0.00126 -0.00064
O8 0.00006 -0.00026 0.00084
O9 0.00075 -0.00293 0.00148
O10 0.00030 0.00138 0.00129
O11 -0.00319 0.00317 -0.00058
O12 -0.00020 -0.00102 0.00181
O13 0.01161 -0.00331 0.02374
O14 -0.00102 -0.00010 0.00211
O15 0.00300 -0.00099 0.00170
O16 0.00551 0.01857 -0.01227
O17 0.00188 0.00108 -0.00146
O18 -0.00005 0.00012 0.00181
O19 -0.00023 -0.00259 0.00047
O20 -0.00121 0.00089 -0.00456
O21 0.03318 0.35039 -0.37283
O22 -0.00024 -0.00017 0.00131
O23 -0.00087 -0.00377 0.00064
O24 0.00034 0.00123 -0.00247
O25 0.00298 -0.00232 -0.00832
O26 -0.00097 -0.00359 -0.00112
O27 -0.00067 0.00109 -0.00134
O28 0.00194 -0.00287 -0.00271
O29 0.00023 -0.00221 -0.00040
O30 0.00214 -0.00058 0.00058
O31 -0.00107 -0.00520 0.00055
O32 -0.00286 -0.00300 0.00039
O33 0.00177 -0.00276 -0.00009
O34 -0.00031 0.00028 0.00296
O35 -0.00117 -0.00025 -0.00201
O36 -0.00043 -0.00182 -0.00061

O21 moved by 0.00143 0.00108 0.01489
K1 0.00022 0.00021 -0.00345
K2 0.00133 -0.00217 0.00117
K3 0.00188 0.00139 0.00407
K4 0.00037 0.00102 0.00201
Tl1 -0.00079 -0.00139 0.00632
Tl2 -0.00010 -0.00181 -0.00187
Tl3 -0.00051 -0.00165 -0.00111
Tl4 -0.00017 0.00061 0.00051
Rb1 0.00110 0.00153 -0.00166
Rb2 0.00034 -0.00004 -0.00192
Rb3 0.00289 -0.00206 0.00562
Rb4 -0.00005 0.00045 -0.00244
P1 -0.00098 0.00245 0.00719
P2 -0.00031 -0.00243 -0.00616
P3 0.00123 0.00252 -0.00703
P4 -0.00571 0.01398 -0.01440
P5 -0.03258 -0.29459 0.51322
P6 -0.00082 0.00149 -0.00738
P7 0.00081 0.00175 -0.00322
P8 -0.00128 -0.03450 -0.00624
P9 0.00390 -0.00228 0.00870
P10 -0.00246 -0.00031 -0.00488
P11 -0.00398 -0.00591 -0.00124
P12 0.00279 0.00065 0.00044
O1 -0.00166 -0.00079 -0.00138
O2 -0.00051 0.00163 0.00450
O3 0.00306 -0.00252 0.00496
O4 0.00228 -0.00586 -0.00232
O5 -0.00106 -0.00486 -0.00978
O6 0.00180 0.00052 0.00338
O7 0.00338 0.00401 0.00404
O8 0.00286 -0.00118 0.00043
O9 -0.00019 0.00071 -0.00236
O10 -0.00061 0.00067 0.00453
O11 -0.00529 -0.00040 0.00063
O12 0.00092 -0.00291 0.00282
O13 0.02234 -0.03291 0.03481
O14 -0.00098 0.00090 0.00303
O15 0.00290 -0.00011 0.00189
O16 -0.01304 0.00181 0.04938
O17 -0.00065 0.00049 -0.00279
O18 0.00022 -0.00001 0.00340
O19 -0.00031 -0.00392 0.00114
O20 0.00284 0.00648 0.00112
O21 0.02471 0.34574 -0.58918
O22 -0.00077 0.00007 0.00380
O23 -0.00113 -0.00227 -0.00107
O24 -0.00226 0.00638 0.00399
O25 -0.00625 0.00724 -0.00571
O26 -0.00090 -0.00012 0.00158
O27 0.00110 0.00088 0.00131
O28 0.00018 0.00135 -0.00156
O29 0.00061 0.00077 -0.00196
O30 0.00252 0.00025 0.00120
O31 -0.00080 -0.00236 0.00101
O32 -0.00247 -0.00068 -0.00034
O33 0.00036 0.00006 -0.00365
O34 -0.00089 0.00129 0.00469
O35 0.00067 0.00157 -0.00136
O36 -0.00006 -0.00082 -0.00042

O21 moved by -0.00143 -0.00108 -0.01489
K1 0.00066 0.00067 0.00383
K2 -0.00119 0.00199 -0.00127
K3 -0.00066 -0.00186 -0.00535
K4 0.00022 -0.00001 -0.00209
Tl1 0.00159 0.00170 -0.00630
Tl2 -0.00056 0.00043 0.00217
Tl3 0.00037 0.00008 0.00177
Tl4 -0.00043 -0.00021 -0.00118
Rb1 -0.00054 -0.00237 0.00280
Rb2 0.00014 0.00035 0.00216
Rb3 -0.00341 0.00220 -0.00570
Rb4 0.00017 0.00019 0.00141
P1 0.00273 -0.00263 -0.00827
P2 -0.00238 0.00073 0.00657
P3 -0.00060 -0.00056 0.00502
P4 0.01015 -0.01270 0.01752
P5 0.02560 0.26596 -0.48161
P6 -0.00186 -0.00266 0.00602
P7 0.00173 0.00028 0.00073
P8 0.00587 0.03355 0.00855
P9 -0.00626 0.00167 -0.00621
P10 -0.00159 0.00208 0.00363
P11 0.00425 0.00989 0.00148
P12 0.00103 0.00072 -0.00035
O1 -0.00153 -0.00057 0.00124
O2 0.00015 -0.00182 -0.00180
O3 0.00240 0.00059 -0.00194
O4 -0.00036 0.00841 0.00192
O5 0.00236 0.00778 0.01028
O6 0.00275 -0.00012 -0.00234
O7 -0.00430 -0.00472 -0.00357
O8 -0.00835 0.00102 -0.00221
O9 -0.00136 -0.00102 0.00589
O10 0.00168 0.00000 -0.00298
O11 0.00388 0.00202 -0.00422
O12 -0.00100 0.00117 -0.00725
O13 -0.02491 0.03076 -0.03344
O14 -0.00087 0.00093 0.00010
O15 0.00129 0.00089 -0.00127
O16 0.01251 -0.00235 -0.04879
O17 0.00173 0.00004 0.00263
O18 0.00072 0.00086 -0.00246
O19 -0.00213 -0.00070 -0.00186
O20 -0.00485 -0.00581 -0.00224
O21 -0.01921 -0.31597 0.55757
O22 0.00129 -0.00011 -0.00353
O23 -0.00029 0.00114 -0.00137
O24 0.00114 -0.00652 -0.00580
O25 0.00391 -0.00579 0.00353
O26 -0.00120 -0.00619 -0.00309
O27 -0.00162 -0.00034 -0.00263
O28 0.00159 0.00069 0.00080
O29 0.00069 0.00258 0.00165
O30 0.00175 -0.00041 -0.00110
O31 -0.00059 -0.00371 -0.00063
O32 -0.00159 -0.00024 0.00001
O33 0.00086 -0.00097 0.00432
O34 0.00023 0.00085 -0.00060
O35 -0.00151 -0.00165 0.00121
O36 -0.00025 -0.00024 -0.00135

O22 moved by 0.01500 0.00001 -0.00002
K1 -0.00041 -0.00357 -0.00132
K2 0.00037 0.00004 0.00025
K3 0.00109 -0.00063 0.00002
K4 0.00001 0.00076 0.00047
Tl1 0.00027 0.00041 0.00102
Tl2 -0.00039 0.00156 0.00304
Tl3 0.00468 -0.00283 0.00153
Tl4 -0.00003 0.00009 -0.00024
Rb1 -0.00038 -0.00007 0.00040
Rb2 0.00520 0.00401 -0.00164
Rb3 -0.00126 -0.00065 0.00310
Rb4 0.00093 -0.00015 -0.00135
P1 0.00286 0.00156 0.00083
P2 -0.00104 0.00488 -0.00137
P3 0.00852 0.00021 -0.00903
P4 0.00579 0.00210 0.00227
P5 -0.00118 0.00009 0.00181
P6 0.30502 -0.04615 -0.28573
P7 -0.00236 0.00758 0.00449
P8 0.00118 -0.00061 0.00129
P9 -0.00299 -0.00168 0.00351
P10 -0.00588 0.00331 -0.00283
P11 -0.00249 0.00152 -0.00009
P12 0.00014 -0.00006 0.00382
O1 -0.00239 -0.00040 -0.00160
O2 0.00091 -0.00362 0.00736
O3 -0.01605 -0.00185 0.00324
O4 -0.00007 -0.00024 -0.00075
O5 0.00052 0.00118 0.00011
O6 0.00102 -0.00071 0.00125
O7 0.00053 0.00080 -0.00007
O8 -0.00464 -0.00298 -0.00210
O9 -0.00116 -0.00062 0.00135
O10 0.00120 -0.00055 0.00173
O11 -0.00254 0.00140 -0.00173
O12 -0.00092 -0.00113 -0.00185
O13 -0.00242 -0.00066 -0.00030
O14 -0.00849 -0.00626 -0.00784
O15 0.00305 -0.00190 0.00098
O16 0.00049 -0.00040 -0.00124
O17 0.00153 0.00141 -0.00238
O18 0.04015 -0.00348 -0.04223
O19 -0.00143 -0.00263 0.00259
O20 -0.00137 0.00115 -0.00056
O21 0.00043 0.00057 -0.00062
O22 -0.33230 0.05641 0.32913
O23 -0.00061 -0.00126 -0.00321
O24 0.00123 -0.00017 -0.00052
O25 -0.00077 0.00088 -0.00142
O26 -0.00021 -0.00352 -0.00065
O27 0.00106 -0.00109 0.00062
O28 0.00142 0.00112 -0.00167
O29 -0.00061 0.00055 0.00097
O30 0.00380 0.00054 0.00094
O31 -0.00105 -0.00544 -0.00053
O32 -0.00042 -0.00037 -0.00080
O33 0.00123 0.00021 -0.00120
O34 0.00062 0.00023 0.00294
O35 0.00021 -0.00012 -0.00038
O36 0.00049 0.00123 -0.00378

O22 moved by -0.01500 -0.00001 0.00002
K1 0.00126 0.00447 0.00170
K2 -0.00033 -0.00002 -0.00012
K3 0.00013 0.00012 -0.00125
K4 0.00057 0.00028 -0.00053
Tl1 0.00058 -0.00011 -0.00097
Tl2 -0.00028 -0.00286 -0.00269
Tl3 -0.00486 0.00135 -0.00100
Tl4 -0.00056 0.00031 -0.00042
Rb1 0.00094 -0.00079 0.00072
Rb2 -0.00386 -0.00345 0.00191
Rb3 0.00098 0.00049 -0.00290
Rb4 -0.00079 0.00079 0.00030
P1 -0.00110 -0.00173 -0.00192
P2 -0.00159 -0.00654 0.00175
P3 -0.00744 0.00169 0.00706
P4 -0.00136 -0.00084 0.00092
P5 -0.00179 0.00024 -0.00155
P6 -0.31509 0.04843 0.30409
P7 0.00476 -0.00542 -0.00679
P8 0.00347 0.00007 0.00098
P9 0.00064 0.00103 -0.00100
P10 0.00178 -0.00155 0.00152
P11 0.00274 0.00241 0.00035
P12 0.00368 0.00142 -0.00370
O1 -0.00081 -0.00097 0.00146
O2 -0.00127 0.00335 -0.00454
O3 0.02157 0.00003 -0.00081
O4 0.00200 0.00284 0.00035
O5 0.00064 0.00141 0.00096
O6 0.00350 0.00112 -0.00020
O7 -0.00141 -0.00149 0.00060
O8 -0.00092 0.00281 0.00029
O9 -0.00040 0.00029 0.00217
O10 -0.00014 0.00121 -0.00016
O11 0.00103 0.00026 -0.00192
O12 0.00083 -0.00059 -0.00258
O13 -0.00077 -0.00075 0.00112
O14 0.00702 0.00774 0.01052
O15 0.00124 0.00266 -0.00034
O16 -0.00027 -0.00005 0.00005
O17 -0.00045 -0.00087 0.00223
O18 -0.04082 0.00428 0.04461
O19 -0.00107 -0.00201 -0.00328
O20 -0.00068 -0.00052 -0.00054
O21 0.00089 -0.00045 0.00149
O22 0.34031 -0.05998 -0.34918
O23 -0.00079 0.00012 0.00070
O24 -0.00234 -0.00007 -0.00135
O25 -0.00155 0.00054 -0.00070
O26 -0.00188 -0.00276 -0.00085
O27 -0.00159 0.00164 -0.00194
O28 0.00035 0.00092 0.00090
O29 0.00190 0.00280 -0.00127
O30 0.00048 -0.00068 -0.00082
O31 -0.00034 -0.00068 0.00088
O32 -0.00363 -0.00056 0.00048
O33 0.00000 -0.00111 0.00185
O34 -0.00125 0.00192 0.00117
O35 -0.00103 0.00004 0.00021
O36 -0.00080 -0.00225 0.00198

O22 moved by 0.00078 0.01498 -0.00001
K1 -0.00249 -0.00227 0.00034
K2 -0.00026 -0.00145 0.00053
K3 0.00019 0.00099 -0.00071
K4 0.00065 -0.00002 -0.00019
Tl1 0.00059 -0.00091 -0.00023
Tl2 -0.00046 0.00165 -0.00026
Tl3 -0.00058 0.00263 0.00136
Tl4 -0.00128 0.00032 -0.00130
Rb1 0.00062 -0.00207 0.00063
Rb2 0.00253 0.00371 -0.00015
Rb3 -0.00011 0.00095 0.00052
Rb4 -0.00040 -0.00372 0.00011
P1 0.00059 -0.00334 -0.00091
P2 0.00276 -0.00708 0.00224
P3 0.01127 0.00534 0.00534
P4 -0.00066 -0.00296 0.00061
P5 -0.00169 -0.00102 -0.00048
P6 -0.03086 0.09160 0.04944
P7 0.01187 -0.00975 -0.01688
P8 0.00283 0.00101 -0.00111
P9 0.00001 0.00453 0.00154
P10 -0.00026 -0.00381 0.00030
P11 0.00238 -0.00201 0.00015
P12 0.00206 0.00352 0.00374
O1 -0.00211 -0.00015 -0.00122
O2 -0.00313 0.00203 -0.00244
O3 0.00138 -0.00906 -0.02525
O4 0.00165 0.00417 0.00070
O5 0.00062 0.00212 0.00060
O6 0.00096 0.00392 -0.00077
O7 -0.00048 0.00103 -0.00024
O8 -0.00100 0.00338 -0.00004
O9 -0.00054 0.00131 0.00160
O10 -0.00035 0.00176 0.00048
O11 -0.00239 0.00136 -0.00385
O12 0.00039 0.00060 -0.00196
O13 -0.00127 -0.00013 0.00062
O14 -0.02426 0.03159 0.05477
O15 -0.00327 0.00310 -0.00002
O16 -0.00030 -0.00007 -0.00015
O17 -0.00089 -0.00235 0.00246
O18 0.00870 -0.02059 -0.00475
O19 -0.00296 -0.00626 -0.00006
O20 -0.00053 -0.00181 0.00040
O21 0.00077 0.00024 0.00043
O22 0.03901 -0.09655 -0.06599
O23 -0.00243 -0.00191 0.00543
O24 -0.00190 -0.00160 -0.00037
O25 -0.00089 -0.00053 -0.00028
O26 -0.00149 0.00011 0.00032
O27 -0.00250 0.00253 -0.00254
O28 0.00077 -0.00195 -0.00151
O29 0.00188 0.00313 -0.00173
O30 0.00178 0.00096 0.00014
O31 -0.00032 0.00232 0.00312
O32 -0.00346 -0.00044 -0.00124
O33 0.00027 -0.00227 0.00102
O34 -0.00126 0.00239 0.00180
O35 -0.00087 0.00164 -0.00034
O36 0.00115 0.00015 -0.00381

O22 moved by -0.00078 -0.01498 0.00001
K1 0.00341 0.00314 0.00001
K2 0.00030 0.00147 -0.00041
K3 0.00102 -0.00149 -0.00051
K4 -0.00006 0.00106 0.00014
Tl1 0.00026 0.00120 0.00029
Tl2 -0.00019 -0.00307 0.00047
Tl3 0.00043 -0.00420 -0.00075
Tl4 0.00068 0.00009 0.00064
Rb1 -0.00006 0.00122 0.00049
Rb2 -0.00202 -0.00341 0.00034
Rb3 -0.00016 -0.00111 -0.00026
Rb4 0.00052 0.00433 -0.00115
P1 0.00115 0.00316 -0.00018
P2 -0.00552 0.00534 -0.00190
P3 -0.01035 -0.00350 -0.00726
P4 0.00508 0.00421 0.00259
P5 -0.00127 0.00135 0.00076
P6 0.03101 -0.09465 -0.05489
P7 -0.00931 0.01184 0.01450
P8 0.00188 -0.00154 0.00336
P9 -0.00237 -0.00519 0.00098
P10 -0.00380 0.00560 -0.00158
P11 -0.00215 0.00591 0.00011
P12 0.00177 -0.00214 -0.00366
O1 -0.00109 -0.00122 0.00108
O2 0.00280 -0.00218 0.00525
O3 0.00407 0.00732 0.02822
O4 0.00028 -0.00156 -0.00110
O5 0.00054 0.00047 0.00046
O6 0.00361 -0.00356 0.00186
O7 -0.00039 -0.00169 0.00076
O8 -0.00455 -0.00354 -0.00177
O9 -0.00102 -0.00163 0.00191
O10 0.00142 -0.00108 0.00109
O11 0.00089 0.00031 0.00019
O12 -0.00048 -0.00233 -0.00248
O13 -0.00193 -0.00128 0.00019
O14 0.02214 -0.02922 -0.05063
O15 0.00744 -0.00232 0.00064
O16 0.00051 -0.00038 -0.00104
O17 0.00197 0.00290 -0.00264
O18 -0.00764 0.02143 0.00544
O19 0.00049 0.00163 -0.00069
O20 -0.00155 0.00241 -0.00152
O21 0.00055 -0.00011 0.00042
O22 -0.04139 0.09782 0.06958
O23 0.00098 0.00074 -0.00783
O24 0.00080 0.00139 -0.00147
O25 -0.00145 0.00195 -0.00184
O26 -0.00061 -0.00639 -0.00182
O27 0.00200 -0.00197 0.00123
O28 0.00100 0.00400 0.00074
O29 -0.00058 0.00022 0.00142
O30 0.00249 -0.00113 -0.00004
O31 -0.00106 -0.00836 -0.00274
O32 -0.00062 -0.00049 0.00092
O33 0.00096 0.00137 -0.00038
O34 0.00060 -0.00026 0.00231
O35 0.00004 -0.00170 0.00017
O36 -0.00145 -0.00119 0.00202

O22 moved by 0.00143 0.00108 0.01489
K1 -0.00036 0.00036 0.00402
K2 0.00009 0.00122 -0.00146
K3 0.00030 -0.00069 -0.00487
K4 0.00025 0.00043 -0.00287
Tl1 0.00009 0.00062 -0.00365
Tl2 0.00112 -0.00249 -0.00029
Tl3 -0.00172 0.00193 -0.00170
Tl4 -0.00147 -0.00159 -0.00312
Rb1 0.00041 -0.00010 0.00163
Rb2 0.00184 0.00003 0.00520
Rb3 0.00149 0.00038 -0.00300
Rb4 -0.00015 -0.00004 0.00293
P1 0.00188 0.00315 -0.00658
P2 -0.00243 0.00693 0.00872
P3 -0.03484 0.01211 -0.01126
P4 -0.00159 0.00191 0.00098
P5 -0.00210 -0.00017 -0.00613
P6 -0.27590 0.06776 0.48032
P7 0.01216 -0.01330 -0.02017
P8 -0.00226 -0.00298 -0.00224
P9 -0.00040 0.00120 -0.00572
P10 -0.00029 -0.00270 0.00795
P11 0.00051 0.00332 -0.00023
P12 0.00068 0.00059 -0.00336
O1 -0.00010 -0.00181 0.00253
O2 0.00440 -0.00844 -0.00319
O3 0.00046 -0.01524 0.05494
O4 0.00087 0.00028 0.00200
O5 0.00125 0.00129 0.00223
O6 0.00230 -0.00164 -0.00253
O7 -0.00083 -0.00159 0.00029
O8 -0.00093 0.00343 0.00123
O9 -0.00111 -0.00172 0.00551
O10 0.00128 -0.00022 -0.00485
O11 0.00518 -0.00442 0.00478
O12 0.00069 -0.00055 -0.00309
O13 0.00006 -0.00142 0.00260
O14 -0.02394 0.03767 0.03856
O15 -0.00473 0.00511 -0.00201
O16 0.00020 0.00197 0.00213
O17 -0.00005 -0.00080 0.00446
O18 -0.00903 0.00159 -0.00839
O19 0.00548 -0.00060 0.00208
O20 0.00156 0.00197 0.00187
O21 0.00040 -0.00104 0.00411
O22 0.32282 -0.09035 -0.55358
O23 -0.00246 0.00123 0.00507
O24 -0.00126 -0.00012 -0.00149
O25 0.00049 0.00027 0.00134
O26 -0.00115 -0.00310 -0.00215
O27 0.00000 -0.00092 -0.00177
O28 0.00056 0.00195 0.00218
O29 -0.00105 0.00023 0.00498
O30 0.00158 0.00034 -0.00197
O31 0.00026 0.00315 0.00324
O32 0.00141 -0.00133 0.00162
O33 0.00026 -0.00191 0.00473
O34 0.00031 0.00089 -0.00359
O35 -0.00065 0.00031 0.00114
O36 -0.00177 -0.00233 -0.00009

O22 moved by -0.00143 -0.00108 -0.01489
K1 0.00122 0.00046 -0.00367
K2 -0.00005 -0.00118 0.00159
K3 0.00092 0.00017 0.00363
K4 0.00034 0.00061 0.00282
Tl1 0.00075 -0.00031 0.00370
Tl2 -0.00174 0.00105 0.00051
Tl3 0.00151 -0.00342 0.00223
Tl4 0.00087 0.00199 0.00247
Rb1 0.00016 -0.00076 -0.00052
Rb2 -0.00138 0.00029 -0.00501
Rb3 -0.00174 -0.00055 0.00325
Rb4 0.00027 0.00069 -0.00397
P1 -0.00014 -0.00333 0.00549
P2 -0.00022 -0.00868 -0.00831
P3 0.03509 -0.01010 0.00938
P4 0.00601 -0.00068 0.00218
P5 -0.00087 0.00050 0.00638
P6 0.24533 -0.06288 -0.45144
P7 -0.00960 0.01541 0.01768
P8 0.00699 0.00244 0.00445
P9 -0.00195 -0.00185 0.00823
P10 -0.00375 0.00448 -0.00920
P11 -0.00027 0.00058 0.00052
P12 0.00317 0.00078 0.00341
O1 -0.00310 0.00044 -0.00265
O2 -0.00472 0.00825 0.00581
O3 0.00460 0.01267 -0.05018
O4 0.00107 0.00235 -0.00240
O5 -0.00008 0.00131 -0.00116
O6 0.00223 0.00206 0.00355
O7 -0.00005 0.00093 0.00021
O8 -0.00462 -0.00359 -0.00303
O9 -0.00044 0.00140 -0.00199
O10 -0.00021 0.00089 0.00642
O11 -0.00655 0.00601 -0.00837
O12 -0.00078 -0.00117 -0.00133
O13 -0.00325 0.00002 -0.00178
O14 0.02162 -0.03507 -0.03497
O15 0.00887 -0.00433 0.00262
O16 0.00001 -0.00241 -0.00330
O17 0.00112 0.00134 -0.00461
O18 0.01036 -0.00077 0.00870
O19 -0.00784 -0.00400 -0.00283
O20 -0.00366 -0.00136 -0.00299
O21 0.00092 0.00116 -0.00324
O22 -0.29358 0.08407 0.52228
O23 0.00103 -0.00236 -0.00752
O24 0.00015 -0.00010 -0.00032
O25 -0.00283 0.00115 -0.00345
O26 -0.00095 -0.00318 0.00064
O27 -0.00054 0.00149 0.00043
O28 0.00120 0.00009 -0.00294
O29 0.00236 0.00312 -0.00529
O30 0.00268 -0.00051 0.00206
O31 -0.00164 -0.00918 -0.00284
O32 -0.00552 0.00041 -0.00194
O33 0.00097 0.00101 -0.00408
O34 -0.00097 0.00124 0.00770
O35 -0.00018 -0.00037 -0.00133
O36 0.00146 0.00130 -0.00166

O23 moved by 0.01500 0.00001 -0.00002
K1 0.00071 0.00058 0.00012
K2 0.00030 -0.00105 -0.00043
K3 0.00361 -0.00182 0.00129
K4 0.00243 0.00097 0.00030
Tl1 -0.00015 0.00007 -0.00005
Tl2 -0.00055 -0.00058 0.00049
Tl3 0.00045 -0.00117 0.00017
Tl4 -0.00828 -0.00060 0.00006
Rb1 0.00015 -0.00019 0.00036
Rb2 -0.00059 -0.00035 0.00004
Rb3 0.00398 0.00193 0.00016
Rb4 -0.00019 0.00009 0.00059
P1 -0.00056 -0.00133 -0.00201
P2 -0.00261 0.00037 0.00044
P3 -0.00205 0.00573 0.00011
P4 0.00219 0.00019 0.00143
P5 -0.00092 0.00012 0.00030
P6 0.00501 0.00836 0.00209
P7 0.08628 0.01628 -0.01601
P8 0.00352 -0.00066 0.00196
P9 -0.00197 -0.00288 0.00520
P10 -0.00885 0.01368 -0.01459
P11 -0.00149 0.00325 0.00257
P12 0.00089 0.00157 0.00015
O1 -0.00053 -0.00099 0.00036
O2 0.00036 -0.00140 0.00051
O3 0.00260 -0.00334 -0.00014
O4 0.00100 0.00195 0.00041
O5 0.00045 0.00097 0.00053
O6 0.00274 0.00017 0.00022
O7 -0.00051 0.00024 0.00009
O8 -0.00268 -0.00005 -0.00093
O9 -0.00049 0.00026 0.00248
O10 0.00104 -0.00009 0.00052
O11 -0.00004 -0.00025 -0.00153
O12 -0.00024 -0.00082 -0.00215
O13 -0.00190 -0.00056 0.00026
O14 -0.01157 -0.00365 -0.02003
O15 0.02288 -0.03186 0.04823
O16 -0.00006 -0.00020 -0.00072
O17 0.00152 0.00138 -0.00076
O18 -0.00269 -0.00027 0.00144
O19 0.00196 -0.00442 -0.00134
O20 -0.00166 0.00027 -0.00024
O21 -0.00015 0.00025 0.00008
O22 0.00035 -0.00172 -0.00149
O23 -0.09127 -0.01029 0.00585
O24 -0.00070 -0.00002 -0.00117
O25 -0.00173 0.00134 -0.00197
O26 -0.00101 -0.00848 -0.00114
O27 0.00101 -0.00031 -0.00048
O28 0.00124 0.00068 -0.00164
O29 0.00113 0.00282 0.00151
O30 0.00791 -0.00150 0.00118
O31 -0.01281 0.01798 -0.01529
O32 -0.00169 -0.00048 -0.00053
O33 0.00438 0.00042 -0.00272
O34 -0.00132 -0.00015 0.00775
O35 0.00096 0.00025 -0.00080
O36 0.00025 -0.00072 -0.00107

O23 moved by -0.01500 -0.00001 0.00002
K1 0.00017 0.00030 0.00026
K2 -0.00025 0.00111 0.00056
K3 -0.00235 0.00121 -0.00241
K4 -0.00185 0.00010 -0.00032
Tl1 0.00100 0.00023 0.00008
Tl2 -0.00012 -0.00080 -0.00021
Tl3 -0.00059 -0.00039 0.00046
Tl4 0.00769 0.00093 -0.00068
Rb1 0.00042 -0.00067 0.00076
Rb2 0.00108 0.00066 0.00020
Rb3 -0.00442 -0.00235 0.00005
Rb4 0.00032 0.00056 -0.00166
P1 0.00230 0.00113 0.00088
P2 -0.00006 -0.00205 -0.00002
P3 0.00275 -0.00372 -0.00202
P4 0.00221 0.00105 0.00173
P5 -0.00205 0.00022 -0.00007
P6 -0.00773 -0.00980 -0.00352
P7 -0.08413 -0.01777 0.01864
P8 0.00117 0.00013 0.00026
P9 -0.00040 0.00225 -0.00276
P10 0.00474 -0.01184 0.01322
P11 0.00172 0.00068 -0.00226
P12 0.00295 -0.00020 -0.00011
O1 -0.00266 -0.00038 -0.00048
O2 -0.00072 0.00119 0.00217
O3 0.00280 0.00145 0.00310
O4 0.00094 0.00067 -0.00079
O5 0.00072 0.00163 0.00055
O6 0.00179 0.00021 0.00082
O7 -0.00036 -0.00093 0.00041
O8 -0.00287 -0.00009 -0.00086
O9 -0.00107 -0.00058 0.00105
O10 0.00003 0.00075 0.00103
O11 -0.00141 0.00187 -0.00211
O12 0.00016 -0.00091 -0.00227
O13 -0.00129 -0.00085 0.00058
O14 0.00957 0.00547 0.02322
O15 -0.01899 0.03300 -0.04827
O16 0.00027 -0.00024 -0.00044
O17 -0.00045 -0.00085 0.00063
O18 0.00366 0.00115 -0.00048
O19 -0.00437 -0.00023 0.00057
O20 -0.00040 0.00034 -0.00084
O21 0.00147 -0.00015 0.00080
O22 0.00016 0.00173 0.00181
O23 0.09110 0.01257 -0.01292
O24 -0.00041 -0.00021 -0.00066
O25 -0.00059 0.00007 -0.00012
O26 -0.00108 0.00221 -0.00038
O27 -0.00154 0.00086 -0.00085
O28 0.00052 0.00138 0.00092
O29 0.00017 0.00055 -0.00178
O30 -0.00364 0.00134 -0.00110
O31 0.01121 -0.02385 0.01575
O32 -0.00238 -0.00045 0.00022
O33 -0.00320 -0.00135 0.00345
O34 0.00069 0.00229 -0.00369
O35 -0.00177 -0.00030 0.00061
O36 -0.00058 -0.00033 -0.00068

O23 moved by 0.00078 0.01498 -0.00001
K1 0.00045 -0.00095 0.00021
K2 -0.00046 -0.00491 -0.00149
K3 -0.00010 0.00248 -0.00109
K4 0.00014 0.00440 -0.00089
Tl1 0.00056 -0.00202 0.00005
Tl2 -0.00024 -0.00133 0.00068
Tl3 -0.00027 0.00063 0.00063
Tl4 -0.00382 0.00521 -0.00326
Rb1 0.00035 -0.00093 0.00128
Rb2 0.00036 0.00152 -0.00015
Rb3 0.00245 0.00377 -0.00012
Rb4 -0.00064 0.00035 0.00268
P1 0.00067 0.00086 -0.00293
P2 -0.00253 -0.00689 0.00022
P3 0.00777 -0.00513 -0.00418
P4 0.00205 -0.00098 0.00330
P5 -0.00152 -0.00383 0.00295
P6 -0.00077 0.00537 -0.01191
P7 0.02038 0.31521 -0.31311
P8 0.00224 -0.00138 0.00313
P9 -0.00217 0.00157 0.00413
P10 0.00281 -0.00710 0.00901
P11 0.00197 -0.00538 -0.00099
P12 0.00218 0.00318 0.00068
O1 -0.00125 -0.00134 0.00047
O2 -0.00120 0.00404 0.00390
O3 -0.00095 0.00218 0.00935
O4 0.00086 0.00168 0.00019
O5 0.00095 0.00344 0.00018
O6 0.00320 0.00282 0.00016
O7 -0.00014 0.00394 0.00081
O8 -0.00267 0.00050 -0.00143
O9 -0.00002 0.00016 0.00351
O10 0.00055 0.00177 0.00054
O11 -0.00182 0.00333 -0.00144
O12 0.00005 -0.00012 -0.00326
O13 -0.00249 0.00057 -0.00104
O14 -0.00577 -0.01779 0.01366
O15 -0.01105 0.00222 -0.02150
O16 0.00016 0.00068 -0.00116
O17 -0.00010 0.00035 -0.00108
O18 0.00050 -0.00093 0.00329
O19 -0.00293 -0.00307 0.00111
O20 -0.00090 0.00029 -0.00185
O21 0.00078 0.00326 -0.00154
O22 -0.00042 -0.00136 0.00202
O23 -0.01633 -0.33991 0.36154
O24 -0.00018 -0.00001 -0.00166
O25 -0.00075 0.00070 -0.00221
O26 -0.00290 0.00016 -0.00014
O27 -0.00115 0.00273 -0.00159
O28 0.00113 -0.00095 -0.00194
O29 0.00089 0.00031 0.00077
O30 -0.00027 0.00058 -0.00137
O31 0.01397 0.02765 -0.04332
O32 -0.00229 -0.00124 0.00004
O33 0.00263 -0.00281 -0.00046
O34 -0.00004 0.00117 -0.00207
O35 -0.00178 0.00272 0.00028
O36 -0.00007 -0.00147 -0.00156

O23 moved by -0.00078 -0.01498 0.00001
K1 0.00043 0.00183 0.00017
K2 0.00050 0.00494 0.00160
K3 0.00142 -0.00308 0.00002
K4 0.00037 -0.00324 0.00098
Tl1 0.00029 0.00233 -0.00002
Tl2 -0.00043 -0.00005 -0.00039
Tl3 0.00013 -0.00219 0.00000
Tl4 0.00322 -0.00478 0.00259
Rb1 0.00022 0.00007 -0.00017
Rb2 0.00013 -0.00121 0.00039
Rb3 -0.00307 -0.00429 0.00031
Rb4 0.00077 0.00031 -0.00370
P1 0.00108 -0.00103 0.00181
P2 -0.00018 0.00520 0.00020
P3 -0.00716 0.00705 0.00225
P4 0.00235 0.00223 -0.00014
P5 -0.00144 0.00417 -0.00274
P6 -0.00196 -0.00701 0.01055
P7 -0.01774 -0.30637 0.29096
P8 0.00244 0.00083 -0.00092
P9 -0.00017 -0.00223 -0.00166
P10 -0.00692 0.00896 -0.01039
P11 -0.00172 0.00935 0.00128
P12 0.00165 -0.00182 -0.00062
O1 -0.00194 -0.00003 -0.00059
O2 0.00085 -0.00423 -0.00121
O3 0.00645 -0.00415 -0.00653
O4 0.00108 0.00092 -0.00058
O5 0.00021 -0.00086 0.00090
O6 0.00135 -0.00242 0.00087
O7 -0.00075 -0.00464 -0.00030
O8 -0.00287 -0.00065 -0.00036
O9 -0.00153 -0.00050 0.00002
O10 0.00052 -0.00110 0.00100
O11 0.00038 -0.00170 -0.00220
O12 -0.00014 -0.00161 -0.00117
O13 -0.00069 -0.00198 0.00188
O14 0.00387 0.01969 -0.00988
O15 0.01522 -0.00178 0.02214
O16 0.00005 -0.00112 0.00001
O17 0.00118 0.00019 0.00095
O18 0.00048 0.00184 -0.00236
O19 0.00049 -0.00152 -0.00186
O20 -0.00116 0.00033 0.00077
O21 0.00053 -0.00316 0.00243
O22 0.00093 0.00141 -0.00172
O23 0.01458 0.33170 -0.34369
O24 -0.00093 -0.00022 -0.00017
O25 -0.00159 0.00071 0.00012
O26 0.00079 -0.00652 -0.00138
O27 0.00063 -0.00218 0.00026
O28 0.00063 0.00301 0.00119
O29 0.00041 0.00304 -0.00107
O30 0.00456 -0.00075 0.00149
O31 -0.01468 -0.03252 0.04237
O32 -0.00178 0.00031 -0.00035
O33 -0.00141 0.00192 0.00113
O34 -0.00061 0.00095 0.00619
O35 0.00095 -0.00281 -0.00046
O36 -0.00025 0.00042 -0.00019

O23 moved by 0.00143 0.00108 0.01489
K1 0.00022 0.00013 -0.00073
K2 0.00013 0.00065 0.00206
K3 0.00183 -0.00034 0.00267
K4 0.00146 -0.00152 0.00138
Tl1 0.00054 0.00033 0.00070
Tl2 -0.00013 -0.00097 -0.00247
Tl3 -0.00047 -0.00088 -0.00486
Tl4 -0.00174 -0.00165 0.00636
Rb1 0.00022 -0.00027 -0.00114
Rb2 0.00043 -0.00071 -0.00147
Rb3 0.00157 0.00202 0.00442
Rb4 0.00088 0.00225 -0.00297
P1 -0.00273 -0.00738 -0.00190
P2 -0.00024 -0.00078 0.00010
P3 0.00543 -0.00052 0.00663
P4 0.00144 -0.00055 -0.00207
P5 -0.00210 0.00071 -0.00176
P6 -0.00404 -0.03558 -0.00962
P7 -0.00473 -0.26162 0.48744
P8 0.00205 0.00170 -0.00448
P9 0.00039 0.00163 -0.00410
P10 -0.00983 0.01393 -0.01654
P11 -0.00179 0.00457 0.00749
P12 0.00287 -0.00058 -0.00547
O1 -0.00019 -0.00006 0.00168
O2 -0.00094 0.00013 0.00027
O3 -0.00231 0.00556 -0.00282
O4 0.00109 0.00417 0.00209
O5 0.00052 0.00203 0.00130
O6 0.00163 -0.00005 0.00057
O7 -0.00037 -0.00131 -0.00156
O8 -0.00219 0.00052 0.00016
O9 0.00020 0.00131 0.00070
O10 0.00053 -0.00009 0.00154
O11 -0.00092 0.00116 -0.00559
O12 -0.00037 -0.00084 -0.00006
O13 -0.00071 -0.00104 0.00186
O14 -0.01097 0.00445 0.05197
O15 0.02522 -0.02911 0.03119
O16 0.00014 -0.00030 0.00062
O17 0.00080 -0.00153 0.00179
O18 0.00397 0.00591 0.00205
O19 -0.00242 -0.00214 -0.00340
O20 -0.00080 0.00029 0.00202
O21 0.00028 -0.00154 0.00057
O22 -0.00170 0.00637 0.00609
O23 -0.00294 0.30894 -0.56311
O24 -0.00125 -0.00012 0.00183
O25 -0.00104 -0.00078 0.00203
O26 0.00023 -0.00985 -0.00252
O27 -0.00030 0.00006 -0.00177
O28 0.00048 0.00234 0.00233
O29 0.00410 0.00573 0.00495
O30 0.00748 -0.00153 0.00087
O31 -0.00266 -0.01150 -0.00777
O32 -0.00233 -0.00025 0.00250
O33 -0.00338 -0.00172 0.00237
O34 0.00048 -0.00059 0.00732
O35 0.00024 0.00086 -0.00400
O36 -0.00119 -0.00006 0.00228

O23 moved by -0.00143 -0.00108 -0.01489
K1 0.00066 0.00077 0.00110
K2 -0.00008 -0.00059 -0.00192
K3 -0.00040 -0.00044 -0.00363
K4 -0.00098 0.00276 -0.00124
Tl1 0.00031 -0.00003 -0.00065
Tl2 -0.00055 -0.00039 0.00277
Tl3 0.00034 -0.00068 0.00551
Tl4 0.00119 0.00205 -0.00699
Rb1 0.00035 -0.00059 0.00226
Rb2 0.00004 0.00103 0.00171
Rb3 -0.00183 -0.00219 -0.00417
Rb4 -0.00075 -0.00165 0.00192
P1 0.00444 0.00714 0.00082
P2 -0.00244 -0.00090 0.00028
P3 -0.00480 0.00242 -0.00862
P4 0.00295 0.00179 0.00524
P5 -0.00086 -0.00038 0.00202
P6 0.00144 0.03488 0.00819
P7 0.00917 0.29300 -0.52330
P8 0.00265 -0.00222 0.00671
P9 -0.00273 -0.00228 0.00661
P10 0.00574 -0.01219 0.01533
P11 0.00202 -0.00065 -0.00725
P12 0.00096 0.00196 0.00554
O1 -0.00299 -0.00130 -0.00181
O2 0.00059 -0.00032 0.00243
O3 0.00778 -0.00752 0.00592
O4 0.00085 -0.00154 -0.00247
O5 0.00064 0.00057 -0.00023
O6 0.00291 0.00043 0.00049
O7 -0.00050 0.00064 0.00209
O8 -0.00335 -0.00066 -0.00195
O9 -0.00174 -0.00162 0.00280
O10 0.00054 0.00076 0.00003
O11 -0.00051 0.00047 0.00196
O12 0.00029 -0.00088 -0.00437
O13 -0.00247 -0.00037 -0.00104
O14 0.00976 -0.00256 -0.05075
O15 -0.02159 0.03055 -0.03100
O16 0.00007 -0.00015 -0.00180
O17 0.00029 0.00207 -0.00194
O18 -0.00308 -0.00512 -0.00109
O19 -0.00001 -0.00246 0.00270
O20 -0.00126 0.00032 -0.00311
O21 0.00103 0.00166 0.00029
O22 0.00224 -0.00651 -0.00587
O23 -0.00048 -0.34010 0.59515
O24 0.00014 -0.00011 -0.00368
O25 -0.00130 0.00220 -0.00413
O26 -0.00231 0.00362 0.00103
O27 -0.00022 0.00049 0.00045
O28 0.00128 -0.00030 -0.00310
O29 -0.00276 -0.00234 -0.00520
O30 -0.00326 0.00138 -0.00079
O31 0.00115 0.00514 0.00874
O32 -0.00174 -0.00068 -0.00281
O33 0.00458 0.00083 -0.00174
O34 -0.00115 0.00275 -0.00321
O35 -0.00106 -0.00094 0.00383
O36 0.00087 -0.00099 -0.00404

O24 moved by 0.01500 0.00001 -0.00002
K1 0.00205 0.00040 -0.00003
K2 -0.00016 0.00015 0.00061
K3 -0.00037 -0.00083 0.00222
K4 0.00063 0.00054 0.00013
Tl1 0.00067 0.00008 -0.00017
Tl2 -0.00710 0.00011 -0.00378
Tl3 -0.00136 -0.00634 -0.00189
Tl4 -0.00045 0.00025 0.00014
Rb1 0.00115 -0.00100 -0.00001
Rb2 0.00209 -0.00179 -0.00179
Rb3 0.00026 -0.00021 0.00054
Rb4 -0.00044 -0.00007 -0.00062
P1 -0.00144 -0.00116 -0.00089
P2 -0.00193 -0.00097 0.00411
P3 -0.00080 0.00128 0.00129
P4 -0.00337 0.00066 -0.00170
P5 -0.00542 0.00632 0.00439
P6 -0.00380 -0.00041 -0.00025
P7 0.00126 0.00072 -0.00034
P8 0.26734 -0.04584 -0.27736
P9 0.00351 -0.00074 -0.00556
P10 -0.00058 0.00085 -0.00091
P11 0.00148 0.00184 0.00099
P12 0.00213 0.00596 -0.00037
O1 -0.00053 -0.00157 0.00080
O2 0.00029 -0.00072 -0.00014
O3 0.00326 -0.00113 0.00123
O4 0.00220 0.00223 0.00019
O5 0.00047 -0.00074 -0.00001
O6 0.00296 0.00049 -0.00075
O7 -0.00093 -0.00051 0.00016
O8 -0.00097 0.00303 0.00093
O9 -0.00025 0.00003 0.00157
O10 0.00142 0.00179 -0.00165
O11 -0.00027 0.00087 -0.00295
O12 0.00176 -0.00074 -0.00123
O13 -0.00028 -0.00286 0.00151
O14 -0.00050 0.00056 0.00096
O15 0.00175 0.00053 0.00010
O16 -0.00846 -0.00470 -0.00755
O17 0.00037 -0.00020 0.00203
O18 0.00115 0.00096 0.00130
O19 -0.00091 -0.00232 -0.00132
O20 0.04246 -0.00135 -0.04671
O21 0.00073 -0.00084 -0.00119
O22 0.00204 -0.00146 -0.00062
O23 -0.00086 -0.00019 -0.00194
O24 -0.28138 0.05621 0.32845
O25 -0.01811 -0.00093 0.00547
O26 -0.00148 -0.00299 -0.00072
O27 -0.00109 0.00079 -0.00214
O28 0.00177 -0.00201 0.00393
O29 0.00158 0.00293 -0.00064
O30 0.00146 -0.00064 -0.00026
O31 -0.00066 -0.00294 -0.00008
O32 -0.00309 -0.00137 0.00009
O33 -0.00051 -0.00033 0.00078
O34 -0.00115 0.00151 0.00295
O35 -0.00066 0.00011 -0.00050
O36 0.00112 -0.00130 -0.00078

O24 moved by -0.01500 -0.00001 0.00002
K1 -0.00111 0.00042 0.00049
K2 0.00021 -0.00011 -0.00050
K3 0.00161 0.00031 -0.00345
K4 -0.00003 0.00051 -0.00021
Tl1 0.00016 0.00022 0.00020
Tl2 0.00613 -0.00154 0.00405
Tl3 0.00127 0.00475 0.00253
Tl4 -0.00015 0.00015 -0.00082
Rb1 -0.00059 0.00013 0.00115
Rb2 -0.00161 0.00216 0.00210
Rb3 -0.00053 0.00004 -0.00034
Rb4 0.00056 0.00071 -0.00042
P1 0.00318 0.00099 -0.00021
P2 -0.00077 -0.00072 -0.00376
P3 0.00143 0.00065 -0.00330
P4 0.00783 0.00062 0.00496
P5 0.00266 -0.00614 -0.00432
P6 0.00117 -0.00077 -0.00116
P7 0.00128 0.00131 -0.00216
P8 -0.25905 0.04259 0.26374
P9 -0.00635 0.00014 0.00803
P10 -0.00348 0.00092 -0.00035
P11 -0.00125 0.00208 -0.00074
P12 0.00164 -0.00459 0.00044
O1 -0.00265 0.00021 -0.00093
O2 -0.00064 0.00054 0.00286
O3 0.00219 -0.00079 0.00180
O4 -0.00027 0.00037 -0.00060
O5 0.00069 0.00340 0.00112
O6 0.00158 -0.00010 0.00182
O7 0.00005 -0.00016 0.00037
O8 -0.00458 -0.00323 -0.00276
O9 -0.00131 -0.00035 0.00196
O10 -0.00035 -0.00115 0.00324
O11 -0.00117 0.00076 -0.00066
O12 -0.00188 -0.00102 -0.00323
O13 -0.00300 0.00148 -0.00073
O14 -0.00135 0.00128 0.00219
O15 0.00244 0.00026 0.00052
O16 0.00831 0.00463 0.00686
O17 0.00079 0.00078 -0.00222
O18 -0.00023 -0.00012 -0.00035
O19 -0.00152 -0.00230 0.00060
O20 -0.04313 0.00202 0.04419
O21 0.00055 0.00097 0.00213
O22 -0.00153 0.00145 0.00093
O23 -0.00057 -0.00095 -0.00050
O24 0.27607 -0.05395 -0.31402
O25 0.01581 0.00224 -0.00697
O26 -0.00061 -0.00330 -0.00077
O27 0.00059 -0.00024 0.00084
O28 0.00001 0.00411 -0.00479
O29 -0.00029 0.00043 0.00034
O30 0.00281 0.00048 0.00037
O31 -0.00072 -0.00312 0.00047
O32 -0.00096 0.00042 -0.00041
O33 0.00181 -0.00060 -0.00008
O34 0.00049 0.00063 0.00115
O35 -0.00016 -0.00018 0.00033
O36 -0.00143 0.00025 -0.00100

O24 moved by 0.00078 0.01498 -0.00001
K1 0.00061 0.00284 0.00138
K2 0.00025 -0.00045 -0.00031
K3 0.00061 0.00075 -0.00025
K4 0.00006 -0.00089 0.00044
Tl1 -0.00053 0.00010 -0.00092
Tl2 -0.00072 0.00410 -0.00041
Tl3 -0.00323 -0.00284 0.00078
Tl4 -0.00015 -0.00050 -0.00022
Rb1 -0.00043 -0.00453 0.00106
Rb2 -0.00152 0.00559 0.00377
Rb3 -0.00042 0.00097 -0.00006
Rb4 0.00022 -0.00108 -0.00056
P1 0.00272 -0.00454 -0.00026
P2 -0.00225 0.00148 0.00406
P3 0.00021 0.00382 -0.00144
P4 0.00486 -0.00493 0.00167
P5 0.01103 -0.01102 -0.01547
P6 -0.00296 0.00005 -0.00245
P7 0.00116 0.00001 -0.00174
P8 -0.03016 0.09487 0.06016
P9 0.00974 0.00320 0.00752
P10 -0.00293 -0.00193 -0.00159
P11 0.00057 0.00036 0.00010
P12 0.00506 -0.00547 0.00293
O1 -0.00363 0.00150 -0.00187
O2 -0.00009 -0.00223 0.00045
O3 0.00362 -0.00195 0.00254
O4 0.00052 0.00504 0.00090
O5 0.00076 0.00703 0.00362
O6 0.00252 -0.00002 -0.00046
O7 -0.00017 0.00007 -0.00003
O8 -0.00374 0.00069 -0.00091
O9 -0.00113 0.00168 0.00132
O10 0.00317 0.00108 -0.00239
O11 -0.00085 -0.00037 -0.00114
O12 -0.00163 0.00123 -0.00206
O13 -0.00685 0.00200 -0.00013
O14 -0.00080 0.00123 0.00192
O15 0.00216 0.00088 0.00043
O16 -0.02102 0.03006 0.05337
O17 -0.00156 -0.00336 0.00013
O18 0.00184 -0.00023 0.00200
O19 -0.00171 -0.00353 0.00055
O20 0.00632 -0.01981 -0.00425
O21 -0.00152 -0.00124 0.00712
O22 0.00030 -0.00159 0.00020
O23 -0.00062 -0.00045 -0.00128
O24 0.04089 -0.10239 -0.08202
O25 -0.00349 -0.00741 -0.02778
O26 -0.00090 -0.00132 -0.00016
O27 -0.00069 0.00066 -0.00184
O28 -0.00174 0.00274 -0.00383
O29 0.00084 0.00339 -0.00134
O30 0.00261 0.00142 0.00048
O31 -0.00069 -0.00238 0.00024
O32 -0.00261 0.00274 -0.00147
O33 -0.00101 0.00023 -0.00175
O34 -0.00033 0.00248 0.00256
O35 -0.00036 0.00086 -0.00003
O36 -0.00015 0.00131 -0.00123

O24 moved by -0.00078 -0.01498 0.00001
K1 0.00032 -0.00200 -0.00092
K2 -0.00021 0.00048 0.00043
K3 0.00062 -0.00125 -0.00104
K4 0.00053 0.00194 -0.00050
Tl1 0.00138 0.00019 0.00095
Tl2 0.00010 -0.00547 0.00075
Tl3 0.00305 0.00131 -0.00008
Tl4 -0.00045 0.00091 -0.00045
Rb1 0.00101 0.00369 0.00007
Rb2 0.00187 -0.00509 -0.00326
Rb3 0.00015 -0.00113 0.00026
Rb4 -0.00010 0.00171 -0.00047
P1 -0.00097 0.00436 -0.00084
P2 -0.00043 -0.00318 -0.00366
P3 0.00043 -0.00186 -0.00057
P4 -0.00047 0.00615 0.00153
P5 -0.01402 0.01130 0.01564
P6 0.00027 -0.00122 0.00107
P7 0.00137 0.00203 -0.00076
P8 0.03233 -0.09338 -0.05368
P9 -0.01237 -0.00373 -0.00507
P10 -0.00113 0.00369 0.00031
P11 -0.00033 0.00356 0.00015
P12 -0.00117 0.00687 -0.00279
O1 0.00042 -0.00286 0.00173
O2 -0.00027 0.00204 0.00226
O3 0.00183 0.00003 0.00048
O4 0.00142 -0.00242 -0.00129
O5 0.00041 -0.00445 -0.00255
O6 0.00202 0.00041 0.00151
O7 -0.00071 -0.00075 0.00056
O8 -0.00180 -0.00082 -0.00089
O9 -0.00042 -0.00200 0.00221
O10 -0.00214 -0.00043 0.00396
O11 -0.00059 0.00199 -0.00247
O12 0.00156 -0.00295 -0.00239
O13 0.00369 -0.00340 0.00095
O14 -0.00104 0.00060 0.00121
O15 0.00204 -0.00010 0.00020
O16 0.02143 -0.03106 -0.05560
O17 0.00267 0.00390 -0.00026
O18 -0.00089 0.00107 -0.00103
O19 -0.00072 -0.00109 -0.00125
O20 -0.00851 0.02039 0.00342
O21 0.00286 0.00139 -0.00629
O22 0.00021 0.00154 0.00007
O23 -0.00080 -0.00069 -0.00115
O24 -0.03933 0.10068 0.07649
O25 0.00116 0.00866 0.02571
O26 -0.00119 -0.00496 -0.00134
O27 0.00017 -0.00011 0.00053
O28 0.00350 -0.00073 0.00296
O29 0.00045 -0.00005 0.00103
O30 0.00166 -0.00157 -0.00037
O31 -0.00070 -0.00368 0.00015
O32 -0.00147 -0.00365 0.00111
O33 0.00229 -0.00117 0.00245
O34 -0.00032 -0.00034 0.00154
O35 -0.00047 -0.00093 -0.00014
O36 -0.00016 -0.00236 -0.00055

O24 moved by 0.00143 0.00108 0.01489
K1 -0.00083 0.00268 0.00055
K2 0.00017 -0.00011 -0.00186
K3 0.00213 0.00024 -0.00293
K4 0.00046 0.00137 -0.00098
Tl1 -0.00066 -0.00105 -0.00166
Tl2 0.00646 0.00088 0.00788
Tl3 -0.00140 -0.00119 0.00531
Tl4 -0.00070 0.00051 -0.00289
Rb1 0.00005 -0.00031 0.00317
Rb2 -0.00056 0.00318 0.00490
Rb3 -0.00046 -0.00038 -0.00360
Rb4 0.00022 0.00045 -0.00006
P1 0.00068 -0.00010 -0.00003
P2 0.00036 0.00016 -0.00478
P3 0.00048 0.00103 -0.00747
P4 0.00496 -0.00227 0.00913
P5 0.01020 -0.01245 -0.01579
P6 -0.00822 -0.00341 -0.00399
P7 0.00108 0.00004 -0.00622
P8 -0.23739 0.06867 0.50406
P9 -0.03520 0.00990 -0.00505
P10 -0.00328 0.00077 -0.00162
P11 -0.00042 0.00386 -0.00417
P12 0.00168 0.00582 0.00673
O1 -0.00151 -0.00140 -0.00107
O2 -0.00116 0.00041 0.00421
O3 0.00480 -0.00157 0.00407
O4 0.00074 0.00165 -0.00157
O5 0.00112 0.00701 0.00328
O6 0.00204 -0.00028 0.00178
O7 -0.00056 -0.00096 0.00274
O8 -0.00369 -0.00088 -0.00298
O9 -0.00086 0.00057 0.00213
O10 -0.00310 -0.00248 0.00306
O11 -0.00090 -0.00016 0.00176
O12 0.00022 -0.00128 -0.00606
O13 -0.00796 0.00342 -0.00212
O14 -0.00019 0.00364 0.00407
O15 0.00289 0.00028 0.00174
O16 -0.02104 0.03309 0.03456
O17 0.00719 0.00229 -0.00019
O18 0.00504 0.00288 0.00475
O19 -0.00120 -0.00206 0.00237
O20 -0.01318 0.00102 -0.00687
O21 -0.00119 0.00150 0.00570
O22 0.00084 0.00025 -0.00061
O23 -0.00097 -0.00124 0.00153
O24 0.28056 -0.09497 -0.58318
O25 -0.00007 -0.01248 0.04726
O26 -0.00096 -0.00342 0.00047
O27 0.00096 -0.00084 0.00197
O28 0.00476 -0.00531 -0.00527
O29 0.00083 0.00136 -0.00137
O30 0.00245 0.00102 0.00136
O31 -0.00018 -0.00279 0.00147
O32 -0.00218 -0.00165 -0.00261
O33 0.00640 -0.00481 0.00531
O34 0.00003 0.00147 0.00169
O35 -0.00047 -0.00087 0.00246
O36 0.00073 -0.00071 -0.00444

O24 moved by -0.00143 -0.00108 -0.01489
K1 0.00184 -0.00195 0.00004
K2 -0.00013 0.00015 0.00198
K3 -0.00093 -0.00075 0.00165
K4 0.00013 -0.00034 0.00091
Tl1 0.00151 0.00135 0.00169
Tl2 -0.00715 -0.00226 -0.00751
Tl3 0.00128 -0.00032 -0.00463
Tl4 0.00011 -0.00012 0.00223
Rb1 0.00052 -0.00057 -0.00205
Rb2 0.00086 -0.00254 -0.00438
Rb3 0.00020 0.00023 0.00383
Rb4 -0.00010 0.00018 -0.00096
P1 0.00106 -0.00008 -0.00111
P2 -0.00304 -0.00183 0.00521
P3 0.00016 0.00093 0.00549
P4 -0.00057 0.00351 -0.00600
P5 -0.01323 0.01276 0.01610
P6 0.00549 0.00225 0.00266
P7 0.00146 0.00199 0.00375
P8 0.27058 -0.07607 -0.53856
P9 0.03330 -0.01064 0.00746
P10 -0.00079 0.00099 0.00039
P11 0.00067 0.00007 0.00444
P12 0.00212 -0.00442 -0.00668
O1 -0.00167 0.00003 0.00096
O2 0.00081 -0.00061 -0.00152
O3 0.00066 -0.00035 -0.00105
O4 0.00120 0.00096 0.00120
O5 0.00004 -0.00447 -0.00224
O6 0.00250 0.00067 -0.00075
O7 -0.00033 0.00028 -0.00222
O8 -0.00185 0.00074 0.00120
O9 -0.00069 -0.00090 0.00141
O10 0.00415 0.00312 -0.00152
O11 -0.00054 0.00178 -0.00537
O12 -0.00031 -0.00043 0.00164
O13 0.00485 -0.00484 0.00297
O14 -0.00165 -0.00181 -0.00096
O15 0.00130 0.00050 -0.00114
O16 0.02173 -0.03438 -0.03632
O17 -0.00619 -0.00178 0.00007
O18 -0.00407 -0.00202 -0.00377
O19 -0.00124 -0.00257 -0.00309
O20 0.01089 -0.00043 0.00634
O21 0.00252 -0.00138 -0.00484
O22 -0.00031 -0.00031 0.00085
O23 -0.00046 0.00011 -0.00399
O24 -0.31085 0.10176 0.61925
O25 -0.00205 0.01455 -0.05114
O26 -0.00113 -0.00287 -0.00198
O27 -0.00149 0.00140 -0.00330
O28 -0.00303 0.00737 0.00460
O29 0.00047 0.00198 0.00109
O30 0.00183 -0.00116 -0.00127
O31 -0.00121 -0.00328 -0.00109
O32 -0.00188 0.00071 0.00231
O33 -0.00526 0.00395 -0.00469
O34 -0.00068 0.00067 0.00239
O35 -0.00036 0.00080 -0.00263
O36 -0.00105 -0.00034 0.00267

O25 moved by 0.01500 0.00001 -0.00002
K1 0.00028 0.00131 -0.00230
K2 -0.00039 0.00068 0.00041
K3 -0.00709 -0.00080 0.00349
K4 0.00257 0.00124 0.00084
Tl1 0.00098 -0.00366 -0.00019
Tl2 -0.00528 -0.00154 0.00431
Tl3 -0.00328 -0.00776 -0.00214
Tl4 -0.00223 0.00242 -0.00376
Rb1 0.00118 0.00131 0.00017
Rb2 0.00107 -0.00113 -0.00031
Rb3 0.00205 -0.00177 -0.00115
Rb4 -0.00049 0.00076 -0.00096
P1 -0.00659 0.00291 0.00104
P2 -0.00109 -0.00110 -0.00267
P3 -0.00124 -0.00064 -0.00327
P4 -0.00217 0.00634 0.00154
P5 -0.00634 0.01336 0.01106
P6 -0.00178 -0.00169 -0.00385
P7 0.00117 -0.00044 -0.00278
P8 0.09748 -0.02254 0.03687
P9 0.22826 -0.02158 0.05468
P10 -0.00052 0.00148 -0.00285
P11 0.00025 0.00342 -0.00194
P12 0.01444 0.03071 0.00955
O1 0.00160 -0.00623 0.00112
O2 -0.00030 0.00090 0.00269
O3 0.00364 -0.00104 0.00272
O4 0.00264 -0.00148 -0.00242
O5 -0.00092 -0.00344 -0.00169
O6 0.00241 0.00015 0.00121
O7 -0.00081 -0.00072 0.00094
O8 -0.00112 -0.00099 -0.00172
O9 0.00104 -0.00063 0.00104
O10 -0.00027 -0.00015 0.00263
O11 0.00034 0.00123 -0.00085
O12 0.00151 -0.00323 -0.00206
O13 0.00150 -0.00426 0.00051
O14 -0.00085 0.00216 0.00278
O15 0.00206 0.00033 0.00133
O16 -0.00625 -0.02369 -0.00115
O17 0.05117 0.01516 0.01132
O18 0.00072 0.00090 0.00181
O19 -0.00039 -0.00106 0.00089
O20 0.06021 -0.02791 0.04909
O21 0.00099 -0.00414 -0.00434
O22 0.00065 0.00024 0.00175
O23 -0.00128 -0.00012 -0.00109
O24 -0.01755 -0.00135 0.00130
O25 -0.45852 0.12569 -0.16883
O26 -0.00129 -0.00332 0.00018
O27 0.00017 -0.00036 0.00069
O28 0.03284 -0.03724 -0.01726
O29 0.00391 0.00203 -0.00119
O30 0.00095 -0.00034 0.00157
O31 0.00064 -0.00279 0.00080
O32 -0.00897 -0.00344 -0.00159
O33 0.01989 -0.01683 0.02352
O34 -0.00145 0.00148 0.00382
O35 -0.00110 -0.00093 0.00110
O36 0.00098 -0.00588 -0.00637

O25 moved by -0.01500 -0.00001 0.00002
K1 0.00064 -0.00046 0.00274
K2 0.00044 -0.00066 -0.00029
K3 0.00850 0.00029 -0.00479
K4 -0.00201 -0.00022 -0.00092
Tl1 -0.00016 0.00404 0.00023
Tl2 0.00452 0.00021 -0.00415
Tl3 0.00320 0.00624 0.00277
Tl4 0.00167 -0.00208 0.00319
Rb1 -0.00063 -0.00222 0.00096
Rb2 -0.00062 0.00150 0.00058
Rb3 -0.00235 0.00164 0.00139
Rb4 0.00062 -0.00014 -0.00007
P1 0.00845 -0.00318 -0.00218
P2 -0.00162 -0.00058 0.00314
P3 0.00189 0.00263 0.00135
P4 0.00666 -0.00521 0.00164
P5 0.00363 -0.01332 -0.01126
P6 -0.00085 0.00055 0.00251
P7 0.00138 0.00249 0.00035
P8 -0.09173 0.01950 -0.03175
P9 -0.25730 0.02690 -0.06206
P10 -0.00355 0.00027 0.00163
P11 -0.00001 0.00046 0.00225
P12 -0.01092 -0.02992 -0.00968
O1 -0.00483 0.00498 -0.00127
O2 -0.00005 -0.00112 -0.00003
O3 0.00178 -0.00088 0.00027
O4 -0.00073 0.00416 0.00207
O5 0.00211 0.00616 0.00286
O6 0.00214 0.00025 -0.00018
O7 -0.00006 0.00005 -0.00044
O8 -0.00446 0.00086 -0.00006
O9 -0.00263 0.00033 0.00249
O10 0.00138 0.00083 -0.00112
O11 -0.00179 0.00039 -0.00280
O12 -0.00164 0.00155 -0.00237
O13 -0.00481 0.00292 0.00031
O14 -0.00100 -0.00036 0.00032
O15 0.00212 0.00046 -0.00074
O16 0.00607 0.02411 0.00006
O17 -0.05221 -0.01571 -0.01197
O18 0.00018 -0.00008 -0.00090
O19 -0.00205 -0.00358 -0.00164
O20 -0.06059 0.02780 -0.04894
O21 0.00027 0.00429 0.00533
O22 -0.00014 -0.00028 -0.00148
O23 -0.00015 -0.00102 -0.00138
O24 0.01638 0.00146 -0.00402
O25 0.48462 -0.12895 0.17459
O26 -0.00080 -0.00296 -0.00170
O27 -0.00070 0.00093 -0.00205
O28 -0.03241 0.04067 0.01732
O29 -0.00265 0.00135 0.00091
O30 0.00333 0.00018 -0.00150
O31 -0.00205 -0.00327 -0.00044
O32 0.00505 0.00252 0.00128
O33 -0.01930 0.01674 -0.02407
O34 0.00080 0.00066 0.00026
O35 0.00029 0.00088 -0.00130
O36 -0.00130 0.00494 0.00473

O25 moved by 0.00078 0.01498 -0.00001
K1 0.00086 -0.00002 0.00191
K2 0.00030 -0.00097 -0.00063
K3 0.00058 0.00326 -0.00164
K4 -0.00087 -0.00435 0.00162
Tl1 -0.00066 -0.00173 -0.00163
Tl2 -0.00082 0.00058 0.00130
Tl3 -0.00056 0.00153 -0.00161
Tl4 0.00107 -0.00178 0.00250
Rb1 -0.00061 -0.00355 0.00156
Rb2 -0.00031 0.00171 0.00001
Rb3 -0.00084 0.00236 0.00047
Rb4 0.00036 -0.00062 -0.00031
P1 0.00567 -0.00722 -0.00087
P2 -0.00157 -0.00083 0.00233
P3 0.00087 0.00390 -0.00129
P4 0.00544 -0.00707 0.00358
P5 0.01144 -0.01564 -0.02281
P6 -0.00070 0.00128 0.00018
P7 0.00136 0.00111 0.00130
P8 -0.02907 0.12194 -0.08325
P9 0.00063 0.07368 -0.01280
P10 -0.00276 -0.00078 0.00022
P11 0.00026 0.00008 0.00044
P12 0.00498 -0.01636 -0.00522
O1 -0.00524 0.00368 -0.00197
O2 -0.00008 -0.00103 0.00072
O3 0.00272 -0.00168 0.00165
O4 -0.00015 0.00614 0.00191
O5 0.00155 0.00826 0.00468
O6 0.00222 0.00038 -0.00003
O7 -0.00013 0.00026 0.00013
O8 -0.00369 0.00146 -0.00120
O9 -0.00137 0.00273 0.00135
O10 0.00103 0.00080 -0.00057
O11 -0.00099 -0.00025 -0.00089
O12 -0.00152 0.00139 -0.00318
O13 -0.00753 0.00344 -0.00049
O14 -0.00089 -0.00038 0.00022
O15 0.00176 0.00080 -0.00065
O16 -0.01856 0.05569 -0.01109
O17 0.02718 -0.00980 0.00989
O18 0.00004 -0.00039 -0.00016
O19 -0.00185 -0.00396 -0.00086
O20 -0.01275 -0.00662 -0.00953
O21 -0.00192 0.00300 0.00671
O22 0.00045 -0.00126 -0.00015
O23 -0.00011 -0.00058 -0.00278
O24 -0.00310 -0.00801 -0.01361
O25 0.09920 -0.24067 0.14862
O26 -0.00102 -0.00196 -0.00061
O27 -0.00065 0.00096 -0.00151
O28 -0.03110 0.01503 0.01042
O29 0.00025 0.00397 0.00004
O30 0.00285 0.00035 -0.00095
O31 -0.00157 -0.00259 -0.00053
O32 -0.00436 0.00850 0.00409
O33 -0.03321 0.00607 -0.02951
O34 0.00002 0.00159 0.00160
O35 -0.00027 0.00162 -0.00012
O36 -0.00225 0.00251 0.00301

O25 moved by -0.00078 -0.01498 0.00001
K1 0.00002 0.00089 -0.00154
K2 -0.00026 0.00101 0.00076
K3 0.00058 -0.00377 0.00040
K4 0.00148 0.00540 -0.00166
Tl1 0.00153 0.00198 0.00167
Tl2 0.00013 -0.00198 -0.00097
Tl3 0.00040 -0.00310 0.00225
Tl4 -0.00167 0.00219 -0.00318
Rb1 0.00119 0.00271 -0.00046
Rb2 0.00079 -0.00139 0.00023
Rb3 0.00059 -0.00254 -0.00027
Rb4 -0.00024 0.00125 -0.00073
P1 -0.00397 0.00707 -0.00022
P2 -0.00112 -0.00087 -0.00193
P3 -0.00025 -0.00196 -0.00070
P4 -0.00110 0.00836 -0.00044
P5 -0.01459 0.01613 0.02347
P6 -0.00197 -0.00244 -0.00156
P7 0.00118 0.00093 -0.00378
P8 0.03771 -0.12508 0.09210
P9 -0.00154 -0.07425 0.01556
P10 -0.00129 0.00255 -0.00151
P11 -0.00001 0.00384 -0.00018
P12 -0.00098 0.01794 0.00536
O1 0.00205 -0.00508 0.00184
O2 -0.00027 0.00084 0.00198
O3 0.00273 -0.00024 0.00137
O4 0.00210 -0.00355 -0.00231
O5 -0.00041 -0.00577 -0.00369
O6 0.00232 0.00002 0.00107
O7 -0.00075 -0.00094 0.00039
O8 -0.00184 -0.00160 -0.00059
O9 -0.00017 -0.00307 0.00217
O10 0.00003 -0.00012 0.00212
O11 -0.00044 0.00189 -0.00273
O12 0.00146 -0.00312 -0.00123
O13 0.00445 -0.00489 0.00131
O14 -0.00095 0.00221 0.00291
O15 0.00244 -0.00001 0.00128
O16 0.01930 -0.05858 0.01054
O17 -0.02610 0.01046 -0.01007
O18 0.00089 0.00123 0.00111
O19 -0.00058 -0.00065 0.00014
O20 0.01117 0.00734 0.00864
O21 0.00328 -0.00293 -0.00595
O22 0.00007 0.00121 0.00043
O23 -0.00132 -0.00055 0.00033
O24 0.00188 0.00802 0.01192
O25 -0.10699 0.24663 -0.15849
O26 -0.00108 -0.00432 -0.00089
O27 0.00012 -0.00040 0.00019
O28 0.03246 -0.01323 -0.01104
O29 0.00107 -0.00063 -0.00035
O30 0.00141 -0.00052 0.00106
O31 0.00019 -0.00347 0.00091
O32 0.00016 -0.00927 -0.00432
O33 0.03410 -0.00702 0.02961
O34 -0.00068 0.00054 0.00251
O35 -0.00057 -0.00169 -0.00005
O36 0.00191 -0.00360 -0.00479

O25 moved by 0.00143 0.00108 0.01489
K1 -0.00110 0.00250 -0.00360
K2 -0.00005 0.00035 -0.00037
K3 -0.00021 -0.00144 0.00196
K4 0.00203 0.00454 0.00064
Tl1 0.00042 -0.00232 0.00071
Tl2 0.00101 0.00048 0.00368
Tl3 -0.00209 -0.00599 0.00024
Tl4 -0.00254 0.00337 -0.00505
Rb1 0.00076 0.00127 0.00062
Rb2 0.00166 -0.00281 -0.00293
Rb3 0.00038 -0.00287 -0.00524
Rb4 -0.00015 0.00070 -0.00159
P1 -0.00145 0.00292 0.00366
P2 -0.00059 -0.00115 -0.00559
P3 -0.00090 -0.00184 -0.00573
P4 0.00033 0.00458 0.00435
P5 -0.00582 0.00417 0.02072
P6 -0.00295 -0.00302 -0.00646
P7 0.00093 0.00070 -0.00721
P8 0.05938 -0.07859 0.18774
P9 0.05158 -0.01154 0.09488
P10 -0.00111 0.00204 -0.00461
P11 -0.00051 0.00368 -0.00325
P12 0.00393 0.00399 0.00715
O1 -0.00134 -0.00158 -0.00291
O2 -0.00068 0.00168 0.00421
O3 0.00397 -0.00099 0.00395
O4 0.00172 -0.00131 -0.00313
O5 0.00032 -0.00137 -0.00361
O6 0.00230 0.00006 0.00214
O7 -0.00055 -0.00052 0.00187
O8 -0.00217 -0.00127 -0.00257
O9 -0.00003 -0.00054 0.00006
O10 -0.00133 -0.00086 0.00409
O11 -0.00037 0.00145 -0.00001
O12 0.00133 -0.00314 -0.00332
O13 -0.00053 -0.00241 -0.00254
O14 -0.00091 0.00344 0.00489
O15 0.00306 -0.00035 0.00292
O16 0.00271 -0.01805 -0.01601
O17 0.03025 0.00997 -0.01257
O18 0.00173 0.00160 0.00344
O19 -0.00019 -0.00062 0.00200
O20 0.03117 -0.01479 0.00952
O21 -0.00091 0.00725 -0.00458
O22 -0.00004 0.00071 0.00264
O23 -0.00164 -0.00164 0.00193
O24 0.00388 -0.02823 0.05009
O25 -0.21017 0.16139 -0.33743
O26 -0.00117 -0.00346 0.00072
O27 0.00081 -0.00081 0.00191
O28 -0.00904 0.00368 -0.01465
O29 0.00119 0.00070 -0.00275
O30 0.00114 -0.00018 0.00272
O31 0.00077 -0.00347 0.00193
O32 -0.00482 0.00068 -0.00278
O33 0.04792 -0.02939 0.03034
O34 -0.00135 0.00145 0.00440
O35 -0.00084 -0.00163 0.00150
O36 0.00091 -0.00120 -0.00307

O25 moved by -0.00143 -0.00108 -0.01489
K1 0.00196 -0.00159 0.00395
K2 0.00009 -0.00031 0.00048
K3 0.00141 0.00092 -0.00322
K4 -0.00143 -0.00349 -0.00072
Tl1 0.00043 0.00259 -0.00068
Tl2 -0.00166 -0.00185 -0.00334
Tl3 0.00193 0.00436 0.00043
Tl4 0.00195 -0.00298 0.00439
Rb1 -0.00019 -0.00211 0.00051
Rb2 -0.00116 0.00308 0.00316
Rb3 -0.00063 0.00271 0.00547
Rb4 0.00027 -0.00006 0.00056
P1 0.00313 -0.00305 -0.00478
P2 -0.00209 -0.00054 0.00595
P3 0.00153 0.00378 0.00370
P4 0.00405 -0.00328 -0.00114
P5 0.00286 -0.00379 -0.02045
P6 0.00025 0.00184 0.00507
P7 0.00162 0.00133 0.00471
P8 -0.04776 0.06743 -0.17473
P9 -0.05698 0.01183 -0.09255
P10 -0.00294 -0.00027 0.00335
P11 0.00075 0.00027 0.00348
P12 -0.00003 -0.00222 -0.00698
O1 -0.00181 0.00015 0.00282
O2 0.00032 -0.00186 -0.00149
O3 0.00150 -0.00093 -0.00091
O4 0.00023 0.00388 0.00271
O5 0.00084 0.00393 0.00467
O6 0.00225 0.00033 -0.00109
O7 -0.00033 -0.00017 -0.00134
O8 -0.00337 0.00111 0.00077
O9 -0.00151 0.00020 0.00348
O10 0.00237 0.00152 -0.00252
O11 -0.00106 0.00018 -0.00358
O12 -0.00141 0.00139 -0.00113
O13 -0.00265 0.00098 0.00337
O14 -0.00093 -0.00160 -0.00175
O15 0.00114 0.00113 -0.00229
O16 -0.00260 0.01753 0.01456
O17 -0.02907 -0.00945 0.01283
O18 -0.00077 -0.00074 -0.00247
O19 -0.00224 -0.00399 -0.00270
O20 -0.03206 0.01504 -0.01039
O21 0.00226 -0.00717 0.00543
O22 0.00057 -0.00074 -0.00236
O23 0.00021 0.00050 -0.00437
O24 -0.00518 0.02695 -0.04967
O25 0.20349 -0.14948 0.32312
O26 -0.00093 -0.00283 -0.00222
O27 -0.00132 0.00135 -0.00321
O28 0.01117 -0.00200 0.01365
O29 0.00012 0.00264 0.00245
O30 0.00313 0.00002 -0.00262
O31 -0.00215 -0.00259 -0.00154
O32 0.00071 -0.00168 0.00241
O33 -0.04771 0.02948 -0.03050
O34 0.00069 0.00069 -0.00030
O35 0.00001 0.00155 -0.00165
O36 -0.00121 0.00008 0.00122

O26 moved by 0.01500 0.00001 -0.00002
K1 0.00081 -0.00168 0.00133
K2 -0.00278 -0.00112 -0.00116
K3 0.00030 -0.00009 -0.00059
K4 0.00075 0.00008 -0.00022
Tl1 0.00044 0.00061 0.00085
Tl2 -0.00080 -0.00045 -0.00040
Tl3 -0.00061 0.00000 0.00129
Tl4 -0.00201 -0.00079 0.00255
Rb1 0.00146 -0.00072 0.00071
Rb2 0.00099 -0.00065 -0.00055
Rb3 0.00025 -0.00014 -0.00011
Rb4 -0.00529 0.00157 0.00027
P1 0.00031 -0.00032 0.00025
P2 -0.00892 0.01083 -0.01624
P3 -0.00200 0.00323 0.00008
P4 0.00108 0.00073 0.00296
P5 -0.00112 0.00058 0.00019
P6 -0.00295 0.00177 -0.00059
P7 -0.00043 0.00935 -0.00231
P8 0.00288 -0.00034 0.00118
P9 -0.00080 -0.00015 0.00139
P10 0.09075 0.06313 0.00580
P11 0.09335 -0.02862 -0.06414
P12 0.00257 0.00072 -0.00020
O1 -0.00156 -0.00066 -0.00014
O2 0.00060 -0.00416 0.00131
O3 0.00423 -0.00195 0.00211
O4 0.00122 0.00107 -0.00075
O5 0.00026 0.00110 0.00031
O6 0.00784 -0.00009 0.00312
O7 -0.01122 0.01587 0.01082
O8 -0.00218 0.00009 -0.00125
O9 -0.00037 -0.00011 0.00127
O10 0.00226 -0.00333 0.00514
O11 -0.00020 -0.00015 -0.00249
O12 0.00074 -0.00081 -0.00339
O13 -0.00160 -0.00065 -0.00010
O14 -0.00021 -0.00153 0.00018
O15 -0.00594 -0.01424 0.00423
O16 -0.00005 -0.00027 -0.00064
O17 0.00036 -0.00002 -0.00005
O18 0.00071 0.00009 0.00034
O19 -0.00104 -0.00248 -0.00078
O20 -0.00119 0.00000 -0.00065
O21 0.00071 -0.00003 0.00059
O22 0.00109 -0.00050 -0.00001
O23 -0.00070 -0.00242 0.00018
O24 -0.00099 0.00006 -0.00082
O25 -0.00141 0.00075 -0.00115
O26 -0.19204 -0.01993 0.07054
O27 0.03020 -0.03170 -0.01239
O28 0.00079 0.00091 -0.00037
O29 0.00094 0.00191 -0.00061
O30 0.01902 0.04123 0.01186
O31 0.00575 -0.01072 0.00468
O32 -0.00244 -0.00056 -0.00031
O33 0.00023 -0.00030 0.00026
O34 -0.01056 -0.01930 -0.01457
O35 -0.01161 -0.00416 -0.00837
O36 0.00015 -0.00054 -0.00044

O26 moved by -0.01500 -0.00001 0.00002
K1 0.00007 0.00256 -0.00095
K2 0.00282 0.00114 0.00125
K3 0.00091 -0.00042 -0.00065
K4 -0.00015 0.00096 0.00016
Tl1 0.00040 -0.00029 -0.00080
Tl2 0.00013 -0.00093 0.00071
Tl3 0.00048 -0.00157 -0.00065
Tl4 0.00139 0.00118 -0.00323
Rb1 -0.00090 -0.00013 0.00041
Rb2 -0.00052 0.00096 0.00079
Rb3 -0.00052 -0.00002 0.00033
Rb4 0.00542 -0.00092 -0.00129
P1 0.00143 0.00015 -0.00136
P2 0.00622 -0.01258 0.01684
P3 0.00265 -0.00132 -0.00208
P4 0.00332 0.00052 0.00023
P5 -0.00183 -0.00025 0.00006
P6 0.00030 -0.00296 -0.00078
P7 0.00322 -0.00722 -0.00011
P8 0.00180 -0.00020 0.00107
P9 -0.00154 -0.00050 0.00110
P10 -0.09297 -0.06109 -0.00716
P11 -0.09172 0.03381 0.06563
P12 0.00126 0.00065 0.00028
O1 -0.00163 -0.00071 0.00001
O2 -0.00095 0.00403 0.00138
O3 0.00121 0.00004 0.00090
O4 0.00072 0.00154 0.00036
O5 0.00090 0.00149 0.00076
O6 -0.00332 0.00050 -0.00211
O7 0.01035 -0.01630 -0.01025
O8 -0.00336 -0.00023 -0.00055
O9 -0.00118 -0.00022 0.00226
O10 -0.00120 0.00405 -0.00365
O11 -0.00124 0.00179 -0.00111
O12 -0.00082 -0.00092 -0.00106
O13 -0.00158 -0.00076 0.00092
O14 -0.00167 0.00336 0.00294
O15 0.00993 0.01520 -0.00359
O16 0.00026 -0.00017 -0.00053
O17 0.00071 0.00055 -0.00010
O18 0.00022 0.00076 0.00060
O19 -0.00139 -0.00213 0.00006
O20 -0.00087 0.00062 -0.00045
O21 0.00061 0.00014 0.00029
O22 -0.00058 0.00047 0.00029
O23 -0.00077 0.00127 -0.00264
O24 -0.00012 -0.00028 -0.00104
O25 -0.00092 0.00067 -0.00095
O26 0.18838 0.01196 -0.07345
O27 -0.03187 0.03326 0.01157
O28 0.00098 0.00114 -0.00039
O29 0.00036 0.00144 0.00031
O30 -0.01543 -0.04243 -0.01205
O31 -0.00701 0.00447 -0.00419
O32 -0.00163 -0.00037 -0.00001
O33 0.00100 -0.00061 0.00041
O34 0.00984 0.02138 0.01843
O35 0.01094 0.00396 0.00820
O36 -0.00047 -0.00052 -0.00133

O26 moved by 0.00078 0.01498 -0.00001
K1 -0.00150 -0.00249 0.00611
K2 -0.00295 0.00224 -0.00310
K3 0.00086 -0.00200 -0.00062
K4 -0.00039 0.00271 -0.00020
Tl1 0.00182 -0.00022 -0.00424
Tl2 0.00033 -0.00249 0.00146
Tl3 0.00154 -0.00416 -0.00365
Tl4 -0.00091 0.00260 0.00620
Rb1 -0.00054 0.00351 -0.00106
Rb2 -0.00093 -0.00509 -0.00065
Rb3 -0.00069 -0.00705 -0.00046
Rb4 0.00015 0.00525 -0.00092
P1 0.00096 0.00384 -0.00213
P2 0.00931 -0.01496 0.01763
P3 0.00450 -0.01096 -0.00242
P4 0.00304 0.00380 0.00022
P5 -0.00197 0.00055 -0.00435
P6 0.00008 -0.01419 0.00077
P7 0.03764 -0.00024 0.01101
P8 0.00059 -0.00289 0.00141
P9 -0.00143 -0.00408 0.00056
P10 0.05162 0.22947 0.05120
P11 -0.00846 0.12591 0.05865
P12 0.00108 -0.00048 -0.00438
O1 -0.00079 -0.00184 0.00171
O2 -0.00273 0.00812 0.00269
O3 -0.00020 0.00414 -0.00148
O4 0.00080 -0.00080 -0.00014
O5 0.00109 0.00083 0.00224
O6 -0.00130 0.00086 -0.00320
O7 -0.00246 0.05997 0.05343
O8 -0.00331 -0.00112 0.00049
O9 -0.00096 -0.00343 0.00282
O10 -0.00493 0.00354 -0.00737
O11 -0.00167 0.00493 -0.00151
O12 -0.00039 -0.00285 -0.00208
O13 -0.00081 -0.00158 0.00206
O14 -0.00543 0.00830 0.00377
O15 -0.01930 0.05257 -0.02154
O16 0.00017 0.00127 0.00110
O17 0.00114 0.00252 0.00003
O18 0.00037 0.00643 -0.00013
O19 -0.00073 0.00277 -0.00120
O20 -0.00021 0.00259 -0.00026
O21 0.00120 0.00047 0.00341
O22 -0.00007 0.00320 -0.00004
O23 -0.00600 0.00293 -0.00761
O24 -0.00043 0.00170 -0.00135
O25 -0.00136 0.00189 -0.00144
O26 -0.02153 -0.51659 -0.20404
O27 -0.03752 0.01364 0.00473
O28 0.00084 0.00326 0.00097
O29 0.00002 -0.00023 0.00105
O30 0.03181 0.02581 0.00623
O31 -0.00773 -0.00811 -0.00317
O32 -0.00126 -0.00030 0.00164
O33 0.00036 0.00134 -0.00018
O34 -0.00350 0.03479 0.03315
O35 -0.00660 -0.01940 0.00664
O36 -0.00028 -0.00024 0.00159

O26 moved by -0.00078 -0.01498 0.00001
K1 0.00242 0.00353 -0.00580
K2 0.00300 -0.00220 0.00324
K3 0.00035 0.00151 -0.00063
K4 0.00102 -0.00173 0.00017
Tl1 -0.00100 0.00058 0.00434
Tl2 -0.00101 0.00114 -0.00117
Tl3 -0.00172 0.00266 0.00439
Tl4 0.00031 -0.00227 -0.00697
Rb1 0.00112 -0.00442 0.00220
Rb2 0.00144 0.00548 0.00091
Rb3 0.00044 0.00695 0.00066
Rb4 -0.00002 -0.00468 -0.00011
P1 0.00077 -0.00408 0.00105
P2 -0.01211 0.01346 -0.01748
P3 -0.00392 0.01304 0.00044
P4 0.00134 -0.00259 0.00298
P5 -0.00098 -0.00018 0.00462
P6 -0.00280 0.01319 -0.00213
P7 -0.03582 0.00215 -0.01372
P8 0.00411 0.00238 0.00084
P9 -0.00090 0.00348 0.00193
P10 -0.06334 -0.25544 -0.06180
P11 0.00544 -0.11806 -0.05127
P12 0.00277 0.00185 0.00451
O1 -0.00242 0.00050 -0.00186
O2 0.00240 -0.00843 0.00000
O3 0.00570 -0.00612 0.00454
O4 0.00114 0.00344 -0.00026
O5 0.00005 0.00175 -0.00119
O6 0.00589 -0.00049 0.00429
O7 0.00185 -0.05883 -0.05144
O8 -0.00222 0.00099 -0.00231
O9 -0.00058 0.00315 0.00068
O10 0.00598 -0.00290 0.00895
O11 0.00025 -0.00336 -0.00210
O12 0.00031 0.00115 -0.00235
O13 -0.00237 0.00018 -0.00125
O14 0.00368 -0.00656 -0.00068
O15 0.02408 -0.05403 0.02319
O16 0.00003 -0.00174 -0.00230
O17 -0.00008 -0.00203 -0.00017
O18 0.00057 -0.00565 0.00108
O19 -0.00170 -0.00743 0.00049
O20 -0.00186 -0.00201 -0.00085
O21 0.00012 -0.00037 -0.00254
O22 0.00061 -0.00328 0.00030
O23 0.00470 -0.00410 0.00529
O24 -0.00068 -0.00194 -0.00051
O25 -0.00097 -0.00049 -0.00066
O26 0.03052 0.53681 0.20505
O27 0.03700 -0.01351 -0.00583
O28 0.00092 -0.00124 -0.00174
O29 0.00129 0.00361 -0.00137
O30 -0.02872 -0.02656 -0.00635
O31 0.00641 0.00224 0.00357
O32 -0.00283 -0.00063 -0.00198
O33 0.00086 -0.00226 0.00086
O34 0.00318 -0.03392 -0.03061
O35 0.00607 0.01915 -0.00771
O36 -0.00003 -0.00081 -0.00339

O26 moved by 0.00143 0.00108 0.01489
K1 0.00054 0.00219 0.00361
K2 -0.00243 0.00023 -0.00057
K3 0.00075 -0.00099 -0.00137
K4 -0.00142 0.00333 -0.00308
Tl1 0.00301 -0.00341 -0.00600
Tl2 -0.00024 -0.00108 -0.00078
Tl3 0.00174 -0.00401 -0.00423
Tl4 0.00175 0.00421 0.00475
Rb1 -0.00163 0.00161 -0.00524
Rb2 -0.00090 -0.00315 0.00031
Rb3 -0.00040 -0.00330 -0.00004
Rb4 0.00237 0.00173 -0.00032
P1 0.00150 0.00284 -0.00547
P2 0.00120 -0.00609 0.02299
P3 0.00244 -0.00376 0.00138
P4 0.00422 0.00181 -0.00418
P5 -0.00290 -0.00150 -0.00511
P6 0.00013 -0.00557 0.00354
P7 0.00636 0.00291 0.00668
P8 0.00043 -0.00193 -0.00169
P9 -0.00201 -0.00227 -0.00203
P10 0.00963 0.05289 0.09305
P11 -0.04417 0.09034 0.19425
P12 0.00056 -0.00006 -0.00566
O1 -0.00069 -0.00196 0.00277
O2 -0.00150 0.00194 -0.00157
O3 0.00087 0.00137 -0.00129
O4 0.00045 0.00121 0.00207
O5 0.00183 0.00210 0.00332
O6 0.00023 0.00030 -0.00444
O7 -0.00435 0.03377 0.01307
O8 -0.00387 -0.00083 0.00237
O9 -0.00157 -0.00286 0.00431
O10 0.00749 -0.00545 -0.00452
O11 -0.00141 0.00330 -0.00315
O12 -0.00200 -0.00187 0.00096
O13 -0.00062 -0.00146 0.00360
O14 -0.00145 0.00204 -0.00131
O15 -0.00101 -0.00999 -0.01413
O16 0.00022 0.00172 0.00208
O17 0.00101 0.00246 0.00147
O18 0.00000 0.00271 -0.00159
O19 -0.00117 -0.00095 -0.00194
O20 0.00010 0.00219 0.00067
O21 0.00125 0.00042 0.00293
O22 0.00041 0.00124 -0.00136
O23 -0.00151 0.00017 -0.00339
O24 -0.00056 0.00063 0.00025
O25 -0.00027 0.00090 0.00029
O26 0.05486 -0.25464 -0.35481
O27 -0.01908 0.01063 -0.01383
O28 0.00083 0.00301 0.00190
O29 0.00022 0.00003 0.00242
O30 0.02170 0.02162 -0.01387
O31 0.00007 -0.00767 -0.00247
O32 -0.00105 -0.00007 0.00243
O33 0.00037 -0.00023 0.00147
O34 -0.00574 0.05686 0.03184
O35 -0.02396 0.01041 0.05687
O36 -0.00060 -0.00003 0.00185

O26 moved by -0.00143 -0.00108 -0.01489
K1 0.00034 -0.00129 -0.00321
K2 0.00244 -0.00018 0.00069
K3 0.00047 0.00047 0.00013
K4 0.00198 -0.00224 0.00301
Tl1 -0.00212 0.00363 0.00595
Tl2 -0.00043 -0.00030 0.00106
Tl3 -0.00189 0.00246 0.00488
Tl4 -0.00231 -0.00375 -0.00532
Rb1 0.00220 -0.00246 0.00637
Rb2 0.00137 0.00343 -0.00008
Rb3 0.00013 0.00309 0.00027
Rb4 -0.00226 -0.00107 -0.00074
P1 0.00025 -0.00298 0.00433
P2 -0.00384 0.00436 -0.02250
P3 -0.00178 0.00564 -0.00333
P4 0.00019 -0.00055 0.00732
P5 -0.00007 0.00180 0.00532
P6 -0.00279 0.00430 -0.00492
P7 -0.00339 -0.00094 -0.00902
P8 0.00424 0.00136 0.00391
P9 -0.00035 0.00160 0.00451
P10 -0.01407 -0.05397 -0.09434
P11 0.03729 -0.07505 -0.18107
P12 0.00328 0.00144 0.00567
O1 -0.00250 0.00058 -0.00287
O2 0.00112 -0.00210 0.00427
O3 0.00455 -0.00325 0.00429
O4 0.00149 0.00139 -0.00244
O5 -0.00065 0.00051 -0.00222
O6 0.00428 0.00009 0.00546
O7 0.00355 -0.03319 -0.01219
O8 -0.00168 0.00068 -0.00414
O9 0.00001 0.00250 -0.00077
O10 -0.00645 0.00617 0.00603
O11 -0.00004 -0.00164 -0.00049
O12 0.00191 0.00014 -0.00537
O13 -0.00256 0.00006 -0.00275
O14 -0.00044 -0.00014 0.00447
O15 0.00501 0.01126 0.01446
O16 -0.00001 -0.00213 -0.00323
O17 0.00007 -0.00189 -0.00160
O18 0.00093 -0.00183 0.00254
O19 -0.00125 -0.00365 0.00119
O20 -0.00215 -0.00156 -0.00176
O21 0.00008 -0.00029 -0.00204
O22 0.00011 -0.00126 0.00165
O23 0.00002 -0.00126 0.00085
O24 -0.00055 -0.00084 -0.00208
O25 -0.00206 0.00053 -0.00239
O26 -0.04886 0.23912 0.33845
O27 0.01832 -0.01008 0.01225
O28 0.00093 -0.00095 -0.00264
O29 0.00107 0.00330 -0.00271
O30 -0.01736 -0.02161 0.01436
O31 -0.00154 0.00157 0.00278
O32 -0.00302 -0.00087 -0.00272
O33 0.00085 -0.00067 -0.00081
O34 0.00551 -0.05608 -0.02853
O35 0.02216 -0.01038 -0.05455
O36 0.00028 -0.00102 -0.00357

O27 moved by 0.01500 0.00001 -0.00002
K1 -0.00296 -0.00026 0.00278
K2 -0.00786 -0.00051 0.00414
K3 0.00023 0.00027 -0.00049
K4 -0.00081 0.00211 -0.00232
Tl1 0.00370 -0.00274 -0.00234
Tl2 -0.00036 0.00038 -0.00353
Tl3 -0.00067 0.00023 0.00021
Tl4 0.00305 0.00190 0.00071
Rb1 0.00107 -0.00160 0.00032
Rb2 0.00112 0.00188 -0.00018
Rb3 0.00043 -0.00274 -0.00025
Rb4 -0.00243 -0.00399 -0.00211
P1 0.00106 -0.00057 -0.00215
P2 0.09454 -0.01239 0.02442
P3 -0.00478 0.01485 0.01034
P4 0.00221 -0.00027 -0.00177
P5 -0.00282 -0.00142 -0.00245
P6 -0.00546 0.00580 -0.00075
P7 -0.00530 0.00518 -0.00027
P8 0.00238 -0.00085 -0.00154
P9 -0.00091 0.00104 -0.00042
P10 0.01218 0.03116 0.00903
P11 0.25885 -0.02095 0.05404
P12 0.00251 0.00155 -0.00142
O1 -0.00170 -0.00092 0.00079
O2 -0.00703 -0.02499 0.00113
O3 0.00604 -0.00470 0.00171
O4 0.00098 0.00230 0.00089
O5 0.00125 0.00248 0.00189
O6 0.05405 -0.02754 0.04916
O7 0.05126 0.01277 0.01214
O8 -0.00285 0.00041 0.00088
O9 -0.00122 -0.00011 0.00207
O10 -0.01846 -0.00080 0.00169
O11 -0.00046 -0.00354 -0.00700
O12 0.00030 -0.00001 -0.00018
O13 -0.00089 -0.00088 0.00194
O14 0.00059 -0.00244 -0.00047
O15 0.00463 -0.00527 0.00167
O16 -0.00005 0.00099 0.00089
O17 0.00002 0.00016 0.00133
O18 0.00204 -0.00047 -0.00020
O19 -0.00232 -0.00766 -0.00258
O20 -0.00067 0.00007 0.00016
O21 0.00176 0.00042 0.00170
O22 0.00161 -0.00236 0.00045
O23 0.00058 -0.00154 -0.00131
O24 -0.00140 -0.00050 0.00043
O25 -0.00072 0.00030 0.00002
O26 0.03059 -0.04277 -0.02015
O27 -0.48048 0.11658 -0.15449
O28 0.00067 0.00058 0.00034
O29 0.00096 0.00170 0.00042
O30 -0.00556 -0.00237 -0.00104
O31 0.00237 -0.00322 -0.00056
O32 -0.00239 -0.00072 0.00051
O33 0.00016 -0.00126 0.00119
O34 -0.00023 -0.00465 -0.00363
O35 0.01823 -0.01763 0.02425
O36 -0.00057 -0.00045 -0.00002

O27 moved by -0.01500 -0.00001 0.00002
K1 0.00385 0.00112 -0.00233
K2 0.00766 0.00055 -0.00396
K3 0.00098 -0.00077 -0.00076
K4 0.00138 -0.00104 0.00222
Tl1 -0.00279 0.00297 0.00232
Tl2 -0.00037 -0.00172 0.00373
Tl3 0.00052 -0.00176 0.00044
Tl4 -0.00359 -0.00145 -0.00135
Rb1 -0.00047 0.00069 0.00077
Rb2 -0.00062 -0.00152 0.00041
Rb3 -0.00067 0.00253 0.00046
Rb4 0.00251 0.00461 0.00110
P1 0.00068 0.00039 0.00098
P2 -0.09816 0.01268 -0.02643
P3 0.00518 -0.01261 -0.01188
P4 0.00215 0.00149 0.00490
P5 -0.00016 0.00171 0.00261
P6 0.00271 -0.00685 -0.00061
P7 0.00775 -0.00302 -0.00218
P8 0.00231 0.00029 0.00371
P9 -0.00143 -0.00164 0.00286
P10 -0.01591 -0.02883 -0.01006
P11 -0.23149 0.01913 -0.04482
P12 0.00133 -0.00015 0.00146
O1 -0.00148 -0.00046 -0.00088
O2 0.00705 0.02397 0.00152
O3 -0.00047 0.00272 0.00131
O4 0.00096 0.00034 -0.00126
O5 -0.00008 0.00014 -0.00078
O6 -0.05093 0.02857 -0.04937
O7 -0.05003 -0.01246 -0.01116
O8 -0.00267 -0.00053 -0.00264
O9 -0.00033 -0.00023 0.00148
O10 0.01955 0.00114 0.00075
O11 -0.00092 0.00514 0.00327
O12 -0.00039 -0.00171 -0.00424
O13 -0.00228 -0.00053 -0.00108
O14 -0.00241 0.00419 0.00354
O15 -0.00041 0.00594 -0.00103
O16 0.00025 -0.00140 -0.00202
O17 0.00104 0.00038 -0.00143
O18 -0.00108 0.00131 0.00113
O19 -0.00013 0.00290 0.00176
O20 -0.00137 0.00053 -0.00123
O21 -0.00043 -0.00029 -0.00078
O22 -0.00105 0.00228 -0.00018
O23 -0.00198 0.00037 -0.00113
O24 0.00027 0.00026 -0.00224
O25 -0.00159 0.00111 -0.00209
O26 -0.03146 0.03514 0.01779
O27 0.45086 -0.11098 0.14586
O28 0.00109 0.00145 -0.00107
O29 0.00034 0.00165 -0.00070
O30 0.00967 0.00221 0.00113
O31 -0.00372 -0.00288 0.00092
O32 -0.00168 -0.00021 -0.00081
O33 0.00106 0.00033 -0.00049
O34 -0.00042 0.00667 0.00759
O35 -0.01836 0.01672 -0.02324
O36 0.00026 -0.00060 -0.00174

O27 moved by 0.00078 0.01498 -0.00001
K1 0.00043 0.00154 0.00101
K2 0.00020 0.00344 -0.00112
K3 0.00078 -0.00127 -0.00106
K4 0.00104 -0.00055 0.00174
Tl1 -0.00089 0.00358 0.00111
Tl2 0.00028 -0.00128 0.00271
Tl3 0.00034 -0.00204 0.00055
Tl4 -0.00206 -0.00561 0.00131
Rb1 -0.00025 0.00088 0.00043
Rb2 -0.00059 -0.00279 0.00102
Rb3 -0.00078 -0.00170 -0.00119
Rb4 -0.00041 0.00111 -0.00227
P1 0.00070 -0.00004 0.00178
P2 -0.02965 0.11237 -0.08162
P3 0.01262 -0.01652 -0.02350
P4 0.00277 0.00211 0.00265
P5 -0.00092 0.00266 -0.00006
P6 0.00135 -0.00844 0.00127
P7 0.00551 -0.00566 -0.00216
P8 0.00216 -0.00026 0.00306
P9 -0.00122 -0.00241 0.00250
P10 0.00006 -0.01561 -0.00640
P11 0.00107 0.07677 -0.01312
P12 0.00186 -0.00052 0.00091
O1 -0.00182 -0.00035 -0.00094
O2 -0.01837 0.05688 -0.01183
O3 -0.00280 0.00342 0.00065
O4 0.00099 0.00028 -0.00132
O5 0.00013 -0.00014 -0.00006
O6 -0.00734 -0.00666 -0.00786
O7 0.02718 -0.01044 0.00948
O8 -0.00310 -0.00076 -0.00167
O9 -0.00054 -0.00036 0.00054
O10 -0.00148 -0.00874 -0.01162
O11 -0.00325 0.00463 0.00483
O12 -0.00015 -0.00177 -0.00273
O13 -0.00160 -0.00120 0.00025
O14 -0.00196 0.00582 0.00376
O15 -0.00110 0.00432 -0.00124
O16 0.00016 -0.00103 -0.00116
O17 0.00101 0.00072 -0.00086
O18 -0.00012 0.00227 0.00008
O19 -0.00011 0.00620 0.00398
O20 -0.00127 0.00067 -0.00100
O21 0.00035 -0.00072 0.00120
O22 -0.00105 0.00219 -0.00111
O23 -0.00124 0.00187 -0.00157
O24 -0.00008 0.00022 -0.00206
O25 -0.00179 0.00140 -0.00207
O26 -0.03164 0.01022 0.01062
O27 0.09189 -0.23087 0.14545
O28 0.00095 0.00188 -0.00069
O29 0.00061 0.00193 -0.00098
O30 0.00020 0.00819 0.00375
O31 -0.00141 -0.00107 0.00022
O32 -0.00197 -0.00019 -0.00061
O33 0.00037 0.00133 -0.00084
O34 -0.00208 0.00412 0.00618
O35 -0.03191 0.00606 -0.02715
O36 -0.00001 -0.00011 -0.00113

O27 moved by -0.00078 -0.01498 0.00001
K1 0.00046 -0.00064 -0.00065
K2 -0.00010 -0.00341 0.00122
K3 0.00044 0.00076 -0.00020
K4 -0.00044 0.00158 -0.00179
Tl1 0.00172 -0.00326 -0.00106
Tl2 -0.00096 -0.00008 -0.00240
Tl3 -0.00047 0.00048 0.00011
Tl4 0.00144 0.00598 -0.00200
Rb1 0.00081 -0.00175 0.00069
Rb2 0.00105 0.00309 -0.00076
Rb3 0.00050 0.00158 0.00141
Rb4 0.00055 -0.00048 0.00124
P1 0.00105 -0.00015 -0.00290
P2 0.02370 -0.11222 0.07632
P3 -0.01182 0.01832 0.02115
P4 0.00162 -0.00088 0.00053
P5 -0.00204 -0.00232 0.00031
P6 -0.00397 0.00723 -0.00260
P7 -0.00293 0.00766 -0.00033
P8 0.00252 -0.00027 -0.00081
P9 -0.00113 0.00177 -0.00002
P10 -0.00430 0.01718 0.00508
P11 -0.00230 -0.07297 0.01320
P12 0.00197 0.00189 -0.00083
O1 -0.00137 -0.00101 0.00081
O2 0.01752 -0.05477 0.01382
O3 0.00815 -0.00530 0.00237
O4 0.00095 0.00234 0.00094
O5 0.00104 0.00273 0.00113
O6 0.01148 0.00696 0.00868
O7 -0.02801 0.00967 -0.00893
O8 -0.00244 0.00062 -0.00013
O9 -0.00101 0.00004 0.00299
O10 0.00268 0.00917 0.01309
O11 0.00176 -0.00293 -0.00833
O12 0.00006 0.00005 -0.00171
O13 -0.00159 -0.00021 0.00057
O14 0.00011 -0.00397 -0.00063
O15 0.00530 -0.00350 0.00186
O16 0.00004 0.00058 -0.00002
O17 0.00006 -0.00019 0.00073
O18 0.00104 -0.00143 0.00086
O19 -0.00230 -0.01072 -0.00464
O20 -0.00078 -0.00006 -0.00009
O21 0.00096 0.00083 -0.00033
O22 0.00155 -0.00221 0.00136
O23 -0.00020 -0.00300 -0.00088
O24 -0.00102 -0.00045 0.00021
O25 -0.00053 0.00001 -0.00003
O26 0.02995 -0.01627 -0.01229
O27 -0.08778 0.22778 -0.13994
O28 0.00081 0.00017 -0.00006
O29 0.00069 0.00143 0.00068
O30 0.00419 -0.00852 -0.00374
O31 0.00001 -0.00497 0.00016
O32 -0.00210 -0.00074 0.00029
O33 0.00086 -0.00224 0.00152
O34 0.00146 -0.00194 -0.00207
O35 0.03146 -0.00607 0.02750
O36 -0.00031 -0.00094 -0.00065

O27 moved by 0.00143 0.00108 0.01489
K1 0.00067 0.00110 0.00230
K2 -0.00133 -0.00112 0.00285
K3 0.00062 -0.00008 -0.00149
K4 -0.00093 0.00267 -0.00300
Tl1 0.00192 -0.00367 -0.00690
Tl2 -0.00284 0.00225 -0.00621
Tl3 -0.00029 0.00014 -0.00064
Tl4 0.00231 0.00565 0.00110
Rb1 0.00149 -0.00309 -0.00252
Rb2 0.00068 0.00174 0.00039
Rb3 -0.00015 -0.00178 0.00041
Rb4 -0.00157 -0.00306 -0.00063
P1 0.00098 0.00100 -0.00615
P2 0.04615 -0.06056 0.17730
P3 -0.00396 0.00641 0.02018
P4 0.00167 -0.00121 -0.00414
P5 -0.00278 -0.00314 -0.00505
P6 -0.00317 0.00362 0.00199
P7 -0.00012 0.00516 0.00282
P8 0.00238 -0.00126 -0.00444
P9 -0.00151 0.00146 -0.00249
P10 0.00024 0.00259 0.00622
P11 0.04716 -0.00617 0.09039
P12 0.00161 0.00213 -0.00336
O1 -0.00075 -0.00175 0.00238
O2 0.00258 -0.02018 -0.01284
O3 0.00388 -0.00287 -0.00134
O4 0.00090 0.00308 0.00269
O5 0.00207 0.00295 0.00314
O6 0.03076 -0.01590 0.01156
O7 0.02690 0.00732 -0.01278
O8 -0.00261 0.00081 0.00289
O9 -0.00131 -0.00161 0.00464
O10 0.00301 -0.02534 0.05345
O11 -0.00227 0.00764 -0.00689
O12 -0.00065 0.00021 0.00067
O13 -0.00048 -0.00076 0.00320
O14 -0.00032 -0.00209 -0.00119
O15 0.00188 -0.00037 -0.00275
O16 -0.00026 0.00206 0.00257
O17 -0.00004 0.00060 0.00297
O18 0.00088 -0.00043 -0.00078
O19 -0.00144 -0.00627 -0.00481
O20 0.00010 0.00010 0.00115
O21 0.00110 0.00069 0.00248
O22 0.00155 -0.00200 -0.00100
O23 -0.00046 -0.00140 -0.00232
O24 -0.00206 -0.00121 0.00196
O25 0.00019 -0.00018 0.00145
O26 -0.01251 0.00027 -0.01385
O27 -0.18367 0.13829 -0.32825
O28 0.00063 0.00051 0.00132
O29 0.00070 0.00089 0.00171
O30 -0.00057 0.00202 -0.00238
O31 -0.00040 -0.00441 -0.00214
O32 -0.00195 -0.00051 0.00134
O33 0.00060 -0.00210 0.00245
O34 0.00014 0.00057 -0.00003
O35 0.04521 -0.02899 0.02973
O36 -0.00052 -0.00040 0.00068

O27 moved by -0.00143 -0.00108 -0.01489
K1 0.00020 -0.00020 -0.00196
K2 0.00138 0.00116 -0.00273
K3 0.00060 -0.00043 0.00026
K4 0.00153 -0.00164 0.00297
Tl1 -0.00108 0.00398 0.00695
Tl2 0.00222 -0.00370 0.00659
Tl3 0.00016 -0.00172 0.00128
Tl4 -0.00292 -0.00527 -0.00174
Rb1 -0.00095 0.00228 0.00365
Rb2 -0.00020 -0.00145 -0.00016
Rb3 -0.00012 0.00164 -0.00019
Rb4 0.00172 0.00374 -0.00042
P1 0.00077 -0.00117 0.00507
P2 -0.05576 0.06941 -0.18892
P3 0.00460 -0.00453 -0.02221
P4 0.00275 0.00248 0.00735
P5 -0.00018 0.00347 0.00535
P6 0.00052 -0.00484 -0.00339
P7 0.00272 -0.00318 -0.00529
P8 0.00229 0.00072 0.00673
P9 -0.00084 -0.00213 0.00502
P10 -0.00439 -0.00122 -0.00760
P11 -0.04459 0.00930 -0.09005
P12 0.00223 -0.00077 0.00343
O1 -0.00244 0.00039 -0.00251
O2 -0.00284 0.02014 0.01580
O3 0.00155 0.00097 0.00436
O4 0.00104 -0.00048 -0.00309
O5 -0.00090 -0.00036 -0.00209
O6 -0.02738 0.01670 -0.01088
O7 -0.02796 -0.00798 0.01291
O8 -0.00295 -0.00096 -0.00471
O9 -0.00024 0.00128 -0.00113
O10 -0.00165 0.02699 -0.05429
O11 0.00080 -0.00597 0.00330
O12 0.00056 -0.00195 -0.00511
O13 -0.00272 -0.00065 -0.00240
O14 -0.00154 0.00395 0.00434
O15 0.00228 0.00122 0.00333
O16 0.00047 -0.00251 -0.00377
O17 0.00112 -0.00005 -0.00313
O18 0.00005 0.00128 0.00174
O19 -0.00097 0.00170 0.00410
O20 -0.00217 0.00052 -0.00227
O21 0.00021 -0.00058 -0.00164
O22 -0.00105 0.00199 0.00129
O23 -0.00098 0.00028 -0.00014
O24 0.00097 0.00101 -0.00384
O25 -0.00253 0.00162 -0.00358
O26 0.01007 -0.00620 0.01262
O27 0.18809 -0.14837 0.34082
O28 0.00114 0.00155 -0.00209
O29 0.00060 0.00246 -0.00201
O30 0.00489 -0.00212 0.00252
O31 -0.00101 -0.00163 0.00251
O32 -0.00212 -0.00042 -0.00165
O33 0.00062 0.00121 -0.00181
O34 -0.00081 0.00164 0.00422
O35 -0.04504 0.02804 -0.02924
O36 0.00020 -0.00065 -0.00244

O28 moved by 0.01500 0.00001 -0.00002
K1 0.00010 0.00061 -0.00012
K2 -0.00020 0.00020 0.00010
K3 -0.00206 -0.00141 -0.00172
K4 -0.00038 -0.00029 0.00162
Tl1 0.00094 -0.00003 -0.00030
Tl2 0.00041 -0.00240 0.00082
Tl3 -0.00625 0.00005 0.00080
Tl4 0.00041 -0.00063 -0.00019
Rb1 0.00095 -0.00131 -0.00026
Rb2 0.00119 -0.00022 -0.00004
Rb3 -0.00007 0.00038 0.00081
Rb4 -0.00025 0.00067 0.00007
P1 -0.00279 0.00703 -0.00214
P2 -0.00107 -0.00065 0.00085
P3 0.00057 0.00152 -0.00075
P4 0.00004 0.00288 0.00122
P5 -0.00392 0.00284 0.00135
P6 -0.00194 -0.00055 0.00033
P7 0.00100 0.00086 -0.00039
P8 -0.00621 0.01271 -0.01668
P9 0.09411 -0.03464 -0.06685
P10 -0.00153 0.00071 -0.00066
P11 0.00046 0.00204 0.00021
P12 0.09192 0.05874 0.00515
O1 -0.00822 -0.01773 0.00469
O2 -0.00026 -0.00033 0.00115
O3 0.00270 -0.00097 0.00119
O4 0.00186 -0.00069 -0.00127
O5 0.00071 0.00098 -0.00001
O6 0.00213 0.00013 0.00025
O7 -0.00057 -0.00052 0.00021
O8 -0.00220 0.00014 -0.00052
O9 -0.00051 -0.00163 0.00334
O10 -0.00010 0.00062 0.00032
O11 -0.00064 0.00064 -0.00176
O12 0.00092 -0.00128 -0.00226
O13 0.00005 -0.00180 0.00120
O14 -0.00074 0.00074 0.00105
O15 0.00195 0.00050 0.00011
O16 0.00091 -0.00478 -0.00073
O17 -0.01003 0.01515 0.00901
O18 0.00081 0.00055 0.00021
O19 -0.00149 -0.00250 -0.00061
O20 0.00454 -0.00014 0.00236
O21 0.00123 -0.00104 -0.00025
O22 0.00079 -0.00016 -0.00023
O23 -0.00035 -0.00033 -0.00168
O24 0.00033 -0.00278 0.00313
O25 0.03208 -0.03336 -0.01215
O26 -0.00114 -0.00318 -0.00079
O27 -0.00047 0.00036 -0.00090
O28 -0.19017 -0.00642 0.08349
O29 0.00548 -0.00383 0.00225
O30 0.00183 -0.00010 -0.00023
O31 -0.00075 -0.00286 -0.00011
O32 0.01465 0.04254 0.01187
O33 -0.01043 -0.00525 -0.01066
O34 0.00002 0.00084 0.00215
O35 -0.00065 0.00019 -0.00005
O36 -0.00968 -0.02081 -0.01697

O28 moved by -0.01500 -0.00001 0.00002
K1 0.00078 0.00027 0.00050
K2 0.00024 -0.00016 0.00002
K3 0.00328 0.00092 0.00050
K4 0.00099 0.00134 -0.00168
Tl1 -0.00009 0.00033 0.00034
Tl2 -0.00108 0.00108 -0.00055
Tl3 0.00611 -0.00165 -0.00018
Tl4 -0.00102 0.00104 -0.00048
Rb1 -0.00038 0.00046 0.00138
Rb2 -0.00071 0.00052 0.00028
Rb3 -0.00018 -0.00055 -0.00059
Rb4 0.00037 -0.00003 -0.00110
P1 0.00426 -0.00730 0.00097
P2 -0.00162 -0.00104 -0.00046
P3 0.00006 0.00042 -0.00123
P4 0.00435 -0.00160 0.00196
P5 0.00094 -0.00247 -0.00108
P6 -0.00073 -0.00062 -0.00172
P7 0.00154 0.00118 -0.00209
P8 0.01087 -0.01318 0.01872
P9 -0.09763 0.03232 0.06763
P10 -0.00252 0.00106 -0.00061
P11 -0.00022 0.00189 0.00005
P12 -0.08991 -0.05777 -0.00500
O1 0.00527 0.01619 -0.00485
O2 -0.00010 0.00014 0.00155
O3 0.00275 -0.00095 0.00184
O4 0.00012 0.00329 0.00088
O5 0.00045 0.00160 0.00108
O6 0.00241 0.00026 0.00080
O7 -0.00031 -0.00016 0.00031
O8 -0.00334 -0.00030 -0.00128
O9 -0.00100 0.00131 0.00020
O10 0.00117 0.00005 0.00124
O11 -0.00079 0.00098 -0.00186
O12 -0.00100 -0.00045 -0.00218
O13 -0.00322 0.00038 -0.00037
O14 -0.00111 0.00110 0.00208
O15 0.00225 0.00028 0.00051
O16 -0.00070 0.00427 -0.00044
O17 0.01108 -0.01486 -0.00922
O18 0.00012 0.00029 0.00074
O19 -0.00094 -0.00211 -0.00012
O20 -0.00657 0.00075 -0.00343
O21 0.00009 0.00115 0.00111
O22 -0.00027 0.00012 0.00051
O23 -0.00108 -0.00080 -0.00077
O24 -0.00143 0.00253 -0.00494
O25 -0.03320 0.03373 0.00958
O26 -0.00095 -0.00311 -0.00071
O27 -0.00005 0.00019 -0.00042
O28 0.19321 0.01069 -0.08222
O29 -0.00425 0.00734 -0.00262
O30 0.00243 -0.00006 0.00033
O31 -0.00063 -0.00320 0.00049
O32 -0.01811 -0.04245 -0.01196
O33 0.01147 0.00449 0.01127
O34 -0.00068 0.00130 0.00196
O35 -0.00018 -0.00026 -0.00012
O36 0.00946 0.01980 0.01543

O28 moved by 0.00078 0.01498 -0.00001
K1 0.00043 -0.00039 0.00090
K2 0.00011 -0.00126 0.00027
K3 -0.00197 0.00178 -0.00323
K4 -0.00021 0.00200 0.00411
Tl1 -0.00058 -0.00986 -0.00083
Tl2 -0.00179 -0.00375 0.00684
Tl3 0.00028 0.00663 -0.00044
Tl4 -0.00144 0.00266 -0.00083
Rb1 -0.00088 -0.00610 -0.00053
Rb2 -0.00065 0.00411 -0.00181
Rb3 0.00068 -0.00038 -0.00285
Rb4 0.00128 -0.00223 -0.00347
P1 0.03903 -0.00530 0.01220
P2 -0.00213 -0.00221 0.00196
P3 -0.00048 0.00245 -0.00450
P4 0.00161 -0.01340 0.00191
P5 0.00184 -0.01021 -0.00109
P6 -0.00109 0.00170 -0.00299
P7 0.00096 0.00296 -0.00377
P8 0.01413 -0.01437 0.01886
P9 -0.01236 0.11708 0.05623
P10 -0.00291 -0.00084 -0.00551
P11 0.00088 -0.00038 -0.00161
P12 0.06183 0.25183 0.05742
O1 -0.02643 0.05474 -0.02357
O2 -0.00019 0.00013 0.00211
O3 0.00372 -0.00199 0.00332
O4 -0.00315 0.00961 0.00230
O5 0.00064 0.00609 -0.00042
O6 0.00267 0.00142 0.00001
O7 -0.00038 0.00090 0.00064
O8 -0.00178 0.00719 -0.00085
O9 -0.00521 0.00542 -0.00609
O10 -0.00029 0.00253 -0.00086
O11 -0.00034 0.00094 0.00048
O12 0.00023 0.00289 -0.00179
O13 -0.00400 0.00367 -0.00204
O14 -0.00106 -0.00031 0.00225
O15 0.00318 -0.00038 0.00230
O16 -0.00242 0.00691 0.00035
O17 -0.00114 0.06167 0.04751
O18 0.00046 -0.00054 0.00139
O19 -0.00106 -0.00335 0.00109
O20 -0.00564 -0.00076 -0.00471
O21 -0.00019 0.00397 0.00053
O22 0.00039 -0.00302 0.00127
O23 -0.00105 -0.00253 0.00027
O24 -0.00357 0.00166 -0.00696
O25 -0.03834 0.01533 0.00370
O26 -0.00117 -0.00088 0.00109
O27 -0.00070 0.00116 -0.00122
O28 -0.02325 -0.53805 -0.19897
O29 -0.00589 -0.00220 -0.00323
O30 0.00288 0.00042 0.00237
O31 -0.00063 -0.00383 0.00106
O32 0.02858 0.02842 0.00741
O33 -0.00434 -0.01832 0.00561
O34 -0.00039 0.00161 0.00468
O35 -0.00116 0.00138 0.00077
O36 -0.00548 0.03559 0.03099

O28 moved by -0.00078 -0.01498 0.00001
K1 0.00046 0.00126 -0.00052
K2 -0.00006 0.00129 -0.00014
K3 0.00317 -0.00230 0.00197
K4 0.00081 -0.00090 -0.00412
Tl1 0.00142 0.01013 0.00090
Tl2 0.00108 0.00222 -0.00646
Tl3 -0.00043 -0.00809 0.00109
Tl4 0.00080 -0.00218 0.00012
Rb1 0.00143 0.00518 0.00163
Rb2 0.00113 -0.00375 0.00203
Rb3 -0.00093 0.00018 0.00303
Rb4 -0.00114 0.00284 0.00239
P1 -0.03659 0.00519 -0.01309
P2 -0.00057 0.00050 -0.00157
P3 0.00110 -0.00054 0.00250
P4 0.00281 0.01449 0.00127
P5 -0.00475 0.01041 0.00133
P6 -0.00158 -0.00286 0.00159
P7 0.00158 -0.00089 0.00123
P8 -0.00932 0.01363 -0.01635
P9 0.01354 -0.12173 -0.06065
P10 -0.00115 0.00261 0.00418
P11 -0.00064 0.00428 0.00187
P12 -0.05081 -0.22244 -0.04855
O1 0.02259 -0.05393 0.02243
O2 -0.00016 -0.00030 0.00060
O3 0.00173 0.00007 -0.00028
O4 0.00500 -0.00691 -0.00266
O5 0.00053 -0.00345 0.00148
O6 0.00188 -0.00101 0.00104
O7 -0.00050 -0.00157 -0.00012
O8 -0.00376 -0.00727 -0.00094
O9 0.00354 -0.00569 0.00946
O10 0.00136 -0.00185 0.00241
O11 -0.00111 0.00071 -0.00410
O12 -0.00033 -0.00458 -0.00264
O13 0.00078 -0.00502 0.00283
O14 -0.00079 0.00213 0.00090
O15 0.00103 0.00114 -0.00165
O16 0.00261 -0.00724 -0.00152
O17 0.00198 -0.06298 -0.04913
O18 0.00047 0.00138 -0.00042
O19 -0.00135 -0.00126 -0.00179
O20 0.00352 0.00138 0.00355
O21 0.00150 -0.00380 0.00034
O22 0.00013 0.00295 -0.00097
O23 -0.00040 0.00136 -0.00268
O24 0.00248 -0.00186 0.00506
O25 0.03602 -0.01348 -0.00605
O26 -0.00093 -0.00539 -0.00258
O27 0.00019 -0.00060 -0.00010
O28 0.01418 0.51330 0.19621
O29 0.00711 0.00539 0.00290
O30 0.00139 -0.00058 -0.00223
O31 -0.00075 -0.00226 -0.00066
O32 -0.03142 -0.02870 -0.00751
O33 0.00526 0.01764 -0.00409
O34 -0.00027 0.00053 -0.00055
O35 0.00033 -0.00145 -0.00095
O36 0.00483 -0.03535 -0.03125

O28 moved by 0.00143 0.00108 0.01489
K1 0.00048 0.00033 -0.00046
K2 -0.00001 -0.00023 -0.00038
K3 -0.00170 -0.00034 -0.00107
K4 0.00163 0.00319 0.00305
Tl1 -0.00001 -0.00444 0.00016
Tl2 -0.00092 0.00020 0.00558
Tl3 0.00274 0.00202 0.00106
Tl4 -0.00295 0.00380 -0.00501
Rb1 -0.00097 -0.00358 0.00048
Rb2 -0.00154 0.00212 -0.00555
Rb3 0.00108 -0.00222 -0.00324
Rb4 0.00127 -0.00167 -0.00380
P1 0.00418 -0.00008 0.00768
P2 -0.00198 -0.00179 -0.00296
P3 -0.00123 -0.00024 -0.00568
P4 0.00433 -0.00400 0.00557
P5 0.00041 -0.00416 0.00264
P6 -0.00049 -0.00060 -0.00668
P7 0.00119 0.00179 -0.00716
P8 0.00635 -0.00586 0.02112
P9 -0.04229 0.07119 0.18434
P10 -0.00270 0.00029 -0.00675
P11 -0.00020 0.00147 -0.00355
P12 0.01461 0.05159 0.09197
O1 -0.00403 -0.01200 -0.01388
O2 -0.00028 0.00120 0.00356
O3 0.00400 -0.00159 0.00433
O4 0.00045 0.00232 -0.00333
O5 0.00038 0.00307 -0.00097
O6 0.00270 0.00088 0.00159
O7 -0.00030 0.00044 0.00143
O8 -0.00341 0.00114 -0.00366
O9 -0.00065 0.00147 -0.00116
O10 0.00028 0.00104 0.00247
O11 -0.00023 0.00111 0.00031
O12 -0.00004 0.00017 -0.00334
O13 -0.00352 0.00137 -0.00236
O14 -0.00134 0.00187 0.00450
O15 0.00339 -0.00061 0.00347
O16 -0.00130 0.00191 -0.00311
O17 -0.00293 0.03550 0.01014
O18 0.00041 0.00008 0.00270
O19 -0.00026 -0.00156 0.00222
O20 -0.00387 -0.00004 -0.00519
O21 0.00002 0.00258 -0.00090
O22 -0.00095 -0.00130 0.00293
O23 -0.00196 -0.00217 0.00178
O24 0.00364 -0.00385 -0.00606
O25 -0.01795 0.01023 -0.01491
O26 -0.00105 -0.00164 0.00154
O27 0.00039 0.00000 0.00094
O28 0.05981 -0.23414 -0.32987
O29 0.00131 -0.00137 -0.00320
O30 0.00242 0.00027 0.00369
O31 0.00028 -0.00367 0.00223
O32 0.01455 0.01995 -0.01456
O33 -0.02160 0.01172 0.05069
O34 -0.00098 0.00174 0.00521
O35 -0.00100 -0.00042 0.00163
O36 -0.00762 0.05551 0.02782

O28 moved by -0.00143 -0.00108 -0.01489
K1 0.00040 0.00056 0.00085
K2 0.00005 0.00027 0.00049
K3 0.00294 -0.00018 -0.00018
K4 -0.00105 -0.00219 -0.00317
Tl1 0.00087 0.00483 -0.00012
Tl2 0.00026 -0.00158 -0.00533
Tl3 -0.00285 -0.00363 -0.00037
Tl4 0.00240 -0.00348 0.00438
Rb1 0.00154 0.00275 0.00066
Rb2 0.00201 -0.00181 0.00579
Rb3 -0.00136 0.00209 0.00349
Rb4 -0.00115 0.00231 0.00279
P1 -0.00285 -0.00001 -0.00893
P2 -0.00071 0.00012 0.00339
P3 0.00188 0.00222 0.00373
P4 0.00007 0.00535 -0.00238
P5 -0.00339 0.00455 -0.00242
P6 -0.00219 -0.00056 0.00536
P7 0.00135 0.00023 0.00473
P8 -0.00174 0.00536 -0.01893
P9 0.04730 -0.08268 -0.19404
P10 -0.00136 0.00147 0.00555
P11 0.00044 0.00246 0.00383
P12 -0.01060 -0.04782 -0.09197
O1 0.00105 0.01017 0.01404
O2 -0.00007 -0.00141 -0.00088
O3 0.00144 -0.00033 -0.00133
O4 0.00153 0.00023 0.00291
O5 0.00078 -0.00051 0.00206
O6 0.00185 -0.00049 -0.00055
O7 -0.00058 -0.00114 -0.00092
O8 -0.00213 -0.00132 0.00187
O9 -0.00085 -0.00185 0.00479
O10 0.00080 -0.00038 -0.00093
O11 -0.00122 0.00050 -0.00394
O12 -0.00005 -0.00192 -0.00110
O13 0.00036 -0.00281 0.00321
O14 -0.00050 -0.00005 -0.00140
O15 0.00079 0.00141 -0.00288
O16 0.00153 -0.00238 0.00194
O17 0.00389 -0.03628 -0.01061
O18 0.00053 0.00077 -0.00177
O19 -0.00218 -0.00307 -0.00296
O20 0.00184 0.00066 0.00411
O21 0.00131 -0.00249 0.00179
O22 0.00147 0.00127 -0.00269
O23 0.00055 0.00105 -0.00425
O24 -0.00472 0.00359 0.00425
O25 0.01581 -0.00879 0.01307
O26 -0.00104 -0.00466 -0.00306
O27 -0.00091 0.00055 -0.00227
O28 -0.06627 0.24538 0.34321
O29 0.00006 0.00475 0.00296
O30 0.00185 -0.00042 -0.00362
O31 -0.00168 -0.00238 -0.00186
O32 -0.01871 -0.02109 0.01386
O33 0.02384 -0.01274 -0.05238
O34 0.00033 0.00040 -0.00115
O35 0.00018 0.00036 -0.00180
O36 0.00691 -0.05524 -0.02887

O29 moved by 0.01500 0.00001 -0.00002
K1 0.00041 0.00006 0.00013
K2 0.00072 -0.00010 0.00071
K3 0.00253 -0.00182 -0.00076
K4 0.00132 0.00060 0.00158
Tl1 -0.00081 -0.00168 0.00079
Tl2 0.00005 -0.00100 -0.00053
Tl3 0.00270 -0.00140 0.00445
Tl4 0.00007 0.00114 0.00204
Rb1 -0.00074 -0.00069 0.00006
Rb2 -0.00030 0.00045 -0.00022
Rb3 -0.00063 -0.00041 0.00035
Rb4 0.00060 0.00049 -0.00103
P1 0.24691 0.27791 -0.00163
P2 -0.00127 -0.00132 0.00009
P3 0.00153 0.00043 -0.00033
P4 0.00165 -0.00155 -0.00050
P5 0.00061 -0.00028 0.00025
P6 -0.00133 -0.00136 0.00143
P7 0.00130 0.00356 -0.00469
P8 -0.00024 -0.00166 0.00082
P9 -0.00741 0.00608 0.00431
P10 -0.00406 0.00168 -0.00038
P11 -0.00031 0.00245 0.00039
P12 -0.01638 0.01945 -0.02817
O1 0.05094 0.02629 0.02255
O2 -0.00034 0.00018 0.00133
O3 0.00195 -0.00035 0.00054
O4 -0.00925 -0.00037 -0.00267
O5 0.00062 0.00017 0.00034
O6 0.00227 0.00037 0.00052
O7 -0.00048 -0.00045 0.00009
O8 -0.00424 0.00058 -0.00037
O9 -0.01269 0.01252 0.00029
O10 0.00057 0.00047 0.00095
O11 -0.00114 0.00145 -0.00222
O12 -0.00036 -0.00043 -0.00130
O13 -0.00272 0.00047 0.00035
O14 -0.00121 0.00074 0.00215
O15 0.00319 -0.00038 0.00102
O16 0.00023 0.00042 -0.00031
O17 0.00055 -0.00081 -0.00036
O18 0.00062 0.00087 -0.00025
O19 -0.00160 -0.00265 -0.00063
O20 0.00000 0.00173 -0.00069
O21 0.00052 0.00049 0.00039
O22 -0.00100 0.00127 -0.00156
O23 -0.00023 -0.00035 0.00215
O24 0.00038 0.00003 -0.00084
O25 0.00212 0.00011 -0.00078
O26 -0.00075 -0.00380 -0.00117
O27 0.00004 0.00023 -0.00064
O28 0.00577 -0.00578 0.00029
O29 -0.27556 -0.32166 -0.00723
O30 0.00342 0.00001 -0.00053
O31 -0.00166 -0.00402 0.00087
O32 0.00850 -0.00335 0.00240
O33 0.00351 -0.00185 -0.00109
O34 0.00086 -0.00024 0.00113
O35 0.00057 -0.00074 0.00019
O36 -0.00027 -0.00221 0.00599

O29 moved by -0.01500 -0.00001 0.00002
K1 0.00047 0.00083 0.00025
K2 -0.00069 0.00014 -0.00060
K3 -0.00132 0.00132 -0.00048
K4 -0.00129 0.00061 -0.00186
Tl1 0.00170 0.00198 -0.00074
Tl2 -0.00072 -0.00036 0.00083
Tl3 -0.00287 -0.00016 -0.00387
Tl4 -0.00064 -0.00076 -0.00272
Rb1 0.00130 -0.00020 0.00105
Rb2 0.00077 -0.00013 0.00045
Rb3 0.00037 0.00026 -0.00013
Rb4 -0.00048 0.00013 0.00000
P1 -0.24210 -0.26304 0.00064
P2 -0.00142 -0.00037 0.00032
P3 -0.00090 0.00153 -0.00165
P4 0.00282 0.00305 0.00373
P5 -0.00364 0.00062 -0.00002
P6 -0.00134 0.00021 -0.00280
P7 0.00124 -0.00154 0.00225
P8 0.00492 0.00117 0.00140
P9 0.00508 -0.00664 -0.00180
P10 0.00001 0.00008 -0.00087
P11 0.00056 0.00145 -0.00012
P12 0.02020 -0.01780 0.02797
O1 -0.05231 -0.02659 -0.02207
O2 -0.00001 -0.00037 0.00137
O3 0.00350 -0.00157 0.00248
O4 0.01100 0.00239 0.00202
O5 0.00057 0.00245 0.00073
O6 0.00227 0.00002 0.00052
O7 -0.00040 -0.00022 0.00043
O8 -0.00137 -0.00076 -0.00144
O9 0.01072 -0.01298 0.00327
O10 0.00050 0.00020 0.00060
O11 -0.00029 0.00017 -0.00140
O12 0.00029 -0.00135 -0.00318
O13 -0.00043 -0.00193 0.00050
O14 -0.00063 0.00109 0.00097
O15 0.00100 0.00117 -0.00041
O16 -0.00001 -0.00088 -0.00087
O17 0.00051 0.00130 0.00022
O18 0.00031 -0.00003 0.00120
O19 -0.00083 -0.00197 -0.00009
O20 -0.00206 -0.00114 -0.00039
O21 0.00081 -0.00038 0.00049
O22 0.00152 -0.00132 0.00184
O23 -0.00119 -0.00079 -0.00463
O24 -0.00149 -0.00027 -0.00100
O25 -0.00444 0.00127 -0.00131
O26 -0.00134 -0.00249 -0.00034
O27 -0.00057 0.00033 -0.00068
O28 -0.00396 0.00773 -0.00102
O29 0.27309 0.30922 0.00685
O30 0.00085 -0.00017 0.00064
O31 0.00028 -0.00203 -0.00049
O32 -0.01253 0.00238 -0.00264
O33 -0.00230 0.00091 0.00174
O34 -0.00151 0.00238 0.00296
O35 -0.00142 0.00069 -0.00038
O36 -0.00010 0.00114 -0.00768

O29 moved by 0.00078 0.01498 -0.00001
K1 0.00063 -0.00073 -0.00007
K2 0.00136 -0.00146 0.00288
K3 0.00056 -0.00144 -0.00104
K4 -0.00182 0.00579 -0.00041
Tl1 -0.00276 -0.00508 0.00062
Tl2 -0.00021 -0.00404 0.00025
Tl3 -0.00055 0.00256 0.00778
Tl4 -0.00018 0.00501 -0.00018
Rb1 0.00051 0.00002 -0.00082
Rb2 -0.00032 0.00016 0.00045
Rb3 -0.00054 -0.00147 -0.00003
Rb4 0.00009 0.00153 -0.00166
P1 0.30056 0.59016 -0.01123
P2 -0.00162 -0.00252 0.00056
P3 0.00146 -0.00147 -0.00079
P4 -0.00317 -0.02765 -0.00500
P5 0.00415 -0.00874 0.00085
P6 -0.00098 -0.00167 0.00194
P7 0.00174 0.00603 -0.00479
P8 -0.00117 -0.00818 0.00205
P9 0.00102 -0.00429 0.00140
P10 -0.00286 0.00335 0.00046
P11 -0.00037 0.00265 0.00268
P12 -0.00221 0.01975 -0.01081
O1 0.01672 -0.00894 0.01011
O2 -0.00037 0.00116 0.00169
O3 0.00174 0.00007 0.00030
O4 0.01470 0.05736 0.02903
O5 -0.00048 0.00367 0.00035
O6 0.00257 0.00073 0.00032
O7 -0.00064 -0.00027 -0.00049
O8 0.00276 0.00623 0.00100
O9 0.02408 0.03177 -0.01356
O10 0.00054 0.00093 0.00070
O11 -0.00149 0.00320 -0.00222
O12 -0.00186 0.00505 0.00345
O13 -0.00527 0.00602 -0.00181
O14 -0.00126 0.00029 0.00198
O15 0.00306 -0.00093 0.00116
O16 -0.00035 0.00523 0.00175
O17 -0.00021 0.00394 -0.00016
O18 0.00045 0.00115 -0.00054
O19 -0.00143 -0.00203 -0.00042
O20 0.00101 0.00383 -0.00234
O21 0.00079 0.00397 -0.00077
O22 -0.00094 0.00157 -0.00142
O23 0.00045 -0.00197 0.00300
O24 0.00074 0.00155 -0.00146
O25 -0.00067 0.00297 -0.00221
O26 -0.00080 -0.00512 -0.00231
O27 -0.00021 0.00052 -0.00147
O28 -0.00442 -0.00280 -0.00260
O29 -0.34568 -0.66982 -0.01023
O30 0.00262 -0.00061 0.00018
O31 -0.00147 -0.00554 0.00032
O32 0.00229 -0.00446 0.00210
O33 -0.00071 -0.00036 0.00088
O34 0.00084 -0.00156 0.00041
O35 -0.00003 -0.00103 -0.00159
O36 -0.00031 -0.00406 0.00180

O29 moved by -0.00078 -0.01498 0.00001
K1 0.00026 0.00161 0.00044
K2 -0.00131 0.00150 -0.00274
K3 0.00061 0.00042 -0.00039
K4 0.00239 -0.00477 0.00032
Tl1 0.00356 0.00537 -0.00058
Tl2 -0.00047 0.00265 0.00003
Tl3 0.00041 -0.00421 -0.00715
Tl4 -0.00041 -0.00461 -0.00051
Rb1 0.00006 -0.00086 0.00194
Rb2 0.00080 0.00015 -0.00020
Rb3 0.00028 0.00130 0.00025
Rb4 0.00003 -0.00089 0.00061
P1 -0.26575 -0.54305 0.01015
P2 -0.00108 0.00083 -0.00016
P3 -0.00082 0.00340 -0.00116
P4 0.00750 0.02868 0.00821
P5 -0.00705 0.00908 -0.00060
P6 -0.00170 0.00050 -0.00328
P7 0.00080 -0.00401 0.00229
P8 0.00589 0.00762 0.00017
P9 -0.00336 0.00355 0.00108
P10 -0.00118 -0.00157 -0.00172
P11 0.00061 0.00129 -0.00242
P12 0.00615 -0.01853 0.01104
O1 -0.02016 0.00721 -0.01036
O2 0.00001 -0.00134 0.00100
O3 0.00370 -0.00198 0.00270
O4 -0.01239 -0.05335 -0.02844
O5 0.00163 -0.00111 0.00072
O6 0.00198 -0.00034 0.00072
O7 -0.00025 -0.00042 0.00101
O8 -0.00822 -0.00632 -0.00279
O9 -0.02491 -0.03127 0.01645
O10 0.00053 -0.00026 0.00085
O11 0.00005 -0.00157 -0.00142
O12 0.00175 -0.00670 -0.00780
O13 0.00206 -0.00738 0.00261
O14 -0.00058 0.00154 0.00115
O15 0.00113 0.00172 -0.00054
O16 0.00055 -0.00567 -0.00292
O17 0.00130 -0.00337 0.00003
O18 0.00048 -0.00030 0.00148
O19 -0.00100 -0.00258 -0.00031
O20 -0.00309 -0.00322 0.00128
O21 0.00051 -0.00386 0.00164
O22 0.00145 -0.00159 0.00168
O23 -0.00188 0.00086 -0.00545
O24 -0.00185 -0.00177 -0.00037
O25 -0.00169 -0.00154 0.00010
O26 -0.00129 -0.00118 0.00080
O27 -0.00030 0.00003 0.00015
O28 0.00623 0.00491 0.00189
O29 0.31305 0.62478 0.00972
O30 0.00164 0.00044 -0.00007
O31 0.00008 -0.00052 0.00007
O32 -0.00636 0.00356 -0.00244
O33 0.00194 -0.00050 -0.00022
O34 -0.00150 0.00369 0.00369
O35 -0.00079 0.00093 0.00142
O36 0.00000 0.00301 -0.00361

O29 moved by 0.00143 0.00108 0.01489
K1 0.00064 0.00071 -0.00083
K2 -0.00073 0.00165 -0.00150
K3 0.00071 -0.00119 0.00185
K4 0.00029 0.00052 0.00395
Tl1 0.00224 0.00213 0.00237
Tl2 -0.00087 -0.00038 0.00046
Tl3 -0.00134 0.00108 0.00497
Tl4 0.00263 -0.00105 -0.00513
Rb1 0.00067 -0.00127 0.00029
Rb2 0.00078 0.00026 -0.00152
Rb3 -0.00015 -0.00056 -0.00043
Rb4 -0.00039 -0.00020 -0.00271
P1 0.04943 0.06206 0.09208
P2 -0.00176 -0.00028 -0.00288
P3 -0.00109 0.00019 -0.00399
P4 -0.00206 -0.01559 0.00172
P5 0.00127 0.00115 0.00506
P6 -0.00167 -0.00248 -0.00867
P7 0.00010 0.00039 -0.01000
P8 0.00443 0.00078 0.00486
P9 -0.00111 0.00099 0.00963
P10 0.00064 0.00075 -0.00743
P11 0.00022 0.00310 -0.00364
P12 -0.00383 0.00501 -0.00099
O1 0.01382 0.00997 -0.01254
O2 -0.00010 0.00038 0.00279
O3 0.00399 -0.00138 0.00430
O4 0.01002 0.05254 0.00987
O5 -0.00046 0.00063 -0.00167
O6 0.00256 0.00010 0.00173
O7 -0.00047 -0.00087 0.00141
O8 0.00081 0.00339 -0.00171
O9 -0.01928 -0.03853 -0.00097
O10 0.00022 0.00033 0.00236
O11 -0.00063 0.00074 -0.00072
O12 -0.00040 0.00253 0.00012
O13 -0.00391 0.00322 -0.00455
O14 -0.00137 0.00371 0.00581
O15 0.00324 -0.00044 0.00385
O16 -0.00044 -0.00141 -0.00244
O17 0.00009 -0.00054 -0.00227
O18 0.00083 0.00033 0.00311
O19 -0.00082 -0.00087 0.00100
O20 -0.00191 -0.00106 -0.00281
O21 0.00051 0.00063 -0.00147
O22 0.00119 -0.00142 0.00503
O23 0.00104 0.00018 0.00423
O24 -0.00087 -0.00114 -0.00206
O25 -0.00188 0.00107 -0.00364
O26 -0.00146 -0.00210 0.00162
O27 0.00033 -0.00056 0.00115
O28 0.00337 -0.00303 -0.00357
O29 -0.05408 -0.08199 -0.09541
O30 0.00049 -0.00036 0.00373
O31 0.00010 -0.00266 0.00281
O32 -0.00174 -0.00080 -0.00173
O33 0.00008 0.00097 -0.00289
O34 -0.00283 0.00331 0.00691
O35 -0.00095 -0.00188 0.00158
O36 0.00190 -0.00076 -0.00042

O29 moved by -0.00143 -0.00108 -0.01489
K1 0.00024 0.00018 0.00122
K2 0.00075 -0.00160 0.00159
K3 0.00050 0.00060 -0.00311
K4 0.00017 0.00053 -0.00406
Tl1 -0.00138 -0.00180 -0.00234
Tl2 0.00019 -0.00098 -0.00015
Tl3 0.00106 -0.00275 -0.00383
Tl4 -0.00325 0.00142 0.00447
Rb1 -0.00010 0.00041 0.00085
Rb2 -0.00028 0.00006 0.00176
Rb3 -0.00011 0.00041 0.00064
Rb4 0.00051 0.00082 0.00169
P1 -0.05004 -0.06641 -0.09431
P2 -0.00093 -0.00140 0.00328
P3 0.00171 0.00179 0.00199
P4 0.00646 0.01701 0.00149
P5 -0.00424 -0.00076 -0.00480
P6 -0.00102 0.00134 0.00725
P7 0.00244 0.00161 0.00755
P8 0.00028 -0.00129 -0.00258
P9 -0.00121 -0.00166 -0.00716
P10 -0.00469 0.00098 0.00616
P11 0.00003 0.00081 0.00388
P12 0.00773 -0.00383 0.00136
O1 -0.01713 -0.01135 0.01203
O2 -0.00025 -0.00059 -0.00010
O3 0.00148 -0.00055 -0.00126
O4 -0.00811 -0.04921 -0.01015
O5 0.00163 0.00194 0.00274
O6 0.00199 0.00029 -0.00068
O7 -0.00041 0.00019 -0.00089
O8 -0.00635 -0.00356 -0.00009
O9 0.01772 0.03845 0.00455
O10 0.00085 0.00033 -0.00081
O11 -0.00080 0.00087 -0.00288
O12 0.00032 -0.00426 -0.00456
O13 0.00072 -0.00461 0.00535
O14 -0.00047 -0.00188 -0.00269
O15 0.00095 0.00124 -0.00324
O16 0.00065 0.00094 0.00125
O17 0.00099 0.00107 0.00213
O18 0.00010 0.00050 -0.00214
O19 -0.00160 -0.00375 -0.00172
O20 -0.00016 0.00166 0.00170
O21 0.00081 -0.00053 0.00235
O22 -0.00064 0.00135 -0.00472
O23 -0.00250 -0.00133 -0.00672
O24 -0.00025 0.00090 0.00020
O25 -0.00047 0.00036 0.00152
O26 -0.00064 -0.00416 -0.00311
O27 -0.00085 0.00112 -0.00247
O28 -0.00159 0.00512 0.00281
O29 0.05808 0.08869 0.09588
O30 0.00377 0.00021 -0.00364
O31 -0.00148 -0.00339 -0.00243
O32 -0.00239 -0.00009 0.00135
O33 0.00115 -0.00187 0.00358
O34 0.00216 -0.00114 -0.00279
O35 0.00012 0.00182 -0.00173
O36 -0.00218 -0.00027 -0.00141

O30 moved by 0.01500 0.00001 -0.00002
K1 0.00002 -0.00090 0.00126
K2 -0.00139 0.00012 -0.00040
K3 -0.00019 -0.00058 -0.00059
K4 0.00062 0.00058 -0.00102
Tl1 0.00106 0.00006 -0.00052
Tl2 -0.00069 -0.00066 0.00009
Tl3 -0.00196 0.00141 0.00369
Tl4 0.00162 -0.00022 0.00682
Rb1 0.00295 -0.00116 0.00156
Rb2 0.00327 -0.00041 -0.00017
Rb3 0.00072 0.00008 -0.00050
Rb4 0.00133 -0.00139 0.00214
P1 -0.00091 0.00010 0.00226
P2 0.00006 0.00188 0.00132
P3 -0.00292 -0.00148 -0.00121
P4 0.00125 0.00153 0.00175
P5 -0.00182 0.00026 -0.00028
P6 -0.00480 0.00391 0.00023
P7 -0.03161 0.00347 -0.00783
P8 0.00384 -0.00078 0.00131
P9 -0.00077 -0.00222 0.00310
P10 0.73431 0.08028 -0.03022
P11 0.01980 -0.01198 -0.02008
P12 0.00511 0.00008 -0.00221
O1 -0.00177 -0.00086 0.00006
O2 -0.00005 0.00035 0.00134
O3 0.00461 -0.00177 0.00225
O4 0.00152 0.00071 -0.00131
O5 0.00075 0.00135 0.00062
O6 0.00247 -0.00103 0.00004
O7 -0.00216 0.00481 0.00408
O8 -0.00261 -0.00047 -0.00059
O9 0.00033 -0.00176 -0.00009
O10 -0.00108 -0.00063 0.00063
O11 -0.00010 0.00172 -0.00217
O12 0.00123 -0.00109 -0.00232
O13 -0.00131 -0.00099 0.00052
O14 0.00543 -0.00307 -0.00101
O15 0.05774 -0.01260 0.02757
O16 -0.00013 0.00004 -0.00044
O17 0.00078 0.00114 -0.00039
O18 0.00103 -0.00116 0.00003
O19 -0.00004 0.00054 -0.00073
O20 -0.00182 -0.00052 -0.00086
O21 0.00080 0.00005 0.00081
O22 0.00193 -0.00047 -0.00054
O23 0.00510 -0.00331 0.00387
O24 -0.00123 0.00041 -0.00058
O25 -0.00236 0.00149 -0.00200
O26 0.01629 0.02657 0.01523
O27 -0.00788 -0.00135 -0.00256
O28 0.00058 0.00179 -0.00012
O29 0.00193 0.00210 -0.00196
O30 -0.84750 -0.08888 0.00684
O31 0.00911 0.00014 0.00087
O32 -0.00383 -0.00072 -0.00016
O33 -0.00143 0.00190 -0.00185
O34 0.03891 0.00327 -0.01333
O35 -0.00428 -0.00028 0.00556
O36 0.00017 0.00061 0.00216

O30 moved by -0.01500 -0.00001 0.00002
K1 0.00087 0.00177 -0.00088
K2 0.00143 -0.00009 0.00051
K3 0.00140 0.00008 -0.00066
K4 -0.00003 0.00045 0.00094
Tl1 -0.00022 0.00024 0.00055
Tl2 0.00000 -0.00071 0.00019
Tl3 0.00181 -0.00294 -0.00301
Tl4 -0.00233 0.00063 -0.00749
Rb1 -0.00235 0.00032 -0.00048
Rb2 -0.00279 0.00074 0.00042
Rb3 -0.00097 -0.00023 0.00072
Rb4 -0.00186 0.00220 -0.00344
P1 0.00265 -0.00028 -0.00337
P2 -0.00284 -0.00354 -0.00091
P3 0.00352 0.00344 -0.00076
P4 0.00313 -0.00029 0.00146
P5 -0.00113 0.00007 0.00051
P6 0.00214 -0.00497 -0.00157
P7 0.03397 -0.00142 0.00534
P8 0.00087 0.00024 0.00091
P9 -0.00158 0.00157 -0.00063
P10 -0.66542 -0.06840 0.02696
P11 -0.01938 0.01593 0.02029
P12 -0.00128 0.00129 0.00225
O1 -0.00141 -0.00051 -0.00018
O2 -0.00028 -0.00056 0.00134
O3 0.00085 -0.00017 0.00077
O4 0.00042 0.00190 0.00091
O5 0.00042 0.00125 0.00045
O6 0.00211 0.00144 0.00100
O7 0.00127 -0.00546 -0.00354
O8 -0.00292 0.00033 -0.00121
O9 -0.00188 0.00143 0.00360
O10 0.00217 0.00127 0.00091
O11 -0.00133 -0.00009 -0.00146
O12 -0.00132 -0.00062 -0.00214
O13 -0.00188 -0.00041 0.00030
O14 -0.00725 0.00482 0.00411
O15 -0.05241 0.01302 -0.02624
O16 0.00033 -0.00048 -0.00073
O17 0.00029 -0.00060 0.00025
O18 -0.00012 0.00199 0.00090
O19 -0.00237 -0.00517 0.00000
O20 -0.00025 0.00112 -0.00024
O21 0.00051 0.00007 0.00007
O22 -0.00139 0.00042 0.00081
O23 -0.00646 0.00211 -0.00623
O24 0.00011 -0.00063 -0.00125
O25 0.00003 -0.00007 -0.00010
O26 -0.01818 -0.03229 -0.01658
O27 0.00735 0.00186 0.00123
O28 0.00118 0.00026 -0.00063
O29 -0.00063 0.00125 0.00166
O30 0.77726 0.07820 -0.00473
O31 -0.01046 -0.00618 -0.00045
O32 -0.00024 -0.00021 -0.00015
O33 0.00265 -0.00281 0.00252
O34 -0.03869 -0.00110 0.01681
O35 0.00342 0.00020 -0.00573
O36 -0.00047 -0.00166 -0.00392

O30 moved by 0.00078 0.01498 -0.00001
K1 -0.00006 -0.00202 0.00155
K2 -0.00058 0.00004 -0.00130
K3 0.00056 -0.00080 -0.00035
K4 0.00011 0.00142 -0.00027
Tl1 0.00098 -0.00037 -0.00101
Tl2 -0.00025 -0.00222 0.00060
Tl3 0.00000 -0.00060 -0.00006
Tl4 -0.00015 0.00467 0.00097
Rb1 -0.00011 0.00024 0.00316
Rb2 0.00030 0.00593 0.00219
Rb3 0.00008 -0.00188 0.00051
Rb4 -0.00223 0.00337 -0.00087
P1 0.00032 0.00117 0.00068
P2 0.00338 -0.01221 0.00233
P3 0.00031 -0.00604 -0.00216
P4 0.00231 0.00188 0.00286
P5 -0.00153 -0.00055 -0.00038
P6 -0.00061 -0.00272 0.00024
P7 0.00786 0.00140 -0.00040
P8 0.00288 -0.00168 0.00034
P9 -0.00130 -0.00181 0.00162
P10 0.10430 0.10166 -0.00152
P11 0.00598 -0.01242 -0.02449
P12 0.00252 0.00098 -0.00194
O1 -0.00142 -0.00116 0.00042
O2 -0.00071 0.00584 0.00308
O3 0.00197 0.00077 0.00075
O4 0.00113 0.00011 -0.00105
O5 0.00087 0.00152 0.00064
O6 0.00093 0.00184 0.00015
O7 -0.00013 0.00549 0.00396
O8 -0.00304 -0.00017 -0.00107
O9 -0.00033 -0.00174 0.00090
O10 -0.00080 0.00478 -0.00088
O11 -0.00072 0.00325 -0.00207
O12 0.00022 -0.00111 -0.00308
O13 -0.00170 -0.00072 0.00021
O14 -0.00119 0.00138 0.00181
O15 -0.02393 -0.00538 -0.01155
O16 0.00000 0.00088 0.00004
O17 0.00084 0.00121 -0.00028
O18 -0.00070 0.00182 0.00011
O19 0.00023 0.00105 -0.00177
O20 -0.00137 0.00064 -0.00046
O21 0.00071 0.00056 0.00075
O22 0.00094 0.00098 0.00040
O23 -0.00185 0.00005 -0.00236
O24 -0.00114 0.00143 0.00012
O25 -0.00149 0.00120 -0.00122
O26 0.04220 0.02272 0.01622
O27 -0.00294 0.00875 0.00097
O28 0.00085 0.00157 -0.00006
O29 0.00080 0.00116 -0.00050
O30 -0.12177 -0.10632 -0.00055
O31 -0.00265 -0.00694 0.00067
O32 -0.00234 -0.00096 0.00034
O33 0.00030 0.00036 -0.00027
O34 -0.00539 -0.01912 0.00574
O35 -0.00166 -0.00182 0.00695
O36 0.00026 -0.00131 0.00063

O30 moved by -0.00078 -0.01498 0.00001
K1 0.00094 0.00291 -0.00117
K2 0.00062 0.00000 0.00141
K3 0.00066 0.00029 -0.00089
K4 0.00048 -0.00037 0.00021
Tl1 -0.00013 0.00067 0.00104
Tl2 -0.00041 0.00085 -0.00029
Tl3 -0.00013 -0.00099 0.00069
Tl4 -0.00043 -0.00427 -0.00173
Rb1 0.00066 -0.00107 -0.00204
Rb2 0.00014 -0.00623 -0.00225
Rb3 -0.00035 0.00171 -0.00030
Rb4 0.00238 -0.00275 -0.00016
P1 0.00143 -0.00134 -0.00180
P2 -0.00602 0.01049 -0.00190
P3 0.00036 0.00799 0.00017
P4 0.00211 -0.00063 0.00031
P5 -0.00143 0.00088 0.00062
P6 -0.00206 0.00147 -0.00163
P7 -0.00504 0.00064 -0.00200
P8 0.00178 0.00114 0.00193
P9 -0.00105 0.00115 0.00089
P10 -0.11191 -0.10228 0.00046
P11 -0.00575 0.01635 0.02469
P12 0.00130 0.00039 0.00203
O1 -0.00178 -0.00020 -0.00055
O2 0.00034 -0.00602 -0.00038
O3 0.00346 -0.00267 0.00226
O4 0.00081 0.00250 0.00067
O5 0.00029 0.00107 0.00044
O6 0.00359 -0.00145 0.00089
O7 -0.00074 -0.00615 -0.00344
O8 -0.00251 0.00002 -0.00072
O9 -0.00123 0.00140 0.00263
O10 0.00186 -0.00408 0.00241
O11 -0.00073 -0.00163 -0.00154
O12 -0.00031 -0.00063 -0.00135
O13 -0.00149 -0.00069 0.00062
O14 -0.00070 0.00051 0.00134
O15 0.02782 0.00636 0.01213
O16 0.00021 -0.00133 -0.00122
O17 0.00024 -0.00066 0.00013
O18 0.00165 -0.00095 0.00084
O19 -0.00269 -0.00569 0.00108
O20 -0.00068 -0.00002 -0.00065
O21 0.00061 -0.00044 0.00013
O22 -0.00045 -0.00101 -0.00012
O23 0.00039 -0.00116 -0.00013
O24 0.00005 -0.00167 -0.00200
O25 -0.00084 0.00022 -0.00090
O26 -0.04314 -0.02838 -0.01740
O27 0.00244 -0.00803 -0.00222
O28 0.00092 0.00048 -0.00070
O29 0.00049 0.00218 0.00020
O30 0.12891 0.10827 0.00049
O31 0.00123 0.00085 -0.00030
O32 -0.00172 0.00003 -0.00065
O33 0.00093 -0.00126 0.00092
O34 0.00441 0.02121 -0.00166
O35 0.00084 0.00173 -0.00710
O36 -0.00058 0.00026 -0.00241

O30 moved by 0.00143 0.00108 0.01489
K1 0.00046 0.00034 0.00135
K2 -0.00002 -0.00087 0.00007
K3 0.00094 0.00084 -0.00199
K4 0.00005 0.00015 -0.00208
Tl1 0.00038 -0.00050 -0.00160
Tl2 -0.00047 -0.00064 -0.00050
Tl3 0.00084 -0.00302 -0.00277
Tl4 -0.00048 -0.00070 0.00610
Rb1 0.00086 0.00271 -0.00377
Rb2 0.00005 0.00141 0.00371
Rb3 -0.00026 0.00092 0.00025
Rb4 0.00300 0.00036 0.00338
P1 0.00009 -0.00031 -0.00850
P2 -0.00013 -0.00130 0.00769
P3 0.00134 0.00324 0.00125
P4 0.00217 0.00025 -0.00245
P5 -0.00164 0.00013 -0.00258
P6 -0.00049 0.00132 0.00451
P7 -0.01200 0.00334 0.00157
P8 0.00153 0.00005 -0.00159
P9 -0.00107 0.00096 -0.00563
P10 0.05293 0.01924 0.09596
P11 0.00046 -0.00632 -0.00098
P12 0.00146 -0.00130 -0.00920
O1 0.00022 -0.00166 0.00402
O2 -0.00017 -0.00082 -0.00097
O3 0.00179 -0.00111 -0.00014
O4 0.00072 0.00257 0.00292
O5 0.00066 0.00143 0.00200
O6 0.00181 -0.00043 -0.00128
O7 -0.00021 0.00157 -0.00009
O8 -0.00250 -0.00039 0.00080
O9 -0.00162 0.00125 0.00628
O10 0.00100 -0.00157 -0.00201
O11 -0.00089 0.00050 -0.00216
O12 -0.00082 -0.00164 -0.00035
O13 -0.00096 -0.00098 0.00221
O14 0.00239 -0.00296 -0.00434
O15 0.05006 -0.01092 0.00708
O16 0.00009 0.00012 0.00085
O17 0.00040 -0.00013 0.00166
O18 -0.00040 0.00037 -0.00148
O19 -0.00166 -0.00475 -0.00241
O20 -0.00053 0.00103 0.00054
O21 0.00066 -0.00043 0.00169
O22 0.00133 0.00005 -0.00200
O23 0.00085 -0.00225 -0.00003
O24 -0.00097 0.00049 0.00050
O25 0.00024 -0.00026 0.00146
O26 0.01542 0.00698 -0.01393
O27 -0.00221 0.00452 -0.00335
O28 0.00058 0.00343 0.00319
O29 0.00020 0.00184 0.00340
O30 -0.07351 -0.01576 -0.09684
O31 0.00163 -0.00137 -0.00216
O32 -0.00165 0.00021 0.00265
O33 0.00216 -0.00347 0.00512
O34 -0.04485 0.00031 -0.00006
O35 0.00032 0.00285 0.00045
O36 0.00047 0.00110 0.00467

O30 moved by -0.00143 -0.00108 -0.01489
K1 0.00043 0.00055 -0.00099
K2 0.00008 0.00091 0.00006
K3 0.00028 -0.00133 0.00074
K4 0.00055 0.00088 0.00203
Tl1 0.00047 0.00080 0.00165
Tl2 -0.00020 -0.00073 0.00078
Tl3 -0.00097 0.00145 0.00338
Tl4 -0.00028 0.00098 -0.00622
Rb1 -0.00032 -0.00358 0.00489
Rb2 0.00041 -0.00125 -0.00351
Rb3 -0.00001 -0.00107 -0.00002
Rb4 -0.00296 0.00032 -0.00443
P1 0.00167 0.00010 0.00733
P2 -0.00258 -0.00036 -0.00730
P3 -0.00069 -0.00127 -0.00320
P4 0.00224 0.00097 0.00560
P5 -0.00132 0.00018 0.00283
P6 -0.00216 -0.00249 -0.00587
P7 0.01476 -0.00136 -0.00399
P8 0.00314 -0.00058 0.00381
P9 -0.00129 -0.00157 0.00808
P10 -0.06227 -0.01807 -0.09784
P11 -0.00039 0.01036 0.00156
P12 0.00234 0.00269 0.00929
O1 -0.00341 0.00030 -0.00413
O2 -0.00019 0.00061 0.00366
O3 0.00365 -0.00081 0.00315
O4 0.00122 0.00006 -0.00328
O5 0.00051 0.00117 -0.00093
O6 0.00274 0.00082 0.00232
O7 -0.00065 -0.00231 0.00055
O8 -0.00304 0.00025 -0.00259
O9 0.00005 -0.00153 -0.00272
O10 0.00008 0.00223 0.00357
O11 -0.00055 0.00112 -0.00147
O12 0.00072 -0.00009 -0.00406
O13 -0.00223 -0.00042 -0.00137
O14 -0.00422 0.00478 0.00744
O15 -0.04537 0.01141 -0.00646
O16 0.00012 -0.00056 -0.00201
O17 0.00067 0.00065 -0.00179
O18 0.00132 0.00048 0.00243
O19 -0.00077 0.00011 0.00167
O20 -0.00152 -0.00041 -0.00163
O21 0.00066 0.00055 -0.00081
O22 -0.00082 -0.00009 0.00228
O23 -0.00231 0.00113 -0.00245
O24 -0.00014 -0.00072 -0.00234
O25 -0.00255 0.00167 -0.00354
O26 -0.01760 -0.01336 0.01205
O27 0.00174 -0.00395 0.00202
O28 0.00119 -0.00139 -0.00394
O29 0.00108 0.00151 -0.00367
O30 0.08251 0.01684 0.09727
O31 -0.00307 -0.00468 0.00252
O32 -0.00240 -0.00114 -0.00296
O33 -0.00091 0.00254 -0.00442
O34 0.04453 0.00175 0.00416
O35 -0.00110 -0.00287 -0.00068
O36 -0.00081 -0.00217 -0.00646

O31 moved by 0.01500 0.00001 -0.00002
K1 0.00073 0.00055 -0.00017
K2 0.00162 -0.00036 0.00031
K3 0.00165 -0.00038 0.00011
K4 -0.00076 0.00077 0.00237
Tl1 -0.00011 -0.00009 0.00029
Tl2 -0.00032 -0.00084 -0.00023
Tl3 0.00036 -0.00096 -0.00082
Tl4 -0.00310 0.00163 0.00127
Rb1 -0.00005 -0.00018 -0.00008
Rb2 -0.00072 -0.00036 -0.00047
Rb3 -0.00134 -0.00098 0.00093
Rb4 0.00231 0.00091 -0.00222
P1 0.00201 0.00100 -0.00421
P2 -0.00384 -0.00141 0.00038
P3 0.00282 0.00125 -0.00043
P4 0.00221 -0.00030 0.00138
P5 -0.00109 -0.00012 0.00021
P6 -0.00148 -0.00321 -0.00301
P7 0.21736 0.24658 -0.00505
P8 0.00190 0.00007 0.00021
P9 -0.00119 0.00171 -0.00179
P10 -0.01994 0.01844 -0.02713
P11 -0.00585 0.00891 0.00554
P12 0.00068 0.00061 -0.00157
O1 -0.00105 -0.00108 0.00126
O2 -0.00007 -0.00020 0.00116
O3 0.00117 0.00016 0.00129
O4 0.00066 0.00173 0.00092
O5 0.00042 0.00131 0.00055
O6 0.00316 0.00141 0.00002
O7 -0.00036 -0.00137 -0.00087
O8 -0.00259 0.00026 -0.00090
O9 -0.00081 0.00029 0.00424
O10 0.00148 -0.00003 0.00074
O11 -0.00103 0.00103 -0.00203
O12 -0.00053 -0.00053 -0.00215
O13 -0.00180 -0.00043 0.00035
O14 -0.01104 -0.00238 -0.00091
O15 0.05380 0.02866 0.02284
O16 0.00012 -0.00027 -0.00043
O17 0.00001 -0.00071 0.00061
O18 -0.00113 0.00089 0.00101
O19 -0.00214 -0.00426 -0.00142
O20 -0.00070 0.00045 -0.00035
O21 0.00051 0.00045 0.00031
O22 -0.00011 0.00040 0.00113
O23 -0.01250 0.01457 -0.00308
O24 -0.00052 -0.00011 -0.00041
O25 0.00019 -0.00025 0.00037
O26 0.00529 -0.01050 -0.00004
O27 0.00278 -0.00058 -0.00059
O28 0.00083 0.00108 0.00062
O29 -0.00033 0.00094 0.00079
O30 0.01191 -0.00251 0.00163
O31 -0.24587 -0.29617 -0.00252
O32 -0.00128 -0.00028 0.00018
O33 0.00284 -0.00419 0.00477
O34 0.00005 -0.00024 0.00852
O35 0.00471 0.00007 -0.00290
O36 0.00009 -0.00086 -0.00047

O31 moved by -0.01500 -0.00001 0.00002
K1 0.00015 0.00032 0.00055
K2 -0.00158 0.00040 -0.00018
K3 -0.00041 -0.00013 -0.00133
K4 0.00131 0.00028 -0.00242
Tl1 0.00096 0.00037 -0.00026
Tl2 -0.00035 -0.00054 0.00052
Tl3 -0.00050 -0.00059 0.00145
Tl4 0.00279 -0.00130 -0.00189
Rb1 0.00062 -0.00068 0.00121
Rb2 0.00121 0.00069 0.00072
Rb3 0.00104 0.00083 -0.00072
Rb4 -0.00218 -0.00025 0.00112
P1 -0.00023 -0.00116 0.00305
P2 0.00117 -0.00032 0.00004
P3 -0.00208 0.00069 -0.00152
P4 0.00219 0.00153 0.00179
P5 -0.00187 0.00044 0.00004
P6 -0.00126 0.00173 0.00155
P7 -0.21630 -0.25736 0.00246
P8 0.00277 -0.00061 0.00202
P9 -0.00117 -0.00232 0.00423
P10 0.01582 -0.01691 0.02610
P11 0.00607 -0.00505 -0.00526
P12 0.00315 0.00076 0.00162
O1 -0.00214 -0.00030 -0.00136
O2 -0.00030 0.00002 0.00154
O3 0.00422 -0.00200 0.00170
O4 0.00127 0.00088 -0.00130
O5 0.00075 0.00129 0.00052
O6 0.00137 -0.00101 0.00102
O7 -0.00050 0.00071 0.00138
O8 -0.00296 -0.00040 -0.00089
O9 -0.00075 -0.00061 -0.00067
O10 -0.00042 0.00071 0.00080
O11 -0.00042 0.00061 -0.00160
O12 0.00044 -0.00119 -0.00228
O13 -0.00139 -0.00097 0.00048
O14 0.00932 0.00489 0.00432
O15 -0.05122 -0.02897 -0.02287
O16 0.00009 -0.00017 -0.00074
O17 0.00105 0.00123 -0.00074
O18 0.00213 0.00000 -0.00005
O19 -0.00033 -0.00040 0.00068
O20 -0.00136 0.00017 -0.00074
O21 0.00081 -0.00032 0.00056
O22 0.00060 -0.00038 -0.00079
O23 0.01148 -0.01552 0.00061
O24 -0.00058 -0.00012 -0.00143
O25 -0.00249 0.00165 -0.00245
O26 -0.00746 0.00431 -0.00152
O27 -0.00331 0.00115 -0.00075
O28 0.00094 0.00096 -0.00135
O29 0.00161 0.00240 -0.00108
O30 -0.00767 0.00240 -0.00159
O31 0.24690 0.30345 0.00328
O32 -0.00279 -0.00065 -0.00049
O33 -0.00157 0.00321 -0.00403
O34 -0.00064 0.00239 -0.00449
O35 -0.00553 -0.00007 0.00272
O36 -0.00042 -0.00019 -0.00128

O31 moved by 0.00078 0.01498 -0.00001
K1 0.00064 -0.00185 0.00092
K2 -0.00013 0.00089 0.00027
K3 0.00236 -0.00196 0.00178
K4 0.00072 0.00444 -0.00085
Tl1 0.00031 -0.00140 -0.00084
Tl2 0.00001 -0.00223 -0.00013
Tl3 -0.00031 0.00021 -0.00136
Tl4 -0.00793 0.00856 -0.00243
Rb1 0.00018 -0.00013 0.00074
Rb2 0.00023 0.00022 -0.00085
Rb3 -0.00206 -0.00365 0.00059
Rb4 0.00039 0.00412 0.00043
P1 0.00121 0.00474 -0.00487
P2 -0.00551 -0.00782 0.00238
P3 0.00728 -0.00688 0.00058
P4 0.00174 0.00025 0.00202
P5 -0.00123 -0.00234 -0.00125
P6 -0.00398 -0.02904 -0.00869
P7 0.25951 0.57036 -0.01414
P8 0.00209 -0.00231 0.00106
P9 -0.00185 -0.00056 0.00275
P10 -0.00511 0.02311 -0.01063
P11 0.00460 -0.00098 0.00042
P12 0.00131 0.00228 -0.00078
O1 -0.00052 -0.00209 0.00142
O2 -0.00062 0.00472 0.00298
O3 -0.00207 0.00613 -0.00115
O4 0.00077 0.00067 0.00065
O5 0.00060 0.00227 0.00131
O6 0.00485 0.00415 -0.00180
O7 -0.00192 0.00212 0.00001
O8 -0.00248 0.00048 -0.00080
O9 0.00109 -0.00191 0.00568
O10 0.00159 0.00150 -0.00067
O11 -0.00100 0.00452 -0.00318
O12 -0.00020 -0.00045 -0.00283
O13 -0.00173 -0.00022 0.00037
O14 0.00903 0.05614 0.03006
O15 0.02295 -0.00587 0.01140
O16 -0.00004 0.00135 0.00035
O17 0.00044 0.00099 -0.00030
O18 0.00467 0.00608 0.00259
O19 -0.00283 -0.00137 -0.00139
O20 -0.00076 0.00093 -0.00070
O21 0.00030 0.00227 0.00099
O22 -0.00211 0.00543 0.00617
O23 0.01919 0.02884 -0.01349
O24 -0.00046 0.00053 -0.00071
O25 -0.00087 0.00109 -0.00149
O26 -0.00833 -0.00835 -0.00430
O27 -0.00025 0.00218 -0.00217
O28 0.00105 0.00024 -0.00093
O29 -0.00039 -0.00082 0.00054
O30 0.00580 -0.00428 0.00180
O31 -0.29650 -0.65835 -0.00188
O32 -0.00155 -0.00097 0.00013
O33 0.00231 -0.00127 0.00004
O34 -0.00021 -0.00274 0.00413
O35 -0.00429 -0.00028 0.00090
O36 0.00004 -0.00172 -0.00084

O31 moved by -0.00078 -0.01498 0.00001
K1 0.00024 0.00274 -0.00054
K2 0.00027 -0.00026 0.00007
K3 -0.00116 0.00145 -0.00304
K4 -0.00014 -0.00340 0.00084
Tl1 0.00053 0.00171 0.00087
Tl2 -0.00069 0.00087 0.00044
Tl3 0.00018 -0.00179 0.00202
Tl4 0.00741 -0.00811 0.00180
Rb1 0.00038 -0.00072 0.00038
Rb2 0.00024 0.00008 0.00109
Rb3 0.00182 0.00349 -0.00038
Rb4 -0.00025 -0.00348 -0.00148
P1 0.00053 -0.00490 0.00378
P2 0.00278 0.00615 -0.00196
P3 -0.00672 0.00882 -0.00256
P4 0.00266 0.00100 0.00114
P5 -0.00173 0.00268 0.00146
P6 0.00136 0.02811 0.00733
P7 -0.28918 -0.61950 0.01173
P8 0.00259 0.00177 0.00118
P9 -0.00049 -0.00012 -0.00024
P10 0.00094 -0.02124 0.00924
P11 -0.00436 0.00503 -0.00017
P12 0.00252 -0.00091 0.00085
O1 -0.00267 0.00072 -0.00154
O2 0.00028 -0.00492 -0.00029
O3 0.00755 -0.00810 0.00419
O4 0.00117 0.00193 -0.00104
O5 0.00056 0.00032 -0.00023
O6 -0.00029 -0.00375 0.00281
O7 0.00101 -0.00284 0.00051
O8 -0.00306 -0.00063 -0.00099
O9 -0.00263 0.00156 -0.00215
O10 -0.00050 -0.00084 0.00221
O11 -0.00042 -0.00289 -0.00044
O12 0.00012 -0.00129 -0.00159
O13 -0.00145 -0.00119 0.00047
O14 -0.01115 -0.05579 -0.02793
O15 -0.01866 0.00698 -0.01070
O16 0.00025 -0.00179 -0.00151
O17 0.00064 -0.00044 0.00015
O18 -0.00382 -0.00529 -0.00166
O19 0.00043 -0.00322 0.00067
O20 -0.00130 -0.00031 -0.00040
O21 0.00101 -0.00215 -0.00009
O22 0.00267 -0.00554 -0.00599
O23 -0.02130 -0.03075 0.01167
O24 -0.00065 -0.00076 -0.00114
O25 -0.00148 0.00034 -0.00063
O26 0.00620 0.00199 0.00275
O27 -0.00022 -0.00165 0.00086
O28 0.00071 0.00182 0.00018
O29 0.00169 0.00417 -0.00085
O30 -0.00153 0.00409 -0.00168
O31 0.32811 0.70461 0.00237
O32 -0.00253 0.00004 -0.00045
O33 -0.00111 0.00041 0.00059
O34 -0.00044 0.00488 0.00001
O35 0.00344 0.00012 -0.00105
O36 -0.00035 0.00067 -0.00092

O31 moved by 0.00143 0.00108 0.01489
K1 0.00016 0.00069 0.00004
K2 0.00001 0.00068 0.00313
K3 -0.00027 0.00109 -0.00198
K4 0.00296 -0.00004 -0.00448
Tl1 0.00038 -0.00054 -0.00048
Tl2 -0.00012 -0.00082 -0.00124
Tl3 -0.00034 -0.00109 -0.00254
Tl4 -0.00115 0.00070 0.00503
Rb1 0.00033 -0.00018 -0.00075
Rb2 0.00044 -0.00058 -0.00032
Rb3 0.00040 0.00082 0.00166
Rb4 -0.00069 0.00102 0.00506
P1 -0.00026 0.00016 -0.00701
P2 0.00041 -0.00020 0.00221
P3 0.00334 0.00113 0.00334
P4 0.00190 -0.00035 -0.00287
P5 -0.00217 -0.00074 -0.00229
P6 -0.00435 -0.01817 -0.00320
P7 0.04023 0.05635 0.09501
P8 0.00167 -0.00006 -0.00170
P9 -0.00076 0.00103 -0.00251
P10 -0.01161 0.00523 -0.00418
P11 -0.00043 0.00333 0.01061
P12 0.00238 0.00032 -0.00488
O1 -0.00022 -0.00142 0.00259
O2 -0.00074 -0.00085 0.00002
O3 -0.00005 0.00367 -0.00301
O4 0.00071 0.00286 0.00258
O5 0.00063 0.00214 0.00166
O6 0.00129 -0.00088 -0.00052
O7 -0.00076 -0.00066 -0.00196
O8 -0.00258 0.00013 0.00058
O9 0.00124 -0.00004 0.00550
O10 0.00049 -0.00025 0.00044
O11 -0.00086 0.00144 -0.00368
O12 -0.00015 -0.00125 0.00021
O13 -0.00082 -0.00086 0.00213
O14 0.00637 0.05378 0.01211
O15 0.02266 0.01324 -0.01036
O16 0.00014 0.00041 0.00070
O17 0.00028 -0.00042 0.00124
O18 0.00353 0.00410 0.00070
O19 -0.00236 -0.00339 -0.00245
O20 -0.00056 0.00061 0.00054
O21 0.00064 -0.00010 0.00131
O22 -0.00065 0.00337 0.00356
O23 -0.01577 -0.03897 -0.00605
O24 -0.00082 -0.00001 0.00044
O25 -0.00040 -0.00009 0.00077
O26 0.00339 -0.00779 -0.00373
O27 -0.00072 0.00040 -0.00302
O28 0.00059 0.00184 0.00167
O29 0.00117 0.00151 0.00253
O30 0.00398 -0.00018 -0.00210
O31 -0.05014 -0.08362 -0.09684
O32 -0.00211 -0.00043 0.00170
O33 0.00026 -0.00233 0.00306
O34 0.00248 0.00103 0.00376
O35 -0.00136 0.00280 -0.00381
O36 -0.00120 0.00040 0.00209

O31 moved by -0.00143 -0.00108 -0.01489
K1 0.00072 0.00018 0.00033
K2 0.00004 -0.00057 -0.00301
K3 0.00150 -0.00161 0.00075
K4 -0.00234 0.00110 0.00442
Tl1 0.00047 0.00083 0.00052
Tl2 -0.00056 -0.00056 0.00153
Tl3 0.00021 -0.00046 0.00319
Tl4 0.00055 -0.00028 -0.00569
Rb1 0.00023 -0.00068 0.00187
Rb2 0.00003 0.00090 0.00055
Rb3 -0.00068 -0.00101 -0.00144
Rb4 0.00100 -0.00029 -0.00669
P1 0.00199 -0.00031 0.00586
P2 -0.00313 -0.00152 -0.00181
P3 -0.00269 0.00077 -0.00532
P4 0.00250 0.00158 0.00607
P5 -0.00079 0.00105 0.00254
P6 0.00170 0.01685 0.00180
P7 -0.03538 -0.04990 -0.09650
P8 0.00302 -0.00049 0.00395
P9 -0.00159 -0.00168 0.00503
P10 0.00752 -0.00327 0.00267
P11 0.00066 0.00061 -0.01034
P12 0.00145 0.00108 0.00496
O1 -0.00296 0.00004 -0.00270
O2 0.00038 0.00067 0.00269
O3 0.00550 -0.00560 0.00605
O4 0.00123 -0.00025 -0.00297
O5 0.00054 0.00047 -0.00058
O6 0.00327 0.00129 0.00156
O7 -0.00013 -0.00002 0.00248
O8 -0.00296 -0.00026 -0.00238
O9 -0.00275 -0.00028 -0.00193
O10 0.00059 0.00093 0.00111
O11 -0.00058 0.00020 0.00006
O12 0.00006 -0.00046 -0.00465
O13 -0.00237 -0.00054 -0.00131
O14 -0.00813 -0.05263 -0.00906
O15 -0.01844 -0.01247 0.01136
O16 0.00006 -0.00083 -0.00187
O17 0.00079 0.00096 -0.00139
O18 -0.00261 -0.00324 0.00025
O19 -0.00007 -0.00122 0.00173
O20 -0.00150 0.00001 -0.00164
O21 0.00068 0.00023 -0.00044
O22 0.00116 -0.00340 -0.00328
O23 0.01430 0.03756 0.00358
O24 -0.00029 -0.00022 -0.00229
O25 -0.00193 0.00152 -0.00289
O26 -0.00553 0.00148 0.00223
O27 0.00020 0.00015 0.00170
O28 0.00117 0.00019 -0.00244
O29 0.00013 0.00182 -0.00283
O30 0.00035 -0.00002 0.00223
O31 0.04621 0.07394 0.09669
O32 -0.00196 -0.00050 -0.00202
O33 0.00097 0.00142 -0.00241
O34 -0.00317 0.00108 0.00038
O35 0.00052 -0.00288 0.00363
O36 0.00089 -0.00147 -0.00386

O32 moved by 0.01500 0.00001 -0.00002
K1 0.00024 0.00056 0.00000
K2 -0.00041 0.00019 -0.00016
K3 -0.00063 -0.00022 -0.00076
K4 0.00290 0.00082 -0.00039
Tl1 0.00150 0.00049 -0.00042
Tl2 -0.00085 -0.00166 0.00171
Tl3 -0.01107 0.00062 -0.00165
Tl4 -0.00026 0.00000 -0.00179
Rb1 0.00279 -0.00065 0.00030
Rb2 0.00238 -0.00045 0.00062
Rb3 0.00023 -0.00014 -0.00025
Rb4 -0.00130 0.00140 0.00114
P1 -0.03235 0.00243 -0.00494
P2 -0.00070 -0.00070 -0.00017
P3 -0.00066 0.00108 -0.00205
P4 -0.00057 0.00476 0.00239
P5 -0.00426 -0.00142 0.00048
P6 -0.00064 -0.00085 -0.00373
P7 0.00038 0.00030 -0.00121
P8 0.00377 0.00158 0.00174
P9 0.01808 -0.01332 -0.01566
P10 0.00102 0.00020 -0.00421
P11 0.00052 0.00145 -0.00045
P12 0.67459 0.08101 -0.03640
O1 0.05520 -0.01313 0.02386
O2 -0.00019 0.00001 0.00172
O3 0.00322 -0.00139 0.00281
O4 0.00680 -0.00240 -0.00285
O5 0.00147 0.00379 -0.00058
O6 0.00195 -0.00013 0.00052
O7 -0.00042 -0.00012 0.00047
O8 -0.00246 -0.00159 -0.00120
O9 0.00441 -0.00271 0.00595
O10 -0.00022 0.00083 0.00130
O11 -0.00043 0.00063 -0.00125
O12 0.00148 -0.00139 -0.00292
O13 -0.00005 -0.00146 0.00097
O14 -0.00069 0.00149 0.00195
O15 0.00194 0.00031 0.00125
O16 0.00016 -0.00022 -0.00087
O17 -0.00087 0.00539 0.00270
O18 0.00025 0.00021 0.00118
O19 -0.00090 -0.00199 -0.00002
O20 -0.00185 -0.00098 -0.00132
O21 0.00117 0.00086 -0.00011
O22 0.00187 -0.00154 0.00361
O23 -0.00037 -0.00084 -0.00153
O24 -0.00163 -0.00062 -0.00094
O25 -0.00818 -0.00117 -0.00302
O26 -0.00145 -0.00234 0.00022
O27 -0.00062 0.00036 -0.00055
O28 0.01720 0.02997 0.01265
O29 0.01115 0.00544 -0.00112
O30 0.00034 -0.00029 0.00061
O31 0.00006 -0.00258 0.00001
O32 -0.77689 -0.09593 0.02918
O33 -0.00282 -0.00027 0.00442
O34 -0.00075 0.00198 0.00527
O35 -0.00120 0.00040 -0.00006
O36 0.03868 0.00393 -0.01644

O32 moved by -0.01500 -0.00001 0.00002
K1 0.00065 0.00033 0.00038
K2 0.00046 -0.00016 0.00028
K3 0.00184 -0.00028 -0.00047
K4 -0.00227 0.00024 0.00021
Tl1 -0.00067 -0.00020 0.00045
Tl2 0.00016 0.00031 -0.00142
Tl3 0.01102 -0.00214 0.00229
Tl4 -0.00035 0.00040 0.00114
Rb1 -0.00221 -0.00021 0.00082
Rb2 -0.00192 0.00074 -0.00034
Rb3 -0.00049 -0.00002 0.00046
Rb4 0.00141 -0.00078 -0.00219
P1 0.03423 -0.00263 0.00382
P2 -0.00200 -0.00099 0.00059
P3 0.00128 0.00088 0.00006
P4 0.00495 -0.00362 0.00076
P5 0.00133 0.00175 -0.00025
P6 -0.00200 -0.00031 0.00230
P7 0.00217 0.00173 -0.00129
P8 0.00101 -0.00215 0.00053
P9 -0.02059 0.01257 0.01819
P10 -0.00506 0.00156 0.00297
P11 -0.00028 0.00248 0.00071
P12 -0.74458 -0.09141 0.04059
O1 -0.05957 0.01211 -0.02469
O2 -0.00016 -0.00021 0.00097
O3 0.00223 -0.00054 0.00023
O4 -0.00487 0.00508 0.00249
O5 -0.00033 -0.00120 0.00166
O6 0.00260 0.00052 0.00052
O7 -0.00046 -0.00056 0.00005
O8 -0.00306 0.00145 -0.00059
O9 -0.00601 0.00245 -0.00250
O10 0.00130 -0.00017 0.00024
O11 -0.00100 0.00100 -0.00236
O12 -0.00158 -0.00032 -0.00151
O13 -0.00315 0.00007 -0.00015
O14 -0.00116 0.00035 0.00120
O15 0.00225 0.00048 -0.00064
O16 0.00003 -0.00022 -0.00029
O17 0.00196 -0.00487 -0.00287
O18 0.00067 0.00063 -0.00022
O19 -0.00152 -0.00264 -0.00071
O20 -0.00025 0.00157 0.00021
O21 0.00014 -0.00074 0.00099
O22 -0.00134 0.00146 -0.00327
O23 -0.00106 -0.00029 -0.00091
O24 0.00050 0.00041 -0.00092
O25 0.00584 0.00263 0.00091
O26 -0.00065 -0.00394 -0.00172
O27 0.00010 0.00019 -0.00078
O28 -0.01558 -0.02843 -0.01352
O29 -0.00986 -0.00211 0.00079
O30 0.00392 0.00014 -0.00052
O31 -0.00145 -0.00348 0.00038
O32 0.84865 0.10701 -0.03327
O33 0.00409 -0.00059 -0.00374
O34 0.00007 0.00018 -0.00116
O35 0.00037 -0.00047 -0.00011
O36 -0.03973 -0.00505 0.01522

O32 moved by 0.00078 0.01498 -0.00001
K1 0.00025 -0.00057 0.00021
K2 -0.00005 -0.00025 0.00039
K3 0.00009 -0.00049 -0.00170
K4 0.00089 0.00376 -0.00054
Tl1 0.00095 -0.00235 0.00075
Tl2 -0.00082 -0.00415 0.00180
Tl3 -0.00179 0.00280 0.00014
Tl4 -0.00069 0.00141 -0.00083
Rb1 0.00083 0.00732 0.00338
Rb2 0.00007 0.00069 0.00238
Rb3 0.00009 -0.00063 -0.00053
Rb4 0.00028 0.00064 -0.00097
P1 0.00707 -0.00060 0.00054
P2 -0.00075 -0.00207 -0.00045
P3 0.00037 0.00007 -0.00120
P4 0.00221 -0.00115 0.00222
P5 -0.00202 -0.00655 -0.00078
P6 -0.00147 0.00004 0.00046
P7 0.00067 0.00220 -0.00138
P8 0.00737 -0.01080 0.00430
P9 0.00515 -0.01670 -0.02137
P10 -0.00140 0.00152 -0.00316
P11 0.00023 0.00120 0.00003
P12 0.12744 0.10776 -0.00509
O1 -0.02676 -0.00680 -0.01091
O2 -0.00031 0.00092 0.00186
O3 0.00255 -0.00076 0.00118
O4 0.00095 0.00150 0.00009
O5 0.00203 0.00542 -0.00100
O6 0.00199 0.00056 0.00059
O7 -0.00035 0.00015 0.00022
O8 -0.00359 0.00188 -0.00107
O9 -0.00158 0.00056 0.00039
O10 -0.00050 0.00199 0.00165
O11 -0.00078 0.00148 -0.00184
O12 0.00098 0.00016 -0.00205
O13 -0.00201 0.00071 -0.00012
O14 -0.00079 0.00016 0.00121
O15 0.00255 -0.00020 0.00124
O16 -0.00038 0.00546 0.00085
O17 0.00114 0.00702 0.00286
O18 0.00034 0.00031 0.00018
O19 -0.00099 -0.00209 -0.00034
O20 -0.00249 0.00113 -0.00123
O21 0.00080 0.00263 -0.00001
O22 0.00044 -0.00008 -0.00057
O23 -0.00071 -0.00136 -0.00097
O24 -0.00150 0.00310 -0.00225
O25 -0.00451 0.00956 -0.00037
O26 -0.00116 -0.00294 -0.00030
O27 -0.00053 0.00057 -0.00070
O28 0.04356 0.02855 0.01480
O29 -0.00164 -0.00198 0.00001
O30 0.00178 -0.00058 0.00081
O31 -0.00047 -0.00352 0.00023
O32 -0.14649 -0.11522 0.00346
O33 0.00024 -0.00103 0.00673
O34 0.00024 0.00007 0.00368
O35 -0.00071 0.00015 -0.00034
O36 -0.00622 -0.02059 0.00350

O32 moved by -0.00078 -0.01498 0.00001
K1 0.00062 0.00145 0.00016
K2 0.00009 0.00029 -0.00027
K3 0.00113 -0.00002 0.00046
K4 -0.00028 -0.00273 0.00049
Tl1 -0.00009 0.00266 -0.00070
Tl2 0.00016 0.00278 -0.00151
Tl3 0.00158 -0.00434 0.00049
Tl4 0.00009 -0.00102 0.00015
Rb1 -0.00018 -0.00749 -0.00191
Rb2 0.00042 -0.00040 -0.00213
Rb3 -0.00035 0.00046 0.00076
Rb4 -0.00017 0.00002 -0.00004
P1 -0.00561 0.00046 -0.00172
P2 -0.00192 0.00037 0.00083
P3 0.00027 0.00186 -0.00077
P4 0.00219 0.00248 0.00099
P5 -0.00098 0.00687 0.00104
P6 -0.00121 -0.00121 -0.00182
P7 0.00187 -0.00016 -0.00109
P8 -0.00274 0.01028 -0.00208
P9 -0.00750 0.01605 0.02393
P10 -0.00264 0.00026 0.00188
P11 0.00001 0.00273 0.00022
P12 -0.12055 -0.10370 0.00494
O1 0.02395 0.00522 0.01083
O2 -0.00005 -0.00110 0.00085
O3 0.00290 -0.00115 0.00183
O4 0.00104 0.00104 -0.00051
O5 -0.00084 -0.00280 0.00204
O6 0.00254 -0.00017 0.00046
O7 -0.00053 -0.00084 0.00030
O8 -0.00197 -0.00205 -0.00074
O9 0.00006 -0.00092 0.00318
O10 0.00155 -0.00130 -0.00007
O11 -0.00066 0.00015 -0.00178
O12 -0.00104 -0.00190 -0.00240
O13 -0.00116 -0.00213 0.00095
O14 -0.00105 0.00167 0.00191
O15 0.00165 0.00098 -0.00062
O16 0.00061 -0.00590 -0.00202
O17 -0.00007 -0.00651 -0.00301
O18 0.00060 0.00054 0.00076
O19 -0.00144 -0.00252 -0.00038
O20 0.00044 -0.00049 0.00014
O21 0.00053 -0.00251 0.00087
O22 0.00008 0.00005 0.00085
O23 -0.00072 0.00023 -0.00148
O24 0.00040 -0.00333 0.00041
O25 0.00217 -0.00831 -0.00180
O26 -0.00094 -0.00336 -0.00119
O27 0.00002 -0.00002 -0.00062
O28 -0.04301 -0.02721 -0.01586
O29 0.00298 0.00535 -0.00030
O30 0.00248 0.00041 -0.00071
O31 -0.00092 -0.00254 0.00015
O32 0.14000 0.11187 -0.00358
O33 0.00099 0.00015 -0.00609
O34 -0.00089 0.00206 0.00043
O35 -0.00012 -0.00023 0.00018
O36 0.00624 0.01960 -0.00526

O32 moved by 0.00143 0.00108 0.01489
K1 0.00030 0.00048 -0.00006
K2 0.00006 0.00048 -0.00091
K3 0.00053 -0.00093 -0.00080
K4 -0.00023 -0.00001 0.00710
Tl1 0.00023 0.00131 -0.00011
Tl2 -0.00042 -0.00084 0.00182
Tl3 0.00179 0.00057 0.00492
Tl4 -0.00068 0.00002 -0.00323
Rb1 0.00023 0.00301 0.00503
Rb2 0.00052 0.00305 -0.00349
Rb3 -0.00003 -0.00039 -0.00102
Rb4 0.00077 -0.00129 -0.00234
P1 -0.01480 0.00329 0.00002
P2 -0.00144 -0.00071 -0.00156
P3 -0.00022 0.00130 -0.00349
P4 0.00303 0.00251 0.00587
P5 -0.00070 0.00203 0.00208
P6 -0.00112 -0.00077 -0.00454
P7 0.00045 0.00055 -0.00644
P8 0.00521 -0.00175 0.00813
P9 -0.00170 -0.01103 0.00005
P10 -0.00164 -0.00085 -0.00765
P11 0.00015 0.00218 -0.00422
P12 0.03776 0.01627 0.09582
O1 0.04907 -0.01229 0.00635
O2 -0.00027 0.00009 0.00245
O3 0.00350 -0.00148 0.00330
O4 0.00395 -0.00241 -0.00541
O5 0.00006 -0.00080 -0.00052
O6 0.00232 0.00041 0.00113
O7 -0.00042 -0.00040 0.00136
O8 -0.00342 -0.00027 -0.00268
O9 0.00158 -0.00203 0.00419
O10 -0.00002 0.00099 0.00170
O11 -0.00058 0.00030 -0.00049
O12 0.00089 -0.00091 -0.00408
O13 -0.00242 -0.00092 -0.00098
O14 -0.00113 0.00186 0.00381
O15 0.00329 -0.00025 0.00318
O16 -0.00018 -0.00053 -0.00264
O17 0.00127 0.00264 -0.00078
O18 0.00074 0.00013 0.00172
O19 -0.00110 -0.00205 0.00099
O20 -0.00242 -0.00104 -0.00249
O21 0.00039 -0.00020 0.00026
O22 -0.00021 -0.00120 0.00231
O23 -0.00104 -0.00044 0.00144
O24 -0.00048 -0.00123 -0.00341
O25 -0.00351 0.00543 -0.00394
O26 -0.00124 -0.00124 0.00183
O27 0.00034 -0.00017 0.00081
O28 0.01737 0.01256 -0.01373
O29 0.00397 0.00388 -0.00216
O30 0.00194 0.00036 0.00293
O31 -0.00027 -0.00275 0.00198
O32 -0.05878 -0.01688 -0.09699
O33 0.00240 0.00341 0.00208
O34 -0.00001 0.00218 0.00615
O35 -0.00006 -0.00125 0.00253
O36 -0.04352 -0.00197 -0.00313

O32 moved by -0.00143 -0.00108 -0.01489
K1 0.00058 0.00040 0.00044
K2 -0.00002 -0.00045 0.00103
K3 0.00067 0.00043 -0.00046
K4 0.00107 0.00118 -0.00791
Tl1 0.00062 -0.00102 0.00014
Tl2 -0.00026 -0.00055 -0.00151
Tl3 -0.00197 -0.00214 -0.00431
Tl4 0.00009 0.00038 0.00257
Rb1 0.00037 -0.00368 -0.00387
Rb2 -0.00002 -0.00272 0.00373
Rb3 -0.00023 0.00023 0.00123
Rb4 -0.00065 0.00193 0.00132
P1 0.01633 -0.00342 -0.00116
P2 -0.00124 -0.00099 0.00198
P3 0.00086 0.00065 0.00151
P4 0.00135 -0.00126 -0.00270
P5 -0.00227 -0.00172 -0.00184
P6 -0.00156 -0.00038 0.00318
P7 0.00208 0.00149 0.00398
P8 -0.00052 0.00119 -0.00588
P9 -0.00046 0.01029 0.00215
P10 -0.00239 0.00261 0.00636
P11 0.00010 0.00173 0.00450
P12 -0.02812 -0.01418 -0.09557
O1 -0.05272 0.01119 -0.00648
O2 -0.00008 -0.00028 0.00025
O3 0.00195 -0.00045 -0.00028
O4 -0.00201 0.00504 0.00504
O5 0.00111 0.00341 0.00159
O6 0.00222 -0.00002 -0.00009
O7 -0.00046 -0.00027 -0.00084
O8 -0.00211 0.00012 0.00089
O9 -0.00311 0.00170 -0.00066
O10 0.00109 -0.00032 -0.00016
O11 -0.00086 0.00133 -0.00313
O12 -0.00097 -0.00081 -0.00035
O13 -0.00076 -0.00048 0.00181
O14 -0.00071 -0.00004 -0.00070
O15 0.00090 0.00103 -0.00257
O16 0.00039 0.00010 0.00147
O17 -0.00021 -0.00205 0.00069
O18 0.00019 0.00071 -0.00078
O19 -0.00133 -0.00257 -0.00172
O20 0.00036 0.00166 0.00139
O21 0.00093 0.00033 0.00062
O22 0.00073 0.00116 -0.00204
O23 -0.00038 -0.00071 -0.00390
O24 -0.00064 0.00100 0.00156
O25 0.00113 -0.00402 0.00185
O26 -0.00086 -0.00503 -0.00333
O27 -0.00087 0.00073 -0.00214
O28 -0.01551 -0.01041 0.01333
O29 -0.00263 -0.00054 0.00186
O30 0.00232 -0.00052 -0.00282
O31 -0.00111 -0.00331 -0.00161
O32 0.04948 0.01451 0.09705
O33 -0.00123 -0.00437 -0.00138
O34 -0.00063 -0.00002 -0.00202
O35 -0.00078 0.00119 -0.00271
O36 0.04282 0.00100 0.00138

O33 moved by 0.01500 0.00001 -0.00002
K1 0.00021 0.00077 -0.00006
K2 -0.00051 0.00026 0.00023
K3 -0.00648 -0.00108 -0.00061
K4 0.00273 0.00021 0.00015
Tl1 0.00094 -0.00155 -0.00058
Tl2 -0.00077 -0.00104 0.00240
Tl3 -0.00132 -0.00164 0.00005
Tl4 0.00296 -0.00196 0.00166
Rb1 0.00058 -0.00028 0.00028
Rb2 0.00072 -0.00026 0.00006
Rb3 0.00209 -0.00013 -0.00005
Rb4 -0.00023 0.00037 -0.00059
P1 -0.00147 0.00280 0.00027
P2 -0.00134 -0.00069 0.00000
P3 -0.00117 0.00008 -0.00223
P4 0.00070 0.00182 0.00123
P5 -0.00347 0.00273 0.00119
P6 -0.00254 -0.00001 -0.00016
P7 0.00041 -0.00328 0.00396
P8 -0.00481 0.01270 -0.01230
P9 0.08882 0.03688 -0.04456
P10 0.00085 0.00047 0.00029
P11 0.00118 0.00289 -0.00002
P12 0.01004 0.01011 0.00136
O1 -0.00161 -0.00323 -0.00154
O2 -0.00020 0.00014 0.00169
O3 0.00378 -0.00122 0.00170
O4 0.00147 0.00039 -0.00091
O5 0.00032 0.00105 0.00046
O6 0.00237 0.00017 0.00047
O7 -0.00083 -0.00127 0.00021
O8 -0.00220 -0.00010 -0.00099
O9 0.00001 -0.00057 0.00152
O10 0.00016 0.00034 0.00084
O11 -0.00025 0.00114 -0.00123
O12 0.00049 -0.00125 -0.00217
O13 -0.00008 -0.00152 0.00102
O14 -0.00048 0.00081 -0.00001
O15 0.00103 0.00151 -0.00092
O16 0.00053 -0.00581 -0.00098
O17 -0.01004 0.02490 -0.02010
O18 0.00100 0.00055 0.00007
O19 -0.00094 -0.00125 0.00075
O20 0.00440 -0.00086 0.00176
O21 0.00138 -0.00114 0.00022
O22 0.00088 -0.00041 -0.00027
O23 0.00310 0.00126 -0.00577
O24 -0.00171 -0.00170 0.00518
O25 0.01858 -0.03409 0.04796
O26 -0.00144 -0.00337 -0.00094
O27 -0.00071 0.00006 -0.00063
O28 -0.00999 -0.00325 -0.02197
O29 0.00355 0.00022 -0.00084
O30 0.00011 -0.00028 0.00178
O31 0.00149 -0.00143 -0.00051
O32 -0.00551 -0.00069 0.00202
O33 -0.09348 -0.02788 0.04033
O34 -0.00105 0.00127 0.00212
O35 -0.00187 -0.00028 -0.00028
O36 -0.00033 -0.00240 -0.00199

O33 moved by -0.01500 -0.00001 0.00002
K1 0.00067 0.00011 0.00045
K2 0.00055 -0.00023 -0.00011
K3 0.00770 0.00062 -0.00066
K4 -0.00199 0.00104 -0.00022
Tl1 -0.00010 0.00181 0.00060
Tl2 0.00010 -0.00035 -0.00207
Tl3 0.00117 0.00009 0.00060
Tl4 -0.00354 0.00240 -0.00238
Rb1 -0.00001 -0.00058 0.00084
Rb2 -0.00023 0.00058 0.00020
Rb3 -0.00236 -0.00005 0.00022
Rb4 0.00035 0.00026 -0.00042
P1 0.00315 -0.00302 -0.00144
P2 -0.00135 -0.00101 0.00044
P3 0.00182 0.00191 0.00027
P4 0.00368 -0.00060 0.00194
P5 0.00051 -0.00243 -0.00098
P6 -0.00014 -0.00112 -0.00116
P7 0.00215 0.00532 -0.00638
P8 0.00954 -0.01335 0.01467
P9 -0.08996 -0.03418 0.04223
P10 -0.00492 0.00128 -0.00151
P11 -0.00094 0.00101 0.00030
P12 -0.00615 -0.00847 -0.00125
O1 -0.00153 0.00184 0.00148
O2 -0.00015 -0.00035 0.00099
O3 0.00166 -0.00071 0.00131
O4 0.00048 0.00225 0.00054
O5 0.00085 0.00156 0.00062
O6 0.00218 0.00023 0.00056
O7 -0.00005 0.00060 0.00031
O8 -0.00334 -0.00004 -0.00080
O9 -0.00155 0.00026 0.00203
O10 0.00091 0.00034 0.00068
O11 -0.00119 0.00048 -0.00239
O12 -0.00057 -0.00047 -0.00226
O13 -0.00310 0.00012 -0.00019
O14 -0.00136 0.00098 0.00309
O15 0.00315 -0.00072 0.00151
O16 -0.00033 0.00537 -0.00018
O17 0.01130 -0.02466 0.01996
O18 -0.00006 0.00029 0.00087
O19 -0.00150 -0.00340 -0.00149
O20 -0.00646 0.00148 -0.00286
O21 -0.00007 0.00126 0.00067
O22 -0.00035 0.00036 0.00052
O23 -0.00448 -0.00238 0.00326
O24 0.00059 0.00147 -0.00700
O25 -0.02070 0.03517 -0.04950
O26 -0.00066 -0.00291 -0.00057
O27 0.00019 0.00050 -0.00071
O28 0.01194 0.00530 0.02119
O29 -0.00226 0.00317 0.00058
O30 0.00417 0.00013 -0.00172
O31 -0.00290 -0.00462 0.00088
O32 0.00141 -0.00028 -0.00233
O33 0.09268 0.02395 -0.03543
O34 0.00041 0.00087 0.00195
O35 0.00105 0.00023 0.00010
O36 0.00001 0.00129 0.00020

O33 moved by 0.00078 0.01498 -0.00001
K1 0.00040 -0.00013 0.00106
K2 0.00007 -0.00182 -0.00013
K3 -0.00159 0.00275 -0.00263
K4 0.00142 0.00228 -0.00022
Tl1 0.00010 -0.00659 -0.00222
Tl2 -0.00121 -0.00146 0.00615
Tl3 -0.00003 0.00165 0.00004
Tl4 0.00000 0.00096 0.00203
Rb1 0.00029 -0.00197 0.00075
Rb2 0.00016 0.00162 0.00070
Rb3 -0.00076 0.00456 0.00081
Rb4 0.00029 -0.00038 0.00045
P1 0.00848 -0.00590 -0.00207
P2 -0.00123 -0.00272 0.00332
P3 0.00038 0.00335 -0.00318
P4 0.00102 -0.00521 0.00156
P5 -0.00022 -0.00645 -0.00154
P6 -0.00110 0.00334 0.00121
P7 0.00187 0.00523 0.00241
P8 0.00815 -0.01048 0.01097
P9 0.03418 0.30127 -0.29094
P10 -0.00443 -0.00107 0.00144
P11 0.00018 -0.00233 0.00146
P12 0.00382 0.00608 -0.01161
O1 -0.00642 0.00415 0.00743
O2 -0.00027 -0.00017 0.00122
O3 0.00291 -0.00201 0.00193
O4 -0.00024 0.00540 0.00240
O5 0.00086 0.00492 0.00106
O6 0.00223 0.00101 -0.00046
O7 0.00003 0.00192 0.00002
O8 -0.00198 0.00220 -0.00100
O9 -0.00077 0.00271 0.00227
O10 0.00028 0.00157 -0.00118
O11 -0.00043 0.00050 0.00010
O12 0.00015 0.00077 -0.00233
O13 -0.00229 0.00154 -0.00034
O14 -0.00072 -0.00242 -0.00108
O15 0.00182 0.00019 -0.00113
O16 -0.00156 0.00359 0.00030
O17 0.01600 0.03000 -0.04274
O18 0.00003 -0.00078 0.00045
O19 -0.00102 -0.00517 0.00027
O20 -0.00391 0.00059 -0.00248
O21 -0.00003 0.00235 0.00085
O22 0.00095 -0.00189 -0.00129
O23 0.00037 -0.00289 -0.00265
O24 -0.00049 0.00051 -0.00509
O25 -0.01694 0.00649 -0.02703
O26 -0.00092 -0.00136 -0.00069
O27 -0.00108 0.00210 -0.00239
O28 -0.00447 -0.01697 0.01217
O29 -0.00057 0.00172 0.00138
O30 0.00438 0.00059 -0.00317
O31 -0.00429 -0.00360 -0.00134
O32 -0.00207 -0.00111 0.00391
O33 -0.02879 -0.32552 0.34009
O34 0.00084 0.00111 0.00064
O35 -0.00056 0.00325 -0.00054
O36 -0.00122 -0.00183 0.00065

O33 moved by -0.00078 -0.01498 0.00001
K1 0.00049 0.00101 -0.00068
K2 -0.00003 0.00185 0.00025
K3 0.00280 -0.00328 0.00137
K4 -0.00052 -0.00092 0.00016
Tl1 0.00074 0.00691 0.00227
Tl2 0.00054 0.00006 -0.00591
Tl3 -0.00012 -0.00320 0.00062
Tl4 -0.00059 -0.00057 -0.00271
Rb1 0.00028 0.00111 0.00038
Rb2 0.00032 -0.00130 -0.00044
Rb3 0.00058 -0.00485 -0.00078
Rb4 -0.00016 0.00102 -0.00147
P1 -0.00671 0.00576 0.00093
P2 -0.00146 0.00102 -0.00290
P3 0.00025 -0.00141 0.00120
P4 0.00339 0.00645 0.00161
P5 -0.00273 0.00674 0.00175
P6 -0.00157 -0.00449 -0.00256
P7 0.00067 -0.00316 -0.00487
P8 -0.00339 0.00985 -0.00860
P9 -0.03767 -0.30880 0.31328
P10 0.00037 0.00284 -0.00267
P11 0.00006 0.00623 -0.00118
P12 0.00010 -0.00420 0.01164
O1 0.00315 -0.00543 -0.00735
O2 -0.00009 -0.00002 0.00147
O3 0.00254 0.00009 0.00109
O4 0.00217 -0.00279 -0.00277
O5 0.00031 -0.00230 0.00002
O6 0.00231 -0.00062 0.00150
O7 -0.00091 -0.00259 0.00050
O8 -0.00356 -0.00234 -0.00079
O9 -0.00078 -0.00305 0.00127
O10 0.00080 -0.00090 0.00272
O11 -0.00102 0.00113 -0.00372
O12 -0.00024 -0.00249 -0.00211
O13 -0.00090 -0.00294 0.00117
O14 -0.00113 0.00423 0.00419
O15 0.00238 0.00060 0.00172
O16 0.00177 -0.00396 -0.00145
O17 -0.01570 -0.03048 0.04386
O18 0.00090 0.00162 0.00049
O19 -0.00141 0.00055 -0.00099
O20 0.00182 0.00003 0.00137
O21 0.00135 -0.00221 0.00003
O22 -0.00043 0.00186 0.00155
O23 -0.00179 0.00174 0.00021
O24 -0.00062 -0.00071 0.00322
O25 0.01468 -0.00474 0.02500
O26 -0.00118 -0.00492 -0.00082
O27 0.00056 -0.00153 0.00106
O28 0.00631 0.01892 -0.01360
O29 0.00188 0.00159 -0.00166
O30 -0.00011 -0.00075 0.00325
O31 0.00288 -0.00247 0.00171
O32 -0.00204 0.00012 -0.00419
O33 0.03135 0.33172 -0.36000
O34 -0.00149 0.00103 0.00343
O35 -0.00027 -0.00331 0.00036
O36 0.00091 0.00068 -0.00244

O33 moved by 0.00143 0.00108 0.01489
K1 0.00039 0.00072 -0.00198
K2 -0.00002 0.00078 0.00096
K3 -0.00064 -0.00154 0.00419
K4 0.00095 0.00172 0.00485
Tl1 0.00062 0.00159 0.00333
Tl2 0.00045 0.00228 -0.00333
Tl3 0.00023 -0.00209 -0.00213
Tl4 -0.00087 0.00277 -0.00137
Rb1 0.00000 -0.00073 -0.00069
Rb2 -0.00010 -0.00033 -0.00395
Rb3 -0.00020 0.00003 0.00337
Rb4 0.00009 0.00025 -0.00327
P1 0.00659 -0.00275 0.00769
P2 -0.00165 -0.00147 -0.00524
P3 -0.00316 -0.00647 -0.00265
P4 0.00304 0.00081 0.00157
P5 -0.00347 0.00343 0.00765
P6 -0.00022 -0.00288 -0.00810
P7 0.00065 -0.00086 -0.00697
P8 -0.00570 0.01448 -0.01488
P9 -0.03251 -0.28798 0.51702
P10 0.00031 0.00290 -0.00703
P11 -0.00052 0.00319 -0.00123
P12 -0.00113 -0.03521 -0.00574
O1 -0.00724 0.00624 -0.00507
O2 -0.00014 0.00252 0.00371
O3 0.00372 -0.00032 0.00371
O4 0.00023 0.00161 -0.00170
O5 0.00032 0.00015 -0.00137
O6 0.00261 0.00023 0.00216
O7 -0.00036 0.00029 0.00103
O8 -0.00311 -0.00036 -0.00160
O9 -0.00114 -0.00002 -0.00356
O10 0.00016 -0.00001 0.00416
O11 -0.00003 0.00296 -0.00305
O12 -0.00005 -0.00142 -0.00150
O13 -0.00155 -0.00115 -0.00077
O14 -0.00118 0.00377 0.00531
O15 0.00316 -0.00048 0.00359
O16 0.00173 -0.00785 -0.00292
O17 -0.00136 -0.00873 -0.00802
O18 0.00018 0.00082 0.00352
O19 0.00164 0.00161 0.00283
O20 0.00398 -0.00100 0.00188
O21 0.00085 0.00053 -0.00358
O22 -0.00114 0.00058 0.00448
O23 -0.00334 -0.00120 0.00066
O24 -0.00022 -0.00233 0.00444
O25 0.02346 -0.03302 0.03212
O26 -0.00114 -0.00354 0.00042
O27 0.00048 -0.00083 0.00135
O28 -0.01169 0.00474 0.05169
O29 -0.00058 0.00216 -0.00326
O30 -0.00005 -0.00052 0.00499
O31 0.00360 -0.00342 0.00237
O32 0.00172 0.00566 0.00121
O33 0.02861 0.33419 -0.59072
O34 -0.00205 0.00153 0.00614
O35 -0.00126 -0.00242 -0.00081
O36 -0.00190 0.00637 0.00410

O33 moved by -0.00143 -0.00108 -0.01489
K1 0.00048 0.00017 0.00237
K2 0.00007 -0.00075 -0.00085
K3 0.00181 0.00103 -0.00545
K4 -0.00035 -0.00065 -0.00495
Tl1 0.00023 -0.00134 -0.00332
Tl2 -0.00113 -0.00363 0.00368
Tl3 -0.00035 0.00053 0.00279
Tl4 0.00022 -0.00230 0.00064
Rb1 0.00057 -0.00014 0.00182
Rb2 0.00057 0.00065 0.00419
Rb3 0.00006 -0.00044 -0.00338
Rb4 0.00004 0.00038 0.00224
P1 -0.00485 0.00262 -0.00880
P2 -0.00104 -0.00023 0.00567
P3 0.00382 0.00848 0.00065
P4 0.00136 0.00042 0.00163
P5 0.00051 -0.00311 -0.00739
P6 -0.00246 0.00173 0.00675
P7 0.00190 0.00293 0.00448
P8 0.01043 -0.01502 0.01709
P9 0.02593 0.25832 -0.48159
P10 -0.00437 -0.00115 0.00579
P11 0.00076 0.00073 0.00148
P12 0.00487 0.03619 0.00593
O1 0.00404 -0.00758 0.00487
O2 -0.00022 -0.00273 -0.00102
O3 0.00172 -0.00161 -0.00069
O4 0.00171 0.00100 0.00130
O5 0.00084 0.00244 0.00244
O6 0.00193 0.00016 -0.00113
O7 -0.00052 -0.00098 -0.00051
O8 -0.00243 0.00022 -0.00021
O9 -0.00041 -0.00030 0.00710
O10 0.00090 0.00068 -0.00263
O11 -0.00142 -0.00135 -0.00055
O12 -0.00003 -0.00030 -0.00294
O13 -0.00164 -0.00025 0.00159
O14 -0.00066 -0.00196 -0.00219
O15 0.00104 0.00127 -0.00298
O16 -0.00153 0.00736 0.00175
O17 0.00257 0.00960 0.00725
O18 0.00075 0.00002 -0.00258
O19 -0.00410 -0.00627 -0.00359
O20 -0.00599 0.00161 -0.00297
O21 0.00047 -0.00041 0.00446
O22 0.00166 -0.00064 -0.00422
O23 0.00193 0.00005 -0.00309
O24 -0.00089 0.00209 -0.00630
O25 -0.02524 0.03373 -0.03381
O26 -0.00095 -0.00274 -0.00193
O27 -0.00100 0.00139 -0.00268
O28 0.01275 -0.00275 -0.05059
O29 0.00188 0.00118 0.00294
O30 0.00433 0.00036 -0.00490
O31 -0.00502 -0.00264 -0.00198
O32 -0.00575 -0.00654 -0.00155
O33 -0.02316 -0.30517 0.55714
O34 0.00140 0.00061 -0.00205
O35 0.00044 0.00236 0.00066
O36 0.00157 -0.00734 -0.00583

O34 moved by 0.01500 0.00001 -0.00002
K1 0.00110 0.00014 -0.00051
K2 -0.00001 0.00012 0.00012
K3 0.00031 -0.00037 0.00014
K4 0.00077 0.00037 0.00058
Tl1 0.00024 0.00048 0.00081
Tl2 -0.00113 -0.00041 -0.00005
Tl3 -0.00013 0.00085 0.00312
Tl4 -0.00209 -0.00081 0.00583
Rb1 0.00351 -0.00199 0.00169
Rb2 -0.00037 -0.00386 -0.00139
Rb3 0.00027 -0.00016 0.00020
Rb4 0.00028 0.00257 -0.00212
P1 -0.00101 -0.00105 0.00261
P2 -0.00466 0.00115 -0.00152
P3 -0.00248 0.00015 -0.00144
P4 0.00024 0.00029 0.00510
P5 -0.00046 0.00075 0.00142
P6 -0.00177 0.00622 -0.00203
P7 0.00676 -0.00036 -0.01084
P8 0.00574 0.00038 0.00163
P9 -0.00081 -0.00110 0.00355
P10 0.26583 -0.06170 -0.27050
P11 -0.00207 0.00716 0.00406
P12 0.00111 0.00034 -0.00013
O1 -0.00125 -0.00063 -0.00056
O2 0.00067 -0.00019 0.00144
O3 0.00422 -0.00242 0.00293
O4 0.00163 0.00102 -0.00178
O5 0.00008 0.00095 0.00039
O6 0.00383 0.00078 0.00130
O7 -0.00072 -0.00222 -0.00018
O8 -0.00155 0.00002 -0.00168
O9 0.00002 -0.00013 -0.00024
O10 0.00127 -0.00070 0.00157
O11 -0.00020 0.00103 -0.00197
O12 0.00095 0.00069 -0.00465
O13 -0.00202 -0.00047 -0.00101
O14 0.00103 -0.00310 0.00838
O15 -0.01592 -0.00116 0.00585
O16 -0.00067 -0.00103 -0.00108
O17 0.00056 0.00040 -0.00067
O18 -0.00066 -0.00099 0.00118
O19 -0.00015 -0.00094 -0.00039
O20 -0.00274 -0.00220 -0.00137
O21 0.00048 0.00005 -0.00012
O22 0.00119 -0.00100 0.00078
O23 -0.00177 -0.00020 -0.00036
O24 -0.00138 -0.00008 -0.00049
O25 -0.00229 0.00111 -0.00200
O26 -0.01108 -0.00620 -0.00549
O27 -0.00011 -0.00152 -0.00005
O28 0.00124 0.00094 -0.00107
O29 0.00183 0.00279 -0.00287
O30 0.04017 -0.00702 -0.04744
O31 -0.00039 -0.00295 0.00301
O32 -0.00245 0.00012 0.00015
O33 -0.00012 0.00075 -0.00143
O34 -0.28390 0.07675 0.31153
O35 -0.00054 -0.00088 -0.00152
O36 0.00165 -0.00051 -0.00043

O34 moved by -0.01500 -0.00001 0.00002
K1 -0.00021 0.00076 0.00087
K2 0.00006 -0.00008 0.00001
K3 0.00091 -0.00014 -0.00138
K4 -0.00017 0.00067 -0.00062
Tl1 0.00060 -0.00018 -0.00076
Tl2 0.00045 -0.00097 0.00034
Tl3 -0.00003 -0.00234 -0.00242
Tl4 0.00148 0.00123 -0.00657
Rb1 -0.00296 0.00119 -0.00065
Rb2 0.00080 0.00417 0.00163
Rb3 -0.00054 0.00000 0.00003
Rb4 0.00041 -0.00176 0.00111
P1 0.00275 0.00086 -0.00370
P2 0.00191 -0.00284 0.00187
P3 0.00311 0.00181 -0.00054
P4 0.00415 0.00093 -0.00189
P5 -0.00249 -0.00042 -0.00115
P6 -0.00084 -0.00735 0.00064
P7 -0.00375 0.00234 0.00836
P8 -0.00102 -0.00090 0.00061
P9 -0.00154 0.00046 -0.00104
P10 -0.27342 0.06722 0.28492
P11 0.00216 -0.00310 -0.00358
P12 0.00270 0.00104 0.00022
O1 -0.00194 -0.00074 0.00043
O2 -0.00102 0.00000 0.00126
O3 0.00123 0.00049 0.00010
O4 0.00031 0.00160 0.00138
O5 0.00108 0.00165 0.00067
O6 0.00074 -0.00037 -0.00024
O7 -0.00016 0.00148 0.00066
O8 -0.00398 -0.00015 -0.00013
O9 -0.00157 -0.00018 0.00375
O10 -0.00018 0.00137 0.00000
O11 -0.00124 0.00060 -0.00165
O12 -0.00103 -0.00239 0.00019
O13 -0.00118 -0.00093 0.00182
O14 -0.00286 0.00485 -0.00511
O15 0.02010 0.00202 -0.00584
O16 0.00087 0.00058 -0.00010
O17 0.00051 0.00013 0.00052
O18 0.00156 0.00185 -0.00023
O19 -0.00227 -0.00369 -0.00034
O20 0.00067 0.00278 0.00027
O21 0.00084 0.00007 0.00099
O22 -0.00068 0.00095 -0.00049
O23 0.00026 -0.00090 -0.00212
O24 0.00026 -0.00015 -0.00136
O25 -0.00004 0.00030 -0.00010
O26 0.00930 -0.00050 0.00348
O27 -0.00032 0.00204 -0.00126
O28 0.00053 0.00110 0.00031
O29 -0.00053 0.00057 0.00256
O30 -0.03737 0.00697 0.04905
O31 -0.00107 -0.00314 -0.00260
O32 -0.00162 -0.00105 -0.00047
O33 0.00135 -0.00166 0.00209
O34 0.28716 -0.07842 -0.32367
O35 -0.00025 0.00081 0.00127
O36 -0.00195 -0.00055 -0.00135

O34 moved by 0.00078 0.01498 -0.00001
K1 -0.00016 -0.00323 0.00088
K2 -0.00061 -0.00004 -0.00078
K3 0.00075 -0.00085 -0.00086
K4 -0.00007 0.00157 -0.00041
Tl1 0.00093 -0.00051 -0.00058
Tl2 0.00006 -0.00268 0.00033
Tl3 -0.00011 0.00111 -0.00054
Tl4 -0.00008 0.00148 -0.00025
Rb1 -0.00063 0.00335 -0.00034
Rb2 -0.00294 -0.00231 0.00005
Rb3 -0.00038 -0.00149 0.00055
Rb4 0.00082 0.00382 -0.00043
P1 0.00163 0.00424 -0.00046
P2 0.00080 -0.00618 0.00131
P3 0.00267 -0.00278 -0.00079
P4 0.00103 0.00302 0.00572
P5 -0.00117 -0.00151 -0.00009
P6 0.00414 -0.00616 0.00210
P7 0.01017 0.00610 0.00412
P8 0.00014 -0.00325 0.00031
P9 -0.00149 -0.00161 0.00023
P10 -0.04938 0.10548 0.08455
P11 0.01121 -0.00989 -0.01861
P12 0.00124 0.00148 -0.00193
O1 -0.00112 -0.00168 0.00071
O2 -0.00071 0.00340 0.00239
O3 0.00028 0.00119 -0.00061
O4 0.00105 -0.00133 -0.00140
O5 0.00094 0.00174 0.00019
O6 0.00181 0.00138 0.00040
O7 -0.00008 0.00573 0.00372
O8 -0.00277 -0.00005 -0.00164
O9 -0.00105 -0.00175 0.00239
O10 -0.00091 0.00241 0.00020
O11 -0.00118 0.00224 -0.00219
O12 0.00197 0.00000 -0.00529
O13 -0.00201 -0.00042 -0.00070
O14 -0.00412 0.00220 -0.00276
O15 -0.00048 -0.00925 -0.02377
O16 0.00053 0.00195 0.00015
O17 0.00078 0.00119 0.00007
O18 -0.00144 0.00476 -0.00126
O19 -0.00135 -0.00129 -0.00104
O20 0.00028 0.00313 0.00006
O21 0.00068 0.00085 0.00056
O22 -0.00053 0.00131 -0.00001
O23 -0.00201 -0.00036 -0.00277
O24 -0.00016 0.00127 -0.00064
O25 -0.00082 0.00124 -0.00080
O26 -0.02194 0.03252 0.05575
O27 -0.00592 0.00350 -0.00086
O28 0.00067 0.00156 0.00023
O29 -0.00059 -0.00082 0.00223
O30 0.00644 -0.02076 -0.00206
O31 -0.00201 -0.00678 0.00070
O32 -0.00117 -0.00148 0.00094
O33 0.00077 -0.00035 0.00066
O34 0.06097 -0.11300 -0.10476
O35 -0.00251 -0.00149 0.00769
O36 -0.00076 -0.00192 -0.00051

O34 moved by -0.00078 -0.01498 0.00001
K1 0.00103 0.00410 -0.00051
K2 0.00065 0.00009 0.00090
K3 0.00046 0.00034 -0.00037
K4 0.00067 -0.00052 0.00037
Tl1 -0.00008 0.00080 0.00063
Tl2 -0.00074 0.00131 -0.00003
Tl3 -0.00001 -0.00268 0.00114
Tl4 -0.00053 -0.00108 -0.00034
Rb1 0.00111 -0.00413 0.00131
Rb2 0.00342 0.00257 0.00017
Rb3 0.00012 0.00131 -0.00033
Rb4 -0.00066 -0.00318 -0.00064
P1 0.00010 -0.00443 -0.00061
P2 -0.00348 0.00451 -0.00092
P3 -0.00204 0.00470 -0.00120
P4 0.00336 -0.00177 -0.00252
P5 -0.00179 0.00183 0.00036
P6 -0.00690 0.00494 -0.00355
P7 -0.00732 -0.00415 -0.00655
P8 0.00456 0.00271 0.00195
P9 -0.00085 0.00096 0.00230
P10 0.04705 -0.10639 -0.08881
P11 -0.01093 0.01385 0.01891
P12 0.00262 -0.00010 0.00202
O1 -0.00208 0.00031 -0.00084
O2 0.00036 -0.00359 0.00031
O3 0.00518 -0.00310 0.00365
O4 0.00090 0.00394 0.00099
O5 0.00022 0.00086 0.00088
O6 0.00273 -0.00100 0.00065
O7 -0.00080 -0.00638 -0.00319
O8 -0.00277 -0.00009 -0.00016
O9 -0.00050 0.00142 0.00110
O10 0.00197 -0.00174 0.00136
O11 -0.00026 -0.00061 -0.00143
O12 -0.00203 -0.00172 0.00084
O13 -0.00118 -0.00098 0.00152
O14 0.00230 -0.00031 0.00601
O15 0.00467 0.01018 0.02424
O16 -0.00033 -0.00240 -0.00133
O17 0.00029 -0.00065 -0.00022
O18 0.00241 -0.00396 0.00226
O19 -0.00108 -0.00330 0.00032
O20 -0.00234 -0.00253 -0.00117
O21 0.00064 -0.00072 0.00031
O22 0.00105 -0.00134 0.00030
O23 0.00054 -0.00074 0.00029
O24 -0.00096 -0.00150 -0.00121
O25 -0.00152 0.00019 -0.00132
O26 0.01960 -0.03805 -0.05607
O27 0.00536 -0.00295 -0.00046
O28 0.00109 0.00048 -0.00100
O29 0.00190 0.00418 -0.00257
O30 -0.00201 0.02053 0.00187
O31 0.00059 0.00070 -0.00034
O32 -0.00292 0.00054 -0.00127
O33 0.00044 -0.00054 -0.00003
O34 -0.06340 0.11704 0.11109
O35 0.00165 0.00138 -0.00779
O36 0.00045 0.00088 -0.00125

O34 moved by 0.00143 0.00108 0.01489
K1 0.00020 0.00000 0.00308
K2 -0.00068 -0.00101 -0.00154
K3 0.00047 0.00006 -0.00308
K4 -0.00004 0.00021 -0.00417
Tl1 0.00067 -0.00027 -0.00309
Tl2 0.00019 -0.00096 0.00115
Tl3 0.00217 -0.00386 -0.00177
Tl4 0.00153 0.00072 -0.00454
Rb1 0.00097 -0.00078 0.00409
Rb2 -0.00092 -0.00059 0.00412
Rb3 0.00007 0.00122 -0.00107
Rb4 0.00187 0.00071 0.00480
P1 0.00172 0.00231 -0.00733
P2 0.00033 -0.00447 0.00773
P3 0.00079 0.00248 -0.00099
P4 0.00398 0.00206 -0.00210
P5 -0.00161 0.00072 -0.00484
P6 -0.00174 0.00629 0.00895
P7 -0.03336 0.01054 -0.00796
P8 -0.00216 -0.00068 -0.00019
P9 -0.00167 -0.00089 -0.00552
P10 -0.27074 0.10901 0.53080
P11 0.00959 -0.01085 -0.01790
P12 -0.00352 -0.00151 -0.00469
O1 0.00017 -0.00163 0.00272
O2 -0.00031 0.00029 0.00013
O3 0.00266 -0.00189 -0.00004
O4 0.00016 0.00118 0.00232
O5 0.00073 0.00109 0.00306
O6 0.00172 0.00065 -0.00154
O7 0.00024 0.00541 0.00313
O8 -0.00285 -0.00092 0.00074
O9 -0.00129 -0.00138 0.00599
O10 0.00087 0.00063 -0.00369
O11 -0.00082 0.00047 -0.00081
O12 -0.00243 -0.00293 -0.00099
O13 -0.00066 -0.00143 0.00277
O14 0.00370 -0.00743 -0.00394
O15 0.00307 -0.01009 0.05318
O16 0.00055 0.00044 0.00142
O17 0.00084 0.00074 0.00153
O18 0.00016 -0.00075 -0.00295
O19 -0.00145 -0.00367 -0.00079
O20 0.00135 0.00418 0.00099
O21 0.00070 -0.00080 0.00311
O22 0.00116 -0.00032 -0.00551
O23 0.00483 -0.00494 0.00380
O24 0.00029 0.00045 -0.00133
O25 0.00053 0.00024 0.00110
O26 -0.02004 0.03210 0.03247
O27 -0.00626 0.00474 -0.00253
O28 0.00099 0.00365 0.00259
O29 -0.00023 0.00002 0.00482
O30 -0.00881 0.00224 -0.00584
O31 0.00574 -0.00156 0.00142
O32 0.00117 0.00096 0.00360
O33 0.00064 -0.00172 0.00437
O34 0.30733 -0.12979 -0.60446
O35 -0.00231 0.00184 0.00588
O36 -0.00021 -0.00057 -0.00061

O34 moved by -0.00143 -0.00108 -0.01489
K1 0.00068 0.00089 -0.00270
K2 0.00071 0.00104 0.00167
K3 0.00074 -0.00057 0.00184
K4 0.00063 0.00082 0.00411
Tl1 0.00018 0.00057 0.00313
Tl2 -0.00087 -0.00041 -0.00087
Tl3 -0.00229 0.00227 0.00239
Tl4 -0.00211 -0.00034 0.00395
Rb1 -0.00057 0.00015 -0.00322
Rb2 0.00137 0.00085 -0.00390
Rb3 -0.00033 -0.00137 0.00129
Rb4 -0.00175 -0.00007 -0.00587
P1 0.00002 -0.00250 0.00624
P2 -0.00300 0.00279 -0.00731
P3 -0.00016 -0.00054 -0.00096
P4 0.00042 -0.00083 0.00526
P5 -0.00136 -0.00039 0.00509
P6 -0.00088 -0.00749 -0.01031
P7 0.03545 -0.00844 0.00558
P8 0.00687 0.00015 0.00241
P9 -0.00068 0.00025 0.00802
P10 0.23839 -0.09729 -0.49614
P11 -0.00933 0.01482 0.01813
P12 0.00741 0.00289 0.00474
O1 -0.00338 0.00027 -0.00285
O2 -0.00005 -0.00049 0.00256
O3 0.00278 -0.00003 0.00305
O4 0.00178 0.00144 -0.00271
O5 0.00043 0.00151 -0.00199
O6 0.00282 -0.00027 0.00258
O7 -0.00111 -0.00605 -0.00260
O8 -0.00270 0.00079 -0.00252
O9 -0.00026 0.00105 -0.00248
O10 0.00020 0.00003 0.00524
O11 -0.00062 0.00117 -0.00282
O12 0.00234 0.00122 -0.00342
O13 -0.00252 0.00002 -0.00194
O14 -0.00552 0.00925 0.00698
O15 0.00087 0.01033 -0.05066
O16 -0.00034 -0.00088 -0.00259
O17 0.00023 -0.00021 -0.00167
O18 0.00075 0.00162 0.00388
O19 -0.00098 -0.00094 0.00005
O20 -0.00342 -0.00360 -0.00209
O21 0.00062 0.00092 -0.00223
O22 -0.00064 0.00028 0.00580
O23 -0.00617 0.00377 -0.00622
O24 -0.00140 -0.00068 -0.00051
O25 -0.00286 0.00118 -0.00321
O26 0.01755 -0.03762 -0.03359
O27 0.00569 -0.00418 0.00120
O28 0.00077 -0.00161 -0.00334
O29 0.00154 0.00334 -0.00514
O30 0.01338 -0.00241 0.00530
O31 -0.00705 -0.00447 -0.00107
O32 -0.00528 -0.00190 -0.00395
O33 0.00057 0.00082 -0.00372
O34 -0.27888 0.12148 0.57133
O35 0.00147 -0.00191 -0.00606
O36 -0.00011 -0.00047 -0.00113

O35 moved by 0.01500 0.00001 -0.00002
K1 -0.00004 0.00003 0.00184
K2 -0.00730 -0.00162 0.00021
K3 -0.00014 -0.00041 -0.00041
K4 0.00321 -0.00092 0.00193
Tl1 0.00295 -0.00013 0.00037
Tl2 -0.00058 -0.00029 0.00009
Tl3 -0.00033 -0.00052 0.00069
Tl4 0.00174 -0.00078 -0.00143
Rb1 0.00076 -0.00077 0.00072
Rb2 0.00063 0.00036 -0.00004
Rb3 0.00053 -0.00159 -0.00062
Rb4 -0.00085 -0.00005 -0.00036
P1 0.00024 -0.00134 0.00175
P2 -0.00602 0.00962 -0.01272
P3 -0.00262 0.00104 0.00002
P4 0.00039 0.00082 0.00161
P5 -0.00305 -0.00190 -0.00199
P6 -0.00315 0.00083 -0.00075
P7 -0.00196 0.00734 -0.00064
P8 0.00242 -0.00080 0.00116
P9 0.00012 0.00049 0.00186
P10 0.00570 0.01094 0.00241
P11 0.08745 0.01815 -0.01042
P12 0.00326 0.00107 0.00065
O1 -0.00203 -0.00039 -0.00056
O2 -0.00005 -0.00420 0.00167
O3 0.00458 -0.00152 0.00211
O4 0.00134 0.00125 -0.00086
O5 0.00071 0.00333 0.00276
O6 0.00719 -0.00093 0.00257
O7 -0.01217 0.02475 -0.01988
O8 -0.00171 0.00032 -0.00186
O9 0.00116 0.00027 0.00006
O10 -0.00114 -0.00061 0.00591
O11 0.00011 0.00083 -0.00216
O12 0.00063 -0.00092 -0.00256
O13 -0.00022 -0.00081 0.00082
O14 -0.00018 -0.00088 0.00053
O15 0.00223 -0.00273 -0.00134
O16 -0.00007 0.00069 0.00016
O17 0.00000 -0.00136 -0.00042
O18 0.00112 0.00050 0.00019
O19 -0.00086 0.00029 0.00045
O20 -0.00090 0.00029 -0.00060
O21 0.00105 0.00080 0.00145
O22 0.00088 -0.00051 -0.00013
O23 0.00064 -0.00201 -0.00060
O24 -0.00080 -0.00005 -0.00096
O25 -0.00186 0.00089 -0.00142
O26 -0.01242 -0.00893 -0.02248
O27 0.01793 -0.03212 0.04502
O28 0.00065 0.00029 -0.00089
O29 0.00164 0.00200 -0.00080
O30 -0.00170 -0.00112 0.00121
O31 0.00444 -0.00719 -0.00097
O32 -0.00282 -0.00072 0.00030
O33 -0.00085 -0.00053 -0.00037
O34 -0.00047 -0.00099 0.00032
O35 -0.08901 -0.00699 0.00855
O36 -0.00034 -0.00057 -0.00109

O35 moved by -0.01500 -0.00001 0.00002
K1 0.00093 0.00087 -0.00149
K2 0.00733 0.00160 -0.00006
K3 0.00136 -0.00009 -0.00084
K4 -0.00258 0.00186 -0.00186
Tl1 -0.00209 0.00041 -0.00034
Tl2 -0.00009 -0.00108 0.00019
Tl3 0.00019 -0.00104 -0.00006
Tl4 -0.00245 0.00109 0.00078
Rb1 -0.00020 -0.00009 0.00038
Rb2 -0.00015 -0.00004 0.00028
Rb3 -0.00079 0.00147 0.00086
Rb4 0.00098 0.00068 -0.00068
P1 0.00149 0.00117 -0.00292
P2 0.00330 -0.01121 0.01302
P3 0.00326 0.00095 -0.00197
P4 0.00400 0.00040 0.00153
P5 0.00006 0.00218 0.00222
P6 0.00051 -0.00197 -0.00061
P7 0.00459 -0.00526 -0.00175
P8 0.00226 0.00026 0.00105
P9 -0.00247 -0.00112 0.00060
P10 -0.00983 -0.00948 -0.00372
P11 -0.08772 -0.01766 0.01557
P12 0.00058 0.00031 -0.00060
O1 -0.00115 -0.00098 0.00045
O2 -0.00029 0.00400 0.00101
O3 0.00086 -0.00041 0.00091
O4 0.00060 0.00138 0.00050
O5 0.00046 -0.00071 -0.00165
O6 -0.00266 0.00132 -0.00152
O7 0.01111 -0.02516 0.02042
O8 -0.00383 -0.00045 0.00007
O9 -0.00273 -0.00061 0.00351
O10 0.00223 0.00127 -0.00438
O11 -0.00155 0.00079 -0.00147
O12 -0.00072 -0.00079 -0.00185
O13 -0.00295 -0.00059 0.00002
O14 -0.00168 0.00268 0.00257
O15 0.00191 0.00356 0.00188
O16 0.00028 -0.00111 -0.00131
O17 0.00107 0.00189 0.00029
O18 -0.00020 0.00033 0.00076
O19 -0.00157 -0.00496 -0.00119
O20 -0.00116 0.00033 -0.00048
O21 0.00027 -0.00067 -0.00057
O22 -0.00036 0.00047 0.00040
O23 -0.00209 0.00086 -0.00187
O24 -0.00031 -0.00018 -0.00087
O25 -0.00046 0.00052 -0.00067
O26 0.01016 0.00267 0.02110
O27 -0.01873 0.03307 -0.04697
O28 0.00111 0.00176 0.00015
O29 -0.00034 0.00134 0.00052
O30 0.00601 0.00100 -0.00112
O31 -0.00580 0.00109 0.00130
O32 -0.00125 -0.00021 -0.00060
O33 0.00207 -0.00040 0.00105
O34 -0.00018 0.00319 0.00381
O35 0.08942 0.01001 -0.01307
O36 0.00002 -0.00048 -0.00066

O35 moved by 0.00078 0.01498 -0.00001
K1 -0.00026 0.00009 0.00364
K2 -0.00241 0.00329 -0.00183
K3 0.00048 -0.00244 0.00010
K4 -0.00178 0.00434 -0.00182
Tl1 -0.00006 0.00548 0.00046
Tl2 -0.00009 -0.00177 0.00093
Tl3 0.00006 -0.00156 0.00086
Tl4 -0.00241 -0.00154 -0.00200
Rb1 0.00006 0.00080 0.00068
Rb2 0.00032 -0.00133 -0.00018
Rb3 -0.00012 -0.00540 -0.00138
Rb4 0.00017 0.00204 -0.00119
P1 0.00048 0.00329 0.00304
P2 0.00341 -0.01119 0.01069
P3 0.00054 -0.00885 -0.00284
P4 0.00418 0.00408 0.00224
P5 -0.00130 0.00112 -0.00179
P6 -0.00283 -0.00767 -0.00147
P7 0.00650 -0.00633 -0.00558
P8 0.00220 -0.00247 0.00269
P9 -0.00170 -0.00549 0.00471
P10 -0.00139 0.00815 -0.01200
P11 0.02690 0.30817 -0.30214
P12 0.00141 -0.00032 0.00187
O1 -0.00152 -0.00091 -0.00133
O2 -0.00189 0.00534 0.00290
O3 0.00248 0.00200 0.00086
O4 0.00105 -0.00153 -0.00228
O5 0.00107 -0.00032 0.00103
O6 -0.00012 0.00121 -0.00163
O7 0.01200 0.02782 -0.04237
O8 -0.00433 -0.00136 0.00086
O9 -0.00040 -0.00295 0.00001
O10 0.00068 0.00095 -0.00363
O11 -0.00105 0.00379 -0.00188
O12 -0.00037 -0.00186 -0.00261
O13 -0.00207 -0.00151 0.00105
O14 -0.00177 0.00591 0.00498
O15 -0.00047 0.00442 0.00922
O16 0.00002 0.00050 -0.00011
O17 0.00143 0.00362 -0.00075
O18 0.00156 0.00336 0.00032
O19 -0.00047 0.00515 0.00120
O20 -0.00105 0.00116 -0.00099
O21 0.00100 0.00029 0.00206
O22 0.00021 0.00163 0.00035
O23 -0.00038 0.00211 -0.00052
O24 -0.00043 0.00078 -0.00185
O25 -0.00210 0.00241 -0.00271
O26 -0.00568 -0.02246 0.01063
O27 -0.01656 0.00538 -0.02585
O28 0.00109 0.00239 -0.00092
O29 -0.00002 0.00075 -0.00190
O30 0.00172 -0.00187 0.00312
O31 -0.00037 -0.00342 0.00298
O32 -0.00164 -0.00031 -0.00141
O33 0.00028 0.00283 -0.00231
O34 -0.00118 -0.00039 0.00403
O35 -0.01328 -0.32889 0.35330
O36 0.00025 -0.00052 -0.00149

O35 moved by -0.00078 -0.01498 0.00001
K1 0.00114 0.00081 -0.00325
K2 0.00247 -0.00323 0.00195
K3 0.00073 0.00195 -0.00135
K4 0.00250 -0.00340 0.00198
Tl1 0.00083 -0.00507 -0.00027
Tl2 -0.00059 0.00040 -0.00065
Tl3 -0.00019 -0.00001 -0.00022
Tl4 0.00173 0.00185 0.00137
Rb1 0.00050 -0.00166 0.00043
Rb2 0.00016 0.00164 0.00043
Rb3 -0.00014 0.00523 0.00159
Rb4 -0.00003 -0.00142 0.00016
P1 0.00128 -0.00350 -0.00418
P2 -0.00616 0.00958 -0.01040
P3 0.00010 0.01087 0.00089
P4 0.00022 -0.00285 0.00092
P5 -0.00165 -0.00077 0.00203
P6 0.00015 0.00652 0.00013
P7 -0.00397 0.00832 0.00316
P8 0.00248 0.00194 -0.00046
P9 -0.00064 0.00487 -0.00226
P10 -0.00276 -0.00689 0.01076
P11 -0.02631 -0.29721 0.28290
P12 0.00242 0.00170 -0.00183
O1 -0.00167 -0.00046 0.00122
O2 0.00153 -0.00561 -0.00023
O3 0.00297 -0.00393 0.00215
O4 0.00088 0.00416 0.00190
O5 0.00008 0.00291 0.00003
O6 0.00469 -0.00082 0.00268
O7 -0.01218 -0.02750 0.04163
O8 -0.00122 0.00122 -0.00265
O9 -0.00117 0.00265 0.00352
O10 0.00040 -0.00030 0.00520
O11 -0.00039 -0.00219 -0.00173
O12 0.00028 0.00013 -0.00181
O13 -0.00111 0.00010 -0.00022
O14 -0.00006 -0.00408 -0.00187
O15 0.00473 -0.00373 -0.00883
O16 0.00019 -0.00095 -0.00107
O17 -0.00036 -0.00310 0.00062
O18 -0.00062 -0.00251 0.00061
O19 -0.00196 -0.00981 -0.00194
O20 -0.00101 -0.00055 -0.00011
O21 0.00031 -0.00019 -0.00118
O22 0.00031 -0.00167 -0.00008
O23 -0.00107 -0.00324 -0.00195
O24 -0.00068 -0.00101 0.00000
O25 -0.00022 -0.00101 0.00061
O26 0.00353 0.01626 -0.01146
O27 0.01596 -0.00515 0.02448
O28 0.00067 -0.00034 0.00017
O29 0.00132 0.00261 0.00162
O30 0.00260 0.00178 -0.00306
O31 -0.00106 -0.00258 -0.00263
O32 -0.00243 -0.00062 0.00111
O33 0.00095 -0.00375 0.00299
O34 0.00052 0.00262 0.00009
O35 0.01162 0.32154 -0.33335
O36 -0.00057 -0.00053 -0.00026

O35 moved by 0.00143 0.00108 0.01489
K1 0.00132 0.00265 -0.00275
K2 -0.00100 -0.00108 0.00513
K3 0.00093 -0.00064 0.00006
K4 0.00330 -0.00137 0.00534
Tl1 0.00381 -0.00449 -0.00160
Tl2 -0.00068 -0.00071 -0.00341
Tl3 0.00016 -0.00107 -0.00256
Tl4 0.00270 0.00332 0.00646
Rb1 -0.00018 -0.00051 -0.00353
Rb2 -0.00010 -0.00021 -0.00097
Rb3 -0.00023 0.00069 0.00262
Rb4 0.00053 -0.00079 -0.00239
P1 0.00179 0.00214 -0.00435
P2 -0.00817 0.01358 -0.01720
P3 -0.00167 0.00446 0.00728
P4 0.00452 0.00083 -0.00506
P5 -0.00439 -0.00733 -0.00122
P6 0.00010 -0.00050 -0.00142
P7 0.00765 -0.00054 0.00635
P8 0.00151 -0.00225 -0.00327
P9 -0.00297 -0.00189 0.00028
P10 -0.00793 -0.03699 -0.00811
P11 -0.01217 -0.24992 0.46695
P12 0.00214 0.00184 -0.00535
O1 -0.00146 -0.00197 0.00256
O2 0.00153 -0.00822 -0.00114
O3 0.00234 -0.00135 0.00024
O4 0.00059 0.00183 0.00192
O5 0.00345 0.00530 0.00417
O6 0.00664 -0.00174 0.00339
O7 -0.00223 -0.01104 -0.00585
O8 -0.00430 -0.00055 0.00374
O9 -0.00238 -0.00236 0.00292
O10 0.00138 -0.00226 0.00690
O11 -0.00093 0.00161 -0.00717
O12 -0.00177 -0.00057 0.00178
O13 -0.00148 -0.00056 0.00315
O14 -0.00196 0.00135 0.00067
O15 -0.00320 0.00768 -0.00436
O16 0.00030 0.00312 0.00201
O17 0.00125 0.00420 0.00185
O18 -0.00028 0.00014 0.00067
O19 -0.00127 -0.00429 -0.00247
O20 -0.00027 0.00113 0.00074
O21 0.00139 0.00203 -0.00085
O22 0.00001 -0.00018 0.00142
O23 -0.00126 -0.00010 -0.00499
O24 -0.00098 0.00004 0.00159
O25 -0.00010 0.00076 0.00025
O26 -0.01026 0.00256 0.05300
O27 0.02364 -0.03039 0.03086
O28 0.00091 0.00191 0.00118
O29 0.00098 0.00012 0.00139
O30 0.00733 0.00636 -0.00007
O31 -0.00300 -0.00231 -0.00322
O32 -0.00205 -0.00074 0.00243
O33 0.00026 -0.00066 -0.00062
O34 -0.00177 0.00850 0.00755
O35 -0.00110 0.30175 -0.54494
O36 -0.00088 -0.00031 0.00208

O35 moved by -0.00143 -0.00108 -0.01489
K1 -0.00043 -0.00179 0.00310
K2 0.00111 0.00113 -0.00499
K3 0.00028 0.00012 -0.00129
K4 -0.00245 0.00207 -0.00505
Tl1 -0.00299 0.00482 0.00172
Tl2 0.00000 -0.00067 0.00369
Tl3 -0.00030 -0.00048 0.00321
Tl4 -0.00331 -0.00298 -0.00707
Rb1 0.00075 -0.00036 0.00465
Rb2 0.00058 0.00053 0.00120
Rb3 -0.00004 -0.00082 -0.00238
Rb4 -0.00042 0.00143 0.00135
P1 -0.00004 -0.00231 0.00325
P2 0.00544 -0.01527 0.01764
P3 0.00229 -0.00254 -0.00925
P4 -0.00013 0.00042 0.00822
P5 0.00142 0.00760 0.00150
P6 -0.00276 -0.00066 0.00002
P7 -0.00512 0.00250 -0.00886
P8 0.00317 0.00170 0.00550
P9 0.00061 0.00123 0.00223
P10 0.00396 0.03920 0.00674
P11 0.01476 0.28233 -0.49891
P12 0.00170 -0.00046 0.00542
O1 -0.00174 0.00060 -0.00268
O2 -0.00187 0.00808 0.00384
O3 0.00310 -0.00057 0.00278
O4 0.00135 0.00078 -0.00232
O5 -0.00226 -0.00267 -0.00306
O6 -0.00214 0.00214 -0.00236
O7 0.00126 0.01010 0.00696
O8 -0.00124 0.00041 -0.00553
O9 0.00081 0.00203 0.00060
O10 -0.00031 0.00294 -0.00534
O11 -0.00052 0.00003 0.00353
O12 0.00169 -0.00115 -0.00621
O13 -0.00171 -0.00084 -0.00232
O14 0.00011 0.00049 0.00247
O15 0.00742 -0.00693 0.00507
O16 -0.00009 -0.00354 -0.00317
O17 -0.00017 -0.00363 -0.00199
O18 0.00121 0.00070 0.00029
O19 -0.00115 -0.00030 0.00176
O20 -0.00179 -0.00051 -0.00183
O21 -0.00007 -0.00190 0.00170
O22 0.00049 0.00014 -0.00113
O23 -0.00016 -0.00103 0.00254
O24 -0.00013 -0.00026 -0.00343
O25 -0.00223 0.00067 -0.00236
O26 0.00879 -0.00881 -0.05649
O27 -0.02465 0.03159 -0.03251
O28 0.00086 0.00014 -0.00194
O29 0.00033 0.00322 -0.00170
O30 -0.00311 -0.00657 0.00019
O31 0.00160 -0.00371 0.00364
O32 -0.00202 -0.00020 -0.00274
O33 0.00096 -0.00024 0.00126
O34 0.00113 -0.00645 -0.00349
O35 -0.00236 -0.33075 0.57817
O36 0.00056 -0.00075 -0.00383

O36 moved by 0.01500 0.00001 -0.00002
K1 0.00004 0.00031 0.00024
K2 -0.00008 0.00001 0.00039
K3 0.00072 -0.00018 -0.00074
K4 -0.00069 -0.00004 0.00308
Tl1 0.00093 0.00013 0.00009
Tl2 0.00053 -0.00076 -0.00057
Tl3 -0.00829 -0.00091 -0.00344
Tl4 0.00022 -0.00005 0.00020
Rb1 -0.00095 -0.00475 -0.00088
Rb2 0.00245 -0.00085 0.00094
Rb3 -0.00029 0.00010 0.00053
Rb4 0.00225 -0.00194 -0.00301
P1 0.00562 -0.00155 -0.00913
P2 0.00016 -0.00060 0.00031
P3 0.00147 0.00114 -0.00020
P4 0.00257 0.00720 0.00076
P5 -0.00377 -0.00090 -0.00071
P6 -0.00199 -0.00084 0.00255
P7 0.00020 0.00114 0.00092
P8 -0.00278 0.00036 -0.00175
P9 -0.00444 0.00636 0.00540
P10 -0.00368 0.00072 -0.00083
P11 0.00016 0.00158 0.00108
P12 0.26713 -0.06282 -0.27563
O1 -0.01913 -0.00205 0.00703
O2 -0.00062 -0.00032 0.00124
O3 0.00207 -0.00057 0.00029
O4 0.00325 -0.00296 0.00625
O5 0.00155 0.00267 0.00028
O6 0.00150 -0.00050 0.00025
O7 -0.00038 -0.00025 -0.00003
O8 -0.00422 -0.00129 -0.00033
O9 -0.00191 -0.00002 0.00260
O10 0.00003 0.00054 0.00116
O11 -0.00094 0.00087 -0.00219
O12 0.00075 -0.00188 -0.00196
O13 -0.00050 -0.00187 0.00165
O14 -0.00047 0.00051 0.00025
O15 0.00250 0.00027 0.00012
O16 0.00117 0.00035 -0.00006
O17 0.00033 -0.00209 -0.00034
O18 0.00120 0.00061 -0.00057
O19 -0.00168 -0.00255 -0.00039
O20 0.00063 0.00308 0.00097
O21 0.00112 0.00031 0.00047
O22 0.00090 0.00123 -0.00163
O23 -0.00030 -0.00050 -0.00230
O24 0.00070 -0.00018 -0.00015
O25 -0.00006 -0.00143 0.00005
O26 -0.00075 -0.00328 -0.00121
O27 -0.00068 0.00045 -0.00100
O28 -0.00884 -0.00348 -0.00620
O29 0.00060 0.00154 0.00190
O30 0.00244 0.00032 0.00063
O31 -0.00044 -0.00285 -0.00090
O32 0.03782 -0.00885 -0.04753
O33 0.00042 -0.00151 -0.00130
O34 0.00147 0.00038 0.00189
O35 -0.00060 0.00039 -0.00082
O36 -0.27639 0.08205 0.32229

O36 moved by -0.01500 -0.00001 0.00002
K1 0.00084 0.00058 0.00013
K2 0.00012 0.00003 -0.00028
K3 0.00048 -0.00032 -0.00050
K4 0.00130 0.00107 -0.00313
Tl1 -0.00008 0.00017 -0.00007
Tl2 -0.00122 -0.00062 0.00088
Tl3 0.00799 -0.00066 0.00408
Tl4 -0.00082 0.00044 -0.00089
Rb1 0.00157 0.00389 0.00200
Rb2 -0.00193 0.00110 -0.00063
Rb3 0.00004 -0.00026 -0.00032
Rb4 -0.00213 0.00264 0.00207
P1 -0.00437 0.00142 0.00802
P2 -0.00286 -0.00109 0.00009
P3 -0.00086 0.00082 -0.00180
P4 0.00175 -0.00599 0.00242
P5 0.00080 0.00123 0.00096
P6 -0.00069 -0.00032 -0.00398
P7 0.00234 0.00088 -0.00341
P8 0.00754 -0.00087 0.00406
P9 0.00227 -0.00714 -0.00310
P10 -0.00033 0.00103 -0.00047
P11 0.00009 0.00234 -0.00084
P12 -0.26013 0.06049 0.26053
O1 0.01599 0.00062 -0.00654
O2 0.00027 0.00013 0.00146
O3 0.00339 -0.00136 0.00275
O4 -0.00133 0.00568 -0.00679
O5 -0.00038 -0.00007 0.00078
O6 0.00305 0.00089 0.00080
O7 -0.00051 -0.00043 0.00055
O8 -0.00129 0.00112 -0.00147
O9 0.00044 -0.00033 0.00095
O10 0.00104 0.00013 0.00038
O11 -0.00050 0.00075 -0.00142
O12 -0.00082 0.00016 -0.00248
O13 -0.00268 0.00047 -0.00083
O14 -0.00138 0.00132 0.00289
O15 0.00169 0.00052 0.00051
O16 -0.00097 -0.00080 -0.00112
O17 0.00075 0.00269 0.00023
O18 -0.00027 0.00023 0.00153
O19 -0.00074 -0.00207 -0.00033
O20 -0.00270 -0.00252 -0.00210
O21 0.00019 -0.00019 0.00040
O22 -0.00038 -0.00131 0.00194
O23 -0.00113 -0.00063 -0.00014
O24 -0.00184 -0.00007 -0.00171
O25 -0.00236 0.00287 -0.00218
O26 -0.00136 -0.00299 -0.00028
O27 0.00016 0.00010 -0.00032
O28 0.01028 0.00592 0.00592
O29 0.00079 0.00185 -0.00225
O30 0.00181 -0.00048 -0.00052
O31 -0.00094 -0.00321 0.00129
O32 -0.04053 0.00784 0.04578
O33 0.00077 0.00061 0.00202
O34 -0.00213 0.00178 0.00224
O35 -0.00023 -0.00046 0.00066
O36 0.27220 -0.07965 -0.30842

O36 moved by 0.00078 0.01498 -0.00001
K1 0.00057 -0.00081 0.00019
K2 0.00008 -0.00038 0.00007
K3 0.00007 -0.00036 -0.00132
K4 0.00039 0.00140 0.00013
Tl1 0.00010 -0.00170 0.00081
Tl2 -0.00100 -0.00529 0.00090
Tl3 -0.00090 0.00335 -0.00011
Tl4 -0.00077 0.00150 -0.00089
Rb1 -0.00322 -0.00301 0.00059
Rb2 -0.00071 0.00350 -0.00037
Rb3 0.00006 -0.00053 -0.00017
Rb4 -0.00180 0.00512 0.00320
P1 0.00950 0.00427 0.00576
P2 -0.00218 -0.00331 -0.00057
P3 0.00065 -0.00037 -0.00080
P4 0.00683 -0.00611 0.00440
P5 0.00069 -0.00327 0.00037
P6 -0.00180 0.00149 0.00276
P7 0.00125 0.00350 -0.00156
P8 0.00455 -0.00566 0.00207
P9 0.00996 -0.01232 -0.01579
P10 -0.00355 0.00171 -0.00227
P11 0.00008 0.00111 -0.00060
P12 -0.04934 0.10751 0.09283
O1 -0.00462 -0.01037 -0.02318
O2 -0.00002 0.00148 0.00179
O3 0.00225 -0.00063 0.00044
O4 -0.00259 0.00328 -0.00510
O5 0.00031 0.00234 -0.00007
O6 0.00278 0.00164 0.00085
O7 -0.00035 0.00022 0.00033
O8 -0.00395 0.00571 -0.00292
O9 -0.00163 0.00032 -0.00019
O10 0.00045 0.00181 0.00097
O11 -0.00081 0.00159 -0.00198
O12 -0.00073 0.00094 -0.00228
O13 -0.00392 0.00139 -0.00169
O14 -0.00093 -0.00106 0.00074
O15 0.00290 -0.00045 0.00112
O16 -0.00045 0.00303 0.00041
O17 0.00111 0.00686 0.00287
O18 0.00021 0.00027 -0.00047
O19 -0.00093 -0.00213 -0.00080
O20 -0.00185 0.00127 -0.00074
O21 0.00028 0.00138 0.00009
O22 0.00201 0.00062 -0.00198
O23 -0.00088 -0.00150 -0.00072
O24 -0.00126 0.00176 -0.00113
O25 -0.00648 0.00393 -0.00136
O26 -0.00104 -0.00286 -0.00030
O27 -0.00020 0.00070 -0.00059
O28 -0.01968 0.03692 0.05367
O29 -0.00102 -0.00178 0.00013
O30 0.00329 -0.00090 0.00168
O31 -0.00101 -0.00420 0.00119
O32 0.00444 -0.02120 -0.00289
O33 -0.00121 -0.00165 0.00736
O34 -0.00022 -0.00037 0.00209
O35 -0.00047 -0.00001 0.00011
O36 0.06676 -0.11968 -0.11704

O36 moved by -0.00078 -0.01498 0.00001
K1 0.00031 0.00169 0.00019
K2 -0.00004 0.00042 0.00004
K3 0.00115 -0.00015 0.00007
K4 0.00021 -0.00035 -0.00024
Tl1 0.00075 0.00202 -0.00077
Tl2 0.00033 0.00392 -0.00061
Tl3 0.00079 -0.00493 0.00080
Tl4 0.00017 -0.00111 0.00020
Rb1 0.00378 0.00219 0.00056
Rb2 0.00127 -0.00325 0.00074
Rb3 -0.00033 0.00037 0.00038
Rb4 0.00182 -0.00437 -0.00400
P1 -0.00807 -0.00434 -0.00691
P2 -0.00052 0.00161 0.00095
P3 -0.00002 0.00232 -0.00119
P4 -0.00234 0.00739 -0.00115
P5 -0.00364 0.00361 -0.00011
P6 -0.00087 -0.00266 -0.00413
P7 0.00129 -0.00145 -0.00095
P8 0.00012 0.00511 0.00018
P9 -0.01235 0.01164 0.01824
P10 -0.00053 0.00005 0.00100
P11 0.00016 0.00282 0.00084
P12 0.05145 -0.10336 -0.08978
O1 0.00144 0.00885 0.02323
O2 -0.00033 -0.00167 0.00092
O3 0.00321 -0.00129 0.00259
O4 0.00449 -0.00071 0.00458
O5 0.00085 0.00024 0.00114
O6 0.00177 -0.00124 0.00020
O7 -0.00053 -0.00090 0.00019
O8 -0.00162 -0.00579 0.00107
O9 0.00012 -0.00069 0.00376
O10 0.00062 -0.00114 0.00059
O11 -0.00062 0.00004 -0.00163
O12 0.00064 -0.00267 -0.00217
O13 0.00071 -0.00280 0.00250
O14 -0.00092 0.00289 0.00239
O15 0.00130 0.00123 -0.00049
O16 0.00066 -0.00347 -0.00159
O17 -0.00004 -0.00637 -0.00303
O18 0.00073 0.00058 0.00142
O19 -0.00150 -0.00249 0.00008
O20 -0.00020 -0.00064 -0.00035
O21 0.00103 -0.00127 0.00079
O22 -0.00152 -0.00067 0.00227
O23 -0.00054 0.00036 -0.00171
O24 0.00016 -0.00199 -0.00072
O25 0.00420 -0.00251 -0.00075
O26 -0.00105 -0.00342 -0.00119
O27 -0.00031 -0.00015 -0.00072
O28 0.02171 -0.03568 -0.05562
O29 0.00235 0.00514 -0.00042
O30 0.00099 0.00074 -0.00156
O31 -0.00038 -0.00187 -0.00079
O32 -0.00864 0.02033 0.00285
O33 0.00246 0.00078 -0.00676
O34 -0.00044 0.00250 0.00200
O35 -0.00036 -0.00006 -0.00026
O36 -0.06527 0.11662 0.11291

O36 moved by 0.00143 0.00108 0.01489
K1 0.00052 0.00047 0.00070
K2 -0.00019 0.00026 -0.00174
K3 0.00003 -0.00097 -0.00183
K4 0.00174 0.00080 -0.00266
Tl1 0.00067 0.00151 -0.00112
Tl2 -0.00057 -0.00111 0.00359
Tl3 0.00537 0.00061 0.00829
Tl4 -0.00065 -0.00024 -0.00560
Rb1 -0.00119 -0.00141 0.00423
Rb2 0.00024 0.00072 0.00269
Rb3 0.00002 -0.00013 -0.00176
Rb4 -0.00148 0.00382 0.00502
P1 -0.03420 0.00968 -0.00658
P2 -0.00308 -0.00099 -0.00081
P3 -0.00011 0.00237 -0.00522
P4 0.00321 0.00587 0.00919
P5 -0.00125 0.00148 0.00068
P6 -0.00034 0.00066 -0.00445
P7 0.00118 0.00102 -0.00726
P8 0.00508 -0.00309 0.00800
P9 0.00809 -0.01300 -0.01493
P10 -0.00740 -0.00151 -0.00481
P11 0.00005 0.00128 -0.00517
P12 -0.23780 0.09954 0.50111
O1 0.00112 -0.01091 0.05135
O2 -0.00020 -0.00015 0.00278
O3 0.00397 -0.00195 0.00385
O4 0.00519 -0.00590 -0.00526
O5 0.00051 0.00015 0.00016
O6 0.00307 0.00155 0.00118
O7 -0.00030 -0.00009 0.00163
O8 -0.00333 -0.00112 -0.00376
O9 0.00437 -0.00407 0.00665
O10 0.00072 0.00114 0.00040
O11 -0.00050 -0.00027 0.00068
O12 0.00052 -0.00098 -0.00596
O13 -0.00188 -0.00154 -0.00086
O14 -0.00165 0.00108 0.00411
O15 0.00397 -0.00022 0.00291
O16 -0.00017 -0.00016 -0.00193
O17 0.00147 0.00604 0.00179
O18 0.00091 -0.00013 0.00159
O19 -0.00127 -0.00240 0.00196
O20 -0.00208 -0.00040 -0.00248
O21 0.00044 -0.00008 0.00093
O22 -0.00242 -0.00262 0.00107
O23 -0.00088 -0.00130 0.00194
O24 -0.00038 -0.00032 -0.00441
O25 -0.00693 0.00490 -0.00288
O26 -0.00057 -0.00068 0.00172
O27 0.00056 0.00004 0.00081
O28 -0.01736 0.03465 0.03041
O29 0.00726 0.00373 -0.00026
O30 0.00529 0.00127 0.00541
O31 -0.00029 -0.00309 0.00310
O32 -0.01378 0.00245 -0.00548
O33 -0.00061 0.00096 0.00565
O34 0.00031 0.00124 0.00221
O35 -0.00064 -0.00059 0.00288
O36 0.27768 -0.12786 -0.58341

O36 moved by -0.00143 -0.00108 -0.01489
K1 0.00036 0.00041 -0.00031
K2 0.00024 -0.00023 0.00185
K3 0.00119 0.00047 0.00058
K4 -0.00116 0.00025 0.00257
Tl1 0.00017 -0.00123 0.00115
Tl2 -0.00010 -0.00026 -0.00330
Tl3 -0.00553 -0.00218 -0.00758
Tl4 0.00005 0.00064 0.00494
Rb1 0.00179 0.00061 -0.00308
Rb2 0.00038 -0.00059 -0.00224
Rb3 -0.00029 -0.00003 0.00198
Rb4 0.00138 -0.00285 -0.00570
P1 0.03642 -0.00995 0.00535
P2 0.00037 -0.00071 0.00123
P3 0.00076 -0.00041 0.00324
P4 0.00114 -0.00459 -0.00603
P5 -0.00171 -0.00115 -0.00046
P6 -0.00232 -0.00181 0.00311
P7 0.00137 0.00104 0.00478
P8 -0.00041 0.00254 -0.00579
P9 -0.01047 0.01232 0.01746
P10 0.00330 0.00327 0.00358
P11 0.00020 0.00263 0.00543
P12 0.26975 -0.10826 -0.53744
O1 -0.00413 0.01009 -0.05345
O2 -0.00016 -0.00004 -0.00008
O3 0.00147 0.00003 -0.00083
O4 -0.00328 0.00853 0.00496
O5 0.00066 0.00244 0.00093
O6 0.00148 -0.00114 -0.00014
O7 -0.00058 -0.00059 -0.00111
O8 -0.00220 0.00094 0.00199
O9 -0.00601 0.00379 -0.00316
O10 0.00035 -0.00047 0.00114
O11 -0.00094 0.00189 -0.00430
O12 -0.00061 -0.00075 0.00151
O13 -0.00129 0.00013 0.00170
O14 -0.00020 0.00073 -0.00100
O15 0.00023 0.00100 -0.00230
O16 0.00038 -0.00028 0.00077
O17 -0.00041 -0.00554 -0.00194
O18 0.00003 0.00098 -0.00065
O19 -0.00116 -0.00222 -0.00269
O20 0.00003 0.00103 0.00140
O21 0.00087 0.00019 -0.00004
O22 0.00292 0.00255 -0.00081
O23 -0.00055 0.00016 -0.00439
O24 -0.00072 0.00011 0.00256
O25 0.00466 -0.00349 0.00079
O26 -0.00152 -0.00561 -0.00323
O27 -0.00108 0.00052 -0.00214
O28 0.01952 -0.03335 -0.03154
O29 -0.00605 -0.00041 -0.00002
O30 -0.00099 -0.00141 -0.00528
O31 -0.00111 -0.00299 -0.00271
O32 0.00951 -0.00337 0.00575
O33 0.00184 -0.00187 -0.00497
O34 -0.00096 0.00089 0.00185
O35 -0.00018 0.00053 -0.00305
O36 -0.30669 0.13707 0.61920
```

### The modes' shifts

Each relaxed mode's eigenvector was applied to the two cells' dynamical matrices, which gives its frequency in each to first order and keeps the modes paired. The bulk modulus from the two cells is 0.7917/0.02400 = 33.0 GPa. For the highest mode the slope is (1285.93 − 1280.96)/0.7917 = 6.28 cm⁻¹ per GPa, and its Grüneisen parameter, the modulus times the slope over the frequency, is 33.0 × 6.28/1283.5 = 0.16. An error bar is half the difference between the slopes from squeezing and from stretching, so it holds both the noise and the curvature.

| cm⁻¹ | Symmetry | Squeezed | Stretched | Slope (cm⁻¹ per GPa) | Grüneisen parameter | Kinetic energy and motion |
| --- | --- | --- | --- | --- | --- | --- |
| 32.80 | A | 32.95 | 32.76 | 0.24 ± 0.13 | 0.24 | Tl 64%, O 20% |
| 35.17 | A | 35.30 | 35.11 | 0.24 ± 0.08 | 0.22 | Tl 52%, O 22% |
| 37.87 | A | 39.38 | 36.40 | 3.76 ± 0.04 | 3.28 | Tl 91% |
| 39.34 | A | 40.50 | 38.24 | 2.84 ± 0.01 | 2.38 | Tl 86% |
| 40.43 | A | 40.87 | 40.11 | 0.95 ± 0.12 | 0.78 | Tl 42%, O 25%, Rb 21% |
| 41.69 | A | 42.23 | 41.24 | 1.25 ± 0.09 | 0.99 | Tl 68%, O 15% |
| 42.33 | A | 43.14 | 41.61 | 1.93 ± 0.07 | 1.50 | Tl 58%, O 18% |
| 44.96 | A | 46.25 | 43.76 | 3.14 ± 0.03 | 2.30 | Tl 66% |
| 46.65 | A | 47.93 | 45.43 | 3.16 ± 0.01 | 2.23 | Tl 83% |
| 49.14 | A | 50.26 | 48.07 | 2.76 ± 0.01 | 1.86 | Tl 77% |
| 52.42 | A | 53.78 | 51.18 | 3.28 ± 0.08 | 2.07 | Tl 30%, O 30%, Rb 15% |
| 53.67 | A | 55.22 | 52.17 | 3.84 ± 0.02 | 2.36 | Tl 62% |
| 54.88 | A | 56.07 | 53.76 | 2.92 ± 0.03 | 1.76 | Tl 44%, Rb 21%, O 20% |
| 55.67 | A | 57.10 | 54.30 | 3.53 ± 0.03 | 2.09 | Tl 59%, Rb 19% |
| 61.09 | A | 62.24 | 60.05 | 2.76 ± 0.08 | 1.49 | O 38%, Rb 25%, P 17% |
| 62.17 | A | 63.81 | 60.62 | 4.03 ± 0.02 | 2.14 | Tl 32%, O 27%, Rb 21% |
| 64.87 | A | 66.38 | 63.44 | 3.71 ± 0.03 | 1.89 | Rb 41%, O 24%, Tl 21% |
| 65.91 | A | 67.56 | 64.33 | 4.08 ± 0.01 | 2.04 | O 35%, Tl 23%, Rb 16% |
| 69.96 | A | 71.95 | 68.11 | 4.86 ± 0.05 | 2.29 | O 44%, P 18%, Tl 18% |
| 71.17 | A | 72.95 | 69.47 | 4.40 ± 0.02 | 2.04 | O 40%, Rb 24%, P 19% |
| 71.56 | A | 73.19 | 70.06 | 3.96 ± 0.08 | 1.82 | Rb 39%, O 32% |
| 73.31 | A | 74.80 | 71.94 | 3.60 ± 0.08 | 1.62 | Rb 40%, O 35% |
| 76.36 | A | 78.50 | 74.32 | 5.28 ± 0.02 | 2.28 | Rb 41%, O 31% |
| 78.33 | A | 80.83 | 75.98 | 6.13 ± 0.05 | 2.58 | O 50%, P 22%, Rb 19% |
| 80.47 | A | 82.22 | 78.84 | 4.27 ± 0.05 | 1.75 | O 39%, Rb 37% |
| 81.49 | A | 83.67 | 79.41 | 5.38 ± 0.02 | 2.18 | O 38%, Rb 29%, K 16% |
| 81.56 | A | 83.61 | 79.63 | 5.02 ± 0.04 | 2.03 | Rb 40%, O 30% |
| 83.30 | A | 85.45 | 81.24 | 5.31 ± 0.02 | 2.10 | Rb 36%, O 34% |
| 85.94 | A | 87.84 | 84.16 | 4.65 ± 0.03 | 1.78 | Rb 53%, O 28% |
| 86.80 | A | 89.05 | 84.70 | 5.50 ± 0.06 | 2.09 | O 40%, Rb 32% |
| 91.06 | A | 93.67 | 88.55 | 6.47 ± 0.04 | 2.34 | Rb 43%, O 32% |
| 93.61 | A | 95.84 | 91.47 | 5.51 ± 0.02 | 1.94 | O 34%, Rb 32%, K 15% |
| 95.62 | A | 97.86 | 93.48 | 5.53 ± 0.01 | 1.91 | O 40%, Rb 24%, K 16% |
| 98.43 | A | 100.95 | 96.00 | 6.25 ± 0.03 | 2.09 | Rb 39%, O 28%, K 22% |
| 100.06 | A | 102.90 | 97.35 | 7.01 ± 0.01 | 2.31 | O 48%, Rb 20%, P 19% |
| 102.74 | A | 105.90 | 99.66 | 7.88 ± 0.09 | 2.53 | O 34%, Rb 29%, K 22% |
| 104.04 | A | 106.92 | 101.27 | 7.13 ± 0.05 | 2.26 | O 39%, K 29%, P 20% |
| 107.04 | A | 110.42 | 103.76 | 8.41 ± 0.07 | 2.59 | K 36%, O 31%, Rb 19% |
| 108.09 | A | 110.94 | 105.34 | 7.08 ± 0.05 | 2.16 | O 37%, Rb 26%, K 19% |
| 109.20 | A | 112.65 | 105.88 | 8.55 ± 0.06 | 2.58 | K 36%, O 33%, Rb 17% |
| 112.07 | A | 115.67 | 108.59 | 8.94 ± 0.08 | 2.63 | O 36%, K 30%, Rb 16% |
| 113.96 | A | 117.47 | 110.56 | 8.73 ± 0.07 | 2.53 | K 32%, O 29%, Rb 26% |
| 115.82 | A | 119.58 | 112.17 | 9.37 ± 0.09 | 2.67 | K 36%, O 27%, Rb 24% |
| 117.07 | A | 120.12 | 114.14 | 7.56 ± 0.05 | 2.13 | K 41%, O 33% |
| 119.64 | A | 122.85 | 116.52 | 8.00 ± 0.08 | 2.21 | O 38%, K 35% |
| 121.33 | A | 124.56 | 118.22 | 8.01 ± 0.04 | 2.18 | K 35%, O 33%, Rb 17% |
| 122.16 | A | 125.67 | 118.78 | 8.71 ± 0.06 | 2.35 | K 52%, O 32% |
| 125.51 | A | 129.30 | 121.83 | 9.44 ± 0.09 | 2.48 | K 54%, O 26% |
| 126.70 | A | 130.55 | 122.97 | 9.57 ± 0.09 | 2.49 | O 38%, K 27%, Rb 20% |
| 129.04 | A | 133.11 | 125.09 | 10.14 ± 0.11 | 2.59 | K 53%, O 26% |
| 132.25 | A | 135.83 | 128.76 | 8.93 ± 0.11 | 2.23 | K 49%, O 33% |
| 133.15 | A | 136.82 | 129.56 | 9.16 ± 0.12 | 2.27 | K 48%, O 33% |
| 136.44 | A | 139.84 | 133.15 | 8.45 ± 0.09 | 2.04 | O 42%, K 32% |
| 138.36 | A | 142.40 | 134.42 | 10.08 ± 0.12 | 2.40 | K 48%, O 32% |
| 139.90 | A | 144.06 | 135.83 | 10.39 ± 0.13 | 2.45 | O 48%, Rb 20%, K 18% |
| 147.08 | A | 151.33 | 142.93 | 10.61 ± 0.13 | 2.38 | K 51%, O 35% |
| 148.60 | A | 152.41 | 144.90 | 9.49 ± 0.09 | 2.11 | K 44%, O 41% |
| 157.11 | A | 160.62 | 153.75 | 8.69 ± 0.03 | 1.82 | O 62%, K 28% |
| 159.05 | A | 162.22 | 156.06 | 7.78 ± 0.02 | 1.61 | O 78% |
| 162.59 | A | 165.61 | 159.76 | 7.40 ± 0.06 | 1.50 | O 87% |
| 163.62 | A | 166.71 | 160.71 | 7.58 ± 0.04 | 1.53 | O 84% |
| 166.15 | A | 169.50 | 162.94 | 8.29 ± 0.01 | 1.65 | O 76% |
| 168.74 | A | 172.14 | 165.51 | 8.37 ± 0.03 | 1.64 | O 83% |
| 175.78 | A | 178.88 | 172.85 | 7.62 ± 0.04 | 1.43 | O 91% |
| 179.95 | A | 183.09 | 176.99 | 7.71 ± 0.04 | 1.41 | O 89% |
| 184.34 | A | 187.45 | 181.42 | 7.62 ± 0.06 | 1.36 | O 90% |
| 187.55 | A | 190.72 | 184.58 | 7.76 ± 0.07 | 1.36 | O 90% |
| 192.08 | A | 195.73 | 188.61 | 9.00 ± 0.01 | 1.55 | O 96% |
| 197.76 | A | 201.44 | 194.25 | 9.08 ± 0.01 | 1.51 | O 96% |
| 229.77 | A | 232.44 | 227.28 | 6.52 ± 0.07 | 0.94 | O 91% |
| 230.94 | A | 233.68 | 228.38 | 6.69 ± 0.07 | 0.96 | O 92% |
| 262.05 | A | 262.87 | 261.31 | 1.97 ± 0.05 | 0.25 | O 86% |
| 262.40 | A | 263.25 | 261.62 | 2.06 ± 0.05 | 0.26 | O 86% |
| 263.10 | A | 263.97 | 262.30 | 2.11 ± 0.05 | 0.26 | O 87% |
| 264.50 | A | 265.50 | 263.59 | 2.42 ± 0.05 | 0.30 | O 86% |
| 265.20 | A | 266.23 | 264.37 | 2.35 ± 0.19 | 0.29 | O 98% |
| 268.02 | A | 269.20 | 267.04 | 2.73 ± 0.18 | 0.34 | O 98% |
| 276.09 | A | 276.90 | 275.44 | 1.85 ± 0.16 | 0.22 | O 92% |
| 277.53 | A | 278.43 | 276.78 | 2.09 ± 0.14 | 0.25 | O 92% |
| 282.98 | A | 283.97 | 282.13 | 2.32 ± 0.14 | 0.27 | O 92% |
| 283.84 | A | 284.88 | 282.96 | 2.42 ± 0.15 | 0.28 | O 93% |
| 309.33 | A | 310.30 | 308.46 | 2.33 ± 0.07 | 0.25 | O 87% |
| 312.33 | A | 313.36 | 311.41 | 2.47 ± 0.07 | 0.26 | O 87% |
| 313.88 | A | 314.99 | 312.87 | 2.67 ± 0.07 | 0.28 | O 87% |
| 317.10 | A | 318.31 | 316.00 | 2.92 ± 0.07 | 0.30 | O 88% |
| 322.18 | A | 323.22 | 321.22 | 2.53 ± 0.05 | 0.26 | O 87% |
| 324.65 | A | 325.79 | 323.61 | 2.75 ± 0.06 | 0.28 | O 86% |
| 330.65 | A | 332.29 | 329.10 | 4.04 ± 0.03 | 0.40 | O 89% |
| 334.32 | A | 336.22 | 332.53 | 4.66 ± 0.03 | 0.46 | O 89% |
| 348.18 | A | 349.87 | 346.59 | 4.14 ± 0.02 | 0.39 | O 85% |
| 350.02 | A | 351.80 | 348.32 | 4.39 ± 0.01 | 0.41 | O 85% |
| 353.30 | A | 355.09 | 351.59 | 4.43 ± 0.01 | 0.41 | O 85%, P 15% |
| 354.82 | A | 356.74 | 352.99 | 4.74 ± 0.01 | 0.44 | O 84%, P 16% |
| 382.45 | A | 383.69 | 381.27 | 3.05 ± 0.01 | 0.26 | O 77%, P 22% |
| 383.40 | A | 384.59 | 382.27 | 2.94 ± 0.01 | 0.25 | O 77%, P 23% |
| 384.06 | A | 385.36 | 382.82 | 3.21 ± 0.01 | 0.28 | O 77%, P 22% |
| 385.80 | A | 387.14 | 384.52 | 3.30 ± 0.01 | 0.28 | O 77%, P 22% |
| 399.53 | A | 400.50 | 398.61 | 2.39 ± 0.02 | 0.20 | O 89% |
| 400.06 | A | 401.04 | 399.12 | 2.43 ± 0.02 | 0.20 | O 89% |
| 400.95 | A | 401.95 | 399.99 | 2.48 ± 0.03 | 0.20 | O 89% |
| 401.68 | A | 402.69 | 400.71 | 2.49 ± 0.02 | 0.20 | O 90% |
| 415.25 | A | 416.17 | 414.38 | 2.27 ± 0.01 | 0.18 | O 64%, P 36% |
| 416.02 | A | 417.01 | 415.08 | 2.45 ± 0.01 | 0.19 | O 65%, P 35% |
| 430.23 | A | 431.46 | 429.05 | 3.05 ± 0.03 | 0.23 | O 93% |
| 440.15 | A | 441.60 | 438.74 | 3.61 ± 0.04 | 0.27 | O 97% |
| 464.63 | A | 464.82 | 464.51 | 0.38 ± 0.08 | 0.03 | O 50%, P 50% |
| 466.72 | A | 466.99 | 466.52 | 0.60 ± 0.08 | 0.04 | P 50%, O 50% |
| 474.45 | A | 474.38 | 474.56 | -0.23 ± 0.05 | -0.02 | O 67%, P 33% |
| 475.04 | A | 475.01 | 475.10 | -0.12 ± 0.05 | -0.01 | O 66%, P 33% |
| 478.34 | A | 478.34 | 478.38 | -0.05 ± 0.05 | 0.00 | O 67%, P 33% |
| 480.11 | A | 480.17 | 480.09 | 0.10 ± 0.05 | 0.01 | O 67%, P 33% |
| 491.59 | A | 491.72 | 491.50 | 0.28 ± 0.05 | 0.02 | O 60%, P 40% |
| 493.70 | A | 493.98 | 493.47 | 0.64 ± 0.06 | 0.04 | O 61%, P 39% |
| 499.94 | A | 500.19 | 499.73 | 0.59 ± 0.05 | 0.04 | O 62%, P 38% |
| 501.58 | A | 501.88 | 501.32 | 0.70 ± 0.06 | 0.05 | O 62%, P 38% |
| 533.49 | A | 533.95 | 533.04 | 1.14 ± 0.03 | 0.07 | O 78%, P 22% |
| 535.15 | A | 536.45 | 533.87 | 3.26 ± 0.06 | 0.20 | O 85% |
| 537.18 | A | 538.66 | 535.72 | 3.72 ± 0.07 | 0.23 | O 87% |
| 548.31 | A | 548.57 | 548.05 | 0.65 ± 0.01 | 0.04 | O 76%, P 24% |
| 556.95 | A | 557.00 | 556.92 | 0.10 ± 0.03 | 0.01 | O 63%, P 37% |
| 558.77 | A | 558.91 | 558.66 | 0.32 ± 0.03 | 0.02 | O 65%, P 34% |
| 565.18 | A | 566.57 | 563.80 | 3.49 ± 0.07 | 0.20 | O 85%, P 15% |
| 566.89 | A | 568.37 | 565.44 | 3.70 ± 0.07 | 0.22 | O 86% |
| 568.69 | A | 570.15 | 567.26 | 3.65 ± 0.07 | 0.21 | O 85%, P 15% |
| 569.31 | A | 570.81 | 567.83 | 3.77 ± 0.07 | 0.22 | O 85%, P 15% |
| 588.78 | A | 589.67 | 587.89 | 2.25 ± 0.04 | 0.13 | O 77%, P 23% |
| 590.07 | A | 591.02 | 589.14 | 2.37 ± 0.04 | 0.13 | O 77%, P 23% |
| 591.25 | A | 592.22 | 590.30 | 2.43 ± 0.04 | 0.14 | O 77%, P 23% |
| 592.59 | A | 593.59 | 591.60 | 2.52 ± 0.04 | 0.14 | O 77%, P 23% |
| 640.27 | A | 642.24 | 638.29 | 4.99 ± 0.14 | 0.26 | O 62%, P 38% |
| 641.90 | A | 643.94 | 639.84 | 5.17 ± 0.15 | 0.27 | O 62%, P 38% |
| 677.21 | A | 678.88 | 675.53 | 4.23 ± 0.11 | 0.21 | O 53%, P 47% |
| 679.91 | A | 681.66 | 678.15 | 4.44 ± 0.12 | 0.22 | O 53%, P 47% |
| 681.64 | A | 683.47 | 679.80 | 4.64 ± 0.12 | 0.22 | O 54%, P 46% |
| 682.94 | A | 684.73 | 681.15 | 4.53 ± 0.12 | 0.22 | O 54%, P 46% |
| 753.81 | A | 755.56 | 752.06 | 4.41 ± 0.11 | 0.19 | P 55%, O 45%; stretches P–O |
| 755.53 | A | 757.28 | 753.79 | 4.41 ± 0.12 | 0.19 | P 55%, O 45%; stretches P–O |
| 757.53 | A | 759.36 | 755.70 | 4.62 ± 0.12 | 0.20 | P 55%, O 45%; stretches P–O |
| 761.21 | A | 763.23 | 759.18 | 5.13 ± 0.14 | 0.22 | P 55%, O 45%; stretches P–O |
| 790.82 | A | 792.75 | 788.89 | 4.87 ± 0.13 | 0.20 | P 61%, O 39%; stretches P–O |
| 795.79 | A | 797.92 | 793.67 | 5.37 ± 0.14 | 0.22 | P 60%, O 40%; stretches P–O |
| 852.92 | A | 853.46 | 852.28 | 1.49 ± 0.17 | 0.06 | O 89%; stretches P–O |
| 856.62 | A | 857.14 | 856.02 | 1.41 ± 0.15 | 0.05 | O 89%; stretches P–O |
| 906.25 | A | 906.36 | 906.05 | 0.39 ± 0.13 | 0.01 | O 83%, P 17%; stretches P–O |
| 912.09 | A | 912.23 | 911.85 | 0.47 ± 0.14 | 0.02 | O 83%, P 17%; stretches P–O |
| 915.98 | A | 916.30 | 915.57 | 0.93 ± 0.14 | 0.03 | O 82%, P 18%; stretches P–O |
| 923.83 | A | 924.01 | 923.56 | 0.57 ± 0.14 | 0.02 | O 82%, P 18%; stretches P–O |
| 961.90 | A | 961.82 | 961.89 | -0.09 ± 0.11 | 0.00 | O 84%, P 16%; stretches P–O |
| 964.07 | A | 963.80 | 964.25 | -0.57 ± 0.10 | -0.02 | O 84%, P 16%; stretches P–O |
| 967.34 | A | 967.19 | 967.40 | -0.27 ± 0.12 | -0.01 | O 85%, P 15%; stretches P–O |
| 971.18 | A | 971.11 | 971.18 | -0.09 ± 0.11 | 0.00 | O 85%, P 15%; stretches P–O |
| 979.74 | A | 979.51 | 979.88 | -0.46 ± 0.11 | -0.02 | O 89%; stretches P–O |
| 995.20 | A | 995.19 | 995.13 | 0.07 ± 0.11 | 0.00 | O 95%; stretches P–O |
| 1067.52 | A | 1069.69 | 1065.22 | 5.66 ± 0.30 | 0.17 | O 77%, P 23%; stretches P–O |
| 1084.29 | A | 1086.53 | 1081.93 | 5.81 ± 0.28 | 0.18 | O 76%, P 24%; stretches P–O |
| 1090.30 | A | 1092.47 | 1088.01 | 5.64 ± 0.30 | 0.17 | O 76%, P 24%; stretches P–O |
| 1090.98 | A | 1093.18 | 1088.66 | 5.70 ± 0.28 | 0.17 | O 76%, P 24%; stretches P–O |
| 1094.14 | A | 1096.37 | 1091.79 | 5.78 ± 0.29 | 0.17 | O 75%, P 25%; stretches P–O |
| 1100.85 | A | 1103.11 | 1098.47 | 5.86 ± 0.30 | 0.18 | O 69%, P 31%; stretches P–O |
| 1117.09 | A | 1119.18 | 1114.89 | 5.42 ± 0.27 | 0.16 | O 73%, P 27%; stretches P–O |
| 1121.73 | A | 1123.71 | 1119.62 | 5.17 ± 0.30 | 0.15 | O 73%, P 27%; stretches P–O |
| 1122.86 | A | 1124.89 | 1120.73 | 5.26 ± 0.26 | 0.15 | O 73%, P 27%; stretches P–O |
| 1123.96 | A | 1126.01 | 1121.80 | 5.31 ± 0.26 | 0.16 | O 73%, P 27%; stretches P–O |
| 1138.22 | A | 1140.24 | 1136.10 | 5.22 ± 0.26 | 0.15 | O 70%, P 30%; stretches P–O |
| 1141.29 | A | 1143.33 | 1139.13 | 5.30 ± 0.28 | 0.15 | O 70%, P 30%; stretches P–O |
| 1245.25 | A | 1247.40 | 1242.98 | 5.59 ± 0.31 | 0.15 | O 55%, P 45%; stretches P–O |
| 1246.25 | A | 1248.48 | 1243.88 | 5.81 ± 0.32 | 0.15 | O 54%, P 46%; stretches P–O |
| 1251.34 | A | 1253.45 | 1249.07 | 5.54 ± 0.34 | 0.15 | O 54%, P 46%; stretches P–O |
| 1254.23 | A | 1256.33 | 1251.98 | 5.50 ± 0.32 | 0.14 | O 54%, P 46%; stretches P–O |
| 1257.05 | A | 1259.41 | 1254.57 | 6.12 ± 0.31 | 0.16 | O 54%, P 46%; stretches P–O |
| 1264.51 | A | 1266.64 | 1262.26 | 5.53 ± 0.31 | 0.14 | O 54%, P 46%; stretches P–O |
| 1265.07 | A | 1267.14 | 1262.87 | 5.40 ± 0.29 | 0.14 | O 54%, P 46%; stretches P–O |
| 1267.04 | A | 1269.17 | 1264.77 | 5.56 ± 0.33 | 0.14 | O 54%, P 46%; stretches P–O |
| 1270.60 | A | 1272.64 | 1268.42 | 5.34 ± 0.32 | 0.14 | O 53%, P 47%; stretches P–O |
| 1272.05 | A | 1274.26 | 1269.72 | 5.74 ± 0.31 | 0.15 | O 53%, P 47%; stretches P–O |
| 1276.50 | A | 1278.69 | 1274.17 | 5.71 ± 0.32 | 0.15 | O 53%, P 47%; stretches P–O |
| 1283.50 | A | 1285.93 | 1280.96 | 6.28 ± 0.30 | 0.16 | O 53%, P 47%; stretches P–O |

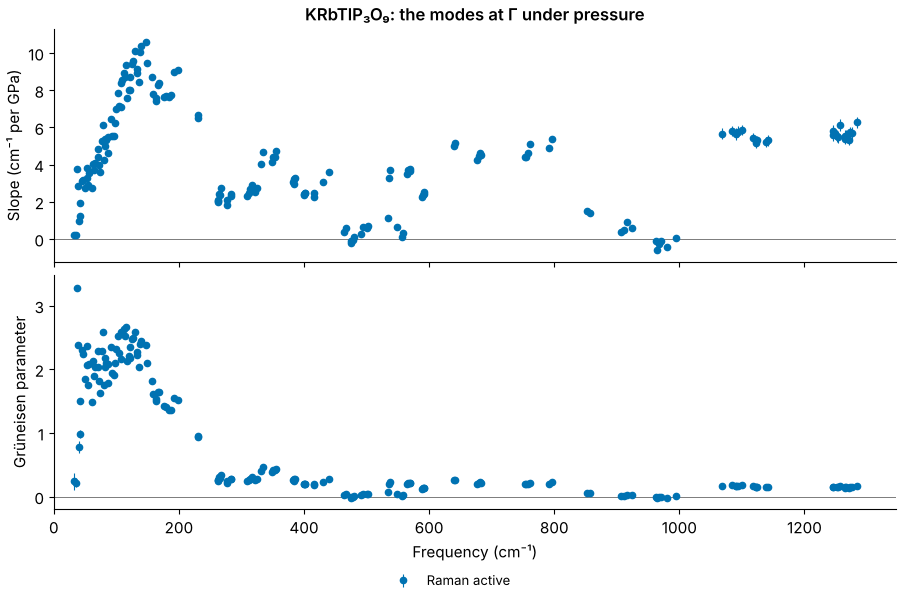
The slope with pressure (top) and the Grüneisen parameter (bottom) of each mode at Γ of ordering F1-1250 (P1). An error bar is half the difference between the slopes from squeezing and from stretching.

The error bars are numerical, and rounded up. They leave out the functional's own error, which is usually the larger, and all effects of temperature.

```
Our DFT code, r²SCAN+rVV10, the forces in the squeezed cell: 60 atoms (P1 at rest), 3×3×2 k-points, 500 eV, 4 s (median of 361 runs) on one NVIDIA H100 GPU
Our DFT code, r²SCAN+rVV10, the forces in the stretched cell: 60 atoms (P1 at rest), 3×3×2 k-points, 500 eV, 4 s (median of 361 runs) on one NVIDIA H100 GPU
```

## The linear electro-optic effect: polymorph F1 of KRbTlP3O9

### Ordering F1-1250 (P1)

It stands for 39% of the polymorph at 300 K. Its modes are its own, so what follows isn't averaged with other orderings.

The modes are from r²SCAN+rVV10, and the response to a field from r²SCAN, in our DFT code.

A field changes the inverse of ε∞ by r times the field, which is the linear electro-optic effect. In a field too fast for the crystal to change its shape, r has two parts. The electrons' is −4d/n⁴ along a principal axis, from the second-harmonic tensor d that was calculated with the piezoelectricity. In pm/V, with the light's pairs xx, yy, zz, yz, xz and xy as rows and the field along x, y and z as columns, it is:

```
-0.256  -0.154   0.155
 0.074   0.341   0.091
-0.142  -0.028   0.070
 0.184   0.089  -0.027
 0.155   0.184  -0.142
-0.154   0.074   0.186
```

The ions' part comes from modes that both carry a dipole p and have a Raman tensor R. A field E moves the mode by p·E/ω², which changes ε∞ by 4πR/V times that. The dipoles and tensors are those calculated for the infrared and Raman spectra. Each mode gives the following to r₄₁, the largest entry of the whole, and to its own largest entry, in pm/V:

| cm⁻¹ | Symmetry | Size of p (e/√amu) | Size of R (Å²/√amu) | To r₄₁ | Its largest |
| --- | --- | --- | --- | --- | --- |
| 32.8 | A | 0.0299 | 0.085 | -0.0056 | 0.0702 |
| 35.2 | A | 0.0657 | 0.041 | 0.0014 | 0.0572 |
| 37.9 | A | 0.1196 | 0.197 | 0.3529 | 0.3634 |
| 39.3 | A | 0.0231 | 0.090 | 0.0088 | 0.0327 |
| 40.4 | A | 0.0608 | 0.048 | 0.0046 | 0.0572 |
| 41.7 | A | 0.0243 | 0.153 | -0.0344 | 0.0644 |
| 42.3 | A | 0.0364 | 0.165 | -0.0044 | 0.0826 |
| 45.0 | A | 0.1359 | 0.134 | 0.0092 | 0.2962 |
| 46.6 | A | 0.0394 | 0.227 | 0.0068 | 0.0813 |
| 49.1 | A | 0.0471 | 0.100 | -0.0194 | 0.0294 |
| 52.4 | A | 0.0185 | 0.101 | -0.0019 | 0.0150 |
| 53.7 | A | 0.2017 | 0.241 | -0.0366 | 0.3690 |
| 54.9 | A | 0.0810 | 0.271 | -0.1042 | 0.1465 |
| 55.7 | A | 0.2116 | 0.112 | 0.0777 | 0.1893 |
| 61.1 | A | 0.1194 | 0.194 | 0.1258 | 0.1369 |
| 62.2 | A | 0.1476 | 0.250 | 0.0592 | 0.1800 |
| 64.9 | A | 0.0531 | 0.147 | 0.0248 | 0.0559 |
| 65.9 | A | 0.0898 | 0.241 | 0.0190 | 0.0959 |
| 70.0 | A | 0.1151 | 0.131 | 0.0039 | 0.0829 |
| 71.2 | A | 0.0991 | 0.171 | 0.0042 | 0.0746 |
| 71.6 | A | 0.0598 | 0.187 | 0.0153 | 0.0412 |
| 73.3 | A | 0.1094 | 0.106 | -0.0126 | 0.0648 |
| 76.4 | A | 0.0711 | 0.207 | -0.0110 | 0.0733 |
| 78.3 | A | 0.0942 | 0.191 | 0.0012 | 0.0880 |
| 80.5 | A | 0.0986 | 0.288 | -0.0187 | 0.0874 |
| 81.5 | A | 0.2019 | 0.236 | 0.0829 | 0.1711 |
| 81.6 | A | 0.0344 | 0.098 | 0.0029 | 0.0123 |
| 83.3 | A | 0.1794 | 0.216 | 0.0059 | 0.1892 |
| 85.9 | A | 0.0630 | 0.181 | 0.0020 | 0.0430 |
| 86.8 | A | 0.1280 | 0.117 | 0.0398 | 0.0429 |
| 91.1 | A | 0.2340 | 0.163 | 0.0640 | 0.0819 |
| 93.6 | A | 0.1342 | 0.166 | -0.0025 | 0.0579 |
| 95.6 | A | 0.2839 | 0.084 | 0.0022 | 0.0841 |
| 98.4 | A | 0.0907 | 0.202 | 0.0129 | 0.0293 |
| 100.1 | A | 0.2590 | 0.155 | 0.0042 | 0.1153 |
| 102.7 | A | 0.3939 | 0.128 | -0.0052 | 0.1133 |
| 104.0 | A | 0.1772 | 0.226 | 0.0290 | 0.1050 |
| 107.0 | A | 0.2753 | 0.032 | 0.0082 | 0.0184 |
| 108.1 | A | 0.3233 | 0.092 | -0.0009 | 0.0742 |
| 109.2 | A | 0.2822 | 0.078 | 0.0043 | 0.0625 |
| 112.1 | A | 0.2318 | 0.113 | 0.0016 | 0.0538 |
| 114.0 | A | 0.3109 | 0.063 | -0.0140 | 0.0310 |
| 115.8 | A | 0.1342 | 0.197 | 0.0148 | 0.0566 |
| 117.1 | A | 0.2171 | 0.141 | -0.0093 | 0.0402 |
| 119.6 | A | 0.1265 | 0.098 | 0.0000 | 0.0285 |
| 121.3 | A | 0.4002 | 0.109 | 0.0547 | 0.0583 |
| 122.2 | A | 0.1172 | 0.131 | 0.0115 | 0.0188 |
| 125.5 | A | 0.2386 | 0.106 | 0.0334 | 0.0455 |
| 126.7 | A | 0.1474 | 0.062 | -0.0049 | 0.0156 |
| 129.0 | A | 0.4095 | 0.052 | -0.0091 | 0.0358 |
| 132.2 | A | 0.3165 | 0.072 | 0.0035 | 0.0465 |
| 133.1 | A | 0.2308 | 0.121 | -0.0144 | 0.0447 |
| 136.4 | A | 0.2010 | 0.075 | -0.0023 | 0.0184 |
| 138.4 | A | 0.0513 | 0.150 | -0.0005 | 0.0100 |
| 139.9 | A | 0.0769 | 0.051 | 0.0060 | 0.0060 |
| 147.1 | A | 0.2498 | 0.161 | 0.0004 | 0.0544 |
| 148.6 | A | 0.2082 | 0.113 | -0.0014 | 0.0395 |
| 157.1 | A | 0.0902 | 0.243 | -0.0056 | 0.0222 |
| 159.1 | A | 0.0890 | 0.265 | 0.0090 | 0.0229 |
| 162.6 | A | 0.1520 | 0.071 | -0.0037 | 0.0079 |
| 163.6 | A | 0.1236 | 0.032 | -0.0005 | 0.0035 |
| 166.1 | A | 0.2504 | 0.094 | 0.0008 | 0.0186 |
| 168.7 | A | 0.0694 | 0.111 | 0.0030 | 0.0102 |
| 175.8 | A | 0.1479 | 0.224 | -0.0125 | 0.0284 |
| 179.9 | A | 0.1542 | 0.129 | 0.0099 | 0.0116 |
| 184.3 | A | 0.0329 | 0.120 | 0.0009 | 0.0028 |
| 187.6 | A | 0.0753 | 0.076 | -0.0014 | 0.0034 |
| 192.1 | A | 0.2030 | 0.336 | -0.0011 | 0.0658 |
| 197.8 | A | 0.3380 | 0.209 | -0.0025 | 0.0626 |
| 229.8 | A | 0.0242 | 0.477 | 0.0007 | 0.0050 |
| 230.9 | A | 0.0181 | 0.659 | -0.0001 | 0.0054 |
| 262.0 | A | 0.0383 | 0.129 | -0.0002 | 0.0022 |
| 262.4 | A | 0.0107 | 0.154 | -0.0001 | 0.0006 |
| 263.1 | A | 0.0165 | 0.284 | 0.0007 | 0.0015 |
| 264.5 | A | 0.0069 | 0.138 | -0.0003 | 0.0003 |
| 265.2 | A | 0.1282 | 0.176 | 0.0066 | 0.0076 |
| 268.0 | A | 0.0659 | 0.918 | 0.0039 | 0.0246 |
| 276.1 | A | 0.0606 | 0.124 | 0.0014 | 0.0021 |
| 277.5 | A | 0.0736 | 0.141 | -0.0007 | 0.0033 |
| 283.0 | A | 0.0388 | 0.171 | -0.0002 | 0.0019 |
| 283.8 | A | 0.0236 | 0.204 | 0.0000 | 0.0018 |
| 309.3 | A | 0.0315 | 0.357 | 0.0002 | 0.0028 |
| 312.3 | A | 0.0621 | 0.219 | -0.0044 | 0.0044 |
| 313.9 | A | 0.0657 | 0.475 | 0.0013 | 0.0068 |
| 317.1 | A | 0.0379 | 0.169 | 0.0002 | 0.0020 |
| 322.2 | A | 0.1237 | 1.438 | 0.0219 | 0.0276 |
| 324.7 | A | 0.0446 | 1.502 | 0.0108 | 0.0131 |
| 330.6 | A | 0.3608 | 0.494 | 0.0152 | 0.0398 |
| 334.3 | A | 0.0615 | 2.213 | -0.0197 | 0.0197 |
| 348.2 | A | 0.0286 | 0.251 | -0.0008 | 0.0011 |
| 350.0 | A | 0.0426 | 0.157 | 0.0011 | 0.0011 |
| 353.3 | A | 0.0378 | 0.178 | -0.0009 | 0.0014 |
| 354.8 | A | 0.0462 | 0.143 | 0.0000 | 0.0019 |
| 382.5 | A | 0.0530 | 0.173 | 0.0004 | 0.0016 |
| 383.4 | A | 0.0404 | 0.204 | 0.0002 | 0.0016 |
| 384.1 | A | 0.0362 | 0.163 | -0.0004 | 0.0011 |
| 385.8 | A | 0.0236 | 0.121 | 0.0000 | 0.0008 |
| 399.5 | A | 0.0576 | 0.084 | 0.0000 | 0.0009 |
| 400.1 | A | 0.0385 | 0.133 | 0.0001 | 0.0007 |
| 401.0 | A | 0.0483 | 0.127 | 0.0004 | 0.0009 |
| 401.7 | A | 0.0472 | 0.217 | -0.0001 | 0.0019 |
| 415.3 | A | 0.0574 | 1.167 | 0.0008 | 0.0098 |
| 416.0 | A | 0.0383 | 1.433 | 0.0015 | 0.0083 |
| 430.2 | A | 0.8581 | 0.131 | -0.0009 | 0.0169 |
| 440.2 | A | 0.0405 | 0.594 | -0.0007 | 0.0028 |
| 464.6 | A | 0.7574 | 0.173 | -0.0050 | 0.0183 |
| 466.7 | A | 2.0755 | 0.186 | 0.0015 | 0.0553 |
| 474.5 | A | 0.0975 | 0.119 | -0.0001 | 0.0011 |
| 475.0 | A | 0.0766 | 0.260 | 0.0011 | 0.0021 |
| 478.3 | A | 0.0675 | 0.329 | -0.0002 | 0.0039 |
| 480.1 | A | 0.0920 | 0.122 | 0.0001 | 0.0012 |
| 491.6 | A | 0.0609 | 0.201 | 0.0000 | 0.0010 |
| 493.7 | A | 0.0982 | 0.114 | 0.0002 | 0.0014 |
| 499.9 | A | 0.0716 | 0.249 | -0.0001 | 0.0021 |
| 501.6 | A | 0.0408 | 0.414 | 0.0001 | 0.0015 |
| 533.5 | A | 1.1050 | 0.171 | 0.0004 | 0.0166 |
| 535.2 | A | 0.4068 | 0.590 | 0.0087 | 0.0163 |
| 537.2 | A | 0.1063 | 0.764 | -0.0017 | 0.0068 |
| 548.3 | A | 0.0776 | 0.803 | -0.0011 | 0.0063 |
| 556.9 | A | 0.1740 | 0.177 | 0.0000 | 0.0035 |
| 558.8 | A | 0.0514 | 0.584 | -0.0008 | 0.0022 |
| 565.2 | A | 0.0307 | 0.184 | -0.0001 | 0.0007 |
| 566.9 | A | 0.0105 | 0.062 | 0.0000 | 0.0001 |
| 568.7 | A | 0.0211 | 0.239 | 0.0000 | 0.0004 |
| 569.3 | A | 0.0225 | 0.199 | -0.0001 | 0.0004 |
| 588.8 | A | 0.0250 | 0.309 | 0.0000 | 0.0009 |
| 590.1 | A | 0.0304 | 0.103 | 0.0000 | 0.0003 |
| 591.2 | A | 0.0405 | 0.203 | -0.0001 | 0.0007 |
| 592.6 | A | 0.0276 | 0.124 | 0.0000 | 0.0002 |
| 640.3 | A | 0.0553 | 3.511 | 0.0011 | 0.0123 |
| 641.9 | A | 0.0700 | 4.034 | 0.0001 | 0.0188 |
| 677.2 | A | 0.0414 | 0.353 | 0.0005 | 0.0007 |
| 679.9 | A | 0.0433 | 0.574 | -0.0007 | 0.0012 |
| 681.6 | A | 0.0361 | 0.393 | -0.0001 | 0.0005 |
| 682.9 | A | 0.0739 | 0.309 | -0.0003 | 0.0011 |
| 753.8 | A | 0.0649 | 0.313 | -0.0003 | 0.0010 |
| 755.5 | A | 0.1138 | 0.363 | 0.0000 | 0.0025 |
| 757.5 | A | 0.0873 | 0.090 | -0.0002 | 0.0005 |
| 761.2 | A | 0.0563 | 0.523 | 0.0001 | 0.0016 |
| 790.8 | A | 1.1894 | 0.446 | 0.0016 | 0.0178 |
| 795.8 | A | 0.2042 | 1.235 | 0.0044 | 0.0073 |
| 852.9 | A | 1.6392 | 0.577 | -0.0062 | 0.0333 |
| 856.6 | A | 1.7634 | 0.517 | 0.0045 | 0.0244 |
| 906.3 | A | 0.1535 | 0.321 | -0.0003 | 0.0011 |
| 912.1 | A | 0.0629 | 0.324 | 0.0008 | 0.0008 |
| 916.0 | A | 0.0677 | 0.526 | -0.0001 | 0.0008 |
| 923.8 | A | 0.0735 | 0.261 | 0.0000 | 0.0004 |
| 961.9 | A | 0.0544 | 0.550 | 0.0000 | 0.0010 |
| 964.1 | A | 0.3242 | 0.184 | 0.0003 | 0.0014 |
| 967.3 | A | 0.0743 | 0.433 | 0.0000 | 0.0008 |
| 971.2 | A | 0.1872 | 0.529 | 0.0001 | 0.0039 |
| 979.7 | A | 1.8324 | 0.220 | 0.0025 | 0.0103 |
| 995.2 | A | 0.2030 | 0.730 | 0.0026 | 0.0034 |
| 1067.5 | A | 2.2958 | 1.368 | 0.0143 | 0.0750 |
| 1084.3 | A | 0.0274 | 0.784 | 0.0000 | 0.0006 |
| 1090.3 | A | 0.0292 | 1.512 | 0.0000 | 0.0012 |
| 1091.0 | A | 0.0304 | 0.777 | 0.0000 | 0.0006 |
| 1094.1 | A | 0.1424 | 0.757 | -0.0012 | 0.0023 |
| 1100.9 | A | 0.3149 | 2.730 | 0.0016 | 0.0201 |
| 1117.1 | A | 0.0769 | 0.679 | -0.0001 | 0.0012 |
| 1121.7 | A | 0.0442 | 0.701 | -0.0002 | 0.0005 |
| 1122.9 | A | 0.1150 | 0.946 | 0.0000 | 0.0026 |
| 1124.0 | A | 0.1085 | 0.568 | 0.0002 | 0.0015 |
| 1138.2 | A | 0.0520 | 6.220 | -0.0001 | 0.0079 |
| 1141.3 | A | 0.0402 | 5.309 | 0.0001 | 0.0043 |
| 1245.3 | A | 0.3236 | 1.499 | 0.0025 | 0.0093 |
| 1246.3 | A | 0.4522 | 0.807 | 0.0011 | 0.0049 |
| 1251.3 | A | 1.2339 | 1.080 | 0.0149 | 0.0203 |
| 1254.2 | A | 0.1296 | 2.328 | -0.0037 | 0.0037 |
| 1257.1 | A | 0.6488 | 0.566 | -0.0022 | 0.0045 |
| 1264.5 | A | 1.1864 | 0.977 | -0.0044 | 0.0145 |
| 1265.1 | A | 1.7400 | 1.281 | 0.0061 | 0.0379 |
| 1267.0 | A | 1.0241 | 0.940 | 0.0006 | 0.0194 |
| 1270.6 | A | 0.5981 | 1.943 | 0.0067 | 0.0144 |
| 1272.1 | A | 0.4534 | 1.045 | 0.0042 | 0.0068 |
| 1276.5 | A | 0.3250 | 0.790 | -0.0011 | 0.0048 |
| 1283.5 | A | 0.3542 | 1.172 | -0.0020 | 0.0069 |

Together with the electrons' part, the tensor at zero strain is:

```
-0.127  -0.951   0.459
 0.568   1.028   0.411
-0.554  -0.134  -0.579
 1.055   0.091  -0.248
 0.760   0.917  -0.492
-0.816   0.737   0.859
```

So r₄₁ is 0.184 from the electrons plus 0.871 from the ions, or 1.055 pm/V. The estimate for d gives an error under 0.001, an error of 0.074 Å² in each atom's Raman slopes 0.088, the tests of the frequencies 0.001 and the error of ε∞ 0.003, which is 0.088 in quadrature. A slow field also strains the crystal, which adds a part that isn't included. The light's frequency is taken as zero.

The error bars are numerical, and rounded up. They leave out the functional's own error, which is usually the larger, and all effects of temperature.

### Ordering F1-287 (P1)

It stands for 36% of the polymorph at 300 K. Its modes are its own, so what follows isn't averaged with other orderings.

The modes are from r²SCAN+rVV10, and the response to a field from r²SCAN, in our DFT code.

A field changes the inverse of ε∞ by r times the field, which is the linear electro-optic effect. In a field too fast for the crystal to change its shape, r has two parts. The electrons' is −4d/n⁴ along a principal axis, from the second-harmonic tensor d that was calculated with the piezoelectricity. In pm/V, with the light's pairs xx, yy, zz, yz, xz and xy as rows and the field along x, y and z as columns, it is:

```
 0.256   0.176  -0.138
-0.066  -0.326  -0.047
 0.138   0.033  -0.075
-0.178  -0.045   0.033
-0.139  -0.176   0.139
 0.177  -0.065  -0.179
```

The ions' part comes from modes that both carry a dipole p and have a Raman tensor R. A field E moves the mode by p·E/ω², which changes ε∞ by 4πR/V times that. The dipoles and tensors are those calculated for the infrared and Raman spectra. Each mode gives the following to r₂₂, the largest entry of the whole, and to its own largest entry, in pm/V:

| cm⁻¹ | Symmetry | Size of p (e/√amu) | Size of R (Å²/√amu) | To r₂₂ | Its largest |
| --- | --- | --- | --- | --- | --- |
| 33.0 | A | 0.0214 | 0.108 | 0.0039 | 0.0708 |
| 33.5 | A | 0.0564 | 0.108 | -0.0918 | 0.1135 |
| 38.5 | A | 0.0849 | 0.133 | -0.0217 | 0.1654 |
| 39.5 | A | 0.0808 | 0.144 | -0.0082 | 0.1825 |
| 40.7 | A | 0.0203 | 0.126 | 0.0312 | 0.0312 |
| 42.0 | A | 0.0571 | 0.138 | 0.0854 | 0.1149 |
| 43.2 | A | 0.0360 | 0.165 | -0.0121 | 0.0807 |
| 44.6 | A | 0.0874 | 0.123 | -0.0416 | 0.1337 |
| 48.2 | A | 0.0853 | 0.127 | -0.0016 | 0.0866 |
| 49.6 | A | 0.0468 | 0.101 | 0.0054 | 0.0492 |
| 51.7 | A | 0.1574 | 0.212 | -0.0061 | 0.4146 |
| 52.9 | A | 0.1237 | 0.159 | 0.0126 | 0.1681 |
| 55.2 | A | 0.0958 | 0.190 | -0.0795 | 0.1108 |
| 58.5 | A | 0.1771 | 0.138 | -0.1344 | 0.1728 |
| 59.3 | A | 0.1380 | 0.148 | -0.1112 | 0.1605 |
| 62.4 | A | 0.0347 | 0.048 | 0.0059 | 0.0087 |
| 64.8 | A | 0.1555 | 0.321 | -0.0828 | 0.2717 |
| 67.9 | A | 0.0950 | 0.201 | 0.0175 | 0.1197 |
| 69.6 | A | 0.0441 | 0.217 | 0.0022 | 0.0421 |
| 71.5 | A | 0.0201 | 0.149 | -0.0001 | 0.0174 |
| 73.1 | A | 0.1052 | 0.163 | -0.0147 | 0.0897 |
| 74.6 | A | 0.1226 | 0.180 | -0.0451 | 0.1237 |
| 77.8 | A | 0.0213 | 0.081 | -0.0022 | 0.0056 |
| 80.1 | A | 0.0851 | 0.106 | 0.0071 | 0.0284 |
| 80.7 | A | 0.1471 | 0.120 | 0.0074 | 0.0779 |
| 81.3 | A | 0.0560 | 0.317 | 0.0023 | 0.0643 |
| 84.3 | A | 0.1625 | 0.180 | 0.0038 | 0.1282 |
| 85.6 | A | 0.1630 | 0.166 | -0.0590 | 0.0781 |
| 88.0 | A | 0.1602 | 0.194 | 0.0815 | 0.0815 |
| 89.9 | A | 0.1732 | 0.132 | -0.0001 | 0.0848 |
| 92.2 | A | 0.1519 | 0.152 | -0.0076 | 0.0482 |
| 94.3 | A | 0.1577 | 0.147 | 0.0244 | 0.0921 |
| 97.9 | A | 0.1710 | 0.106 | 0.0170 | 0.0394 |
| 98.5 | A | 0.1412 | 0.104 | -0.0347 | 0.0477 |
| 101.4 | A | 0.3198 | 0.198 | -0.0600 | 0.1910 |
| 103.6 | A | 0.2932 | 0.154 | -0.0354 | 0.1223 |
| 104.5 | A | 0.2592 | 0.142 | -0.0891 | 0.0891 |
| 104.7 | A | 0.0654 | 0.140 | -0.0059 | 0.0188 |
| 106.6 | A | 0.2899 | 0.171 | 0.0006 | 0.1340 |
| 108.7 | A | 0.1797 | 0.150 | 0.0626 | 0.0626 |
| 110.7 | A | 0.3169 | 0.107 | 0.0009 | 0.0749 |
| 114.5 | A | 0.2366 | 0.072 | -0.0019 | 0.0221 |
| 114.8 | A | 0.3249 | 0.083 | 0.0074 | 0.0597 |
| 116.0 | A | 0.2811 | 0.060 | 0.0116 | 0.0463 |
| 116.7 | A | 0.2670 | 0.101 | 0.0063 | 0.0562 |
| 119.3 | A | 0.2438 | 0.074 | -0.0289 | 0.0326 |
| 122.7 | A | 0.3218 | 0.154 | -0.0541 | 0.0650 |
| 124.2 | A | 0.2240 | 0.093 | 0.0033 | 0.0367 |
| 125.5 | A | 0.2516 | 0.102 | -0.0489 | 0.0523 |
| 128.6 | A | 0.2906 | 0.104 | 0.0140 | 0.0522 |
| 130.5 | A | 0.3493 | 0.134 | 0.0096 | 0.0674 |
| 134.7 | A | 0.1846 | 0.153 | -0.0027 | 0.0348 |
| 135.5 | A | 0.2503 | 0.119 | -0.0067 | 0.0725 |
| 139.3 | A | 0.1676 | 0.194 | 0.0067 | 0.0633 |
| 142.0 | A | 0.3351 | 0.144 | -0.0050 | 0.0485 |
| 145.7 | A | 0.1135 | 0.150 | 0.0004 | 0.0251 |
| 149.4 | A | 0.1991 | 0.085 | -0.0024 | 0.0311 |
| 158.0 | A | 0.0572 | 0.187 | 0.0015 | 0.0096 |
| 158.5 | A | 0.1176 | 0.088 | -0.0029 | 0.0082 |
| 161.4 | A | 0.2341 | 0.213 | -0.0075 | 0.0496 |
| 162.5 | A | 0.0947 | 0.113 | 0.0014 | 0.0130 |
| 164.9 | A | 0.0952 | 0.146 | 0.0006 | 0.0110 |
| 169.0 | A | 0.1269 | 0.119 | 0.0043 | 0.0128 |
| 176.6 | A | 0.0368 | 0.226 | -0.0005 | 0.0086 |
| 179.4 | A | 0.2720 | 0.119 | -0.0092 | 0.0236 |
| 182.4 | A | 0.0160 | 0.039 | -0.0001 | 0.0004 |
| 188.6 | A | 0.0274 | 0.075 | -0.0006 | 0.0016 |
| 194.8 | A | 0.1006 | 0.416 | 0.0014 | 0.0303 |
| 198.3 | A | 0.3422 | 0.164 | -0.0279 | 0.0384 |
| 229.1 | A | 0.0296 | 0.587 | 0.0054 | 0.0071 |
| 231.0 | A | 0.0286 | 0.572 | 0.0071 | 0.0073 |
| 260.9 | A | 0.0504 | 0.109 | -0.0003 | 0.0023 |
| 262.5 | A | 0.0572 | 0.090 | 0.0002 | 0.0021 |
| 263.4 | A | 0.0151 | 0.066 | -0.0002 | 0.0003 |
| 264.2 | A | 0.0527 | 0.138 | -0.0005 | 0.0017 |
| 265.9 | A | 0.1242 | 0.113 | -0.0006 | 0.0033 |
| 267.8 | A | 0.0207 | 0.960 | -0.0033 | 0.0067 |
| 275.5 | A | 0.0217 | 0.080 | 0.0000 | 0.0005 |
| 279.0 | A | 0.0544 | 0.190 | 0.0000 | 0.0037 |
| 282.9 | A | 0.0572 | 0.064 | -0.0005 | 0.0013 |
| 284.7 | A | 0.0462 | 0.216 | -0.0011 | 0.0034 |
| 310.1 | A | 0.0407 | 0.465 | 0.0000 | 0.0051 |
| 311.6 | A | 0.0295 | 0.250 | 0.0004 | 0.0023 |
| 314.0 | A | 0.0251 | 0.597 | 0.0025 | 0.0029 |
| 315.2 | A | 0.0909 | 0.427 | -0.0021 | 0.0069 |
| 322.9 | A | 0.0442 | 1.192 | -0.0055 | 0.0108 |
| 325.5 | A | 0.0727 | 1.546 | 0.0157 | 0.0157 |
| 330.5 | A | 0.3608 | 0.732 | -0.0355 | 0.0538 |
| 334.3 | A | 0.0648 | 2.172 | 0.0038 | 0.0219 |
| 348.4 | A | 0.0314 | 0.278 | -0.0003 | 0.0024 |
| 350.0 | A | 0.1082 | 0.117 | -0.0004 | 0.0027 |
| 353.0 | A | 0.0140 | 0.121 | -0.0001 | 0.0003 |
| 354.0 | A | 0.0403 | 0.096 | -0.0001 | 0.0009 |
| 381.7 | A | 0.0042 | 0.147 | 0.0000 | 0.0001 |
| 383.2 | A | 0.0089 | 0.177 | -0.0002 | 0.0004 |
| 384.4 | A | 0.0119 | 0.146 | 0.0001 | 0.0004 |
| 385.8 | A | 0.0105 | 0.150 | 0.0002 | 0.0002 |
| 398.8 | A | 0.0785 | 0.205 | -0.0002 | 0.0036 |
| 401.0 | A | 0.0585 | 0.146 | -0.0002 | 0.0011 |
| 401.5 | A | 0.0844 | 0.142 | 0.0000 | 0.0028 |
| 402.0 | A | 0.0704 | 0.125 | 0.0000 | 0.0021 |
| 415.4 | A | 0.0574 | 1.178 | -0.0007 | 0.0100 |
| 415.8 | A | 0.0952 | 1.424 | 0.0021 | 0.0234 |
| 430.2 | A | 0.8498 | 0.150 | -0.0046 | 0.0186 |
| 439.9 | A | 0.1268 | 0.579 | -0.0075 | 0.0086 |
| 464.9 | A | 0.6236 | 0.196 | -0.0066 | 0.0174 |
| 466.6 | A | 2.1088 | 0.192 | 0.0440 | 0.0440 |
| 473.7 | A | 0.1893 | 0.128 | -0.0003 | 0.0029 |
| 476.3 | A | 0.0636 | 0.145 | -0.0007 | 0.0009 |
| 478.7 | A | 0.0560 | 0.246 | 0.0002 | 0.0016 |
| 480.1 | A | 0.0635 | 0.060 | 0.0000 | 0.0005 |
| 491.9 | A | 0.0255 | 0.246 | -0.0001 | 0.0006 |
| 494.1 | A | 0.0632 | 0.131 | -0.0005 | 0.0007 |
| 499.9 | A | 0.0459 | 0.419 | 0.0001 | 0.0026 |
| 501.8 | A | 0.1467 | 0.236 | 0.0011 | 0.0039 |
| 533.5 | A | 1.1546 | 0.121 | -0.0025 | 0.0126 |
| 535.0 | A | 0.2479 | 0.502 | -0.0003 | 0.0100 |
| 536.2 | A | 0.0514 | 0.842 | -0.0001 | 0.0037 |
| 548.4 | A | 0.0946 | 0.813 | -0.0033 | 0.0074 |
| 556.8 | A | 0.1765 | 0.099 | 0.0003 | 0.0015 |
| 558.6 | A | 0.0675 | 0.506 | -0.0011 | 0.0025 |
| 565.7 | A | 0.0487 | 0.201 | 0.0000 | 0.0007 |
| 566.5 | A | 0.0387 | 0.121 | 0.0002 | 0.0003 |
| 568.8 | A | 0.0215 | 0.180 | -0.0001 | 0.0003 |
| 569.0 | A | 0.0248 | 0.125 | 0.0000 | 0.0002 |
| 588.8 | A | 0.0449 | 0.189 | 0.0002 | 0.0008 |
| 590.6 | A | 0.0192 | 0.249 | 0.0000 | 0.0003 |
| 591.5 | A | 0.0515 | 0.228 | 0.0003 | 0.0009 |
| 592.7 | A | 0.0252 | 0.284 | 0.0005 | 0.0005 |
| 640.3 | A | 0.0358 | 3.328 | -0.0003 | 0.0084 |
| 641.9 | A | 0.0571 | 4.161 | 0.0165 | 0.0168 |
| 677.3 | A | 0.0797 | 0.506 | 0.0028 | 0.0028 |
| 679.1 | A | 0.0411 | 0.264 | -0.0001 | 0.0011 |
| 682.2 | A | 0.0511 | 0.762 | -0.0040 | 0.0040 |
| 683.1 | A | 0.0890 | 0.321 | 0.0026 | 0.0026 |
| 754.9 | A | 0.1095 | 0.145 | -0.0001 | 0.0009 |
| 756.0 | A | 0.0448 | 0.144 | 0.0001 | 0.0003 |
| 758.3 | A | 0.0955 | 0.260 | -0.0001 | 0.0012 |
| 759.5 | A | 0.1150 | 0.387 | 0.0002 | 0.0030 |
| 791.2 | A | 1.1872 | 0.291 | 0.0026 | 0.0124 |
| 795.8 | A | 0.1338 | 1.214 | -0.0025 | 0.0050 |
| 851.9 | A | 1.6216 | 0.579 | -0.0129 | 0.0340 |
| 856.6 | A | 1.7633 | 0.536 | 0.0187 | 0.0253 |
| 907.3 | A | 0.2249 | 0.171 | 0.0000 | 0.0015 |
| 911.4 | A | 0.0677 | 0.231 | 0.0000 | 0.0005 |
| 917.3 | A | 0.1444 | 0.648 | -0.0031 | 0.0031 |
| 920.6 | A | 0.2228 | 0.198 | -0.0012 | 0.0013 |
| 961.2 | A | 0.5215 | 0.289 | 0.0009 | 0.0034 |
| 965.9 | A | 0.3296 | 0.239 | 0.0000 | 0.0024 |
| 967.6 | A | 0.1681 | 0.233 | -0.0003 | 0.0010 |
| 969.9 | A | 0.4406 | 0.456 | -0.0003 | 0.0074 |
| 981.8 | A | 1.7052 | 0.139 | -0.0005 | 0.0088 |
| 995.8 | A | 0.1706 | 0.760 | 0.0038 | 0.0038 |
| 1066.9 | A | 2.2568 | 1.307 | -0.0020 | 0.0723 |
| 1085.3 | A | 0.3611 | 0.566 | -0.0008 | 0.0041 |
| 1088.2 | A | 0.0318 | 1.338 | 0.0001 | 0.0007 |
| 1089.7 | A | 0.1978 | 0.622 | 0.0010 | 0.0020 |
| 1094.2 | A | 0.1331 | 0.730 | 0.0006 | 0.0021 |
| 1102.2 | A | 0.3244 | 2.701 | 0.0045 | 0.0215 |
| 1117.0 | A | 0.0234 | 1.659 | 0.0000 | 0.0012 |
| 1121.4 | A | 0.0529 | 1.365 | 0.0001 | 0.0023 |
| 1122.5 | A | 0.0717 | 1.053 | -0.0005 | 0.0021 |
| 1124.0 | A | 0.1369 | 0.437 | -0.0012 | 0.0012 |
| 1138.5 | A | 0.0405 | 6.093 | 0.0033 | 0.0040 |
| 1141.6 | A | 0.0483 | 5.275 | 0.0049 | 0.0055 |
| 1240.3 | A | 0.5841 | 1.102 | -0.0003 | 0.0132 |
| 1249.2 | A | 0.8120 | 1.522 | -0.0014 | 0.0158 |
| 1253.0 | A | 0.1719 | 1.519 | -0.0026 | 0.0045 |
| 1256.5 | A | 0.6926 | 0.998 | -0.0025 | 0.0092 |
| 1258.0 | A | 0.2925 | 1.638 | -0.0019 | 0.0062 |
| 1262.2 | A | 1.5859 | 0.711 | -0.0014 | 0.0153 |
| 1264.7 | A | 1.6067 | 0.668 | -0.0033 | 0.0233 |
| 1267.4 | A | 1.1114 | 1.081 | -0.0002 | 0.0151 |
| 1269.8 | A | 0.2753 | 1.164 | -0.0008 | 0.0044 |
| 1273.8 | A | 0.4216 | 0.571 | -0.0009 | 0.0038 |
| 1275.5 | A | 0.5848 | 1.771 | 0.0024 | 0.0146 |
| 1284.2 | A | 0.2604 | 0.817 | -0.0023 | 0.0025 |

Together with the electrons' part, the tensor at zero strain is:

```
 0.317   0.969  -0.457
-0.426  -1.008  -0.219
 0.314   0.028   0.721
-0.957   0.116   0.264
-0.522  -0.759   0.484
 0.790  -0.658  -0.765
```

So r₂₂ is -0.326 from the electrons plus -0.682 from the ions, or -1.008 pm/V. The estimate for d gives an error of 0.006, an error of 0.174 Å² in each atom's Raman slopes 0.179, the tests of the frequencies 0.001 and the error of ε∞ 0.010, which is 0.180 in quadrature. A slow field also strains the crystal, which adds a part that isn't included. The light's frequency is taken as zero.

The error bars are numerical, and rounded up. They leave out the functional's own error, which is usually the larger, and all effects of temperature.

### Ordering F1-2576 (P1)

It stands for 14% of the polymorph at 300 K. Its modes are its own, so what follows isn't averaged with other orderings.

The modes are from r²SCAN+rVV10, and the response to a field from r²SCAN, in our DFT code.

A field changes the inverse of ε∞ by r times the field, which is the linear electro-optic effect. In a field too fast for the crystal to change its shape, r has two parts. The electrons' is −4d/n⁴ along a principal axis, from the second-harmonic tensor d that was calculated with the piezoelectricity. In pm/V, with the light's pairs xx, yy, zz, yz, xz and xy as rows and the field along x, y and z as columns, it is:

```
-0.215   0.197  -0.180
 0.163   0.008  -0.020
 0.075   0.110  -0.085
-0.162  -0.021   0.111
-0.178  -0.162   0.075
 0.198   0.163  -0.163
```

The ions' part comes from modes that both carry a dipole p and have a Raman tensor R. A field E moves the mode by p·E/ω², which changes ε∞ by 4πR/V times that. The dipoles and tensors are those calculated for the infrared and Raman spectra. Each mode gives the following to r₁₁, the largest entry of the whole, and to its own largest entry, in pm/V:

| cm⁻¹ | Symmetry | Size of p (e/√amu) | Size of R (Å²/√amu) | To r₁₁ | Its largest |
| --- | --- | --- | --- | --- | --- |
| 31.2 | A | 0.0464 | 0.095 | -0.1037 | 0.1144 |
| 36.9 | A | 0.0592 | 0.111 | -0.0325 | 0.0902 |
| 38.7 | A | 0.0247 | 0.116 | -0.0101 | 0.0352 |
| 39.0 | A | 0.0986 | 0.156 | -0.0063 | 0.3661 |
| 40.4 | A | 0.0249 | 0.193 | -0.0057 | 0.0708 |
| 42.2 | A | 0.0812 | 0.201 | 0.0299 | 0.1908 |
| 43.5 | A | 0.0685 | 0.143 | -0.0850 | 0.1414 |
| 44.5 | A | 0.0220 | 0.137 | 0.0339 | 0.0339 |
| 47.5 | A | 0.0300 | 0.098 | -0.0016 | 0.0377 |
| 49.9 | A | 0.1320 | 0.056 | 0.0179 | 0.0589 |
| 53.4 | A | 0.0537 | 0.234 | 0.0874 | 0.0999 |
| 54.2 | A | 0.1713 | 0.198 | -0.1770 | 0.3184 |
| 54.8 | A | 0.2186 | 0.197 | -0.1433 | 0.2943 |
| 57.0 | A | 0.0715 | 0.297 | 0.0095 | 0.1591 |
| 59.2 | A | 0.0418 | 0.118 | 0.0219 | 0.0319 |
| 61.8 | A | 0.1040 | 0.131 | -0.0565 | 0.0708 |
| 62.6 | A | 0.1162 | 0.167 | -0.1181 | 0.1181 |
| 65.7 | A | 0.0793 | 0.083 | 0.0268 | 0.0268 |
| 68.7 | A | 0.1292 | 0.216 | -0.0908 | 0.1008 |
| 70.5 | A | 0.0892 | 0.247 | 0.0074 | 0.1244 |
| 72.9 | A | 0.0604 | 0.111 | -0.0105 | 0.0270 |
| 73.7 | A | 0.0565 | 0.128 | 0.0111 | 0.0235 |
| 76.4 | A | 0.1816 | 0.128 | -0.0380 | 0.0907 |
| 77.9 | A | 0.0480 | 0.195 | -0.0427 | 0.0427 |
| 80.4 | A | 0.1546 | 0.231 | -0.1574 | 0.2004 |
| 83.1 | A | 0.0902 | 0.279 | -0.0063 | 0.0850 |
| 84.2 | A | 0.1908 | 0.076 | -0.0146 | 0.0506 |
| 85.5 | A | 0.2441 | 0.225 | -0.0059 | 0.2283 |
| 87.5 | A | 0.2236 | 0.261 | -0.0741 | 0.1257 |
| 89.2 | A | 0.1768 | 0.071 | -0.0246 | 0.0379 |
| 91.5 | A | 0.1081 | 0.113 | -0.0186 | 0.0275 |
| 93.6 | A | 0.2216 | 0.069 | -0.0018 | 0.0377 |
| 95.5 | A | 0.1796 | 0.193 | 0.0037 | 0.1184 |
| 97.3 | A | 0.1862 | 0.118 | -0.0309 | 0.0406 |
| 97.4 | A | 0.0885 | 0.192 | -0.0316 | 0.0316 |
| 98.5 | A | 0.1757 | 0.110 | 0.0024 | 0.0505 |
| 101.9 | A | 0.1052 | 0.044 | -0.0112 | 0.0141 |
| 105.3 | A | 0.3730 | 0.048 | -0.0369 | 0.0370 |
| 105.5 | A | 0.2886 | 0.119 | 0.0484 | 0.0747 |
| 107.4 | A | 0.2635 | 0.091 | -0.0002 | 0.0398 |
| 110.5 | A | 0.4033 | 0.128 | 0.0674 | 0.0943 |
| 111.9 | A | 0.2167 | 0.076 | 0.0075 | 0.0327 |
| 112.7 | A | 0.2855 | 0.148 | 0.0057 | 0.0696 |
| 119.0 | A | 0.1742 | 0.148 | -0.0012 | 0.0504 |
| 121.7 | A | 0.3030 | 0.066 | -0.0154 | 0.0253 |
| 122.6 | A | 0.2722 | 0.150 | 0.0071 | 0.0711 |
| 123.6 | A | 0.1848 | 0.155 | -0.0029 | 0.0382 |
| 123.9 | A | 0.1979 | 0.124 | 0.0013 | 0.0405 |
| 127.0 | A | 0.1662 | 0.143 | 0.0076 | 0.0434 |
| 128.1 | A | 0.4190 | 0.091 | -0.0544 | 0.0544 |
| 130.8 | A | 0.1466 | 0.105 | 0.0011 | 0.0201 |
| 133.4 | A | 0.2656 | 0.143 | -0.0042 | 0.0557 |
| 135.6 | A | 0.2629 | 0.089 | 0.0133 | 0.0339 |
| 137.2 | A | 0.1691 | 0.111 | 0.0365 | 0.0365 |
| 139.4 | A | 0.2903 | 0.134 | 0.0015 | 0.0768 |
| 142.7 | A | 0.2893 | 0.136 | -0.0168 | 0.0522 |
| 144.0 | A | 0.0997 | 0.179 | -0.0076 | 0.0199 |
| 154.4 | A | 0.0909 | 0.162 | 0.0020 | 0.0141 |
| 158.4 | A | 0.0668 | 0.205 | 0.0035 | 0.0116 |
| 161.4 | A | 0.0614 | 0.087 | 0.0001 | 0.0066 |
| 163.2 | A | 0.2396 | 0.133 | 0.0108 | 0.0279 |
| 165.5 | A | 0.0604 | 0.069 | 0.0004 | 0.0053 |
| 170.6 | A | 0.0651 | 0.101 | -0.0008 | 0.0045 |
| 178.0 | A | 0.0398 | 0.223 | -0.0014 | 0.0118 |
| 183.7 | A | 0.0988 | 0.148 | 0.0009 | 0.0086 |
| 183.8 | A | 0.2061 | 0.094 | 0.0006 | 0.0106 |
| 186.4 | A | 0.0991 | 0.207 | -0.0038 | 0.0206 |
| 190.3 | A | 0.1659 | 0.296 | -0.0178 | 0.0317 |
| 195.6 | A | 0.3296 | 0.216 | 0.0009 | 0.0738 |
| 230.2 | A | 0.0267 | 0.555 | 0.0000 | 0.0073 |
| 230.6 | A | 0.0220 | 0.592 | -0.0001 | 0.0063 |
| 260.3 | A | 0.0231 | 0.217 | 0.0007 | 0.0021 |
| 260.7 | A | 0.0337 | 0.121 | -0.0009 | 0.0016 |
| 263.6 | A | 0.0158 | 0.175 | 0.0001 | 0.0009 |
| 265.6 | A | 0.1280 | 0.183 | 0.0040 | 0.0064 |
| 266.1 | A | 0.0396 | 0.411 | -0.0021 | 0.0054 |
| 267.7 | A | 0.0531 | 0.842 | -0.0165 | 0.0178 |
| 275.0 | A | 0.0865 | 0.099 | -0.0001 | 0.0032 |
| 278.1 | A | 0.0317 | 0.096 | -0.0002 | 0.0011 |
| 282.6 | A | 0.0718 | 0.118 | 0.0005 | 0.0022 |
| 284.1 | A | 0.0186 | 0.196 | 0.0008 | 0.0014 |
| 309.9 | A | 0.0294 | 0.528 | -0.0015 | 0.0026 |
| 311.3 | A | 0.0240 | 0.326 | -0.0008 | 0.0015 |
| 314.0 | A | 0.0362 | 0.670 | -0.0018 | 0.0041 |
| 315.8 | A | 0.0376 | 0.176 | -0.0014 | 0.0016 |
| 322.2 | A | 0.0651 | 1.364 | -0.0051 | 0.0144 |
| 325.8 | A | 0.0434 | 1.430 | 0.0050 | 0.0118 |
| 330.5 | A | 0.3769 | 0.384 | -0.0125 | 0.0263 |
| 333.9 | A | 0.0319 | 2.226 | -0.0001 | 0.0145 |
| 348.2 | A | 0.0148 | 0.291 | -0.0001 | 0.0008 |
| 349.2 | A | 0.0522 | 0.167 | -0.0002 | 0.0019 |
| 352.9 | A | 0.0279 | 0.211 | 0.0007 | 0.0009 |
| 355.2 | A | 0.0427 | 0.118 | -0.0004 | 0.0010 |
| 382.5 | A | 0.0378 | 0.180 | -0.0001 | 0.0011 |
| 383.2 | A | 0.0192 | 0.226 | -0.0001 | 0.0010 |
| 384.3 | A | 0.0129 | 0.181 | 0.0002 | 0.0004 |
| 385.1 | A | 0.0288 | 0.177 | 0.0000 | 0.0010 |
| 398.2 | A | 0.0462 | 0.122 | 0.0000 | 0.0011 |
| 398.8 | A | 0.0372 | 0.068 | 0.0000 | 0.0006 |
| 402.7 | A | 0.0484 | 0.173 | 0.0012 | 0.0012 |
| 403.8 | A | 0.0347 | 0.109 | 0.0000 | 0.0006 |
| 415.6 | A | 0.0352 | 1.153 | -0.0033 | 0.0053 |
| 416.0 | A | 0.0278 | 1.471 | 0.0019 | 0.0074 |
| 429.5 | A | 0.8669 | 0.096 | -0.0061 | 0.0115 |
| 440.1 | A | 0.1361 | 0.588 | 0.0009 | 0.0105 |
| 464.8 | A | 0.2270 | 0.185 | -0.0037 | 0.0048 |
| 466.5 | A | 2.1933 | 0.171 | 0.0310 | 0.0470 |
| 474.2 | A | 0.0256 | 0.166 | -0.0004 | 0.0004 |
| 475.1 | A | 0.1015 | 0.045 | -0.0005 | 0.0006 |
| 478.8 | A | 0.1057 | 0.109 | -0.0006 | 0.0009 |
| 479.8 | A | 0.0943 | 0.324 | 0.0030 | 0.0035 |
| 491.6 | A | 0.0366 | 0.145 | -0.0002 | 0.0007 |
| 492.7 | A | 0.0977 | 0.149 | 0.0000 | 0.0021 |
| 500.1 | A | 0.1725 | 0.288 | 0.0029 | 0.0041 |
| 502.3 | A | 0.0738 | 0.202 | 0.0002 | 0.0019 |
| 533.5 | A | 1.1453 | 0.102 | -0.0044 | 0.0102 |
| 535.6 | A | 0.2844 | 0.568 | -0.0011 | 0.0123 |
| 537.0 | A | 0.1305 | 0.786 | 0.0007 | 0.0083 |
| 548.6 | A | 0.0901 | 0.812 | -0.0013 | 0.0073 |
| 556.9 | A | 0.1842 | 0.089 | -0.0007 | 0.0017 |
| 558.6 | A | 0.0215 | 0.548 | -0.0002 | 0.0007 |
| 566.1 | A | 0.0234 | 0.195 | -0.0002 | 0.0004 |
| 566.7 | A | 0.0122 | 0.155 | 0.0001 | 0.0001 |
| 567.8 | A | 0.0184 | 0.058 | 0.0000 | 0.0001 |
| 569.2 | A | 0.0267 | 0.229 | 0.0002 | 0.0005 |
| 588.7 | A | 0.0898 | 0.140 | -0.0005 | 0.0010 |
| 589.6 | A | 0.0355 | 0.208 | 0.0000 | 0.0007 |
| 591.7 | A | 0.0368 | 0.307 | 0.0001 | 0.0009 |
| 592.3 | A | 0.0119 | 0.282 | 0.0000 | 0.0003 |
| 640.3 | A | 0.0411 | 3.536 | 0.0082 | 0.0082 |
| 641.2 | A | 0.0797 | 3.971 | 0.0187 | 0.0195 |
| 678.3 | A | 0.0439 | 0.227 | 0.0001 | 0.0007 |
| 679.1 | A | 0.0463 | 0.597 | -0.0002 | 0.0023 |
| 682.0 | A | 0.1121 | 0.326 | 0.0000 | 0.0022 |
| 682.4 | A | 0.0277 | 0.750 | 0.0000 | 0.0015 |
| 755.0 | A | 0.1666 | 0.317 | 0.0001 | 0.0034 |
| 756.0 | A | 0.1098 | 0.575 | 0.0036 | 0.0036 |
| 757.5 | A | 0.0778 | 0.655 | 0.0014 | 0.0024 |
| 758.6 | A | 0.0176 | 0.232 | 0.0001 | 0.0002 |
| 791.1 | A | 1.1651 | 0.349 | 0.0033 | 0.0100 |
| 795.8 | A | 0.2205 | 1.233 | 0.0069 | 0.0075 |
| 851.8 | A | 1.6652 | 0.601 | -0.0218 | 0.0320 |
| 858.2 | A | 1.7325 | 0.519 | 0.0228 | 0.0343 |
| 908.9 | A | 0.1051 | 0.237 | 0.0003 | 0.0008 |
| 910.1 | A | 0.1220 | 0.335 | 0.0006 | 0.0008 |
| 918.2 | A | 0.2237 | 0.429 | 0.0019 | 0.0029 |
| 922.9 | A | 0.1158 | 0.558 | -0.0013 | 0.0025 |
| 962.1 | A | 0.3137 | 0.288 | -0.0010 | 0.0021 |
| 962.9 | A | 0.1555 | 0.209 | 0.0011 | 0.0011 |
| 967.2 | A | 0.3381 | 0.422 | -0.0018 | 0.0063 |
| 971.4 | A | 0.6019 | 0.318 | -0.0033 | 0.0050 |
| 980.4 | A | 1.6949 | 0.243 | 0.0008 | 0.0095 |
| 995.5 | A | 0.2844 | 0.814 | 0.0043 | 0.0052 |
| 1067.1 | A | 2.2900 | 1.355 | -0.0169 | 0.0738 |
| 1084.9 | A | 0.0955 | 0.986 | -0.0005 | 0.0015 |
| 1087.0 | A | 0.0943 | 0.375 | -0.0008 | 0.0010 |
| 1091.6 | A | 0.1273 | 1.398 | 0.0055 | 0.0055 |
| 1093.8 | A | 0.1257 | 0.544 | 0.0000 | 0.0013 |
| 1102.3 | A | 0.3637 | 2.569 | 0.0008 | 0.0226 |
| 1116.9 | A | 0.0324 | 0.986 | 0.0004 | 0.0007 |
| 1120.8 | A | 0.0344 | 1.228 | -0.0005 | 0.0009 |
| 1123.0 | A | 0.0663 | 0.543 | 0.0003 | 0.0006 |
| 1123.7 | A | 0.0490 | 1.275 | 0.0008 | 0.0012 |
| 1137.1 | A | 0.0449 | 6.167 | 0.0043 | 0.0046 |
| 1142.2 | A | 0.0239 | 5.367 | 0.0016 | 0.0025 |
| 1242.2 | A | 0.3321 | 1.615 | 0.0036 | 0.0063 |
| 1249.9 | A | 0.8804 | 0.937 | -0.0050 | 0.0107 |
| 1253.1 | A | 0.6246 | 1.804 | -0.0108 | 0.0169 |
| 1256.1 | A | 0.4360 | 1.897 | -0.0006 | 0.0106 |
| 1257.1 | A | 1.2819 | 1.206 | 0.0035 | 0.0230 |
| 1260.1 | A | 1.1979 | 0.842 | 0.0007 | 0.0096 |
| 1264.6 | A | 1.0742 | 0.776 | -0.0063 | 0.0138 |
| 1269.3 | A | 1.5081 | 0.909 | -0.0082 | 0.0138 |
| 1270.6 | A | 0.2340 | 1.418 | 0.0013 | 0.0054 |
| 1273.5 | A | 0.1567 | 1.052 | 0.0009 | 0.0029 |
| 1273.8 | A | 0.5233 | 0.882 | 0.0011 | 0.0069 |
| 1280.5 | A | 0.4245 | 0.768 | -0.0004 | 0.0045 |

Together with the electrons' part, the tensor at zero strain is:

```
-1.202   0.492  -0.784
 1.120  -0.934   0.005
 0.370   0.391   0.640
-0.808   0.099   0.430
-0.543  -0.971   0.357
 0.510   0.737  -0.746
```

So r₁₁ is -0.215 from the electrons plus -0.987 from the ions, or -1.202 pm/V. The estimate for d gives an error of 0.004, an error of 0.188 Å² in each atom's Raman slopes 0.225, the tests of the frequencies 0.002 and the error of ε∞ 0.012, which is 0.226 in quadrature. A slow field also strains the crystal, which adds a part that isn't included. The light's frequency is taken as zero.

The error bars are numerical, and rounded up. They leave out the functional's own error, which is usually the larger, and all effects of temperature.
